# Simulated properties of MnV3Pd2F21, polymorph S324 (part 1 of 3)

The nominal charges in MnV3Pd2F21 are Mn +2, V +5, Pd +2 and F -1. A structure search gave the polymorphs and their orderings their names. “The learned potential” is the interatomic potential of that search. PET-MAD and PET-OMat are open learned potentials, and are named wherever they're used. Our DFT code, like VASP, is a plane-wave DFT code. These logs supplement a report on the compound, whose other calculations supply the inputs that aren't derived here.

S324, an ordered state, as relaxed in r²SCAN+rVV10 with no U, in fractional coordinates:
P-1; a 7.376, b 11.063, c 11.215, α 61.9, β 70.9, γ 90.0
Mn 2i 0.669 0.166 0.668
V 1g 0.000 0.500 0.500
V 1b 0.000 0.000 0.500
V 2i 0.668 0.165 0.172
V 2i 0.665 0.669 0.167
Pd 2i 0.172 0.166 0.661
Pd 1c 0.000 0.500 0.000
Pd 1e 0.500 0.500 0.000
F 2i 0.759 0.246 0.983
F 2i 0.910 0.421 0.688
F 2i 0.935 0.894 0.687
F 2i 0.731 0.783 0.982
F 2i 0.859 0.131 0.743
F 2i 0.782 0.552 0.910
F 2i 0.152 0.711 0.843
F 2i 0.161 0.956 0.826
F 2i 0.486 0.560 0.146
F 2i 0.470 0.786 0.192
F 2i 0.513 0.959 0.814
F 2i 0.507 0.724 0.828
F 2i 0.189 0.116 0.498
F 2i 0.190 0.887 0.468
F 2i 0.405 0.917 0.640
F 2i 0.550 0.561 0.354
F 2i 0.516 0.796 0.413
F 2i 0.823 0.376 0.513
F 2i 0.828 0.618 0.493
F 2i 0.162 0.223 0.819
F 2i 0.153 0.441 0.845
Mn has 6 F at 1.82–2.14 Å; V has 6 F at 1.73–1.98 Å; Pd has 6 F at 1.94–2.30 Å.
By those neighbours, no two Mn share an anion; no two V share an anion; the Pd polyhedra share corners with one another and form isolated groups and chains. All the bonds between cations and anions together form a three-dimensional network.

A calculation below may use another cell or other axes, or relax the structure again.

## Magnetism of MnV3Pd2F21, polymorph S324

The report has this polymorph's magnetic study, which fixed its Hubbard U as follows.

Our DFT code, linear response in r²SCAN+U, polymorph S324, in a first state, with U in = Mn 4.0 eV, Pd 4.0 eV, V 4.0 eV, cell repeated 1×1×1
Crystal: 54 atoms, lattice volume = 749.307 Å³
V (atom 42 and its equivalents): n₀ = 2.7786, χ₀ = -0.4831 eV⁻¹, χ = -0.1249 eV⁻¹, U = 5.933 eV
V (atom 43 and its equivalents): n₀ = 2.8339, χ₀ = -0.3044 eV⁻¹, χ = -0.1187 eV⁻¹, U = 5.136 eV
V (atom 44 and its equivalents): n₀ = 2.7807, χ₀ = -0.4821 eV⁻¹, χ = -0.1250 eV⁻¹, U = 5.922 eV
V (atom 45 and its equivalents): n₀ = 2.8508, χ₀ = -0.3055 eV⁻¹, χ = -0.1186 eV⁻¹, U = 5.159 eV
V (atom 46 and its equivalents): n₀ = 2.7807, χ₀ = -0.4821 eV⁻¹, χ = -0.1250 eV⁻¹, U = 5.922 eV
V (atom 47 and its equivalents): n₀ = 2.8508, χ₀ = -0.3055 eV⁻¹, χ = -0.1186 eV⁻¹, U = 5.159 eV
Mn (atom 48 and its equivalents): n₀ = 4.8016, χ₀ = -0.1455 eV⁻¹, χ = -0.0841 eV⁻¹, U = 5.005 eV
Mn (atom 49 and its equivalents): n₀ = 4.8016, χ₀ = -0.1455 eV⁻¹, χ = -0.0841 eV⁻¹, U = 5.005 eV
Pd (atom 50 and its equivalents): n₀ = 8.2367, χ₀ = -0.0839 eV⁻¹, χ = -0.0757 eV⁻¹, U = 1.281 eV
Pd (atom 51 and its equivalents): n₀ = 8.2367, χ₀ = -0.0839 eV⁻¹, χ = -0.0757 eV⁻¹, U = 1.281 eV
Pd (atom 52 and its equivalents): n₀ = 8.2388, χ₀ = -0.0946 eV⁻¹, χ = -0.0813 eV⁻¹, U = 1.704 eV
Pd (atom 53 and its equivalents): n₀ = 8.0179, χ₀ = -0.1862 eV⁻¹, χ = -0.1158 eV⁻¹, U = 3.254 eV

Our DFT code, linear response in r²SCAN+U, polymorph S324, in the lowest state of that study, with U in = Mn 5.0 eV, Pd 1.88 eV, V 5.54 eV, cell repeated 1×1×1
Crystal: 54 atoms, lattice volume = 749.307 Å³
V (atom 42 and its equivalents): n₀ = 2.7291, χ₀ = -0.4752 eV⁻¹, χ = -0.1244 eV⁻¹, U = 5.929 eV
V (atom 43 and its equivalents): n₀ = 2.7801, χ₀ = -0.2926 eV⁻¹, χ = -0.1169 eV⁻¹, U = 5.138 eV
V (atom 44 and its equivalents): n₀ = 2.7317, χ₀ = -0.4753 eV⁻¹, χ = -0.1246 eV⁻¹, U = 5.920 eV
V (atom 45 and its equivalents): n₀ = 2.7981, χ₀ = -0.2908 eV⁻¹, χ = -0.1167 eV⁻¹, U = 5.129 eV
Mn (atom 48 and its equivalents): n₀ = 4.7850, χ₀ = -0.1403 eV⁻¹, χ = -0.0820 eV⁻¹, U = 5.055 eV
Pd (atom 50 and its equivalents): n₀ = 8.2632, χ₀ = -0.1049 eV⁻¹, χ = -0.0885 eV⁻¹, U = 1.731 eV
Pd (atom 52 and its equivalents): n₀ = 8.2604, χ₀ = -0.1258 eV⁻¹, χ = -0.0967 eV⁻¹, U = 2.323 eV
Pd (atom 53 and its equivalents): n₀ = 8.0372, χ₀ = -0.2036 eV⁻¹, χ = -0.1229 eV⁻¹, U = 3.190 eV

U by element, polymorph S324. The U used comes from the state before the last search, as the mean over that element's sites, and the last column is how far it moves when recalculated in that search's lowest state
element  U used (eV)  from             change (eV)
Mn       5.0          linear response  0.05
Pd       1.88         linear response  0.36
V        5.54         linear response  -0.01

## The Hubbard U of MnV3Pd2F21, polymorph S324

Semilocal functionals spread the electrons of a partly filled d or f shell too far, because each electron partly repels itself. DFT+U adds a penalty on fractional occupations of that shell, and its strength U has to come from somewhere. Here it is calculated in two ways, in VASP 6.6.1 with r²SCAN.

The structure is polymorph S324. These are its lattice vectors in Å, and its atoms with their fractional coordinates:

```
   7.3758    0.0000    0.0000
   0.0018   11.0626    0.0000
   3.6703    5.2894    9.1831
1 F 0.7586 0.2462 0.9826
2 F 0.9103 0.4210 0.6884
3 F 0.9352 0.8936 0.6867
4 F 0.7313 0.7834 0.9819
5 F 0.8591 0.1311 0.7434
6 F 0.7819 0.5517 0.9103
7 F 0.1520 0.7114 0.8430
8 F 0.1614 0.9559 0.8259
9 F 0.4860 0.5601 0.1459
10 F 0.4698 0.7865 0.1922
11 F 0.5125 0.9589 0.8138
12 F 0.5068 0.7236 0.8281
13 F 0.1888 0.1155 0.4976
14 F 0.1905 0.8873 0.4682
15 F 0.4051 0.9167 0.6405
16 F 0.5949 0.0833 0.3595
17 F 0.5497 0.5610 0.3536
18 F 0.4503 0.4390 0.6464
19 F 0.5159 0.7960 0.4128
20 F 0.4841 0.2040 0.5872
21 F 0.8226 0.3757 0.5133
22 F 0.8282 0.6184 0.4926
23 F 0.1625 0.2234 0.8192
24 F 0.1532 0.4409 0.8447
25 F 0.1774 0.6243 0.4867
26 F 0.1718 0.3816 0.5074
27 F 0.8375 0.7766 0.1808
28 F 0.8468 0.5591 0.1553
29 F 0.0897 0.5790 0.3116
30 F 0.2414 0.7538 0.0174
31 F 0.2687 0.2166 0.0181
32 F 0.0648 0.1064 0.3133
33 F 0.2181 0.4483 0.0897
34 F 0.1409 0.8689 0.2566
35 F 0.4875 0.0411 0.1862
36 F 0.4932 0.2764 0.1719
37 F 0.8112 0.8845 0.5024
38 F 0.8095 0.1127 0.5318
39 F 0.8480 0.2887 0.1570
40 F 0.8386 0.0441 0.1741
41 F 0.5140 0.4399 0.8541
42 F 0.5302 0.2135 0.8078
43 V 0.0000 0.5000 0.5000
44 V 0.0000 0.0000 0.5000
45 V 0.6676 0.1647 0.1716
46 V 0.6648 0.6689 0.1667
47 V 0.3324 0.8353 0.8284
48 V 0.3352 0.3311 0.8333
49 Mn 0.6693 0.1664 0.6677
50 Mn 0.3307 0.8336 0.3323
51 Pd 0.1718 0.1659 0.6609
52 Pd 0.8282 0.8341 0.3391
53 Pd 0.0000 0.5000 0.0000
54 Pd 0.5000 0.5000 0.0000
```

### The U that matches a hybrid functional

A hybrid functional removes part of the same self-interaction error as a U does, with no parameter for each element. So one way to fix U is to ask at which value r²SCAN+U leaves the same moment on the open shell as HSE06 does. That moment measures how far the shell's electrons are shared with its neighbours. All these runs have the cell of 54 atoms, a 2×1×1 k-mesh and a cutoff of 500 eV, so that they can be compared directly. The U has Dudarev's form, in which it stands for U − J, and is the same on every open shell. Every run starts from the orbitals at U = 4 eV, directly or through its neighbours in U, and is restarted if it doesn't settle, sometimes from free atoms. The inputs shown are excerpts, and the cycles shown are the last start's last. HSE06 has PRECFOCK = Fast. In the tables of moments, ion 43 is V, ion 44 is V, ion 45 is V, ion 46 is V, ion 47 is V, ion 48 is V, ion 49 is Mn, ion 50 is Mn, ion 51 is Pd, ion 52 is Pd, ion 53 is Pd, ion 54 is Pd.

#### r²SCAN+U at U = 0 eV

```
DAV:  14    -0.485870228035E+03    0.67956E-04   -0.33395E-04  2415   0.110E-01    0.105E-01
DAV:  15    -0.485870204671E+03    0.23364E-04   -0.11214E-04  1650   0.101E-01
   1 F= -.48587020E+03 E0= -.48586856E+03  d E =-.329923E-02  mag=    12.0006

 magnetization (x)
# of ion       s       p       d       f       tot
   43        0.001   0.002   0.054   0.000   0.058
   44       -0.002  -0.004  -0.836  -0.000  -0.842
   45        0.001   0.002   0.009   0.000   0.012
   46       -0.002  -0.003  -0.699  -0.000  -0.703
   47        0.001   0.002   0.009   0.000   0.012
   48       -0.002  -0.003  -0.699  -0.000  -0.703
   49        0.019   0.017   3.614   0.000   3.651
   50        0.019   0.017   3.614   0.000   3.651
   51        0.002  -0.001   1.494   0.000   1.494
   52        0.002  -0.001   1.494   0.000   1.494
   53        0.001  -0.002   1.473   0.000   1.473
   54        0.009   0.000   0.494   0.000   0.503
```

| Spin | Highest filled level (eV) | Lowest empty level (eV) |
| --- | --- | --- |
| 1 | -0.3629 | 0.6063 |
| 2 | 0.3237 | 0.3958 |

The gap is 0.3958 − (0.3237) = 0.0721 eV.

#### r²SCAN+U at U = 2 eV

```
DAV:  10    -0.470779332279E+03    0.23794E-03   -0.26185E-04  2550   0.118E-01    0.503E-02
DAV:  11    -0.470779292806E+03    0.39473E-04   -0.90907E-05  1680   0.775E-02
   1 F= -.47077929E+03 E0= -.47077929E+03  d E =-.452879E-14  mag=    12.0000

 magnetization (x)
# of ion       s       p       d       f       tot
   43        0.001   0.002   0.059   0.000   0.062
   44       -0.002  -0.005  -0.916  -0.000  -0.923
   45        0.001   0.002   0.049   0.000   0.052
   46       -0.002  -0.004  -0.896  -0.000  -0.902
   47        0.001   0.002   0.049   0.000   0.052
   48       -0.002  -0.004  -0.896  -0.000  -0.902
   49        0.020   0.018   3.685   0.001   3.723
   50        0.020   0.018   3.685   0.001   3.723
   51        0.002  -0.001   1.577   0.000   1.579
   52        0.002  -0.001   1.577   0.000   1.579
   53        0.002  -0.001   1.546   0.000   1.547
   54        0.011   0.000   0.802   0.000   0.813
```

| Spin | Highest filled level (eV) | Lowest empty level (eV) |
| --- | --- | --- |
| 1 | -0.8099 | 0.5448 |
| 2 | -0.1853 | 0.3588 |

The gap is 0.3588 − (-0.1853) = 0.5441 eV.

#### r²SCAN+U at U = 4 eV

```
ENCUT = 500
LASPH = True
LMAXMIX = 6
EDIFF = 5.4e-05
ISMEAR = 0
SIGMA = 0.03
ISPIN = 2
LDAU = True
LDAUTYPE = 2
LDAUL = -1 2 2 2
LDAUU = 0 4 4 4
LDAUJ = 0 0 0 0
METAGGA = R2SCAN
ISTART = 0
ICHARG = 2
```

```
DAV:  30    -0.456669863447E+03    0.11814E-03   -0.72524E-05  1665   0.717E-02    0.361E-02
DAV:  31    -0.456669903581E+03   -0.40134E-04   -0.44070E-05  1605   0.658E-02
   1 F= -.45666990E+03 E0= -.45666990E+03  d E =-.150584E-17  mag=    11.9999

 magnetization (x)
# of ion       s       p       d       f       tot
   43        0.001   0.002   0.048   0.000   0.051
   44       -0.003  -0.005  -0.935  -0.000  -0.943
   45        0.001   0.002   0.041   0.000   0.045
   46       -0.002  -0.004  -0.926  -0.000  -0.933
   47        0.001   0.002   0.041   0.000   0.045
   48       -0.002  -0.004  -0.926  -0.000  -0.933
   49        0.020   0.019   3.738   0.001   3.777
   50        0.020   0.019   3.738   0.001   3.777
   51        0.003  -0.001   1.636   0.000   1.639
   52        0.003  -0.001   1.636   0.000   1.639
   53        0.002  -0.001   1.613   0.000   1.615
   54        0.010   0.001   0.874   0.000   0.886
```

| Spin | Highest filled level (eV) | Lowest empty level (eV) |
| --- | --- | --- |
| 1 | -1.1535 | 0.5388 |
| 2 | -0.9284 | 0.6862 |

The gap is 0.5388 − (-0.9284) = 1.4672 eV.

#### r²SCAN+U at U = 6 eV

```
DAV:  11    -0.443225739965E+03    0.57421E-04   -0.61130E-05  1560   0.820E-02    0.258E-02
DAV:  12    -0.443225730513E+03    0.94517E-05   -0.42351E-05  1455   0.705E-02
   1 F= -.44322573E+03 E0= -.44322573E+03  d E =-.184235E-28  mag=    12.0000

 magnetization (x)
# of ion       s       p       d       f       tot
   43        0.001   0.002   0.041   0.000   0.044
   44       -0.003  -0.005  -0.948  -0.000  -0.956
   45        0.001   0.002   0.037   0.000   0.040
   46       -0.002  -0.005  -0.941  -0.000  -0.948
   47        0.001   0.002   0.037   0.000   0.040
   48       -0.002  -0.005  -0.941  -0.000  -0.948
   49        0.020   0.019   3.777   0.001   3.817
   50        0.020   0.019   3.777   0.001   3.817
   51        0.003  -0.000   1.681   0.001   1.684
   52        0.003  -0.000   1.681   0.001   1.684
   53        0.003  -0.000   1.664   0.001   1.667
   54        0.010   0.002   0.924   0.001   0.936
```

| Spin | Highest filled level (eV) | Lowest empty level (eV) |
| --- | --- | --- |
| 1 | -1.4087 | 0.5896 |
| 2 | -1.5236 | 1.0072 |

The gap is 0.5896 − (-1.4087) = 1.9983 eV.

#### r²SCAN+U at U = 8 eV

```
DAV:  11    -0.430375810625E+03   -0.82365E-04   -0.99232E-05  1815   0.105E-01    0.296E-02
DAV:  12    -0.430375819188E+03   -0.85630E-05   -0.33306E-05  1530   0.723E-02
   1 F= -.43037582E+03 E0= -.43037582E+03  d E =-.255828E-42  mag=    12.0000

 magnetization (x)
# of ion       s       p       d       f       tot
   43        0.001   0.002   0.038   0.000   0.041
   44       -0.003  -0.005  -0.960  -0.000  -0.968
   45        0.001   0.002   0.035   0.000   0.038
   46       -0.003  -0.005  -0.953  -0.000  -0.960
   47        0.001   0.002   0.035   0.000   0.038
   48       -0.003  -0.005  -0.953  -0.000  -0.960
   49        0.019   0.020   3.807   0.001   3.847
   50        0.019   0.020   3.807   0.001   3.847
   51        0.003   0.000   1.717   0.001   1.721
   52        0.003   0.000   1.717   0.001   1.721
   53        0.003  -0.000   1.704   0.001   1.707
   54        0.010   0.002   0.971   0.001   0.984
```

| Spin | Highest filled level (eV) | Lowest empty level (eV) |
| --- | --- | --- |
| 1 | -1.5888 | 0.6539 |
| 2 | -1.8539 | 1.3294 |

The gap is 0.6539 − (-1.5888) = 2.2427 eV.

#### r²SCAN+U at U = 10 eV

```
DAV:  11    -0.418080134324E+03   -0.73666E-04   -0.15766E-04  2115   0.116E-01    0.328E-02
DAV:  12    -0.418080118642E+03    0.15682E-04   -0.38672E-05  1500   0.791E-02
   1 F= -.41808012E+03 E0= -.41808012E+03  d E =-.469306E-68  mag=    12.0000

 magnetization (x)
# of ion       s       p       d       f       tot
   43        0.001   0.002   0.037   0.000   0.039
   44       -0.003  -0.006  -0.969  -0.000  -0.978
   45        0.001   0.001   0.034   0.000   0.037
   46       -0.003  -0.005  -0.963  -0.000  -0.971
   47        0.001   0.001   0.034   0.000   0.037
   48       -0.003  -0.005  -0.963  -0.000  -0.971
   49        0.019   0.020   3.828   0.001   3.868
   50        0.019   0.020   3.828   0.001   3.868
   51        0.003   0.000   1.745   0.001   1.749
   52        0.003   0.000   1.745   0.001   1.749
   53        0.003   0.000   1.735   0.001   1.738
   54        0.010   0.003   1.015   0.001   1.029
```

| Spin | Highest filled level (eV) | Lowest empty level (eV) |
| --- | --- | --- |
| 1 | -1.6953 | 0.7255 |
| 2 | -1.9717 | 1.6721 |

The gap is 0.7255 − (-1.6953) = 2.4208 eV.

#### HSE06

```
ENCUT = 500
LASPH = True
LMAXMIX = 6
EDIFF = 0.000216
ISMEAR = 0
SIGMA = 0.03
ISPIN = 2
GGA = PE
LHFCALC = True
HFSCREEN = 0.20787
PRECFOCK = Fast
ISTART = 1
ICHARG = 0
```

```
DAV:   4    -0.388577075704E+03    0.70961E-05   -0.61749E-05  1440   0.766E-02    0.290E-02
DAV:   5    -0.388577073930E+03    0.17736E-05   -0.46627E-05  1440   0.701E-02
   1 F= -.38857707E+03 E0= -.38857707E+03  d E =-.103449E-77  mag=    12.0000

 magnetization (x)
# of ion       s       p       d       f       tot
   43        0.001   0.002   0.043   0.000   0.046
   44       -0.002  -0.004  -0.908  -0.000  -0.914
   45        0.001   0.002   0.036   0.000   0.039
   46       -0.002  -0.003  -0.896  -0.000  -0.901
   47        0.001   0.002   0.036   0.000   0.039
   48       -0.002  -0.003  -0.896  -0.000  -0.901
   49        0.018   0.018   3.671   0.000   3.707
   50        0.018   0.018   3.671   0.000   3.707
   51        0.001  -0.002   1.577   0.000   1.577
   52        0.001  -0.002   1.577   0.000   1.577
   53        0.001  -0.002   1.554   0.000   1.553
   54        0.010   0.000   0.775   0.000   0.786
```

| Spin | Highest filled level (eV) | Lowest empty level (eV) |
| --- | --- | --- |
| 1 | -1.4178 | 0.7534 |
| 2 | -1.0710 | 0.3683 |

The gap is 0.3683 − (-1.0710) = 1.4393 eV.

#### Matching

The gap matches HSE06's at U = 2 + 2 × (1.4393 − 0.5441) / (1.4672 − 0.5441) = 3.94 eV. Between those runs, 0.1 eV of gap is worth 0.22 eV of U.

The gap reaches half of HSE06's at U = 2 + 2 × (0.7197 − 0.5441) / (1.4672 − 0.5441) = 2.38 eV. No shell that gets a U is given a lower one, so that the crystal stays clearly an insulator, as it is in HSE06.

V's mean moment is 0.4692 μB in HSE06, and 0.3843 and 0.4775 at U = 0 and 2 eV. So U = 0 + 2 × (0.4692 − 0.3843) / (0.4775 − 0.3843) = 1.82 eV. Atom by atom the same working gives 5.43, 1.80, 1.35, 2.00, 1.35, 2.00, and those that match have a standard deviation of 1.42 eV. The moment changes by 0.0466 μB per eV there, so its last printed digit is worth 0.02 eV. In quadrature these give ± 1.42 eV, which is numerical only.

Mn's mean moment is 3.6710 μB in HSE06, and 3.6140 and 3.6850 at U = 0 and 2 eV. So U = 0 + 2 × (3.6710 − 3.6140) / (3.6850 − 3.6140) = 1.61 eV. Atom by atom the same working gives 1.61, 1.61, and those that match have a standard deviation of 0.00 eV. The moment changes by 0.0355 μB per eV there, so its last printed digit is worth 0.03 eV. In quadrature these give ± 0.03 eV, which is numerical only.

Pd's mean moment is 1.3708 μB in HSE06, and 1.2388 and 1.3755 at U = 0 and 2 eV. So U = 0 + 2 × (1.3708 − 1.2388) / (1.3755 − 1.2388) = 1.93 eV. Atom by atom the same working gives 2.00, 2.00, 2.24, 1.82, and those that match have a standard deviation of 0.15 eV. The moment changes by 0.0683 μB per eV there, so its last printed digit is worth 0.01 eV. In quadrature these give ± 0.15 eV, which is numerical only.

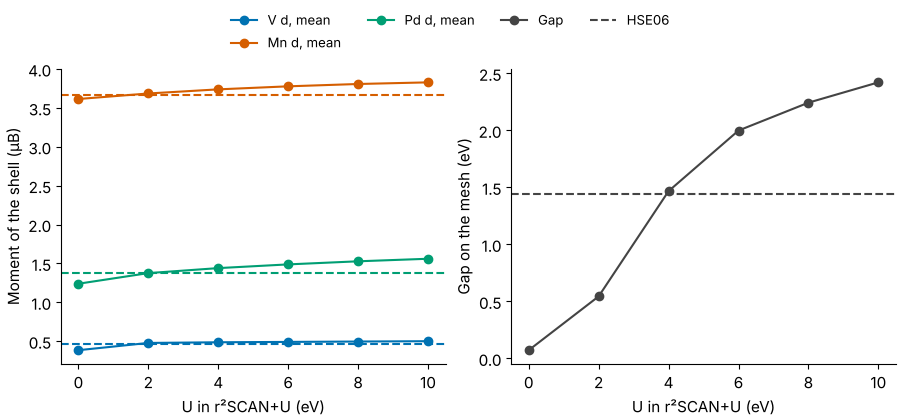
The open shell's moment (left) and the gap (right) in r²SCAN+U against U. The dashed lines are HSE06's values on the same cell and k-mesh.

### Linear response

The exact energy is straight between whole numbers of electrons, and a semilocal functional's is curved. DFT+U assumes that the same should hold for one shell. Linear response measures that curvature. The levels of one atom's shell are lowered by a small amount α, and the shell's electrons N are counted. With the density held the answer is χ₀ = dN/dα, which comes from the orbitals mixing anew, and in a metal also from their refilling. Once the density is self-consistent it is χ, which the electrons' repulsion has made smaller. Then U = 1/χ − 1/χ₀. In VASP the shift is LDAUTYPE = 3, whose LDAUU and LDAUJ lower the two spins' levels. It can't be joined with a U, so the state that answers is plain r²SCAN's. A meta-GGA's potential depends on the kinetic-energy density too, so that is held along with the density. The occupation matrices are held with them, which is why the bare count is read from the table of charges. Only the shifted atom's own answer is inverted, and not the matrix over all sites.

#### V (atom 44), in a cell of 54 atoms

The cell is the primitive one, which puts the shifted atom's nearest image 7.38 Å away, and the k-mesh is 3×2×2. The shifted atom is made a species of its own, so these outputs number the ions anew, with it as ion 1. Of the other V, ion 50 lies 5.53 Å from it, ion 51 lies 4.74 Å from it, ion 52 lies 6.12 Å from it, ion 53 lies 4.74 Å from it, ion 54 lies 6.12 Å from it.

The main lines of the ground state's input and its cycles, both from its last start if it needed several, the shell's occupation matrix for each spin, and the charges and moments:

```
ENCUT = 500
LASPH = True
LMAXMIX = 6
EDIFF = 1.08e-06
ISMEAR = 0
SIGMA = 0.03
ISPIN = 2
METAGGA = R2SCAN
LDAU = True
LDAUTYPE = 3
LDAUL = 2 -1 -1 -1 2
LDAUU = 0 0 0 0 0
LDAUJ = 0 0 0 0 0
ISTART = 0
ICHARG = 2
```

```
       N       E                     dE             d eps       ncg     rms          rms(c)
DAV:   1     0.116655796456E+05    0.11666E+05   -0.22017E+05 10620   0.188E+03
DAV:   2     0.184346196775E+04   -0.98221E+04   -0.93923E+04 10360   0.104E+03
DAV:   3    -0.301196069347E+03   -0.21447E+04   -0.19813E+04 17400   0.515E+02
DAV:   4    -0.720490535000E+03   -0.41929E+03   -0.38937E+03 18810   0.336E+02
DAV:   5    -0.784292202958E+03   -0.63802E+02   -0.60567E+02 18880   0.126E+02
DAV:   6    -0.797133379041E+03   -0.12841E+02   -0.12288E+02 18700   0.432E+01    0.778E+01
DAV:   7    -0.507973500812E+03    0.28916E+03   -0.14501E+02 16800   0.893E+01    0.467E+01
DAV:   8    -0.487539008075E+03    0.20434E+02   -0.13112E+02 17420   0.696E+01    0.453E+01
DAV:   9    -0.485439565059E+03    0.20994E+01   -0.32922E+01 17770   0.402E+01    0.374E+01
DAV:  10    -0.485935054520E+03   -0.49549E+00   -0.56791E+00 18380   0.130E+01    0.340E+01
DAV:  11    -0.485810151114E+03    0.12490E+00   -0.77227E-01 16510   0.101E+01    0.307E+01
DAV:  12    -0.491436236725E+03   -0.56261E+01   -0.31188E+01 16550   0.281E+01    0.454E+01
DAV:  13    -0.488596667843E+03    0.28396E+01   -0.94621E+00 17630   0.108E+01    0.342E+01
DAV:  14    -0.485768415217E+03    0.28283E+01   -0.66561E+00 17500   0.119E+01    0.902E+00
DAV:  15    -0.486094777679E+03   -0.32636E+00   -0.97128E-01 17360   0.888E+00    0.127E+01
DAV:  16    -0.486007908646E+03    0.86869E-01   -0.17474E-01 17900   0.310E+00    0.108E+01
DAV:  17    -0.486080388673E+03   -0.72480E-01   -0.32094E-02 18520   0.124E+00    0.111E+01
DAV:  18    -0.486164128418E+03   -0.83740E-01   -0.30588E-02 18340   0.105E+00    0.105E+01
DAV:  19    -0.486171088822E+03   -0.69604E-02   -0.11948E-01 17230   0.283E+00    0.920E+00
DAV:  20    -0.485995321998E+03    0.17577E+00   -0.20260E-01 18080   0.371E+00    0.740E+00
DAV:  21    -0.485802290640E+03    0.19303E+00   -0.17843E-01 17840   0.371E+00    0.663E+00
DAV:  22    -0.485779215366E+03    0.23075E-01   -0.12709E-01 17770   0.184E+00    0.554E+00
DAV:  23    -0.485583061218E+03    0.19615E+00   -0.65782E-02 17350   0.296E+00    0.421E+00
DAV:  24    -0.485564894704E+03    0.18167E-01   -0.44720E-02 18300   0.121E+00    0.402E+00
DAV:  25    -0.485568904646E+03   -0.40099E-02   -0.70189E-03 17680   0.465E-01    0.387E+00
DAV:  26    -0.485591571842E+03   -0.22667E-01   -0.28563E-02 17490   0.906E-01    0.327E+00
DAV:  27    -0.485611436716E+03   -0.19865E-01   -0.12867E-02 16310   0.490E-01    0.293E+00
DAV:  28    -0.485674998331E+03   -0.63562E-01   -0.52579E-02 17430   0.955E-01    0.496E+00
DAV:  29    -0.485699126777E+03   -0.24128E-01   -0.33526E-02 17450   0.127E+00    0.486E+00
DAV:  30    -0.485753827413E+03   -0.54701E-01   -0.31278E-02 18120   0.140E+00    0.459E+00
DAV:  31    -0.485791365273E+03   -0.37538E-01   -0.19281E-02 18090   0.120E+00    0.368E+00
DAV:  32    -0.485831658229E+03   -0.40293E-01   -0.17287E-02 17730   0.119E+00    0.277E+00
DAV:  33    -0.485845359651E+03   -0.13701E-01   -0.22606E-02 18200   0.919E-01    0.174E+00
DAV:  34    -0.485898778403E+03   -0.53419E-01   -0.35278E-02 17580   0.184E+00    0.111E+00
DAV:  35    -0.485911064175E+03   -0.12286E-01   -0.36339E-02 18200   0.109E+00    0.906E-01
DAV:  36    -0.485912712206E+03   -0.16480E-02   -0.87526E-03 16350   0.479E-01    0.966E-01
DAV:  37    -0.485912550167E+03    0.16204E-03   -0.83114E-03 17390   0.709E-01    0.131E+00
DAV:  38    -0.485916076197E+03   -0.35260E-02   -0.62558E-03 17530   0.416E-01    0.119E+00
DAV:  39    -0.485920898817E+03   -0.48226E-02   -0.40192E-03 17730   0.586E-01    0.891E-01
DAV:  40    -0.485921972684E+03   -0.10739E-02   -0.32249E-03 17890   0.413E-01    0.708E-01
DAV:  41    -0.485921665991E+03    0.30669E-03   -0.10988E-03 18330   0.262E-01    0.594E-01
DAV:  42    -0.485921358899E+03    0.30709E-03   -0.28676E-04 17020   0.120E-01    0.569E-01
DAV:  43    -0.485921220751E+03    0.13815E-03   -0.57290E-05 17810   0.622E-02    0.542E-01
DAV:  44    -0.485921067119E+03    0.15363E-03   -0.40911E-04 17330   0.223E-01    0.389E-01
DAV:  45    -0.485921030564E+03    0.36556E-04   -0.53983E-04 17910   0.180E-01    0.254E-01
DAV:  46    -0.485921162777E+03   -0.13221E-03   -0.24868E-04 18420   0.112E-01    0.186E-01
DAV:  47    -0.485921184439E+03   -0.21662E-04   -0.89770E-05 16630   0.735E-02    0.154E-01
DAV:  48    -0.485921127275E+03    0.57164E-04   -0.20249E-04 17290   0.124E-01    0.110E-01
DAV:  49    -0.485921112848E+03    0.14427E-04   -0.92109E-05 17950   0.633E-02    0.824E-02
DAV:  50    -0.485921071873E+03    0.40975E-04   -0.22270E-05 15930   0.370E-02    0.691E-02
DAV:  51    -0.485921057552E+03    0.14321E-04   -0.16378E-05 14250   0.231E-02    0.620E-02
DAV:  52    -0.485921053195E+03    0.43573E-05   -0.53616E-06  8520   0.217E-02    0.577E-02
DAV:  53    -0.485921047747E+03    0.54473E-05   -0.29452E-06  7140   0.189E-02    0.514E-02
DAV:  54    -0.485921031845E+03    0.15902E-04   -0.10789E-05 11700   0.263E-02    0.376E-02
DAV:  55    -0.485921022166E+03    0.96792E-05   -0.12198E-05 11720   0.170E-02    0.317E-02
DAV:  56    -0.485921009980E+03    0.12186E-04   -0.14832E-06  7100   0.903E-03    0.307E-02
DAV:  57    -0.485921004739E+03    0.52414E-05   -0.11394E-05  8980   0.404E-02    0.303E-02
DAV:  58    -0.485920984148E+03    0.20591E-04   -0.15129E-05 14040   0.206E-02    0.169E-02
DAV:  59    -0.485920986435E+03   -0.22870E-05   -0.65802E-06  9120   0.176E-02    0.780E-03
DAV:  60    -0.485920988832E+03   -0.23976E-05   -0.16122E-06  6540   0.886E-03    0.598E-03
DAV:  61    -0.485920989191E+03   -0.35918E-06   -0.13011E-06  6220   0.110E-02
   1 F= -.48592099E+03 E0= -.48591974E+03  d E =-.249940E-02  mag=    12.0000
```

```
spin component  1
  0.1719 -0.0050 -0.0163  0.0023  0.0098
 -0.0050  0.1206 -0.0224 -0.0042  0.0063
 -0.0163 -0.0224  0.2353  0.0257  0.0000
  0.0023 -0.0042  0.0257  0.1209  0.0095
  0.0098  0.0063  0.0000  0.0095  0.0629
spin component  2
  0.1727  0.0101 -0.0162  0.0118 -0.0370
  0.0101  0.1646 -0.0251  0.0181 -0.1085
 -0.0162 -0.0251  0.2619  0.0263 -0.0069
  0.0118  0.0181  0.0263  0.1736 -0.1325
 -0.0370 -0.1085 -0.0069 -0.1325  0.7780
```

```
 total charge
# of ion       s       p       d       f       tot
    1        2.084   6.139   2.237   0.056  10.515
   50        2.106   6.202   2.125   0.074  10.507
   51        2.106   6.203   2.133   0.074  10.516
   52        2.089   6.148   2.229   0.059  10.525
   53        2.106   6.203   2.133   0.074  10.516
   54        2.089   6.148   2.229   0.059  10.525

 magnetization (x)
# of ion       s       p       d       f       tot
    1       -0.002  -0.004  -0.835  -0.000  -0.841
   50        0.001   0.002   0.072   0.000   0.076
   51        0.001   0.002   0.003   0.000   0.006
   52       -0.002  -0.003  -0.701  -0.000  -0.706
   53        0.001   0.002   0.003   0.000   0.006
   54       -0.002  -0.003  -0.701  -0.000  -0.706
```

The two traces add to 0.7116 + 1.5508 = 2.2624 d electrons. The table of charges is a slightly different projection, and has 2.237. A run with the density held has this input, and a self-consistent one ICHARG = 1 in place of 11:

```
ENCUT = 500
LASPH = True
LMAXMIX = 6
EDIFF = 1.08e-06
ISMEAR = 0
SIGMA = 0.03
ISPIN = 2
METAGGA = R2SCAN
LDAU = True
LDAUTYPE = 3
LDAUL = 2 -1 -1 -1 2
LDAUU = 0.1 0.0 0.0 0.0 0.0
LDAUJ = 0.1 0.0 0.0 0.0 0.0
ISTART = 1
ICHARG = 11
```

With the density held, and LDAUU = 0 and LDAUJ = 0, which should give back the ground state:

```
DAV:   5    -0.485920989102E+03   -0.24273E-07   -0.24060E-07  5290   0.414E-03
DAV:   6    -0.485920989121E+03   -0.18830E-07   -0.19389E-07  5260   0.479E-03
   1 F= -.48592099E+03 E0= -.48591974E+03  d E =-.249839E-02  mag=    12.0000

 total charge
# of ion       s       p       d       f       tot
    1        2.084   6.139   2.237   0.056  10.515
   50        2.106   6.202   2.125   0.074  10.507
   51        2.106   6.203   2.133   0.074  10.516
   52        2.089   6.148   2.229   0.059  10.525
   53        2.106   6.203   2.133   0.074  10.516
   54        2.089   6.148   2.229   0.059  10.525

 magnetization (x)
# of ion       s       p       d       f       tot
    1       -0.002  -0.004  -0.835  -0.000  -0.841
   50        0.001   0.002   0.072   0.000   0.076
   51        0.001   0.002   0.003   0.000   0.006
   52       -0.002  -0.003  -0.701  -0.000  -0.706
   53        0.001   0.002   0.003   0.000   0.006
   54       -0.002  -0.003  -0.701  -0.000  -0.706
```

With the density held, and LDAUU = 0.1 and LDAUJ = 0.1:

```
DAV:   5    -0.486150281644E+03   -0.11072E-06   -0.11104E-06  5290   0.931E-03
DAV:   6    -0.486150281723E+03   -0.79111E-07   -0.79241E-07  5260   0.645E-03
   1 F= -.48615028E+03 E0= -.48614954E+03  d E =-.148077E-02  mag=    12.0000

 total charge
# of ion       s       p       d       f       tot
    1        2.084   6.139   2.289   0.056  10.567
   50        2.106   6.202   2.123   0.074  10.505
   51        2.106   6.203   2.130   0.074  10.512
   52        2.089   6.148   2.225   0.059  10.520
   53        2.106   6.203   2.130   0.074  10.512
   54        2.089   6.148   2.225   0.059  10.520

 magnetization (x)
# of ion       s       p       d       f       tot
    1       -0.002  -0.004  -0.863  -0.000  -0.870
   50        0.001   0.002   0.074   0.000   0.078
   51        0.001   0.002   0.007   0.000   0.010
   52       -0.002  -0.003  -0.697  -0.000  -0.701
   53        0.001   0.002   0.007   0.000   0.010
   54       -0.002  -0.003  -0.697  -0.000  -0.701
```

With the density held, and LDAUU = -0.1 and LDAUJ = -0.1:

```
DAV:   5    -0.485703838267E+03   -0.11747E-06   -0.11755E-06  5290   0.936E-03
DAV:   6    -0.485703838350E+03   -0.83288E-07   -0.82926E-07  5260   0.678E-03
   1 F= -.48570384E+03 E0= -.48569807E+03  d E =-.115292E-01  mag=    12.0000

 total charge
# of ion       s       p       d       f       tot
    1        2.084   6.139   2.004   0.056  10.282
   50        2.106   6.202   2.131   0.074  10.513
   51        2.106   6.203   2.163   0.074  10.546
   52        2.089   6.148   2.266   0.059  10.562
   53        2.106   6.203   2.163   0.074  10.546
   54        2.089   6.148   2.266   0.059  10.562

 magnetization (x)
# of ion       s       p       d       f       tot
    1       -0.002  -0.004  -0.625  -0.000  -0.632
   50        0.001   0.002   0.067   0.000   0.070
   51        0.001   0.002  -0.027   0.000  -0.024
   52       -0.002  -0.003  -0.738  -0.000  -0.743
   53        0.001   0.002  -0.027   0.000  -0.024
   54       -0.002  -0.003  -0.738  -0.000  -0.743
```

Self-consistent, with LDAUU = 0.1 and LDAUJ = 0.1:

```
DAV:  13    -0.486147658538E+03   -0.26274E-05   -0.21375E-07  5570   0.522E-03    0.561E-04
DAV:  14    -0.486147658995E+03   -0.45698E-06   -0.15442E-07  5365   0.341E-03
   1 F= -.48614766E+03 E0= -.48614654E+03  d E =-.224178E-02  mag=    12.0000

spin component  1
  0.1723 -0.0051 -0.0163  0.0023  0.0098
 -0.0051  0.1209 -0.0224 -0.0043  0.0064
 -0.0163 -0.0224  0.2357  0.0257  0.0000
  0.0023 -0.0043  0.0257  0.1212  0.0096
  0.0098  0.0064  0.0000  0.0096  0.0630
spin component  2
  0.1732  0.0102 -0.0162  0.0118 -0.0373
  0.0102  0.1653 -0.0251  0.0182 -0.1092
 -0.0162 -0.0251  0.2626  0.0263 -0.0070
  0.0118  0.0182  0.0263  0.1744 -0.1333
 -0.0373 -0.1092 -0.0070 -0.1333  0.7825
```

The traces are 0.7131 + 1.5580 = 2.2711.

Self-consistent, with LDAUU = -0.1 and LDAUJ = -0.1:

```
DAV:  12    -0.485695190144E+03   -0.12652E-05   -0.37224E-06  9470   0.144E-02    0.280E-02
DAV:  13    -0.485695190793E+03   -0.64856E-06   -0.31499E-06  9090   0.128E-02
   1 F= -.48569519E+03 E0= -.48569383E+03  d E =-.272712E-02  mag=    12.0000

spin component  1
  0.1715 -0.0050 -0.0163  0.0023  0.0097
 -0.0050  0.1203 -0.0223 -0.0042  0.0063
 -0.0163 -0.0223  0.2348  0.0256  0.0000
  0.0023 -0.0042  0.0256  0.1206  0.0095
  0.0097  0.0063  0.0000  0.0095  0.0628
spin component  2
  0.1723  0.0100 -0.0162  0.0117 -0.0367
  0.0100  0.1638 -0.0250  0.0180 -0.1078
 -0.0162 -0.0250  0.2612  0.0262 -0.0069
  0.0117  0.0180  0.0262  0.1729 -0.1317
 -0.0367 -0.1078 -0.0069 -0.1317  0.7733
```

The traces are 0.7100 + 1.5435 = 2.2535.

With the density held, and LDAUU = 0.05 and LDAUJ = 0.05:

```
DAV:   5    -0.486035018490E+03   -0.67710E-07   -0.67365E-07  5290   0.671E-03
DAV:   6    -0.486035018538E+03   -0.48458E-07   -0.48731E-07  5260   0.600E-03
   1 F= -.48603502E+03 E0= -.48603421E+03  d E =-.162340E-02  mag=    12.0000

 total charge
# of ion       s       p       d       f       tot
    1        2.084   6.139   2.269   0.056  10.547
   50        2.106   6.202   2.124   0.074  10.506
   51        2.106   6.203   2.131   0.074  10.513
   52        2.089   6.148   2.225   0.059  10.521
   53        2.106   6.203   2.131   0.074  10.513
   54        2.089   6.148   2.225   0.059  10.521

 magnetization (x)
# of ion       s       p       d       f       tot
    1       -0.002  -0.004  -0.855  -0.000  -0.862
   50        0.001   0.002   0.073   0.000   0.077
   51        0.001   0.002   0.006   0.000   0.009
   52       -0.002  -0.003  -0.698  -0.000  -0.702
   53        0.001   0.002   0.006   0.000   0.009
   54       -0.002  -0.003  -0.698  -0.000  -0.702
```

With the density held, and LDAUU = -0.05 and LDAUJ = -0.05:

```
DAV:   5    -0.485809528136E+03   -0.70286E-07   -0.70670E-07  5290   0.682E-03
DAV:   6    -0.485809528187E+03   -0.50932E-07   -0.50592E-07  5260   0.615E-03
   1 F= -.48580953E+03 E0= -.48580641E+03  d E =-.622940E-02  mag=    12.0000

 total charge
# of ion       s       p       d       f       tot
    1        2.084   6.139   2.160   0.056  10.438
   50        2.106   6.202   2.127   0.074  10.510
   51        2.106   6.203   2.143   0.074  10.525
   52        2.089   6.148   2.241   0.059  10.536
   53        2.106   6.203   2.143   0.074  10.525
   54        2.089   6.148   2.241   0.059  10.536

 magnetization (x)
# of ion       s       p       d       f       tot
    1       -0.002  -0.004  -0.770  -0.000  -0.776
   50        0.001   0.002   0.070   0.000   0.073
   51        0.001   0.002  -0.006   0.000  -0.003
   52       -0.002  -0.003  -0.713  -0.000  -0.717
   53        0.001   0.002  -0.006   0.000  -0.003
   54       -0.002  -0.003  -0.713  -0.000  -0.717
```

Self-consistent, with LDAUU = 0.05 and LDAUJ = 0.05:

```
DAV:  12    -0.486034211933E+03   -0.13977E-05   -0.18775E-07  5350   0.388E-03    0.100E-03
DAV:  13    -0.486034212498E+03   -0.56496E-06   -0.13086E-07  5300   0.390E-03
   1 F= -.48603421E+03 E0= -.48603303E+03  d E =-.236718E-02  mag=    12.0000

spin component  1
  0.1721 -0.0050 -0.0163  0.0023  0.0098
 -0.0050  0.1207 -0.0224 -0.0042  0.0063
 -0.0163 -0.0224  0.2355  0.0257  0.0000
  0.0023 -0.0042  0.0257  0.1211  0.0095
  0.0098  0.0063  0.0000  0.0095  0.0630
spin component  2
  0.1729  0.0102 -0.0162  0.0118 -0.0372
  0.0102  0.1649 -0.0251  0.0182 -0.1089
 -0.0162 -0.0251  0.2622  0.0263 -0.0070
  0.0118  0.0182  0.0263  0.1740 -0.1329
 -0.0372 -0.1089 -0.0070 -0.1329  0.7803
```

The traces are 0.7124 + 1.5543 = 2.2667.

Self-consistent, with LDAUU = -0.05 and LDAUJ = -0.05:

```
DAV:  11    -0.485807979176E+03    0.13764E-05   -0.16326E-06  6990   0.963E-03    0.205E-03
DAV:  12    -0.485807979583E+03   -0.40671E-06   -0.57279E-07  5670   0.761E-03
   1 F= -.48580798E+03 E0= -.48580666E+03  d E =-.264115E-02  mag=    12.0000

spin component  1
  0.1717 -0.0050 -0.0163  0.0023  0.0098
 -0.0050  0.1204 -0.0224 -0.0042  0.0063
 -0.0163 -0.0224  0.2350  0.0256  0.0000
  0.0023 -0.0042  0.0256  0.1208  0.0095
  0.0098  0.0063  0.0000  0.0095  0.0629
spin component  2
  0.1725  0.0101 -0.0162  0.0118 -0.0369
  0.0101  0.1642 -0.0250  0.0180 -0.1082
 -0.0162 -0.0250  0.2615  0.0262 -0.0069
  0.0118  0.0180  0.0262  0.1732 -0.1321
 -0.0369 -0.1082 -0.0069 -0.1321  0.7757
```

The traces are 0.7108 + 1.5471 = 2.2579.

With the density held, and LDAUU = 0.1 and LDAUJ = -0.1:

```
DAV:   5    -0.485846159908E+03   -0.11452E-06   -0.11417E-06  5290   0.923E-03
DAV:   6    -0.485846159989E+03   -0.80800E-07   -0.80971E-07  5260   0.674E-03
   1 F= -.48584616E+03 E0= -.48584040E+03  d E =-.115292E-01  mag=    12.0000

 total charge
# of ion       s       p       d       f       tot
    1        2.084   6.139   2.027   0.056  10.306
   50        2.106   6.202   2.131   0.074  10.513
   51        2.106   6.203   2.163   0.074  10.546
   52        2.089   6.148   2.266   0.059  10.562
   53        2.106   6.203   2.163   0.074  10.546
   54        2.089   6.148   2.266   0.059  10.562

 magnetization (x)
# of ion       s       p       d       f       tot
    1       -0.002  -0.004  -0.602  -0.000  -0.608
   50        0.001   0.002   0.066   0.000   0.070
   51        0.001   0.002  -0.027   0.000  -0.024
   52       -0.002  -0.003  -0.738  -0.000  -0.743
   53        0.001   0.002  -0.027   0.000  -0.024
   54       -0.002  -0.003  -0.738  -0.000  -0.743
```

With the density held, and LDAUU = -0.1 and LDAUJ = 0.1:

```
DAV:   5    -0.486007960003E+03   -0.11462E-06   -0.11441E-06  5290   0.944E-03
DAV:   6    -0.486007960084E+03   -0.81309E-07   -0.81196E-07  5260   0.650E-03
   1 F= -.48600796E+03 E0= -.48600722E+03  d E =-.148077E-02  mag=    12.0000

 total charge
# of ion       s       p       d       f       tot
    1        2.084   6.139   2.265   0.056  10.544
   50        2.106   6.202   2.123   0.074  10.505
   51        2.106   6.203   2.130   0.074  10.512
   52        2.089   6.148   2.225   0.059  10.520
   53        2.106   6.203   2.130   0.074  10.512
   54        2.089   6.148   2.225   0.059  10.520

 magnetization (x)
# of ion       s       p       d       f       tot
    1       -0.002  -0.004  -0.887  -0.000  -0.893
   50        0.001   0.002   0.074   0.000   0.078
   51        0.001   0.002   0.007   0.000   0.010
   52       -0.002  -0.003  -0.697  -0.000  -0.701
   53        0.001   0.002   0.007   0.000   0.010
   54       -0.002  -0.003  -0.697  -0.000  -0.701
```

Self-consistent, with LDAUU = 0.1 and LDAUJ = -0.1:

```
DAV:   9    -0.485840024947E+03   -0.96837E-06   -0.34901E-05 13080   0.377E-02    0.390E-02
DAV:  10    -0.485840024560E+03    0.38711E-06   -0.70846E-06 11940   0.188E-02
   1 F= -.48584002E+03 E0= -.48583819E+03  d E =-.367480E-02  mag=    12.0000

spin component  1
  0.1778 -0.0051 -0.0163  0.0021  0.0100
 -0.0051  0.1264 -0.0222 -0.0042  0.0065
 -0.0163 -0.0222  0.2411  0.0258 -0.0001
  0.0021 -0.0042  0.0258  0.1267  0.0098
  0.0100  0.0065 -0.0001  0.0098  0.0667
spin component  2
  0.1710  0.0095 -0.0161  0.0118 -0.0358
  0.0095  0.1609 -0.0251  0.0176 -0.1054
 -0.0161 -0.0251  0.2588  0.0262 -0.0067
  0.0118  0.0176  0.0262  0.1698 -0.1289
 -0.0358 -0.1054 -0.0067 -0.1289  0.7569
```

The traces are 0.7387 + 1.5174 = 2.2561.

Self-consistent, with LDAUU = -0.1 and LDAUJ = 0.1:

```
DAV:  17    -0.486007611725E+03    0.19141E-05   -0.27841E-07  5560   0.490E-03    0.272E-04
DAV:  18    -0.486007612774E+03   -0.10486E-05   -0.23335E-07  5530   0.509E-03
   1 F= -.48600761E+03 E0= -.48600679E+03  d E =-.163626E-02  mag=    12.0000

spin component  1
  0.1665 -0.0050 -0.0162  0.0025  0.0096
 -0.0050  0.1155 -0.0225 -0.0043  0.0061
 -0.0162 -0.0225  0.2299  0.0255  0.0001
  0.0025 -0.0043  0.0255  0.1158  0.0093
  0.0096  0.0061  0.0001  0.0093  0.0600
spin component  2
  0.1746  0.0106 -0.0162  0.0118 -0.0382
  0.0106  0.1682 -0.0250  0.0184 -0.1105
 -0.0162 -0.0250  0.2650  0.0262 -0.0071
  0.0118  0.0184  0.0262  0.1773 -0.1348
 -0.0382 -0.1105 -0.0071 -0.1348  0.7947
```

The traces are 0.6877 + 1.5798 = 2.2675.

For shifts of ±0.1 eV, χ₀ = (2.289 − 2.004) / 0.2 = 1.42500 and χ = (2.2711 − 2.2535) / 0.2 = 0.08800 electrons per eV. So U = 1/χ − 1/χ₀ = 11.36 − 0.70 = 10.66 eV, which the rounding of the printed numbers leaves uncertain by 0.08.

The energy falls by Nα + χα²/2, so the last cycles' energies give the same quantities by another road: χ₀ = (2 × (-485.9209891) − (-486.1502817) − (-485.7038384)) / 0.1² = 1.21418, and χ = (2 × (-485.9209892) − (-486.1476590) − (-485.6951908)) / 0.1² = 0.08714. From these U = 10.65 eV.

For shifts of ±0.05 eV, χ₀ = (2.269 − 2.160) / 0.1 = 1.09000 and χ = (2.2667 − 2.2579) / 0.1 = 0.08800 electrons per eV. So U = 1/χ − 1/χ₀ = 11.36 − 0.92 = 10.45 eV, which the rounding of the printed numbers leaves uncertain by 0.17.

The energy falls by Nα + χα²/2, so the last cycles' energies give the same quantities by another road: χ₀ = (2 × (-485.9209891) − (-486.0350185) − (-485.8095282)) / 0.05² = 1.02739, and χ = (2 × (-485.9209892) − (-486.0342125) − (-485.8079796)) / 0.05² = 0.08548. From these U = 10.73 eV.

For Hund's J the two spins are counted apart. With the density held they are half the sum and half the difference of the charge and the moment.

| Run | Lowering of ↑ (eV) | Of ↓ (eV) | ↑ electrons | ↓ electrons |
| --- | --- | --- | --- | --- |
| bare | 0.1 | 0.1 | 0.7130 | 1.5760 |
| bare | -0.1 | -0.1 | 0.6895 | 1.3145 |
| bare | 0.1 | -0.1 | 0.7125 | 1.3145 |
| bare | -0.1 | 0.1 | 0.6890 | 1.5760 |
| screened | 0.1 | 0.1 | 0.7131 | 1.5580 |
| screened | -0.1 | -0.1 | 0.7100 | 1.5435 |
| screened | 0.1 | -0.1 | 0.7387 | 1.5174 |
| screened | -0.1 | 0.1 | 0.6877 | 1.5798 |

Half the sum of the two kinds of shift's slopes is the answer to ↑ alone, and half their difference that to ↓ alone. With a row for each spin that answers and a column for each that is shifted, χ₀ = [[0.1175, 0.0000], [0.0000, 1.3075]] and χ = [[0.1353, -0.1198], [-0.1198, 0.1922]]. Then f = χ⁻¹ − χ₀⁻¹ = [[7.97, 10.27], [10.27, 10.83]] eV, and J = (f↑↓ + f↓↑ − f↑↑ − f↓↓) / 4 = 0.43 eV. With no numerical error f↑↓ and f↓↑ would be equal. That formula weighs the two spins equally. Under opposite shifts they really change by a = 0.2550 and b = -0.3120 per eV, and with those weights J = −((f↑↑ − f↓↑)a + (f↑↓ − f↓↓)b) / (2(a − b)) = 0.36 eV. The latter is the one quoted, and moving the printed numbers at random by their rounding moves it by 0.017 eV.

#### V (atom 47), in a cell of 54 atoms

The cell is the primitive one, which puts the shifted atom's nearest image 7.38 Å away, and the k-mesh is 3×2×2. The shifted atom is made a species of its own, so these outputs number the ions anew, with it as ion 1. Of the other V, ion 50 lies 6.17 Å from it, ion 51 lies 4.74 Å from it, ion 52 lies 6.03 Å from it, ion 53 lies 4.82 Å from it, ion 54 lies 5.51 Å from it.

The main lines of the ground state's input and its cycles, both from its last start if it needed several, the shell's occupation matrix for each spin, and the charges and moments:

```
ENCUT = 500
LASPH = True
LMAXMIX = 6
EDIFF = 1.08e-06
ISMEAR = 0
SIGMA = 0.03
ISPIN = 2
METAGGA = R2SCAN
LDAU = True
LDAUTYPE = 3
LDAUL = 2 -1 -1 -1 2
LDAUU = 0 0 0 0 0
LDAUJ = 0 0 0 0 0
ISTART = 0
ICHARG = 2
```

```
       N       E                     dE             d eps       ncg     rms          rms(c)
DAV:   1     0.116655796456E+05    0.11666E+05   -0.22017E+05 10620   0.188E+03
DAV:   2     0.184346196774E+04   -0.98221E+04   -0.93923E+04 10360   0.104E+03
DAV:   3    -0.301196069357E+03   -0.21447E+04   -0.19813E+04 17400   0.515E+02
DAV:   4    -0.720490535010E+03   -0.41929E+03   -0.38937E+03 18810   0.336E+02
DAV:   5    -0.784292202968E+03   -0.63802E+02   -0.60567E+02 18880   0.126E+02
DAV:   6    -0.797133379050E+03   -0.12841E+02   -0.12288E+02 18700   0.432E+01    0.778E+01
DAV:   7    -0.507973682232E+03    0.28916E+03   -0.14499E+02 16800   0.893E+01    0.467E+01
DAV:   8    -0.487531552244E+03    0.20442E+02   -0.13115E+02 17440   0.696E+01    0.453E+01
DAV:   9    -0.485441674028E+03    0.20899E+01   -0.32875E+01 17800   0.402E+01    0.374E+01
DAV:  10    -0.485934074412E+03   -0.49240E+00   -0.57478E+00 18390   0.130E+01    0.340E+01
DAV:  11    -0.485808158662E+03    0.12592E+00   -0.76760E-01 16500   0.101E+01    0.307E+01
DAV:  12    -0.491304910243E+03   -0.54968E+01   -0.30612E+01 16550   0.281E+01    0.451E+01
DAV:  13    -0.488603016193E+03    0.27019E+01   -0.95420E+00 17660   0.107E+01    0.341E+01
DAV:  14    -0.485785756506E+03    0.28173E+01   -0.65505E+00 17330   0.118E+01    0.903E+00
DAV:  15    -0.486096211120E+03   -0.31045E+00   -0.88332E-01 17400   0.887E+00    0.124E+01
DAV:  16    -0.486021806939E+03    0.74404E-01   -0.18181E-01 17900   0.307E+00    0.109E+01
DAV:  17    -0.486045356732E+03   -0.23550E-01   -0.45868E-02 18350   0.109E+00    0.109E+01
DAV:  18    -0.486100509292E+03   -0.55153E-01   -0.32935E-02 18010   0.953E-01    0.108E+01
DAV:  19    -0.486201844723E+03   -0.10134E+00   -0.94729E-02 17900   0.196E+00    0.957E+00
DAV:  20    -0.486105263938E+03    0.96581E-01   -0.23848E-01 17590   0.411E+00    0.875E+00
DAV:  21    -0.485943715778E+03    0.16155E+00   -0.25660E-01 18180   0.320E+00    0.799E+00
DAV:  22    -0.485876425377E+03    0.67290E-01   -0.85144E-02 18080   0.162E+00    0.604E+00
DAV:  23    -0.485721035254E+03    0.15539E+00   -0.61831E-02 17590   0.272E+00    0.484E+00
DAV:  24    -0.485685531011E+03    0.35504E-01   -0.74681E-02 18130   0.197E+00    0.611E+00
DAV:  25    -0.485616796428E+03    0.68735E-01   -0.91890E-02 17720   0.153E+00    0.309E+00
DAV:  26    -0.485671505018E+03   -0.54709E-01   -0.19931E-02 16660   0.896E-01    0.284E+00
DAV:  27    -0.485700873923E+03   -0.29369E-01   -0.24794E-02 17820   0.795E-01    0.412E+00
DAV:  28    -0.485660498196E+03    0.40376E-01   -0.12333E-02 16210   0.644E-01    0.493E+00
DAV:  29    -0.485742276187E+03   -0.81778E-01   -0.49569E-02 17200   0.161E+00    0.549E+00
DAV:  30    -0.485805656419E+03   -0.63380E-01   -0.48508E-02 17940   0.136E+00    0.481E+00
DAV:  31    -0.485838102151E+03   -0.32446E-01   -0.16729E-02 18530   0.107E+00    0.405E+00
DAV:  32    -0.485861324719E+03   -0.23223E-01   -0.17814E-02 18020   0.141E+00    0.304E+00
DAV:  33    -0.485860428815E+03    0.89590E-03   -0.97293E-03 18150   0.557E-01    0.296E+00
DAV:  34    -0.485900852388E+03   -0.40424E-01   -0.18059E-02 17610   0.134E+00    0.212E+00
DAV:  35    -0.485906594917E+03   -0.57425E-02   -0.13271E-02 18280   0.767E-01    0.191E+00
DAV:  36    -0.485922020800E+03   -0.15426E-01   -0.11318E-02 17850   0.931E-01    0.141E+00
DAV:  37    -0.485926967680E+03   -0.49469E-02   -0.71511E-03 18070   0.445E-01    0.126E+00
DAV:  38    -0.485925201481E+03    0.17662E-02   -0.12428E-03 18470   0.312E-01    0.121E+00
DAV:  39    -0.485922392451E+03    0.28090E-02   -0.94815E-04 18290   0.298E-01    0.114E+00
DAV:  40    -0.485921247276E+03    0.11452E-02   -0.49988E-04 18040   0.208E-01    0.106E+00
DAV:  41    -0.485921838028E+03   -0.59075E-03   -0.25138E-04 18270   0.132E-01    0.100E+00
DAV:  42    -0.485922316157E+03   -0.47813E-03   -0.19173E-04 17800   0.128E-01    0.932E-01
DAV:  43    -0.485921712491E+03    0.60367E-03   -0.16681E-03 17710   0.551E-01    0.645E-01
DAV:  44    -0.485921804068E+03   -0.91577E-04   -0.18829E-03 18160   0.273E-01    0.476E-01
DAV:  45    -0.485921935972E+03   -0.13190E-03   -0.33824E-04 17630   0.116E-01    0.444E-01
DAV:  46    -0.485921621691E+03    0.31428E-03   -0.23728E-04 17910   0.106E-01    0.423E-01
DAV:  47    -0.485921488897E+03    0.13279E-03   -0.13293E-04 17620   0.100E-01    0.388E-01
DAV:  48    -0.485921465542E+03    0.23355E-04   -0.12817E-04 17480   0.998E-02    0.330E-01
DAV:  49    -0.485921496030E+03   -0.30488E-04   -0.12338E-04 17660   0.902E-02    0.281E-01
DAV:  50    -0.485921516017E+03   -0.19987E-04   -0.77866E-05 17880   0.759E-02    0.243E-01
DAV:  51    -0.485921396326E+03    0.11969E-03   -0.16084E-04 16350   0.141E-01    0.179E-01
DAV:  52    -0.485921369302E+03    0.27024E-04   -0.19234E-04 18000   0.857E-02    0.140E-01
DAV:  53    -0.485921231115E+03    0.13819E-03   -0.57790E-05 16960   0.839E-02    0.104E-01
DAV:  54    -0.485921158097E+03    0.73019E-04   -0.76633E-05 17670   0.549E-02    0.868E-02
DAV:  55    -0.485921096385E+03    0.61712E-04   -0.24970E-05 14110   0.489E-02    0.664E-02
DAV:  56    -0.485921066164E+03    0.30221E-04   -0.28431E-05 15330   0.364E-02    0.577E-02
DAV:  57    -0.485920977577E+03    0.88587E-04   -0.11789E-04 14200   0.126E-01    0.284E-02
DAV:  58    -0.485920978489E+03   -0.91182E-06   -0.87738E-05 17590   0.352E-02    0.177E-02
DAV:  59    -0.485920986767E+03   -0.82780E-05   -0.10007E-05 12220   0.321E-02    0.184E-02
DAV:  60    -0.485920985325E+03    0.14422E-05   -0.34580E-06  7930   0.192E-02    0.187E-02
DAV:  61    -0.485920985513E+03   -0.18847E-06   -0.59415E-06  9700   0.141E-02
   1 F= -.48592099E+03 E0= -.48591975E+03  d E =-.247513E-02  mag=    11.9997
```

```
spin component  1
  0.2728 -0.0024  0.0006  0.0061  0.0018
 -0.0024  0.1780  0.0068 -0.0004  0.0087
  0.0006  0.0068  0.2987  0.0101 -0.0048
  0.0061 -0.0004  0.0101  0.1790  0.0022
  0.0018  0.0087 -0.0048  0.0022  0.1536
spin component  2
  0.2551 -0.0084  0.0062 -0.0066 -0.0089
 -0.0084  0.1766  0.0153 -0.0100  0.0113
  0.0062  0.0153  0.2928  0.0144  0.0012
 -0.0066 -0.0100  0.0144  0.1813 -0.0145
 -0.0089  0.0113  0.0012 -0.0145  0.1737
```

```
 total charge
# of ion       s       p       d       f       tot
    1        2.106   6.203   2.133   0.074  10.516
   50        2.106   6.202   2.124   0.074  10.507
   51        2.084   6.139   2.237   0.056  10.516
   52        2.106   6.203   2.133   0.074  10.516
   53        2.089   6.148   2.229   0.059  10.525
   54        2.089   6.148   2.229   0.059  10.525

 magnetization (x)
# of ion       s       p       d       f       tot
    1        0.001   0.002   0.003   0.000   0.006
   50        0.001   0.002   0.071   0.000   0.075
   51       -0.002  -0.004  -0.835  -0.000  -0.841
   52        0.001   0.002   0.003   0.000   0.006
   53       -0.002  -0.003  -0.701  -0.000  -0.706
   54       -0.002  -0.003  -0.701  -0.000  -0.706
```

The two traces add to 1.0821 + 1.0795 = 2.1616 d electrons. The table of charges is a slightly different projection, and has 2.133. A run with the density held has this input, and a self-consistent one ICHARG = 1 in place of 11:

```
ENCUT = 500
LASPH = True
LMAXMIX = 6
EDIFF = 1.08e-06
ISMEAR = 0
SIGMA = 0.03
ISPIN = 2
METAGGA = R2SCAN
LDAU = True
LDAUTYPE = 3
LDAUL = 2 -1 -1 -1 2
LDAUU = 0.1 0.0 0.0 0.0 0.0
LDAUJ = 0.1 0.0 0.0 0.0 0.0
ISTART = 1
ICHARG = 11
```

With the density held, and LDAUU = 0 and LDAUJ = 0, which should give back the ground state:

```
DAV:   5    -0.485920989277E+03   -0.30013E-07   -0.30330E-07  5410   0.526E-03
DAV:   6    -0.485920989301E+03   -0.23712E-07   -0.23638E-07  5290   0.478E-03
   1 F= -.48592099E+03 E0= -.48591974E+03  d E =-.249460E-02  mag=    11.9997

 total charge
# of ion       s       p       d       f       tot
    1        2.106   6.203   2.133   0.074  10.516
   50        2.106   6.202   2.124   0.074  10.506
   51        2.084   6.139   2.237   0.056  10.515
   52        2.106   6.203   2.133   0.074  10.516
   53        2.089   6.148   2.229   0.059  10.525
   54        2.089   6.148   2.229   0.059  10.525

 magnetization (x)
# of ion       s       p       d       f       tot
    1        0.001   0.002   0.003   0.000   0.006
   50        0.001   0.002   0.071   0.000   0.075
   51       -0.002  -0.004  -0.835  -0.000  -0.841
   52        0.001   0.002   0.003   0.000   0.006
   53       -0.002  -0.003  -0.701  -0.000  -0.706
   54       -0.002  -0.003  -0.701  -0.000  -0.706
```

With the density held, and LDAUU = 0.1 and LDAUJ = 0.1:

```
DAV:   5    -0.486140010996E+03   -0.13020E-06   -0.13038E-06  5410   0.977E-03
DAV:   6    -0.486140011088E+03   -0.91997E-07   -0.91756E-07  5290   0.913E-03
   1 F= -.48614001E+03 E0= -.48613804E+03  d E =-.393668E-02  mag=    11.9997

 total charge
# of ion       s       p       d       f       tot
    1        2.106   6.203   2.192   0.074  10.575
   50        2.106   6.202   2.124   0.074  10.506
   51        2.084   6.139   2.223   0.056  10.502
   52        2.106   6.203   2.135   0.074  10.518
   53        2.089   6.148   2.216   0.059  10.512
   54        2.089   6.148   2.224   0.059  10.520

 magnetization (x)
# of ion       s       p       d       f       tot
    1        0.001   0.002  -0.013   0.000  -0.010
   50        0.001   0.002   0.071   0.000   0.075
   51       -0.002  -0.004  -0.822  -0.000  -0.828
   52        0.001   0.002   0.001   0.000   0.004
   53       -0.002  -0.003  -0.688  -0.000  -0.693
   54       -0.002  -0.003  -0.696  -0.000  -0.700
```

With the density held, and LDAUU = -0.1 and LDAUJ = -0.1:

```
DAV:   5    -0.485707388937E+03   -0.13610E-06   -0.13581E-06  5410   0.985E-03
DAV:   6    -0.485707389033E+03   -0.95242E-07   -0.95690E-07  5290   0.944E-03
   1 F= -.48570739E+03 E0= -.48570655E+03  d E =-.167199E-02  mag=    11.9997

 total charge
# of ion       s       p       d       f       tot
    1        2.106   6.203   2.083   0.074  10.466
   50        2.106   6.202   2.124   0.074  10.506
   51        2.084   6.139   2.244   0.056  10.523
   52        2.106   6.203   2.132   0.074  10.514
   53        2.089   6.148   2.239   0.059  10.535
   54        2.089   6.148   2.234   0.059  10.530

 magnetization (x)
# of ion       s       p       d       f       tot
    1        0.001   0.002   0.012   0.000   0.015
   50        0.001   0.002   0.071   0.000   0.075
   51       -0.002  -0.004  -0.842  -0.000  -0.849
   52        0.001   0.002   0.005   0.000   0.008
   53       -0.002  -0.003  -0.711  -0.000  -0.716
   54       -0.002  -0.003  -0.706  -0.000  -0.711
```

Self-consistent, with LDAUU = 0.1 and LDAUJ = 0.1:

```
DAV:  16    -0.486137589887E+03    0.11952E-05   -0.13281E-07  5350   0.352E-03    0.221E-04
DAV:  17    -0.486137589394E+03    0.49364E-06   -0.10650E-07  5270   0.359E-03
   1 F= -.48613759E+03 E0= -.48613630E+03  d E =-.258424E-02  mag=    12.0000

spin component  1
  0.2735 -0.0024  0.0006  0.0062  0.0018
 -0.0024  0.1787  0.0067 -0.0003  0.0087
  0.0006  0.0067  0.2994  0.0100 -0.0048
  0.0062 -0.0003  0.0100  0.1797  0.0023
  0.0018  0.0087 -0.0048  0.0023  0.1543
spin component  2
  0.2558 -0.0085  0.0062 -0.0065 -0.0091
 -0.0085  0.1776  0.0153 -0.0104  0.0118
  0.0062  0.0153  0.2935  0.0144  0.0012
 -0.0065 -0.0104  0.0144  0.1823 -0.0151
 -0.0091  0.0118  0.0012 -0.0151  0.1756
```

The traces are 1.0856 + 1.0848 = 2.1704.

Self-consistent, with LDAUU = -0.1 and LDAUJ = -0.1:

```
DAV:  11    -0.485705248457E+03    0.40944E-05   -0.53170E-07  5660   0.867E-03    0.221E-03
DAV:  12    -0.485705247871E+03    0.58601E-06   -0.36711E-07  5490   0.583E-03
   1 F= -.48570525E+03 E0= -.48570404E+03  d E =-.241673E-02  mag=    12.0000

spin component  1
  0.2721 -0.0025  0.0006  0.0060  0.0017
 -0.0025  0.1773  0.0068 -0.0004  0.0087
  0.0006  0.0068  0.2981  0.0101 -0.0048
  0.0060 -0.0004  0.0101  0.1783  0.0021
  0.0017  0.0087 -0.0048  0.0021  0.1532
spin component  2
  0.2544 -0.0084  0.0062 -0.0067 -0.0087
 -0.0084  0.1755  0.0153 -0.0096  0.0106
  0.0062  0.0153  0.2921  0.0143  0.0013
 -0.0067 -0.0096  0.0143  0.1801 -0.0137
 -0.0087  0.0106  0.0013 -0.0137  0.1716
```

The traces are 1.0790 + 1.0737 = 2.1527.

With the density held, and LDAUU = 0.05 and LDAUJ = 0.05:

```
DAV:   5    -0.486029764557E+03   -0.92507E-07   -0.92636E-07  5410   0.856E-03
DAV:   6    -0.486029764622E+03   -0.65811E-07   -0.65783E-07  5290   0.746E-03
   1 F= -.48602976E+03 E0= -.48602821E+03  d E =-.311321E-02  mag=    11.9997

 total charge
# of ion       s       p       d       f       tot
    1        2.106   6.203   2.161   0.074  10.544
   50        2.106   6.202   2.124   0.074  10.506
   51        2.084   6.139   2.231   0.056  10.510
   52        2.106   6.203   2.134   0.074  10.517
   53        2.089   6.148   2.223   0.059  10.519
   54        2.089   6.148   2.227   0.059  10.523

 magnetization (x)
# of ion       s       p       d       f       tot
    1        0.001   0.002  -0.004   0.000  -0.001
   50        0.001   0.002   0.071   0.000   0.075
   51       -0.002  -0.004  -0.829  -0.000  -0.835
   52        0.001   0.002   0.002   0.000   0.005
   53       -0.002  -0.003  -0.695  -0.000  -0.700
   54       -0.002  -0.003  -0.699  -0.000  -0.703
```

With the density held, and LDAUU = -0.05 and LDAUJ = -0.05:

```
DAV:   5    -0.485813561329E+03   -0.90171E-07   -0.90601E-07  5410   0.846E-03
DAV:   6    -0.485813561393E+03   -0.64319E-07   -0.64289E-07  5290   0.743E-03
   1 F= -.48581356E+03 E0= -.48581255E+03  d E =-.202770E-02  mag=    11.9997

 total charge
# of ion       s       p       d       f       tot
    1        2.106   6.203   2.108   0.074  10.490
   50        2.106   6.202   2.124   0.074  10.506
   51        2.084   6.139   2.241   0.056  10.519
   52        2.106   6.203   2.133   0.074  10.515
   53        2.089   6.148   2.235   0.059  10.531
   54        2.089   6.148   2.232   0.059  10.528

 magnetization (x)
# of ion       s       p       d       f       tot
    1        0.001   0.002   0.008   0.000   0.011
   50        0.001   0.002   0.071   0.000   0.075
   51       -0.002  -0.004  -0.839  -0.000  -0.845
   52        0.001   0.002   0.004   0.000   0.007
   53       -0.002  -0.003  -0.706  -0.000  -0.711
   54       -0.002  -0.003  -0.704  -0.000  -0.708
```

Self-consistent, with LDAUU = 0.05 and LDAUJ = 0.05:

```
DAV:  10    -0.486029182569E+03   -0.34368E-05   -0.80552E-07  5770   0.837E-03    0.180E-03
DAV:  11    -0.486029181705E+03    0.86390E-06   -0.47893E-07  5410   0.784E-03
   1 F= -.48602918E+03 E0= -.48602791E+03  d E =-.254175E-02  mag=    12.0000

spin component  1
  0.2732 -0.0024  0.0006  0.0061  0.0018
 -0.0024  0.1784  0.0068 -0.0003  0.0087
  0.0006  0.0068  0.2991  0.0101 -0.0048
  0.0061 -0.0003  0.0101  0.1794  0.0023
  0.0018  0.0087 -0.0048  0.0023  0.1541
spin component  2
  0.2555 -0.0085  0.0062 -0.0066 -0.0090
 -0.0085  0.1770  0.0153 -0.0102  0.0115
  0.0062  0.0153  0.2932  0.0144  0.0012
 -0.0066 -0.0102  0.0144  0.1818 -0.0148
 -0.0090  0.0115  0.0012 -0.0148  0.1746
```

The traces are 1.0842 + 1.0821 = 2.1663.

Self-consistent, with LDAUU = -0.05 and LDAUJ = -0.05:

```
DAV:  11    -0.485813007365E+03    0.21275E-05   -0.35669E-07  5570   0.672E-03    0.103E-03
DAV:  12    -0.485813007119E+03    0.24639E-06   -0.27742E-07  5410   0.505E-03
   1 F= -.48581301E+03 E0= -.48581178E+03  d E =-.245722E-02  mag=    12.0000

spin component  1
  0.2725 -0.0024  0.0006  0.0061  0.0017
 -0.0024  0.1777  0.0068 -0.0004  0.0087
  0.0006  0.0068  0.2984  0.0101 -0.0048
  0.0061 -0.0004  0.0101  0.1787  0.0022
  0.0017  0.0087 -0.0048  0.0022  0.1535
spin component  2
  0.2548 -0.0084  0.0062 -0.0067 -0.0088
 -0.0084  0.1760  0.0153 -0.0098  0.0109
  0.0062  0.0153  0.2925  0.0143  0.0013
 -0.0067 -0.0098  0.0143  0.1807 -0.0141
 -0.0088  0.0109  0.0013 -0.0141  0.1726
```

The traces are 1.0808 + 1.0766 = 2.1574.

With the density held, and LDAUU = 0.1 and LDAUJ = -0.1:

```
DAV:   5    -0.485923890234E+03   -0.13310E-06   -0.13302E-06  5410   0.983E-03
DAV:   6    -0.485923890327E+03   -0.93802E-07   -0.93572E-07  5290   0.927E-03
   1 F= -.48592389E+03 E0= -.48592305E+03  d E =-.167199E-02  mag=    11.9997

 total charge
# of ion       s       p       d       f       tot
    1        2.106   6.203   2.125   0.074  10.508
   50        2.106   6.202   2.124   0.074  10.506
   51        2.084   6.139   2.244   0.056  10.523
   52        2.106   6.203   2.132   0.074  10.514
   53        2.089   6.148   2.239   0.059  10.535
   54        2.089   6.148   2.234   0.059  10.530

 magnetization (x)
# of ion       s       p       d       f       tot
    1        0.001   0.002   0.054   0.000   0.057
   50        0.001   0.002   0.071   0.000   0.075
   51       -0.002  -0.004  -0.842  -0.000  -0.849
   52        0.001   0.002   0.005   0.000   0.008
   53       -0.002  -0.003  -0.711  -0.000  -0.716
   54       -0.002  -0.003  -0.706  -0.000  -0.711
```

With the density held, and LDAUU = -0.1 and LDAUJ = 0.1:

```
DAV:   5    -0.485923509699E+03   -0.13306E-06   -0.13317E-06  5410   0.980E-03
DAV:   6    -0.485923509793E+03   -0.93918E-07   -0.93874E-07  5290   0.930E-03
   1 F= -.48592351E+03 E0= -.48592154E+03  d E =-.393668E-02  mag=    11.9997

 total charge
# of ion       s       p       d       f       tot
    1        2.106   6.203   2.150   0.074  10.533
   50        2.106   6.202   2.124   0.074  10.507
   51        2.084   6.139   2.223   0.056  10.502
   52        2.106   6.203   2.135   0.074  10.518
   53        2.089   6.148   2.216   0.059  10.512
   54        2.089   6.148   2.224   0.059  10.520

 magnetization (x)
# of ion       s       p       d       f       tot
    1        0.001   0.002  -0.055   0.000  -0.052
   50        0.001   0.002   0.071   0.000   0.075
   51       -0.002  -0.004  -0.821  -0.000  -0.828
   52        0.001   0.002   0.001   0.000   0.004
   53       -0.002  -0.003  -0.688  -0.000  -0.693
   54       -0.002  -0.003  -0.696  -0.000  -0.700
```

Self-consistent, with LDAUU = 0.1 and LDAUJ = -0.1:

```
DAV:  14    -0.485926046013E+03   -0.24629E-05   -0.54481E-07  5590   0.786E-03    0.102E-03
DAV:  15    -0.485926046731E+03   -0.71805E-06   -0.42583E-07  5490   0.594E-03
   1 F= -.48592605E+03 E0= -.48592509E+03  d E =-.190982E-02  mag=    12.0000

spin component  1
  0.2800 -0.0023  0.0003  0.0083  0.0018
 -0.0023  0.1885  0.0055 -0.0011  0.0120
  0.0003  0.0055  0.3051  0.0097 -0.0061
  0.0083 -0.0011  0.0097  0.1895  0.0012
  0.0018  0.0120 -0.0061  0.0012  0.1652
spin component  2
  0.2502 -0.0079  0.0062 -0.0079 -0.0069
 -0.0079  0.1669  0.0157 -0.0068  0.0055
  0.0062  0.0157  0.2876  0.0137  0.0022
 -0.0079 -0.0068  0.0137  0.1710 -0.0085
 -0.0069  0.0055  0.0022 -0.0085  0.1565
```

The traces are 1.1283 + 1.0322 = 2.1605.

Self-consistent, with LDAUU = -0.1 and LDAUJ = 0.1:

```
DAV:  12    -0.485925799294E+03    0.25918E-05   -0.19073E-06  6910   0.118E-02    0.375E-03
DAV:  13    -0.485925798243E+03    0.10511E-05   -0.19258E-06  6610   0.118E-02
   1 F= -.48592580E+03 E0= -.48592398E+03  d E =-.363452E-02  mag=    12.0000

spin component  1
  0.2645 -0.0025  0.0009  0.0039  0.0017
 -0.0025  0.1669  0.0081  0.0004  0.0054
  0.0009  0.0081  0.2915  0.0104 -0.0034
  0.0039  0.0004  0.0104  0.1679  0.0033
  0.0017  0.0054 -0.0034  0.0033  0.1417
spin component  2
  0.2591 -0.0089  0.0060 -0.0052 -0.0115
 -0.0089  0.1866  0.0148 -0.0140  0.0202
  0.0060  0.0148  0.2976  0.0152 -0.0002
 -0.0052 -0.0140  0.0152  0.1914 -0.0233
 -0.0115  0.0202 -0.0002 -0.0233  0.1981
```

The traces are 1.0325 + 1.1328 = 2.1653.

For shifts of ±0.1 eV, χ₀ = (2.192 − 2.083) / 0.2 = 0.54500 and χ = (2.1704 − 2.1527) / 0.2 = 0.08850 electrons per eV. So U = 1/χ − 1/χ₀ = 11.30 − 1.83 = 9.46 eV, which the rounding of the printed numbers leaves uncertain by 0.08.

The energy falls by Nα + χα²/2, so the last cycles' energies give the same quantities by another road: χ₀ = (2 × (-485.9209893) − (-486.1400111) − (-485.7073890)) / 0.1² = 0.54215, and χ = (2 × (-485.9209855) − (-486.1375894) − (-485.7052479)) / 0.1² = 0.08662. From these U = 9.70 eV.

For shifts of ±0.05 eV, χ₀ = (2.161 − 2.108) / 0.1 = 0.53000 and χ = (2.1663 − 2.1574) / 0.1 = 0.08900 electrons per eV. So U = 1/χ − 1/χ₀ = 11.24 − 1.89 = 9.35 eV, which the rounding of the printed numbers leaves uncertain by 0.16.

The energy falls by Nα + χα²/2, so the last cycles' energies give the same quantities by another road: χ₀ = (2 × (-485.9209893) − (-486.0297646) − (-485.8135614)) / 0.05² = 0.53897, and χ = (2 × (-485.9209855) − (-486.0291817) − (-485.8130071)) / 0.05² = 0.08712. From these U = 9.62 eV.

For Hund's J the two spins are counted apart. With the density held they are half the sum and half the difference of the charge and the moment.

| Run | Lowering of ↑ (eV) | Of ↓ (eV) | ↑ electrons | ↓ electrons |
| --- | --- | --- | --- | --- |
| bare | 0.1 | 0.1 | 1.0895 | 1.1025 |
| bare | -0.1 | -0.1 | 1.0475 | 1.0355 |
| bare | 0.1 | -0.1 | 1.0895 | 1.0355 |
| bare | -0.1 | 0.1 | 1.0475 | 1.1025 |
| screened | 0.1 | 0.1 | 1.0856 | 1.0848 |
| screened | -0.1 | -0.1 | 1.0790 | 1.0737 |
| screened | 0.1 | -0.1 | 1.1283 | 1.0322 |
| screened | -0.1 | 0.1 | 1.0325 | 1.1328 |

Half the sum of the two kinds of shift's slopes is the answer to ↑ alone, and half their difference that to ↓ alone. With a row for each spin that answers and a column for each that is shifted, χ₀ = [[0.2100, 0.0000], [0.0000, 0.3350]] and χ = [[0.2560, -0.2230], [-0.2238, 0.2792]]. Then f = χ⁻¹ − χ₀⁻¹ = [[8.17, 10.33], [10.36, 8.87]] eV, and J = (f↑↓ + f↓↑ − f↑↑ − f↓↓) / 4 = 0.91 eV. With no numerical error f↑↓ and f↓↑ would be equal. That formula weighs the two spins equally. Under opposite shifts they really change by a = 0.4790 and b = -0.5030 per eV, and with those weights J = −((f↑↑ − f↓↑)a + (f↑↓ − f↓↓)b) / (2(a − b)) = 0.91 eV. The latter is the one quoted, and moving the printed numbers at random by their rounding moves it by 0.008 eV.

#### Mn (atom 49), in a cell of 54 atoms

The cell is the primitive one, which puts the shifted atom's nearest image 7.38 Å away, and the k-mesh is 3×2×2. The shifted atom is made a species of its own, so these outputs number the ions anew, with it as ion 1. Of the other Mn, ion 54 lies 6.11 Å from it.

The main lines of the ground state's input and its cycles, both from its last start if it needed several, the shell's occupation matrix for each spin, and the charges and moments:

```
ENCUT = 500
LASPH = True
LMAXMIX = 6
EDIFF = 1.08e-06
ISMEAR = 0
SIGMA = 0.03
ISPIN = 2
METAGGA = R2SCAN
LDAU = True
LDAUTYPE = 3
LDAUL = 2 -1 -1 -1 2
LDAUU = 0 0 0 0 0
LDAUJ = 0 0 0 0 0
ISTART = 0
ICHARG = 2
```

```
       N       E                     dE             d eps       ncg     rms          rms(c)
DAV:   1     0.116655796456E+05    0.11666E+05   -0.22017E+05 10620   0.188E+03
DAV:   2     0.184346196774E+04   -0.98221E+04   -0.93923E+04 10360   0.104E+03
DAV:   3    -0.301196069358E+03   -0.21447E+04   -0.19813E+04 17400   0.515E+02
DAV:   4    -0.720490535009E+03   -0.41929E+03   -0.38937E+03 18810   0.336E+02
DAV:   5    -0.784292202967E+03   -0.63802E+02   -0.60567E+02 18880   0.126E+02
DAV:   6    -0.797133379049E+03   -0.12841E+02   -0.12288E+02 18700   0.432E+01    0.778E+01
DAV:   7    -0.507973682230E+03    0.28916E+03   -0.14499E+02 16800   0.893E+01    0.467E+01
DAV:   8    -0.487531552242E+03    0.20442E+02   -0.13115E+02 17440   0.696E+01    0.453E+01
DAV:   9    -0.485441674026E+03    0.20899E+01   -0.32875E+01 17800   0.402E+01    0.374E+01
DAV:  10    -0.485934074411E+03   -0.49240E+00   -0.57478E+00 18390   0.130E+01    0.340E+01
DAV:  11    -0.485808158661E+03    0.12592E+00   -0.76760E-01 16500   0.101E+01    0.307E+01
DAV:  12    -0.491304910265E+03   -0.54968E+01   -0.30612E+01 16550   0.281E+01    0.451E+01
DAV:  13    -0.488603016186E+03    0.27019E+01   -0.95420E+00 17660   0.107E+01    0.341E+01
DAV:  14    -0.485785756499E+03    0.28173E+01   -0.65505E+00 17330   0.118E+01    0.903E+00
DAV:  15    -0.486096211119E+03   -0.31045E+00   -0.88332E-01 17400   0.887E+00    0.124E+01
DAV:  16    -0.486021806938E+03    0.74404E-01   -0.18181E-01 17900   0.307E+00    0.109E+01
DAV:  17    -0.486045356731E+03   -0.23550E-01   -0.45868E-02 18350   0.109E+00    0.109E+01
DAV:  18    -0.486100509290E+03   -0.55153E-01   -0.32935E-02 18010   0.953E-01    0.108E+01
DAV:  19    -0.486201844717E+03   -0.10134E+00   -0.94729E-02 17900   0.196E+00    0.957E+00
DAV:  20    -0.486105263929E+03    0.96581E-01   -0.23848E-01 17590   0.411E+00    0.875E+00
DAV:  21    -0.485943715787E+03    0.16155E+00   -0.25660E-01 18180   0.320E+00    0.799E+00
DAV:  22    -0.485876425397E+03    0.67290E-01   -0.85144E-02 18080   0.162E+00    0.604E+00
DAV:  23    -0.485721035243E+03    0.15539E+00   -0.61831E-02 17590   0.272E+00    0.484E+00
DAV:  24    -0.485685531043E+03    0.35504E-01   -0.74681E-02 18130   0.197E+00    0.611E+00
DAV:  25    -0.485616796412E+03    0.68735E-01   -0.91890E-02 17720   0.153E+00    0.309E+00
DAV:  26    -0.485671505024E+03   -0.54709E-01   -0.19931E-02 16660   0.896E-01    0.284E+00
DAV:  27    -0.485700873710E+03   -0.29369E-01   -0.24793E-02 17820   0.795E-01    0.412E+00
DAV:  28    -0.485660498053E+03    0.40376E-01   -0.12333E-02 16210   0.644E-01    0.493E+00
DAV:  29    -0.485742277770E+03   -0.81780E-01   -0.49571E-02 17200   0.161E+00    0.549E+00
DAV:  30    -0.485805656208E+03   -0.63378E-01   -0.48508E-02 17940   0.136E+00    0.481E+00
DAV:  31    -0.485838101853E+03   -0.32446E-01   -0.16729E-02 18530   0.107E+00    0.405E+00
DAV:  32    -0.485861324219E+03   -0.23222E-01   -0.17814E-02 18020   0.141E+00    0.304E+00
DAV:  33    -0.485860428466E+03    0.89575E-03   -0.97293E-03 18150   0.557E-01    0.296E+00
DAV:  34    -0.485900852818E+03   -0.40424E-01   -0.18060E-02 17610   0.134E+00    0.212E+00
DAV:  35    -0.485906595037E+03   -0.57422E-02   -0.13271E-02 18280   0.767E-01    0.191E+00
DAV:  36    -0.485922020778E+03   -0.15426E-01   -0.11318E-02 17850   0.931E-01    0.141E+00
DAV:  37    -0.485926967820E+03   -0.49470E-02   -0.71512E-03 18070   0.445E-01    0.126E+00
DAV:  38    -0.485925201394E+03    0.17664E-02   -0.12428E-03 18470   0.312E-01    0.121E+00
DAV:  39    -0.485922392309E+03    0.28091E-02   -0.94814E-04 18290   0.298E-01    0.114E+00
DAV:  40    -0.485921247335E+03    0.11450E-02   -0.49987E-04 18040   0.208E-01    0.106E+00
DAV:  41    -0.485921838065E+03   -0.59073E-03   -0.25137E-04 18270   0.132E-01    0.100E+00
DAV:  42    -0.485922316148E+03   -0.47808E-03   -0.19173E-04 17800   0.128E-01    0.932E-01
DAV:  43    -0.485921712486E+03    0.60366E-03   -0.16682E-03 17710   0.551E-01    0.645E-01
DAV:  44    -0.485921804061E+03   -0.91575E-04   -0.18828E-03 18160   0.273E-01    0.476E-01
DAV:  45    -0.485921935953E+03   -0.13189E-03   -0.33819E-04 17630   0.116E-01    0.444E-01
DAV:  46    -0.485921621672E+03    0.31428E-03   -0.23729E-04 17910   0.106E-01    0.423E-01
DAV:  47    -0.485921488858E+03    0.13281E-03   -0.13294E-04 17630   0.100E-01    0.388E-01
DAV:  48    -0.485921465552E+03    0.23306E-04   -0.12821E-04 17480   0.998E-02    0.330E-01
DAV:  49    -0.485921496185E+03   -0.30632E-04   -0.12338E-04 17660   0.902E-02    0.281E-01
DAV:  50    -0.485921516061E+03   -0.19876E-04   -0.77781E-05 17880   0.758E-02    0.243E-01
DAV:  51    -0.485921396399E+03    0.11966E-03   -0.16089E-04 16360   0.141E-01    0.179E-01
DAV:  52    -0.485921369435E+03    0.26965E-04   -0.19232E-04 17980   0.857E-02    0.140E-01
DAV:  53    -0.485921230964E+03    0.13847E-03   -0.57886E-05 16970   0.840E-02    0.104E-01
DAV:  54    -0.485921158174E+03    0.72790E-04   -0.76673E-05 17660   0.549E-02    0.868E-02
DAV:  55    -0.485921096410E+03    0.61764E-04   -0.24785E-05 14000   0.489E-02    0.664E-02
DAV:  56    -0.485921065932E+03    0.30477E-04   -0.28836E-05 15310   0.366E-02    0.577E-02
DAV:  57    -0.485920977497E+03    0.88436E-04   -0.11718E-04 14090   0.125E-01    0.286E-02
DAV:  58    -0.485920977915E+03   -0.41878E-06   -0.87579E-05 17560   0.352E-02    0.177E-02
DAV:  59    -0.485920986974E+03   -0.90588E-05   -0.99374E-06 12190   0.318E-02    0.182E-02
DAV:  60    -0.485920985718E+03    0.12560E-05   -0.34296E-06  7930   0.193E-02    0.187E-02
DAV:  61    -0.485920986175E+03   -0.45726E-06   -0.59129E-06  9620   0.142E-02
   1 F= -.48592099E+03 E0= -.48591975E+03  d E =-.247486E-02  mag=    11.9997
```

```
spin component  1
  0.9199  0.0381  0.0258 -0.0514 -0.0634
  0.0381  0.8601 -0.0496  0.1146  0.1287
  0.0258 -0.0496  0.8943  0.0938  0.0982
 -0.0514  0.1146  0.0938  0.7239 -0.2383
 -0.0634  0.1287  0.0982 -0.2383  0.6639
spin component  2
  0.0700 -0.0171 -0.0026  0.0155  0.0075
 -0.0171  0.0930  0.0100 -0.0187 -0.0222
 -0.0026  0.0100  0.0555 -0.0199 -0.0356
  0.0155 -0.0187 -0.0199  0.0987  0.0564
  0.0075 -0.0222 -0.0356  0.0564  0.1184
```

```
 total charge
# of ion       s       p       d       f       tot
    1        2.114   6.167   4.473   0.039  12.793
   54        2.114   6.167   4.473   0.039  12.793

 magnetization (x)
# of ion       s       p       d       f       tot
    1        0.019   0.017   3.615   0.000   3.652
   54        0.019   0.017   3.615   0.000   3.652
```

The two traces add to 4.0621 + 0.4356 = 4.4977 d electrons. The table of charges is a slightly different projection, and has 4.473. A run with the density held has this input, and a self-consistent one ICHARG = 1 in place of 11:

```
ENCUT = 500
LASPH = True
LMAXMIX = 6
EDIFF = 1.08e-06
ISMEAR = 0
SIGMA = 0.03
ISPIN = 2
METAGGA = R2SCAN
LDAU = True
LDAUTYPE = 3
LDAUL = 2 -1 -1 -1 2
LDAUU = 0.1 0.0 0.0 0.0 0.0
LDAUJ = 0.1 0.0 0.0 0.0 0.0
ISTART = 1
ICHARG = 11
```

With the density held, and LDAUU = 0 and LDAUJ = 0, which should give back the ground state:

```
DAV:   5    -0.485920989018E+03   -0.30632E-07   -0.30456E-07  5410   0.526E-03
DAV:   6    -0.485920989041E+03   -0.23545E-07   -0.23744E-07  5290   0.480E-03
   1 F= -.48592099E+03 E0= -.48591974E+03  d E =-.249427E-02  mag=    11.9997

 total charge
# of ion       s       p       d       f       tot
    1        2.114   6.167   4.473   0.039  12.793
   54        2.114   6.167   4.473   0.039  12.793

 magnetization (x)
# of ion       s       p       d       f       tot
    1        0.019   0.017   3.615   0.000   3.652
   54        0.019   0.017   3.615   0.000   3.652
```

With the density held, and LDAUU = 0.1 and LDAUJ = 0.1:

```
DAV:   5    -0.486371703098E+03   -0.14172E-06   -0.14144E-06  5410   0.104E-02
DAV:   6    -0.486371703197E+03   -0.98269E-07   -0.98231E-07  5320   0.832E-03
   1 F= -.48637170E+03 E0= -.48637046E+03  d E =-.248954E-02  mag=    11.9997

 total charge
# of ion       s       p       d       f       tot
    1        2.114   6.167   4.492   0.039  12.812
   54        2.114   6.167   4.473   0.039  12.793

 magnetization (x)
# of ion       s       p       d       f       tot
    1        0.019   0.017   3.618   0.000   3.655
   54        0.019   0.017   3.615   0.000   3.652
```

With the density held, and LDAUU = -0.1 and LDAUJ = -0.1:

```
DAV:   5    -0.485472158007E+03   -0.14807E-06   -0.14838E-06  5400   0.103E-02
DAV:   6    -0.485472158112E+03   -0.10478E-06   -0.10472E-06  5290   0.882E-03
   1 F= -.48547216E+03 E0= -.48547091E+03  d E =-.249920E-02  mag=    11.9997

 total charge
# of ion       s       p       d       f       tot
    1        2.115   6.167   4.455   0.039  12.774
   54        2.114   6.167   4.473   0.039  12.793

 magnetization (x)
# of ion       s       p       d       f       tot
    1        0.019   0.017   3.612   0.000   3.649
   54        0.019   0.017   3.615   0.000   3.652
```

Self-consistent, with LDAUU = 0.1 and LDAUJ = 0.1:

```
DAV:   9    -0.486371085368E+03    0.21999E-05   -0.19420E-06  7150   0.140E-02    0.212E-03
DAV:  10    -0.486371085118E+03    0.25029E-06   -0.49295E-07  5520   0.705E-03
   1 F= -.48637109E+03 E0= -.48636983E+03  d E =-.250704E-02  mag=    12.0000

spin component  1
  0.9202  0.0377  0.0257 -0.0513 -0.0632
  0.0377  0.8612 -0.0493  0.1143  0.1283
  0.0257 -0.0493  0.8946  0.0935  0.0978
 -0.0513  0.1143  0.0935  0.7247 -0.2375
 -0.0632  0.1283  0.0978 -0.2375  0.6650
spin component  2
  0.0706 -0.0172 -0.0026  0.0156  0.0075
 -0.0172  0.0936  0.0100 -0.0188 -0.0223
 -0.0026  0.0100  0.0559 -0.0200 -0.0357
  0.0156 -0.0188 -0.0200  0.0994  0.0566
  0.0075 -0.0223 -0.0357  0.0566  0.1191
```

The traces are 4.0657 + 0.4386 = 4.5043.

Self-consistent, with LDAUU = -0.1 and LDAUJ = -0.1:

```
DAV:   9    -0.485471542702E+03    0.20827E-05   -0.17076E-06  7080   0.122E-02    0.303E-03
DAV:  10    -0.485471542557E+03    0.14526E-06   -0.66236E-07  5610   0.829E-03
   1 F= -.48547154E+03 E0= -.48547030E+03  d E =-.248963E-02  mag=    12.0000

spin component  1
  0.9195  0.0387  0.0259 -0.0515 -0.0636
  0.0387  0.8590 -0.0498  0.1149  0.1291
  0.0259 -0.0498  0.8939  0.0942  0.0985
 -0.0515  0.1149  0.0942  0.7230 -0.2392
 -0.0636  0.1291  0.0985 -0.2392  0.6627
spin component  2
  0.0695 -0.0170 -0.0026  0.0154  0.0075
 -0.0170  0.0924  0.0100 -0.0186 -0.0222
 -0.0026  0.0100  0.0551 -0.0198 -0.0354
  0.0154 -0.0186 -0.0198  0.0981  0.0562
  0.0075 -0.0222 -0.0354  0.0562  0.1177
```

The traces are 4.0581 + 0.4328 = 4.4909.

With the density held, and LDAUU = 0.05 and LDAUJ = 0.05:

```
DAV:   5    -0.486146110421E+03   -0.92186E-07   -0.92375E-07  5410   0.884E-03
DAV:   6    -0.486146110488E+03   -0.66648E-07   -0.66282E-07  5320   0.749E-03
   1 F= -.48614611E+03 E0= -.48614486E+03  d E =-.249188E-02  mag=    11.9997

 total charge
# of ion       s       p       d       f       tot
    1        2.114   6.167   4.483   0.039  12.802
   54        2.114   6.167   4.473   0.039  12.793

 magnetization (x)
# of ion       s       p       d       f       tot
    1        0.019   0.017   3.617   0.000   3.654
   54        0.019   0.017   3.615   0.000   3.652
```

With the density held, and LDAUU = -0.05 and LDAUJ = -0.05:

```
DAV:   5    -0.485696338003E+03   -0.95381E-07   -0.95187E-07  5400   0.894E-03
DAV:   6    -0.485696338071E+03   -0.68227E-07   -0.68502E-07  5290   0.768E-03
   1 F= -.48569634E+03 E0= -.48569509E+03  d E =-.249672E-02  mag=    11.9997

 total charge
# of ion       s       p       d       f       tot
    1        2.115   6.167   4.464   0.039  12.784
   54        2.114   6.167   4.473   0.039  12.793

 magnetization (x)
# of ion       s       p       d       f       tot
    1        0.019   0.017   3.614   0.000   3.651
   54        0.019   0.017   3.615   0.000   3.652
```

Self-consistent, with LDAUU = 0.05 and LDAUJ = 0.05:

```
DAV:   9    -0.486145950836E+03    0.18319E-05   -0.11837E-06  6060   0.112E-02    0.134E-03
DAV:  10    -0.486145951574E+03   -0.73760E-06   -0.56829E-07  5440   0.674E-03
   1 F= -.48614595E+03 E0= -.48614470E+03  d E =-.250148E-02  mag=    12.0000

spin component  1
  0.9201  0.0379  0.0257 -0.0514 -0.0633
  0.0379  0.8606 -0.0495  0.1145  0.1285
  0.0257 -0.0495  0.8944  0.0936  0.0980
 -0.0514  0.1145  0.0936  0.7243 -0.2379
 -0.0633  0.1285  0.0980 -0.2379  0.6644
spin component  2
  0.0703 -0.0171 -0.0026  0.0155  0.0075
 -0.0171  0.0933  0.0100 -0.0187 -0.0223
 -0.0026  0.0100  0.0557 -0.0200 -0.0357
  0.0155 -0.0187 -0.0200  0.0991  0.0565
  0.0075 -0.0223 -0.0357  0.0565  0.1188
```

The traces are 4.0638 + 0.4372 = 4.5010.

Self-consistent, with LDAUU = -0.05 and LDAUJ = -0.05:

```
DAV:  11    -0.485696176594E+03    0.32219E-05   -0.49148E-07  5590   0.700E-03    0.737E-04
DAV:  12    -0.485696175673E+03    0.92097E-06   -0.36226E-07  5360   0.543E-03
   1 F= -.48569618E+03 E0= -.48569493E+03  d E =-.249448E-02  mag=    12.0000

spin component  1
  0.9197  0.0384  0.0258 -0.0515 -0.0635
  0.0384  0.8595 -0.0497  0.1148  0.1289
  0.0258 -0.0497  0.8941  0.0940  0.0984
 -0.0515  0.1148  0.0940  0.7235 -0.2387
 -0.0635  0.1289  0.0984 -0.2387  0.6633
spin component  2
  0.0698 -0.0171 -0.0026  0.0155  0.0075
 -0.0171  0.0927  0.0100 -0.0187 -0.0222
 -0.0026  0.0100  0.0553 -0.0199 -0.0355
  0.0155 -0.0187 -0.0199  0.0984  0.0563
  0.0075 -0.0222 -0.0355  0.0563  0.1181
```

The traces are 4.0601 + 0.4343 = 4.4944.

With the density held, and LDAUU = 0.1 and LDAUJ = -0.1:

```
DAV:   5    -0.486284558253E+03   -0.14384E-06   -0.14382E-06  5400   0.104E-02
DAV:   6    -0.486284558354E+03   -0.10097E-06   -0.10078E-06  5290   0.854E-03
   1 F= -.48628456E+03 E0= -.48628331E+03  d E =-.249920E-02  mag=    11.9997

 total charge
# of ion       s       p       d       f       tot
    1        2.114   6.167   4.476   0.039  12.796
   54        2.114   6.167   4.473   0.039  12.793

 magnetization (x)
# of ion       s       p       d       f       tot
    1        0.019   0.017   3.634   0.000   3.671
   54        0.019   0.017   3.615   0.000   3.652
```

With the density held, and LDAUU = -0.1 and LDAUJ = 0.1:

```
DAV:   5    -0.485559302852E+03   -0.14604E-06   -0.14600E-06  5410   0.103E-02
DAV:   6    -0.485559302954E+03   -0.10210E-06   -0.10218E-06  5320   0.861E-03
   1 F= -.48555930E+03 E0= -.48555806E+03  d E =-.248954E-02  mag=    11.9997

 total charge
# of ion       s       p       d       f       tot
    1        2.115   6.167   4.470   0.039  12.790
   54        2.114   6.167   4.473   0.039  12.793

 magnetization (x)
# of ion       s       p       d       f       tot
    1        0.019   0.017   3.596   0.000   3.633
   54        0.019   0.017   3.615   0.000   3.652
```

Self-consistent, with LDAUU = 0.1 and LDAUJ = -0.1:

```
DAV:  14    -0.486284725169E+03    0.19846E-05   -0.25238E-07  5390   0.463E-03    0.347E-04
DAV:  15    -0.486284724680E+03    0.48951E-06   -0.19759E-07  5320   0.465E-03
   1 F= -.48628472E+03 E0= -.48628345E+03  d E =-.254020E-02  mag=    12.0000

spin component  1
  0.9210  0.0368  0.0255 -0.0510 -0.0628
  0.0368  0.8632 -0.0488  0.1136  0.1273
  0.0255 -0.0488  0.8953  0.0925  0.0968
 -0.0510  0.1136  0.0925  0.7266 -0.2355
 -0.0628  0.1273  0.0968 -0.2355  0.6678
spin component  2
  0.0680 -0.0169 -0.0025  0.0151  0.0074
 -0.0169  0.0910  0.0099 -0.0183 -0.0218
 -0.0025  0.0099  0.0539 -0.0195 -0.0348
  0.0151 -0.0183 -0.0195  0.0963  0.0554
  0.0074 -0.0218 -0.0348  0.0554  0.1156
```

The traces are 4.0739 + 0.4248 = 4.4987.

Self-consistent, with LDAUU = -0.1 and LDAUJ = 0.1:

```
DAV:  14    -0.485559562629E+03   -0.11275E-05   -0.24752E-07  5410   0.464E-03    0.355E-04
DAV:  15    -0.485559563055E+03   -0.42569E-06   -0.19812E-07  5400   0.462E-03
   1 F= -.48555956E+03 E0= -.48555834E+03  d E =-.245104E-02  mag=    12.0000

spin component  1
  0.9187  0.0397  0.0261 -0.0517 -0.0640
  0.0397  0.8567 -0.0503  0.1156  0.1300
  0.0261 -0.0503  0.8932  0.0951  0.0996
 -0.0517  0.1156  0.0951  0.7211 -0.2411
 -0.0640  0.1300  0.0996 -0.2411  0.6600
spin component  2
  0.0722 -0.0173 -0.0027  0.0159  0.0076
 -0.0173  0.0952  0.0102 -0.0191 -0.0227
 -0.0027  0.0102  0.0571 -0.0204 -0.0364
  0.0159 -0.0191 -0.0204  0.1013  0.0573
  0.0076 -0.0227 -0.0364  0.0573  0.1214
```

The traces are 4.0497 + 0.4472 = 4.4969.

For shifts of ±0.1 eV, χ₀ = (4.492 − 4.455) / 0.2 = 0.18500 and χ = (4.5043 − 4.4909) / 0.2 = 0.06700 electrons per eV. So U = 1/χ − 1/χ₀ = 14.93 − 5.41 = 9.52 eV, which the rounding of the printed numbers leaves uncertain by 0.16.

The energy falls by Nα + χα²/2, so the last cycles' energies give the same quantities by another road: χ₀ = (2 × (-485.9209890) − (-486.3717032) − (-485.4721581)) / 0.1² = 0.18832, and χ = (2 × (-485.9209862) − (-486.3710851) − (-485.4715426)) / 0.1² = 0.06553. From these U = 9.95 eV.

For shifts of ±0.05 eV, χ₀ = (4.483 − 4.464) / 0.1 = 0.19000 and χ = (4.5010 − 4.4944) / 0.1 = 0.06600 electrons per eV. So U = 1/χ − 1/χ₀ = 15.15 − 5.26 = 9.89 eV, which the rounding of the printed numbers leaves uncertain by 0.32.

The energy falls by Nα + χα²/2, so the last cycles' energies give the same quantities by another road: χ₀ = (2 × (-485.9209890) − (-486.1461105) − (-485.6963381)) / 0.05² = 0.18819, and χ = (2 × (-485.9209862) − (-486.1459516) − (-485.6961757)) / 0.05² = 0.06196. From these U = 10.83 eV.

For Hund's J the two spins are counted apart. With the density held they are half the sum and half the difference of the charge and the moment.

| Run | Lowering of ↑ (eV) | Of ↓ (eV) | ↑ electrons | ↓ electrons |
| --- | --- | --- | --- | --- |
| bare | 0.1 | 0.1 | 4.0550 | 0.4370 |
| bare | -0.1 | -0.1 | 4.0335 | 0.4215 |
| bare | 0.1 | -0.1 | 4.0550 | 0.4210 |
| bare | -0.1 | 0.1 | 4.0330 | 0.4370 |
| screened | 0.1 | 0.1 | 4.0657 | 0.4386 |
| screened | -0.1 | -0.1 | 4.0581 | 0.4328 |
| screened | 0.1 | -0.1 | 4.0739 | 0.4248 |
| screened | -0.1 | 0.1 | 4.0497 | 0.4472 |

Half the sum of the two kinds of shift's slopes is the answer to ↑ alone, and half their difference that to ↓ alone. With a row for each spin that answers and a column for each that is shifted, χ₀ = [[0.1087, -0.0013], [-0.0012, 0.0787]] and χ = [[0.0795, -0.0415], [-0.0415, 0.0705]]. Then f = χ⁻¹ − χ₀⁻¹ = [[8.96, 10.54], [10.54, 7.78]] eV, and J = (f↑↓ + f↓↑ − f↑↑ − f↓↓) / 4 = 1.09 eV. With no numerical error f↑↓ and f↓↑ would be equal. That formula weighs the two spins equally. Under opposite shifts they really change by a = 0.1210 and b = -0.1120 per eV, and with those weights J = −((f↑↑ − f↓↑)a + (f↑↓ − f↓↓)b) / (2(a − b)) = 1.08 eV. The latter is the one quoted, and moving the printed numbers at random by their rounding moves it by 0.062 eV.

#### Pd (atom 51), in a cell of 54 atoms

The cell is the primitive one, which puts the shifted atom's nearest image 7.38 Å away, and the k-mesh is 3×2×2. The shifted atom is made a species of its own, so these outputs number the ions anew, with it as ion 1. Of the other Pd, ion 52 lies 6.23 Å from it, ion 53 lies 6.31 Å from it, ion 54 lies 6.07 Å from it.

The main lines of the ground state's input and its cycles, both from its last start if it needed several, the shell's occupation matrix for each spin, and the charges and moments:

```
ENCUT = 500
LASPH = True
LMAXMIX = 6
EDIFF = 1.08e-06
ISMEAR = 0
SIGMA = 0.03
ISPIN = 2
METAGGA = R2SCAN
LDAU = True
LDAUTYPE = 3
LDAUL = 2 -1 -1 -1 2
LDAUU = 0 0 0 0 0
LDAUJ = 0 0 0 0 0
ISTART = 0
ICHARG = 2
```

```
       N       E                     dE             d eps       ncg     rms          rms(c)
DAV:   1     0.116655796456E+05    0.11666E+05   -0.22017E+05 10620   0.188E+03
DAV:   2     0.184346196774E+04   -0.98221E+04   -0.93923E+04 10360   0.104E+03
DAV:   3    -0.301196069360E+03   -0.21447E+04   -0.19813E+04 17400   0.515E+02
DAV:   4    -0.720490535013E+03   -0.41929E+03   -0.38937E+03 18810   0.336E+02
DAV:   5    -0.784292202972E+03   -0.63802E+02   -0.60567E+02 18880   0.126E+02
DAV:   6    -0.797133379054E+03   -0.12841E+02   -0.12288E+02 18700   0.432E+01    0.778E+01
DAV:   7    -0.507973682235E+03    0.28916E+03   -0.14499E+02 16800   0.893E+01    0.467E+01
DAV:   8    -0.487531552247E+03    0.20442E+02   -0.13115E+02 17440   0.696E+01    0.453E+01
DAV:   9    -0.485441674031E+03    0.20899E+01   -0.32875E+01 17800   0.402E+01    0.374E+01
DAV:  10    -0.485934074415E+03   -0.49240E+00   -0.57478E+00 18390   0.130E+01    0.340E+01
DAV:  11    -0.485808158665E+03    0.12592E+00   -0.76760E-01 16500   0.101E+01    0.307E+01
DAV:  12    -0.491304910256E+03   -0.54968E+01   -0.30612E+01 16550   0.281E+01    0.451E+01
DAV:  13    -0.488603016194E+03    0.27019E+01   -0.95420E+00 17660   0.107E+01    0.341E+01
DAV:  14    -0.485785756507E+03    0.28173E+01   -0.65505E+00 17330   0.118E+01    0.903E+00
DAV:  15    -0.486096211123E+03   -0.31045E+00   -0.88332E-01 17400   0.887E+00    0.124E+01
DAV:  16    -0.486021806942E+03    0.74404E-01   -0.18181E-01 17900   0.307E+00    0.109E+01
DAV:  17    -0.486045356736E+03   -0.23550E-01   -0.45868E-02 18350   0.109E+00    0.109E+01
DAV:  18    -0.486100509294E+03   -0.55153E-01   -0.32935E-02 18010   0.953E-01    0.108E+01
DAV:  19    -0.486201844723E+03   -0.10134E+00   -0.94729E-02 17900   0.196E+00    0.957E+00
DAV:  20    -0.486105263941E+03    0.96581E-01   -0.23848E-01 17590   0.411E+00    0.875E+00
DAV:  21    -0.485943715776E+03    0.16155E+00   -0.25660E-01 18180   0.320E+00    0.799E+00
DAV:  22    -0.485876425375E+03    0.67290E-01   -0.85144E-02 18080   0.162E+00    0.604E+00
DAV:  23    -0.485721035256E+03    0.15539E+00   -0.61831E-02 17590   0.272E+00    0.484E+00
DAV:  24    -0.485685531019E+03    0.35504E-01   -0.74681E-02 18130   0.197E+00    0.611E+00
DAV:  25    -0.485616796428E+03    0.68735E-01   -0.91890E-02 17720   0.153E+00    0.309E+00
DAV:  26    -0.485671505019E+03   -0.54709E-01   -0.19931E-02 16660   0.896E-01    0.284E+00
DAV:  27    -0.485700873888E+03   -0.29369E-01   -0.24793E-02 17820   0.795E-01    0.412E+00
DAV:  28    -0.485660498168E+03    0.40376E-01   -0.12333E-02 16210   0.644E-01    0.493E+00
DAV:  29    -0.485742276433E+03   -0.81778E-01   -0.49570E-02 17200   0.161E+00    0.549E+00
DAV:  30    -0.485805656385E+03   -0.63380E-01   -0.48508E-02 17940   0.136E+00    0.481E+00
DAV:  31    -0.485838102109E+03   -0.32446E-01   -0.16729E-02 18530   0.107E+00    0.405E+00
DAV:  32    -0.485861324646E+03   -0.23223E-01   -0.17814E-02 18020   0.141E+00    0.304E+00
DAV:  33    -0.485860428760E+03    0.89589E-03   -0.97293E-03 18150   0.557E-01    0.296E+00
DAV:  34    -0.485900852453E+03   -0.40424E-01   -0.18059E-02 17610   0.134E+00    0.212E+00
DAV:  35    -0.485906594932E+03   -0.57425E-02   -0.13271E-02 18280   0.767E-01    0.191E+00
DAV:  36    -0.485922020796E+03   -0.15426E-01   -0.11318E-02 17850   0.931E-01    0.141E+00
DAV:  37    -0.485926967704E+03   -0.49469E-02   -0.71511E-03 18070   0.445E-01    0.126E+00
DAV:  38    -0.485925201466E+03    0.17662E-02   -0.12428E-03 18470   0.312E-01    0.121E+00
DAV:  39    -0.485922392430E+03    0.28090E-02   -0.94815E-04 18290   0.298E-01    0.114E+00
DAV:  40    -0.485921247288E+03    0.11451E-02   -0.49988E-04 18040   0.208E-01    0.106E+00
DAV:  41    -0.485921838036E+03   -0.59075E-03   -0.25138E-04 18270   0.132E-01    0.100E+00
DAV:  42    -0.485922316158E+03   -0.47812E-03   -0.19173E-04 17800   0.128E-01    0.932E-01
DAV:  43    -0.485921712495E+03    0.60366E-03   -0.16681E-03 17710   0.551E-01    0.645E-01
DAV:  44    -0.485921804069E+03   -0.91574E-04   -0.18828E-03 18160   0.273E-01    0.476E-01
DAV:  45    -0.485921935973E+03   -0.13190E-03   -0.33824E-04 17630   0.116E-01    0.444E-01
DAV:  46    -0.485921621691E+03    0.31428E-03   -0.23728E-04 17910   0.106E-01    0.423E-01
DAV:  47    -0.485921488893E+03    0.13280E-03   -0.13293E-04 17620   0.100E-01    0.388E-01
DAV:  48    -0.485921465547E+03    0.23346E-04   -0.12817E-04 17480   0.998E-02    0.330E-01
DAV:  49    -0.485921496030E+03   -0.30483E-04   -0.12338E-04 17660   0.902E-02    0.281E-01
DAV:  50    -0.485921516020E+03   -0.19990E-04   -0.77865E-05 17880   0.759E-02    0.243E-01
DAV:  51    -0.485921396329E+03    0.11969E-03   -0.16085E-04 16350   0.141E-01    0.179E-01
DAV:  52    -0.485921369308E+03    0.27021E-04   -0.19234E-04 18000   0.857E-02    0.140E-01
DAV:  53    -0.485921231122E+03    0.13819E-03   -0.57788E-05 16960   0.839E-02    0.104E-01
DAV:  54    -0.485921158102E+03    0.73021E-04   -0.76635E-05 17670   0.549E-02    0.868E-02
DAV:  55    -0.485921096386E+03    0.61716E-04   -0.24973E-05 14110   0.489E-02    0.664E-02
DAV:  56    -0.485921066167E+03    0.30219E-04   -0.28434E-05 15330   0.364E-02    0.577E-02
DAV:  57    -0.485920977580E+03    0.88587E-04   -0.11789E-04 14200   0.126E-01    0.284E-02
DAV:  58    -0.485920978494E+03   -0.91343E-06   -0.87735E-05 17590   0.352E-02    0.177E-02
DAV:  59    -0.485920986771E+03   -0.82774E-05   -0.10007E-05 12220   0.321E-02    0.184E-02
DAV:  60    -0.485920985331E+03    0.14401E-05   -0.34569E-06  7920   0.192E-02    0.187E-02
DAV:  61    -0.485920985521E+03   -0.19054E-06   -0.59408E-06  9700   0.141E-02
   1 F= -.48592099E+03 E0= -.48591975E+03  d E =-.247517E-02  mag=    11.9997
```

```
spin component  1
  0.8790  0.0058  0.0006  0.0025  0.0001
  0.0058  0.8982  0.0017  0.0021 -0.0017
  0.0006  0.0017  0.8811  0.0051 -0.0109
  0.0025  0.0021  0.0051  0.8731 -0.0066
  0.0001 -0.0017 -0.0109 -0.0066  0.8900
spin component  2
  0.7844 -0.2270 -0.0058  0.0017 -0.0091
 -0.2270  0.2535 -0.0154  0.0004 -0.0306
 -0.0058 -0.0154  0.7786 -0.1374  0.1875
  0.0017  0.0004 -0.1374  0.6560  0.2922
 -0.0091 -0.0306  0.1875  0.2922  0.4517
```

```
 total charge
# of ion       s       p       d       f       tot
    1        2.071   6.043   7.300   0.020  15.433
   52        2.071   6.043   7.300   0.020  15.433
   53        2.074   6.050   7.297   0.021  15.442
   54        2.099   6.098   7.236   0.037  15.470

 magnetization (x)
# of ion       s       p       d       f       tot
    1        0.002  -0.001   1.492   0.000   1.493
   52        0.002  -0.001   1.492   0.000   1.493
   53        0.001  -0.002   1.468   0.000   1.468
   54        0.008   0.000   0.505   0.000   0.514
```

The two traces add to 4.4214 + 2.9242 = 7.3456 d electrons. The table of charges is a slightly different projection, and has 7.300. A run with the density held has this input, and a self-consistent one ICHARG = 1 in place of 11:

```
ENCUT = 500
LASPH = True
LMAXMIX = 6
EDIFF = 1.08e-06
ISMEAR = 0
SIGMA = 0.03
ISPIN = 2
METAGGA = R2SCAN
LDAU = True
LDAUTYPE = 3
LDAUL = 2 -1 -1 -1 2
LDAUU = 0.1 0.0 0.0 0.0 0.0
LDAUJ = 0.1 0.0 0.0 0.0 0.0
ISTART = 1
ICHARG = 11
```

With the density held, and LDAUU = 0 and LDAUJ = 0, which should give back the ground state:

```
DAV:   5    -0.485920989282E+03   -0.30428E-07   -0.30352E-07  5410   0.526E-03
DAV:   6    -0.485920989306E+03   -0.23516E-07   -0.23653E-07  5290   0.479E-03
   1 F= -.48592099E+03 E0= -.48591974E+03  d E =-.249456E-02  mag=    11.9997

 total charge
# of ion       s       p       d       f       tot
    1        2.071   6.043   7.300   0.020  15.433
   52        2.071   6.043   7.300   0.020  15.433
   53        2.074   6.050   7.297   0.021  15.442
   54        2.099   6.098   7.236   0.037  15.470

 magnetization (x)
# of ion       s       p       d       f       tot
    1        0.002  -0.001   1.492   0.000   1.493
   52        0.002  -0.001   1.492   0.000   1.493
   53        0.001  -0.002   1.468   0.000   1.468
   54        0.008   0.000   0.505   0.000   0.514
```

With the density held, and LDAUU = 0.1 and LDAUJ = 0.1:

```
DAV:   5    -0.486656484520E+03   -0.16029E-06   -0.16027E-06  5400   0.105E-02
DAV:   6    -0.486656484632E+03   -0.11247E-06   -0.11247E-06  5290   0.945E-03
   1 F= -.48665648E+03 E0= -.48665524E+03  d E =-.248932E-02  mag=    11.9997

 total charge
# of ion       s       p       d       f       tot
    1        2.071   6.043   7.318   0.020  15.452
   52        2.071   6.043   7.300   0.020  15.433
   53        2.074   6.050   7.297   0.021  15.442
   54        2.099   6.098   7.236   0.037  15.470

 magnetization (x)
# of ion       s       p       d       f       tot
    1        0.002  -0.001   1.485   0.000   1.486
   52        0.002  -0.001   1.492   0.000   1.493
   53        0.001  -0.002   1.468   0.000   1.468
   54        0.008   0.000   0.506   0.000   0.514
```

With the density held, and LDAUU = -0.1 and LDAUJ = -0.1:

```
DAV:   5    -0.485187372883E+03   -0.14528E-06   -0.14548E-06  5410   0.999E-03
DAV:   6    -0.485187372984E+03   -0.10122E-06   -0.10135E-06  5290   0.907E-03
   1 F= -.48518737E+03 E0= -.48518611E+03  d E =-.252395E-02  mag=    11.9997

 total charge
# of ion       s       p       d       f       tot
    1        2.071   6.043   7.281   0.020  15.415
   52        2.071   6.043   7.300   0.020  15.433
   53        2.074   6.050   7.297   0.021  15.442
   54        2.099   6.098   7.237   0.037  15.471

 magnetization (x)
# of ion       s       p       d       f       tot
    1        0.002  -0.001   1.499   0.000   1.500
   52        0.002  -0.001   1.492   0.000   1.493
   53        0.001  -0.002   1.468   0.000   1.468
   54        0.008   0.000   0.505   0.000   0.514
```

Self-consistent, with LDAUU = 0.1 and LDAUJ = 0.1:

```
DAV:  10    -0.486655916841E+03   -0.11846E-04   -0.12860E-06  6210   0.128E-02    0.981E-03
DAV:  11    -0.486655916292E+03    0.54916E-06   -0.70186E-07  5650   0.907E-03
   1 F= -.48665592E+03 E0= -.48665467E+03  d E =-.249837E-02  mag=    12.0000

spin component  1
  0.8794  0.0059  0.0006  0.0024  0.0001
  0.0059  0.8986  0.0017  0.0021 -0.0017
  0.0006  0.0017  0.8814  0.0051 -0.0108
  0.0024  0.0021  0.0051  0.8736 -0.0067
  0.0001 -0.0017 -0.0108 -0.0067  0.8904
spin component  2
  0.7848 -0.2266 -0.0058  0.0017 -0.0093
 -0.2266  0.2558 -0.0153  0.0005 -0.0310
 -0.0058 -0.0153  0.7793 -0.1371  0.1872
  0.0017  0.0005 -0.1371  0.6567  0.2918
 -0.0093 -0.0310  0.1872  0.2918  0.4532
```

The traces are 4.4234 + 2.9298 = 7.3532.

Self-consistent, with LDAUU = -0.1 and LDAUJ = -0.1:

```
DAV:  11    -0.485186796477E+03    0.75295E-05   -0.56431E-07  5620   0.790E-03    0.227E-03
DAV:  12    -0.485186796779E+03   -0.30245E-06   -0.40149E-07  5550   0.766E-03
   1 F= -.48518680E+03 E0= -.48518555E+03  d E =-.250044E-02  mag=    12.0000

spin component  1
  0.8786  0.0057  0.0006  0.0025  0.0001
  0.0057  0.8977  0.0017  0.0022 -0.0017
  0.0006  0.0017  0.8808  0.0051 -0.0109
  0.0025  0.0022  0.0051  0.8725 -0.0064
  0.0001 -0.0017 -0.0109 -0.0064  0.8896
spin component  2
  0.7839 -0.2273 -0.0058  0.0017 -0.0090
 -0.2273  0.2512 -0.0154  0.0002 -0.0303
 -0.0058 -0.0154  0.7780 -0.1377  0.1879
  0.0017  0.0002 -0.1377  0.6553  0.2925
 -0.0090 -0.0303  0.1879  0.2925  0.4503
```

The traces are 4.4192 + 2.9187 = 7.3379.

With the density held, and LDAUU = 0.05 and LDAUJ = 0.05:

```
DAV:   5    -0.486288501612E+03   -0.11490E-06   -0.11495E-06  5410   0.970E-03
DAV:   6    -0.486288501693E+03   -0.80974E-07   -0.81057E-07  5290   0.825E-03
   1 F= -.48628850E+03 E0= -.48628726E+03  d E =-.248886E-02  mag=    11.9997

 total charge
# of ion       s       p       d       f       tot
    1        2.071   6.043   7.309   0.020  15.443
   52        2.071   6.043   7.300   0.020  15.433
   53        2.074   6.050   7.297   0.021  15.442
   54        2.099   6.098   7.236   0.037  15.470

 magnetization (x)
# of ion       s       p       d       f       tot
    1        0.002  -0.001   1.489   0.000   1.490
   52        0.002  -0.001   1.492   0.000   1.493
   53        0.001  -0.002   1.468   0.000   1.468
   54        0.008   0.000   0.505   0.000   0.514
```

With the density held, and LDAUU = -0.05 and LDAUJ = -0.05:

```
DAV:   5    -0.485553945935E+03   -0.12560E-06   -0.12557E-06  5400   0.992E-03
DAV:   6    -0.485553946024E+03   -0.88636E-07   -0.88048E-07  5290   0.864E-03
   1 F= -.48555395E+03 E0= -.48555269E+03  d E =-.250627E-02  mag=    11.9997

 total charge
# of ion       s       p       d       f       tot
    1        2.071   6.043   7.290   0.020  15.424
   52        2.071   6.043   7.300   0.020  15.433
   53        2.074   6.050   7.297   0.021  15.442
   54        2.099   6.098   7.236   0.037  15.471

 magnetization (x)
# of ion       s       p       d       f       tot
    1        0.002  -0.001   1.496   0.000   1.496
   52        0.002  -0.001   1.492   0.000   1.493
   53        0.001  -0.002   1.468   0.000   1.468
   54        0.008   0.000   0.505   0.000   0.514
```

Self-consistent, with LDAUU = 0.05 and LDAUJ = 0.05:

```
DAV:  12    -0.486288352931E+03    0.13106E-05   -0.37058E-07  5420   0.603E-03    0.920E-04
DAV:  13    -0.486288352091E+03    0.84024E-06   -0.26393E-07  5410   0.543E-03
   1 F= -.48628835E+03 E0= -.48628710E+03  d E =-.249688E-02  mag=    12.0000

spin component  1
  0.8792  0.0059  0.0006  0.0025  0.0001
  0.0059  0.8984  0.0017  0.0021 -0.0017
  0.0006  0.0017  0.8813  0.0051 -0.0108
  0.0025  0.0021  0.0051  0.8733 -0.0066
  0.0001 -0.0017 -0.0108 -0.0066  0.8902
spin component  2
  0.7846 -0.2268 -0.0058  0.0017 -0.0092
 -0.2268  0.2546 -0.0153  0.0004 -0.0308
 -0.0058 -0.0153  0.7790 -0.1373  0.1874
  0.0017  0.0004 -0.1373  0.6563  0.2920
 -0.0092 -0.0308  0.1874  0.2920  0.4524
```

The traces are 4.4224 + 2.9269 = 7.3493.

Self-consistent, with LDAUU = -0.05 and LDAUJ = -0.05:

```
DAV:  13    -0.485553796485E+03    0.11034E-05   -0.32301E-07  5510   0.627E-03    0.518E-04
DAV:  14    -0.485553795724E+03    0.76037E-06   -0.25363E-07  5380   0.447E-03
   1 F= -.48555380E+03 E0= -.48555255E+03  d E =-.249885E-02  mag=    12.0000

spin component  1
  0.8788  0.0058  0.0006  0.0025  0.0001
  0.0058  0.8980  0.0017  0.0022 -0.0017
  0.0006  0.0017  0.8810  0.0051 -0.0109
  0.0025  0.0022  0.0051  0.8728 -0.0065
  0.0001 -0.0017 -0.0109 -0.0065  0.8898
spin component  2
  0.7842 -0.2272 -0.0058  0.0017 -0.0091
 -0.2272  0.2524 -0.0154  0.0003 -0.0305
 -0.0058 -0.0154  0.7783 -0.1376  0.1877
  0.0017  0.0003 -0.1376  0.6556  0.2924
 -0.0091 -0.0305  0.1877  0.2924  0.4510
```

The traces are 4.4204 + 2.9215 = 7.3419.

With the density held, and LDAUU = 0.1 and LDAUJ = -0.1:

```
DAV:   5    -0.486071640623E+03   -0.15709E-06   -0.15714E-06  5400   0.104E-02
DAV:   6    -0.486071640732E+03   -0.10949E-06   -0.10975E-06  5290   0.936E-03
   1 F= -.48607164E+03 E0= -.48607038E+03  d E =-.252395E-02  mag=    11.9997

 total charge
# of ion       s       p       d       f       tot
    1        2.071   6.043   7.293   0.020  15.427
   52        2.071   6.043   7.300   0.020  15.433
   53        2.074   6.050   7.297   0.021  15.442
   54        2.099   6.098   7.236   0.037  15.471

 magnetization (x)
# of ion       s       p       d       f       tot
    1        0.002  -0.001   1.511   0.000   1.511
   52        0.002  -0.001   1.492   0.000   1.493
   53        0.001  -0.002   1.468   0.000   1.468
   54        0.008   0.000   0.505   0.000   0.513
```

With the density held, and LDAUU = -0.1 and LDAUJ = 0.1:

```
DAV:   5    -0.485772216780E+03   -0.14831E-06   -0.14861E-06  5410   0.101E-02
DAV:   6    -0.485772216884E+03   -0.10393E-06   -0.10407E-06  5290   0.916E-03
   1 F= -.48577222E+03 E0= -.48577097E+03  d E =-.248932E-02  mag=    11.9997

 total charge
# of ion       s       p       d       f       tot
    1        2.071   6.043   7.306   0.020  15.440
   52        2.071   6.043   7.300   0.020  15.433
   53        2.074   6.050   7.297   0.021  15.442
   54        2.099   6.098   7.236   0.037  15.470

 magnetization (x)
# of ion       s       p       d       f       tot
    1        0.002  -0.001   1.473   0.000   1.474
   52        0.002  -0.001   1.492   0.000   1.493
   53        0.001  -0.002   1.468   0.000   1.468
   54        0.008   0.000   0.506   0.000   0.514
```

Self-consistent, with LDAUU = 0.1 and LDAUJ = -0.1:

```
DAV:  10    -0.486071692293E+03    0.24372E-05   -0.70228E-07  5570   0.945E-03    0.295E-03
DAV:  11    -0.486071691744E+03    0.54991E-06   -0.47913E-07  5500   0.693E-03
   1 F= -.48607169E+03 E0= -.48607042E+03  d E =-.254840E-02  mag=    12.0000

spin component  1
  0.8803  0.0063  0.0006  0.0023  0.0001
  0.0063  0.9000  0.0016  0.0020 -0.0017
  0.0006  0.0016  0.8823  0.0053 -0.0107
  0.0023  0.0020  0.0053  0.8752 -0.0071
  0.0001 -0.0017 -0.0107 -0.0071  0.8916
spin component  2
  0.7832 -0.2279 -0.0058  0.0018 -0.0088
 -0.2279  0.2490 -0.0155  0.0002 -0.0298
 -0.0058 -0.0155  0.7774 -0.1380  0.1879
  0.0018  0.0002 -0.1380  0.6539  0.2931
 -0.0088 -0.0298  0.1879  0.2931  0.4491
```

The traces are 4.4294 + 2.9126 = 7.3420.

Self-consistent, with LDAUU = -0.1 and LDAUJ = 0.1:

```
DAV:   9    -0.485772311924E+03    0.33838E-05   -0.11105E-06  5620   0.120E-02    0.485E-03
DAV:  10    -0.485772312530E+03   -0.60575E-06   -0.63336E-07  5530   0.884E-03
   1 F= -.48577231E+03 E0= -.48577109E+03  d E =-.244654E-02  mag=    12.0000

spin component  1
  0.8776  0.0052  0.0007  0.0027  0.0001
  0.0052  0.8961  0.0017  0.0024 -0.0017
  0.0007  0.0017  0.8799  0.0049 -0.0110
  0.0027  0.0024  0.0049  0.8708 -0.0059
  0.0001 -0.0017 -0.0110 -0.0059  0.8882
spin component  2
  0.7856 -0.2260 -0.0058  0.0016 -0.0095
 -0.2260  0.2583 -0.0151  0.0005 -0.0316
 -0.0058 -0.0151  0.7799 -0.1368  0.1871
  0.0016  0.0005 -0.1368  0.6581  0.2911
 -0.0095 -0.0316  0.1871  0.2911  0.4545
```

The traces are 4.4126 + 2.9364 = 7.3490.

For shifts of ±0.1 eV, χ₀ = (7.318 − 7.281) / 0.2 = 0.18500 and χ = (7.3532 − 7.3379) / 0.2 = 0.07650 electrons per eV. So U = 1/χ − 1/χ₀ = 13.07 − 5.41 = 7.67 eV, which the rounding of the printed numbers leaves uncertain by 0.13.

The energy falls by Nα + χα²/2, so the last cycles' energies give the same quantities by another road: χ₀ = (2 × (-485.9209893) − (-486.6564846) − (-485.1873730)) / 0.1² = 0.18790, and χ = (2 × (-485.9209855) − (-486.6559163) − (-485.1867968)) / 0.1² = 0.07420. From these U = 8.15 eV.

For shifts of ±0.05 eV, χ₀ = (7.309 − 7.290) / 0.1 = 0.19000 and χ = (7.3493 − 7.3419) / 0.1 = 0.07400 electrons per eV. So U = 1/χ − 1/χ₀ = 13.51 − 5.26 = 8.25 eV, which the rounding of the printed numbers leaves uncertain by 0.26.

The energy falls by Nα + χα²/2, so the last cycles' energies give the same quantities by another road: χ₀ = (2 × (-485.9209893) − (-486.2885017) − (-485.5539460)) / 0.05² = 0.18764, and χ = (2 × (-485.9209855) − (-486.2883521) − (-485.5537957)) / 0.05² = 0.07071. From these U = 8.81 eV.

For Hund's J the two spins are counted apart. With the density held they are half the sum and half the difference of the charge and the moment.

| Run | Lowering of ↑ (eV) | Of ↓ (eV) | ↑ electrons | ↓ electrons |
| --- | --- | --- | --- | --- |
| bare | 0.1 | 0.1 | 4.4015 | 2.9165 |
| bare | -0.1 | -0.1 | 4.3900 | 2.8910 |
| bare | 0.1 | -0.1 | 4.4020 | 2.8910 |
| bare | -0.1 | 0.1 | 4.3895 | 2.9165 |
| screened | 0.1 | 0.1 | 4.4234 | 2.9298 |
| screened | -0.1 | -0.1 | 4.4192 | 2.9187 |
| screened | 0.1 | -0.1 | 4.4294 | 2.9126 |
| screened | -0.1 | 0.1 | 4.4126 | 2.9364 |

Half the sum of the two kinds of shift's slopes is the answer to ↑ alone, and half their difference that to ↓ alone. With a row for each spin that answers and a column for each that is shifted, χ₀ = [[0.0600, -0.0025], [0.0000, 0.1275]] and χ = [[0.0525, -0.0315], [-0.0317, 0.0873]]. Then f = χ⁻¹ − χ₀⁻¹ = [[7.70, 8.47], [8.87, 6.82]] eV, and J = (f↑↓ + f↓↑ − f↑↑ − f↓↓) / 4 = 0.70 eV. With no numerical error f↑↓ and f↓↑ would be equal. That formula weighs the two spins equally. Under opposite shifts they really change by a = 0.0840 and b = -0.1190 per eV, and with those weights J = −((f↑↑ − f↓↑)a + (f↑↓ − f↓↓)b) / (2(a − b)) = 0.73 eV. The latter is the one quoted, and moving the printed numbers at random by their rounding moves it by 0.078 eV.

#### Pd (atom 54), in a cell of 54 atoms

The cell is the primitive one, which puts the shifted atom's nearest image 7.38 Å away, and the k-mesh is 3×2×2. The shifted atom is made a species of its own, so these outputs number the ions anew, with it as ion 1. Of the other Pd, ion 52 lies 6.07 Å from it, ion 53 lies 6.07 Å from it, ion 54 lies 3.69 Å from it.

The main lines of the ground state's input and its cycles, both from its last start if it needed several, the shell's occupation matrix for each spin, and the charges and moments:

```
ENCUT = 500
LASPH = True
LMAXMIX = 6
EDIFF = 1.08e-06
ISMEAR = 0
SIGMA = 0.03
ISPIN = 2
METAGGA = R2SCAN
LDAU = True
LDAUTYPE = 3
LDAUL = 2 -1 -1 -1 2
LDAUU = 0 0 0 0 0
LDAUJ = 0 0 0 0 0
ISTART = 0
ICHARG = 2
```

```
       N       E                     dE             d eps       ncg     rms          rms(c)
DAV:   1     0.116655796456E+05    0.11666E+05   -0.22017E+05 10620   0.188E+03
DAV:   2     0.184346196775E+04   -0.98221E+04   -0.93923E+04 10360   0.104E+03
DAV:   3    -0.301196069351E+03   -0.21447E+04   -0.19813E+04 17400   0.515E+02
DAV:   4    -0.720490535005E+03   -0.41929E+03   -0.38937E+03 18810   0.336E+02
DAV:   5    -0.784292202963E+03   -0.63802E+02   -0.60567E+02 18880   0.126E+02
DAV:   6    -0.797133379044E+03   -0.12841E+02   -0.12288E+02 18700   0.432E+01    0.778E+01
DAV:   7    -0.507973500816E+03    0.28916E+03   -0.14501E+02 16800   0.893E+01    0.467E+01
DAV:   8    -0.487539008078E+03    0.20434E+02   -0.13112E+02 17420   0.696E+01    0.453E+01
DAV:   9    -0.485439565062E+03    0.20994E+01   -0.32922E+01 17770   0.402E+01    0.374E+01
DAV:  10    -0.485935054523E+03   -0.49549E+00   -0.56791E+00 18380   0.130E+01    0.340E+01
DAV:  11    -0.485810151118E+03    0.12490E+00   -0.77227E-01 16510   0.101E+01    0.307E+01
DAV:  12    -0.491436236736E+03   -0.56261E+01   -0.31188E+01 16550   0.281E+01    0.454E+01
DAV:  13    -0.488596667844E+03    0.28396E+01   -0.94621E+00 17630   0.108E+01    0.342E+01
DAV:  14    -0.485768415219E+03    0.28283E+01   -0.66561E+00 17500   0.119E+01    0.902E+00
DAV:  15    -0.486094777683E+03   -0.32636E+00   -0.97128E-01 17360   0.888E+00    0.127E+01
DAV:  16    -0.486007908649E+03    0.86869E-01   -0.17474E-01 17900   0.310E+00    0.108E+01
DAV:  17    -0.486080388676E+03   -0.72480E-01   -0.32094E-02 18520   0.124E+00    0.111E+01
DAV:  18    -0.486164128419E+03   -0.83740E-01   -0.30588E-02 18340   0.105E+00    0.105E+01
DAV:  19    -0.486171088825E+03   -0.69604E-02   -0.11948E-01 17230   0.283E+00    0.920E+00
DAV:  20    -0.485995322006E+03    0.17577E+00   -0.20260E-01 18080   0.371E+00    0.740E+00
DAV:  21    -0.485802290647E+03    0.19303E+00   -0.17843E-01 17840   0.371E+00    0.663E+00
DAV:  22    -0.485779215372E+03    0.23075E-01   -0.12709E-01 17770   0.184E+00    0.554E+00
DAV:  23    -0.485583061213E+03    0.19615E+00   -0.65782E-02 17350   0.296E+00    0.421E+00
DAV:  24    -0.485564894706E+03    0.18167E-01   -0.44720E-02 18300   0.121E+00    0.402E+00
DAV:  25    -0.485568904648E+03   -0.40099E-02   -0.70189E-03 17680   0.465E-01    0.387E+00
DAV:  26    -0.485591571844E+03   -0.22667E-01   -0.28563E-02 17490   0.906E-01    0.327E+00
DAV:  27    -0.485611436715E+03   -0.19865E-01   -0.12867E-02 16310   0.490E-01    0.293E+00
DAV:  28    -0.485674998326E+03   -0.63562E-01   -0.52579E-02 17430   0.955E-01    0.496E+00
DAV:  29    -0.485699126780E+03   -0.24128E-01   -0.33526E-02 17450   0.127E+00    0.486E+00
DAV:  30    -0.485753827426E+03   -0.54701E-01   -0.31278E-02 18120   0.140E+00    0.459E+00
DAV:  31    -0.485791365282E+03   -0.37538E-01   -0.19281E-02 18090   0.120E+00    0.368E+00
DAV:  32    -0.485831658236E+03   -0.40293E-01   -0.17287E-02 17730   0.119E+00    0.277E+00
DAV:  33    -0.485845359666E+03   -0.13701E-01   -0.22606E-02 18200   0.919E-01    0.174E+00
DAV:  34    -0.485898778410E+03   -0.53419E-01   -0.35278E-02 17580   0.184E+00    0.111E+00
DAV:  35    -0.485911064178E+03   -0.12286E-01   -0.36339E-02 18200   0.109E+00    0.906E-01
DAV:  36    -0.485912712210E+03   -0.16480E-02   -0.87526E-03 16350   0.479E-01    0.966E-01
DAV:  37    -0.485912550171E+03    0.16204E-03   -0.83114E-03 17390   0.709E-01    0.131E+00
DAV:  38    -0.485916076199E+03   -0.35260E-02   -0.62558E-03 17530   0.416E-01    0.119E+00
DAV:  39    -0.485920898820E+03   -0.48226E-02   -0.40192E-03 17730   0.586E-01    0.891E-01
DAV:  40    -0.485921972687E+03   -0.10739E-02   -0.32249E-03 17890   0.413E-01    0.708E-01
DAV:  41    -0.485921665995E+03    0.30669E-03   -0.10988E-03 18330   0.262E-01    0.594E-01
DAV:  42    -0.485921358903E+03    0.30709E-03   -0.28676E-04 17020   0.120E-01    0.569E-01
DAV:  43    -0.485921220755E+03    0.13815E-03   -0.57290E-05 17810   0.622E-02    0.542E-01
DAV:  44    -0.485921067123E+03    0.15363E-03   -0.40910E-04 17330   0.223E-01    0.389E-01
DAV:  45    -0.485921030568E+03    0.36556E-04   -0.53983E-04 17910   0.180E-01    0.254E-01
DAV:  46    -0.485921162781E+03   -0.13221E-03   -0.24868E-04 18420   0.112E-01    0.186E-01
DAV:  47    -0.485921184442E+03   -0.21661E-04   -0.89770E-05 16630   0.735E-02    0.154E-01
DAV:  48    -0.485921127279E+03    0.57164E-04   -0.20249E-04 17290   0.124E-01    0.110E-01
DAV:  49    -0.485921112852E+03    0.14427E-04   -0.92109E-05 17950   0.633E-02    0.824E-02
DAV:  50    -0.485921071876E+03    0.40976E-04   -0.22270E-05 15930   0.370E-02    0.691E-02
DAV:  51    -0.485921057556E+03    0.14320E-04   -0.16378E-05 14250   0.231E-02    0.620E-02
DAV:  52    -0.485921053198E+03    0.43577E-05   -0.53616E-06  8520   0.217E-02    0.577E-02
DAV:  53    -0.485921047751E+03    0.54474E-05   -0.29452E-06  7140   0.189E-02    0.514E-02
DAV:  54    -0.485921031849E+03    0.15902E-04   -0.10789E-05 11700   0.263E-02    0.376E-02
DAV:  55    -0.485921022170E+03    0.96795E-05   -0.12198E-05 11720   0.170E-02    0.317E-02
DAV:  56    -0.485921009984E+03    0.12186E-04   -0.14832E-06  7100   0.903E-03    0.307E-02
DAV:  57    -0.485921004742E+03    0.52420E-05   -0.11394E-05  8980   0.404E-02    0.303E-02
DAV:  58    -0.485920984151E+03    0.20591E-04   -0.15129E-05 14040   0.206E-02    0.169E-02
DAV:  59    -0.485920986438E+03   -0.22874E-05   -0.65802E-06  9120   0.176E-02    0.780E-03
DAV:  60    -0.485920988836E+03   -0.23978E-05   -0.16122E-06  6540   0.886E-03    0.598E-03
DAV:  61    -0.485920989195E+03   -0.35909E-06   -0.13011E-06  6220   0.110E-02
   1 F= -.48592099E+03 E0= -.48591974E+03  d E =-.249940E-02  mag=    12.0000
```

```
spin component  1
  0.8803 -0.0217 -0.0097 -0.0169  0.0254
 -0.0217  0.7905 -0.0401 -0.1216  0.1385
 -0.0097 -0.0401  0.8634 -0.0604  0.0579
 -0.0169 -0.1216 -0.0604  0.6989  0.1974
  0.0254  0.1385  0.0579  0.1974  0.6624
spin component  2
  0.8171 -0.1560  0.0014  0.0147 -0.0228
 -0.1560  0.5139 -0.0131 -0.0181  0.0002
  0.0014 -0.0131  0.8193 -0.0974  0.1307
  0.0147 -0.0181 -0.0974  0.6905  0.2382
 -0.0228  0.0002  0.1307  0.2382  0.5481
```

```
 total charge
# of ion       s       p       d       f       tot
    1        2.099   6.098   7.236   0.037  15.471
   52        2.071   6.043   7.300   0.020  15.433
   53        2.071   6.043   7.300   0.020  15.433
   54        2.074   6.050   7.297   0.021  15.442

 magnetization (x)
# of ion       s       p       d       f       tot
    1        0.008   0.000   0.505   0.000   0.514
   52        0.002  -0.001   1.492   0.000   1.493
   53        0.002  -0.001   1.492   0.000   1.493
   54        0.001  -0.002   1.468   0.000   1.468
```

The two traces add to 3.8955 + 3.3889 = 7.2844 d electrons. The table of charges is a slightly different projection, and has 7.236. A run with the density held has this input, and a self-consistent one ICHARG = 1 in place of 11:

```
ENCUT = 500
LASPH = True
LMAXMIX = 6
EDIFF = 1.08e-06
ISMEAR = 0
SIGMA = 0.03
ISPIN = 2
METAGGA = R2SCAN
LDAU = True
LDAUTYPE = 3
LDAUL = 2 -1 -1 -1 2
LDAUU = 0.1 0.0 0.0 0.0 0.0
LDAUJ = 0.1 0.0 0.0 0.0 0.0
ISTART = 1
ICHARG = 11
```

With the density held, and LDAUU = 0 and LDAUJ = 0, which should give back the ground state:

```
DAV:   5    -0.485920989105E+03   -0.23931E-07   -0.24056E-07  5290   0.414E-03
DAV:   6    -0.485920989125E+03   -0.19638E-07   -0.19384E-07  5260   0.479E-03
   1 F= -.48592099E+03 E0= -.48591974E+03  d E =-.249839E-02  mag=    12.0000

 total charge
# of ion       s       p       d       f       tot
    1        2.099   6.098   7.236   0.037  15.470
   52        2.071   6.043   7.300   0.020  15.433
   53        2.071   6.043   7.300   0.020  15.433
   54        2.074   6.050   7.297   0.021  15.442

 magnetization (x)
# of ion       s       p       d       f       tot
    1        0.008   0.000   0.505   0.000   0.514
   52        0.002  -0.001   1.492   0.000   1.493
   53        0.002  -0.001   1.492   0.000   1.493
   54        0.001  -0.002   1.468   0.000   1.468
```

With the density held, and LDAUU = 0.1 and LDAUJ = 0.1:

```
DAV:   5    -0.486653994898E+03   -0.13949E-06   -0.13942E-06  5290   0.875E-03
DAV:   6    -0.486653994995E+03   -0.96370E-07   -0.96421E-07  5260   0.729E-03
   1 F= -.48665399E+03 E0= -.48665123E+03  d E =-.552745E-02  mag=    12.0000

 total charge
# of ion       s       p       d       f       tot
    1        2.100   6.098   7.328   0.037  15.563
   52        2.071   6.043   7.299   0.020  15.433
   53        2.071   6.043   7.299   0.020  15.433
   54        2.074   6.050   7.293   0.021  15.438

 magnetization (x)
# of ion       s       p       d       f       tot
    1        0.007   0.000   0.437   0.000   0.445
   52        0.002  -0.001   1.493   0.000   1.493
   53        0.002  -0.001   1.493   0.000   1.493
   54        0.001  -0.002   1.468   0.000   1.468
```

With the density held, and LDAUU = -0.1 and LDAUJ = -0.1:

```
DAV:   5    -0.485196798511E+03   -0.14016E-06   -0.14027E-06  5310   0.884E-03
DAV:   6    -0.485196798608E+03   -0.97163E-07   -0.97317E-07  5260   0.743E-03
   1 F= -.48519680E+03 E0= -.48519639E+03  d E =-.811386E-03  mag=    12.0000

 total charge
# of ion       s       p       d       f       tot
    1        2.099   6.098   7.154   0.037  15.387
   52        2.071   6.043   7.300   0.020  15.434
   53        2.071   6.043   7.300   0.020  15.434
   54        2.074   6.050   7.302   0.021  15.447

 magnetization (x)
# of ion       s       p       d       f       tot
    1        0.009   0.000   0.564   0.000   0.573
   52        0.002  -0.001   1.492   0.000   1.493
   53        0.002  -0.001   1.492   0.000   1.493
   54        0.001  -0.002   1.467   0.000   1.467
```

Self-consistent, with LDAUU = 0.1 and LDAUJ = 0.1:

```
DAV:  19    -0.486649954582E+03   -0.11595E-05   -0.66275E-08  5160   0.262E-03    0.103E-04
DAV:  20    -0.486649954860E+03   -0.27799E-06   -0.54263E-08  5170   0.233E-03
   1 F= -.48664995E+03 E0= -.48664866E+03  d E =-.258034E-02  mag=    12.0000

spin component  1
  0.8804 -0.0217 -0.0096 -0.0169  0.0253
 -0.0217  0.7905 -0.0400 -0.1214  0.1383
 -0.0096 -0.0400  0.8635 -0.0604  0.0579
 -0.0169 -0.1214 -0.0604  0.6991  0.1972
  0.0253  0.1383  0.0579  0.1972  0.6627
spin component  2
  0.8180 -0.1536  0.0012  0.0142 -0.0224
 -0.1536  0.5205 -0.0138 -0.0194  0.0016
  0.0012 -0.0138  0.8197 -0.0971  0.1302
  0.0142 -0.0194 -0.0971  0.6913  0.2373
 -0.0224  0.0016  0.1302  0.2373  0.5491
```

The traces are 3.8962 + 3.3986 = 7.2948.

Self-consistent, with LDAUU = -0.1 and LDAUJ = -0.1:

```
DAV:  11    -0.485193069198E+03    0.34884E-05   -0.65573E-07  5710   0.911E-03    0.239E-03
DAV:  12    -0.485193069390E+03   -0.19154E-06   -0.40574E-07  5400   0.624E-03
   1 F= -.48519307E+03 E0= -.48519186E+03  d E =-.241952E-02  mag=    12.0000

spin component  1
  0.8803 -0.0216 -0.0097 -0.0170  0.0255
 -0.0216  0.7905 -0.0402 -0.1219  0.1388
 -0.0097 -0.0402  0.8633 -0.0605  0.0580
 -0.0170 -0.1219 -0.0605  0.6987  0.1976
  0.0255  0.1388  0.0580  0.1976  0.6620
spin component  2
  0.8162 -0.1583  0.0017  0.0151 -0.0232
 -0.1583  0.5072 -0.0123 -0.0168 -0.0011
  0.0017 -0.0123  0.8190 -0.0978  0.1312
  0.0151 -0.0168 -0.0978  0.6898  0.2389
 -0.0232 -0.0011  0.1312  0.2389  0.5471
```

The traces are 3.8948 + 3.3793 = 7.2741.

With the density held, and LDAUU = 0.05 and LDAUJ = 0.05:

```
DAV:   5    -0.486286335980E+03   -0.89356E-07   -0.89371E-07  5290   0.750E-03
DAV:   6    -0.486286336044E+03   -0.63854E-07   -0.63818E-07  5260   0.651E-03
   1 F= -.48628634E+03 E0= -.48628440E+03  d E =-.386404E-02  mag=    12.0000

 total charge
# of ion       s       p       d       f       tot
    1        2.100   6.098   7.281   0.037  15.516
   52        2.071   6.043   7.299   0.020  15.433
   53        2.071   6.043   7.299   0.020  15.433
   54        2.074   6.050   7.295   0.021  15.440

 magnetization (x)
# of ion       s       p       d       f       tot
    1        0.008   0.000   0.472   0.000   0.480
   52        0.002  -0.001   1.492   0.000   1.493
   53        0.002  -0.001   1.492   0.000   1.493
   54        0.001  -0.002   1.468   0.000   1.468
```

With the density held, and LDAUU = -0.05 and LDAUJ = -0.05:

```
DAV:   5    -0.485557855726E+03   -0.96443E-07   -0.96106E-07  5310   0.790E-03
DAV:   6    -0.485557855794E+03   -0.68350E-07   -0.68533E-07  5260   0.665E-03
   1 F= -.48555786E+03 E0= -.48555711E+03  d E =-.148573E-02  mag=    12.0000

 total charge
# of ion       s       p       d       f       tot
    1        2.099   6.098   7.193   0.037  15.427
   52        2.071   6.043   7.300   0.020  15.433
   53        2.071   6.043   7.300   0.020  15.433
   54        2.074   6.050   7.300   0.021  15.444

 magnetization (x)
# of ion       s       p       d       f       tot
    1        0.009   0.000   0.536   0.000   0.545
   52        0.002  -0.001   1.492   0.000   1.493
   53        0.002  -0.001   1.492   0.000   1.493
   54        0.001  -0.002   1.468   0.000   1.468
```

Self-consistent, with LDAUU = 0.05 and LDAUJ = 0.05:

```
DAV:  12    -0.486285332500E+03    0.11739E-05   -0.19487E-07  5330   0.429E-03    0.526E-04
DAV:  13    -0.486285332566E+03   -0.65935E-07   -0.13829E-07  5290   0.406E-03
   1 F= -.48628533E+03 E0= -.48628406E+03  d E =-.253801E-02  mag=    12.0000

spin component  1
  0.8804 -0.0217 -0.0096 -0.0169  0.0254
 -0.0217  0.7905 -0.0401 -0.1215  0.1384
 -0.0096 -0.0401  0.8634 -0.0604  0.0579
 -0.0169 -0.1215 -0.0604  0.6990  0.1973
  0.0254  0.1384  0.0579  0.1973  0.6625
spin component  2
  0.8176 -0.1548  0.0013  0.0145 -0.0226
 -0.1548  0.5172 -0.0135 -0.0188  0.0009
  0.0013 -0.0135  0.8195 -0.0973  0.1305
  0.0145 -0.0188 -0.0973  0.6909  0.2378
 -0.0226  0.0009  0.1305  0.2378  0.5486
```

The traces are 3.8958 + 3.3938 = 7.2896.

Self-consistent, with LDAUU = -0.05 and LDAUJ = -0.05:

```
DAV:  10    -0.485556891419E+03    0.11868E-04   -0.75011E-07  5750   0.820E-03    0.137E-03
DAV:  11    -0.485556890900E+03    0.51961E-06   -0.37942E-07  5440   0.721E-03
   1 F= -.48555689E+03 E0= -.48555566E+03  d E =-.245735E-02  mag=    12.0000

spin component  1
  0.8803 -0.0216 -0.0097 -0.0170  0.0255
 -0.0216  0.7905 -0.0402 -0.1217  0.1387
 -0.0097 -0.0402  0.8633 -0.0604  0.0580
 -0.0170 -0.1217 -0.0604  0.6988  0.1975
  0.0255  0.1387  0.0580  0.1975  0.6622
spin component  2
  0.8166 -0.1572  0.0016  0.0149 -0.0230
 -0.1572  0.5105 -0.0127 -0.0174 -0.0004
  0.0016 -0.0127  0.8191 -0.0976  0.1310
  0.0149 -0.0174 -0.0976  0.6902  0.2385
 -0.0230 -0.0004  0.1310  0.2385  0.5476
```

The traces are 3.8951 + 3.3840 = 7.2791.

With the density held, and LDAUU = 0.1 and LDAUJ = -0.1:

```
DAV:   5    -0.485975888362E+03   -0.14596E-06   -0.14567E-06  5290   0.894E-03
DAV:   6    -0.485975888462E+03   -0.10053E-06   -0.10086E-06  5260   0.748E-03
   1 F= -.48597589E+03 E0= -.48597548E+03  d E =-.811386E-03  mag=    12.0000

 total charge
# of ion       s       p       d       f       tot
    1        2.099   6.098   7.177   0.037  15.411
   52        2.071   6.043   7.300   0.020  15.434
   53        2.071   6.043   7.300   0.020  15.434
   54        2.074   6.050   7.298   0.021  15.442

 magnetization (x)
# of ion       s       p       d       f       tot
    1        0.009   0.000   0.587   0.000   0.597
   52        0.002  -0.001   1.492   0.000   1.493
   53        0.002  -0.001   1.492   0.000   1.493
   54        0.001  -0.002   1.463   0.000   1.463
```

With the density held, and LDAUU = -0.1 and LDAUJ = 0.1:

```
DAV:   5    -0.485874905047E+03   -0.13410E-06   -0.13402E-06  5310   0.865E-03
DAV:   6    -0.485874905140E+03   -0.92776E-07   -0.92878E-07  5260   0.724E-03
   1 F= -.48587491E+03 E0= -.48587214E+03  d E =-.552745E-02  mag=    12.0000

 total charge
# of ion       s       p       d       f       tot
    1        2.100   6.098   7.304   0.037  15.540
   52        2.071   6.043   7.299   0.020  15.433
   53        2.071   6.043   7.299   0.020  15.433
   54        2.074   6.050   7.297   0.021  15.442

 magnetization (x)
# of ion       s       p       d       f       tot
    1        0.008   0.000   0.413   0.000   0.421
   52        0.002  -0.001   1.493   0.000   1.494
   53        0.002  -0.001   1.493   0.000   1.494
   54        0.001  -0.002   1.472   0.000   1.472
```

Self-consistent, with LDAUU = 0.1 and LDAUJ = -0.1:

```
DAV:  17    -0.485975091138E+03    0.12531E-05   -0.28532E-07  5440   0.508E-03    0.245E-04
DAV:  18    -0.485975090347E+03    0.79157E-06   -0.22646E-07  5440   0.505E-03
   1 F= -.48597509E+03 E0= -.48597388E+03  d E =-.242467E-02  mag=    12.0000

spin component  1
  0.8827 -0.0188 -0.0095 -0.0168  0.0245
 -0.0188  0.8011 -0.0385 -0.1181  0.1329
 -0.0095 -0.0385  0.8659 -0.0582  0.0559
 -0.0168 -0.1181 -0.0582  0.7048  0.1921
  0.0245  0.1329  0.0559  0.1921  0.6710
spin component  2
  0.8136 -0.1654  0.0026  0.0165 -0.0238
 -0.1654  0.4866 -0.0107 -0.0143 -0.0018
  0.0026 -0.0107  0.8183 -0.0986  0.1325
  0.0165 -0.0143 -0.0986  0.6875  0.2412
 -0.0238 -0.0018  0.1325  0.2412  0.5442
```

The traces are 3.9255 + 3.3502 = 7.2757.

Self-consistent, with LDAUU = -0.1 and LDAUJ = 0.1:

```
DAV:  19    -0.485874006518E+03   -0.45417E-05   -0.15486E-07  5670   0.372E-03    0.156E-04
DAV:  20    -0.485874006707E+03   -0.18909E-06   -0.13360E-07  5520   0.391E-03
   1 F= -.48587401E+03 E0= -.48587268E+03  d E =-.266173E-02  mag=    12.0000

spin component  1
  0.8775 -0.0254 -0.0097 -0.0168  0.0263
 -0.0254  0.7775 -0.0415 -0.1246  0.1441
 -0.0097 -0.0415  0.8607 -0.0625  0.0597
 -0.0168 -0.1246 -0.0625  0.6931  0.2022
  0.0263  0.1441  0.0597  0.2022  0.6542
spin component  2
  0.8211 -0.1454  0.0002  0.0126 -0.0216
 -0.1454  0.5438 -0.0155 -0.0223  0.0026
  0.0002 -0.0155  0.8203 -0.0963  0.1289
  0.0126 -0.0223 -0.0963  0.6936  0.2350
 -0.0216  0.0026  0.1289  0.2350  0.5519
```

The traces are 3.8630 + 3.4307 = 7.2937.

For shifts of ±0.1 eV, χ₀ = (7.328 − 7.154) / 0.2 = 0.87000 and χ = (7.2948 − 7.2741) / 0.2 = 0.10350 electrons per eV. So U = 1/χ − 1/χ₀ = 9.66 − 1.15 = 8.51 eV, which the rounding of the printed numbers leaves uncertain by 0.06.

The energy falls by Nα + χα²/2, so the last cycles' energies give the same quantities by another road: χ₀ = (2 × (-485.9209891) − (-486.6539950) − (-485.1967986)) / 0.1² = 0.88154, and χ = (2 × (-485.9209892) − (-486.6499549) − (-485.1930694)) / 0.1² = 0.10459. From these U = 8.43 eV.

For shifts of ±0.05 eV, χ₀ = (7.281 − 7.193) / 0.1 = 0.88000 and χ = (7.2896 − 7.2791) / 0.1 = 0.10500 electrons per eV. So U = 1/χ − 1/χ₀ = 9.52 − 1.14 = 8.39 eV, which the rounding of the printed numbers leaves uncertain by 0.12.

The energy falls by Nα + χα²/2, so the last cycles' energies give the same quantities by another road: χ₀ = (2 × (-485.9209891) − (-486.2863360) − (-485.5578558)) / 0.05² = 0.88544, and χ = (2 × (-485.9209892) − (-486.2853326) − (-485.5568909)) / 0.05² = 0.09803. From these U = 9.07 eV.

For Hund's J the two spins are counted apart. With the density held they are half the sum and half the difference of the charge and the moment.

| Run | Lowering of ↑ (eV) | Of ↓ (eV) | ↑ electrons | ↓ electrons |
| --- | --- | --- | --- | --- |
| bare | 0.1 | 0.1 | 3.8825 | 3.4455 |
| bare | -0.1 | -0.1 | 3.8590 | 3.2950 |
| bare | 0.1 | -0.1 | 3.8820 | 3.2950 |
| bare | -0.1 | 0.1 | 3.8585 | 3.4455 |
| screened | 0.1 | 0.1 | 3.8962 | 3.3986 |
| screened | -0.1 | -0.1 | 3.8948 | 3.3793 |
| screened | 0.1 | -0.1 | 3.9255 | 3.3502 |
| screened | -0.1 | 0.1 | 3.8630 | 3.4307 |

Half the sum of the two kinds of shift's slopes is the answer to ↑ alone, and half their difference that to ↓ alone. With a row for each spin that answers and a column for each that is shifted, χ₀ = [[0.1175, 0.0000], [0.0000, 0.7525]] and χ = [[0.1597, -0.1528], [-0.1530, 0.2495]]. Then f = χ⁻¹ − χ₀⁻¹ = [[6.62, 9.26], [9.28, 8.36]] eV, and J = (f↑↓ + f↓↑ − f↑↑ − f↓↓) / 4 = 0.89 eV. With no numerical error f↑↓ and f↓↑ would be equal. That formula weighs the two spins equally. Under opposite shifts they really change by a = 0.3125 and b = -0.4025 per eV, and with those weights J = −((f↑↑ − f↓↑)a + (f↑↓ − f↓↓)b) / (2(a − b)) = 0.84 eV. The latter is the one quoted, and moving the printed numbers at random by their rounding moves it by 0.017 eV.

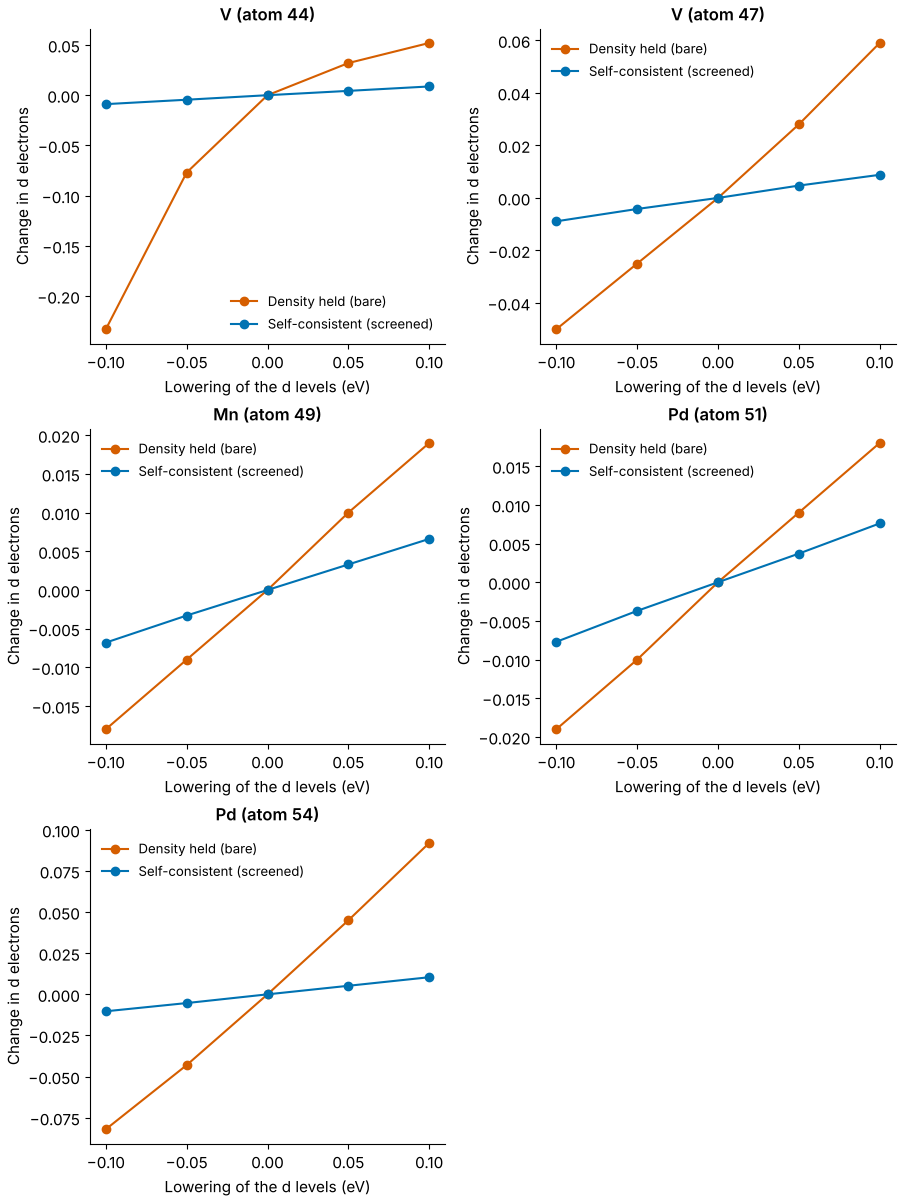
The electrons that one atom's shell gains as its levels are lowered, in the cell of 54 atoms. U is the inverse slope of the screened line less that of the bare one.

#### Results of the linear response

V (atom 44) has U = 10.66 eV in the cell of 54 atoms, from the counts. Its errors are 0.08 eV from the printed digits, 0.01 eV from the difference between counts and energies, 0.07 eV from halving the shift (by the energies), or 0.11 eV in quadrature. Its J is 0.36 ± 0.07 eV, with 0.02 from the printed digits, 0.07 from the weighting of the spins.

V (atom 47) has U = 9.46 eV in the cell of 54 atoms, from the counts. Its errors are 0.08 eV from the printed digits, 0.24 eV from the difference between counts and energies, 0.08 eV from halving the shift (by the energies), or 0.26 eV in quadrature. Its J is 0.91 ± 0.01 eV, with 0.01 from the printed digits, 0.00 from the weighting of the spins.

Mn (atom 49) has U = 9.52 eV in the cell of 54 atoms, from the counts. Its errors are 0.16 eV from the printed digits, 0.43 eV from the difference between counts and energies, 0.88 eV from halving the shift (by the energies), or 0.99 eV in quadrature. Its J is 1.08 ± 0.06 eV, with 0.06 from the printed digits, 0.01 from the weighting of the spins.

Pd (atom 51) has U = 7.67 eV in the cell of 54 atoms, from the counts. Its errors are 0.13 eV from the printed digits, 0.49 eV from the difference between counts and energies, 0.66 eV from halving the shift (by the energies), or 0.83 eV in quadrature. Its J is 0.73 ± 0.08 eV, with 0.08 from the printed digits, 0.02 from the weighting of the spins.

Pd (atom 54) has U = 8.51 eV in the cell of 54 atoms, from the counts. Its errors are 0.06 eV from the printed digits, 0.09 eV from the difference between counts and energies, 0.64 eV from halving the shift (by the energies), or 0.65 eV in quadrature. Its J is 0.84 ± 0.06 eV, with 0.02 from the printed digits, 0.06 from the weighting of the spins.

### The U that is adopted

All of this crystal's polymorphs share one U for each element, so that their results can be compared. It was fixed on polymorph S401, and is rounded to 0.1 eV. Each of V, Mn and Pd takes the lowest U that gives half of HSE06's gap, which by convention is the least that a shell is given.

| Element | U (eV) | Fixed by |
| --- | --- | --- |
| V | 2.5 | half of HSE06's gap |
| Mn | 2.5 | half of HSE06's gap |
| Pd | 2.5 | half of HSE06's gap |

That U was fixed without the runs above, on state S401 of polymorph S401, which gave this scan.

A hybrid functional removes part of the same self-interaction error as a U does, with no parameter for each element. So one way to fix U is to ask at which value r²SCAN+U leaves the same moment on the open shell as HSE06 does. That moment measures how far the shell's electrons are shared with its neighbours. All these runs have the cell of 27 atoms, a 3×3×1 k-mesh and a cutoff of 500 eV, so that they can be compared directly. The U has Dudarev's form, in which it stands for U − J, and is the same on every open shell. Every run starts from the orbitals at U = 4 eV, directly or through its neighbours in U, and is restarted if it doesn't settle, sometimes from free atoms. The inputs shown are excerpts, and the cycles shown are the last start's last. HSE06 has PRECFOCK = Fast. In the tables of moments, ion 22 is V, ion 23 is V, ion 24 is V, ion 25 is Mn, ion 26 is Pd, ion 27 is Pd.

#### r²SCAN+U at U = 0 eV, in state S401

```
DAV:  12    -0.242782755473E+03    0.19759E-04   -0.41392E-04  4560   0.107E-01    0.519E-02
DAV:  13    -0.242782770393E+03   -0.14920E-04   -0.13480E-04  2325   0.701E-02
   1 F= -.24278277E+03 E0= -.24278145E+03  d E =-.264433E-02  mag=     5.2195

 magnetization (x)
# of ion       s       p       d       f       tot
   22       -0.002  -0.002  -0.721   0.000  -0.726
   23        0.001   0.001  -0.008   0.000  -0.006
   24        0.001   0.001   0.025   0.000   0.027
   25        0.016   0.017   3.669   0.000   3.702
   26        0.000  -0.002   1.474   0.000   1.473
   27        0.001   0.001   0.093   0.000   0.094
```

| Spin | Highest filled level (eV) | Lowest empty level (eV) |
| --- | --- | --- |
| 1 | 0.5798 | 0.9207 |
| 2 | 0.6225 | 0.9920 |

The number of filled bands differs between k-points. A band crosses the Fermi level on this mesh, so there is no gap.

#### r²SCAN+U at U = 2 eV, in state S401

```
DAV:  21    -0.234983221922E+03   -0.36140E-04   -0.11842E-04  3165   0.681E-02    0.186E-02
DAV:  22    -0.234983234871E+03   -0.12949E-04   -0.27656E-05  2415   0.579E-02
   1 F= -.23498323E+03 E0= -.23498323E+03  d E =-.171339E-11  mag=     5.0000

 magnetization (x)
# of ion       s       p       d       f       tot
   22       -0.003  -0.003  -0.884   0.000  -0.890
   23        0.001   0.001   0.031   0.000   0.033
   24        0.001   0.001   0.021   0.000   0.023
   25        0.017   0.018   3.702   0.000   3.736
   26        0.001  -0.002   1.575   0.000   1.575
   27        0.001   0.000  -0.004   0.000  -0.003
```

| Spin | Highest filled level (eV) | Lowest empty level (eV) |
| --- | --- | --- |
| 1 | -0.5322 | 0.7697 |
| 2 | 0.2433 | 0.9161 |

The gap is 0.7697 − (0.2433) = 0.5264 eV.

#### r²SCAN+U at U = 4 eV, in state S401

```
ENCUT = 500
LASPH = True
LMAXMIX = 6
EDIFF = 2.7e-05
ISMEAR = 0
SIGMA = 0.03
ISPIN = 2
LDAU = True
LDAUTYPE = 2
LDAUL = -1 2 2 2
LDAUU = 0 4 4 4
LDAUJ = 0 0 0 0
METAGGA = R2SCAN
ISTART = 0
ICHARG = 2
```

```
DAV:  21    -0.227554237732E+03    0.74413E-04   -0.65105E-05  3120   0.716E-02    0.465E-01
DAV:  22    -0.227554241970E+03   -0.42378E-05   -0.97358E-06  1950   0.409E-02
   1 F= -.22755424E+03 E0= -.22755424E+03  d E =-.168824E-19  mag=     5.0102

 magnetization (x)
# of ion       s       p       d       f       tot
   22       -0.003  -0.003  -0.912   0.000  -0.918
   23        0.001   0.001   0.022   0.000   0.024
   24        0.001   0.001   0.020   0.000   0.021
   25        0.018   0.019   3.753   0.001   3.789
   26        0.001  -0.001   1.637   0.000   1.638
   27        0.000   0.000   0.004   0.000   0.005
```

| Spin | Highest filled level (eV) | Lowest empty level (eV) |
| --- | --- | --- |
| 1 | -0.4917 | 1.1130 |
| 2 | -0.5663 | 1.1240 |

The gap is 1.1130 − (-0.4917) = 1.6047 eV.

#### r²SCAN+U at U = 6 eV, in state S401

```
DAV:  11    -0.220550178221E+03    0.29419E-03   -0.54939E-04  5625   0.141E-01    0.253E-01
DAV:  12    -0.220550157576E+03    0.20645E-04   -0.46389E-05  2070   0.652E-02
   1 F= -.22055016E+03 E0= -.22055016E+03  d E =-.295122E-70  mag=     5.0000

 magnetization (x)
# of ion       s       p       d       f       tot
   22       -0.003  -0.004  -0.929   0.000  -0.936
   23        0.001   0.001   0.024   0.000   0.026
   24        0.001   0.001   0.018   0.000   0.019
   25        0.018   0.020   3.785   0.001   3.824
   26        0.002  -0.001   1.685   0.000   1.687
   27        0.000   0.000   0.004   0.000   0.005
```

| Spin | Highest filled level (eV) | Lowest empty level (eV) |
| --- | --- | --- |
| 1 | -1.1473 | 1.2094 |
| 2 | -1.2188 | 1.2375 |

The gap is 1.2094 − (-1.1473) = 2.3567 eV.

#### r²SCAN+U at U = 8 eV, in state S401

```
DAV:  15    -0.213862024895E+03   -0.97336E-04   -0.58876E-05  3510   0.596E-02    0.354E-02
DAV:  16    -0.213862005545E+03    0.19350E-04   -0.14915E-05  2190   0.358E-02
   1 F= -.21386201E+03 E0= -.21386201E+03  d E =-.451247E-38  mag=     5.0000

 magnetization (x)
# of ion       s       p       d       f       tot
   22       -0.003  -0.004  -0.941   0.000  -0.948
   23        0.001   0.001   0.023   0.000   0.025
   24        0.001   0.001   0.017   0.000   0.019
   25        0.018   0.020   3.811   0.001   3.850
   26        0.002  -0.000   1.721   0.001   1.723
   27        0.000   0.000   0.003   0.000   0.004
```

| Spin | Highest filled level (eV) | Lowest empty level (eV) |
| --- | --- | --- |
| 1 | -1.3836 | 1.4548 |
| 2 | -1.3847 | 1.4843 |

The gap is 1.4548 − (-1.3836) = 2.8384 eV.

#### r²SCAN+U at U = 10 eV, in state S401

```
DAV:  21    -0.207469109134E+03   -0.91134E-04   -0.80054E-04  5430   0.148E-01    0.390E-02
DAV:  22    -0.207469135751E+03   -0.26617E-04   -0.44619E-05  3405   0.700E-02
   1 F= -.20746914E+03 E0= -.20746914E+03  d E =-.119389E-32  mag=     5.0000

 magnetization (x)
# of ion       s       p       d       f       tot
   22       -0.003  -0.004  -0.951  -0.000  -0.959
   23        0.001   0.001   0.023   0.000   0.024
   24        0.001   0.001   0.017   0.000   0.019
   25        0.019   0.021   3.828   0.001   3.868
   26        0.002  -0.000   1.749   0.001   1.752
   27        0.000  -0.000   0.003   0.000   0.003
```

| Spin | Highest filled level (eV) | Lowest empty level (eV) |
| --- | --- | --- |
| 1 | -1.3284 | 1.7434 |
| 2 | -1.3296 | 1.7725 |

The gap is 1.7434 − (-1.3284) = 3.0718 eV.

#### HSE06, in state S401

```
ENCUT = 500
LASPH = True
LMAXMIX = 6
EDIFF = 0.000108
ISMEAR = 0
SIGMA = 0.03
ISPIN = 2
GGA = PE
LHFCALC = True
HFSCREEN = 0.20787
PRECFOCK = Fast
ISTART = 1
ICHARG = 0
```

```
DAV:  18    -0.193972841799E+03   -0.16777E-03   -0.97012E-04  3540   0.227E-01    0.264E-01
DAV:  19    -0.193972938658E+03   -0.96858E-04   -0.71445E-04  3450   0.205E-01
   1 F= -.19397294E+03 E0= -.19397294E+03  d E =-.469940E-21  mag=     5.0000

 magnetization (x)
# of ion       s       p       d       f       tot
   22       -0.002  -0.003  -0.881   0.000  -0.886
   23        0.001   0.001   0.023   0.000   0.025
   24        0.001   0.001   0.015   0.000   0.017
   25        0.015   0.017   3.675   0.000   3.707
   26       -0.000  -0.002   1.574   0.000   1.572
   27        0.001   0.001   0.005   0.000   0.007
```

| Spin | Highest filled level (eV) | Lowest empty level (eV) |
| --- | --- | --- |
| 1 | -1.1446 | 0.9714 |
| 2 | -0.5907 | 1.0404 |

The gap is 0.9714 − (-0.5907) = 1.5621 eV.

#### Matching, in state S401

The gap matches HSE06's at U = 2 + 2 × (1.5621 − 0.5264) / (1.6047 − 0.5264) = 3.92 eV. Between those runs, 0.1 eV of gap is worth 0.19 eV of U.

The gap reaches half of HSE06's at U = 2 + 2 × (0.7811 − 0.5264) / (1.6047 − 0.5264) = 2.47 eV. No shell that gets a U is given a lower one, so that the crystal stays clearly an insulator, as it is in HSE06.

V's mean moment is 0.3063 μB in HSE06, and 0.2513 and 0.3120 at U = 0 and 2 eV. So U = 0 + 2 × (0.3063 − 0.2513) / (0.3120 − 0.2513) = 1.81 eV. Atom by atom the same working gives 1.96, 1.30, none, and those that match have a standard deviation of 0.33 eV. The moment changes by 0.0303 μB per eV there, so its last printed digit is worth 0.03 eV. In quadrature these give ± 0.33 eV, which is numerical only.

Mn's mean moment is 3.6750 μB in HSE06, and 3.6690 and 3.7020 at U = 0 and 2 eV. So U = 0 + 2 × (3.6750 − 3.6690) / (3.7020 − 3.6690) = 0.36 eV. The moment changes by 0.0165 μB per eV there, so its last printed digit is worth 0.06 eV. In quadrature these give ± 0.06 eV, which is numerical only.

Pd's mean moment changes by only 0.0030 μB per eV where it meets HSE06's, at U = 2.0 eV, but the spin moves between its atoms, so they are matched one by one, on straight lines between the runs. Their root-mean-square difference from HSE06's moments is least at U = 2.0 eV, where it's 0.001 μB, against 0.124 at worst.

```
```

### Limits

The open shells' moments start with some opposed to the others. That need not be the lowest spin order, so gaps in another order or on another k-mesh will differ. There is no spin–orbit coupling, and the atoms are held where r²SCAN+rVV10 put them. The runs leave out rVV10. A U belongs to the projectors on which it acts, here those of VASP's V_sv_GW, Mn_sv_GW, Pd_sv_GW, and doesn't carry over to another code or another PAW file. Only the atoms named were shifted. Any other kind of site may answer differently, which the errors leave out. A matched U is a fit to HSE06, and the linear response's is a curvature of r²SCAN's energy, so the two need not agree, and neither's error covers their difference. The scan gives the same U to every open shell, so its gaps answer to those shells together. The response is from one cell only, whose size is untested, for V (atom 44), V (atom 47), Mn (atom 49), Pd (atom 51), Pd (atom 54). The gap reaches half of HSE06's only at U = 2.4 eV, above the U that matches V's moment. The gap reaches half of HSE06's only at U = 2.4 eV, above the U that matches Mn's moment. The gap reaches half of HSE06's only at U = 2.4 eV, above the U that matches Pd's moment. The adopted U was fixed earlier, on state S401 of polymorph S401, and can differ from this state's.

## Charges and bonding of MnV3Pd2F21 in polymorph S324

It is one ordered structure, in space group P-1.

Bader's analysis divides space at the surfaces across which the electron density has no gradient, so that each nucleus has a basin. The basins were found in the density of all electrons, rebuilt from the projector-augmented waves, with the weights of Yu and Trinkle in critic2. The smooth valence density was then added up in them, since a grid can't resolve the cusps at the nuclei.

The cell has 54 atoms, and these vectors in Å, which fix the axes x, y and z and all fractional coordinates: a₁ = (7.3758, 0.0000, 0.0000); a₂ = (0.0018, 11.0626, 0.0000); a₃ = (3.6703, 5.2894, 9.1831). The density is that of r²SCAN+rVV10 in VASP at 600 eV, on a 3×2×2 mesh of k-points, and is tabulated on a grid of 128×192×192 points. A Hubbard U − J of 2.5 eV on the d shell of V, 2.5 eV on the d shell of Mn and 2.5 eV on the d shell of Pd is added, as calculated in VASP for this composition, chosen within the range tried to match half of HSE06's gap, and the structure is kept as it was relaxed, without a U and with the relaxation's own spins. The spins are in the lowest collinear order that was found for a cell of 54 atoms, with opposed sublattices.

```
       N       E                     dE             d eps       ncg     rms          rms(c)
DAV:   1     0.145178921581E+05    0.14518E+05   -0.22830E+05 10400   0.222E+03
DAV:   2     0.291908995206E+04   -0.11599E+05   -0.11091E+05 11720   0.123E+03
DAV:   3    -0.268411500391E+01   -0.29218E+04   -0.27282E+04 17640   0.696E+02
DAV:   4    -0.619511832300E+03   -0.61683E+03   -0.56412E+03 18688   0.402E+02
DAV:   5    -0.729244015615E+03   -0.10973E+03   -0.10354E+03 18688   0.186E+02
DAV:   6    -0.752863558262E+03   -0.23620E+02   -0.22450E+02 18680   0.737E+01    0.795E+01
DAV:   7    -0.467573404496E+03    0.28529E+03   -0.17914E+02 16896   0.102E+02    0.518E+01
DAV:   8    -0.448435643378E+03    0.19138E+02   -0.10252E+02 17600   0.622E+01    0.411E+01
DAV:   9    -0.449532253495E+03   -0.10966E+01   -0.31437E+01 18232   0.439E+01    0.372E+01
DAV:  10    -0.449073878018E+03    0.45838E+00   -0.69191E+00 18328   0.228E+01    0.334E+01
DAV:  11    -0.449620187455E+03   -0.54631E+00   -0.52962E+00 17752   0.186E+01    0.297E+01
DAV:  12    -0.449832466310E+03   -0.21228E+00   -0.16207E+01 18008   0.177E+01    0.171E+01
DAV:  13    -0.450582944928E+03   -0.75048E+00   -0.37460E+00 17680   0.160E+01    0.132E+01
DAV:  14    -0.451081736910E+03   -0.49879E+00   -0.11296E+00 17720   0.970E+00    0.869E+00
DAV:  15    -0.451453219352E+03   -0.37148E+00   -0.40008E-01 18392   0.556E+00    0.616E+00
DAV:  16    -0.451388454939E+03    0.64764E-01   -0.26971E-01 17888   0.592E+00    0.445E+00
DAV:  17    -0.451306312598E+03    0.82142E-01   -0.17694E-01 18152   0.334E+00    0.347E+00
DAV:  18    -0.451281428517E+03    0.24884E-01   -0.32406E-02 17936   0.138E+00    0.339E+00
DAV:  19    -0.451264305358E+03    0.17123E-01   -0.56630E-03 18112   0.623E-01    0.319E+00
DAV:  20    -0.451125261224E+03    0.13904E+00   -0.16065E-01 17096   0.689E+00    0.147E+00
DAV:  21    -0.451130862108E+03   -0.56009E-02   -0.22476E-01 18048   0.283E+00    0.696E-01
DAV:  22    -0.451135091184E+03   -0.42291E-02   -0.27160E-02 18048   0.111E+00    0.676E-01
DAV:  23    -0.451134959353E+03    0.13183E-03   -0.61805E-03 17928   0.863E-01    0.346E-01
DAV:  24    -0.451134687238E+03    0.27212E-03   -0.52007E-03 17920   0.572E-01    0.205E-01
DAV:  25    -0.451135041251E+03   -0.35401E-03   -0.24236E-03 17536   0.368E-01    0.126E-01
DAV:  26    -0.451135287891E+03   -0.24664E-03   -0.59362E-04 15496   0.314E-01    0.904E-02
DAV:  27    -0.451135348133E+03   -0.60242E-04   -0.21795E-04 14160   0.137E-01    0.525E-02
DAV:  28    -0.451135394282E+03   -0.46149E-04   -0.80406E-05  9128   0.102E-01    0.326E-02
DAV:  29    -0.451135429251E+03   -0.34969E-04   -0.12602E-04 11720   0.720E-02    0.264E-02
DAV:  30    -0.451135442146E+03   -0.12894E-04   -0.23421E-05  6560   0.521E-02
   1 F= -.45113544E+03 E0= -.45113544E+03  d E =-.969088E-49  mag=    -6.0008
```

This is critic2's table, with the atoms in order of atomic number. Volumes are in bohr³, each of 0.14818 Å³. The last column has the valence electrons in each basin, and the columns cp, ncp and mult, which label the sites, aren't used. Nor are Pop and Lap, the sums of the whole density and its Laplacian, which the cusps spoil.

```
* Integrated atomic properties
# Integrable properties 1 to 4
# Id   cp   ncp   Name  Z   mult     Volume            Pop             Lap          electrons
  1    1    1      F    9   --   1.03395525E+02  9.53947991E+00 -1.32137230E+00  7.51046759E+00
  2    2    2      F    9   --   1.01664561E+02  9.49885479E+00 -4.60758778E+01  7.50846356E+00
  3    3    3      F    9   --   1.05332616E+02  9.55205970E+00 -3.34698872E-01  7.57789549E+00
  4    4    4      F    9   --   1.09438071E+02  9.55068632E+00 -2.46587227E+00  7.57591579E+00
  5    5    5      F    9   --   1.06555065E+02  9.70344633E+00 -1.37455912E-01  7.66012224E+00
  6    6    6      F    9   --   1.06545786E+02  9.62507063E+00 -4.77239300E+01  7.57936001E+00
  7    7    7      F    9   --   1.01252174E+02  9.57182947E+00 -7.22246345E-01  7.60386403E+00
  8    8    8      F    9   --   1.02517279E+02  9.57774871E+00 -1.73851907E+00  7.60060581E+00
  9    9    9      F    9   --   9.86626797E+01  9.61465527E+00 -5.49261680E+02  7.62816323E+00
  10   10   10     F    9   --   1.01384257E+02  9.80182393E+00  1.27795102E+00  7.69526721E+00
  11   11   11     F    9   --   1.00567355E+02  9.61841342E+00  8.67716330E-01  7.63082138E+00
  12   12   12     F    9   --   1.02491923E+02  9.67613217E+00  4.02702103E+00  7.58080674E+00
  13   13   13     F    9   --   1.03514973E+02  9.67629273E+00  3.12726744E+01  7.67267798E+00
  14   14   14     F    9   --   9.96578498E+01  9.67646573E+00 -2.17952375E+00  7.69402597E+00
  15   15   15     F    9   --   9.86207307E+01  9.60089603E+00 -2.85729625E-01  7.50494979E+00
  16   16   15     F    9   --   9.86207383E+01  9.60088811E+00 -2.84064548E-01  7.50493842E+00
  17   17   16     F    9   --   1.07111579E+02  9.55999640E+00  7.97858578E+01  7.57790261E+00
  18   18   16     F    9   --   1.07107085E+02  9.56003801E+00  7.97961851E+01  7.57791283E+00
  19   19   17     F    9   --   1.06750284E+02  9.71025861E+00  4.90731635E+00  7.66271768E+00
  20   20   17     F    9   --   1.06747859E+02  9.71025512E+00  4.90510606E+00  7.66270491E+00
  21   21   18     F    9   --   1.02585740E+02  9.62629140E+00 -5.64471203E+00  7.63203755E+00
  22   22   19     F    9   --   1.01197450E+02  9.58931470E+00  4.37458882E+00  7.59950997E+00
  23   23   20     F    9   --   1.03273554E+02  9.70192522E+00  2.82041534E+01  7.66142950E+00
  24   24   21     F    9   --   1.04512127E+02  9.64590373E+00  4.35311100E+01  7.66002539E+00
  25   25   18     F    9   --   1.02586239E+02  9.62629425E+00 -5.65419713E+00  7.63203925E+00
  26   26   19     F    9   --   1.01196623E+02  9.58931152E+00  4.37676461E+00  7.59950623E+00
  27   27   20     F    9   --   1.03277467E+02  9.70191729E+00  2.82109706E+01  7.66146013E+00
  28   28   21     F    9   --   1.04515831E+02  9.64589548E+00  4.35908287E+01  7.66005122E+00
  29   29   2      F    9   --   1.01663765E+02  9.49882558E+00 -4.61289687E+01  7.50846407E+00
  30   30   1      F    9   --   1.03394762E+02  9.53945795E+00 -1.32333103E+00  7.51048014E+00
  31   31   4      F    9   --   1.09432852E+02  9.55071949E+00 -2.46309584E+00  7.57589963E+00
  32   32   3      F    9   --   1.05333261E+02  9.55207178E+00 -3.36771672E-01  7.57789553E+00
  33   33   6      F    9   --   1.06545309E+02  9.62506751E+00 -4.77254820E+01  7.57936202E+00
  34   34   5      F    9   --   1.06557289E+02  9.70344553E+00 -1.36938962E-01  7.66014260E+00
  35   35   11     F    9   --   1.00567310E+02  9.61841229E+00  8.65823972E-01  7.63081640E+00
  36   36   12     F    9   --   1.02491355E+02  9.67613182E+00  4.02837304E+00  7.58079998E+00
  37   37   13     F    9   --   1.03515132E+02  9.67628747E+00  3.12709671E+01  7.67268365E+00
  38   38   14     F    9   --   9.96575386E+01  9.67646511E+00 -2.17912659E+00  7.69401394E+00
  39   39   7      F    9   --   1.01251397E+02  9.57182616E+00 -7.20105723E-01  7.60385741E+00
  40   40   8      F    9   --   1.02517380E+02  9.57775024E+00 -1.71960454E+00  7.60059919E+00
  41   41   9      F    9   --   9.86611666E+01  9.61464230E+00 -5.49244962E+02  7.62812423E+00
  42   42   10     F    9   --   1.01381807E+02  9.80184232E+00  1.27719310E+00  7.69523947E+00
  43   43   22     V    23  --   3.91097777E+01  2.93284460E+01 -2.49816567E+00  1.03366849E+01
  44   44   23     V    23  --   4.38260405E+01  2.95251998E+01  3.29577631E+00  1.05352867E+01
  45   45   24     V    23  --   3.91148012E+01  1.97144197E+01  5.06247449E-01  1.03393711E+01
  46   46   25     V    23  --   4.34157794E+01  2.03920762E+01 -1.92957055E-01  1.05419069E+01
  47   47   24     V    23  --   3.91147297E+01  1.97143972E+01  5.06467165E-01  1.03393683E+01
  48   48   25     V    23  --   4.34156541E+01  2.03919942E+01 -1.93821962E-01  1.05418967E+01
  49   49   26     Mn   25  --   5.10678137E+01  2.34738237E+01  3.05649926E-01  1.29223177E+01
  50   50   26     Mn   25  --   5.10676441E+01  2.34737994E+01  3.05848764E-01  1.29222930E+01
  51   51   27     Pd   46  --   9.56740616E+01  5.01767937E+01 -5.83235850E+01  1.65270078E+01
  52   52   27     Pd   46  --   9.56739932E+01  5.01767691E+01 -5.83120284E+01  1.65269953E+01
  53   53   28     Pd   46  --   9.44707678E+01  1.80449900E+02  7.76417654E+01  1.65206097E+01
  54   54   29     Pd   46  --   8.65635507E+01  1.80244994E+02  9.56196468E+02  1.63122412E+01
------------------------------------------------------------------------------------------------
  Sum                            5.05656836E+03  1.05129770E+03 -1.93745109E-09  4.74000000E+02
```

critic2 took 22.7 s, reading the grids included, with 16 threads (AMD EPYC).

The basins hold 474.000 of the cell's 474 valence electrons, and fill 749.31 of its 749.31 Å³. An atom's charge is the valence count that the calculation gives it, less the electrons N in its basin. Its radius is that of a sphere of the basin's volume.

The moments are sums of VASP's spin density in soft-edged spheres round the atoms, as large as can be without overlapping (radii V 0.79 Å, Mn 0.82 Å, Pd 0.88 Å). They miss the spin between the spheres, so they can lie below VASP's projected moments.

| Site | Atoms | Fractional position | Valence | N | Charge (e) | Volume (Å³) | Radius (Å) | Moment in a sphere (μB) |
| --- | --- | --- | --- | --- | --- | --- | --- | --- |
| Mn | 2 | 0.669 0.166 0.668 | 15 | 12.922 | +2.078 | 7.57 | 1.22 | -3.29, -3.29 |
| V1 | 1 | 0.000 0.500 0.500 | 13 | 10.337 | +2.663 | 5.80 | 1.11 | -0.05 |
| V2 | 1 | 0.000 0.000 0.500 | 13 | 10.535 | +2.465 | 6.49 | 1.16 | +0.75 |
| V3 | 2 | 0.668 0.165 0.172 | 13 | 10.339 | +2.661 | 5.80 | 1.11 | -0.01, -0.01 |
| V4 | 2 | 0.665 0.669 0.167 | 13 | 10.542 | +2.458 | 6.43 | 1.15 | +0.75, +0.75 |
| Pd1 | 2 | 0.172 0.166 0.661 | 18 | 16.527 | +1.473 | 14.18 | 1.50 | -1.37, -1.37 |
| Pd2 | 1 | 0.000 0.500 0.000 | 18 | 16.521 | +1.479 | 14.00 | 1.50 | +1.35 |
| Pd3 | 1 | 0.500 0.500 0.000 | 18 | 16.312 | +1.688 | 12.83 | 1.45 | +0.76 |
| F1 | 2 | 0.759 0.246 0.983 | 7 | 7.511 | -0.511 | 15.32 | 1.54 | -0.01, -0.01 |
| F2 | 2 | 0.910 0.421 0.688 | 7 | 7.508 | -0.508 | 15.07 | 1.53 | 0.00, 0.00 |
| F3 | 2 | 0.935 0.894 0.687 | 7 | 7.578 | -0.578 | 15.61 | 1.55 | -0.04, -0.04 |
| F4 | 2 | 0.731 0.783 0.982 | 7 | 7.576 | -0.576 | 16.22 | 1.57 | -0.04, -0.04 |
| F5 | 2 | 0.859 0.131 0.743 | 7 | 7.660 | -0.660 | 15.79 | 1.56 | -0.06, -0.06 |
| F6 | 2 | 0.782 0.552 0.910 | 7 | 7.579 | -0.579 | 15.79 | 1.56 | +0.05, +0.05 |
| F7 | 2 | 0.152 0.711 0.843 | 7 | 7.604 | -0.604 | 15.00 | 1.53 | +0.04, +0.04 |
| F8 | 2 | 0.161 0.956 0.826 | 7 | 7.601 | -0.601 | 15.19 | 1.54 | -0.04, -0.04 |
| F9 | 2 | 0.486 0.560 0.146 | 7 | 7.628 | -0.628 | 14.62 | 1.52 | +0.02, +0.02 |
| F10 | 2 | 0.470 0.786 0.192 | 7 | 7.695 | -0.695 | 15.02 | 1.53 | 0.00, 0.00 |
| F11 | 2 | 0.513 0.959 0.814 | 7 | 7.631 | -0.631 | 14.90 | 1.53 | -0.02, -0.02 |
| F12 | 2 | 0.507 0.724 0.828 | 7 | 7.581 | -0.581 | 15.19 | 1.54 | +0.05, +0.05 |
| F13 | 2 | 0.189 0.116 0.498 | 7 | 7.673 | -0.673 | 15.34 | 1.54 | -0.04, -0.04 |
| F14 | 2 | 0.190 0.887 0.468 | 7 | 7.694 | -0.694 | 14.77 | 1.52 | 0.00, 0.00 |
| F15 | 2 | 0.405 0.917 0.640 | 7 | 7.505 | -0.505 | 14.61 | 1.52 | +0.01, +0.01 |
| F16 | 2 | 0.550 0.561 0.354 | 7 | 7.578 | -0.578 | 15.87 | 1.56 | -0.03, -0.03 |
| F17 | 2 | 0.516 0.796 0.413 | 7 | 7.663 | -0.663 | 15.82 | 1.56 | -0.06, -0.06 |
| F18 | 2 | 0.823 0.376 0.513 | 7 | 7.632 | -0.632 | 15.20 | 1.54 | -0.02, -0.02 |
| F19 | 2 | 0.828 0.618 0.493 | 7 | 7.599 | -0.599 | 15.00 | 1.53 | -0.03, -0.03 |
| F20 | 2 | 0.162 0.223 0.819 | 7 | 7.661 | -0.661 | 15.30 | 1.54 | -0.03, -0.03 |
| F21 | 2 | 0.153 0.441 0.845 | 7 | 7.660 | -0.660 | 15.49 | 1.55 | +0.06, +0.06 |

For an error bar the charges were found again in r²SCAN+U with lighter settings: 500 eV, a 1×1×1 mesh, a grid of 108×160×160 points and no rVV10.

```
* Integrated atomic properties
# Integrable properties 1 to 4
# Id   cp   ncp   Name  Z   mult     Volume            Pop             Lap          electrons
  1    1    1      F    9   --   1.02915562E+02  9.48717586E+00 -3.60178968E+00  7.50692567E+00
  2    2    2      F    9   --   1.01302892E+02  9.45738055E+00 -8.75154695E+01  7.50460852E+00
  3    3    3      F    9   --   1.04715332E+02  9.76975192E+00  2.52543107E+00  7.57493018E+00
  4    4    4      F    9   --   1.08598979E+02  9.57959598E+00 -3.62683437E+00  7.57364676E+00
  5    5    5      F    9   --   1.07085856E+02  9.75452239E+00  3.32665525E+00  7.66158670E+00
  6    6    6      F    9   --   1.06353329E+02  9.54812636E+00  7.79157328E+01  7.57376579E+00
  7    7    7      F    9   --   1.00734205E+02  9.57797874E+00 -9.12138470E+00  7.60335898E+00
  8    8    8      F    9   --   1.01891485E+02  9.58655885E+00  6.28981323E+00  7.60010902E+00
  9    9    9      F    9   --   9.87688130E+01  9.59025527E+00  8.88233680E+02  7.63356740E+00
  10   10   10     F    9   --   1.01630587E+02  9.66699828E+00  1.14621390E+01  7.69597774E+00
  11   11   11     F    9   --   1.00101883E+02  9.57233056E+00 -8.03440683E+00  7.62860790E+00
  12   12   12     F    9   --   1.02271404E+02  9.56315984E+00 -9.44321321E+00  7.57976213E+00
  13   13   13     F    9   --   1.03481472E+02  9.63077949E+00  1.02905264E+01  7.67285866E+00
  14   14   14     F    9   --   9.98840239E+01  9.68366128E+00 -4.06842892E+00  7.69462864E+00
  15   15   15     F    9   --   9.82397303E+01  9.48811690E+00  1.03954270E+01  7.50158623E+00
  16   16   15     F    9   --   9.82397303E+01  9.48811690E+00  1.03954270E+01  7.50158623E+00
  17   17   16     F    9   --   1.06265743E+02  9.52608407E+00 -1.42350977E+02  7.57484347E+00
  18   18   16     F    9   --   1.06265743E+02  9.52608407E+00 -1.42350977E+02  7.57484347E+00
  19   19   17     F    9   --   1.06664982E+02  9.63546976E+00 -1.01518277E+01  7.66433607E+00
  20   20   17     F    9   --   1.06664982E+02  9.63546976E+00 -1.01518277E+01  7.66433607E+00
  21   21   18     F    9   --   1.02344399E+02  9.73354235E+00  7.02493640E+00  7.63037744E+00
  22   22   19     F    9   --   1.00898595E+02  9.58549560E+00 -5.85142299E-01  7.59857295E+00
  23   23   20     F    9   --   1.03057756E+02  9.63497098E+00 -5.85644030E+00  7.66159738E+00
  24   24   21     F    9   --   1.04414663E+02  9.60556803E+00  1.02434746E+02  7.65944491E+00
  25   25   18     F    9   --   1.02344399E+02  9.73354235E+00  7.02493640E+00  7.63037744E+00
  26   26   19     F    9   --   1.00898595E+02  9.58549560E+00 -5.85142300E-01  7.59857295E+00
  27   27   20     F    9   --   1.03057756E+02  9.63497098E+00 -5.85644029E+00  7.66159738E+00
  28   28   21     F    9   --   1.04414663E+02  9.60556803E+00  1.02434744E+02  7.65944491E+00
  29   29   2      F    9   --   1.01302892E+02  9.45738055E+00 -8.75154680E+01  7.50460852E+00
  30   30   1      F    9   --   1.02915562E+02  9.48717586E+00 -3.60178968E+00  7.50692567E+00
  31   31   4      F    9   --   1.08598979E+02  9.57959598E+00 -3.62683437E+00  7.57364676E+00
  32   32   3      F    9   --   1.04715332E+02  9.76975192E+00  2.52543106E+00  7.57493018E+00
  33   33   6      F    9   --   1.06353329E+02  9.54812636E+00  7.79157328E+01  7.57376579E+00
  34   34   5      F    9   --   1.07085856E+02  9.75452239E+00  3.32665525E+00  7.66158670E+00
  35   35   11     F    9   --   1.00101883E+02  9.57233056E+00 -8.03440688E+00  7.62860790E+00
  36   36   12     F    9   --   1.02271404E+02  9.56315984E+00 -9.44321326E+00  7.57976213E+00
  37   37   13     F    9   --   1.03481472E+02  9.63077949E+00  1.02905264E+01  7.67285866E+00
  38   38   14     F    9   --   9.98840239E+01  9.68366128E+00 -4.06842892E+00  7.69462864E+00
  39   39   7      F    9   --   1.00734205E+02  9.57797874E+00 -9.12138470E+00  7.60335898E+00
  40   40   8      F    9   --   1.01891485E+02  9.58655885E+00  6.28981323E+00  7.60010902E+00
  41   41   9      F    9   --   9.87688130E+01  9.59025527E+00  8.88233681E+02  7.63356740E+00
  42   42   10     F    9   --   1.01630587E+02  9.66699828E+00  1.14621390E+01  7.69597774E+00
  43   43   22     V    23  --   3.91824680E+01  3.65043827E+01 -2.04874500E+00  1.03470737E+01
  44   44   23     V    23  --   4.39125511E+01  3.66958669E+01 -1.25587525E+01  1.05415415E+01
  45   45   24     V    23  --   3.91692523E+01  1.98875823E+01  6.49637408E-01  1.03500831E+01
  46   46   25     V    23  --   4.34962412E+01  2.02184008E+01 -1.63376018E-01  1.05496258E+01
  47   47   24     V    23  --   3.91692523E+01  1.98875823E+01  6.49637408E-01  1.03500831E+01
  48   48   25     V    23  --   4.34962412E+01  2.02184008E+01 -1.63376017E-01  1.05496258E+01
  49   49   26     Mn   25  --   5.12653539E+01  2.21172728E+01  7.67854893E-02  1.29358140E+01
  50   50   26     Mn   25  --   5.12653539E+01  2.21172728E+01  7.67854894E-02  1.29358140E+01
  51   51   27     Pd   46  --   9.55253536E+01  4.28219853E+01 -7.33545917E+00  1.65099325E+01
  52   52   27     Pd   46  --   9.55253536E+01  4.28219853E+01 -7.33545916E+00  1.65099325E+01
  53   53   28     Pd   46  --   9.42733342E+01  2.77726129E+02 -1.21069907E+02  1.65009284E+01
  54   54   29     Pd   46  --   8.67451764E+01  2.77554531E+02 -1.51832171E+03  1.63252689E+01
  55    --   --    ??   --  --   1.24380284E-01  2.83475281E-04 -4.71694508E-02  2.83083572E-04
  56    --   --    ??   --  --   1.24380284E-01  2.83475281E-04 -4.71694508E-02  2.83083572E-04
  57    --   --    ??   --  --   2.29816943E-01  4.02617634E-04 -6.90055146E+00  4.02785497E-04
  58    --   --    ??   --  --   2.29816943E-01  4.02617634E-04 -6.90055145E+00  4.02785497E-04
  59    --   --    ??   --  --   9.19516583E-01  2.68314385E-04  6.31028675E+00  2.69480347E-04
  60    --   --    ??   --  --   9.19516583E-01  2.68314385E-04  6.31028666E+00  2.69480347E-04
  61    --   --    ??   --  --   5.41160905E-01  1.65580145E-04  4.68492889E-01  1.66885612E-04
  62    --   --    ??   --  --   5.41160905E-01  1.65580145E-04  4.68492889E-01  1.66885612E-04
  63    --   --    ??   --  --   4.54278684E-01  1.52636489E-04  3.33840610E-01  1.52802587E-04
  64    --   --    ??   --  --   4.54278684E-01  1.52636489E-04  3.33840610E-01  1.52802587E-04
  65    --   --    ??   --  --   4.78898317E-01  1.44490570E-04  1.95943313E-01  1.43161867E-04
  66    --   --    ??   --  --   4.78898317E-01  1.44490570E-04  1.95943312E-01  1.43161867E-04
  67    --   --    ??   --  --   5.57262273E-01  1.54596326E-04 -2.31097525E-01  1.52792161E-04
  68    --   --    ??   --  --   5.57262273E-01  1.54596326E-04 -2.31097524E-01  1.52792161E-04
  69    --   --    ??   --  --   2.81208311E-01  9.03927125E-05  2.49230846E-01  9.09016104E-05
  70    --   --    ??   --  --   2.81208311E-01  9.03927125E-05  2.49230846E-01  9.09016104E-05
  71    --   --    ??   --  --   7.74439598E-01  1.86596011E-04 -2.43201076E+00  1.87005136E-04
  72    --   --    ??   --  --   7.74439597E-01  1.86596011E-04 -2.43201076E+00  1.87005136E-04
  73    --   --    ??   --  --   6.35230940E-01  1.61658785E-04  1.57586673E-01  1.59508578E-04
  74    --   --    ??   --  --   6.35230940E-01  1.61658785E-04  1.57586675E-01  1.59508578E-04
  75    --   --    ??   --  --   1.53327377E-01  3.66133380E-05  1.24244439E-01  3.68265937E-05
  76    --   --    ??   --  --   1.53327377E-01  3.66133380E-05  1.24244439E-01  3.68265937E-05
------------------------------------------------------------------------------------------------
  Sum                            5.05656836E+03  1.24193053E+03 -1.12530818E-11  4.73999999E+02
```

critic2 took 9.1 s, reading the grids included, with 16 threads (Intel(R) Xeon(R) Processor @ 2.80GHz).

Then they were found with those settings in the hybrid HSE06, with no U.

```
       N       E                     dE             d eps       ncg     rms          rms(c)
DAV:   1    -0.389157287253E+03   -0.38916E+03   -0.61175E+00  1936   0.225E+01    0.365E+00
DAV:   2    -0.389200597285E+03   -0.43310E-01   -0.74539E-01  2080   0.627E+00    0.213E+00
DAV:   3    -0.389196957735E+03    0.36395E-02   -0.95281E-02  2160   0.258E+00    0.185E+00
DAV:   4    -0.389191202132E+03    0.57556E-02   -0.22417E-02  1936   0.116E+00    0.135E+00
DAV:   5    -0.389190276286E+03    0.92585E-03   -0.58119E-03  1200   0.540E-01    0.101E+00
DAV:   6    -0.389189718306E+03    0.55798E-03   -0.22555E-03   816   0.473E-01    0.756E-01
DAV:   7    -0.389189596843E+03    0.12146E-03   -0.21432E-03   832   0.406E-01    0.564E-01
DAV:   8    -0.389189622113E+03   -0.25271E-04   -0.14824E-03   768   0.357E-01    0.420E-01
DAV:   9    -0.389189676657E+03   -0.54544E-04   -0.10808E-03   768   0.336E-01    0.316E-01
DAV:  10    -0.389189734002E+03   -0.57345E-04   -0.78007E-04   736   0.303E-01    0.239E-01
DAV:  11    -0.389189790293E+03   -0.56291E-04   -0.65999E-04   688   0.282E-01    0.181E-01
DAV:  12    -0.389189840808E+03   -0.50516E-04   -0.53979E-04   688   0.255E-01    0.139E-01
DAV:  13    -0.389189883329E+03   -0.42521E-04   -0.44420E-04   688   0.238E-01    0.106E-01
DAV:  14    -0.389189919368E+03   -0.36039E-04   -0.36491E-04   640   0.210E-01
   1 F= -.38918992E+03 E0= -.38918992E+03  d E =-.430072E-25  mag=    -6.0000
```

```
* Integrated atomic properties
# Integrable properties 1 to 4
# Id   cp   ncp   Name  Z   mult     Volume            Pop             Lap          electrons
  1    1    1      F    9   --   1.03013583E+02  9.49141851E+00 -1.33111308E+00  7.51126924E+00
  2    2    2      F    9   --   1.01414430E+02  9.46148493E+00 -8.73222643E+01  7.50920638E+00
  3    3    3      F    9   --   1.04822445E+02  9.77712185E+00  2.85540155E+00  7.58203056E+00
  4    4    4      F    9   --   1.08756843E+02  9.58765238E+00 -2.24676763E+00  7.58132418E+00
  5    5    5      F    9   --   1.07313692E+02  9.75812387E+00  3.49158985E+00  7.66542127E+00
  6    6    6      F    9   --   1.06129695E+02  9.54606590E+00  7.46005580E+01  7.57184934E+00
  7    7    7      F    9   --   1.00655125E+02  9.58195290E+00 -1.13200891E+01  7.60715351E+00
  8    8    8      F    9   --   1.01837745E+02  9.59032834E+00  8.85505994E+00  7.60392211E+00
  9    9    9      F    9   --   9.86133406E+01  9.59389093E+00  8.50570657E+02  7.63723486E+00
  10   10   10     F    9   --   1.01570260E+02  9.67196915E+00  1.10175166E+01  7.70104029E+00
  11   11   11     F    9   --   1.00064210E+02  9.57688165E+00 -8.22064521E+00  7.63316630E+00
  12   12   12     F    9   --   1.02277309E+02  9.56721085E+00 -6.50594552E+00  7.58369646E+00
  13   13   13     F    9   --   1.03285474E+02  9.63222717E+00  9.13392708E+00  7.67419605E+00
  14   14   14     F    9   --   9.97871893E+01  9.68784135E+00 -4.04016310E+00  7.69881519E+00
  15   15   15     F    9   --   9.82977922E+01  9.49222250E+00  1.07812177E+01  7.50566886E+00
  16   16   15     F    9   --   9.82977645E+01  9.49222351E+00  1.07817940E+01  7.50566692E+00
  17   17   16     F    9   --   1.06401570E+02  9.53376194E+00 -1.38955938E+02  7.58242561E+00
  18   18   16     F    9   --   1.06401636E+02  9.53376157E+00 -1.38955938E+02  7.58242651E+00
  19   19   17     F    9   --   1.06608485E+02  9.63923296E+00 -1.03185734E+01  7.66818667E+00
  20   20   17     F    9   --   1.06608464E+02  9.63923096E+00 -1.03186131E+01  7.66818660E+00
  21   21   18     F    9   --   1.02421453E+02  9.73829645E+00  6.44897455E+00  7.63554770E+00
  22   22   19     F    9   --   1.00840096E+02  9.58903805E+00  3.66588690E-02  7.60248742E+00
  23   23   20     F    9   --   1.02879341E+02  9.63698313E+00 -5.99278423E+00  7.66363910E+00
  24   24   21     F    9   --   1.04190636E+02  9.60711646E+00  1.01849004E+02  7.66091442E+00
  25   25   18     F    9   --   1.02421481E+02  9.73829740E+00  6.44889973E+00  7.63554835E+00
  26   26   19     F    9   --   1.00840142E+02  9.58903887E+00  3.66409548E-02  7.60248735E+00
  27   27   20     F    9   --   1.02879403E+02  9.63698310E+00 -5.99352790E+00  7.66363952E+00
  28   28   21     F    9   --   1.04190650E+02  9.60711540E+00  1.01846687E+02  7.66091454E+00
  29   29   2      F    9   --   1.01414511E+02  9.46148535E+00 -8.73207716E+01  7.50920702E+00
  30   30   1      F    9   --   1.03013503E+02  9.49141588E+00 -1.32706711E+00  7.51127074E+00
  31   31   4      F    9   --   1.08756868E+02  9.58765114E+00 -2.24674157E+00  7.58132386E+00
  32   32   3      F    9   --   1.04822494E+02  9.77712085E+00  2.85566648E+00  7.58203096E+00
  33   33   6      F    9   --   1.06129531E+02  9.54606158E+00  7.45993835E+01  7.57185043E+00
  34   34   5      F    9   --   1.07313733E+02  9.75812360E+00  3.49168917E+00  7.66542110E+00
  35   35   11     F    9   --   1.00064212E+02  9.57688252E+00 -8.22108865E+00  7.63316628E+00
  36   36   12     F    9   --   1.02277331E+02  9.56721133E+00 -6.50451566E+00  7.58369716E+00
  37   37   13     F    9   --   1.03285566E+02  9.63222701E+00  9.13387084E+00  7.67419604E+00
  38   38   14     F    9   --   9.97871892E+01  9.68784022E+00 -4.04033854E+00  7.69881450E+00
  39   39   7      F    9   --   1.00655227E+02  9.58195392E+00 -1.13186528E+01  7.60715453E+00
  40   40   8      F    9   --   1.01837823E+02  9.59032965E+00  8.85322711E+00  7.60392420E+00
  41   41   9      F    9   --   9.86133431E+01  9.59389155E+00  8.50575591E+02  7.63723378E+00
  42   42   10     F    9   --   1.01570267E+02  9.67196776E+00  1.10174021E+01  7.70103938E+00
  43   43   22     V    23  --   3.91837872E+01  3.64768515E+01 -1.88997971E+00  1.03181464E+01
  44   44   23     V    23  --   4.39165782E+01  3.66802354E+01 -1.26028050E+01  1.05246935E+01
  45   45   24     V    23  --   3.91755971E+01  1.98597086E+01  6.09570764E-01  1.03218949E+01
  46   46   25     V    23  --   4.35118620E+01  2.02039378E+01 -2.40194473E-01  1.05352563E+01
  47   47   24     V    23  --   3.91755947E+01  1.98597094E+01  6.09605373E-01  1.03218941E+01
  48   48   25     V    23  --   4.35119140E+01  2.02039425E+01 -2.40250756E-01  1.05352582E+01
  49   49   26     Mn   25  --   5.12567162E+01  2.21027561E+01  1.92352482E-02  1.29212899E+01
  50   50   26     Mn   25  --   5.12566670E+01  2.21027541E+01  1.92310611E-02  1.29212879E+01
  51   51   27     Pd   46  --   9.59023104E+01  4.28244213E+01 -6.78466161E+00  1.65121444E+01
  52   52   27     Pd   46  --   9.59024097E+01  4.28244193E+01 -6.78467713E+00  1.65121449E+01
  53   53   28     Pd   46  --   9.46838432E+01  2.77732741E+02 -1.17591780E+02  1.65039506E+01
  54   54   29     Pd   46  --   8.69130641E+01  2.77544303E+02 -1.45223376E+03  1.63099633E+01
  55    --   --    ??   --  --   1.20666843E-01  2.57697645E-04 -3.20391045E-02  2.58553226E-04
  56    --   --    ??   --  --   1.20664468E-01  2.57690334E-04 -3.20311485E-02  2.58547332E-04
  57    --   --    ??   --  --   2.17035207E-01  3.48725932E-04 -1.12055967E+01  3.50158177E-04
  58    --   --    ??   --  --   2.17032212E-01  3.48721420E-04 -1.12039314E+01  3.50154033E-04
  59    --   --    ??   --  --   9.30072040E-01  2.52174453E-04  6.44107258E+00  2.54224848E-04
  60    --   --    ??   --  --   9.30078515E-01  2.52171946E-04  6.44177894E+00  2.54224757E-04
  61    --   --    ??   --  --   5.51882690E-01  1.54566756E-04  4.73765790E-01  1.56286764E-04
  62    --   --    ??   --  --   5.51883201E-01  1.54565944E-04  4.73805886E-01  1.56285523E-04
  63    --   --    ??   --  --   4.60217072E-01  1.43178763E-04  3.00075040E-01  1.44913760E-04
  64    --   --    ??   --  --   4.60224405E-01  1.43180224E-04  3.00073330E-01  1.44916266E-04
  65    --   --    ??   --  --   4.78175207E-01  1.34677828E-04  3.46410310E-01  1.35125901E-04
  66    --   --    ??   --  --   4.78174710E-01  1.34673753E-04  3.46383104E-01  1.35122029E-04
  67    --   --    ??   --  --   2.95168987E-01  9.62259500E-05 -2.41656289E-01  9.62429941E-05
  68    --   --    ??   --  --   2.95169302E-01  9.62258391E-05 -2.41641287E-01  9.62429595E-05
  69    --   --    ??   --  --   2.80602372E-01  8.34910262E-05  2.53726644E-01  8.46246559E-05
  70    --   --    ??   --  --   2.80601124E-01  8.34904228E-05  2.53728167E-01  8.46244243E-05
  71    --   --    ??   --  --   7.76231550E-01  1.70915676E-04 -1.44223933E+00  1.72471609E-04
  72    --   --    ??   --  --   7.76230276E-01  1.70916668E-04 -1.44180321E+00  1.72470609E-04
  73    --   --    ??   --  --   6.43388980E-01  1.52446069E-04  1.46841538E-01  1.52774117E-04
  74    --   --    ??   --  --   6.43397974E-01  1.52446728E-04  1.46872010E-01  1.52774475E-04
  75    --   --    ??   --  --   1.54631392E-01  3.38185088E-05  1.23496091E-01  3.41762477E-05
  76    --   --    ??   --  --   1.54632585E-01  3.38178786E-05  1.23494364E-01  3.41760530E-05
------------------------------------------------------------------------------------------------
  Sum                            5.05656836E+03  1.24194107E+03  8.44773973E-11  4.73999999E+02
```

The error bar is the root of the sum of the squares of the two changes in each element's mean. It covers the settings and the choice between these two functionals, and not the choice of how to divide space.

| Element | First run (e) | Lighter settings (e) | HSE06 (e) | ± |
| --- | --- | --- | --- | --- |
| Mn | +2.078 | +2.064 | +2.079 | 0.020 |
| V | +2.561 | +2.552 | +2.574 | 0.024 |
| Pd | +1.528 | +1.539 | +1.540 | 0.010 |
| F | -0.610 | -0.609 | -0.613 | 0.004 |

Hirshfeld's rule divides space otherwise. It shares the density at each point among the atoms in proportion to their free, neutral densities, and usually gives smaller charges. Here it was applied to the smooth valence density of the first run.

```
* Integrated atomic properties
# Integrable properties 1 to 4
# Id   cp   ncp   Name  Z   mult     Volume            Pop             Lap          electrons
  1    1    1      F    9   --   7.94316204E+01  9.18830511E+00 -1.42968854E+00  7.16004751E+00
  2    2    2      F    9   --   7.84961998E+01  9.14529004E+00 -1.37258750E+00  7.15566038E+00
  3    3    3      F    9   --   7.90547519E+01  9.17230799E+00 -1.45544254E+00  7.19879400E+00
  4    4    4      F    9   --   8.12019416E+01  9.17594937E+00 -1.49516995E+00  7.20181202E+00
  5    5    5      F    9   --   7.47162812E+01  9.26261320E+00 -1.75404391E+00  7.22105760E+00
  6    6    6      F    9   --   8.08796362E+01  9.29820001E+00 -1.47579402E+00  7.25162342E+00
  7    7    7      F    9   --   7.28895227E+01  9.16097572E+00 -1.74315997E+00  7.19341904E+00
  8    8    8      F    9   --   7.42444063E+01  9.16712250E+00 -1.70106089E+00  7.19039981E+00
  9    9    9      F    9   --   7.12516216E+01  9.19697359E+00 -1.79562005E+00  7.21055396E+00
  10   10   10     F    9   --   6.75261363E+01  9.28792200E+00 -2.09435987E+00  7.18339075E+00
  11   11   11     F    9   --   6.85840323E+01  9.13835175E+00 -2.00305351E+00  7.15202758E+00
  12   12   12     F    9   --   7.51280759E+01  9.27578292E+00 -1.67964105E+00  7.18103500E+00
  13   13   13     F    9   --   7.32925883E+01  9.24884959E+00 -1.69973102E+00  7.24551464E+00
  14   14   14     F    9   --   6.63490563E+01  9.15584933E+00 -2.09737038E+00  7.17538510E+00
  15   15   15     F    9   --   7.59874049E+01  9.24663725E+00 -1.45507817E+00  7.15144489E+00
  16   16   15     F    9   --   7.59874049E+01  9.24663400E+00 -1.45506947E+00  7.15143970E+00
  17   17   16     F    9   --   7.93383664E+01  9.18003661E+00 -1.52454349E+00  7.19858546E+00
  18   18   16     F    9   --   7.93383664E+01  9.18010211E+00 -1.52450451E+00  7.19861631E+00
  19   19   17     F    9   --   7.46106228E+01  9.26906302E+00 -1.76049590E+00  7.22325773E+00
  20   20   17     F    9   --   7.46106228E+01  9.26907135E+00 -1.76047216E+00  7.22325711E+00
  21   21   18     F    9   --   7.01137532E+01  9.14843245E+00 -1.94456198E+00  7.15540161E+00
  22   22   19     F    9   --   7.32488485E+01  9.17702356E+00 -1.66725894E+00  7.18767786E+00
  23   23   20     F    9   --   7.29373088E+01  9.27373958E+00 -1.75119606E+00  7.23357231E+00
  24   24   21     F    9   --   7.29931910E+01  9.21734467E+00 -1.79506132E+00  7.23178917E+00
  25   25   18     F    9   --   7.01137532E+01  9.14843946E+00 -1.94456639E+00  7.15541139E+00
  26   26   19     F    9   --   7.32488485E+01  9.17701949E+00 -1.66725147E+00  7.18767166E+00
  27   27   20     F    9   --   7.29373088E+01  9.27370464E+00 -1.75122814E+00  7.23356787E+00
  28   28   21     F    9   --   7.29931910E+01  9.21731230E+00 -1.79508725E+00  7.23178553E+00
  29   29   2      F    9   --   7.84961998E+01  9.14526698E+00 -1.37257482E+00  7.15566037E+00
  30   30   1      F    9   --   7.94316204E+01  9.18828422E+00 -1.42968461E+00  7.16005194E+00
  31   31   4      F    9   --   8.12019416E+01  9.17600696E+00 -1.49514445E+00  7.20182268E+00
  32   32   3      F    9   --   7.90547519E+01  9.17232010E+00 -1.45545175E+00  7.19879661E+00
  33   33   6      F    9   --   8.08796362E+01  9.29819649E+00 -1.47579136E+00  7.25162292E+00
  34   34   5      F    9   --   7.47162812E+01  9.26259862E+00 -1.75406517E+00  7.22105940E+00
  35   35   11     F    9   --   6.85840323E+01  9.13835537E+00 -2.00305049E+00  7.15203009E+00
  36   36   12     F    9   --   7.51280759E+01  9.27578344E+00 -1.67963489E+00  7.18102928E+00
  37   37   13     F    9   --   7.32925883E+01  9.24884047E+00 -1.69973438E+00  7.24551487E+00
  38   38   14     F    9   --   6.63490563E+01  9.15585608E+00 -2.09735584E+00  7.17538389E+00
  39   39   7      F    9   --   7.28895227E+01  9.16097386E+00 -1.74315014E+00  7.19341359E+00
  40   40   8      F    9   --   7.42444063E+01  9.16712709E+00 -1.70105701E+00  7.19039976E+00
  41   41   9      F    9   --   7.12516216E+01  9.19696746E+00 -1.79560049E+00  7.21053022E+00
  42   42   10     F    9   --   6.75261363E+01  9.28796295E+00 -2.09434121E+00  7.18339685E+00
  43   43   22     V    23  --   1.74166053E+02  3.12901775E+01  7.65280200E+00  1.22943289E+01
  44   44   23     V    23  --   1.74462508E+02  3.14116491E+01  7.43850032E+00  1.24182976E+01
  45   45   24     V    23  --   1.74484779E+02  2.16855736E+01  8.00362098E+00  1.23062075E+01
  46   46   25     V    23  --   1.79407377E+02  2.22879608E+01  7.72272088E+00  1.24341643E+01
  47   47   24     V    23  --   1.74484779E+02  2.16855466E+01  8.00363010E+00  1.23062123E+01
  48   48   25     V    23  --   1.79407377E+02  2.22878763E+01  7.72285943E+00  1.24341173E+01
  49   49   26     Mn   25  --   1.58811242E+02  2.50258411E+01  6.28308918E+00  1.44655078E+01
  50   50   26     Mn   25  --   1.58811242E+02  2.50258286E+01  6.28309868E+00  1.44654996E+01
  51   51   27     Pd   46  --   1.40673403E+02  5.08270203E+01  2.72377084E+00  1.71792523E+01
  52   52   27     Pd   46  --   1.40673403E+02  5.08269973E+01  2.72377044E+00  1.71792426E+01
  53   53   28     Pd   46  --   1.41965040E+02  1.81131587E+02  3.19450879E+00  1.72042238E+01
  54   54   29     Pd   46  --   1.34670424E+02  1.81038051E+02  3.63736340E+00  1.71080341E+01
------------------------------------------------------------------------------------------------
  Sum                            5.05656836E+03  1.05129770E+03  3.47199203E-09  4.74000000E+02
```

critic2 took 29.6 s, reading the grids included, with 16 threads (AMD EPYC).

| Element | Valence | Mean N | Hirshfeld charge (e) | Bader charge (e) |
| --- | --- | --- | --- | --- |
| Mn | 15 | 14.466 | +0.534 | +2.078 |
| V | 13 | 12.366 | +0.634 | +2.561 |
| Pd | 18 | 17.168 | +0.832 | +1.528 |
| F | 7 | 7.195 | -0.195 | -0.610 |

The nominal charges are oxidation states that were assumed with the composition, and not calculated, so they need not be this structure's. Against them the mean Bader charges are Mn +2.08 for +2 (104%), V +2.56 for +5 (51%), Pd +1.53 for +2 (76%) and F -0.61 for -1 (61%).

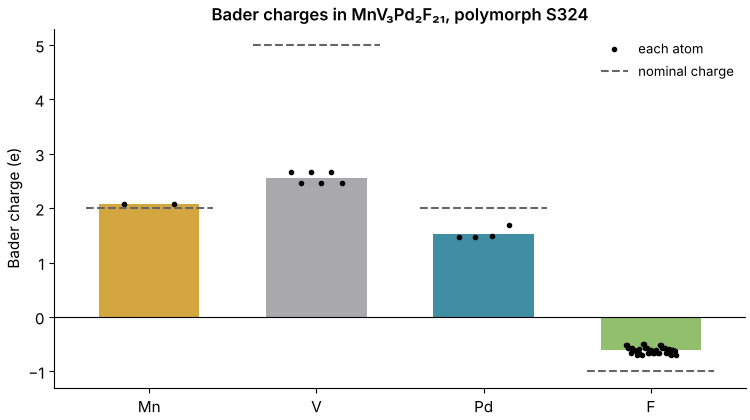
The Bader charge of each atom (dots) and each element's mean (bars), with the assumed nominal charges (dashed).

Neighbours are pairs with no third atom in the sphere that they span, and within 1.2 times either atom's nearest distance, with each distance scaled by the two covalent radii. A contact with under a fifth of the density of the densest one between the same elements is left out, as is one whose line dips twice. Along each pair's straight line the density of all electrons was interpolated, and its least value found. That lies close to the bond critical point of an unbent bond. It is low where closed shells touch, and higher where electrons are shared. Its place divides the distance into two radii.

| Pair | Distance (Å) | In the cell | Least density (e/Å³) | First radius (Å) | Second radius (Å) |
| --- | --- | --- | --- | --- | --- |
| V4–F4 | 1.732 | 2 | 1.157 | 0.88 | 0.85 |
| V1–F2 | 1.735 | 2 | 1.172 | 0.88 | 0.85 |
| V3–F15 | 1.735 | 2 | 1.172 | 0.88 | 0.85 |
| V2–F3 | 1.737 | 2 | 1.139 | 0.89 | 0.85 |
| V4–F16 | 1.737 | 2 | 1.141 | 0.89 | 0.85 |
| V3–F1 | 1.738 | 2 | 1.162 | 0.89 | 0.85 |
| V3–F12 | 1.784 | 2 | 1.003 | 0.91 | 0.87 |
| V1–F19 | 1.815 | 2 | 0.918 | 0.93 | 0.89 |
| V1–F18 | 1.818 | 2 | 0.912 | 0.93 | 0.89 |
| V3–F11 | 1.819 | 2 | 0.908 | 0.93 | 0.89 |
| V3–F7 | 1.823 | 2 | 0.897 | 0.93 | 0.89 |
| V4–F21 | 1.825 | 2 | 0.838 | 0.91 | 0.91 |
| V3–F8 | 1.832 | 2 | 0.880 | 0.93 | 0.90 |
| V4–F20 | 1.838 | 2 | 0.812 | 0.92 | 0.92 |
| V2–F13 | 1.876 | 2 | 0.735 | 0.94 | 0.94 |
| V4–F9 | 1.926 | 2 | 0.612 | 0.96 | 0.96 |
| V2–F14 | 1.935 | 2 | 0.592 | 0.97 | 0.97 |
| V4–F10 | 1.980 | 2 | 0.524 | 0.99 | 0.99 |
| Mn–F5 | 1.816 | 2 | 0.819 | 0.89 | 0.93 |
| Mn–F17 | 1.818 | 2 | 0.812 | 0.89 | 0.93 |
| Mn–F10 | 1.874 | 2 | 0.693 | 0.94 | 0.94 |
| Mn–F14 | 1.889 | 2 | 0.655 | 0.93 | 0.96 |
| Mn–F11 | 2.122 | 2 | 0.365 | 1.06 | 1.06 |
| Mn–F18 | 2.139 | 2 | 0.352 | 1.07 | 1.07 |
| Pd3–F6 | 1.937 | 2 | 0.792 | 1.01 | 0.93 |
| Pd3–F9 | 2.011 | 2 | 0.638 | 1.05 | 0.97 |
| Pd2–F6 | 2.108 | 2 | 0.493 | 1.10 | 1.01 |
| Pd1–F13 | 2.120 | 2 | 0.481 | 1.10 | 1.02 |
| Pd2–F21 | 2.127 | 2 | 0.464 | 1.11 | 1.02 |
| Pd1–F20 | 2.132 | 2 | 0.459 | 1.11 | 1.02 |
| Pd1–F5 | 2.143 | 2 | 0.443 | 1.11 | 1.03 |
| Pd1–F17 | 2.143 | 2 | 0.442 | 1.11 | 1.03 |
| Pd2–F7 | 2.156 | 2 | 0.423 | 1.12 | 1.03 |
| Pd1–F8 | 2.164 | 2 | 0.416 | 1.13 | 1.04 |
| Pd1–F19 | 2.186 | 2 | 0.389 | 1.14 | 1.05 |
| Pd3–F12 | 2.297 | 2 | 0.306 | 1.19 | 1.10 |

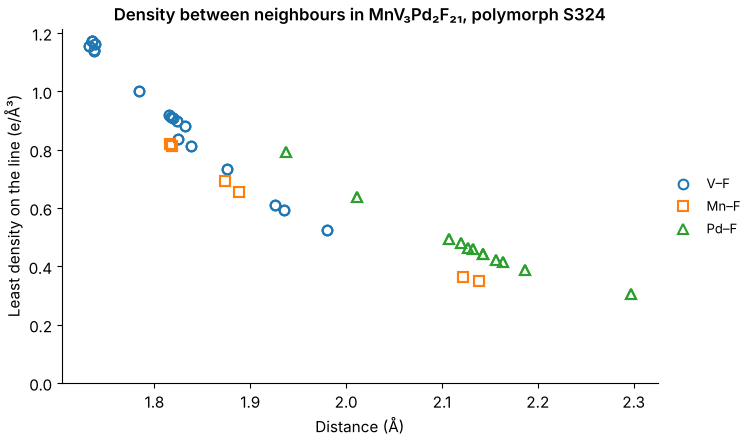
The least electron density on the straight line between each pair of neighbours, against their distance.

This is the density in e/Å³ along the densest contact of each pair of elements, against the share of the way from the first atom to the second.

| Share | V–F, 1.74 Å | Mn–F, 1.82 Å | Pd–F, 1.94 Å |
| --- | --- | --- | --- |
| 0.15 | 20.9 | 21.2 | 35.4 |
| 0.20 | 13.3 | 14.8 | 14.1 |
| 0.25 | 9.54 | 8.84 | 9.12 |
| 0.30 | 5.98 | 4.67 | 5.3 |
| 0.35 | 3.51 | 2.42 | 2.86 |
| 0.40 | 2.1 | 1.35 | 1.59 |
| 0.45 | 1.41 | 0.917 | 1.01 |
| 0.50 | 1.18 | 0.819 | 0.807 |
| 0.55 | 1.26 | 0.945 | 0.829 |
| 0.60 | 1.62 | 1.29 | 1.05 |
| 0.65 | 2.3 | 1.9 | 1.51 |
| 0.70 | 3.42 | 2.9 | 2.33 |
| 0.75 | 5.17 | 4.52 | 3.72 |
| 0.80 | 7.69 | 6.94 | 5.94 |
| 0.85 | 10.9 | 10.1 | 9.01 |

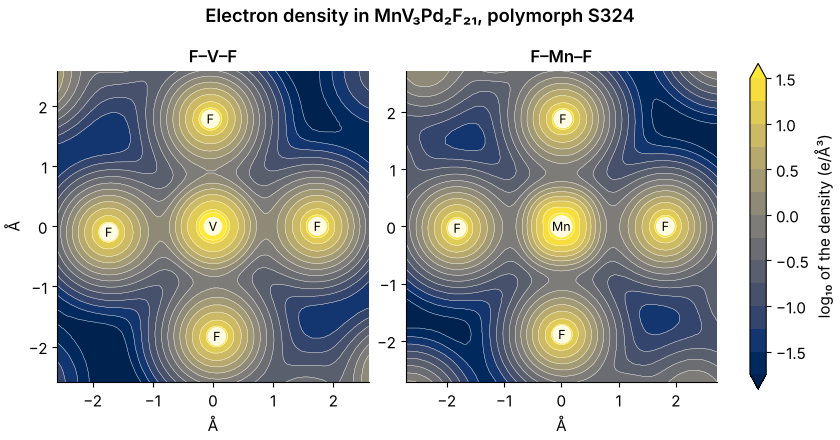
The density of all electrons in planes through F–V–F and F–Mn–F, with contours a quarter of a decade apart. Atoms within 0.35 Å of a plane are labelled.

The electron localisation function, ELF, is near 1 where electrons pair, 0.5 in a uniform gas, and near 0 between closed shells. It was found from the smooth valence orbitals, as the mean of the two spins', on a grid of 48×70×70 points, so it is only qualitative near a nucleus, and means nothing inside the cores. These are its values along the same lines.

| Share | V–F | Mn–F | Pd–F |
| --- | --- | --- | --- |
| 0.25 | 0.79 | 0.67 | 0.54 |
| 0.30 | 0.77 | 0.58 | 0.45 |
| 0.35 | 0.65 | 0.41 | 0.32 |
| 0.40 | 0.46 | 0.21 | 0.20 |
| 0.45 | 0.26 | 0.11 | 0.13 |
| 0.50 | 0.21 | 0.17 | 0.13 |
| 0.55 | 0.35 | 0.38 | 0.29 |
| 0.60 | 0.60 | 0.64 | 0.54 |
| 0.65 | 0.75 | 0.79 | 0.73 |
| 0.70 | 0.80 | 0.82 | 0.80 |
| 0.75 | 0.78 | 0.79 | 0.78 |

| Pair | Mean ELF where the density is least |
| --- | --- |
| V–F | 0.19 |
| Mn–F | 0.13 |
| Pd–F | 0.11 |

Its maxima above 0.6 that lie over 0.45 Å from every nucleus mark bonding pairs, lone pairs, or the closed outer shell of an anion or a cation. One this close to a heavy atom can lie inside its core. In a void with almost no density the function is unreliable. Those over 0.5 Å beyond the nearest atom's covalent radius aren't listed. This is the highest beside each site.

| Nearest site | ELF | Fractional position | Distance (Å) | Next nearest | Its distance (Å) |
| --- | --- | --- | --- | --- | --- |
| F6 | 0.87 | 0.208 0.471 0.129 | 0.59 | Pd3 | 2.08 |
| F9 | 0.86 | 0.562 0.486 0.800 | 0.57 | V4 | 2.21 |
| F5 | 0.86 | 0.833 0.114 0.800 | 0.53 | Mn | 2.09 |
| F21 | 0.86 | 0.896 0.557 0.186 | 0.57 | V4 | 2.11 |
| F17 | 0.86 | 0.479 0.771 0.471 | 0.54 | Mn | 2.05 |
| F7 | 0.86 | 0.125 0.729 0.800 | 0.53 | V3 | 2.12 |
| F20 | 0.86 | 0.083 0.229 0.843 | 0.57 | V4 | 2.12 |
| F10 | 0.86 | 0.542 0.186 0.857 | 0.53 | Mn | 2.14 |
| F14 | 0.86 | 0.771 0.114 0.500 | 0.52 | V2 | 2.11 |
| F8 | 0.86 | 0.125 0.943 0.886 | 0.58 | V3 | 2.06 |
| F19 | 0.86 | 0.208 0.386 0.457 | 0.52 | V1 | 2.07 |
| F13 | 0.86 | 0.271 0.114 0.471 | 0.58 | V2 | 2.21 |
| F12 | 0.86 | 0.438 0.257 0.229 | 0.57 | V3 | 2.06 |
| F18 | 0.86 | 0.167 0.614 0.543 | 0.56 | V1 | 2.07 |
| F11 | 0.86 | 0.542 0.943 0.857 | 0.55 | V3 | 2.14 |
| F16 | 0.85 | 0.479 0.543 0.400 | 0.55 | V4 | 2.21 |
| F4 | 0.85 | 0.271 0.186 0.071 | 0.54 | V4 | 2.25 |
| F15 | 0.85 | 0.375 0.929 0.600 | 0.53 | V3 | 2.17 |
| F1 | 0.85 | 0.833 0.257 0.943 | 0.55 | V3 | 2.14 |
| F3 | 0.85 | 0.083 0.143 0.257 | 0.53 | V2 | 2.27 |
| F2 | 0.85 | 0.125 0.586 0.257 | 0.55 | V1 | 2.26 |
| V4 | 0.83 | 0.333 0.371 0.843 | 0.50 | F21 | 1.53 |
| V2 | 0.83 | 0.000 0.043 0.500 | 0.47 | F13 | 1.59 |
| V3 | 0.80 | 0.292 0.800 0.829 | 0.49 | F7 | 1.34 |
| Pd3 | 0.75 | 0.458 0.471 0.057 | 0.53 | F6 | 1.68 |
| Mn | 0.74 | 0.604 0.171 0.686 | 0.47 | F17 | 1.55 |
| Pd1 | 0.73 | 0.875 0.814 0.371 | 0.55 | F5 | 1.87 |
| Pd2 | 0.73 | 0.083 0.514 0.971 | 0.57 | F6 | 1.80 |

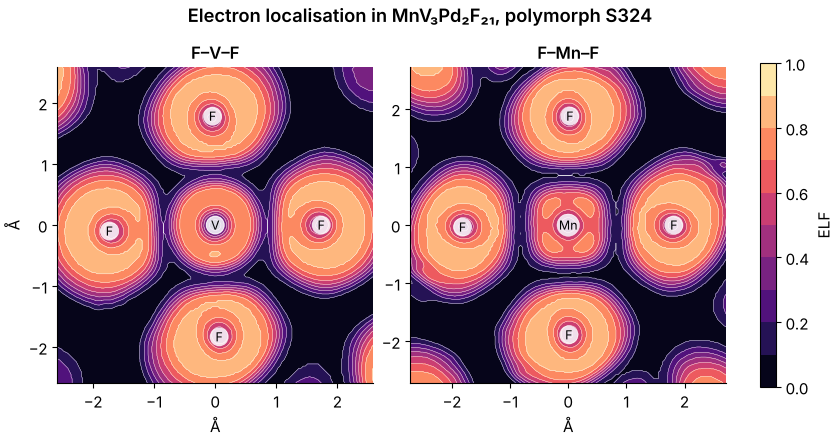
The electron localisation function of the valence electrons in planes through F–V–F and F–Mn–F. Atoms within 0.35 Å of a plane are labelled, and values inside their cores mean nothing. Any specks or ragged edges where the density is low are numerical noise.

VASP averages an electron's electrostatic energy in the smooth density over a small sphere round each nucleus. Between atoms of one element, a lower energy tends to bind the core electrons more tightly. It isn't a core level, which also feels exchange and correlation, and the true shape of the atom's own shells inside its sphere. So calculated core levels can split by more or less. These are VASP's values in eV, with the atoms in order of atomic number.

```
 average (electrostatic) potential at core
       1-122.0046       2-121.9236       3-121.1131       4-121.0934       5-121.3723
       6-121.6762       7-122.3151       8-122.1250       9-121.8301      10-121.4747
      11-122.2753      12-122.5549      13-121.0175      14-121.7643      15-122.0105
      16-122.0106      17-121.0026      18-121.0017      19-121.3579      20-121.3575
      21-122.1897      22-122.2099      23-121.1757      24-121.4474      25-122.1896
      26-122.2099      27-121.1764      28-121.4481      29-121.9234      30-122.0042
      31-121.0928      32-121.1132      33-121.6761      34-121.3727      35-122.2753
      36-122.5551      37-121.0175      38-121.7641      39-122.3152      40-122.1252
      41-121.8297      42-121.4742      43-110.5441      44-107.8201      45-110.6204
      46-107.6814      47-110.6202      48-107.6804      49 -99.8277      50 -99.8279
      51-102.3909      52-102.3910      53-102.6206      54-104.4024
```

| Site | Energy at the core (eV) | Below the element's mean (eV) | Madelung potential of the Bader charges (V) | Of the nominal charges (V) |
| --- | --- | --- | --- | --- |
| Mn | -99.828 | 0.00 | -20.22 | -24.06 |
| V1 | -110.544 | +1.38 | -25.17 | -46.48 |
| V2 | -107.820 | -1.34 | -24.18 | -44.65 |
| V3 | -110.620 | +1.46 | -24.97 | -46.20 |
| V4 | -107.681 | -1.48 | -24.21 | -44.94 |
| Pd1 | -102.391 | -0.56 | -14.16 | -20.28 |
| Pd2 | -102.621 | -0.33 | -13.86 | -19.99 |
| Pd3 | -104.402 | +1.45 | -15.55 | -21.33 |
| F1 | -122.004 | +0.29 | +7.64 | +15.16 |
| F2 | -121.923 | +0.21 | +7.51 | +14.92 |
| F3 | -121.113 | -0.60 | +7.37 | +15.75 |
| F4 | -121.093 | -0.62 | +7.31 | +15.65 |
| F5 | -121.373 | -0.34 | +8.87 | +9.62 |
| F6 | -121.676 | -0.03 | +7.38 | +9.90 |
| F7 | -122.315 | +0.60 | +9.62 | +16.63 |
| F8 | -122.125 | +0.41 | +9.20 | +16.12 |
| F9 | -121.830 | +0.12 | +9.26 | +15.48 |
| F10 | -121.474 | -0.24 | +10.34 | +14.48 |
| F11 | -122.275 | +0.56 | +10.42 | +15.63 |
| F12 | -122.555 | +0.84 | +9.63 | +16.39 |
| F13 | -121.017 | -0.69 | +9.11 | +16.08 |
| F14 | -121.764 | +0.05 | +10.73 | +15.54 |
| F15 | -122.011 | +0.30 | +7.57 | +15.11 |
| F16 | -121.002 | -0.71 | +7.27 | +15.45 |
| F17 | -121.358 | -0.35 | +8.92 | +9.68 |
| F18 | -122.190 | +0.48 | +10.33 | +15.66 |
| F19 | -122.210 | +0.50 | +9.35 | +16.23 |
| F20 | -121.176 | -0.54 | +9.08 | +16.50 |
| F21 | -121.448 | -0.26 | +9.54 | +17.21 |

The Madelung potentials are Ewald sums over point charges at the other nuclei. A higher one binds electrons more tightly, but it leaves out the atom's own charge and the shapes of its neighbours, so it need not follow small shifts. Their energy, E = ½ Σ qV, is -7.23 eV per atom with the Bader charges and -20.86 with the nominal ones.

## Elastic constants of MnV3Pd2F21, polymorph S324

The elastic tensor says how hard the crystal is to deform in each way, and so whether it is mechanically stable, how stiff a polycrystal or a film of it would be, and how fast sound travels in it. It is found here by straining the cell a little, relaxing the atoms and reading the stress.

### The set-up

The calculations are in VASP, with the projector augmented-wave method, plane waves up to 600 eV and r²SCAN+rVV10 with a Hubbard U of 2.5 eV on Mn's d shell (fitted to half of HSE06's gap), 2.5 eV on Pd's d shell (fitted to half of HSE06's gap) and 2.5 eV on V's d shell (fitted to half of HSE06's gap). The cell has 54 atoms, and its k-mesh is 3×2×2, centred on Γ. There is no spin–orbit coupling. Every distorted cell keeps that mesh and the same Fourier grids, of which the finer is 150×240×240, so that the errors of the grids cancel between cells. VASP calculates one fixed geometry at a time, which is called a point, and a quasi-Newton optimiser outside it moves the atoms between points, with a first guess at the curvatures that it corrects as it goes. The U comes from a separate calculation on this compound, and is held fixed as the cell is strained. No error bar here covers its uncertainty. The spins are in the lowest collinear order that was found for this structure. The cell's moment is 6.00 μB, and the moments within the atoms' spheres are -0.04, 0.76, 0.00, 0.77, 0.00, 0.77 μB on V, -3.31, -3.31 μB on Mn and -1.36, -1.36, 1.35, 0.72 μB on Pd.

The U and these settings move the minimum a little, so the cell was relaxed again, from where an earlier relaxation had ended, and then the atoms alone. The points' volumes were 749.31, 764.09, 750.85, 759.43, 760.91, 755.07, 757.35, 757.74, 757.46, 757.46, 757.46, 757.46, 757.46, 757.46, 757.46, 757.46, 757.46, 757.46, 757.46, 757.46, 757.46, 757.46, 757.46, 757.46, 757.46, 757.46, 757.46 and 757.46 Å³. The second is a deliberate change, which tests the stress against the energy. A soft crystal's stress depends strongly on where its atoms sit, so the limit on forces is 3 meV/Å, or 6 after eight points. A relaxation that never meets its limits ends by calculating its best geometry again. VASP's input for the last of these points was:

```
ENCUT = 600
PREC = Normal
LASPH = True
GGA_COMPAT = False
LMAXMIX = 6
LREAL = False
ISIF = 2
ALGO = Normal
EDIFF = 2.7e-06
NELM = 100
NELMIN = 14
NBANDS = 289
ISMEAR = 0
SIGMA = 0.03
NGXF = 150
NGYF = 240
NGZF = 240
NGX = 48
NGY = 72
NGZ = 72
AMIX = 0.2
AMIX_MAG = 0.6
BMIX_MAG = 0.3
AMIN = 0.03
ISPIN = 2
MAGMOM = 0.0 0.0 0.0 0.0 0.0 0.0 0.0 0.0 0.0 0.0 0.0 0.0 0.0 0.0 0.0 0.0 0.0 0.0 0.0 0.0 0.0 0.0 0.0 0.0 0.0 0.0 0.0 0.0 0.0 0.0 0.0 0.0 0.0 0.0 0.0 0.0 0.0 0.0 0.0 0.0 0.0 0.0 0.0 0.84 0.0 0.704 0.0 0.704 -3.647 -3.647 -1.492 -1.492 1.467 0.512
LDAU = True
LDAUTYPE = 2
LDAUL = -1 2 2 2
LDAUU = 0.0 2.5 2.5 2.5
LDAUJ = 0 0 0 0
METAGGA = R2SCAN
LUSE_VDW = True
IVDW_NL = 2
BPARAM = 11.95
CPARAM = 0.0093
```

The run was last resumed at point 19, which starts the electrons afresh. There they settled in these cycles, whose columns are the step, the energy in eV, its change, the change of the band energy, the number of evaluations, and the residuals of the orbitals and of the density:

```
DAV:   1     0.137902082143E+05    0.13790E+05   -0.23265E+05 10695   0.215E+03
DAV:   2     0.253782141577E+04   -0.11252E+05   -0.10751E+05 12570   0.120E+03
DAV:   3    -0.167418917046E+03   -0.27052E+04   -0.25223E+04 17880   0.625E+02
DAV:   4    -0.672338738414E+03   -0.50492E+03   -0.46703E+03 19200   0.355E+02
DAV:   5    -0.745472268852E+03   -0.73134E+02   -0.69272E+02 19200   0.115E+02
DAV:   6    -0.759360160307E+03   -0.13888E+02   -0.13142E+02 19200   0.502E+01    0.807E+01
DAV:   7    -0.469387669863E+03    0.28997E+03   -0.15060E+02 16545   0.956E+01    0.531E+01
DAV:   8    -0.449005322138E+03    0.20382E+02   -0.78562E+01 18120   0.523E+01    0.388E+01
DAV:   9    -0.448513573998E+03    0.49175E+00   -0.30389E+01 18660   0.361E+01    0.346E+01
DAV:  10    -0.449739541637E+03   -0.12260E+01   -0.56192E+00 18690   0.148E+01    0.326E+01
DAV:  11    -0.450829798052E+03   -0.10903E+01   -0.17105E+00 18135   0.110E+01    0.231E+01
DAV:  12    -0.450854534651E+03   -0.24737E-01   -0.36451E+00 18150   0.163E+01    0.687E+00
DAV:  13    -0.451383354898E+03   -0.52882E+00   -0.14461E+00 17970   0.150E+01    0.422E+00
DAV:  14    -0.451394868564E+03   -0.11514E-01   -0.17975E-01 18720   0.423E+00    0.171E+00
DAV:  15    -0.451379617372E+03    0.15251E-01   -0.59512E-02 17910   0.230E+00    0.136E+00
DAV:  16    -0.451381804458E+03   -0.21871E-02   -0.38055E-02 18375   0.152E+00    0.576E-01
DAV:  17    -0.451380685338E+03    0.11191E-02   -0.59795E-03 18420   0.510E-01    0.441E-01
DAV:  18    -0.451380428919E+03    0.25642E-03   -0.17318E-03 17775   0.277E-01    0.348E-01
DAV:  19    -0.451380657390E+03   -0.22847E-03   -0.14352E-03 18390   0.386E-01    0.151E-01
DAV:  20    -0.451380773152E+03   -0.11576E-03   -0.94492E-04 18840   0.202E-01    0.113E-01
DAV:  21    -0.451380803408E+03   -0.30256E-04   -0.15638E-04 17385   0.793E-02    0.883E-02
DAV:  22    -0.451380840267E+03   -0.36859E-04   -0.52244E-05 18165   0.848E-02    0.529E-02
DAV:  23    -0.451380895048E+03   -0.54782E-04   -0.70199E-05 16785   0.914E-02    0.337E-02
DAV:  24    -0.451380912625E+03   -0.17577E-04   -0.59730E-05 17925   0.432E-02    0.273E-02
DAV:  25    -0.451380925478E+03   -0.12853E-04   -0.68010E-06  9120   0.387E-02    0.186E-02
DAV:  26    -0.451380940194E+03   -0.14716E-04   -0.25168E-05 13350   0.429E-02    0.136E-02
DAV:  27    -0.451380942965E+03   -0.27713E-05   -0.10550E-05  8610   0.272E-02    0.981E-03
DAV:  28    -0.451380942990E+03   -0.25153E-07   -0.29595E-06  6975   0.204E-02
```

For each point the next listing has VASP's last cycle, its energy in eV and its stress, and then the largest force. The stress is in kbar, in the order xx, yy, zz, xy, yz, zx, and is positive in compression. Below, stresses are multiplied by −0.1, to be in GPa and positive in tension, and are put in the order xx, yy, zz, yz, xz, xy.

```
point 1
DAV:  28    -0.451135765784E+03   -0.16887E-05   -0.87643E-06  8610   0.240E-02
   1 F= -.45113577E+03 E0= -.45113577E+03  d E =-.290907E-39  mag=    -5.9999
  in kB       7.71028     3.18867     3.42111    -0.02650    -2.22924     0.28892
  largest force 1060.7 meV/Å
point 2
DAV:  19    -0.451114122772E+03   -0.23909E-05   -0.12397E-06  6240   0.112E-02
   1 F= -.45111412E+03 E0= -.45111412E+03  d E =-.497964E-23  mag=    -6.0000
  in kB       2.74736    -1.03738    -0.40405    -0.02850    -1.98464     0.39774
  largest force 1066.9 meV/Å
point 3
DAV:  18    -0.451271189928E+03   -0.90380E-06   -0.96128E-06  9345   0.220E-02
   1 F= -.45127119E+03 E0= -.45127119E+03  d E =-.177807E-33  mag=    -6.0000
  in kB       0.98870     1.83623     1.18182    -0.18483    -4.14887     1.15604
  largest force 590.3 meV/Å
point 4
DAV:  19    -0.451286059996E+03   -0.53288E-06   -0.48513E-06  7665   0.188E-02
   1 F= -.45128606E+03 E0= -.45128606E+03  d E =-.103489E-25  mag=    -6.0000
  in kB     -12.38963   -12.20245   -14.51717     0.39740     3.00428    -0.90061
  largest force 550.9 meV/Å
point 5
DAV:  18    -0.451368088554E+03   -0.17013E-05   -0.63589E-06  9120   0.191E-02
   1 F= -.45136809E+03 E0= -.45136809E+03  d E =-.972402E-12  mag=    -6.0000
  in kB      -9.15501    -9.00494    -7.71854     0.28235    -0.17220     0.36034
  largest force 105.2 meV/Å
point 6
DAV:  16    -0.451368321535E+03   -0.12185E-05   -0.42838E-06  7350   0.199E-02
   1 F= -.45136832E+03 E0= -.45136832E+03  d E =-.491273E-71  mag=    -6.0000
  in kB      -5.91524    -5.92969    -6.49197    -0.64953    -0.98135    -0.53435
  largest force 127.0 meV/Å
point 7
DAV:  15    -0.451379811637E+03   -0.26812E-05   -0.53565E-06  8025   0.202E-02
   1 F= -.45137981E+03 E0= -.45137981E+03  d E =-.344704E-82  mag=    -6.0000
  in kB      -7.54999    -7.81581    -7.76196     0.03281    -0.48859     0.09150
  largest force 36.5 meV/Å
point 8
DAV:  11    -0.451379751752E+03   -0.24813E-05   -0.57326E-06  8400   0.228E-02
   1 F= -.45137975E+03 E0= -.45137975E+03  d E =-.105145E-10  mag=    -6.0000
  in kB      -7.81570    -7.67395    -7.60525     0.02755     0.32568     0.00580
  largest force 30.6 meV/Å
point 9
DAV:  11    -0.451380831870E+03   -0.48846E-06   -0.51988E-06  7710   0.231E-02
   1 F= -.45138083E+03 E0= -.45138083E+03  d E =-.168068E-11  mag=    -6.0000
  in kB      -7.95924    -7.95661    -7.95825    -0.02996    -0.11723    -0.06802
  largest force 10.2 meV/Å
point 10
DAV:   5    -0.451380836377E+03   -0.30888E-06   -0.11095E-06  5970   0.118E-02
   1 F= -.45138084E+03 E0= -.45138084E+03  d E =-.171270E-11  mag=    -6.0000
  in kB      -7.90705    -7.90972    -7.91369    -0.03199    -0.11573    -0.06185
  largest force 7.6 meV/Å
point 11
DAV:   8    -0.451380741866E+03    0.12961E-05   -0.21133E-05 13650   0.310E-02
   1 F= -.45138074E+03 E0= -.45138074E+03  d E =-.504274E-11  mag=    -6.0000
  in kB      -7.73793    -7.51865    -7.58835    -0.04426    -0.11172    -0.00621
  largest force 18.7 meV/Å
point 12
DAV:  28    -0.451380739145E+03    0.14952E-06   -0.22769E-06  6570   0.190E-02
   1 F= -.45138074E+03 E0= -.45138074E+03  d E =-.246493E-20  mag=    -6.0001
  in kB      -7.75410    -7.55332    -7.55742    -0.03101    -0.07089    -0.01665
  largest force 18.6 meV/Å
point 13
DAV:  13    -0.451379391199E+03   -0.34315E-06   -0.23436E-05 13080   0.341E-02
   1 F= -.45137939E+03 E0= -.45137939E+03  d E =-.190833E-16  mag=    -6.0000
  in kB      -7.60741    -8.24071    -8.33318     0.03653     0.60416    -0.07336
  largest force 64.5 meV/Å
point 14
DAV:  12    -0.451380926239E+03   -0.36188E-06   -0.15531E-06  6345   0.123E-02
   1 F= -.45138093E+03 E0= -.45138093E+03  d E =-.164438E-14  mag=    -6.0000
  in kB      -7.73410    -7.66482    -7.73211    -0.02207    -0.10025    -0.03121
  largest force 9.9 meV/Å
point 15
DAV:   8    -0.451380781910E+03    0.16812E-05   -0.11319E-05 10755   0.273E-02
   1 F= -.45138078E+03 E0= -.45138078E+03  d E =-.319039E-14  mag=    -6.0000
  in kB      -7.75971    -7.95401    -7.86716     0.00799     0.17297    -0.01454
  largest force 15.9 meV/Å
point 16
DAV:  14    -0.451380790500E+03   -0.62661E-07   -0.62567E-07  5520   0.874E-03
   1 F= -.45138079E+03 E0= -.45138079E+03  d E =-.123088E-13  mag=    -6.0000
  in kB      -7.86625    -8.02351    -7.94010     0.00888     0.13866    -0.01180
  largest force 9.1 meV/Å
point 17
DAV:  14    -0.451380812944E+03   -0.86991E-07   -0.11285E-06  5895   0.105E-02
   1 F= -.45138081E+03 E0= -.45138081E+03  d E =-.689356E-13  mag=    -6.0000
  in kB      -7.82651    -7.62253    -7.71739    -0.00165    -0.11511    -0.03271
  largest force 22.3 meV/Å
point 18
DAV:  14    -0.451380944925E+03   -0.10070E-06   -0.64465E-07  5520   0.914E-03
   1 F= -.45138094E+03 E0= -.45138094E+03  d E =-.101142E-12  mag=    -6.0000
  in kB      -7.80969    -7.82820    -7.84050    -0.00049    -0.05174    -0.02830
  largest force 6.0 meV/Å
point 19
DAV:  28    -0.451380942990E+03   -0.25153E-07   -0.29595E-06  6975   0.204E-02
   1 F= -.45138094E+03 E0= -.45138094E+03  d E =-.435363E-22  mag=    -6.0001
  in kB      -7.77376    -7.79134    -7.78162     0.00400    -0.03795    -0.03312
  largest force 4.7 meV/Å
point 20
DAV:   8    -0.451380866194E+03    0.10491E-05   -0.20114E-06  6555   0.169E-02
   1 F= -.45138087E+03 E0= -.45138087E+03  d E =-.174382E-18  mag=    -6.0000
  in kB      -7.77152    -7.59226    -7.63223     0.00000    -0.12663    -0.00700
  largest force 17.0 meV/Å
point 21
DAV:   8    -0.451380938859E+03    0.12174E-05   -0.48651E-06  7890   0.175E-02
   1 F= -.45138094E+03 E0= -.45138094E+03  d E =-.932978E-17  mag=    -6.0000
  in kB      -7.75836    -7.75379    -7.75504     0.00980     0.05037    -0.02232
  largest force 12.0 meV/Å
point 22
DAV:   9    -0.451380895524E+03    0.98410E-06   -0.91575E-06 10290   0.187E-02
   1 F= -.45138090E+03 E0= -.45138090E+03  d E =-.223668E-15  mag=    -6.0000
  in kB      -7.78828    -7.82773    -7.87914    -0.02938    -0.12073    -0.03963
  largest force 16.9 meV/Å
point 23
DAV:  14    -0.451380944691E+03   -0.86831E-07   -0.62744E-07  5610   0.734E-03
   1 F= -.45138094E+03 E0= -.45138094E+03  d E =-.224642E-14  mag=    -6.0000
  in kB      -7.81382    -7.71344    -7.77881    -0.01322    -0.13509     0.00010
  largest force 4.7 meV/Å
point 24
DAV:  14    -0.451380912054E+03   -0.14784E-06   -0.71652E-07  5580   0.876E-03
   1 F= -.45138091E+03 E0= -.45138091E+03  d E =-.117471E-13  mag=    -6.0000
  in kB      -7.78041    -7.83874    -7.76999    -0.00112     0.03210    -0.07626
  largest force 8.8 meV/Å
point 25
DAV:  14    -0.451380946550E+03   -0.80981E-07   -0.56867E-07  5520   0.809E-03
   1 F= -.45138095E+03 E0= -.45138095E+03  d E =-.357764E-13  mag=    -6.0000
  in kB      -7.80897    -7.78445    -7.80958    -0.00808    -0.08827    -0.01600
  largest force 3.4 meV/Å
point 26
DAV:  14    -0.451380928291E+03   -0.66764E-07   -0.48552E-07  5520   0.730E-03
   1 F= -.45138093E+03 E0= -.45138093E+03  d E =-.835207E-13  mag=    -6.0000
  in kB      -7.80813    -7.76081    -7.82188    -0.01628    -0.04232    -0.03888
  largest force 7.7 meV/Å
point 27
DAV:  14    -0.451380954206E+03   -0.82240E-07   -0.45043E-07  5520   0.682E-03
   1 F= -.45138095E+03 E0= -.45138095E+03  d E =-.136182E-12  mag=    -6.0000
  in kB      -7.79360    -7.73854    -7.76856    -0.01198    -0.06122    -0.03655
  largest force 5.2 meV/Å
point 28
DAV:  14    -0.451380954342E+03   -0.21682E-08   -0.40518E-08  5520   0.197E-03
   1 F= -.45138095E+03 E0= -.45138095E+03  d E =-.203695E-12  mag=    -6.0000
  in kB      -7.79610    -7.73920    -7.77266    -0.01235    -0.06023    -0.03420
  largest force 2.4 meV/Å
```

The last point's cell, and its atoms' positions in Å and forces in eV/Å, follow. The atoms are in the order 42 F, 6 V, 2 Mn and 4 Pd.

```
  volume of cell :      757.46
      direct lattice vectors                 reciprocal lattice vectors
     7.439911200  0.012901700 -0.004470400     0.134378559 -0.000483768 -0.054065811
     0.021205600 11.080913600 -0.046443700    -0.000187163  0.090029097 -0.051660803
     3.705856700  5.266020700  9.163649600     0.000064607  0.000456054  0.108838621

 POSITION                                       TOTAL-FORCE (eV/Angst)
 -----------------------------------------------------------------------------------
      9.23442      7.88120      8.95866         0.000341      0.000885     -0.000272
      9.34156      8.33235      6.28456        -0.000192     -0.000584      0.000659
      9.52102     13.55284      6.25641        -0.000488      0.001085      0.000294
      9.07702     13.73482      8.94715        -0.000072     -0.000843      0.000665
      9.15695      5.38458      6.80068        -0.000039     -0.000585     -0.000465
      9.19365     10.86114      8.33394         0.001226     -0.000231      0.000385
      4.26480     12.37734      7.72801        -0.000283     -0.000085     -0.000017
      4.31951     14.93970      7.54118        -0.000956      0.001127     -0.000211
      4.18268      6.87706      1.36716        -0.000228     -0.000426     -0.000026
      4.21178      9.73912      1.68827        -0.000642     -0.001200      0.000496
      6.87383     14.87672      7.42753         0.000050     -0.001049     -0.000089
      6.81746     12.31092      7.63344        -0.001348      0.000366     -0.000159
      3.23136      3.92659      4.55680        -0.000121     -0.000055     -0.000993
      3.18726     12.30525      4.25061         0.000959      0.001554     -0.000553
      5.48367     13.49281      5.85507        -0.000214     -0.000078      0.000665
      5.68330      2.86703      3.25766         0.000214      0.000078     -0.000665
      5.39736      8.11946      3.23370         0.000426      0.000576      0.000512
      5.76962      8.24038      5.87904        -0.000426     -0.000576     -0.000512
      5.38661     11.01934      3.70056         0.000126     -0.000439      0.000524
      5.78037      5.34049      5.41218        -0.000126      0.000439     -0.000524
      8.05811      6.87151      4.69946         0.000082     -0.000012     -0.000391
      7.99662      9.43997      4.47607        -0.001140     -0.001046      0.001109
      4.24743      6.79094      7.52442         0.000157      0.000205      0.000300
      4.29470      9.39578      7.67412        -0.000508      0.001704      0.001368
      3.10886      9.48833      4.41327        -0.000082      0.000012      0.000391
      3.17035      6.91987      4.63666         0.001140      0.001046     -0.001109
      6.91954      9.56890      1.58832        -0.000157     -0.000205     -0.000300
      6.87228      6.96405      1.43862         0.000508     -0.001704     -0.001368
      1.82541      8.02749      2.82817         0.000192      0.000584     -0.000659
      1.93256      8.47863      0.15407        -0.000341     -0.000885      0.000272
      2.08995      2.62502      0.16558         0.000072      0.000843     -0.000665
      1.64595      2.80700      2.85632         0.000488     -0.001085     -0.000294
      1.97332      5.49870      0.77880        -0.001226      0.000231     -0.000385
      2.01002     10.97526      2.31206         0.000039      0.000585      0.000465
      4.29314      1.48311      1.68521        -0.000050      0.001049      0.000089
      4.34951      4.04892      1.47929         0.001348     -0.000366      0.000159
      7.93562     12.43324      4.55593         0.000121      0.000055      0.000993
      7.97971      4.05458      4.86212        -0.000959     -0.001554      0.000553
      6.90218      3.98249      1.38472         0.000283      0.000085      0.000017
      6.84746      1.42014      1.57156         0.000956     -0.001127      0.000211
      6.98429      9.48278      7.74557         0.000228      0.000426      0.000026
      6.95519      6.62071      7.42447         0.000642      0.001200     -0.000496
      1.86353      8.17347      4.55860         0.000000     -0.000000     -0.000000
      1.85293      2.63301      4.58182         0.000000     -0.000000      0.000000
      5.59942      2.73091      1.52804        -0.000385      0.000958      0.000015
      5.57213      8.28996      1.50621        -0.000970      0.000875     -0.000207
      5.56755     13.62893      7.58469         0.000385     -0.000958     -0.000015
      5.59485      8.06987      7.60653         0.000970     -0.000875      0.000207
      7.46208      5.36665      6.12396         0.000682      0.001878     -0.001252
      3.70489     10.99319      2.98878        -0.000682     -0.001878      0.001252
      3.73146      5.33740      6.05917         0.001242     -0.000147      0.000324
      7.43551     11.02243      3.05356        -0.001242      0.000147     -0.000324
      0.01060      5.54046     -0.02322         0.000000     -0.000000     -0.000000
      3.73056      5.54691     -0.02546         0.000000     -0.000000     -0.000000
 -----------------------------------------------------------------------------------
    total drift:                                0.000000      0.000000      0.000000
```

This is the unstrained structure of polymorph S324. Reduced by its symmetry, with the conventional cell in Å and degrees and one atom of each site, it is:

```
P-1; a 7.440, b 11.081, c 11.200, α 62.1, β 70.7, γ 89.8
Mn 2i 0.669 0.165 0.669
V 1g 0.000 0.500 0.500
V 1b 0.000 0.000 0.500
V 2i 0.669 0.166 0.168
V 2i 0.663 0.667 0.168
Pd 2i 0.171 0.167 0.662
Pd 1c 0.000 0.500 0.000
Pd 1e 0.500 0.500 0.000
F 2i 0.753 0.245 0.979
F 2i 0.911 0.424 0.688
F 2i 0.935 0.895 0.688
F 2i 0.729 0.773 0.981
F 2i 0.860 0.132 0.743
F 2i 0.780 0.546 0.913
F 2i 0.149 0.714 0.847
F 2i 0.166 0.955 0.828
F 2i 0.485 0.548 0.152
F 2i 0.470 0.789 0.188
F 2i 0.515 0.954 0.816
F 2i 0.497 0.713 0.837
F 2i 0.186 0.117 0.498
F 2i 0.193 0.888 0.468
F 2i 0.414 0.911 0.644
F 2i 0.547 0.563 0.356
F 2i 0.518 0.800 0.408
F 2i 0.825 0.374 0.515
F 2i 0.828 0.617 0.492
F 2i 0.161 0.222 0.822
F 2i 0.158 0.449 0.840
Mn has 6 F at 1.83–2.16 Å; V has 6 F at 1.74–2.00 Å; Pd has 6 F at 1.93–2.21 Å.
```

Tensors and directions refer to the frame that has x along a. In it the conventional cell's vectors, in Å, are:

```
a = 7.4399 0.0129 -0.0045
b = 0.0212 11.0809 -0.0464
c = 3.7059 5.2660 9.1636
```

### The strained cells

Hooke's law in Voigt's notation is σ = C ε, where the indices 1 to 6 stand for xx, yy, zz, yz, xz and xy, and a shear is the engineering strain, twice the tensor's entry. The symmetry of this cell leaves 21 independent constants. Each strain gives six stresses, and 6 strains fix them all. Each is taken with both signs, and half the difference of the two stresses is used, which cancels the stress at rest and the term of second order. In each run the first point has the atoms carried along by the strain, and the later ones relax them at a fixed cell. The last geometry is calculated again, from its own orbitals, since the stress settles later than the energy. The forces' change between such repeats is their noise, and can take them a little over the limit.

Strain 1 is ε₁ = 1%.

```
point 1
DAV:  32    -0.451330510084E+03   -0.11347E-05   -0.68719E-06  7576   0.276E-02
   1 F= -.45133051E+03 E0= -.45133051E+03  d E =-.135439E-37  mag=    -6.0001
  in kB     -28.33785   -16.02853   -13.45968    -0.17322    -0.43959    -0.13384
  largest force 206.8 meV/Å
point 2
DAV:  14    -0.451359821384E+03   -0.18862E-05   -0.89199E-06  8008   0.244E-02
   1 F= -.45135982E+03 E0= -.45135982E+03  d E =-.687272E-19  mag=    -6.0000
  in kB     -14.74654    -9.81308    -8.62640     0.11761    -0.50349     0.25545
  largest force 67.5 meV/Å
point 3
DAV:  16    -0.451354635207E+03   -0.10522E-05   -0.14960E-05  9872   0.280E-02
   1 F= -.45135464E+03 E0= -.45135464E+03  d E =-.137333E-14  mag=    -6.0000
  in kB     -14.62528    -8.75395    -7.42232     0.23932    -1.32568     0.82879
  largest force 175.6 meV/Å
point 4
DAV:  20    -0.451360905485E+03   -0.78672E-06   -0.33212E-06  6688   0.162E-02
   1 F= -.45136091E+03 E0= -.45136091E+03  d E =-.130688E-21  mag=    -6.0000
  in kB     -15.53153   -10.03881    -8.53696     0.27616    -0.00130     0.33849
  largest force 24.2 meV/Å
point 5
DAV:  14    -0.451359943008E+03   -0.89754E-06   -0.42638E-06  6504   0.184E-02
   1 F= -.45135994E+03 E0= -.45135994E+03  d E =-.340997E-14  mag=    -6.0000
  in kB     -15.92881    -9.47621    -8.22929     0.22591    -0.73611     0.36954
  largest force 41.4 meV/Å
point 6
DAV:  33    -0.451343937604E+03   -0.14673E-05   -0.55228E-06  7152   0.265E-02
   1 F= -.45134394E+03 E0= -.45134394E+03  d E =-.403467E-24  mag=    -7.9999
  in kB     -15.31563   -10.11717    -8.64420     0.08870    -0.17914     0.39511
  largest force 64.1 meV/Å
point 7
DAV:  14    -0.451342277787E+03   -0.61976E-06   -0.54963E-06  6760   0.222E-02
   1 F= -.45134228E+03 E0= -.45134228E+03  d E =-.229471E-21  mag=    -8.0000
  in kB     -15.17804    -9.02628    -8.11356     0.01435    -1.34006     0.44005
  largest force 76.3 meV/Å
point 8
DAV:  14    -0.451344699233E+03    0.14607E-05   -0.10475E-05  8344   0.206E-02
   1 F= -.45134470E+03 E0= -.45134470E+03  d E =-.895441E-19  mag=    -8.0000
  in kB     -15.38486   -10.16935    -8.97624     0.05072    -0.24260     0.28020
  largest force 24.7 meV/Å
point 9
DAV:  14    -0.451344088047E+03   -0.21798E-06   -0.16039E-06  5328   0.147E-02
   1 F= -.45134409E+03 E0= -.45134409E+03  d E =-.307232E-17  mag=    -8.0000
  in kB     -15.03333    -9.40200    -8.50813    -0.03601    -0.66937     0.31398
  largest force 67.4 meV/Å
point 10
DAV:  14    -0.451344864922E+03    0.12037E-06   -0.12820E-06  5248   0.137E-02
   1 F= -.45134486E+03 E0= -.45134486E+03  d E =-.731003E-16  mag=    -8.0000
  in kB     -15.27146    -9.89574    -8.66027     0.07839    -0.31914     0.34444
  largest force 9.7 meV/Å
point 11
DAV:  14    -0.451344872404E+03   -0.48611E-07   -0.10131E-06  5248   0.110E-02
   1 F= -.45134487E+03 E0= -.45134487E+03  d E =-.520367E-14  mag=    -8.0000
  in kB     -15.14414    -9.78360    -8.61652     0.09396    -0.35277     0.36469
  largest force 13.8 meV/Å
point 12
DAV:  35    -0.451360516078E+03   -0.12598E-05   -0.30205E-06  6280   0.183E-02
   1 F= -.45136052E+03 E0= -.45136052E+03  d E =-.247601E-18  mag=    -6.0001
  in kB     -15.50421    -9.82204    -8.54324     0.24813    -0.14356     0.31329
  largest force 73.9 meV/Å
point 13
DAV:  14    -0.451360865926E+03   -0.81736E-06   -0.23869E-06  5632   0.175E-02
   1 F= -.45136087E+03 E0= -.45136087E+03  d E =-.828171E-16  mag=    -6.0000
  in kB     -15.42142    -9.79039    -8.53807     0.18899    -0.30323     0.25292
  largest force 35.1 meV/Å
point 14
DAV:  14    -0.451360274664E+03   -0.71330E-06   -0.46245E-06  6776   0.157E-02
   1 F= -.45136027E+03 E0= -.45136027E+03  d E =-.676424E-15  mag=    -6.0000
  in kB     -15.56831    -9.55865    -8.23038     0.08381    -0.76592     0.40736
  largest force 34.7 meV/Å
point 15
DAV:  14    -0.451361108289E+03   -0.91194E-06   -0.24430E-06  5856   0.193E-02
   1 F= -.45136111E+03 E0= -.45136111E+03  d E =-.561264E-13  mag=    -6.0000
  in kB     -15.49458    -9.87388    -8.51810     0.21733    -0.28464     0.28809
  largest force 38.5 meV/Å
point 16
DAV:  14    -0.451360931919E+03   -0.13338E-06   -0.13684E-06  5400   0.120E-02
   1 F= -.45136093E+03 E0= -.45136093E+03  d E =-.156658E-11  mag=    -6.0000
  in kB     -15.60898   -10.04740    -8.61418     0.22282    -0.26547     0.35009
  largest force 41.2 meV/Å
point 17
DAV:  14    -0.451361157313E+03   -0.25715E-06   -0.17037E-06  5640   0.130E-02
   1 F= -.45136116E+03 E0= -.45136116E+03  d E =-.270197E-24  mag=    -6.0000
  in kB     -15.53274    -9.90215    -8.56768     0.20739    -0.29208     0.29031
  largest force 27.0 meV/Å
point 18
DAV:  14    -0.451361201647E+03   -0.83281E-07   -0.11303E-06  5248   0.109E-02
   1 F= -.45136120E+03 E0= -.45136120E+03  d E =-.537664E-21  mag=    -6.0000
  in kB     -15.49644    -9.86537    -8.55868     0.17738    -0.38317     0.33863
  largest force 7.3 meV/Å
point 19
DAV:  14    -0.451361143504E+03   -0.10596E-06   -0.10391E-06  5224   0.103E-02
   1 F= -.45136114E+03 E0= -.45136114E+03  d E =-.706816E-18  mag=    -6.0000
  in kB     -15.51311    -9.93035    -8.59964     0.18745    -0.22819     0.35985
  largest force 18.6 meV/Å
point 20
DAV:  14    -0.451361152372E+03   -0.87632E-07   -0.14668E-06  5368   0.140E-02
   1 F= -.45136115E+03 E0= -.45136115E+03  d E =-.610982E-16  mag=    -6.0000
  in kB     -15.52035    -9.83781    -8.51819     0.20738    -0.39477     0.27416
  largest force 10.8 meV/Å
point 21
DAV:  14    -0.451361201802E+03   -0.15471E-06   -0.12744E-06  5248   0.120E-02
   1 F= -.45136120E+03 E0= -.45136120E+03  d E =-.102371E-13  mag=    -6.0000
  in kB     -15.48807    -9.85667    -8.54923     0.17848    -0.38324     0.33755
  largest force 7.6 meV/Å
point 22
DAV:  14    -0.451361202209E+03   -0.87821E-08   -0.88114E-08  4984   0.331E-03
   1 F= -.45136120E+03 E0= -.45136120E+03  d E =-.177828E-12  mag=    -6.0000
  in kB     -15.49005    -9.85878    -8.54928     0.17827    -0.38414     0.33670
  largest force 4.3 meV/Å
```

The last point's cell, positions and forces are:

```
  volume of cell :      765.03
      direct lattice vectors                 reciprocal lattice vectors
     7.514310300  0.012901700 -0.004470400     0.133048078 -0.000483769 -0.054065811
     0.021417700 11.080913600 -0.046443700    -0.000185309  0.090029097 -0.051660803
     3.742915300  5.266020700  9.163649600     0.000063967  0.000456054  0.108838621

 POSITION                                       TOTAL-FORCE (eV/Angst)
 -----------------------------------------------------------------------------------
      9.33402      7.87235      8.95862        -0.001065      0.001855      0.000228
      9.43521      8.33790      6.28405        -0.001118      0.001507      0.000259
      9.61488     13.54320      6.25502        -0.000327     -0.000091      0.000994
      9.14736     13.74507      8.94864        -0.000689     -0.000069      0.000138
      9.25078      5.38711      6.77584        -0.000016      0.000828     -0.000225
      9.28417     10.85236      8.35997        -0.000208      0.000715     -0.000143
      4.32278     12.37597      7.73083         0.001630     -0.000434     -0.000255
      4.37369     14.93662      7.53032         0.001526     -0.001056      0.000898
      4.21782      6.87908      1.36538        -0.000894     -0.001312      0.000631
      4.23755      9.73229      1.69569         0.000026     -0.000826     -0.000170
      6.93332     14.87618      7.42999        -0.000185     -0.000198     -0.000091
      6.87981     12.31457      7.64093         0.002489     -0.003097      0.001151
      3.24664      3.93213      4.56452         0.000335      0.000528     -0.000243
      3.22356     12.31819      4.24332        -0.000010     -0.000722     -0.000086
      5.54678     13.48469      5.85604        -0.001410      0.000814      0.000408
      5.73186      2.87514      3.25670         0.001410     -0.000814     -0.000408
      5.43937      8.11211      3.23244        -0.000177     -0.001303      0.000362
      5.83928      8.24773      5.88030         0.000177      0.001303     -0.000362
      5.43285     11.02424      3.67706        -0.000179     -0.000606      0.000482
      5.84579      5.33559      5.43568         0.000179      0.000606     -0.000482
      8.14771      6.87407      4.70143        -0.000068      0.000975      0.000549
      8.08844      9.43969      4.47168         0.000606     -0.000802     -0.000231
      4.31960      6.78907      7.51955         0.000402      0.000271     -0.001410
      4.36188      9.39035      7.68822        -0.000963      0.001435      0.000559
      3.13093      9.48577      4.41130         0.000068     -0.000975     -0.000549
      3.19021      6.92014      4.64106        -0.000606      0.000802      0.000231
      6.95904      9.57077      1.59319        -0.000402     -0.000271      0.001410
      6.91676      6.96949      1.42452         0.000963     -0.001435     -0.000559
      1.84343      8.02194      2.82868         0.001118     -0.001507     -0.000259
      1.94463      8.48749      0.15411         0.001065     -0.001855     -0.000228
      2.13128      2.61477      0.16409         0.000689      0.000069     -0.000138
      1.66376      2.81664      2.85772         0.000327      0.000091     -0.000994
      1.99448      5.50748      0.75276         0.000208     -0.000715      0.000143
      2.02786     10.97273      2.33690         0.000016     -0.000828      0.000225
      4.34532      1.48366      1.68274         0.000185      0.000198      0.000091
      4.39883      4.04527      1.47180        -0.002489      0.003097     -0.001151
      8.03200     12.42770      4.54822        -0.000335     -0.000528      0.000243
      8.05508      4.04164      4.86942         0.000010      0.000722      0.000086
      6.95587      3.98386      1.38190        -0.001630      0.000434      0.000255
      6.90496      1.42322      1.58241        -0.001526      0.001056     -0.000898
      7.06083      9.48076      7.74735         0.000894      0.001312     -0.000631
      7.04110      6.62755      7.41705        -0.000026      0.000826      0.000170
      1.88217      8.17347      4.55860         0.000000     -0.000000     -0.000000
      1.87146      2.63301      4.58182         0.000000     -0.000000     -0.000000
      5.65204      2.73090      1.52755         0.002597     -0.003282      0.001060
      5.61070      8.29074      1.50573         0.001758      0.003283      0.001063
      5.62661     13.62894      7.58518        -0.002597      0.003282     -0.001060
      5.66795      8.06910      7.60700        -0.001758     -0.003283     -0.001063
      7.54203      5.36440      6.12302         0.001357      0.000021     -0.000388
      3.73662     10.99543      2.98972        -0.001357     -0.000021      0.000388
      3.77428      5.34012      6.05966         0.000110      0.001547     -0.001473
      7.50437     11.01971      3.05307        -0.000110     -0.001547      0.001473
      0.01071      5.54046     -0.02322         0.000000     -0.000000     -0.000000
      3.76786      5.54691     -0.02546         0.000000     -0.000000     -0.000000
 -----------------------------------------------------------------------------------
    total drift:                               -0.000000      0.000000      0.000000
```

Strain 1 reversed is ε₁ = −1%.

```
point 1
DAV:  33    -0.451329001776E+03   -0.17079E-05   -0.33844E-06  6016   0.222E-02
   1 F= -.45132900E+03 E0= -.45132900E+03  d E =-.146958E-49  mag=    -5.9998
  in kB      14.16474     1.12139    -1.77866     0.14772     0.33892     0.10939
  largest force 219.8 meV/Å
point 2
DAV:  17    -0.451360761648E+03   -0.20546E-05   -0.61033E-06  7048   0.206E-02
   1 F= -.45136076E+03 E0= -.45136076E+03  d E =-.130388E-20  mag=    -6.0000
  in kB      -0.57567    -5.60836    -7.27342    -0.05730     0.75266    -0.40572
  largest force 42.8 meV/Å
point 3
DAV:  16    -0.451359867330E+03    0.33804E-06   -0.59563E-06  7232   0.235E-02
   1 F= -.45135987E+03 E0= -.45135987E+03  d E =-.369606E-19  mag=    -6.0000
  in kB      -0.45968    -5.77582    -7.33243    -0.30058    -0.08204    -0.60127
  largest force 71.9 meV/Å
point 4
DAV:  32    -0.451360762227E+03   -0.12149E-05   -0.49017E-06  7000   0.272E-02
   1 F= -.45136076E+03 E0= -.45136076E+03  d E =-.134089E-28  mag=    -6.0002
  in kB      -0.72564    -5.72655    -7.39413    -0.06747     0.75102    -0.38824
  largest force 44.3 meV/Å
point 5
DAV:  16    -0.451360219810E+03   -0.16807E-05   -0.78063E-06  7536   0.204E-02
   1 F= -.45136022E+03 E0= -.45136022E+03  d E =-.108043E-17  mag=    -6.0000
  in kB       0.28432    -5.41673    -7.14682    -0.33874     0.00174    -0.56419
  largest force 86.0 meV/Å
point 6
DAV:  14    -0.451361817590E+03    0.14453E-05   -0.10291E-05  7928   0.224E-02
   1 F= -.45136182E+03 E0= -.45136182E+03  d E =-.146772E-25  mag=    -6.0000
  in kB       0.01910    -5.43924    -6.93718    -0.21110     0.41769    -0.34883
  largest force 6.8 meV/Å
point 7
DAV:  14    -0.451361891342E+03   -0.67856E-07   -0.16517E-06  5296   0.140E-02
   1 F= -.45136189E+03 E0= -.45136189E+03  d E =-.271461E-14  mag=    -6.0000
  in kB       0.00034    -5.47942    -6.89048    -0.27925     0.08115    -0.37996
  largest force 14.2 meV/Å
point 8
DAV:  14    -0.451361865693E+03   -0.74189E-06   -0.16738E-06  5344   0.147E-02
   1 F= -.45136187E+03 E0= -.45136187E+03  d E =-.104643E-13  mag=    -6.0000
  in kB      -0.03916    -5.71873    -7.14784    -0.21293     0.41895    -0.45902
  largest force 14.4 meV/Å
point 9
DAV:  14    -0.451361881437E+03   -0.18356E-06   -0.12162E-06  5264   0.122E-02
   1 F= -.45136188E+03 E0= -.45136188E+03  d E =-.325709E-14  mag=    -6.0000
  in kB      -0.10825    -5.62180    -7.15020    -0.16267     0.36734    -0.46898
  largest force 18.1 meV/Å
point 10
DAV:  32    -0.451361815715E+03   -0.17445E-05   -0.49344E-06  7016   0.274E-02
   1 F= -.45136182E+03 E0= -.45136182E+03  d E =-.225695E-21  mag=    -6.0003
  in kB      -0.16360    -5.60288    -7.10147    -0.21324     0.42847    -0.33004
  largest force 7.0 meV/Å
point 11
DAV:  14    -0.451361763829E+03   -0.86333E-06   -0.35172E-06  6064   0.197E-02
   1 F= -.45136176E+03 E0= -.45136176E+03  d E =-.250457E-25  mag=    -6.0000
  in kB       0.10420    -5.39888    -6.91420    -0.28775     0.01848    -0.47276
  largest force 22.8 meV/Å
point 12
DAV:  14    -0.451361821236E+03   -0.14616E-06   -0.13636E-06  5248   0.122E-02
   1 F= -.45136182E+03 E0= -.45136182E+03  d E =-.151975E-15  mag=    -6.0000
  in kB       0.00756    -5.39557    -6.86169    -0.23361     0.03132    -0.42818
  largest force 12.5 meV/Å
point 13
DAV:  14    -0.451361684913E+03   -0.12885E-06   -0.22402E-06  5424   0.167E-02
   1 F= -.45136168E+03 E0= -.45136168E+03  d E =-.141543E-14  mag=    -6.0000
  in kB      -0.11331    -5.78205    -7.14978    -0.14275     0.63324    -0.37137
  largest force 36.0 meV/Å
point 14
DAV:  14    -0.451361948668E+03   -0.11441E-06   -0.15888E-06  5344   0.127E-02
   1 F= -.45136195E+03 E0= -.45136195E+03  d E =-.636942E-15  mag=    -6.0000
  in kB      -0.08638    -5.45885    -6.92305    -0.21623     0.14160    -0.35922
  largest force 20.8 meV/Å
point 15
DAV:  14    -0.451361625648E+03   -0.26769E-06   -0.17443E-06  5504   0.143E-02
   1 F= -.45136163E+03 E0= -.45136163E+03  d E =-.436551E-14  mag=    -6.0000
  in kB       0.10980    -5.39375    -6.96388    -0.25705     0.07589    -0.40604
  largest force 39.2 meV/Å
point 16
DAV:  14    -0.451361998212E+03   -0.10963E-06   -0.14042E-06  5296   0.136E-02
   1 F= -.45136200E+03 E0= -.45136200E+03  d E =-.130902E-14  mag=    -6.0000
  in kB      -0.00481    -5.46182    -6.95056    -0.24432     0.16711    -0.38461
  largest force 24.8 meV/Å
point 17
DAV:  14    -0.451362028575E+03   -0.14369E-06   -0.10767E-06  5248   0.993E-03
   1 F= -.45136203E+03 E0= -.45136203E+03  d E =-.339973E-14  mag=    -6.0000
  in kB       0.04020    -5.53673    -7.02302    -0.24569     0.21701    -0.41036
  largest force 18.5 meV/Å
point 18
DAV:  14    -0.451362038630E+03   -0.59874E-07   -0.77731E-07  5200   0.102E-02
   1 F= -.45136204E+03 E0= -.45136204E+03  d E =-.199195E-14  mag=    -6.0000
  in kB       0.01416    -5.47543    -6.97443    -0.22525     0.18141    -0.39455
  largest force 17.6 meV/Å
point 19
DAV:  14    -0.451362027376E+03   -0.94573E-07   -0.89375E-07  5248   0.102E-02
   1 F= -.45136203E+03 E0= -.45136203E+03  d E =-.273704E-14  mag=    -6.0000
  in kB      -0.02574    -5.53909    -6.98086    -0.25185     0.16838    -0.40398
  largest force 11.0 meV/Å
point 20
DAV:  14    -0.451362022174E+03   -0.15520E-06   -0.14479E-06  5536   0.116E-02
   1 F= -.45136202E+03 E0= -.45136202E+03  d E =-.355981E-14  mag=    -6.0000
  in kB      -0.05494    -5.59316    -7.02598    -0.20856     0.29909    -0.38047
  largest force 11.1 meV/Å
point 21
DAV:  14    -0.451362027230E+03   -0.26171E-06   -0.12445E-06  5376   0.110E-02
   1 F= -.45136203E+03 E0= -.45136203E+03  d E =-.279620E-14  mag=    -6.0000
  in kB      -0.02322    -5.53301    -6.97933    -0.25196     0.16461    -0.40313
  largest force 10.0 meV/Å
point 22
DAV:  14    -0.451362027811E+03   -0.13286E-07   -0.11968E-07  4888   0.373E-03
   1 F= -.45136203E+03 E0= -.45136203E+03  d E =-.276846E-14  mag=    -6.0000
  in kB      -0.03080    -5.54114    -6.98518    -0.25176     0.16703    -0.40411
  largest force 8.1 meV/Å
```

The last point's cell, positions and forces are:

```
  volume of cell :      749.88
      direct lattice vectors                 reciprocal lattice vectors
     7.365512100  0.012901700 -0.004470400     0.135735918 -0.000483768 -0.054065811
     0.020993500 11.080913600 -0.046443700    -0.000189053  0.090029097 -0.051660803
     3.668798100  5.266020700  9.163649600     0.000065259  0.000456054  0.108838621

 POSITION                                       TOTAL-FORCE (eV/Angst)
 -----------------------------------------------------------------------------------
      9.13597      7.88976      8.95828         0.000154     -0.001242      0.000422
      9.24661      8.32619      6.28513        -0.000638     -0.002274      0.000166
      9.42922     13.56315      6.25753        -0.002559     -0.000562     -0.000146
      9.00499     13.72214      8.94629        -0.000064      0.000917     -0.000259
      9.06302      5.38163      6.82611        -0.001568     -0.001898      0.001187
      9.10260     10.86975      8.30742         0.002446     -0.000816      0.000201
      4.20385     12.38105      7.72629         0.000063     -0.001359      0.000122
      4.26590     14.94454      7.55097        -0.002102     -0.001183      0.001825
      4.14767      6.87344      1.37016         0.001171      0.002487      0.000543
      4.18525      9.74438      1.68205        -0.000222      0.001258     -0.000327
      6.81440     14.87616      7.42561        -0.001381      0.001073     -0.000767
      6.75203     12.30574      7.62683        -0.003128      0.006735     -0.003358
      3.21406      3.92339      4.54778         0.001046     -0.000179      0.001593
      3.15255     12.29470      4.25579        -0.000001     -0.000431     -0.000296
      5.42097     13.50010      5.85463        -0.002602      0.000208      0.000273
      5.63433      2.85973      3.25811         0.002602     -0.000208     -0.000273
      5.35602      8.12661      3.23551         0.000112     -0.000229      0.000167
      5.69929      8.23322      5.87723        -0.000112      0.000229     -0.000167
      5.33908     11.01195      3.72583         0.001383      0.001843     -0.001323
      5.71623      5.34789      5.38691        -0.001383     -0.001843      0.001323
      7.97095      6.86667      4.69619        -0.000608      0.001055     -0.001690
      7.90225      9.43766      4.48009         0.002755      0.002012      0.001294
      4.17630      6.79311      7.52983        -0.000874     -0.000767      0.000520
      4.22790      9.40226      7.65961        -0.000469      0.001495      0.000977
      3.08435      9.49317      4.41655         0.000608     -0.001055      0.001690
      3.15305      6.92217      4.63265        -0.002755     -0.002012     -0.001294
      6.87901      9.56673      1.58291         0.000874      0.000767     -0.000520
      6.82740      6.95758      1.45313         0.000469     -0.001495     -0.000977
      1.80869      8.03365      2.82761         0.000638      0.002274     -0.000166
      1.91933      8.47007      0.15446        -0.000154      0.001242     -0.000422
      2.05031      2.63769      0.16644         0.000064     -0.000917      0.000259
      1.62609      2.79669      2.85521         0.002559      0.000562      0.000146
      1.95270      5.49009      0.80532        -0.002446      0.000816     -0.000201
      1.99228     10.97821      2.28662         0.001568      0.001898     -0.001187
      4.24091      1.48368      1.68713         0.001381     -0.001073      0.000767
      4.30327      4.05410      1.48591         0.003128     -0.006735      0.003358
      7.84125     12.43644      4.56495        -0.001046      0.000179     -0.001593
      7.90275      4.06513      4.85695         0.000001      0.000431      0.000296
      6.85146      3.97879      1.38645        -0.000063      0.001359     -0.000122
      6.78941      1.41529      1.56176         0.002102      0.001183     -0.001825
      6.90764      9.48640      7.74258        -0.001171     -0.002487     -0.000543
      6.87006      6.61545      7.43068         0.000222     -0.001258      0.000327
      1.84490      8.17347      4.55860         0.000000      0.000000     -0.000000
      1.83440      2.63301      4.58182         0.000000      0.000000     -0.000000
      5.54784      2.73076      1.52804        -0.004049      0.003200      0.000459
      5.53331      8.28808      1.50718        -0.002874     -0.002561      0.000176
      5.50746     13.62908      7.58469         0.004049     -0.003200     -0.000459
      5.52200      8.07175      7.60555         0.002874      0.002561     -0.000176
      7.38236      5.36916      6.12503        -0.000015     -0.000824     -0.001643
      3.67295     10.99067      2.98771         0.000015      0.000824      0.001643
      3.68920      5.33581      6.05825        -0.001522     -0.001103      0.000705
      7.36610     11.02403      3.05448         0.001522      0.001103     -0.000705
      0.01050      5.54046     -0.02322         0.000000      0.000000     -0.000000
      3.69325      5.54691     -0.02546         0.000000      0.000000     -0.000000
 -----------------------------------------------------------------------------------
    total drift:                                0.000000     -0.000000      0.000000
```

Strain 2 is ε₂ = 1%.

```
point 1
DAV:  32    -0.451341250327E+03   -0.25388E-05   -0.24146E-06  5904   0.248E-02
   1 F= -.45134125E+03 E0= -.45134125E+03  d E =-.849491E-38  mag=    -6.0002
  in kB     -16.09902   -24.05911   -14.31995     0.08884    -0.89523     0.11473
  largest force 180.4 meV/Å
point 2
DAV:  18    -0.451346526228E+03    0.20118E-05   -0.58305E-06  7128   0.249E-02
   1 F= -.45134653E+03 E0= -.45134653E+03  d E =-.266330E-16  mag=    -6.0000
  in kB     -10.63607   -12.45239    -8.33598     0.17676    -2.33896     0.45119
  largest force 176.7 meV/Å
point 3
DAV:  49    -0.451325372925E+03    0.25738E-05   -0.86919E-06  7320   0.194E-02
   1 F= -.45132537E+03 E0= -.45132537E+03  d E =-.767986E-13  mag=    -6.0000
  in kB      -4.96422    -8.57333    -7.01861     0.15064     3.17829    -0.04793
  largest force 491.9 meV/Å
point 4
DAV:  16    -0.451361659593E+03   -0.42776E-06   -0.52539E-06  6928   0.222E-02
   1 F= -.45136166E+03 E0= -.45136166E+03  d E =-.480305E-17  mag=    -6.0000
  in kB      -9.89245   -13.73166    -8.27855     0.14147    -0.85027     0.34360
  largest force 48.5 meV/Å
point 5
DAV:  14    -0.451363273498E+03   -0.14793E-05   -0.40309E-06  6320   0.194E-02
   1 F= -.45136327E+03 E0= -.45136327E+03  d E =-.308359E-15  mag=    -6.0000
  in kB      -9.96950   -14.61115    -9.01858     0.15608    -0.09401     0.10950
  largest force 18.1 meV/Å
point 6
DAV:  14    -0.451363329394E+03   -0.16465E-06   -0.25297E-06  5824   0.164E-02
   1 F= -.45136333E+03 E0= -.45136333E+03  d E =-.530691E-15  mag=    -6.0000
  in kB      -9.96762   -14.56725    -9.14823     0.14312    -0.29230     0.21099
  largest force 8.4 meV/Å
point 7
DAV:  14    -0.451363117035E+03   -0.58782E-07   -0.12012E-06  5432   0.112E-02
   1 F= -.45136312E+03 E0= -.45136312E+03  d E =-.519499E-15  mag=    -6.0000
  in kB      -9.88026   -14.51858    -9.17739     0.17176    -0.19406     0.22557
  largest force 10.8 meV/Å
point 8
DAV:  14    -0.451363375652E+03   -0.70177E-07   -0.10725E-06  5224   0.119E-02
   1 F= -.45136338E+03 E0= -.45136338E+03  d E =-.747663E-15  mag=    -6.0000
  in kB      -9.87979   -14.53502    -9.12030     0.14652    -0.22132     0.17139
  largest force 6.9 meV/Å
point 9
DAV:  14    -0.451363304212E+03   -0.11836E-06   -0.11338E-06  5224   0.112E-02
   1 F= -.45136330E+03 E0= -.45136330E+03  d E =-.581734E-15  mag=    -6.0000
  in kB      -9.81271   -14.55546    -9.09999     0.16874    -0.10606     0.14811
  largest force 16.8 meV/Å
point 10
DAV:  34    -0.451345506603E+03   -0.94262E-06   -0.18066E-06  5664   0.173E-02
   1 F= -.45134551E+03 E0= -.45134551E+03  d E =-.219179E-39  mag=    -8.0000
  in kB      -9.65559   -14.55975    -9.17063    -0.03015    -0.37133     0.24422
  largest force 58.5 meV/Å
point 11
DAV:  14    -0.451346022354E+03   -0.92444E-06   -0.43172E-06  6296   0.178E-02
   1 F= -.45134602E+03 E0= -.45134602E+03  d E =-.245665E-30  mag=    -8.0000
  in kB      -9.69432   -14.79505    -9.44138     0.08027     0.06314     0.18618
  largest force 21.3 meV/Å
point 12
DAV:  14    -0.451345835786E+03   -0.16190E-06   -0.24154E-06  5816   0.146E-02
   1 F= -.45134584E+03 E0= -.45134584E+03  d E =-.263357E-24  mag=    -8.0000
  in kB      -9.65330   -14.16523    -8.88593     0.07169    -0.44977     0.22899
  largest force 30.2 meV/Å
point 13
DAV:  14    -0.451346188106E+03    0.48996E-06   -0.15463E-06  5384   0.151E-02
   1 F= -.45134619E+03 E0= -.45134619E+03  d E =-.884182E-18  mag=    -8.0000
  in kB      -9.65972   -14.68095    -9.24530     0.04054    -0.07059     0.20650
  largest force 27.8 meV/Å
point 14
DAV:  14    -0.451346272912E+03   -0.10031E-06   -0.11304E-06  5520   0.108E-02
   1 F= -.45134627E+03 E0= -.45134627E+03  d E =-.464487E-13  mag=    -8.0000
  in kB      -9.67932   -14.48146    -9.17335     0.06483    -0.20835     0.23851
  largest force 8.1 meV/Å
point 15
DAV:  14    -0.451346253827E+03   -0.29527E-06   -0.15766E-06  5712   0.123E-02
   1 F= -.45134625E+03 E0= -.45134625E+03  d E =-.502629E-26  mag=    -8.0000
  in kB      -9.64721   -14.58051    -9.16752     0.03292    -0.26447     0.13384
  largest force 11.2 meV/Å
point 16
DAV:  14    -0.451346264295E+03   -0.19320E-06   -0.12399E-06  5364   0.127E-02
   1 F= -.45134626E+03 E0= -.45134626E+03  d E =-.237678E-22  mag=    -8.0000
  in kB      -9.68920   -14.65458    -9.24380     0.09482    -0.06552     0.21723
  largest force 5.2 meV/Å
point 17
DAV:  14    -0.451346264973E+03   -0.57480E-08   -0.13517E-07  4936   0.403E-03
   1 F= -.45134626E+03 E0= -.45134626E+03  d E =-.138325E-20  mag=    -8.0000
  in kB      -9.68503   -14.65103    -9.24507     0.09315    -0.06691     0.21995
  largest force 4.9 meV/Å
```

The last point's cell, positions and forces are:

```
  volume of cell :      765.03
      direct lattice vectors                 reciprocal lattice vectors
     7.439911200  0.013030700 -0.004470400     0.134378559 -0.000478978 -0.054065811
     0.021205600 11.191722700 -0.046443700    -0.000187162  0.089137721 -0.051660803
     3.705856700  5.318680900  9.163649600     0.000064607  0.000451539  0.108838621

 POSITION                                       TOTAL-FORCE (eV/Angst)
 -----------------------------------------------------------------------------------
      9.23680      7.93284      8.95794        -0.000898     -0.002889     -0.001197
      9.33274      8.43445      6.28282         0.000418      0.000965     -0.000286
      9.50570     13.66755      6.25524         0.001436      0.001803     -0.000146
      9.06034     13.88898      8.95211        -0.000639      0.000832      0.000020
      9.15908      5.43858      6.80112        -0.000345     -0.000926      0.000250
      9.19152     10.95928      8.32884        -0.004796      0.000468     -0.000647
      4.26471     12.51461      7.74837        -0.000362      0.001257      0.000947
      4.31361     15.07867      7.52579        -0.000738      0.001158     -0.001752
      4.18225      6.94326      1.35126         0.001645      0.002034      0.001122
      4.21143      9.83452      1.70735         0.000232      0.000264     -0.000571
      6.86522     15.02191      7.41385         0.001451     -0.000024     -0.001151
      6.81319     12.44905      7.65370         0.001233     -0.003652      0.002748
      3.23580      3.95053      4.58324        -0.000170     -0.000268      0.000579
      3.17903     12.42992      4.24109         0.001210     -0.000385      0.000918
      5.48301     13.61150      5.85978         0.002270     -0.001177      0.000018
      5.68397      2.91193      3.25296        -0.002270      0.001177     -0.000018
      5.38150      8.17841      3.23007         0.000361      0.000376     -0.000362
      5.78547      8.34502      5.88267        -0.000361     -0.000376      0.000362
      5.38311     11.13019      3.70692         0.000024      0.000096      0.000167
      5.78386      5.39324      5.40582        -0.000024     -0.000096     -0.000167
      8.06269      6.94843      4.70939        -0.000360     -0.000843      0.000993
      7.99590      9.52162      4.45427         0.000155     -0.000180     -0.000999
      4.25615      6.87017      7.50382         0.000553     -0.000143      0.000610
      4.30100      9.47562      7.69642         0.001895     -0.003620     -0.001594
      3.10428      9.57501      4.40335         0.000360      0.000843     -0.000993
      3.17107      7.00182      4.65846        -0.000155      0.000180      0.000999
      6.91082      9.65326      1.60891        -0.000553      0.000143     -0.000610
      6.86598      7.04781      1.41632        -0.001895      0.003620      0.001594
      1.83423      8.08898      2.82991        -0.000418     -0.000965      0.000286
      1.93017      8.59059      0.15480         0.000898      0.002889      0.001197
      2.10664      2.63446      0.16063         0.000639     -0.000832     -0.000020
      1.66127      2.85588      2.85750        -0.001436     -0.001803      0.000146
      1.97545      5.56416      0.78390         0.004796     -0.000468      0.000647
      2.00790     11.08485      2.31161         0.000345      0.000926     -0.000250
      4.30175      1.50153      1.69888        -0.001451      0.000024      0.001151
      4.35379      4.07439      1.45904        -0.001233      0.003652     -0.002748
      7.93117     12.57291      4.52950         0.000170      0.000268     -0.000579
      7.98794      4.09352      4.87164        -0.001210      0.000385     -0.000918
      6.90226      4.00883      1.36436         0.000362     -0.001257     -0.000947
      6.85336      1.44476      1.58695         0.000738     -0.001158      0.001752
      6.98472      9.58018      7.76147        -0.001645     -0.002034     -0.001122
      6.95554      6.68891      7.40539        -0.000232     -0.000264      0.000571
      1.86353      8.25520      4.55860         0.000000     -0.000000     -0.000000
      1.85293      2.65934      4.58182         0.000000     -0.000000     -0.000000
      5.60223      2.75480      1.52508         0.003220      0.001845      0.000222
      5.56646      8.37276      1.50695         0.001465     -0.002855      0.000049
      5.56475     13.76863      7.58766        -0.003220     -0.001845     -0.000222
      5.60052      8.15068      7.60578        -0.001465      0.002855     -0.000049
      7.46496      5.41865      6.12078        -0.000302     -0.000811     -0.002610
      3.70201     11.10478      2.99196         0.000302      0.000811      0.002610
      3.73498      5.39205      6.05947         0.001513     -0.000647     -0.002538
      7.43199     11.13139      3.05326        -0.001513      0.000647      0.002538
      0.01060      5.59586     -0.02322         0.000000     -0.000000     -0.000000
      3.73056      5.60238     -0.02546         0.000000     -0.000000     -0.000000
 -----------------------------------------------------------------------------------
    total drift:                               -0.000000     -0.000000     -0.000000
```

Strain 2 reversed is ε₂ = −1%.

```
point 1
DAV:  34    -0.451340461840E+03   -0.10962E-05   -0.47440E-06  6776   0.204E-02
   1 F= -.45134046E+03 E0= -.45134046E+03  d E =-.608543E-31  mag=    -5.9999
  in kB       1.09230     9.35669    -0.83194    -0.14870     0.80100    -0.17082
  largest force 193.1 meV/Å
point 2
DAV:  24    -0.451329759422E+03   -0.17537E-05   -0.28463E-06  5784   0.206E-02
   1 F= -.45132976E+03 E0= -.45132976E+03  d E =-.243651E-29  mag=    -6.0000
  in kB      -6.73611    -5.76893   -12.28217     0.10085     2.75761    -0.60476
  largest force 138.1 meV/Å
point 3
DAV:  17    -0.451357613541E+03   -0.88168E-06   -0.60239E-06  7608   0.240E-02
   1 F= -.45135761E+03 E0= -.45135761E+03  d E =-.145276E-25  mag=    -6.0000
  in kB      -7.38970    -1.39246    -6.03891    -0.25080    -1.10814    -0.06862
  largest force 175.4 meV/Å
point 4
DAV:  14    -0.451361714728E+03   -0.18759E-05   -0.44565E-06  6512   0.217E-02
   1 F= -.45136171E+03 E0= -.45136171E+03  d E =-.346282E-17  mag=    -6.0000
  in kB      -6.62959    -1.92749    -7.13312    -0.12308     0.16494    -0.28993
  largest force 74.5 meV/Å
point 5
DAV:  14    -0.451362578062E+03   -0.26299E-05   -0.11882E-05  8408   0.261E-02
   1 F= -.45136258E+03 E0= -.45136258E+03  d E =-.122266E-23  mag=    -6.0000
  in kB      -5.02438    -0.17011    -6.30718    -0.32210     0.19987    -0.02771
  largest force 30.1 meV/Å
point 6
DAV:  14    -0.451363518850E+03   -0.12404E-05   -0.63351E-06  6728   0.201E-02
   1 F= -.45136352E+03 E0= -.45136352E+03  d E =-.195984E-14  mag=    -6.0000
  in kB      -5.40475    -0.13717    -6.06091    -0.13202     0.00736    -0.22332
  largest force 32.4 meV/Å
point 7
DAV:  33    -0.451363517602E+03   -0.21249E-05   -0.76575E-06  7328   0.207E-02
   1 F= -.45136352E+03 E0= -.45136352E+03  d E =-.431307E-19  mag=    -5.9997
  in kB      -5.40649    -0.14008    -6.04163    -0.13223     0.02364    -0.22120
  largest force 15.2 meV/Å
point 8
DAV:  16    -0.451363086106E+03   -0.18435E-05   -0.89176E-06  7752   0.225E-02
   1 F= -.45136309E+03 E0= -.45136309E+03  d E =-.949618E-18  mag=    -6.0000
  in kB      -5.52328    -0.83618    -6.72739    -0.17288     0.43556    -0.21831
  largest force 31.8 meV/Å
point 9
DAV:  14    -0.451363665488E+03   -0.16290E-05   -0.61733E-06  6696   0.193E-02
   1 F= -.45136367E+03 E0= -.45136367E+03  d E =-.491451E-16  mag=    -6.0000
  in kB      -5.62368    -0.49962    -6.34588    -0.16889     0.05078    -0.19327
  largest force 15.7 meV/Å
point 10
DAV:  14    -0.451363350724E+03   -0.14569E-06   -0.10628E-06  5256   0.108E-02
   1 F= -.45136335E+03 E0= -.45136335E+03  d E =-.239452E-14  mag=    -6.0000
  in kB      -5.91038    -1.05528    -6.76802    -0.18679     0.17278    -0.18850
  largest force 21.4 meV/Å
point 11
DAV:  14    -0.451363605057E+03    0.13546E-06   -0.86172E-07  5344   0.133E-02
   1 F= -.45136361E+03 E0= -.45136361E+03  d E =-.425900E-14  mag=    -6.0000
  in kB      -5.70022    -0.63545    -6.46121    -0.17198     0.02610    -0.19814
  largest force 27.8 meV/Å
point 12
DAV:  14    -0.451363531025E+03   -0.22184E-06   -0.13203E-06  5248   0.126E-02
   1 F= -.45136353E+03 E0= -.45136353E+03  d E =-.237475E-14  mag=    -6.0000
  in kB      -5.63714    -0.68885    -6.50480    -0.18332     0.15791    -0.14641
  largest force 9.1 meV/Å
point 13
DAV:  14    -0.451363611330E+03   -0.30843E-06   -0.14354E-06  5288   0.147E-02
   1 F= -.45136361E+03 E0= -.45136361E+03  d E =-.905813E-14  mag=    -6.0000
  in kB      -5.64686    -0.57836    -6.42977    -0.15535     0.12757    -0.23357
  largest force 21.3 meV/Å
point 14
DAV:  14    -0.451363369471E+03   -0.30825E-06   -0.24712E-06  5936   0.137E-02
   1 F= -.45136337E+03 E0= -.45136337E+03  d E =-.104957E-13  mag=    -6.0000
  in kB      -5.71675    -0.50952    -6.33355    -0.13567     0.03074    -0.19937
  largest force 11.1 meV/Å
point 15
DAV:  14    -0.451363620166E+03   -0.16433E-06   -0.16447E-06  5808   0.126E-02
   1 F= -.45136362E+03 E0= -.45136362E+03  d E =-.208078E-13  mag=    -6.0000
  in kB      -5.63278    -0.51072    -6.34743    -0.14957     0.03553    -0.23581
  largest force 18.3 meV/Å
point 16
DAV:  14    -0.451363558693E+03   -0.72316E-07   -0.92266E-07  5240   0.109E-02
   1 F= -.45136356E+03 E0= -.45136356E+03  d E =-.159229E-13  mag=    -6.0000
  in kB      -5.64457    -0.47995    -6.32328    -0.14628     0.04277    -0.17780
  largest force 14.3 meV/Å
point 17
DAV:  14    -0.451363624920E+03   -0.13548E-06   -0.82312E-07  5184   0.100E-02
   1 F= -.45136362E+03 E0= -.45136362E+03  d E =-.185253E-13  mag=    -6.0000
  in kB      -5.62841    -0.50480    -6.35238    -0.16998     0.02762    -0.22975
  largest force 7.0 meV/Å
point 18
DAV:  14    -0.451363573126E+03   -0.29099E-06   -0.23349E-06  5968   0.130E-02
   1 F= -.45136357E+03 E0= -.45136357E+03  d E =-.616589E-13  mag=    -6.0000
  in kB      -5.65390    -0.48529    -6.36325    -0.12939     0.00026    -0.11250
  largest force 7.9 meV/Å
point 19
DAV:  14    -0.451363467922E+03   -0.11871E-06   -0.13670E-06  5544   0.119E-02
   1 F= -.45136347E+03 E0= -.45136347E+03  d E =-.593360E-13  mag=    -6.0000
  in kB      -5.65643    -0.49241    -6.34320    -0.07234     0.03317    -0.07083
  largest force 8.6 meV/Å
point 20
DAV:  32    -0.451363619944E+03   -0.22398E-05   -0.30526E-06  6488   0.226E-02
   1 F= -.45136362E+03 E0= -.45136362E+03  d E =-.703029E-21  mag=    -6.0003
  in kB      -5.64597    -0.51126    -6.33674    -0.17180     0.03890    -0.22582
  largest force 5.0 meV/Å
point 21
DAV:  14    -0.451363625105E+03   -0.61649E-07   -0.30545E-07  5248   0.525E-03
   1 F= -.45136363E+03 E0= -.45136363E+03  d E =-.498681E-17  mag=    -6.0000
  in kB      -5.62963    -0.50425    -6.34395    -0.16878     0.03203    -0.23346
  largest force 3.6 meV/Å
```

The last point's cell, positions and forces are:

```
  volume of cell :      749.88
      direct lattice vectors                 reciprocal lattice vectors
     7.439911200  0.012772700 -0.004470400     0.134378559 -0.000488655 -0.054065811
     0.021205600 10.970104500 -0.046443700    -0.000187163  0.090938482 -0.051660802
     3.705856700  5.213360500  9.163649600     0.000064607  0.000460661  0.108838621

 POSITION                                       TOTAL-FORCE (eV/Angst)
 -----------------------------------------------------------------------------------
      9.23578      7.83010      8.95928         0.000459      0.000087     -0.000683
      9.35223      8.22631      6.28629         0.000215      0.000767     -0.000381
      9.53164     13.43575      6.25754         0.000896     -0.000484     -0.000268
      9.08951     13.57514      8.94379         0.001273      0.001799     -0.000952
      9.15506      5.33094      6.80010        -0.000839      0.000909     -0.000679
      9.19415     10.74988      8.33633         0.000201      0.000104     -0.000388
      4.25879     12.24347      7.70623         0.000177     -0.000603      0.000626
      4.32180     14.80331      7.56088        -0.001399      0.000790     -0.001379
      4.18145      6.80534      1.38190         0.000333      0.002168      0.000941
      4.21010      9.63986      1.67179         0.000369      0.001432     -0.000552
      6.87861     14.73186      7.44128         0.000465      0.000920      0.000436
      6.81510     12.17294      7.61171        -0.001265      0.002353     -0.000357
      3.22887      3.89990      4.53399        -0.000511      0.001046     -0.000819
      3.19497     12.17987      4.25984         0.000129      0.000226     -0.000009
      5.47803     13.37838      5.85091         0.000439      0.000273     -0.000209
      5.68895      2.81786      3.26182        -0.000439     -0.000273      0.000209
      5.41013      8.05250      3.23723        -0.001388      0.000012     -0.000151
      5.75685      8.14374      5.87550         0.001388     -0.000012      0.000151
      5.38977     10.90616      3.69438         0.000992      0.000250      0.000180
      5.77721      5.29008      5.41835        -0.000992     -0.000250     -0.000180
      8.05108      6.79716      4.68806         0.000891     -0.000703     -0.000279
      8.00004      9.36114      4.50172        -0.000447     -0.000869      0.000589
      4.24140      6.71333      7.54416        -0.001506      0.000110     -0.000987
      4.28846      9.31594      7.65139         0.001165      0.000494     -0.001360
      3.11590      9.39908      4.42468        -0.000891      0.000703      0.000279
      3.16693      6.83510      4.61101         0.000447      0.000869     -0.000589
      6.92558      9.48291      1.56857         0.001506     -0.000110      0.000987
      6.87851      6.88030      1.46135        -0.001165     -0.000494      0.001360
      1.81475      7.96993      2.82645        -0.000215     -0.000767      0.000381
      1.93119      8.36614      0.15345        -0.000459     -0.000087      0.000683
      2.07746      2.62109      0.16895        -0.001273     -0.001799      0.000952
      1.63533      2.76049      2.85519        -0.000896      0.000484      0.000268
      1.97283      5.44636      0.77641        -0.000201     -0.000104      0.000388
      2.01191     10.86529      2.31264         0.000839     -0.000909      0.000679
      4.28836      1.46438      1.67145        -0.000465     -0.000920     -0.000436
      4.35187      4.02329      1.50102         0.001265     -0.002353      0.000357
      7.93810     12.29634      4.57875         0.000511     -0.001046      0.000819
      7.97200      4.01637      4.85289        -0.000129     -0.000226      0.000009
      6.90819      3.95276      1.40651        -0.000177      0.000603     -0.000626
      6.84517      1.39293      1.55186         0.001399     -0.000790      0.001379
      6.98552      9.39090      7.73084        -0.000333     -0.002168     -0.000941
      6.95687      6.55637      7.44094        -0.000369     -0.001432      0.000552
      1.86353      8.09173      4.55860         0.000000     -0.000000     -0.000000
      1.85293      2.60668      4.58182         0.000000     -0.000000     -0.000000
      5.60141      2.70592      1.53054        -0.001395      0.002211     -0.000797
      5.57737      8.20485      1.50663        -0.000703     -0.001729      0.000106
      5.56556     13.49032      7.58219         0.001395     -0.002211      0.000797
      5.58961      7.99139      7.60610         0.000703      0.001729     -0.000106
      7.45951      5.31553      6.12705         0.000926      0.001763     -0.003027
      3.70746     10.88071      2.98568        -0.000926     -0.001763      0.003027
      3.72824      5.28356      6.05893         0.002077     -0.000128      0.001105
      7.43874     10.91267      3.05380        -0.002077      0.000128     -0.001105
      0.01060      5.48505     -0.02322         0.000000     -0.000000     -0.000000
      3.73056      5.49144     -0.02546         0.000000     -0.000000     -0.000000
 -----------------------------------------------------------------------------------
    total drift:                                0.000000      0.000000      0.000000
```

Strain 3 is ε₃ = 1%.

```
point 1
DAV:  34    -0.451315808835E+03   -0.24820E-05   -0.44763E-06  6096   0.218E-02
   1 F= -.45131581E+03 E0= -.45131581E+03  d E =-.322654E-17  mag=    -6.0000
  in kB     -13.50105   -14.25477   -34.40821    -0.02374    -1.09913    -0.81246
  largest force 488.7 meV/Å
point 2
DAV:  16    -0.451360914036E+03   -0.15350E-05   -0.60082E-06  7336   0.216E-02
   1 F= -.45136091E+03 E0= -.45136091E+03  d E =-.111483E-23  mag=    -6.0000
  in kB      -9.03953    -7.55607    -9.76052    -0.02042    -1.30122     0.41481
  largest force 223.8 meV/Å
point 3
DAV:  21    -0.451322742355E+03   -0.17748E-05   -0.40885E-06  6448   0.209E-02
   1 F= -.45132274E+03 E0= -.45132274E+03  d E =-.794672E-79  mag=    -6.0000
  in kB      -5.36955    -8.18677    -0.37633     0.06379     3.31799     0.07072
  largest force 430.4 meV/Å
point 4
DAV:  16    -0.451372886082E+03    0.14696E-05   -0.10052E-05  8448   0.305E-02
   1 F= -.45137289E+03 E0= -.45137289E+03  d E =-.440921E-11  mag=    -6.0000
  in kB      -8.29105    -8.75123    -9.87156    -0.02579    -0.30784     0.08719
  largest force 44.8 meV/Å
point 5
DAV:  23    -0.451372294712E+03    0.22395E-05   -0.68164E-06  6936   0.287E-02
   1 F= -.45137229E+03 E0= -.45137229E+03  d E =-.105264E-11  mag=    -6.0000
  in kB      -8.51260    -9.43132   -10.41960     0.03751     0.71457    -0.01002
  largest force 57.5 meV/Å
point 6
DAV:  15    -0.451373438394E+03    0.16340E-05   -0.11211E-06  5320   0.135E-02
   1 F= -.45137344E+03 E0= -.45137344E+03  d E =-.104835E-80  mag=    -6.0000
  in kB      -8.10937    -8.55761    -9.83966     0.04901    -0.09692     0.05424
  largest force 24.2 meV/Å
point 7
DAV:  14    -0.451372530606E+03   -0.61972E-06   -0.25590E-06  5952   0.163E-02
   1 F= -.45137253E+03 E0= -.45137253E+03  d E =-.202937E-11  mag=    -6.0000
  in kB      -9.00540    -9.29796   -10.78737     0.11843    -0.04959     0.28084
  largest force 59.3 meV/Å
point 8
DAV:  14    -0.451373321782E+03   -0.20045E-07   -0.13385E-06  5352   0.130E-02
   1 F= -.45137332E+03 E0= -.45137332E+03  d E =-.695698E-80  mag=    -6.0000
  in kB      -8.50347    -8.91402   -10.17734     0.05723    -0.18887     0.12695
  largest force 22.8 meV/Å
point 9
DAV:  14    -0.451373395728E+03   -0.15279E-06   -0.83608E-07  5128   0.937E-03
   1 F= -.45137340E+03 E0= -.45137340E+03  d E =-.866696E-80  mag=    -6.0000
  in kB      -8.51102    -8.96292   -10.19488     0.05533    -0.14375     0.19429
  largest force 5.4 meV/Å
point 10
DAV:  14    -0.451373403570E+03   -0.31847E-07   -0.84332E-07  5216   0.102E-02
   1 F= -.45137340E+03 E0= -.45137340E+03  d E =-.279176E-80  mag=    -6.0000
  in kB      -8.52126    -8.94976   -10.22966     0.04763    -0.12410     0.17402
  largest force 13.1 meV/Å
point 11
DAV:  14    -0.451373419233E+03   -0.76485E-07   -0.67240E-07  5128   0.890E-03
   1 F= -.45137342E+03 E0= -.45137342E+03  d E =-.119323E-79  mag=    -6.0000
  in kB      -8.51990    -9.00476   -10.23065     0.04142    -0.14358     0.11521
  largest force 7.9 meV/Å
point 12
DAV:  34    -0.451373394464E+03   -0.19315E-05   -0.10987E-05  8896   0.293E-02
   1 F= -.45137339E+03 E0= -.45137339E+03  d E =-.518769E-15  mag=    -5.9999
  in kB      -8.52027    -8.95416   -10.18412     0.04976    -0.15077     0.20436
  largest force 5.4 meV/Å
point 13
DAV:  15    -0.451372592475E+03    0.67383E-07   -0.34822E-06  6712   0.192E-02
   1 F= -.45137259E+03 E0= -.45137259E+03  d E =-.953796E-17  mag=    -6.0000
  in kB      -8.50747    -9.49142   -10.66159     0.07177     0.54523    -0.13015
  largest force 41.7 meV/Å
point 14
DAV:  15    -0.451373524611E+03    0.29540E-06   -0.97059E-06  7952   0.209E-02
   1 F= -.45137352E+03 E0= -.45137352E+03  d E =-.555548E-11  mag=    -6.0000
  in kB      -8.61513    -9.18165   -10.33097     0.04902     0.03195     0.07789
  largest force 13.0 meV/Å
point 15
DAV:  14    -0.451373251198E+03   -0.54890E-07   -0.19564E-06  5384   0.178E-02
   1 F= -.45137325E+03 E0= -.45137325E+03  d E =-.114489E-80  mag=    -6.0000
  in kB      -8.56844    -9.40764   -10.43455     0.04883     0.30623    -0.08927
  largest force 6.0 meV/Å
point 16
DAV:  14    -0.451373521513E+03   -0.41386E-06   -0.15165E-06  5264   0.142E-02
   1 F= -.45137352E+03 E0= -.45137352E+03  d E =-.414382E-80  mag=    -6.0000
  in kB      -8.51528    -9.16104   -10.31092     0.05119     0.09840     0.01153
  largest force 10.1 meV/Å
point 17
DAV:  34    -0.451373394464E+03   -0.19318E-05   -0.10987E-05  8896   0.293E-02
   1 F= -.45137339E+03 E0= -.45137339E+03  d E =-.518769E-15  mag=    -5.9999
  in kB      -8.52027    -8.95416   -10.18412     0.04976    -0.15077     0.20436
  largest force 5.4 meV/Å
point 18
DAV:  15    -0.451372592467E+03    0.62479E-07   -0.35095E-06  6728   0.193E-02
   1 F= -.45137259E+03 E0= -.45137259E+03  d E =-.953848E-17  mag=    -6.0000
  in kB      -8.50737    -9.49132   -10.66153     0.07174     0.54525    -0.13014
  largest force 41.7 meV/Å
point 19
DAV:  15    -0.451373524598E+03    0.29611E-06   -0.10054E-05  8104   0.209E-02
   1 F= -.45137352E+03 E0= -.45137352E+03  d E =-.555225E-11  mag=    -6.0000
  in kB      -8.61394    -9.18032   -10.32982     0.04887     0.03218     0.07800
  largest force 12.6 meV/Å
point 20
DAV:  14    -0.451373206644E+03   -0.37138E-06   -0.24040E-06  5536   0.159E-02
   1 F= -.45137321E+03 E0= -.45137321E+03  d E =-.121583E-80  mag=    -6.0000
  in kB      -8.57097    -9.42102   -10.44131     0.05051     0.32436    -0.10037
  largest force 8.6 meV/Å
point 21
DAV:  14    -0.451373394613E+03   -0.14385E-05   -0.60251E-06  7144   0.180E-02
   1 F= -.45137339E+03 E0= -.45137339E+03  d E =-.359539E-80  mag=    -6.0000
  in kB      -8.51304    -8.96230   -10.19462     0.05768    -0.14201     0.19146
  largest force 18.3 meV/Å
point 22
DAV:  14    -0.451373396011E+03   -0.13853E-07   -0.16918E-07  5104   0.449E-03
   1 F= -.45137340E+03 E0= -.45137340E+03  d E =-.666104E-80  mag=    -6.0000
  in kB      -8.52005    -8.96933   -10.20534     0.05595    -0.14323     0.19599
  largest force 3.2 meV/Å
```

The last point's cell, positions and forces are:

```
  volume of cell :      765.03
      direct lattice vectors                 reciprocal lattice vectors
     7.439911200  0.012901700 -0.004515100     0.134378559 -0.000483768 -0.053530506
     0.021205600 11.080913600 -0.046908100    -0.000187163  0.090029098 -0.051149310
     3.705856700  5.266020700  9.255286100     0.000064607  0.000456054  0.107761011

 POSITION                                       TOTAL-FORCE (eV/Angst)
 -----------------------------------------------------------------------------------
      9.23685      7.85757      9.06549        -0.001731      0.001675     -0.001329
      9.33914      8.34611      6.32985         0.002580     -0.000715      0.000933
      9.51523     13.53512      6.30147         0.000320      0.000163      0.000589
      9.08418     13.74988      9.05771        -0.001924      0.000164     -0.000248
      9.15818      5.38642      6.85921        -0.000408     -0.000570     -0.000774
      9.19376     10.86315      8.42619         0.002608     -0.000313      0.001168
      4.26631     12.38067      7.81971        -0.001784     -0.001559     -0.001839
      4.31883     14.93958      7.59768         0.000931      0.001424      0.002000
      4.17757      6.88013      1.36693         0.000475     -0.000171      0.000037
      4.21265      9.73784      1.72018        -0.000995     -0.000888      0.001043
      6.87426     14.87773      7.49116        -0.000382     -0.000096     -0.000610
      6.81929     12.31453      7.72859        -0.001684     -0.000055     -0.002704
      3.23444      3.92338      4.61976        -0.000344      0.001014      0.000347
      3.18569     12.30591      4.28193         0.000849     -0.000261      0.000443
      5.49007     13.47388      5.93228        -0.001842      0.001869     -0.001420
      5.67690      2.88596      3.27158         0.001842     -0.001869      0.001420
      5.39472      8.10177      3.25218         0.002021     -0.000899      0.000422
      5.77225      8.25806      5.95168        -0.002021      0.000899     -0.000422
      5.38529     11.01921      3.73180         0.001270     -0.000802      0.000542
      5.78168      5.34063      5.47206        -0.001270      0.000802     -0.000542
      8.06035      6.87067      4.75540        -0.001560     -0.000673      0.000212
      7.99434      9.43664      4.50981        -0.000025      0.001913      0.000778
      4.24555      6.79865      7.57928         0.000519     -0.001381     -0.000169
      4.30023      9.40217      7.75969        -0.001897     -0.000392      0.002195
      3.10662      9.48917      4.44846         0.001560      0.000673     -0.000212
      3.17263      6.92319      4.69405         0.000025     -0.001913     -0.000778
      6.92142      9.56119      1.62459        -0.000519      0.001381      0.000169
      6.86674      6.95766      1.44417         0.001897      0.000392     -0.002195
      1.82784      8.01372      2.87401        -0.002580      0.000715     -0.000933
      1.93013      8.50226      0.13837         0.001731     -0.001675      0.001329
      2.08280      2.60995      0.14616         0.001924     -0.000164      0.000248
      1.65174      2.82472      2.90240        -0.000320     -0.000163     -0.000589
      1.97321      5.49668      0.77767        -0.002608      0.000313     -0.001168
      2.00880     10.97342      2.34466         0.000408      0.000570      0.000774
      4.29271      1.48211      1.71270         0.000382      0.000096      0.000610
      4.34769      4.04530      1.47527         0.001684      0.000055      0.002704
      7.93253     12.43646      4.58410         0.000344     -0.001014     -0.000347
      7.98128      4.05393      4.92193        -0.000849      0.000261     -0.000443
      6.90066      3.97916      1.38416         0.001784      0.001559      0.001839
      6.84814      1.42025      1.60619        -0.000931     -0.001424     -0.002000
      6.98940      9.47971      7.83693        -0.000475      0.000171     -0.000037
      6.95433      6.62200      7.48368         0.000995      0.000888     -0.001043
      1.86353      8.17347      4.60419         0.000000      0.000000     -0.000000
      1.85293      2.63301      4.62764         0.000000      0.000000      0.000000
      5.59872      2.72880      1.54264        -0.000834      0.000444      0.000020
      5.57040      8.28717      1.52521        -0.001151     -0.002029      0.000255
      5.56825     13.63104      7.66122         0.000834     -0.000444     -0.000020
      5.59657      8.07267      7.67866         0.001151      0.002029     -0.000255
      7.46314      5.36698      6.18357         0.000137      0.000955      0.000509
      3.70383     10.99285      3.02029        -0.000137     -0.000955     -0.000509
      3.73257      5.34021      6.11762        -0.000332     -0.000943      0.002406
      7.43441     11.01963      3.08624         0.000332      0.000943     -0.002406
      0.01060      5.54046     -0.02345         0.000000      0.000000      0.000000
      3.73056      5.54691     -0.02571         0.000000      0.000000      0.000000
 -----------------------------------------------------------------------------------
    total drift:                               -0.000000      0.000000     -0.000000
```

Strain 3 reversed is ε₃ = −1%.

```
point 1
DAV:  34    -0.451313077986E+03   -0.16584E-05   -0.21223E-06  5712   0.200E-02
   1 F= -.45131308E+03 E0= -.45131308E+03  d E =-.360574E-21  mag=    -5.9996
  in kB      -1.83487    -0.79472    21.42457    -0.01330     1.02109     0.87802
  largest force 541.0 meV/Å
point 2
DAV:  17    -0.451346269091E+03    0.21381E-05   -0.14045E-05  9096   0.359E-02
   1 F= -.45134627E+03 E0= -.45134627E+03  d E =-.264836E-20  mag=    -6.0000
  in kB      -8.68645   -11.28440    -8.52223     0.11468     1.04082    -0.36652
  largest force 168.5 meV/Å
point 3
DAV:  17    -0.451338222929E+03   -0.10927E-05   -0.69509E-06  6680   0.298E-02
   1 F= -.45133822E+03 E0= -.45133822E+03  d E =-.276111E-12  mag=    -6.0000
  in kB     -10.06524    -6.84338   -13.84465    -0.28603    -3.73853    -0.14255
  largest force 312.1 meV/Å
point 4
DAV:  19    -0.451369726894E+03   -0.12327E-05   -0.31818E-06  6440   0.189E-02
   1 F= -.45136973E+03 E0= -.45136973E+03  d E =-.960254E-16  mag=    -6.0000
  in kB      -7.44393    -7.84083    -5.20282     0.12316     0.95954    -0.32307
  largest force 45.9 meV/Å
point 5
DAV:  34    -0.451369718397E+03   -0.22467E-05   -0.10155E-05  8736   0.309E-02
   1 F= -.45136972E+03 E0= -.45136972E+03  d E =-.684215E-16  mag=    -6.0006
  in kB      -7.34820    -7.71949    -5.05140     0.12065     0.98401    -0.30730
  largest force 47.5 meV/Å
point 6
DAV:  34    -0.451369718397E+03   -0.22466E-05   -0.10155E-05  8736   0.309E-02
   1 F= -.45136972E+03 E0= -.45136972E+03  d E =-.684215E-16  mag=    -6.0006
  in kB      -7.34820    -7.71949    -5.05140     0.12065     0.98401    -0.30730
  largest force 47.5 meV/Å
point 7
DAV:  17    -0.451323927536E+03    0.44508E-06   -0.38691E-06  6800   0.245E-02
   1 F= -.45132393E+03 E0= -.45132393E+03  d E =-.114238E-13  mag=    -6.0000
  in kB      -7.87657    -3.88374    -3.95569    -0.29382    -4.21929     0.30537
  largest force 499.2 meV/Å
point 8
DAV:  23    -0.451372822448E+03   -0.38155E-06   -0.29798E-06  5904   0.178E-02
   1 F= -.45137282E+03 E0= -.45137282E+03  d E =-.266598E-16  mag=    -6.0000
  in kB      -6.91001    -5.99888    -4.55404    -0.04420    -0.27478    -0.34044
  largest force 66.4 meV/Å
point 9
DAV:  14    -0.451373321519E+03   -0.11916E-05   -0.77311E-06  7512   0.218E-02
   1 F= -.45137332E+03 E0= -.45137332E+03  d E =-.517150E-18  mag=    -6.0000
  in kB      -6.95104    -6.30038    -4.59983    -0.08681    -0.24034     0.03531
  largest force 42.2 meV/Å
point 10
DAV:  14    -0.451373771909E+03   -0.68793E-06   -0.28367E-06  5896   0.159E-02
   1 F= -.45137377E+03 E0= -.45137377E+03  d E =-.422659E-16  mag=    -6.0000
  in kB      -6.95409    -6.38123    -4.56860    -0.09120    -0.17855    -0.21138
  largest force 13.0 meV/Å
point 11
DAV:  14    -0.451373708570E+03   -0.50045E-06   -0.21933E-06  5584   0.169E-02
   1 F= -.45137371E+03 E0= -.45137371E+03  d E =-.244836E-15  mag=    -6.0000
  in kB      -6.98845    -6.33383    -4.70937    -0.01349    -0.21158    -0.13578
  largest force 24.9 meV/Å
point 12
DAV:  14    -0.451373802016E+03   -0.15503E-06   -0.89861E-07  5200   0.101E-02
   1 F= -.45137380E+03 E0= -.45137380E+03  d E =-.102156E-15  mag=    -6.0000
  in kB      -7.00409    -6.31591    -4.70177    -0.05927    -0.18953    -0.13698
  largest force 15.8 meV/Å
point 13
DAV:  14    -0.451373756301E+03   -0.14551E-06   -0.16796E-06  5456   0.140E-02
   1 F= -.45137376E+03 E0= -.45137376E+03  d E =-.612726E-16  mag=    -6.0000
  in kB      -7.02123    -6.31241    -4.56825    -0.05931    -0.22165    -0.11003
  largest force 35.8 meV/Å
point 14
DAV:  14    -0.451373869095E+03   -0.12502E-06   -0.11400E-06  5424   0.116E-02
   1 F= -.45137387E+03 E0= -.45137387E+03  d E =-.652008E-16  mag=    -6.0000
  in kB      -7.02805    -6.30597    -4.62671    -0.03105    -0.21111    -0.19364
  largest force 8.3 meV/Å
point 15
DAV:  14    -0.451373819153E+03   -0.20565E-06   -0.14833E-06  5536   0.110E-02
   1 F= -.45137382E+03 E0= -.45137382E+03  d E =-.123024E-15  mag=    -6.0000
  in kB      -6.94572    -6.40039    -4.74524    -0.05768    -0.20623    -0.21555
  largest force 24.5 meV/Å
point 16
DAV:  14    -0.451373923033E+03   -0.10851E-06   -0.10318E-06  5264   0.121E-02
   1 F= -.45137392E+03 E0= -.45137392E+03  d E =-.954003E-16  mag=    -6.0000
  in kB      -6.99601    -6.26815    -4.63353    -0.06850    -0.25140    -0.11956
  largest force 11.4 meV/Å
point 17
DAV:  14    -0.451373885408E+03   -0.15028E-06   -0.11732E-06  5248   0.127E-02
   1 F= -.45137389E+03 E0= -.45137389E+03  d E =-.316548E-16  mag=    -6.0000
  in kB      -7.01293    -6.33757    -4.63596    -0.06712    -0.19786    -0.22258
  largest force 15.7 meV/Å
point 18
DAV:  14    -0.451373930506E+03   -0.98313E-07   -0.12209E-06  5256   0.124E-02
   1 F= -.45137393E+03 E0= -.45137393E+03  d E =-.133659E-15  mag=    -6.0000
  in kB      -7.00968    -6.37710    -4.67682    -0.04134    -0.20209    -0.16315
  largest force 7.8 meV/Å
point 19
DAV:  53    -0.451355715423E+03   -0.19612E-05   -0.18383E-05 10920   0.313E-02
   1 F= -.45135572E+03 E0= -.45135572E+03  d E =-.968396E-21  mag=    -7.9995
  in kB      -6.68582    -6.30863    -4.65380    -0.21660    -0.34726    -0.08428
  largest force 63.5 meV/Å
point 20
DAV:  14    -0.451356077904E+03   -0.63152E-06   -0.17490E-06  5680   0.148E-02
   1 F= -.45135608E+03 E0= -.45135608E+03  d E =-.338087E-15  mag=    -8.0000
  in kB      -6.77775    -6.11886    -4.69041    -0.13190    -0.41611    -0.07501
  largest force 35.2 meV/Å
point 21
DAV:  14    -0.451355607992E+03   -0.76902E-06   -0.36845E-06  6312   0.177E-02
   1 F= -.45135561E+03 E0= -.45135561E+03  d E =-.209570E-11  mag=    -8.0000
  in kB      -6.69414    -6.40315    -5.01226    -0.06490     0.16857    -0.17898
  largest force 52.1 meV/Å
point 22
DAV:  14    -0.451356078922E+03   -0.23822E-06   -0.31896E-06  6248   0.172E-02
   1 F= -.45135608E+03 E0= -.45135608E+03  d E =-.138206E-11  mag=    -8.0000
  in kB      -6.79714    -6.14771    -4.72995    -0.13606    -0.41583    -0.07195
  largest force 35.4 meV/Å
point 23
DAV:  14    -0.451356079795E+03   -0.22010E-07   -0.14825E-07  5104   0.455E-03
   1 F= -.45135608E+03 E0= -.45135608E+03  d E =-.515937E-27  mag=    -8.0000
  in kB      -6.80595    -6.15574    -4.73145    -0.13186    -0.41912    -0.07242
  largest force 35.5 meV/Å
point 24
DAV:  27    -0.451372315282E+03   -0.19102E-05   -0.73202E-06  8190   0.228E-02
   1 F= -.45137232E+03 E0= -.45137232E+03  d E =-.376862E-20  mag=    -6.0001
  in kB      -7.04230    -6.12727    -4.64343     0.03783    -0.25720    -0.11570
  largest force 78.6 meV/Å
point 25
DAV:  14    -0.451368756660E+03   -0.20731E-05   -0.64790E-06  8430   0.186E-02
   1 F= -.45136876E+03 E0= -.45136876E+03  d E =-.350619E-27  mag=    -6.0000
  in kB      -6.86540    -6.94098    -5.33688     0.01252     0.81454    -0.36598
  largest force 128.9 meV/Å
point 26
DAV:  14    -0.451373730851E+03   -0.14838E-05   -0.59287E-06  8235   0.189E-02
   1 F= -.45137373E+03 E0= -.45137373E+03  d E =-.852534E-23  mag=    -6.0000
  in kB      -6.98039    -6.22944    -4.50666    -0.03160    -0.36904    -0.05058
  largest force 23.0 meV/Å
point 27
DAV:  14    -0.451373716586E+03   -0.90775E-07   -0.74780E-07  5610   0.902E-03
   1 F= -.45137372E+03 E0= -.45137372E+03  d E =-.444732E-22  mag=    -6.0000
  in kB      -6.96853    -6.32623    -4.67450    -0.07852    -0.29483    -0.18381
  largest force 12.9 meV/Å
point 28
DAV:  14    -0.451373861509E+03   -0.11965E-06   -0.56746E-07  5520   0.771E-03
   1 F= -.45137386E+03 E0= -.45137386E+03  d E =-.262095E-21  mag=    -6.0000
  in kB      -7.00544    -6.22679    -4.67312    -0.05493    -0.27678    -0.20150
  largest force 23.7 meV/Å
point 29
DAV:  14    -0.451373893061E+03   -0.12406E-06   -0.77604E-07  5520   0.929E-03
   1 F= -.45137389E+03 E0= -.45137389E+03  d E =-.598432E-21  mag=    -6.0000
  in kB      -7.01212    -6.39968    -4.68728    -0.03368    -0.17493    -0.12590
  largest force 12.5 meV/Å
point 30
DAV:  14    -0.451373872166E+03   -0.55981E-07   -0.67855E-07  5520   0.875E-03
   1 F= -.45137387E+03 E0= -.45137387E+03  d E =-.313376E-20  mag=    -6.0000
  in kB      -6.97247    -6.23881    -4.56787    -0.03682    -0.31416    -0.16809
  largest force 11.8 meV/Å
point 31
DAV:  14    -0.451373889535E+03   -0.11035E-06   -0.59103E-07  5520   0.831E-03
   1 F= -.45137389E+03 E0= -.45137389E+03  d E =-.610031E-20  mag=    -6.0000
  in kB      -7.01993    -6.24805    -4.67056    -0.05991    -0.30430    -0.18945
  largest force 11.3 meV/Å
point 32
DAV:  14    -0.451373869207E+03   -0.16044E-06   -0.63123E-07  5520   0.847E-03
   1 F= -.45137387E+03 E0= -.45137387E+03  d E =-.116649E-19  mag=    -6.0000
  in kB      -6.99739    -6.45497    -4.75454    -0.03975    -0.09157    -0.17807
  largest force 6.9 meV/Å
point 33
DAV:  14    -0.451373896721E+03   -0.70257E-07   -0.75738E-07  5520   0.829E-03
   1 F= -.45137390E+03 E0= -.45137390E+03  d E =-.192665E-19  mag=    -6.0000
  in kB      -6.96355    -6.25074    -4.54820    -0.04077    -0.32778    -0.14645
  largest force 10.9 meV/Å
point 34
DAV:  14    -0.451373869214E+03   -0.12244E-06   -0.76747E-07  5520   0.924E-03
   1 F= -.45137387E+03 E0= -.45137387E+03  d E =-.364593E-19  mag=    -6.0000
  in kB      -7.01247    -6.46974    -4.76615    -0.03978    -0.08841    -0.17901
  largest force 9.5 meV/Å
point 35
DAV:  14    -0.451373869471E+03   -0.13897E-08   -0.56753E-08  5520   0.265E-03
   1 F= -.45137387E+03 E0= -.45137387E+03  d E =-.636316E-19  mag=    -6.0000
  in kB      -7.00907    -6.46324    -4.76250    -0.03897    -0.09079    -0.18278
  largest force 7.5 meV/Å
```

The last point's cell, positions and forces are:

```
  volume of cell :      749.88
      direct lattice vectors                 reciprocal lattice vectors
     7.439911200  0.012901700 -0.004425700     0.134378559 -0.000483768 -0.054611930
     0.021205600 11.080913600 -0.045979300    -0.000187163  0.090029097 -0.052182629
     3.705856700  5.266020700  9.072013100     0.000064607  0.000456055  0.109938001

 POSITION                                       TOTAL-FORCE (eV/Angst)
 -----------------------------------------------------------------------------------
      9.23346      7.89859      8.85119         0.000829     -0.001649     -0.000616
      9.34344      8.31412      6.23922        -0.000105      0.002788      0.000013
      9.52867     13.57085      6.21073        -0.000307      0.000097     -0.000120
      9.07042     13.71583      8.83908         0.001280      0.000745      0.000750
      9.15601      5.38398      6.74131         0.000912      0.001127     -0.000102
      9.19363     10.85875      8.24147        -0.000146      0.000614      0.000226
      4.25964     12.37993      7.64063        -0.000959     -0.004634      0.002734
      4.32053     14.94435      7.48316        -0.001911      0.000931     -0.002982
      4.18375      6.87407      1.36837         0.000396     -0.000577     -0.001275
      4.21189      9.74085      1.65575         0.000678     -0.001163      0.000200
      6.87412     14.87579      7.36416         0.001241      0.002116     -0.001828
      6.81139     12.30816      7.54147         0.004413     -0.001795      0.002614
      3.22686      3.93131      4.49284         0.001140     -0.001051      0.000099
      3.19034     12.30662      4.21720        -0.000204     -0.000383      0.000851
      5.47646     13.51213      5.78000        -0.001080     -0.003439     -0.000883
      5.69051      2.84770      3.24161         0.001080      0.003439      0.000883
      5.39321      8.13583      3.21676        -0.000113      0.001165     -0.000252
      5.77377      8.22400      5.80485         0.000113     -0.001165      0.000252
      5.38750     11.01709      3.67054        -0.000650      0.001440     -0.000453
      5.77948      5.34275      5.35107         0.000650     -0.001440      0.000453
      8.05815      6.86997      4.64021        -0.000168      0.000454      0.001637
      7.99688      9.44107      4.44593        -0.000889     -0.001023     -0.001394
      4.24793      6.78977      7.46492         0.000789      0.000386      0.000113
      4.29458      9.39640      7.58345         0.001158     -0.000826     -0.000379
      3.10882      9.48986      4.38139         0.000168     -0.000454     -0.001637
      3.17010      6.91876      4.57567         0.000889      0.001023      0.001394
      6.91904      9.57007      1.55668        -0.000789     -0.000386     -0.000113
      6.87240      6.96343      1.43816        -0.001158      0.000826      0.000379
      1.82353      8.04572      2.78239         0.000105     -0.002788     -0.000013
      1.93352      8.46125      0.17042        -0.000829      0.001649      0.000616
      2.09655      2.64401      0.18253        -0.001280     -0.000745     -0.000750
      1.63830      2.78899      2.81088         0.000307     -0.000097      0.000120
      1.97334      5.50108      0.78014         0.000146     -0.000614     -0.000226
      2.01097     10.97585      2.28030        -0.000912     -0.001127      0.000102
      4.29286      1.48404      1.65744        -0.001241     -0.002116      0.001828
      4.35559      4.05168      1.48014        -0.004413      0.001795     -0.002614
      7.94012     12.42852      4.52877        -0.001140      0.001051     -0.000099
      7.97664      4.05322      4.80440         0.000204      0.000383     -0.000851
      6.90733      3.97991      1.38098         0.000959      0.004634     -0.002734
      6.84644      1.41549      1.53845         0.001911     -0.000931      0.002982
      6.98322      9.48577      7.65324        -0.000396      0.000577      0.001275
      6.95509      6.61899      7.36586        -0.000678      0.001163     -0.000200
      1.86353      8.17347      4.51302        -0.000000     -0.000000      0.000000
      1.85293      2.63301      4.53601        -0.000000     -0.000000     -0.000000
      5.60177      2.73015      1.51198        -0.001055     -0.002256      0.000935
      5.57223      8.28992      1.48956         0.000383      0.000226     -0.000040
      5.56520     13.62969      7.50963         0.001055      0.002256     -0.000935
      5.59474      8.06992      7.53205        -0.000383     -0.000226      0.000040
      7.46107      5.36711      6.06414        -0.000490      0.000561     -0.000187
      3.70590     10.99273      2.95747         0.000490     -0.000561      0.000187
      3.73030      5.33805      5.99816         0.002173     -0.004898      0.005189
      7.43668     11.02179      3.02345        -0.002173      0.004898     -0.005189
      0.01060      5.54046     -0.02299        -0.000000     -0.000000      0.000000
      3.73056      5.54691     -0.02520        -0.000000     -0.000000      0.000000
 -----------------------------------------------------------------------------------
    total drift:                               -0.000000     -0.000000     -0.000000
```

Strain 4 is ε₄ = 1.5%.

```
point 1
DAV:  32    -0.451348105566E+03   -0.17975E-05   -0.10339E-05  8336   0.225E-02
   1 F= -.45134811E+03 E0= -.45134811E+03  d E =-.218812E-26  mag=    -6.0000
  in kB      -8.27282    -8.83440    -9.19656     0.13117    -9.23884    -0.01359
  largest force 124.7 meV/Å
point 2
DAV:  19    -0.451320210858E+03   -0.74585E-06   -0.16855E-05  9912   0.271E-02
   1 F= -.45132021E+03 E0= -.45132021E+03  d E =-.150639E-18  mag=    -6.0000
  in kB      -9.87224   -12.26228   -13.89616     0.70332     3.99506     0.01549
  largest force 200.9 meV/Å
point 3
DAV:  17    -0.451367995625E+03    0.39053E-06   -0.88542E-06  8128   0.320E-02
   1 F= -.45136800E+03 E0= -.45136800E+03  d E =-.373729E-23  mag=    -6.0000
  in kB      -8.81840    -7.26386    -6.45704     0.18013    -3.13831     0.31916
  largest force 95.0 meV/Å
point 4
DAV:  15    -0.451369654535E+03   -0.50980E-06   -0.15307E-05  9568   0.273E-02
   1 F= -.45136965E+03 E0= -.45136965E+03  d E =-.208176E-13  mag=    -6.0000
  in kB      -7.95357    -8.23483    -8.16887     0.14248    -1.88564    -0.09400
  largest force 121.6 meV/Å
point 5
DAV:  14    -0.451372445254E+03    0.40619E-06   -0.67321E-06  6960   0.244E-02
   1 F= -.45137245E+03 E0= -.45137245E+03  d E =-.451138E-15  mag=    -6.0000
  in kB      -8.13903    -7.91725    -7.80139     0.13220    -2.60427     0.25830
  largest force 22.9 meV/Å
point 6
DAV:  30    -0.451372441157E+03   -0.23021E-05   -0.10544E-05  7824   0.269E-02
   1 F= -.45137244E+03 E0= -.45137244E+03  d E =-.375835E-26  mag=    -6.0003
  in kB      -8.21030    -7.97085    -7.80226     0.12780    -2.61173     0.27408
  largest force 14.0 meV/Å
point 7
DAV:  24    -0.451370030332E+03    0.96737E-06   -0.19981E-06  5248   0.135E-02
   1 F= -.45137003E+03 E0= -.45137003E+03  d E =-.624519E-14  mag=    -6.0000
  in kB      -8.43077    -8.75077    -8.76082     0.30239    -1.60917    -0.09014
  largest force 106.0 meV/Å
point 8
DAV:  30    -0.451372441157E+03   -0.23022E-05   -0.10544E-05  7824   0.269E-02
   1 F= -.45137244E+03 E0= -.45137244E+03  d E =-.375835E-26  mag=    -6.0003
  in kB      -8.21030    -7.97085    -7.80226     0.12780    -2.61173     0.27408
  largest force 14.0 meV/Å
point 9
DAV:  20    -0.451369977604E+03   -0.10828E-05   -0.44553E-06  6784   0.182E-02
   1 F= -.45136998E+03 E0= -.45136998E+03  d E =-.118570E-15  mag=    -6.0000
  in kB      -7.90361    -8.21427    -8.22587     0.30316    -1.62654    -0.09583
  largest force 90.9 meV/Å
point 10
DAV:  15    -0.451372760441E+03   -0.94342E-06   -0.17030E-05 10264   0.257E-02
   1 F= -.45137276E+03 E0= -.45137276E+03  d E =-.409199E-25  mag=    -6.0000
  in kB      -8.32590    -7.98833    -7.74292     0.20119    -2.26428     0.06716
  largest force 11.8 meV/Å
point 11
DAV:  14    -0.451372457879E+03   -0.99102E-06   -0.97224E-06  7968   0.215E-02
   1 F= -.45137246E+03 E0= -.45137246E+03  d E =-.464591E-17  mag=    -6.0000
  in kB      -8.15751    -8.21661    -7.82948     0.19208    -1.66095     0.08956
  largest force 17.6 meV/Å
point 12
DAV:  14    -0.451372878089E+03   -0.10323E-05   -0.12310E-06  5360   0.158E-02
   1 F= -.45137288E+03 E0= -.45137288E+03  d E =-.834064E-15  mag=    -6.0000
  in kB      -8.08574    -7.84199    -7.62701     0.20348    -2.23694     0.12831
  largest force 12.6 meV/Å
point 13
DAV:  31    -0.451372759059E+03   -0.12905E-05   -0.13661E-05  8712   0.338E-02
   1 F= -.45137276E+03 E0= -.45137276E+03  d E =-.334303E-64  mag=    -5.9994
  in kB      -8.22059    -7.86980    -7.60885     0.19860    -2.27756     0.06921
  largest force 11.2 meV/Å
point 14
DAV:  14    -0.451372432023E+03   -0.61993E-06   -0.21424E-06  5392   0.182E-02
   1 F= -.45137243E+03 E0= -.45137243E+03  d E =-.844377E-30  mag=    -6.0000
  in kB      -8.12903    -8.11862    -7.90601     0.14606    -1.83937     0.22205
  largest force 25.8 meV/Å
point 15
DAV:  14    -0.451372861129E+03   -0.59808E-07   -0.22317E-06  5360   0.173E-02
   1 F= -.45137286E+03 E0= -.45137286E+03  d E =-.145895E-13  mag=    -6.0000
  in kB      -8.11592    -7.84210    -7.65448     0.18186    -2.32046     0.15138
  largest force 8.4 meV/Å
point 16
DAV:  14    -0.451372660384E+03   -0.23921E-06   -0.16579E-06  5272   0.180E-02
   1 F= -.45137266E+03 E0= -.45137266E+03  d E =-.912589E-19  mag=    -6.0000
  in kB      -8.07190    -7.97539    -7.86197     0.17280    -2.19454     0.26158
  largest force 24.9 meV/Å
point 17
DAV:  14    -0.451372889219E+03   -0.79170E-07   -0.10273E-06  5192   0.121E-02
   1 F= -.45137289E+03 E0= -.45137289E+03  d E =-.114569E-15  mag=    -6.0000
  in kB      -8.15142    -7.91406    -7.73386     0.17494    -2.23665     0.16112
  largest force 6.1 meV/Å
point 18
DAV:  14    -0.451372823217E+03    0.59721E-07   -0.12248E-06  5144   0.149E-02
   1 F= -.45137282E+03 E0= -.45137282E+03  d E =-.876561E-15  mag=    -6.0000
  in kB      -8.16309    -8.01466    -7.79189     0.12406    -2.14716     0.20219
  largest force 12.5 meV/Å
point 19
DAV:  31    -0.451372886667E+03   -0.86454E-06   -0.13812E-05  8688   0.313E-02
   1 F= -.45137289E+03 E0= -.45137289E+03  d E =-.344568E-31  mag=    -5.9994
  in kB      -8.16206    -7.91160    -7.72087     0.16782    -2.24272     0.17232
  largest force 5.3 meV/Å
point 20
DAV:  14    -0.451372889699E+03   -0.10616E-07   -0.24160E-07  5248   0.529E-03
   1 F= -.45137289E+03 E0= -.45137289E+03  d E =-.505242E-15  mag=    -6.0000
  in kB      -8.15437    -7.92017    -7.73259     0.17311    -2.22966     0.16572
  largest force 5.1 meV/Å
```

The last point's cell, positions and forces are:

```
  volume of cell :      757.42
      direct lattice vectors                 reciprocal lattice vectors
     7.439911200  0.012868200 -0.004373600     0.134378559 -0.000078279 -0.054065224
     0.021205600 11.080565300  0.036663200    -0.000187163  0.090421640 -0.052338965
     3.705856700  5.334748100  9.203144800     0.000064606 -0.000360256  0.108841323

 POSITION                                       TOTAL-FORCE (eV/Angst)
 -----------------------------------------------------------------------------------
      9.24995      7.99807      9.01545        -0.000079      0.003509      0.002243
      9.34392      8.33502      6.34799        -0.000313     -0.000128     -0.001020
      9.51930     13.55140      6.35563        -0.000107     -0.001619     -0.000511
      9.06853     13.84748      9.05166        -0.002122     -0.002962     -0.002159
      9.15801      5.42015      6.84264        -0.000756     -0.000708     -0.002227
      9.19330     10.93862      8.41488        -0.002153     -0.000683     -0.000976
      4.27567     12.41988      7.79108        -0.000684     -0.003951     -0.000045
      4.30596     14.98509      7.66498        -0.000056     -0.002336     -0.001567
      4.18628      6.88141      1.40624        -0.001896     -0.004322     -0.001910
      4.20059      9.74114      1.78283        -0.002446     -0.000192      0.000240
      6.86102     14.94974      7.56770        -0.000379     -0.000918     -0.001797
      6.82909     12.38062      7.71627         0.001358     -0.000718      0.002403
      3.22850      3.96498      4.60472         0.001566      0.001875      0.000089
      3.19231     12.34697      4.32055         0.000722     -0.000315     -0.001151
      5.49755     13.58655      5.95533        -0.000926      0.000035      0.000813
      5.66942      2.84163      3.28011         0.000926     -0.000035     -0.000813
      5.40390      8.09650      3.29185         0.000069     -0.000994      0.000268
      5.76307      8.33169      5.94359        -0.000069      0.000994     -0.000268
      5.38465     11.03044      3.78357        -0.001038      0.002081     -0.000009
      5.78232      5.39774      5.45186         0.001038     -0.002081      0.000009
      8.05631      6.90519      4.73651         0.001192     -0.000843     -0.000162
      7.99797      9.47560      4.56327         0.000436      0.000858     -0.000790
      4.25762      6.84039      7.56262        -0.000913     -0.002764     -0.000852
      4.28881      9.44103      7.77265        -0.000556      0.000708     -0.000687
      3.11067      9.52299      4.49892        -0.001192      0.000843      0.000162
      3.16901      6.95258      4.67217        -0.000436     -0.000858      0.000790
      6.90935      9.58779      1.67281         0.000913      0.002764      0.000852
      6.87817      6.98715      1.46279         0.000556     -0.000708      0.000687
      1.82305      8.09316      2.88745         0.000313      0.000128      0.001020
      1.91702      8.43011      0.21999         0.000079     -0.003509     -0.002243
      2.09844      2.58070      0.18377         0.002122      0.002962      0.002159
      1.64767      2.87678      2.87980         0.000107      0.001619      0.000511
      1.97367      5.48957      0.82056         0.002153      0.000683      0.000976
      2.00896     11.00803      2.39280         0.000756      0.000708      0.002227
      4.30595      1.47844      1.66773         0.000379      0.000918      0.001797
      4.33788      4.04756      1.51917        -0.001358      0.000718     -0.002403
      7.93847     12.46320      4.63072        -0.001566     -0.001875     -0.000089
      7.97466      4.08121      4.91489        -0.000722      0.000315      0.001151
      6.89130      4.00831      1.44435         0.000684      0.003951      0.000045
      6.86101      1.44310      1.57046         0.000056      0.002336      0.001567
      6.98070      9.54678      7.82919         0.001896      0.004322      0.001910
      6.96638      6.68704      7.45261         0.002446      0.000192     -0.000240
      1.86353      8.20766      4.61990        -0.000000     -0.000000     -0.000000
      1.85293      2.66737      4.60157        -0.000000     -0.000000     -0.000000
      5.60028      2.74205      1.54767        -0.000061     -0.000296      0.002615
      5.56876      8.30250      1.56722         0.001397     -0.001291      0.000055
      5.56669     13.68613      7.68776         0.000061      0.000296     -0.002615
      5.59821      8.12568      7.66821        -0.001397      0.001291     -0.000055
      7.46367      5.41217      6.16471         0.000746     -0.002250     -0.002769
      3.70331     11.01601      3.07073        -0.000746      0.002250      0.002769
      3.73321      5.38291      6.10111        -0.000590     -0.001905     -0.002383
      7.43377     11.04527      3.13432         0.000590      0.001905      0.002383
      0.01060      5.54028      0.01833        -0.000000     -0.000000     -0.000000
      3.73056      5.54672      0.01614        -0.000000     -0.000000     -0.000000
 -----------------------------------------------------------------------------------
    total drift:                                0.000000      0.000000      0.000000
```

Strain 4 reversed is ε₄ = −1.5%.

```
point 1
DAV:  72    -0.450633391654E+03   -0.15256E-05   -0.22836E-06  5784   0.149E-02
   1 F= -.45063339E+03 E0= -.45062694E+03  d E =-.128941E-01  mag=    -7.0745
  in kB      -7.69790    -7.08681    -6.59152    -0.36519     8.89707    -0.72883
  largest force 164.2 meV/Å
point 2
DAV:  34    -0.450616051782E+03   -0.21889E-05   -0.27824E-06  6288   0.126E-02
   1 F= -.45061605E+03 E0= -.45060961E+03  d E =-.128736E-01  mag=    -7.0708
  in kB      -7.78766    -6.81122    -9.64029    -0.34919    -3.31792    -0.45404
  largest force 222.7 meV/Å
point 3
DAV:  18    -0.451338880263E+03   -0.13298E-05   -0.10075E-05  8616   0.235E-02
   1 F= -.45133888E+03 E0= -.45133888E+03  d E =-.709632E-18  mag=    -8.0000
  in kB      -6.79941    -8.35848    -7.89983     0.04038     3.47836     0.60979
  largest force 310.4 meV/Å
point 4
DAV:  16    -0.451343590623E+03   -0.61107E-06   -0.13784E-05  9920   0.286E-02
   1 F= -.45134359E+03 E0= -.45134359E+03  d E =-.736307E-22  mag=    -8.0000
  in kB      -7.77904    -8.68927    -9.42541    -0.07027    -0.88628     0.20921
  largest force 188.0 meV/Å
point 5
DAV:  15    -0.451351740197E+03   -0.83680E-06   -0.84746E-06  7792   0.268E-02
   1 F= -.45135174E+03 E0= -.45135174E+03  d E =-.416158E-21  mag=    -8.0000
  in kB      -7.24596    -7.78748    -8.80875    -0.38389     1.56228    -0.63193
  largest force 83.4 meV/Å
point 6
DAV:  17    -0.451352130079E+03   -0.16246E-05   -0.42948E-06  6800   0.231E-02
   1 F= -.45135213E+03 E0= -.45135213E+03  d E =-.168921E-12  mag=    -8.0000
  in kB      -7.11141    -7.41592    -7.18397    -0.30824     3.64973     0.26166
  largest force 119.5 meV/Å
point 7
DAV:  15    -0.451355370803E+03   -0.12387E-05   -0.52749E-06  6600   0.206E-02
   1 F= -.45135537E+03 E0= -.45135537E+03  d E =-.113449E-22  mag=    -8.0000
  in kB      -6.99257    -7.81847    -8.28202    -0.18264     2.12052     0.05742
  largest force 25.9 meV/Å
point 8
DAV:  15    -0.451355112089E+03   -0.16558E-05   -0.74948E-06  7832   0.223E-02
   1 F= -.45135511E+03 E0= -.45135511E+03  d E =-.117320E-21  mag=    -8.0000
  in kB      -7.17415    -7.79691    -8.43622    -0.26589     1.58197    -0.16177
  largest force 34.5 meV/Å
point 9
DAV:  34    -0.451371967151E+03   -0.14414E-06   -0.45860E-06  7432   0.264E-02
   1 F= -.45137197E+03 E0= -.45137197E+03  d E =-.172303E-21  mag=    -5.9998
  in kB      -7.17672    -7.71283    -8.15973    -0.03303     2.26418     0.02206
  largest force 52.6 meV/Å
point 10
DAV:  15    -0.451371140760E+03   -0.12076E-06   -0.66592E-06  7336   0.210E-02
   1 F= -.45137114E+03 E0= -.45137114E+03  d E =-.196597E-18  mag=    -6.0000
  in kB      -7.34600    -7.40613    -7.83268    -0.29106     1.92443    -0.39157
  largest force 51.3 meV/Å
point 11
DAV:  14    -0.451373336980E+03   -0.26219E-05   -0.92125E-06  8360   0.243E-02
   1 F= -.45137334E+03 E0= -.45137334E+03  d E =-.548641E-14  mag=    -6.0000
  in kB      -7.26595    -7.67960    -7.91705    -0.09790     2.31235    -0.16579
  largest force 13.8 meV/Å
point 12
DAV:  14    -0.451372595241E+03   -0.14477E-05   -0.56336E-06  6760   0.193E-02
   1 F= -.45137260E+03 E0= -.45137260E+03  d E =-.167835E-13  mag=    -6.0000
  in kB      -7.39860    -7.57603    -7.94525    -0.21275     1.83457    -0.42339
  largest force 26.8 meV/Å
point 13
DAV:  14    -0.451373400231E+03   -0.66132E-06   -0.35635E-06  5840   0.192E-02
   1 F= -.45137340E+03 E0= -.45137340E+03  d E =-.480344E-13  mag=    -6.0000
  in kB      -7.27817    -7.62500    -7.96018    -0.13107     2.18086    -0.21667
  largest force 12.1 meV/Å
point 14
DAV:  14    -0.451373236664E+03   -0.37774E-06   -0.11960E-06  5432   0.116E-02
   1 F= -.45137324E+03 E0= -.45137324E+03  d E =-.825507E-13  mag=    -6.0000
  in kB      -7.27418    -7.66185    -8.05213    -0.20808     2.06340    -0.30600
  largest force 7.4 meV/Å
point 15
DAV:  32    -0.451373398450E+03   -0.19226E-05   -0.54915E-06  7016   0.237E-02
   1 F= -.45137340E+03 E0= -.45137340E+03  d E =-.495323E-17  mag=    -5.9993
  in kB      -7.28932    -7.63675    -7.96352    -0.13103     2.19255    -0.20508
  largest force 5.5 meV/Å
point 16
DAV:  14    -0.451373401800E+03   -0.26870E-07   -0.22802E-07  5248   0.522E-03
   1 F= -.45137340E+03 E0= -.45137340E+03  d E =-.657630E-17  mag=    -6.0000
  in kB      -7.30120    -7.64860    -7.98482    -0.13179     2.18573    -0.20801
  largest force 4.5 meV/Å
```

The last point's cell, positions and forces are:

```
  volume of cell :      757.42
      direct lattice vectors                 reciprocal lattice vectors
     7.439911200  0.012935200 -0.004567200     0.134378559 -0.000889312 -0.054072481
     0.021205600 11.081261900 -0.129550600    -0.000187162  0.089646684 -0.050988452
     3.705856700  5.197293300  9.124154400     0.000064607  0.001272416  0.108848164

 POSITION                                       TOTAL-FORCE (eV/Angst)
 -----------------------------------------------------------------------------------
      9.21608      7.76142      8.90015        -0.000146     -0.000348     -0.000765
      9.34208      8.32930      6.22049         0.000370     -0.000730      0.000916
      9.52121     13.55381      6.15669         0.000275     -0.000281     -0.000332
      9.08596     13.62152      8.84473         0.000197     -0.000046     -0.000342
      9.15517      5.35064      6.75871         0.000911      0.000279     -0.001097
      9.19453     10.78351      8.25380        -0.003109     -0.000474     -0.000910
      4.25332     12.33987      7.66918        -0.000498     -0.001061      0.000623
      4.33283     14.89756      7.42161         0.000298      0.000561     -0.000895
      4.17774      6.87300      1.32885        -0.001856     -0.001805     -0.001396
      4.22475      9.73513      1.59587         0.000042     -0.000204     -0.000008
      6.88578     14.80537      7.28874         0.000548     -0.000072     -0.001112
      6.80363     12.24330      7.55143         0.001957     -0.003676      0.001628
      3.23510      3.88662      4.51075         0.000168      0.000120     -0.000074
      3.18126     12.26300      4.18045        -0.000438     -0.000159      0.000456
      5.46701     13.40388      5.75845         0.000017     -0.001819     -0.000588
      5.69996      2.88761      3.23159        -0.000017      0.001819      0.000588
      5.39317      8.13929      3.17640        -0.001949      0.000404      0.000251
      5.77380      8.15220      5.81364         0.001949     -0.000404     -0.000251
      5.38890     11.00730      3.61782        -0.000331      0.000435      0.000447
      5.77807      5.28419      5.37222         0.000331     -0.000435     -0.000447
      8.05827      6.84015      4.66374         0.000520     -0.000606     -0.001797
      7.99695      9.40590      4.39099         0.000497     -0.000704      0.003062
      4.23579      6.74578      7.48456        -0.000170      0.000916     -0.000505
      4.30357      9.35453      7.57498         0.000757     -0.000739     -0.002467
      3.10870      9.45134      4.32629        -0.000520      0.000606      0.001797
      3.17002      6.88559      4.59904        -0.000497      0.000704     -0.003062
      6.93118      9.54571      1.50548         0.000170     -0.000916      0.000505
      6.86340      6.93696      1.41506        -0.000757      0.000739      0.002467
      1.82489      7.96219      2.76954        -0.000370      0.000730     -0.000916
      1.95090      8.53007      0.08989         0.000146      0.000348      0.000765
      2.08101      2.66997      0.14530        -0.000197      0.000046      0.000342
      1.64576      2.73768      2.83335        -0.000275      0.000281      0.000332
      1.97245      5.50798      0.73624         0.003109      0.000474      0.000910
      2.01181     10.94085      2.23133        -0.000911     -0.000279      0.001097
      4.28120      1.48612      1.70130        -0.000548      0.000072      0.001112
      4.36334      4.04819      1.43861        -0.001957      0.003676     -0.001628
      7.93188     12.40487      4.47928        -0.000168     -0.000120      0.000074
      7.98572      4.02850      4.80958         0.000438      0.000159     -0.000456
      6.91366      3.95162      1.32085         0.000498      0.001061     -0.000623
      6.83414      1.39393      1.56842        -0.000298     -0.000561      0.000895
      6.98923      9.41849      7.66119         0.001856      0.001805      0.001396
      6.94222      6.55636      7.39416        -0.000042      0.000204      0.000008
      1.86353      8.13928      4.49730        -0.000000     -0.000000     -0.000000
      1.85293      2.59865      4.56208        -0.000000     -0.000000      0.000000
      5.59915      2.71687      1.50550         0.001693     -0.002633      0.000595
      5.57531      8.27536      1.44667         0.002191      0.001666      0.000328
      5.56782     13.57462      7.48453        -0.001693      0.002633     -0.000595
      5.59166      8.01613      7.54336        -0.002191     -0.001666     -0.000328
      7.46008      5.32199      6.08276         0.001157     -0.001193     -0.000484
      3.70690     10.96950      2.90728        -0.001157      0.001193      0.000484
      3.72977      5.29263      6.01806        -0.000625     -0.000433      0.002398
      7.43721     10.99886      2.97198         0.000625      0.000433     -0.002398
      0.01060      5.54063     -0.06478        -0.000000     -0.000000      0.000000
      3.73056      5.54710     -0.06706        -0.000000     -0.000000      0.000000
 -----------------------------------------------------------------------------------
    total drift:                                0.000000      0.000000      0.000000
```

Strain 5 is ε₅ = 1.5%.

```
point 1
DAV:  33    -0.451354701244E+03   -0.25245E-05   -0.28468E-06  5976   0.262E-02
   1 F= -.45135470E+03 E0= -.45135470E+03  d E =-.731841E-21  mag=    -5.9998
  in kB      -7.87038    -7.42184    -8.97253    -0.29855    -0.04607    -7.16799
  largest force 207.4 meV/Å
point 2
DAV:  17    -0.451366386743E+03   -0.70515E-06   -0.18491E-05 11320   0.310E-02
   1 F= -.45136639E+03 E0= -.45136639E+03  d E =-.120511E-12  mag=    -6.0000
  in kB      -7.82420    -7.55557    -8.65888    -0.30136     0.07105    -0.32976
  largest force 93.4 meV/Å
point 3
DAV:  20    -0.451360395146E+03   -0.59969E-06   -0.50934E-06  6864   0.206E-02
   1 F= -.45136040E+03 E0= -.45136040E+03  d E =-.315720E-14  mag=    -6.0000
  in kB      -6.60531    -8.51936    -8.42398    -0.17345     1.47834    -0.83226
  largest force 215.6 meV/Å
point 4
DAV:  16    -0.451372086414E+03   -0.42805E-06   -0.63856E-06  7304   0.230E-02
   1 F= -.45137209E+03 E0= -.45137209E+03  d E =-.118801E-16  mag=    -6.0000
  in kB      -7.18505    -7.16446    -7.28178    -0.28837    -0.17078    -1.64704
  largest force 38.9 meV/Å
point 5
DAV:  16    -0.451371425750E+03   -0.61859E-06   -0.45578E-06  6160   0.223E-02
   1 F= -.45137143E+03 E0= -.45137143E+03  d E =-.190462E-17  mag=    -6.0000
  in kB      -7.21784    -7.93375    -7.21692    -0.25806     0.64649    -2.10178
  largest force 50.1 meV/Å
point 6
DAV:  34    -0.451372086719E+03   -0.15490E-05   -0.78990E-06  8136   0.294E-02
   1 F= -.45137209E+03 E0= -.45137209E+03  d E =-.543605E-21  mag=    -6.0000
  in kB      -7.15107    -7.10700    -7.22249    -0.29999    -0.19328    -1.63924
  largest force 38.4 meV/Å
point 7
DAV:  17    -0.451367484663E+03    0.12875E-05   -0.10081E-05  7888   0.230E-02
   1 F= -.45136748E+03 E0= -.45136748E+03  d E =-.317447E-15  mag=    -6.0000
  in kB      -7.30351    -8.58397    -8.60563    -0.19763     1.31565    -2.45536
  largest force 95.6 meV/Å
point 8
DAV:  14    -0.451372940674E+03    0.23715E-05   -0.26239E-05 12152   0.305E-02
   1 F= -.45137294E+03 E0= -.45137294E+03  d E =-.141303E-14  mag=    -6.0000
  in kB      -6.90539    -6.90591    -6.97264    -0.26600    -0.12375    -1.97149
  largest force 49.2 meV/Å
point 9
DAV:  14    -0.451371855267E+03   -0.15401E-05   -0.78366E-06  7920   0.201E-02
   1 F= -.45137186E+03 E0= -.45137186E+03  d E =-.656304E-13  mag=    -6.0000
  in kB      -7.13632    -6.85240    -7.10846    -0.16022    -0.47204    -1.54573
  largest force 42.4 meV/Å
point 10
DAV:  20    -0.451373000286E+03   -0.10159E-05   -0.45901E-06  6948   0.183E-02
   1 F= -.45137300E+03 E0= -.45137300E+03  d E =-.493630E-24  mag=    -6.0000
  in kB      -7.17955    -7.24506    -7.41395    -0.27988    -0.21669    -1.85345
  largest force 17.5 meV/Å
point 11
DAV:  14    -0.451373014546E+03   -0.12311E-06   -0.11086E-06  5248   0.113E-02
   1 F= -.45137301E+03 E0= -.45137301E+03  d E =-.133604E-20  mag=    -6.0000
  in kB      -7.10027    -7.19831    -7.43422    -0.24298    -0.15195    -1.80004
  largest force 19.5 meV/Å
point 12
DAV:  14    -0.451373102138E+03   -0.10495E-06   -0.86874E-07  5248   0.977E-03
   1 F= -.45137310E+03 E0= -.45137310E+03  d E =-.155949E-18  mag=    -6.0000
  in kB      -7.15015    -7.30083    -7.45682    -0.26085    -0.06208    -1.76864
  largest force 14.9 meV/Å
point 13
DAV:  14    -0.451372960402E+03   -0.29751E-06   -0.13836E-06  5376   0.123E-02
   1 F= -.45137296E+03 E0= -.45137296E+03  d E =-.449002E-17  mag=    -6.0000
  in kB      -7.31061    -7.27231    -7.43653    -0.26187    -0.25274    -1.83540
  largest force 26.5 meV/Å
point 14
DAV:  14    -0.451372895340E+03   -0.32480E-06   -0.18026E-06  5680   0.138E-02
   1 F= -.45137290E+03 E0= -.45137290E+03  d E =-.181574E-14  mag=    -6.0000
  in kB      -7.25935    -7.31544    -7.55657    -0.27619    -0.18657    -1.83476
  largest force 10.8 meV/Å
point 15
DAV:  14    -0.451373090578E+03   -0.35068E-06   -0.17636E-06  5544   0.120E-02
   1 F= -.45137309E+03 E0= -.45137309E+03  d E =-.380849E-14  mag=    -6.0000
  in kB      -7.15427    -7.20561    -7.47397    -0.29518    -0.21747    -1.81958
  largest force 23.6 meV/Å
point 16
DAV:  14    -0.451373132762E+03   -0.31469E-07   -0.59901E-07  5196   0.867E-03
   1 F= -.45137313E+03 E0= -.45137313E+03  d E =-.134523E-13  mag=    -6.0000
  in kB      -7.12888    -7.27236    -7.53317    -0.28723    -0.10440    -1.79177
  largest force 22.2 meV/Å
point 17
DAV:  14    -0.451373159055E+03   -0.71392E-07   -0.56658E-07  5248   0.877E-03
   1 F= -.45137316E+03 E0= -.45137316E+03  d E =-.106453E-13  mag=    -6.0000
  in kB      -7.23295    -7.32637    -7.51002    -0.28073    -0.12413    -1.80402
  largest force 8.9 meV/Å
point 18
DAV:  34    -0.451373156371E+03   -0.67040E-06   -0.30295E-06  6024   0.217E-02
   1 F= -.45137316E+03 E0= -.45137316E+03  d E =-.126615E-14  mag=    -5.9997
  in kB      -7.26400    -7.34087    -7.51292    -0.28678    -0.12954    -1.79658
  largest force 8.3 meV/Å
point 19
DAV:  14    -0.451371834474E+03    0.17885E-05   -0.32622E-06  6664   0.174E-02
   1 F= -.45137183E+03 E0= -.45137183E+03  d E =-.570860E-25  mag=    -6.0000
  in kB      -6.69017    -7.61864    -7.65674    -0.22712     0.93076    -2.02852
  largest force 42.7 meV/Å
point 20
DAV:  15    -0.451373290826E+03   -0.23461E-05   -0.11265E-05  8152   0.217E-02
   1 F= -.45137329E+03 E0= -.45137329E+03  d E =-.827994E-22  mag=    -6.0000
  in kB      -7.31193    -7.62497    -7.75379    -0.27191     0.17141    -1.88752
  largest force 15.7 meV/Å
point 21
DAV:  14    -0.451373158983E+03   -0.19908E-06   -0.21953E-06  5312   0.184E-02
   1 F= -.45137316E+03 E0= -.45137316E+03  d E =-.126836E-19  mag=    -6.0000
  in kB      -7.16758    -7.25097    -7.43696    -0.27879    -0.12601    -1.81729
  largest force 7.0 meV/Å
point 22
DAV:  14    -0.451373159325E+03   -0.34037E-07   -0.25069E-07  5008   0.584E-03
   1 F= -.45137316E+03 E0= -.45137316E+03  d E =-.214439E-17  mag=    -6.0000
  in kB      -7.23815    -7.32872    -7.51437    -0.27879    -0.12287    -1.80749
  largest force 5.8 meV/Å
```

The last point's cell, positions and forces are:

```
  volume of cell :      757.42
      direct lattice vectors                 reciprocal lattice vectors
     7.439877700  0.012901700  0.051328900     0.134791634 -0.000483769 -0.055076748
     0.020857300 11.080913600 -0.046284700     0.000200304  0.090029097 -0.051662305
     3.774584100  5.266020700  9.191443500    -0.000751725  0.000456055  0.108844259

 POSITION                                       TOTAL-FORCE (eV/Angst)
 -----------------------------------------------------------------------------------
      9.33459      7.87948      9.02626         0.000356      0.001814     -0.000609
      9.35181      8.33935      6.35411         0.001507     -0.002546     -0.000393
      9.52942     13.54494      6.32830        -0.000113     -0.001044     -0.000935
      9.19022     13.72466      9.01767        -0.001426      0.000812      0.000196
      9.19789      5.38374      6.86890        -0.001229     -0.000555      0.000432
      9.26691     10.85248      8.40068         0.001518      0.000690      0.001253
      4.32071     12.37762      7.75521        -0.000714     -0.000551     -0.001969
      4.37402     14.93740      7.56801        -0.001327      0.001391      0.001319
      4.19086      6.87772      1.39260         0.000336      0.001674      0.001068
      4.23542      9.74030      1.70944        -0.000623     -0.000563      0.000534
      6.93094     14.87805      7.48694        -0.000754      0.001252      0.000014
      6.87704     12.31315      7.69431        -0.001969      0.004486     -0.003066
      3.27535      3.91765      4.59611        -0.001696      0.002701      0.001340
      3.21383     12.29844      4.27912         0.001526      0.001198     -0.000541
      5.56226     13.49060      5.89810        -0.001208      0.002023     -0.000068
      5.67306      2.86924      3.29839         0.001208     -0.002023      0.000068
      5.38569      8.11687      3.27723         0.002153      0.000373      0.000662
      5.84963      8.24296      5.91926        -0.002153     -0.000373     -0.000662
      5.40686     11.01615      3.73259         0.001452     -0.001527     -0.001510
      5.82846      5.34368      5.46390        -0.001452      0.001527      0.001510
      8.09628      6.86739      4.75657        -0.000289     -0.000065     -0.000509
      8.02804      9.43562      4.52262         0.000919      0.001686      0.002020
      4.29460      6.80329      7.54461        -0.000003      0.000751      0.002449
      4.35370      9.40860      7.68785         0.000755     -0.000252      0.000833
      3.13904      9.49244      4.43991         0.000289      0.000065      0.000509
      3.20728      6.92421      4.67387        -0.000919     -0.001686     -0.002020
      6.94072      9.55655      1.65188         0.000003     -0.000751     -0.002449
      6.88162      6.95124      1.50863        -0.000755      0.000252     -0.000833
      1.88351      8.02048      2.84238        -0.001507      0.002546      0.000393
      1.90073      8.48036      0.17023        -0.000356     -0.001814      0.000609
      2.04510      2.63518      0.17881         0.001426     -0.000812     -0.000196
      1.70590      2.81490      2.86818         0.000113      0.001044      0.000935
      1.96841      5.50736      0.79581        -0.001518     -0.000690     -0.001253
      2.03743     10.97610      2.32759         0.001229      0.000555     -0.000432
      4.30438      1.48179      1.70955         0.000754     -0.001252     -0.000014
      4.35828      4.04669      1.50217         0.001969     -0.004486      0.003066
      7.95997     12.44219      4.60038         0.001696     -0.002701     -0.001340
      8.02149      4.06139      4.91736        -0.001526     -0.001198      0.000541
      6.91461      3.98222      1.44128         0.000714      0.000551      0.001969
      6.86130      1.42243      1.62848         0.001327     -0.001391     -0.001319
      7.04446      9.48212      7.80388        -0.000336     -0.001674     -0.001068
      6.99990      6.61953      7.48705         0.000623      0.000563     -0.000534
      1.89772      8.17347      4.57258         0.000000     -0.000000      0.000000
      1.88729      2.63301      4.59572         0.000000     -0.000000      0.000000
      5.61093      2.73105      1.56833        -0.002043      0.003264     -0.000143
      5.58786      8.28414      1.55240        -0.001691     -0.002677     -0.002067
      5.62439     13.62879      7.62816         0.002043     -0.003264      0.000143
      5.64746      8.07570      7.64409         0.001691      0.002677      0.002067
      7.50654      5.36860      6.18364        -0.000816      0.000704      0.000722
      3.72878     10.99124      3.01284         0.000816     -0.000704     -0.000722
      3.77618      5.33793      6.09077         0.000139      0.000493     -0.001601
      7.45914     11.02190      3.10572        -0.000139     -0.000493      0.001601
      0.01043      5.54046     -0.02314         0.000000     -0.000000      0.000000
      3.73037      5.54691      0.00252         0.000000     -0.000000      0.000000
 -----------------------------------------------------------------------------------
    total drift:                               -0.000000      0.000000     -0.000000
```

Strain 5 reversed is ε₅ = −1.5%.

```
point 1
DAV:  35    -0.451355579988E+03   -0.96777E-06   -0.52147E-06  6936   0.208E-02
   1 F= -.45135558E+03 E0= -.45135558E+03  d E =-.612623E-22  mag=    -5.9998
  in kB      -7.47693    -7.85071    -6.45218     0.26477    -0.06092     7.13203
  largest force 193.8 meV/Å
point 2
DAV:  17    -0.451364456608E+03    0.20658E-05   -0.24198E-05 12360   0.339E-02
   1 F= -.45136446E+03 E0= -.45136446E+03  d E =-.279309E-17  mag=    -6.0000
  in kB      -8.96143    -9.23887   -10.15398     0.31645    -0.20451    -0.31555
  largest force 79.5 meV/Å
point 3
DAV:  15    -0.451369757291E+03   -0.29524E-06   -0.16973E-05 10088   0.336E-02
   1 F= -.45136976E+03 E0= -.45136976E+03  d E =-.163613E-21  mag=    -6.0000
  in kB      -8.76873    -7.77328    -7.44614     0.31486    -0.60315     1.40629
  largest force 127.1 meV/Å
point 4
DAV:  16    -0.451364456630E+03   -0.25570E-05   -0.26659E-05 12328   0.286E-02
   1 F= -.45136446E+03 E0= -.45136446E+03  d E =-.163071E-77  mag=    -6.0000
  in kB      -8.36230    -9.08770    -8.71811     0.29282     1.36846     3.10408
  largest force 138.0 meV/Å
point 5
DAV:  36    -0.451369758432E+03   -0.30804E-06   -0.92237E-06  8528   0.357E-02
   1 F= -.45136976E+03 E0= -.45136976E+03  d E =-.542683E-15  mag=    -6.0012
  in kB      -8.41493    -7.42062    -7.10355     0.32081    -0.58674     1.41127
  largest force 130.2 meV/Å
point 6
DAV:  28    -0.451337831146E+03    0.21017E-06   -0.23512E-06  5528   0.158E-02
   1 F= -.45133783E+03 E0= -.45133783E+03  d E =-.195872E-79  mag=    -6.0000
  in kB      -8.39298   -10.61736   -11.78658     0.51874     2.34287     1.03855
  largest force 302.5 meV/Å
point 7
DAV:  17    -0.451372314358E+03   -0.14695E-05   -0.41740E-06  6992   0.190E-02
   1 F= -.45137231E+03 E0= -.45137231E+03  d E =-.134875E-14  mag=    -6.0000
  in kB      -8.16306    -7.46079    -7.52811     0.21785    -0.76308     1.78968
  largest force 47.7 meV/Å
point 8
DAV:  35    -0.451372315874E+03   -0.12539E-05   -0.59993E-06  7336   0.185E-02
   1 F= -.45137232E+03 E0= -.45137232E+03  d E =-.745954E-33  mag=    -5.9998
  in kB      -8.12090    -7.42135    -7.47201     0.21659    -0.76592     1.79495
  largest force 46.6 meV/Å
point 9
DAV:  16    -0.451368243068E+03   -0.55387E-06   -0.38715E-06  6632   0.220E-02
   1 F= -.45136824E+03 E0= -.45136824E+03  d E =-.512301E-17  mag=    -6.0000
  in kB      -8.95924    -9.65523    -9.62455     0.27042     1.07041     2.35567
  largest force 54.4 meV/Å
point 10
DAV:  14    -0.451373633356E+03   -0.19064E-05   -0.10493E-05  8352   0.211E-02
   1 F= -.45137363E+03 E0= -.45137363E+03  d E =-.151327E-25  mag=    -6.0000
  in kB      -8.54107    -8.04472    -7.84620     0.26868    -0.41627     1.91590
  largest force 60.6 meV/Å
point 11
DAV:  14    -0.451372186043E+03    0.99448E-06   -0.54458E-06  6640   0.244E-02
   1 F= -.45137219E+03 E0= -.45137219E+03  d E =-.335068E-15  mag=    -6.0000
  in kB      -8.40448    -8.84630    -8.75584     0.43485     0.63086     1.82750
  largest force 45.9 meV/Å
point 12
DAV:  15    -0.451374110909E+03   -0.11999E-05   -0.43723E-06  6944   0.174E-02
   1 F= -.45137411E+03 E0= -.45137411E+03  d E =-.595728E-14  mag=    -6.0000
  in kB      -7.95881    -7.63073    -7.62417     0.30765    -0.24961     1.99021
  largest force 28.4 meV/Å
point 13
DAV:  14    -0.451373352616E+03   -0.54381E-06   -0.18174E-06  5392   0.147E-02
   1 F= -.45137335E+03 E0= -.45137335E+03  d E =-.155589E-13  mag=    -6.0000
  in kB      -8.12325    -7.57784    -7.93281     0.27108    -0.61890     2.03824
  largest force 60.0 meV/Å
point 14
DAV:  14    -0.451374115836E+03   -0.99695E-07   -0.24515E-06  5816   0.150E-02
   1 F= -.45137412E+03 E0= -.45137412E+03  d E =-.155172E-12  mag=    -6.0000
  in kB      -8.30455    -7.88295    -7.85135     0.30539    -0.35792     1.97705
  largest force 20.2 meV/Å
point 15
DAV:  14    -0.451374035499E+03   -0.12101E-06   -0.14858E-06  5280   0.124E-02
   1 F= -.45137404E+03 E0= -.45137404E+03  d E =-.235440E-12  mag=    -6.0000
  in kB      -8.26882    -7.85047    -7.81270     0.26776    -0.43736     1.89181
  largest force 12.0 meV/Å
point 16
DAV:  14    -0.451374119124E+03   -0.14212E-06   -0.14122E-06  5264   0.120E-02
   1 F= -.45137412E+03 E0= -.45137412E+03  d E =-.559004E-12  mag=    -6.0000
  in kB      -8.22493    -7.87687    -7.87103     0.27569    -0.39180     1.91971
  largest force 26.7 meV/Å
point 17
DAV:  14    -0.451374147728E+03   -0.19342E-06   -0.10047E-06  5304   0.106E-02
   1 F= -.45137415E+03 E0= -.45137415E+03  d E =-.463026E-12  mag=    -6.0000
  in kB      -8.26014    -7.87728    -7.90968     0.28592    -0.27749     1.89036
  largest force 9.9 meV/Å
point 18
DAV:  14    -0.451374125446E+03   -0.81141E-07   -0.14094E-06  5304   0.135E-02
   1 F= -.45137413E+03 E0= -.45137413E+03  d E =-.492626E-12  mag=    -6.0000
  in kB      -8.30271    -7.93503    -7.90379     0.26599    -0.34974     1.94173
  largest force 17.3 meV/Å
point 19
DAV:  36    -0.451355200210E+03   -0.10391E-05   -0.37276E-06  6320   0.218E-02
   1 F= -.45135520E+03 E0= -.45135520E+03  d E =-.114668E-29  mag=    -8.0003
  in kB      -8.04836    -7.93707    -7.99556     0.11169    -0.43579     1.95994
  largest force 69.1 meV/Å
point 20
DAV:  14    -0.451355729808E+03   -0.79966E-06   -0.48318E-06  6136   0.213E-02
   1 F= -.45135573E+03 E0= -.45135573E+03  d E =-.523893E-17  mag=    -8.0000
  in kB      -8.13539    -8.13773    -8.21059     0.24713    -0.05837     2.05672
  largest force 27.6 meV/Å
point 21
DAV:  14    -0.451354630550E+03   -0.11762E-05   -0.45072E-06  6160   0.204E-02
   1 F= -.45135463E+03 E0= -.45135463E+03  d E =-.134807E-25  mag=    -8.0000
  in kB      -8.06294    -8.31923    -8.34554     0.34530     0.19974     2.10649
  largest force 38.5 meV/Å
point 22
DAV:  14    -0.451355929069E+03   -0.11265E-05   -0.54533E-06  6792   0.178E-02
   1 F= -.45135593E+03 E0= -.45135593E+03  d E =-.124623E-20  mag=    -8.0000
  in kB      -8.03612    -8.01506    -8.04986     0.22523    -0.13978     2.04808
  largest force 36.8 meV/Å
point 23
DAV:  14    -0.451355893913E+03   -0.35365E-06   -0.18070E-06  5576   0.118E-02
   1 F= -.45135589E+03 E0= -.45135589E+03  d E =-.652955E-20  mag=    -8.0000
  in kB      -7.94485    -7.87719    -7.90250     0.26834    -0.31150     1.98774
  largest force 23.3 meV/Å
point 24
DAV:  14    -0.451356001323E+03   -0.22112E-06   -0.13799E-06  5408   0.116E-02
   1 F= -.45135600E+03 E0= -.45135600E+03  d E =-.257645E-20  mag=    -8.0000
  in kB      -8.01281    -7.92493    -7.97152     0.26179    -0.25441     1.99682
  largest force 10.7 meV/Å
point 25
DAV:  14    -0.451355964920E+03   -0.13752E-06   -0.18230E-06  5608   0.144E-02
   1 F= -.45135596E+03 E0= -.45135596E+03  d E =-.223898E-20  mag=    -8.0000
  in kB      -8.03844    -7.98002    -8.06432     0.26772    -0.32224     1.98728
  largest force 22.3 meV/Å
point 26
DAV:  14    -0.451355659707E+03   -0.29625E-06   -0.20042E-06  5592   0.154E-02
   1 F= -.45135566E+03 E0= -.45135566E+03  d E =-.204320E-19  mag=    -8.0000
  in kB      -7.99952    -8.07914    -8.17213     0.27264    -0.10323     1.93959
  largest force 20.1 meV/Å
point 27
DAV:  14    -0.451356026681E+03   -0.58135E-07   -0.18439E-06  5392   0.149E-02
   1 F= -.45135603E+03 E0= -.45135603E+03  d E =-.518896E-20  mag=    -8.0000
  in kB      -8.00469    -7.87771    -7.94995     0.23677    -0.33566     1.99510
  largest force 10.2 meV/Å
point 28
DAV:  14    -0.451356036290E+03   -0.11611E-06   -0.93185E-07  5272   0.123E-02
   1 F= -.45135604E+03 E0= -.45135604E+03  d E =-.201243E-19  mag=    -8.0000
  in kB      -8.02005    -7.93663    -8.00389     0.24280    -0.23093     1.94641
  largest force 12.4 meV/Å
point 29
DAV:  35    -0.451356025913E+03   -0.16792E-05   -0.98958E-06  8272   0.215E-02
   1 F= -.45135603E+03 E0= -.45135603E+03  d E =-.534285E-33  mag=    -8.0000
  in kB      -8.02315    -7.90722    -7.96539     0.24083    -0.33922     1.99231
  largest force 6.8 meV/Å
point 30
DAV:  14    -0.451356027409E+03   -0.11067E-07   -0.20012E-07  5248   0.500E-03
   1 F= -.45135603E+03 E0= -.45135603E+03  d E =-.449651E-20  mag=    -8.0000
  in kB      -8.01070    -7.88854    -7.94767     0.23958    -0.33500     1.99264
  largest force 6.5 meV/Å
```

The last point's cell, positions and forces are:

```
  volume of cell :      757.42
      direct lattice vectors                 reciprocal lattice vectors
     7.439944700  0.012901700 -0.060269700     0.133980603 -0.000483768 -0.053060957
     0.021553900 11.080913600 -0.046602700    -0.000574651  0.090029098 -0.051665113
     3.637129300  5.266020700  9.135855700     0.000880945  0.000456054  0.108845228

 POSITION                                       TOTAL-FORCE (eV/Angst)
 -----------------------------------------------------------------------------------
      9.13059      7.87868      8.89227         0.000077     -0.000323      0.000779
      9.32765      8.32852      6.21456         0.000305     -0.001632     -0.000872
      9.50999     13.56469      6.18489        -0.001161     -0.000223      0.000118
      8.97112     13.73980      8.87864        -0.000928      0.000203     -0.001000
      9.11592      5.38703      6.73229         0.000904      0.001492     -0.000476
      9.11826     10.85773      8.26385        -0.003015      0.000682     -0.000844
      4.20419     12.38290      7.70517        -0.000314      0.002144     -0.000360
      4.26807     14.94614      7.51507         0.002011     -0.001906      0.001389
      4.17035      6.87593      1.33656         0.001340      0.001330      0.002927
      4.19291      9.74077      1.66531        -0.000747     -0.000918      0.001430
      6.81976     14.87034      7.36215        -0.001651      0.000880      0.000707
      6.75169     12.30450      7.57128         0.001936     -0.003837      0.001997
      3.18892      3.93318      4.51653         0.000507     -0.000960      0.000078
      3.15782     12.30914      4.22482        -0.000602     -0.001806      0.000724
      5.40064     13.49254      5.81242         0.000307      0.001152     -0.001311
      5.69798      2.86729      3.21657        -0.000307     -0.001152      0.001311
      5.39886      8.11735      3.19107         0.000042     -0.000136      0.000499
      5.69977      8.24248      5.83792        -0.000042      0.000136     -0.000499
      5.36583     11.02289      3.67021        -0.001263     -0.000256      0.000213
      5.73280      5.33695      5.35878         0.001263      0.000256     -0.000213
      8.02136      6.87460      4.64221        -0.000465      0.001198     -0.000646
      7.96416      9.44247      4.42590         0.001195     -0.000306      0.001706
      4.19762      6.78522      7.49707        -0.000865     -0.002096     -0.001106
      4.24134      9.39037      7.65294         0.000063     -0.002753     -0.001049
      3.07727      9.48523      4.38678         0.000465     -0.001198      0.000646
      3.13447      6.91737      4.60308        -0.001195      0.000306     -0.001706
      6.90101      9.57461      1.53192         0.000865      0.002096      0.001106
      6.85729      6.96947      1.37604        -0.000063      0.002753      0.001049
      1.77098      8.03132      2.81442        -0.000305      0.001632      0.000872
      1.96803      8.48115      0.13671        -0.000077      0.000323     -0.000779
      2.12750      2.62004      0.15035         0.000928     -0.000203      0.001000
      1.58863      2.79515      2.84409         0.001161      0.000223     -0.000118
      1.98036      5.50210      0.76514         0.003015     -0.000682      0.000844
      1.98270     10.97280      2.29669        -0.000904     -0.001492      0.000476
      4.27887      1.48949      1.66684         0.001651     -0.000880     -0.000707
      4.34694      4.05533      1.45771        -0.001936      0.003837     -0.001997
      7.90971     12.42665      4.51245        -0.000507      0.000960     -0.000078
      7.94080      4.05070      4.80416         0.000602      0.001806     -0.000724
      6.89443      3.97693      1.32382         0.000314     -0.002144      0.000360
      6.83055      1.41369      1.51391        -0.002011      0.001906     -0.001389
      6.92828      9.48390      7.69242        -0.001340     -0.001330     -0.002927
      6.90572      6.61907      7.36368         0.000747      0.000918     -0.001430
      1.82934      8.17347      4.54463         0.000000     -0.000000     -0.000000
      1.81856      2.63301      4.56793         0.000000     -0.000000      0.000000
      5.58897      2.73082      1.48814         0.004818     -0.003958     -0.001894
      5.55701      8.29328      1.46264         0.002027      0.000759      0.000543
      5.50966     13.62902      7.54084        -0.004818      0.003958      0.001894
      5.54161      8.06656      7.56634        -0.002027     -0.000759     -0.000543
      7.41761      5.36498      6.06398         0.000254      0.000322     -0.003051
      3.68102     10.99486      2.96500        -0.000254     -0.000322      0.003051
      3.68706      5.33605      6.02629        -0.001899      0.004246      0.000871
      7.41157     11.02378      3.00269         0.001899     -0.004246     -0.000871
      0.01078      5.54046     -0.02330         0.000000     -0.000000      0.000000
      3.73075      5.54691     -0.05344         0.000000     -0.000000     -0.000000
 -----------------------------------------------------------------------------------
    total drift:                               -0.000000     -0.000000     -0.000000
```

Strain 6 is ε₆ = 1.5%.

```
point 1
DAV:  51    -0.450616196796E+03   -0.18111E-05   -0.19476E-06  5696   0.127E-02
   1 F= -.45061620E+03 E0= -.45060971E+03  d E =-.129736E-01  mag=    -7.0690
  in kB      -8.22250    -7.99152    -8.24952   -13.18365    -0.04276    -0.97400
  largest force 313.9 meV/Å
point 2
DAV:  22    -0.451350078697E+03   -0.51036E-06   -0.15725E-05  9544   0.336E-02
   1 F= -.45135008E+03 E0= -.45135008E+03  d E =-.579988E-78  mag=    -5.9991
  in kB      -7.37721    -6.82258    -6.92978    -2.25927     1.55918     0.30200
  largest force 254.1 meV/Å
point 3
DAV:  16    -0.451362113080E+03    0.74852E-06   -0.93715E-06  8464   0.250E-02
   1 F= -.45136211E+03 E0= -.45136211E+03  d E =-.877479E-11  mag=    -6.0000
  in kB      -7.57687    -7.53447    -7.95202    -0.44030    -0.87087    -0.08684
  largest force 163.7 meV/Å
point 4
DAV:  34    -0.451362112931E+03   -0.14455E-05   -0.10388E-05  8312   0.209E-02
   1 F= -.45136211E+03 E0= -.45136211E+03  d E =-.749603E-24  mag=    -5.9998
  in kB      -7.29182    -7.25262    -7.67881    -0.44001    -0.86873    -0.08298
  largest force 166.5 meV/Å
point 5
DAV:  21    -0.451332392653E+03    0.25689E-05   -0.49454E-06  6488   0.254E-02
   1 F= -.45133239E+03 E0= -.45133239E+03  d E =-.528879E-16  mag=    -6.0000
  in kB      -7.76508   -10.38140   -11.42616    -2.84409     3.24541    -0.86808
  largest force 277.0 meV/Å
point 6
DAV:  16    -0.451367436361E+03   -0.16688E-05   -0.40487E-06  6576   0.207E-02
   1 F= -.45136744E+03 E0= -.45136744E+03  d E =-.238121E-22  mag=    -6.0000
  in kB      -7.48064    -6.91170    -6.92019    -3.55625    -0.33304    -0.39855
  largest force 59.3 meV/Å
point 7
DAV:  15    -0.451367966005E+03    0.16129E-06   -0.12197E-05  8736   0.229E-02
   1 F= -.45136797E+03 E0= -.45136797E+03  d E =-.490960E-12  mag=    -6.0000
  in kB      -6.99993    -7.89371    -7.65188    -3.53313     0.91990    -0.21189
  largest force 76.9 meV/Å
point 8
DAV:  19    -0.451318169221E+03    0.12187E-05   -0.12981E-05  9176   0.299E-02
   1 F= -.45131817E+03 E0= -.45131817E+03  d E =-.437326E-70  mag=    -6.0000
  in kB      -8.73806   -12.71754   -13.25933    -2.66015     3.38664     0.53827
  largest force 174.7 meV/Å
point 9
DAV:  33    -0.451367961769E+03   -0.19013E-05   -0.54841E-06  6856   0.269E-02
   1 F= -.45136796E+03 E0= -.45136796E+03  d E =-.456808E-15  mag=    -5.9998
  in kB      -7.56172    -8.41358    -8.23399    -3.51892     0.89782    -0.17331
  largest force 36.4 meV/Å
point 10
DAV:  17    -0.451354719811E+03   -0.16399E-05   -0.43871E-06  6696   0.209E-02
   1 F= -.45135472E+03 E0= -.45135472E+03  d E =-.216229E-13  mag=    -6.0000
  in kB      -7.77615    -5.59135    -6.48868    -2.98295    -2.52569    -0.48176
  largest force 176.5 meV/Å
point 11
DAV:  18    -0.451369464255E+03   -0.22541E-05   -0.94125E-06  7696   0.281E-02
   1 F= -.45136946E+03 E0= -.45136946E+03  d E =-.722706E-24  mag=    -6.0000
  in kB      -7.60876    -7.90235    -7.91747    -2.87431     0.32568    -0.32023
  largest force 43.9 meV/Å
point 12
DAV:  14    -0.451368449536E+03   -0.13886E-06   -0.91361E-06  7792   0.226E-02
   1 F= -.45136845E+03 E0= -.45136845E+03  d E =-.766609E-23  mag=    -6.0000
  in kB      -7.48855    -7.04815    -7.30664    -2.42456    -0.77311    -0.26510
  largest force 62.5 meV/Å
point 13
DAV:  14    -0.451369921765E+03   -0.36284E-06   -0.34367E-06  5744   0.161E-02
   1 F= -.45136992E+03 E0= -.45136992E+03  d E =-.506192E-19  mag=    -6.0000
  in kB      -7.45754    -7.56693    -7.63794    -2.84677     0.03332    -0.33695
  largest force 7.3 meV/Å
point 14
DAV:  14    -0.451369902484E+03   -0.28426E-06   -0.12332E-06  5288   0.119E-02
   1 F= -.45136990E+03 E0= -.45136990E+03  d E =-.458896E-17  mag=    -6.0000
  in kB      -7.54062    -7.78135    -7.83283    -2.91113     0.01448    -0.28198
  largest force 12.7 meV/Å
point 15
DAV:  14    -0.451369921576E+03   -0.19390E-06   -0.13900E-06  5400   0.129E-02
   1 F= -.45136992E+03 E0= -.45136992E+03  d E =-.393485E-15  mag=    -6.0000
  in kB      -7.50365    -7.74787    -7.81245    -2.91339     0.02318    -0.32319
  largest force 12.3 meV/Å
point 16
DAV:  14    -0.451369929992E+03   -0.10538E-06   -0.16292E-06  5560   0.126E-02
   1 F= -.45136993E+03 E0= -.45136993E+03  d E =-.159326E-13  mag=    -6.0000
  in kB      -7.45122    -7.48925    -7.64552    -2.86407     0.06579    -0.29211
  largest force 10.5 meV/Å
point 17
DAV:  14    -0.451369958006E+03   -0.65455E-07   -0.12028E-06  5248   0.127E-02
   1 F= -.45136996E+03 E0= -.45136996E+03  d E =-.397533E-13  mag=    -6.0000
  in kB      -7.50636    -7.67930    -7.75410    -2.93433     0.04403    -0.31059
  largest force 5.0 meV/Å
point 18
DAV:  14    -0.451369949471E+03   -0.12871E-06   -0.12039E-06  5368   0.124E-02
   1 F= -.45136995E+03 E0= -.45136995E+03  d E =-.133460E-12  mag=    -6.0000
  in kB      -7.50493    -7.70642    -7.76928    -2.87798     0.00050    -0.24449
  largest force 7.3 meV/Å
point 19
DAV:  14    -0.451369968857E+03   -0.24162E-06   -0.10400E-06  5248   0.117E-02
   1 F= -.45136997E+03 E0= -.45136997E+03  d E =-.811293E-12  mag=    -6.0000
  in kB      -7.46275    -7.62261    -7.72693    -2.86769     0.02385    -0.32336
  largest force 5.0 meV/Å
point 20
DAV:  14    -0.451369969228E+03   -0.95388E-08   -0.98379E-08  4888   0.357E-03
   1 F= -.45136997E+03 E0= -.45136997E+03  d E =-.143505E-11  mag=    -6.0000
  in kB      -7.47086    -7.63056    -7.73374    -2.86772     0.02724    -0.32723
  largest force 4.3 meV/Å
```

The last point's cell, positions and forces are:

```
  volume of cell :      757.42
      direct lattice vectors                 reciprocal lattice vectors
     7.440008000  0.068701000 -0.004470400     0.134389746 -0.001491692 -0.054065811
     0.104312500 11.081072600 -0.046443700    -0.000862429  0.090035566 -0.051660803
     3.745351900  5.293814600  9.163649600     0.000061190  0.000455595  0.108838621

 POSITION                                       TOTAL-FORCE (eV/Angst)
 -----------------------------------------------------------------------------------
      9.26644      7.92961      8.95341         0.000959      0.000127     -0.000028
      9.42543      8.38993      6.28494        -0.001821     -0.001823      0.000022
      9.59804     13.61460      6.25845         0.000944      0.000239     -0.000397
      9.20834     13.78045      8.95711        -0.000248     -0.000457     -0.000694
      9.19594      5.43957      6.79668        -0.000332      0.000792     -0.000482
      9.27456     10.91099      8.33339        -0.000550     -0.000596      0.000440
      4.36952     12.43330      7.75969         0.000073      0.001067      0.000190
      4.42354     14.99363      7.56066         0.000758     -0.000332      0.000196
      4.23920      6.90745      1.36161        -0.001128     -0.001118     -0.000815
      4.28513      9.77030      1.68034         0.001188      0.000625     -0.001204
      6.97754     14.92868      7.41303         0.001192     -0.000585      0.000234
      6.92043     12.36387      7.62579         0.001190     -0.003241      0.002629
      3.25824      3.93477      4.58051         0.000356     -0.000734     -0.000171
      3.28595     12.31531      4.26578        -0.000626      0.000287      0.000049
      5.56523     13.54426      5.86337         0.001075      0.000072      0.000937
      5.72445      2.89933      3.24937        -0.001075     -0.000072     -0.000937
      5.43402      8.14113      3.24363        -0.000507      0.001145     -0.000479
      5.85565      8.30246      5.86911         0.000507     -0.001145      0.000479
      5.47190     11.03348      3.70217         0.000477      0.001124     -0.000174
      5.81778      5.41011      5.41057        -0.000477     -0.001124      0.000174
      8.11757      6.94386      4.70701        -0.000914      0.000392     -0.000750
      8.06222      9.51478      4.50182        -0.000329      0.001793     -0.000930
      4.30094      6.85471      7.49373        -0.000346      0.000853      0.000202
      4.35988      9.46156      7.63772         0.000017      0.000189      0.000356
      3.17210      9.49973      4.40573         0.000914     -0.000392      0.000750
      3.22745      6.92881      4.61092         0.000329     -0.001793      0.000930
      6.98873      9.58888      1.61901         0.000346     -0.000853     -0.000202
      6.92979      6.98203      1.47501        -0.000017     -0.000189     -0.000356
      1.86424      8.05366      2.82780         0.001821      0.001823     -0.000022
      2.02323      8.51397      0.15933        -0.000959     -0.000127      0.000028
      2.08133      2.66313      0.15562         0.000248      0.000457      0.000694
      1.69164      2.82899      2.85429        -0.000944     -0.000239      0.000397
      2.01512      5.53260      0.77934         0.000550      0.000596     -0.000440
      2.09373     11.00402      2.31605         0.000332     -0.000792      0.000482
      4.31213      1.51491      1.69971        -0.001192      0.000585     -0.000234
      4.36924      4.07971      1.48694        -0.001190      0.003241     -0.002629
      8.03144     12.50882      4.53222        -0.000356      0.000734      0.000171
      8.00372      4.12828      4.84696         0.000626     -0.000287     -0.000049
      6.92016      4.01029      1.35305        -0.000073     -0.001067     -0.000190
      6.86613      1.44996      1.55208        -0.000758      0.000332     -0.000196
      7.05047      9.53614      7.75113         0.001128      0.001118      0.000815
      7.00454      6.67329      7.43240        -0.001188     -0.000625      0.001204
      1.92483      8.18744      4.55860        -0.000000      0.000000     -0.000000
      1.87268      2.64691      4.58182        -0.000000      0.000000     -0.000000
      5.61775      2.76171      1.52049         0.001790     -0.002591      0.000012
      5.63670      8.31538      1.52031         0.001177      0.002285      0.000952
      5.67192     13.68188      7.59225        -0.001790      0.002591     -0.000012
      5.65298      8.12820      7.59243        -0.001177     -0.002285     -0.000952
      7.50039      5.42915      6.12072         0.000305      0.000296      0.001903
      3.78928     11.01444      2.99202        -0.000305     -0.000296     -0.001903
      3.77081      5.37011      6.05872        -0.001991      0.001805     -0.001756
      7.51886     11.07348      3.05401         0.001991     -0.001805      0.001756
      0.05216      5.54054     -0.02322        -0.000000      0.000000     -0.000000
      3.77216      5.57489     -0.02546        -0.000000      0.000000     -0.000000
 -----------------------------------------------------------------------------------
    total drift:                               -0.000000     -0.000000     -0.000000
```

Strain 6 reversed is ε₆ = −1.5%.

```
point 1
DAV:  35    -0.451317398027E+03   -0.16064E-05   -0.95493E-06  8576   0.356E-02
   1 F= -.45131740E+03 E0= -.45131740E+03  d E =-.341256E-43  mag=    -7.9998
  in kB      -6.97733    -7.53815    -7.74757    12.89328    -0.38491     0.29898
  largest force 239.4 meV/Å
point 2
DAV:  17    -0.451349243793E+03   -0.15494E-05   -0.18352E-05 10560   0.263E-02
   1 F= -.45134924E+03 E0= -.45134924E+03  d E =-.150722E-20  mag=    -8.0000
  in kB      -8.03067    -8.14694    -8.44353     2.52827    -0.90101     0.44953
  largest force 64.7 meV/Å
point 3
DAV:  17    -0.451340758066E+03   -0.25806E-05   -0.43032E-06  6624   0.198E-02
   1 F= -.45134076E+03 E0= -.45134076E+03  d E =-.443464E-12  mag=    -8.0000
  in kB      -7.55958    -8.44817    -8.84368     1.32619     0.88418     0.01021
  largest force 274.6 meV/Å
point 4
DAV:  35    -0.451349242101E+03    0.62557E-06   -0.49691E-06  7744   0.379E-02
   1 F= -.45134924E+03 E0= -.45134924E+03  d E =-.200070E-55  mag=    -8.0001
  in kB      -7.87043    -7.98577    -8.27751     2.53714    -0.91173     0.44350
  largest force 65.6 meV/Å
point 5
DAV:  18    -0.451333032697E+03   -0.22441E-05   -0.82909E-06  8136   0.239E-02
   1 F= -.45133303E+03 E0= -.45133303E+03  d E =-.421893E-26  mag=    -8.0000
  in kB      -8.16662    -9.11633    -9.82597     3.79787     1.43377    -0.12615
  largest force 222.6 meV/Å
point 6
DAV:  15    -0.451351946830E+03   -0.14588E-05   -0.11914E-05  9192   0.297E-02
   1 F= -.45135195E+03 E0= -.45135195E+03  d E =-.703754E-17  mag=    -8.0000
  in kB      -8.02451    -7.56675    -7.30726     3.21770    -0.64462     0.32306
  largest force 47.3 meV/Å
point 7
DAV:  17    -0.451351355588E+03   -0.14416E-05   -0.34791E-06  6484   0.176E-02
   1 F= -.45135136E+03 E0= -.45135136E+03  d E =-.679782E-23  mag=    -8.0000
  in kB      -7.95199    -8.79124    -8.32771     3.00969     0.67894     0.36402
  largest force 49.4 meV/Å
point 8
DAV:  34    -0.451351948616E+03   -0.17896E-05   -0.46284E-06  7408   0.205E-02
   1 F= -.45135195E+03 E0= -.45135195E+03  d E =-.401040E-26  mag=    -7.9998
  in kB      -7.91333    -7.46393    -7.18794     3.22516    -0.65389     0.31582
  largest force 47.2 meV/Å
point 9
DAV:  19    -0.451344043570E+03    0.63999E-06   -0.44522E-06  6280   0.292E-02
   1 F= -.45134404E+03 E0= -.45134404E+03  d E =-.121127E-21  mag=    -8.0000
  in kB      -8.26813   -10.02496   -10.16246     2.64178     1.28309     0.20253
  largest force 122.1 meV/Å
point 10
DAV:  29    -0.451352878491E+03    0.11078E-05   -0.97021E-06  8576   0.189E-02
   1 F= -.45135288E+03 E0= -.45135288E+03  d E =-.222236E-23  mag=    -8.0000
  in kB      -7.69001    -7.71807    -7.66491     2.70360    -0.48336     0.46511
  largest force 48.0 meV/Å
point 11
DAV:  35    -0.451352894517E+03   -0.31702E-06   -0.41107E-06  6296   0.320E-02
   1 F= -.45135289E+03 E0= -.45135289E+03  d E =-.141385E-16  mag=    -8.0002
  in kB      -7.84976    -7.85723    -7.79040     2.69089    -0.50539     0.46834
  largest force 32.9 meV/Å
point 12
DAV:  16    -0.451346692758E+03   -0.21334E-05   -0.56854E-06  7432   0.187E-02
   1 F= -.45134669E+03 E0= -.45134669E+03  d E =-.450861E-22  mag=    -8.0000
  in kB      -7.83359    -8.71244    -8.94538     3.16476     0.72144     0.05304
  largest force 150.0 meV/Å
point 13
DAV:  17    -0.451353266914E+03   -0.22722E-05   -0.15115E-05 10840   0.291E-02
   1 F= -.45135327E+03 E0= -.45135327E+03  d E =-.101044E-23  mag=    -8.0000
  in kB      -7.61071    -7.56152    -7.50412     2.92597    -0.46926     0.32051
  largest force 16.9 meV/Å
point 14
DAV:  14    -0.451353357975E+03   -0.17023E-06   -0.12869E-06  5296   0.122E-02
   1 F= -.45135336E+03 E0= -.45135336E+03  d E =-.276172E-23  mag=    -8.0000
  in kB      -7.87162    -8.17048    -8.00149     2.87595    -0.08184     0.38803
  largest force 11.0 meV/Å
point 15
DAV:  14    -0.451353448788E+03    0.13977E-07   -0.13851E-06  5296   0.135E-02
   1 F= -.45135345E+03 E0= -.45135345E+03  d E =-.802087E-23  mag=    -8.0000
  in kB      -7.80587    -7.92064    -7.89902     2.82791    -0.38964     0.34279
  largest force 10.5 meV/Å
point 16
DAV:  14    -0.451353445915E+03   -0.14589E-06   -0.14424E-06  5280   0.118E-02
   1 F= -.45135345E+03 E0= -.45135345E+03  d E =-.109245E-22  mag=    -8.0000
  in kB      -7.85037    -7.99562    -7.88901     2.90476    -0.19990     0.39974
  largest force 14.7 meV/Å
point 17
DAV:  14    -0.451353412425E+03   -0.11212E-06   -0.14440E-06  5296   0.136E-02
   1 F= -.45135341E+03 E0= -.45135341E+03  d E =-.961070E-23  mag=    -8.0000
  in kB      -7.89873    -8.12395    -7.98353     2.87042    -0.13518     0.32197
  largest force 9.7 meV/Å
point 18
DAV:  14    -0.451353419166E+03   -0.13702E-06   -0.96536E-07  5272   0.108E-02
   1 F= -.45135342E+03 E0= -.45135342E+03  d E =-.205748E-22  mag=    -8.0000
  in kB      -7.87657    -8.10486    -8.00665     2.83095    -0.18532     0.34450
  largest force 7.7 meV/Å
point 19
DAV:  14    -0.451353449069E+03   -0.54068E-07   -0.12546E-06  5248   0.119E-02
   1 F= -.45135345E+03 E0= -.45135345E+03  d E =-.291213E-22  mag=    -8.0000
  in kB      -7.81926    -8.03734    -7.97218     2.81315    -0.27871     0.33274
  largest force 10.2 meV/Å
point 20
DAV:  14    -0.451353400130E+03   -0.29309E-06   -0.16675E-06  5640   0.135E-02
   1 F= -.45135340E+03 E0= -.45135340E+03  d E =-.158905E-22  mag=    -8.0000
  in kB      -7.89215    -7.92340    -7.85578     2.87001    -0.25668     0.39691
  largest force 7.1 meV/Å
point 21
DAV:  14    -0.451353430551E+03   -0.53551E-07   -0.81810E-07  5180   0.103E-02
   1 F= -.45135343E+03 E0= -.45135343E+03  d E =-.193631E-22  mag=    -8.0000
  in kB      -7.89827    -8.01779    -7.93799     2.85573    -0.29394     0.35888
  largest force 13.4 meV/Å
point 22
DAV:  35    -0.451353396999E+03   -0.23978E-05   -0.46313E-06  6520   0.264E-02
   1 F= -.45135340E+03 E0= -.45135340E+03  d E =-.686895E-13  mag=    -8.0001
  in kB      -7.91129    -7.94461    -7.86963     2.86519    -0.26338     0.40769
  largest force 8.6 meV/Å
point 23
DAV:  14    -0.451353400129E+03   -0.40825E-07   -0.29517E-07  5248   0.552E-03
   1 F= -.45135340E+03 E0= -.45135340E+03  d E =-.349913E-26  mag=    -8.0000
  in kB      -7.90128    -7.93164    -7.86225     2.86929    -0.25319     0.40118
  largest force 7.8 meV/Å
```

The last point's cell, positions and forces are:

```
  volume of cell :      757.42
      direct lattice vectors                 reciprocal lattice vectors
     7.439814400 -0.042897600 -0.004470400     0.134382490  0.000524101 -0.054065811
    -0.061901300 11.080754600 -0.046443700     0.000488083  0.090032758 -0.051660802
     3.666361500  5.238226800  9.163649600     0.000068031  0.000456565  0.108838621

 POSITION                                       TOTAL-FORCE (eV/Angst)
 -----------------------------------------------------------------------------------
      9.20004      7.82794      8.96323         0.001583     -0.000473     -0.000818
      9.25763      8.27529      6.28378         0.000249     -0.002458     -0.001212
      9.43692     13.49501      6.25532         0.002311     -0.002350     -0.000935
      8.94385     13.68290      8.94064        -0.000050      0.000279     -0.000043
      9.11690      5.33022      6.80190         0.000934     -0.000996     -0.000347
      9.11125     10.80049      8.33240        -0.006506     -0.000332     -0.002296
      4.15546     12.32754      7.69933         0.000391      0.001670     -0.000436
      4.21322     14.89047      7.52675         0.000334      0.001209     -0.001181
      4.12301      6.84163      1.37157         0.001475      0.001532      0.002016
      4.13914      9.70448      1.70137        -0.001023     -0.000442     -0.000495
      6.76725     14.82741      7.43934         0.000673     -0.000609     -0.000125
      6.70819     12.25877      7.64023        -0.001121      0.001177      0.000139
      3.20494      3.91747      4.53479        -0.000778      0.000721     -0.000276
      3.08855     12.29344      4.24058         0.000489      0.001472     -0.001063
      5.39657     13.44645      5.84835         0.000963     -0.001367      0.000302
      5.64771      2.82964      3.26438        -0.000963      0.001367     -0.000302
      5.35598      8.08634      3.22518        -0.000063      0.001783      0.000267
      5.68830      8.18974      5.88756         0.000063     -0.001783     -0.000267
      5.30209     11.00074      3.70213         0.000488      0.002284     -0.000395
      5.74218      5.27534      5.41060        -0.000488     -0.002284      0.000395
      7.99796      6.80002      4.69115         0.000854      0.001149     -0.001566
      7.93199      9.36557      4.45054         0.002360     -0.000397      0.002952
      4.19489      6.73212      7.55072         0.001746     -0.001252      0.001093
      4.23254      9.33485      7.70769         0.003356     -0.005822     -0.003856
      3.04631      9.47606      4.42159        -0.000854     -0.001149      0.001566
      3.11229      6.91051      4.66220        -0.002360      0.000397     -0.002952
      6.84939      9.54397      1.56201        -0.001746      0.001252     -0.001093
      6.81174      6.94124      1.40504        -0.003356      0.005822      0.003856
      1.78665      8.00079      2.82896        -0.000249      0.002458      0.001212
      1.84424      8.44815      0.14951        -0.001583      0.000473      0.000818
      2.10042      2.59318      0.17210         0.000050     -0.000279      0.000043
      1.60735      2.78108      2.85742        -0.002311      0.002350      0.000935
      1.93302      5.47560      0.78033         0.006506      0.000332      0.002296
      1.92737     10.94587      2.31084        -0.000934      0.000996      0.000347
      4.27703      1.44868      1.67339        -0.000673      0.000609      0.000125
      4.33609      4.01732      1.47251         0.001121     -0.001177     -0.000139
      7.83933     12.35862      4.57794         0.000778     -0.000721      0.000276
      7.95572      3.98264      4.87215        -0.000489     -0.001472      0.001063
      6.88882      3.94855      1.41341        -0.000391     -0.001670      0.000436
      6.83106      1.38561      1.58599        -0.000334     -0.001209      0.001181
      6.92127      9.43446      7.74116        -0.001475     -0.001532     -0.002016
      6.90513      6.57161      7.41137         0.001023      0.000442      0.000495
      1.80223      8.15949      4.55860        -0.000000     -0.000000      0.000000
      1.83318      2.61911      4.58182        -0.000000     -0.000000      0.000000
      5.58436      2.69714      1.53412         0.000819      0.003214     -0.000516
      5.50694      8.26076      1.49527         0.000988     -0.006447      0.000096
      5.45991     13.57894      7.57862        -0.000819     -0.003214      0.000516
      5.53733      8.01532      7.61746        -0.000988      0.006447     -0.000096
      7.42312      5.30510      6.12363        -0.000059      0.002063     -0.000142
      3.62116     10.97099      2.98910         0.000059     -0.002063      0.000142
      3.69223      5.30550      6.05949         0.001086     -0.000739      0.000460
      7.35205     10.97058      3.05325        -0.001086      0.000739     -0.000460
     -0.03095      5.54038     -0.02322        -0.000000     -0.000000      0.000000
      3.68896      5.51893     -0.02546         0.000000     -0.000000      0.000000
 -----------------------------------------------------------------------------------
    total drift:                                0.000000      0.000000      0.000000
```

### From the stresses to their changes

With a finite basis, VASP's normal stresses carry an offset, which its energies don't, and which falls as one over the volume. It can be read from any strain that changes the volume, provided that both its cells settled and stayed in the same state. Between the two signs, Simpson's rule gives the work per volume as (σ₊ + 4σ₀ + σ₋)·ε/3, and the excess of that over the rise in energy per volume, divided by the change in relative volume, is the offset.

| strain | work (MPa) | rise in energy (MPa) | change in relative volume | offset (GPa) |
| --- | --- | --- | --- | --- |
| 1 | 15.57 | 0.17 | 0.020 | 0.770 |
| 2 | 15.37 | 3.67 | 0.020 | 0.585 |
| 3 | 15.35 | 0.10 | 0.020 | 0.763 |

Their median, 0.763 GPa, times the unstrained volume over the cell's own, is taken off every normal stress from here on. The values span 0.185 GPa. That leaves the unstrained cell with a stress of 0.017 0.011 0.015 0.006 0.003 0.001 GPa.

Strain 1. Less the offset, the relaxed stress is 0.794 0.231 0.100 0.038 -0.034 -0.018 GPa, and the opposite strain's -0.767 -0.216 -0.072 -0.017 0.040 0.025. Half their difference is 0.781 0.224 0.086 0.028 -0.037 -0.022 GPa. From the first points, with the atoms clamped, it is 2.133 0.865 0.592 0.039 0.012 0.016 GPa. The atoms relaxed away from where the strain put them. Taking half the difference between the two signs, the root mean square and the largest shift of each element are, in mÅ: F 18.0 and 29.7; V 10.1 and 17.1; Mn 5.8 and 5.8; Pd 4.0 and 5.7.

Strain 2. Less the offset, the relaxed stress is 0.213 0.710 0.169 0.007 -0.022 -0.009 GPa, and the opposite strain's -0.207 -0.720 -0.136 -0.003 0.023 0.017. Half their difference is 0.210 0.715 0.153 0.005 -0.023 -0.013 GPa. From the first points, with the atoms clamped, it is 0.867 1.678 0.682 0.085 -0.014 -0.012 GPa. The atoms relaxed away from where the strain put them. Taking half the difference between the two signs, the root mean square and the largest shift of each element are, in mÅ: F 21.0 and 28.5; V 3.9 and 5.6; Mn 4.7 and 4.7; Pd 2.5 and 3.5.

Strain 3. Less the offset, the relaxed stress is 0.097 0.142 0.265 0.014 -0.020 -0.006 GPa, and the opposite strain's -0.069 -0.124 -0.294 0.009 0.018 0.004. Half their difference is 0.083 0.133 0.280 0.003 -0.019 -0.005 GPa. From the first points, with the atoms clamped, it is 0.591 0.681 2.799 0.106 0.085 0.001 GPa. The atoms relaxed away from where the strain put them. Taking half the difference between the two signs, the root mean square and the largest shift of each element are, in mÅ: F 18.0 and 27.1; V 2.1 and 3.2; Mn 1.8 and 1.8; Pd 1.3 and 1.8.

Strain 4. Less the offset, the relaxed stress is 0.053 0.029 0.011 0.223 -0.017 -0.017 GPa, and the opposite strain's -0.033 0.002 0.036 -0.219 0.021 0.013. Half their difference is 0.043 0.014 -0.013 0.221 -0.019 -0.015 GPa. From the first points, with the atoms clamped, it is 0.029 0.087 0.130 0.907 -0.036 -0.025 GPa. The atoms relaxed away from where the strain put them. Taking half the difference between the two signs, the root mean square and the largest shift of each element are, in mÅ: F 32.3 and 53.9; V 2.7 and 4.4; Mn 2.1 and 2.1; Pd 1.6 and 2.3.

Strain 5. Less the offset, the relaxed stress is -0.039 -0.030 -0.011 0.012 0.181 0.028 GPa, and the opposite strain's 0.038 0.026 0.032 0.034 -0.199 -0.024. Half their difference is -0.039 -0.028 -0.022 -0.011 0.190 0.026 GPa. From the first points, with the atoms clamped, it is 0.020 -0.021 0.126 -0.001 0.715 0.028 GPa. The atoms relaxed away from where the strain put them. Taking half the difference between the two signs, the root mean square and the largest shift of each element are, in mÅ: F 22.1 and 43.1; V 4.1 and 6.9; Mn 4.5 and 4.5; Pd 3.1 and 4.4.

Strain 6. Less the offset, the relaxed stress is -0.016 0.000 0.011 -0.003 0.033 0.287 GPa, and the opposite strain's 0.027 0.030 0.024 0.025 -0.040 -0.287. Half their difference is -0.022 -0.015 -0.006 -0.014 0.036 0.287 GPa. From the first points, with the atoms clamped, it is 0.062 0.023 0.025 -0.017 0.064 1.304 GPa. The atoms relaxed away from where the strain put them. Taking half the difference between the two signs, the root mean square and the largest shift of each element are, in mÅ: F 26.5 and 47.3; V 13.3 and 19.3; Mn 6.4 and 6.4; Pd 3.1 and 4.4.

### Checks

The energies give a second estimate of each strain's stiffness, ε·Cε/|ε|², which owes nothing to the stresses. It can be much noisier, since the number of plane waves changes in steps with the cell, and so is only a check against gross errors. The sag is the work done on a cell, by the trapezoid rule, less its rise in energy, as a mean over the two signs. It is near zero if the response is linear, and large if the atoms or electrons fell into another state.

| strain | stiffness from the stresses (GPa) | from the energies (GPa) | mean sag (meV/atom) | largest shift of an atom (mÅ) | largest stress that the fit misses (GPa) |
| --- | --- | --- | --- | --- | --- |
| 1 | 78.1 | 81.8 | -0.016 | 30.1 | 0.008 |
| 2 | 71.5 | 110.0 | -0.169 | 30.9 | 0.010 |
| 3 | 28.0 | 31.0 | -0.013 | 29.4 | 0.010 |
| 4 | 14.7 | 14.7 | 0.000 | 55.7 | 0.005 |
| 5 | 12.7 | 30.8 | -0.178 | 47.3 | 0.005 |
| 6 | 19.1 | 36.2 | -0.168 | 49.8 | 0.005 |

To test the strain's size, strain 6 was repeated at half of it.

For ε₆ = 0.75%, the points were:

```
point 1
DAV:  34    -0.451368964929E+03   -0.21544E-05   -0.10141E-05  8704   0.303E-02
   1 F= -.45136896E+03 E0= -.45136896E+03  d E =-.180317E-32  mag=    -6.0000
  in kB      -7.83901    -7.54600    -7.74767    -6.55527     0.01078    -0.16325
  largest force 120.8 meV/Å
point 2
DAV:  34    -0.451368964929E+03   -0.21542E-05   -0.10141E-05  8704   0.303E-02
   1 F= -.45136896E+03 E0= -.45136896E+03  d E =-.180317E-32  mag=    -6.0000
  in kB      -7.83901    -7.54600    -7.74767    -6.55527     0.01079    -0.16325
  largest force 120.8 meV/Å
point 3
DAV:  12    -0.451376919851E+03   -0.11587E-05   -0.18537E-05 11416   0.378E-02
   1 F= -.45137692E+03 E0= -.45137692E+03  d E =-.151960E-15  mag=    -6.0000
  in kB      -7.68218    -7.78431    -8.02505    -1.34949     0.51142    -0.26830
  largest force 29.9 meV/Å
point 4
DAV:  18    -0.451373710300E+03    0.14813E-05   -0.42916E-06  6688   0.176E-02
   1 F= -.45137371E+03 E0= -.45137371E+03  d E =-.728539E-24  mag=    -6.0000
  in kB      -7.64405    -6.91873    -7.11413    -0.83435    -1.11993     0.03380
  largest force 134.8 meV/Å
point 5
DAV:  13    -0.451377755622E+03   -0.61108E-06   -0.42467E-06  6368   0.207E-02
   1 F= -.45137776E+03 E0= -.45137776E+03  d E =-.870426E-19  mag=    -6.0000
  in kB      -7.46806    -7.66835    -7.75036    -1.50875     0.06094    -0.16241
  largest force 16.9 meV/Å
point 6
DAV:  14    -0.451377759882E+03   -0.26730E-06   -0.19777E-06  5376   0.189E-02
   1 F= -.45137776E+03 E0= -.45137776E+03  d E =-.107741E-17  mag=    -6.0000
  in kB      -7.62476    -7.43372    -7.58697    -1.57427    -0.30102    -0.15351
  largest force 12.1 meV/Å
point 7
DAV:  14    -0.451377828031E+03   -0.13485E-06   -0.10808E-06  5280   0.106E-02
   1 F= -.45137783E+03 E0= -.45137783E+03  d E =-.386615E-16  mag=    -6.0000
  in kB      -7.67505    -7.51755    -7.65675    -1.49862    -0.12886    -0.17122
  largest force 12.4 meV/Å
point 8
DAV:  14    -0.451377897421E+03   -0.40892E-06   -0.17263E-06  5344   0.142E-02
   1 F= -.45137790E+03 E0= -.45137790E+03  d E =-.807564E-15  mag=    -6.0000
  in kB      -7.63868    -7.81622    -7.92374    -1.38938     0.16388    -0.16634
  largest force 16.0 meV/Å
point 9
DAV:  35    -0.451377895319E+03   -0.19626E-05   -0.75359E-06  7256   0.233E-02
   1 F= -.45137790E+03 E0= -.45137790E+03  d E =-.124826E-20  mag=    -5.9994
  in kB      -7.64337    -7.81264    -7.91923    -1.39787     0.16082    -0.15706
  largest force 16.0 meV/Å
point 10
DAV:  14    -0.451377399307E+03   -0.46838E-06   -0.35918E-06  6232   0.189E-02
   1 F= -.45137740E+03 E0= -.45137740E+03  d E =-.356304E-15  mag=    -6.0000
  in kB      -7.63050    -7.20019    -7.42240    -1.50803    -0.47897    -0.18070
  largest force 34.2 meV/Å
point 11
DAV:  14    -0.451377981030E+03    0.14036E-05   -0.29954E-06  5520   0.183E-02
   1 F= -.45137798E+03 E0= -.45137798E+03  d E =-.328494E-12  mag=    -6.0000
  in kB      -7.75336    -7.81620    -7.90940    -1.47964     0.04875    -0.19256
  largest force 17.0 meV/Å
point 12
DAV:  14    -0.451377623083E+03   -0.77729E-07   -0.79439E-07  5248   0.949E-03
   1 F= -.45137762E+03 E0= -.45137762E+03  d E =-.909760E-26  mag=    -6.0000
  in kB      -7.59247    -7.43706    -7.50033    -1.58191    -0.23227    -0.17647
  largest force 32.0 meV/Å
point 13
DAV:  14    -0.451378012395E+03   -0.13535E-06   -0.76048E-07  5248   0.979E-03
   1 F= -.45137801E+03 E0= -.45137801E+03  d E =-.134371E-22  mag=    -6.0000
  in kB      -7.65648    -7.65692    -7.69153    -1.46303    -0.01605    -0.18092
  largest force 17.3 meV/Å
point 14
DAV:  14    -0.451377964874E+03   -0.11521E-06   -0.83910E-07  5248   0.962E-03
   1 F= -.45137796E+03 E0= -.45137796E+03  d E =-.377246E-20  mag=    -6.0000
  in kB      -7.63489    -7.55086    -7.67017    -1.50046    -0.15169    -0.19527
  largest force 10.5 meV/Å
point 15
DAV:  14    -0.451377994753E+03   -0.66102E-07   -0.92842E-07  5176   0.111E-02
   1 F= -.45137799E+03 E0= -.45137799E+03  d E =-.221951E-17  mag=    -6.0000
  in kB      -7.61571    -7.55877    -7.71163    -1.49069    -0.09657    -0.17020
  largest force 11.5 meV/Å
point 16
DAV:  14    -0.451377974906E+03   -0.97592E-07   -0.98712E-07  5248   0.107E-02
   1 F= -.45137797E+03 E0= -.45137797E+03  d E =-.141856E-15  mag=    -6.0000
  in kB      -7.67581    -7.67861    -7.74619    -1.44048     0.01536    -0.17244
  largest force 11.4 meV/Å
point 17
DAV:  14    -0.451377960961E+03   -0.13407E-06   -0.12815E-06  5288   0.118E-02
   1 F= -.45137796E+03 E0= -.45137796E+03  d E =-.109708E-14  mag=    -6.0000
  in kB      -7.68915    -7.72569    -7.78889    -1.47305    -0.08574    -0.16078
  largest force 12.9 meV/Å
point 18
DAV:  14    -0.451377977025E+03   -0.26397E-06   -0.14082E-06  5432   0.120E-02
   1 F= -.45137798E+03 E0= -.45137798E+03  d E =-.317269E-13  mag=    -6.0000
  in kB      -7.59491    -7.52743    -7.68846    -1.49780    -0.10691    -0.23535
  largest force 9.4 meV/Å
point 19
DAV:  34    -0.451377975157E+03   -0.10089E-05   -0.16840E-06  5880   0.164E-02
   1 F= -.45137798E+03 E0= -.45137798E+03  d E =-.729581E-20  mag=    -5.9996
  in kB      -7.61086    -7.54005    -7.67782    -1.49987    -0.10557    -0.23580
  largest force 9.7 meV/Å
point 20
DAV:  19    -0.451377903614E+03   -0.36898E-06   -0.14885E-06  5248   0.123E-02
   1 F= -.45137790E+03 E0= -.45137790E+03  d E =-.890900E-13  mag=    -6.0000
  in kB      -8.78049    -9.01108    -9.11334    -1.43021     0.20792    -0.01798
  largest force 71.5 meV/Å
point 21
DAV:  14    -0.451377928948E+03   -0.78369E-07   -0.14264E-06  5408   0.129E-02
   1 F= -.45137793E+03 E0= -.45137793E+03  d E =-.608378E-11  mag=    -6.0000
  in kB      -7.70053    -7.60988    -7.72872    -1.45422    -0.08030    -0.18105
  largest force 20.0 meV/Å
point 22
DAV:  14    -0.451377977105E+03   -0.55305E-07   -0.78523E-07  5256   0.937E-03
   1 F= -.45137798E+03 E0= -.45137798E+03  d E =-.876732E-24  mag=    -6.0000
  in kB      -7.60878    -7.54169    -7.70148    -1.49820    -0.10257    -0.23809
  largest force 12.3 meV/Å
point 23
DAV:  14    -0.451377977465E+03   -0.74288E-08   -0.84345E-08  5008   0.323E-03
   1 F= -.45137798E+03 E0= -.45137798E+03  d E =-.432406E-20  mag=    -6.0000
  in kB      -7.60541    -7.53941    -7.69571    -1.49719    -0.10317    -0.23953
  largest force 9.2 meV/Å
```

For ε₆ = −0.75%, the points were:

```
point 1
DAV:  32    -0.451369194703E+03   -0.16748E-05   -0.36960E-06  6648   0.236E-02
   1 F= -.45136919E+03 E0= -.45136919E+03  d E =-.172427E-37  mag=    -6.0003
  in kB      -7.60974    -7.73299    -7.74397     6.51433    -0.12358     0.10862
  largest force 116.7 meV/Å
point 2
DAV:  14    -0.451377371292E+03   -0.20437E-05   -0.21461E-05 10608   0.283E-02
   1 F= -.45137737E+03 E0= -.45137737E+03  d E =-.263390E-24  mag=    -6.0000
  in kB      -8.02536    -8.06781    -8.05875     1.32598    -0.34056     0.14120
  largest force 18.8 meV/Å
point 3
DAV:  12    -0.451377530483E+03   -0.20548E-05   -0.25200E-06  6072   0.206E-02
   1 F= -.45137753E+03 E0= -.45137753E+03  d E =-.402533E-18  mag=    -6.0000
  in kB      -7.91659    -7.91892    -7.87159     1.16352     0.09537     0.09762
  largest force 46.0 meV/Å
point 4
DAV:  33    -0.451377370589E+03   -0.19058E-05   -0.41019E-06  6200   0.233E-02
   1 F= -.45137737E+03 E0= -.45137737E+03  d E =-.359506E-19  mag=    -6.0000
  in kB      -7.88377    -7.90865    -7.88015     1.31537    -0.34707     0.14043
  largest force 19.1 meV/Å
point 5
DAV:  15    -0.451376778780E+03   -0.26016E-05   -0.57998E-06  7136   0.257E-02
   1 F= -.45137678E+03 E0= -.45137678E+03  d E =-.231605E-19  mag=    -6.0000
  in kB      -7.98949    -8.00255    -8.02209     1.88265     0.25826    -0.03149
  largest force 55.2 meV/Å
point 6
DAV:  14    -0.451377984409E+03   -0.99932E-06   -0.68241E-06  6976   0.223E-02
   1 F= -.45137798E+03 E0= -.45137798E+03  d E =-.200431E-16  mag=    -6.0000
  in kB      -7.99425    -7.88144    -7.74861     1.39477    -0.29289     0.11575
  largest force 19.1 meV/Å
point 7
DAV:  14    -0.451377904032E+03   -0.12563E-05   -0.14806E-06  5272   0.143E-02
   1 F= -.45137790E+03 E0= -.45137790E+03  d E =-.102196E-14  mag=    -6.0000
  in kB      -7.98141    -7.96888    -7.78959     1.48972     0.08054     0.11434
  largest force 15.0 meV/Å
point 8
DAV:  14    -0.451378087656E+03   -0.10426E-06   -0.15485E-06  5248   0.145E-02
   1 F= -.45137809E+03 E0= -.45137809E+03  d E =-.454377E-14  mag=    -6.0000
  in kB      -7.96014    -7.84269    -7.77746     1.53516    -0.12995     0.13182
  largest force 7.7 meV/Å
point 9
DAV:  36    -0.451378085962E+03   -0.22276E-05   -0.57737E-06  6800   0.232E-02
   1 F= -.45137809E+03 E0= -.45137809E+03  d E =-.118674E-28  mag=    -5.9996
  in kB      -7.98814    -7.86953    -7.77741     1.53243    -0.12785     0.13650
  largest force 8.7 meV/Å
point 10
DAV:  14    -0.451377808364E+03   -0.44356E-06   -0.31610E-06  5976   0.213E-02
   1 F= -.45137781E+03 E0= -.45137781E+03  d E =-.802377E-20  mag=    -6.0000
  in kB      -7.91157    -8.13819    -8.06056     1.40097     0.11952     0.05644
  largest force 26.3 meV/Å
point 11
DAV:  14    -0.451378146823E+03   -0.13801E-06   -0.14772E-06  5432   0.155E-02
   1 F= -.45137815E+03 E0= -.45137815E+03  d E =-.177291E-12  mag=    -6.0000
  in kB      -7.95385    -7.93213    -7.86749     1.46486    -0.08129     0.13085
  largest force 18.4 meV/Å
point 12
DAV:  14    -0.451378033342E+03   -0.18151E-06   -0.15004E-06  5664   0.111E-02
   1 F= -.45137803E+03 E0= -.45137803E+03  d E =-.711720E-20  mag=    -6.0000
  in kB      -7.88211    -7.85623    -7.78528     1.38763    -0.18868     0.13842
  largest force 15.1 meV/Å
point 13
DAV:  36    -0.451378085962E+03   -0.22280E-05   -0.57737E-06  6800   0.232E-02
   1 F= -.45137809E+03 E0= -.45137809E+03  d E =-.118674E-28  mag=    -5.9996
  in kB      -7.98814    -7.86953    -7.77742     1.53243    -0.12785     0.13650
  largest force 8.7 meV/Å
point 14
DAV:  14    -0.451377808400E+03   -0.49503E-06   -0.33078E-06  6032   0.213E-02
   1 F= -.45137781E+03 E0= -.45137781E+03  d E =-.802155E-20  mag=    -6.0000
  in kB      -7.91189    -8.13854    -8.06096     1.40089     0.11963     0.05654
  largest force 26.3 meV/Å
point 15
DAV:  14    -0.451378147070E+03   -0.20627E-06   -0.15253E-06  5432   0.158E-02
   1 F= -.45137815E+03 E0= -.45137815E+03  d E =-.176958E-12  mag=    -6.0000
  in kB      -7.95504    -7.93252    -7.86796     1.46526    -0.08166     0.13085
  largest force 19.3 meV/Å
point 16
DAV:  14    -0.451378045561E+03   -0.12771E-06   -0.98929E-07  5232   0.106E-02
   1 F= -.45137805E+03 E0= -.45137805E+03  d E =-.687012E-20  mag=    -6.0000
  in kB      -7.87087    -7.82343    -7.76738     1.39962    -0.18427     0.15981
  largest force 14.0 meV/Å
point 17
DAV:  14    -0.451378078457E+03   -0.20547E-06   -0.18280E-06  5440   0.154E-02
   1 F= -.45137808E+03 E0= -.45137808E+03  d E =-.119558E-15  mag=    -6.0000
  in kB      -7.98075    -7.88627    -7.82359     1.51491    -0.14337     0.07564
  largest force 18.2 meV/Å
point 18
DAV:  36    -0.451378085962E+03   -0.22277E-05   -0.57737E-06  6800   0.232E-02
   1 F= -.45137809E+03 E0= -.45137809E+03  d E =-.118674E-28  mag=    -5.9996
  in kB      -7.98814    -7.86953    -7.77742     1.53243    -0.12785     0.13650
  largest force 8.7 meV/Å
point 19
DAV:  14    -0.451377808549E+03   -0.51784E-06   -0.29281E-06  5936   0.213E-02
   1 F= -.45137781E+03 E0= -.45137781E+03  d E =-.797475E-20  mag=    -6.0000
  in kB      -7.91352    -8.14030    -8.06173     1.40212     0.11757     0.05585
  largest force 26.3 meV/Å
point 20
DAV:  14    -0.451378146766E+03   -0.14566E-06   -0.14017E-06  5464   0.152E-02
   1 F= -.45137815E+03 E0= -.45137815E+03  d E =-.178232E-12  mag=    -6.0000
  in kB      -7.95205    -7.93117    -7.86572     1.46393    -0.08051     0.13057
  largest force 15.5 meV/Å
point 21
DAV:  14    -0.451378081580E+03   -0.22726E-06   -0.12846E-06  5376   0.102E-02
   1 F= -.45137808E+03 E0= -.45137808E+03  d E =-.863376E-20  mag=    -6.0000
  in kB      -7.89903    -7.87639    -7.79600     1.40392    -0.16867     0.11244
  largest force 10.6 meV/Å
point 22
DAV:  14    -0.451378103241E+03   -0.22691E-06   -0.12658E-06  5160   0.124E-02
   1 F= -.45137810E+03 E0= -.45137810E+03  d E =-.117708E-15  mag=    -6.0000
  in kB      -7.98315    -7.94681    -7.85128     1.49509    -0.10928     0.06399
  largest force 17.3 meV/Å
point 23
DAV:  14    -0.451378143509E+03   -0.99048E-07   -0.77069E-07  5200   0.937E-03
   1 F= -.45137814E+03 E0= -.45137814E+03  d E =-.402161E-14  mag=    -6.0000
  in kB      -7.93663    -7.88330    -7.81856     1.44665    -0.15687     0.12096
  largest force 7.7 meV/Å
point 24
DAV:  14    -0.451378088127E+03   -0.77569E-07   -0.10522E-06  5264   0.112E-02
   1 F= -.45137809E+03 E0= -.45137809E+03  d E =-.726489E-14  mag=    -6.0000
  in kB      -7.91161    -8.00239    -7.90033     1.42188    -0.06078     0.13951
  largest force 7.6 meV/Å
point 25
DAV:  14    -0.451378118658E+03   -0.13642E-06   -0.16601E-06  5280   0.140E-02
   1 F= -.45137812E+03 E0= -.45137812E+03  d E =-.116317E-13  mag=    -6.0000
  in kB      -7.92292    -7.89464    -7.79217     1.44294    -0.19011     0.08865
  largest force 8.0 meV/Å
point 26
DAV:  15    -0.451375048348E+03   -0.13797E-06   -0.36106E-06  6168   0.215E-02
   1 F= -.45137505E+03 E0= -.45137505E+03  d E =-.325021E-12  mag=    -6.0000
  in kB      -8.06463    -7.64111    -7.57713     1.45318    -0.70503    -0.07975
  largest force 37.1 meV/Å
point 27
DAV:  14    -0.451377869713E+03   -0.69957E-06   -0.37249E-06  6648   0.180E-02
   1 F= -.45137787E+03 E0= -.45137787E+03  d E =-.441168E-13  mag=    -6.0000
  in kB      -7.92414    -7.75124    -7.69861     1.49204    -0.21237     0.07751
  largest force 9.2 meV/Å
point 28
DAV:  14    -0.451378087448E+03   -0.24086E-06   -0.42578E-06  7096   0.159E-02
   1 F= -.45137809E+03 E0= -.45137809E+03  d E =-.850651E-14  mag=    -6.0000
  in kB      -7.90904    -7.99764    -7.90017     1.42160    -0.06300     0.13932
  largest force 20.2 meV/Å
point 29
DAV:  14    -0.451378088444E+03   -0.60609E-08   -0.13736E-07  5048   0.393E-03
   1 F= -.45137809E+03 E0= -.45137809E+03  d E =-.855002E-14  mag=    -6.0000
  in kB      -7.91177    -8.00365    -7.90157     1.42313    -0.06234     0.13970
  largest force 6.5 meV/Å
```

Less the offset, the relaxed stress is -0.002 -0.009 0.007 0.010 0.024 0.150 GPa, and the opposite strain's 0.029 0.038 0.028 0.006 -0.014 -0.142. Half their difference is -0.015 -0.023 -0.010 0.002 0.019 0.146 GPa. Doubled, that is -0.031 -0.046 -0.021 0.004 0.038 0.292 GPa, against the whole strain's -0.022 -0.015 -0.006 -0.014 0.036 0.287. The difference has a part of 0.0182 GPa that is common to the three normal stresses, and at most 0.0181 GPa besides. The first is read as noise in the pressure, which any strain would have, and over a normal strain of 1% it is 1.82 GPa in a constant. The second holds noise as well as any curvature, and over the whole strain's smallest component, 1.5%, it is 1.21 GPa.

### The tensor

A least-squares fit of a tensor with the crystal's symmetry to all these stresses has 15 to spare. It leaves at most 0.99 GPa unexplained in a constant, and a standard deviation of 0.60 GPa. With the atoms relaxed it is, in GPa:

```
    78.1     21.7      8.5      2.8     -2.9     -1.7
    21.7     71.5     14.3      0.8     -2.0     -1.1
     8.5     14.3     28.0     -0.5     -1.6     -0.4
     2.8      0.8     -0.5     14.7     -1.0     -1.0
    -2.9     -2.0     -1.6     -1.0     12.7      2.1
    -1.7     -1.1     -0.4     -1.0      2.1     19.1
```

With the atoms clamped it is:

```
   213.3     86.6     59.1      2.5      1.3      3.4
    86.6    167.8     68.1      6.6     -1.4      0.7
    59.1     68.1    279.9      9.3      8.4      1.2
     2.5      6.6      9.3     60.5     -1.2     -1.4
     1.3     -1.4      8.4     -1.2     47.7      3.1
     3.4      0.7      1.2     -1.4      3.1     86.9
```

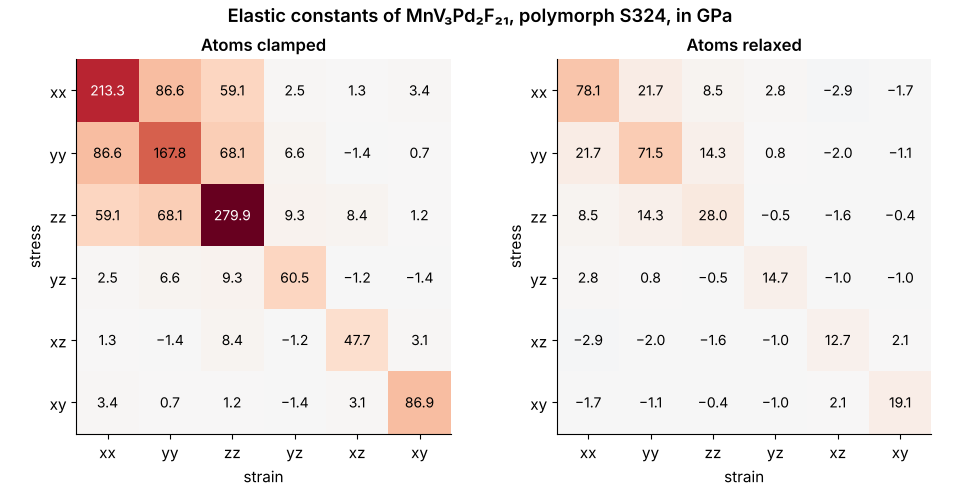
The elastic constants of polymorph S324 in GPa, with the atoms carried along by the strain (left) and after they relax (right). The atoms' own relaxation lowers the six diagonal constants by 57 to 90%.

The error bar of a constant is taken as the root of the summed squares of the fit's scatter and the change with the size of the strain, which is √(0.60² + 1.21²) = 1.35 GPa. A constant with an index of 1, 2 or 3 also has the noise in the pressure, which makes √(1.35² + 1.82²) = 2.26 GPa. It covers those alone, as far as the runs here test them. It leaves out the k-mesh, which wasn't tested, the cutoff, the Fourier grids, the limit on forces, the stress left in the unstrained cell, the functional's error and the effect of temperature.

A crystal is mechanically stable if every strain costs energy, which needs all six eigenvalues to be positive in Kelvin's form, where each shear's row and column is multiplied by √2. They are 22.2, 24.9, 29.1, 39.6, 53.9 and 100.9 GPa. It is mechanically stable, since the tensor's least eigenvalue is 22.2 GPa, for a strain in the proportions ε₂ = −0.24, ε₃ = 1, ε₄ = 0.49, ε₅ = 1.3, ε₆ = −0.26. This tests uniform strains only. The atoms relax within each strained cell's own size and symmetry, so an unstable vibration need not show.

In 6 of the 15 cells the relaxation stopped above the limit on forces, at up to 9 meV/Å.

For 3 of the 6 strains the energies don't confirm the stiffness from the stresses, and differ from it by up to 39 GPa.

In 2 strained cells the first point's energy is up to 13.4 meV per atom from the work done, so the electrons hadn't settled there, or began in another state. The constants with the atoms clamped come from first points, so they, and any comparison with them, are unreliable.

In 3 of these cells the net moment differs from the unstrained one's, by up to 2.0 μB, so they aren't all in one magnetic state.

### A polycrystal's moduli

The compliance is the tensor's inverse. In 1/TPa it is:

```
   14.29    -3.78    -2.30    -2.43     2.13     0.61
   -3.78    16.62    -7.30    -0.33     0.74     0.36
   -2.30    -7.30    40.41     2.44     3.55     0.06
   -2.43    -0.33     2.44    69.00     4.54     2.85
    2.13     0.74     3.55     4.54    81.71    -8.34
    0.61     0.36     0.06     2.85    -8.34    53.42
```

Voigt's bound gives every grain the same strain. With A = C₁₁ + C₂₂ + C₃₃ = 177.5, B = C₁₂ + C₁₃ + C₂₃ = 44.4 and D = C₄₄ + C₅₅ + C₆₆ = 46.5 GPa, the bulk modulus is (A + 2B)/9 = 29.6 GPa and the shear modulus (A − B + 3D)/15 = 18.2 GPa. Reuss's bound gives every grain the same stress. The same sums of the compliance are A′ = 71.32, B′ = -13.38 and D′ = 204.13 per TPa, so the bulk modulus is 1/(A′ + 2B′) = 22.4 GPa and the shear modulus 15/(4A′ − 4B′ + 3D′) = 15.8 GPa.

Hill's means of the two bounds are K = 26.0 GPa and G = 17.0 GPa. Young's modulus is then 9KG/(3K + G) = 41.8 GPa, and Poisson's ratio (3K − 2G)/(6K + 2G) = 0.232. The universal index of anisotropy comes from the ratios of the bounds, as 5 × 18.175/15.769 + 29.598/22.442 − 6 = 1.08, where an isotropic solid has 0.

Pugh's ratio K/G is 1.53. The larger it is, the more easily the crystal shears for its resistance to compression.

### How it depends on direction

Written with four indices, C_ijkl is the entry of Voigt's matrix, and S_ijkl is that of the compliance above, halved for each of its two pairs of indices that is a shear. Along a unit vector n, Young's modulus is 1/(S_ijkl n_i n_j n_k n_l), and the linear compressibility, by which a pressure shortens that direction, is S_ijkk n_i n_j. The shear modulus and Poisson's ratio also depend on a second direction at right angles, so the table has their ranges. The squares of the three sound speeds are the eigenvalues of C_ijkl n_j n_l over the density. The directions are those of the conventional cell.

| direction | Young's modulus (GPa) | linear compressibility (1/TPa) | shear modulus (GPa) | Poisson's ratio | sound speeds (km/s) |
| --- | --- | --- | --- | --- | --- |
| [1 0 0] | 70.0 | 8.21 | 11.9 to 19.6 | 0.11 to 0.31 | 1.83, 2.34, 4.67 |
| [0 1 0] | 60.1 | 5.54 | 14.4 to 18.9 | 0.22 to 0.44 | 2.01, 2.32, 4.46 |
| [0 0 1] | 27.0 | 24.52 | 14.4 to 16.5 | 0.13 to 0.21 | 1.97, 2.24, 3.26 |
| [1 1 0] | 51.2 | 6.83 | 13.0 to 24.6 | 0.26 to 0.39 | 1.91, 2.65, 4.25 |
| [1 −1 0] | 53.4 | 5.90 | 14.4 to 25.3 | 0.26 to 0.43 | 2.00, 2.69, 4.41 |
| [1 0 1] | 33.0 | 18.90 | 13.7 to 18.4 | 0.16 to 0.22 | 1.90, 2.33, 3.80 |
| [1 0 −1] | 31.9 | 20.72 | 14.8 to 15.1 | 0.13 to 0.21 | 1.99, 2.19, 3.61 |
| [0 1 1] | 43.2 | 12.05 | 13.3 to 19.6 | 0.20 to 0.28 | 1.93, 2.35, 4.10 |
| [0 1 −1] | 29.8 | 23.64 | 13.6 to 14.4 | 0.13 to 0.17 | 1.97, 2.14, 3.33 |
| [1 1 1] | 42.0 | 12.32 | 12.6 to 22.2 | 0.22 to 0.26 | 1.87, 2.55, 4.02 |
| [1 1 −1] | 31.2 | 20.59 | 13.2 to 16.0 | 0.15 to 0.21 | 1.99, 2.23, 3.40 |
| [1 −1 1] | 31.1 | 18.26 | 14.6 to 21.1 | 0.13 to 0.30 | 2.03, 2.46, 3.73 |
| [1 −1 −1] | 47.7 | 10.52 | 13.5 to 19.5 | 0.18 to 0.32 | 1.95, 2.38, 4.23 |

Over all directions, given as Cartesian unit vectors, Young's modulus runs from 23.8 GPa along (0.30, 0.09, 0.95) to 70.8 GPa along (1.00, -0.07, -0.06), and the linear compressibility runs from 5.42 per TPa along (-0.22, 0.98, 0.03) to 31.26 per TPa along (0.14, 0.00, 0.99). The shear modulus runs from 11.6 to 26.2 GPa, and Poisson's ratio from 0.05 to 0.45.

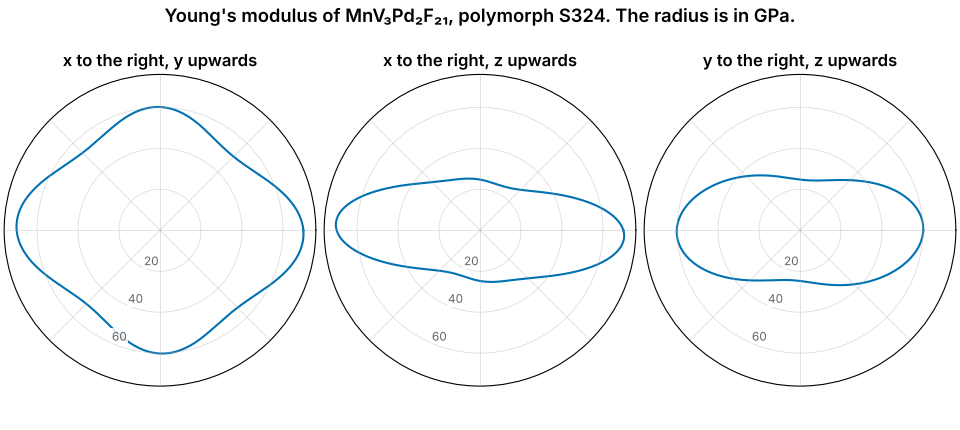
Young's modulus of polymorph S324 along each direction in the three Cartesian planes. An isotropic solid would give three equal circles. Over all directions, in these planes or not, it runs from 23.8 to 70.8 GPa.

### Sound and the Debye temperature

With the standard atomic masses, the cell's 1639.14 u in 757.46 Å³ make a density ρ of 3.593 g/cm³. In a polycrystal the longitudinal speed is √((K + 4G/3)/ρ) = 3.679 km/s and the transverse √(G/ρ) = 2.173 km/s. With these as v_l and v_t, Debye's mean speed is v = [(2/v_t³ + 1/v_l³)/3]^(−1/3) = 2.408 km/s. Averaging the single crystal's own 1/v³ over directions gives 2.347 km/s instead. With 54 atoms in the cell, Debye's wave number is k_D = (6π² N/V)^(1/3) = 1.6162 per Å, and the Debye temperature is ħ k_D v/k_B = 297 K. It governs the lattice's heat capacity at low temperatures, and ignores the optical branches.

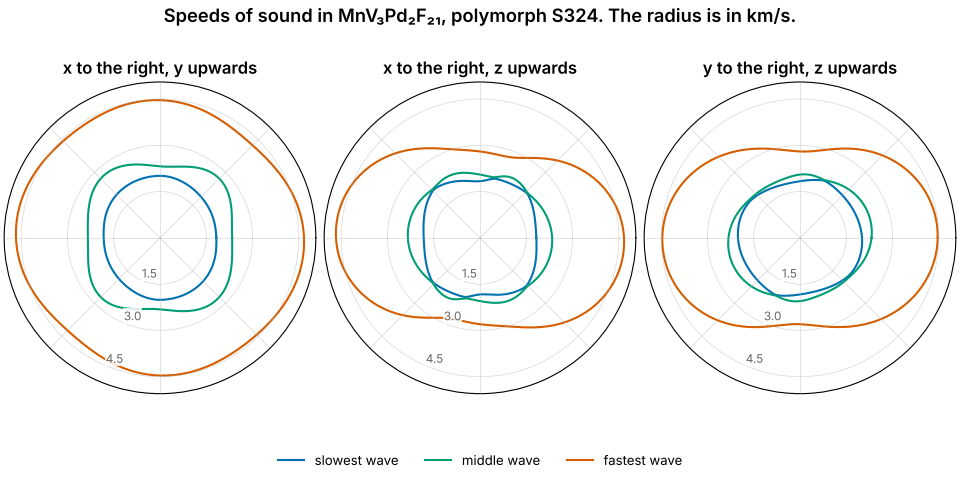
The phase speeds of the three sound waves of polymorph S324 along each direction in the three Cartesian planes. In these planes the slowest falls to 1.80 km/s, and the fastest reaches 4.68 km/s.

For error bars, the working above was repeated on 1,000 tensors. In each, every independent constant was shifted by a Gaussian draw with a standard deviation of 1.35 GPa. The noise in the pressure, 1.82 GPa, was drawn once for all the constants whose indices are both at most 3, and separately for each that has one such index. Half the range that holds the middle 68% of the results gives K = 26.0 ± 2.0 GPa, G = 17.0 ± 0.6 GPa, a Young's modulus of 41.8 ± 1.5 GPa, a Poisson's ratio of 0.232 ± 0.018, a longitudinal speed of 3.68 ± 0.09 km/s, a transverse speed of 2.17 ± 0.04 km/s and a Debye temperature of 297 ± 5 K. These leave out the uncertainty of Hill's mean itself, which the bounds put within ±3.6 GPa for K and ±1.2 GPa for G.

### Films

A film that is held to a substrate has an equal strain e in its plane and no stress on its faces. Its energy per volume is M e², where M is the plane's biaxial modulus, and its strain along the normal is proportional to e. The tensor gives these for the low-index planes:

| plane | biaxial modulus (GPa) | normal strain over e | energy at a misfit of 2% (meV/atom) |
| --- | --- | --- | --- |
| (1 0 0) | 54.9 | -0.52 | 1.9 |
| (0 1 0) | 58.9 | -0.46 | 2.1 |
| (0 0 1) | 86.2 | -0.80 | 3.0 |
| (1 1 0) | 48.7 | -0.76 | 1.7 |
| (1 0 1) | 59.9 | -0.51 | 2.1 |
| (1 0 −1) | 56.6 | -0.76 | 2.0 |
| (1 −1 0) | 47.3 | -0.55 | 1.7 |
| (0 1 1) | 54.9 | -0.56 | 1.9 |
| (0 1 −1) | 77.7 | -0.54 | 2.7 |
| (1 1 1) | 49.8 | -0.58 | 1.7 |
| (1 1 −1) | 55.9 | -0.80 | 2.0 |
| (1 −1 1) | 51.3 | -0.72 | 1.8 |
| (1 −1 −1) | 52.9 | -0.54 | 1.9 |

### How far to trust it

These are the constants of a perfect crystal at 0 K without vibrations. Warming usually softens a crystal, and pores soften a polycrystal much more. No error bar here covers the functional's own error.

Further known sources of error: the electrons' incomplete convergence.

## Ideal strength of MnV3Pd2F21, polymorph S324

The ideal strength is the highest stress that a perfect crystal bears before it gives way. A real one fails at its flaws far sooner, but the ideal strength sets the limit, and shows which bonds go first and whether shear or tension is the easier way to fail.

The settings and the unstrained structure are those of the elastic constants: VASP with plane waves up to 600 eV and r²SCAN+rVV10 with a Hubbard U of 2.5 eV on Mn's d shell (fitted to half of HSE06's gap), 2.5 eV on Pd's d shell (fitted to half of HSE06's gap) and 2.5 eV on V's d shell (fitted to half of HSE06's gap), in a cell of 54 atoms with a 3×2×2 k-mesh. There is no spin–orbit coupling. The spins are in the lowest collinear order that was found for this structure. A load is applied in steps, each to the last one's relaxed cell. One strain is imposed, and the other five and the atoms relax until those stresses match the unstrained cell's, to forces under 10 meV/Å, or 20 after eight points. A relaxation starts from a guess in the open learned potential PET-OMat, where that stays near the start. That guess could break a bond too soon, so where the stress falls by over 3% straight after its highest, the step is done again without it. So only the first peak is found, which may be a slip or a change of structure rather than a fracture. The first pull is across the most widely spaced planes. The shear slides the most widely spaced planes along their shortest repeat, in one sense only. The cell keeps whatever symmetry the load leaves it, so a weaker way of failing that breaks that symmetry, or needs a larger cell, would be missed. The numbers of k-points and of points in the Fourier grids stay as they were, so along a stretch the k-mesh gets finer and the grids coarser.

For each point the listings have VASP's last cycle, its energy in eV and its stress, and then the largest force. The stress is in kbar, in the order xx, yy, zz, xy, yz, zx, and is positive in compression. In the tables it is multiplied by −0.1 and resolved on the load. It is the true stress, and the strain is the engineering one. Normal stresses first have the finite basis's offset taken off, which is 0.763 GPa, with tension positive, times the unstrained volume over the cell's own. The unstrained cell keeps a stress of 0.017 0.011 0.015 0.006 0.003 0.001 GPa, with tension positive and in the order xx, yy, zz, yz, xz, xy. Indices are the conventional cell's, and Cartesian directions refer to the frame that has x along a. The unstrained cell's last point was:

```
DAV:  14    -0.451380954342E+03   -0.21682E-08   -0.40518E-08  5520   0.197E-03
   1 F= -.45138095E+03 E0= -.45138095E+03  d E =-.203695E-12  mag=    -6.0000
  in kB      -7.79610    -7.73920    -7.77266    -0.01235    -0.06023    -0.03420
```

Gaps are followed on the k-mesh alone, whose points are in the calculated cell's reciprocal vectors, so the true one may be smaller.

The levels, in eV, are:

```
on the mesh  k = 0.0000 0.5000 0.5000  spin 1  highest filled -0.6357  lowest empty 0.6033
on the mesh  k = 0.0000 0.5000 0.0000  spin 2  highest filled -1.1332  lowest empty 0.5713
```

The gap is 0.5713 − (-0.6357) = 1.2070 eV.

### The pull across (0 1 0)

In Cartesian axes the pull is along (0.00, 0.87, -0.50). Each step adds a strain of 4% to the last cell.

Step 1:

```
point 1
DAV:  34    -0.450791133558E+03   -0.19683E-05   -0.40373E-06  7185   0.201E-02
   1 F= -.45079113E+03 E0= -.45079113E+03  d E =-.285651E-15  mag=    -6.0003
  in kB     -33.91659   -56.07676   -47.22258     0.09066    15.92938    -0.41837
  largest force 836.8 meV/Å
point 2
DAV:  18    -0.451167955558E+03   -0.12049E-05   -0.77762E-06  8610   0.187E-02
   1 F= -.45116796E+03 E0= -.45116796E+03  d E =-.188342E-40  mag=    -6.0000
  in kB      -8.92852   -29.04458   -17.75643    -0.00749     8.02548    -0.38426
  largest force 188.8 meV/Å
point 3
DAV:  18    -0.451165566598E+03   -0.81243E-06   -0.47193E-06  7575   0.175E-02
   1 F= -.45116557E+03 E0= -.45116557E+03  d E =-.186119E-65  mag=    -6.0000
  in kB     -10.79097   -25.28403   -15.31989    -0.25390     7.73181     0.51756
  largest force 527.7 meV/Å
point 4
DAV:  16    -0.451179049468E+03   -0.10782E-05   -0.70109E-06  8820   0.260E-02
   1 F= -.45117905E+03 E0= -.45117905E+03  d E =-.167252E-53  mag=    -6.0000
  in kB      -6.24909   -24.26385   -10.70819    -0.02858    10.31303     0.10067
  largest force 141.1 meV/Å
point 5
DAV:  16    -0.451197881925E+03   -0.10787E-05   -0.46735E-06  8235   0.143E-02
   1 F= -.45119788E+03 E0= -.45119788E+03  d E =-.168194E-57  mag=    -6.0000
  in kB      -8.12558   -24.16482   -13.14007    -0.05658     8.98511    -0.22674
  largest force 49.7 meV/Å
point 6
DAV:  16    -0.451200950849E+03   -0.23370E-05   -0.13148E-05 10830   0.192E-02
   1 F= -.45120095E+03 E0= -.45120095E+03  d E =-.174559E-56  mag=    -6.0000
  in kB      -7.96569   -23.11753   -14.47760    -0.35891     8.03823     0.01816
  largest force 106.1 meV/Å
point 7
DAV:  16    -0.451198726337E+03   -0.18408E-05   -0.46567E-06  7845   0.171E-02
   1 F= -.45119873E+03 E0= -.45119873E+03  d E =-.198061E-54  mag=    -6.0000
  in kB      -7.40789   -21.32808   -12.09793    -0.15369     7.93210     0.10845
  largest force 177.3 meV/Å
point 8
DAV:  15    -0.451204955403E+03   -0.14541E-05   -0.30294E-06  7500   0.206E-02
   1 F= -.45120496E+03 E0= -.45120496E+03  d E =-.620333E-50  mag=    -6.0000
  in kB      -7.53286   -22.03546   -12.14548     0.02942     8.51292    -0.15974
  largest force 27.0 meV/Å
point 9
DAV:  11    -0.451205600893E+03    0.17306E-05   -0.42285E-06  7605   0.212E-02
   1 F= -.45120560E+03 E0= -.45120560E+03  d E =-.137966E-45  mag=    -6.0000
  in kB      -7.69699   -22.03442   -12.32721    -0.09793     8.25174    -0.05548
  largest force 63.4 meV/Å
point 10
DAV:  14    -0.451204183942E+03   -0.23433E-05   -0.29513E-06  6945   0.157E-02
   1 F= -.45120418E+03 E0= -.45120418E+03  d E =-.694229E-42  mag=    -6.0000
  in kB      -8.01731   -22.07119   -12.92755    -0.15894     7.77914     0.06532
  largest force 68.6 meV/Å
point 11
DAV:   9    -0.451205736610E+03    0.28496E-06   -0.21490E-05 12915   0.340E-02
   1 F= -.45120574E+03 E0= -.45120574E+03  d E =-.233975E-40  mag=    -6.0000
  in kB      -7.65035   -21.84651   -12.51069    -0.01913     8.05826     0.01820
  largest force 21.1 meV/Å
point 12
DAV:  11    -0.451206079082E+03   -0.12974E-05   -0.20493E-06  6150   0.177E-02
   1 F= -.45120608E+03 E0= -.45120608E+03  d E =-.917638E-41  mag=    -6.0000
  in kB      -7.58967   -21.82091   -12.25519     0.00696     8.36222    -0.09490
  largest force 20.7 meV/Å
point 13
DAV:   8    -0.451206207269E+03    0.12854E-05   -0.29761E-06  7230   0.178E-02
   1 F= -.45120621E+03 E0= -.45120621E+03  d E =-.282702E-40  mag=    -6.0000
  in kB      -7.65678   -21.91437   -12.38064     0.00812     8.24379    -0.06964
  largest force 5.6 meV/Å
```

The last point's cell, positions and forces are:

```
  volume of cell :      774.87
      direct lattice vectors                 reciprocal lattice vectors
     7.408236861  0.018202304 -0.014661076     0.134883623 -0.001936832 -0.053572013
     0.028994978 11.316371548 -0.336126312    -0.000310680  0.086910432 -0.049083529
     3.681444639  5.142989324  9.083203282     0.000206217  0.003213017  0.108190501

 POSITION                                       TOTAL-FORCE (eV/Angst)
 -----------------------------------------------------------------------------------
      9.11997      7.56655      8.83200        -0.003405     -0.001722      0.000747
      9.29381      8.53037      6.07397         0.002745     -0.000512     -0.000866
      9.44978     13.80010      5.92505        -0.000943     -0.000734      0.003891
      9.03970     13.70501      8.66313         0.000745     -0.000024      0.002024
      9.11214      5.37378      6.68625        -0.001160      0.000992     -0.000367
      9.15017     10.86337      8.08791         0.001145      0.002048      0.000704
      4.22263     12.53299      7.62418         0.002976      0.001396      0.000583
      4.32523     15.07303      7.11073         0.000330     -0.002533      0.000961
      4.15098      7.01916      1.19652         0.000695      0.002379     -0.000137
      4.24442      9.93360      1.42890         0.002286     -0.001833     -0.002151
      6.86053     14.93733      6.93436         0.001875     -0.000361     -0.000789
      6.75229     12.38406      7.44753         0.002323     -0.001456      0.002205
      3.24802      3.83295      4.48781         0.001671     -0.000232      0.001313
      3.13451     12.41839      4.01432        -0.000307     -0.002441      0.000674
      5.40065     13.40604      5.57895         0.001566     -0.002031     -0.000375
      5.71803      3.07153      3.15346        -0.001566      0.002031      0.000375
      5.35052      8.31593      3.03334         0.000228      0.000610      0.000330
      5.76815      8.16163      5.69908        -0.000228     -0.000610     -0.000330
      5.37053     11.20018      3.45984        -0.000843      0.000980      0.000226
      5.74815      5.27738      5.27258         0.000843     -0.000980     -0.000226
      8.03357      6.93089      4.61123        -0.001549      0.000470      0.001145
      7.95663      9.49797      4.16803        -0.000548      0.003684     -0.001719
      4.18982      6.80315      7.37395         0.001874      0.005200     -0.000792
      4.30539      9.42356      7.43228         0.002816     -0.000965     -0.002065
      3.08511      9.54667      4.12119         0.001549     -0.000470     -0.001145
      3.16205      6.97960      4.56438         0.000548     -0.003684      0.001719
      6.92886      9.67441      1.35847        -0.001874     -0.005200      0.000792
      6.81328      7.05400      1.30014        -0.002816      0.000965      0.002065
      1.82487      7.94720      2.65845        -0.002745      0.000512      0.000866
      1.99871      8.91102     -0.09958         0.003405      0.001722     -0.000747
      2.07897      2.77256      0.06929        -0.000745      0.000024     -0.002024
      1.66889      2.67746      2.80737         0.000943      0.000734     -0.003891
      1.96851      5.61420      0.64450        -0.001145     -0.002048     -0.000704
      2.00653     11.10379      2.04617         0.001160     -0.000992      0.000367
      4.25814      1.54023      1.79805        -0.001875      0.000361      0.000789
      4.36638      4.09350      1.28489        -0.002323      0.001456     -0.002205
      7.87066     12.64461      4.24461        -0.001671      0.000232     -0.001313
      7.98416      4.05917      4.71810         0.000307      0.002441     -0.000674
      6.89604      3.94458      1.10823        -0.002976     -0.001396     -0.000583
      6.79344      1.40453      1.62169        -0.000330      0.002533     -0.000961
      6.96769      9.45840      7.53589        -0.000695     -0.002379      0.000137
      6.87426      6.54396      7.30352        -0.002286      0.001833      0.002151
      1.85522      8.22968      4.37354         0.000000      0.000000     -0.000000
      1.84072      2.57149      4.54160         0.000000      0.000000     -0.000000
      5.57689      2.74094      1.45288         0.004127      0.000812      0.000493
      5.55613      8.42248      1.30495         0.002138     -0.000452     -0.001985
      5.54178     13.73663      7.27954        -0.004127     -0.000812     -0.000493
      5.56255      8.05508      7.42746        -0.002138      0.000452      0.001985
      7.42382      5.32874      5.99506         0.001513      0.000689     -0.000722
      3.69485     11.14882      2.73736        -0.001513     -0.000689      0.000722
      3.71119      5.30336      5.94394        -0.000558      0.000490     -0.002611
      7.40749     11.17420      2.78847         0.000558     -0.000490      0.002611
      0.01450      5.65819     -0.16806         0.000000      0.000000     -0.000000
      3.71862      5.66729     -0.17539         0.000000      0.000000     -0.000000
 -----------------------------------------------------------------------------------
    total drift:                                0.000000     -0.000000      0.000000
```

The levels, in eV, are:

```
on the mesh  k = 0.0000 0.5000 0.5000  spin 1  highest filled -0.8638  lowest empty 0.4608
on the mesh  k = 0.0000 0.5000 0.0000  spin 2  highest filled -1.3259  lowest empty 0.4174
```

The gap is 0.4174 − (-0.8638) = 1.2812 eV.

Step 2:

```
point 1
DAV:  72    -0.449554836255E+03   -0.20229E-05   -0.79046E-06  9855   0.141E-02
   1 F= -.44955484E+03 E0= -.44954855E+03  d E =-.125741E-01  mag=    -7.0921
  in kB     -33.45118   -67.46802   -47.18970     0.18764    21.87546    -0.66366
  largest force 831.3 meV/Å
point 2
DAV:  17    -0.450461796745E+03    0.16050E-05   -0.18789E-05 13665   0.356E-02
   1 F= -.45046180E+03 E0= -.45046180E+03  d E =-.352264E-14  mag=    -8.0000
  in kB      -1.82458   -36.91771   -17.35627    -0.25073    16.84153     1.82829
  largest force 904.8 meV/Å
point 3
DAV:  20    -0.450454015560E+03   -0.26922E-05   -0.28284E-06  6990   0.172E-02
   1 F= -.45045402E+03 E0= -.45045402E+03  d E =-.448074E-67  mag=    -8.0000
  in kB       4.61459   -27.60800    -5.14701     0.16925    13.21509    -1.92606
  largest force 1054.3 meV/Å
point 4
DAV:  19    -0.450568327912E+03   -0.22554E-05   -0.44537E-06  8010   0.181E-02
   1 F= -.45056833E+03 E0= -.45056833E+03  d E =-.333698E-13  mag=    -8.0000
  in kB      -6.51102   -39.86521   -17.51139     0.74922    18.51442    -0.26330
  largest force 232.7 meV/Å
point 5
DAV:  15    -0.450611635810E+03    0.25174E-06   -0.95898E-06 11820   0.260E-02
   1 F= -.45061164E+03 E0= -.45061164E+03  d E =-.696759E-24  mag=    -8.0000
  in kB      -7.02791   -39.07640   -17.87349     0.11184    16.75400    -0.42183
  largest force 151.4 meV/Å
point 6
DAV:  16    -0.450613770837E+03   -0.12237E-05   -0.44971E-06  7680   0.232E-02
   1 F= -.45061377E+03 E0= -.45061377E+03  d E =-.240062E-11  mag=    -8.0000
  in kB      -6.58553   -37.15582   -15.84461     0.12172    16.44245     0.39821
  largest force 297.9 meV/Å
point 7
DAV:  16    -0.450627006640E+03   -0.10593E-05   -0.22785E-06  7365   0.150E-02
   1 F= -.45062701E+03 E0= -.45062701E+03  d E =-.433760E-13  mag=    -8.0000
  in kB      -8.60394   -37.19140   -18.07553    -0.10594    16.50655    -0.14134
  largest force 139.7 meV/Å
point 8
DAV:  12    -0.450629172086E+03    0.21124E-05   -0.18059E-05 12000   0.376E-02
   1 F= -.45062917E+03 E0= -.45062917E+03  d E =-.218979E-26  mag=    -8.0000
  in kB      -7.02745   -35.59345   -16.62828     0.08761    17.04480    -0.27931
  largest force 105.3 meV/Å
point 9
DAV:  10    -0.450633456961E+03   -0.58138E-06   -0.82752E-06  9195   0.266E-02
   1 F= -.45063346E+03 E0= -.45063346E+03  d E =-.750002E-25  mag=    -8.0000
  in kB      -7.39704   -36.05313   -17.33460    -0.00137    16.03976    -0.02799
  largest force 73.2 meV/Å
point 10
DAV:  13    -0.450631845530E+03   -0.19986E-05   -0.64880E-06  8175   0.207E-02
   1 F= -.45063185E+03 E0= -.45063185E+03  d E =-.388326E-24  mag=    -8.0000
  in kB      -7.16283   -34.93964   -15.72898    -0.17660    16.68450     0.01317
  largest force 121.7 meV/Å
point 11
DAV:  13    -0.450635099462E+03   -0.36936E-06   -0.37371E-06  7140   0.185E-02
   1 F= -.45063510E+03 E0= -.45063510E+03  d E =-.115069E-24  mag=    -8.0000
  in kB      -7.65601   -35.90581   -16.86992     0.02227    16.30565    -0.01087
  largest force 10.8 meV/Å
```

The last point's cell, positions and forces are:

```
  volume of cell :      803.36
      direct lattice vectors                 reciprocal lattice vectors
     7.389005024  0.025811789 -0.018267024     0.135217765 -0.003262139 -0.052524018
     0.040038722 11.542547568 -0.613803815    -0.000408213  0.084182182 -0.046170289
     3.673143112  5.032663794  9.143568466     0.000242735  0.005644597  0.106162167

 POSITION                                       TOTAL-FORCE (eV/Angst)
 -----------------------------------------------------------------------------------
      9.09936      7.30230      8.89197        -0.002550     -0.000551      0.010152
      9.25701      8.76210      5.92696         0.000007     -0.003154     -0.008031
      9.40174     13.99484      5.67727        -0.000622     -0.001276     -0.002862
      9.02553     13.72262      8.54740         0.000672      0.003863      0.000013
      9.09422      5.34533      6.67854         0.001742     -0.000777     -0.001840
      9.13147     10.87887      7.99879         0.000580      0.001208     -0.000045
      4.22580     12.64887      7.59972         0.003109      0.006037     -0.000488
      4.31613     15.15442      6.79389         0.003023     -0.005189      0.004859
      4.14476      7.15116      1.03315         0.000987      0.001609      0.002821
      4.25368     10.09619      1.23029        -0.000487      0.002547      0.001026
      6.82857     15.00052      6.61390         0.002563      0.000748     -0.002656
      6.73502     12.49089      7.41164        -0.001889      0.004044     -0.000890
      3.26649      3.75293      4.52598         0.000129      0.002425      0.004037
      3.11204     12.55341      3.80847        -0.000253      0.001411     -0.001056
      5.36640     13.31190      5.45150        -0.000078      0.000844      0.007191
      5.73578      3.28913      3.06000         0.000078     -0.000844     -0.007191
      5.34046      8.47925      2.85710        -0.001089     -0.000722      0.000453
      5.76172      8.12178      5.65440         0.001089      0.000722     -0.000453
      5.36414     11.35970      3.25445         0.002452      0.002164     -0.002657
      5.73804      5.24133      5.25704        -0.002452     -0.002164      0.002657
      8.03472      7.00198      4.61910        -0.001364     -0.003014      0.001844
      7.93965      9.54362      3.91400        -0.000499      0.001048     -0.000481
      4.17450      6.79042      7.34592        -0.001955     -0.003783     -0.002431
      4.30473      9.41788      7.36437         0.004201     -0.004881     -0.002736
      3.06746      9.59904      3.89239         0.001364      0.003014     -0.001844
      3.16254      7.05740      4.59750         0.000499     -0.001048      0.000481
      6.92769      9.81060      1.16558         0.001955      0.003783      0.002431
      6.79746      7.18314      1.14713        -0.004201      0.004881      0.002736
      1.84518      7.83892      2.58454        -0.000007      0.003154      0.008031
      2.00283      9.29872     -0.38048         0.002550      0.000551     -0.010152
      2.07666      2.87840     -0.03590        -0.000672     -0.003863     -0.000013
      1.70045      2.60618      2.83423         0.000622      0.001276      0.002862
      1.97072      5.72216      0.51271        -0.000580     -0.001208      0.000045
      2.00797     11.25569      1.83296        -0.001742      0.000777      0.001840
      4.27362      1.60050      1.89760        -0.002563     -0.000748      0.002656
      4.36717      4.11014      1.09986         0.001889     -0.004044      0.000890
      7.83570     12.84809      3.98552        -0.000129     -0.002425     -0.004037
      7.99015      4.04761      4.70303         0.000253     -0.001411      0.001056
      6.87639      3.95215      0.91178        -0.003109     -0.006037      0.000488
      6.78605      1.44660      1.71761        -0.003023      0.005189     -0.004859
      6.95743      9.44986      7.47835        -0.000987     -0.001609     -0.002821
      6.84850      6.50484      7.28121         0.000487     -0.002547     -0.001026
      1.85659      8.28761      4.26488        -0.000000      0.000000      0.000000
      1.83657      2.51633      4.57178        -0.000000      0.000000      0.000000
      5.57403      2.77017      1.40805         0.002610      0.007510     -0.007306
      5.55312      8.56048      1.12808         0.001980     -0.006329      0.000407
      5.52816     13.83086      7.10345        -0.002610     -0.007510      0.007306
      5.54906      8.04054      7.38342        -0.001980      0.006329     -0.000407
      7.41181      5.30185      5.97751        -0.000246      0.002261     -0.000137
      3.69038     11.29918      2.53399         0.000246     -0.002261      0.000137
      3.70878      5.26743      5.94015        -0.002266      0.001819     -0.006416
      7.39340     11.33359      2.57135         0.002266     -0.001819      0.006416
      0.02002      5.77127     -0.30690        -0.000000      0.000000      0.000000
      3.71452      5.78418     -0.31604        -0.000000      0.000000      0.000000
 -----------------------------------------------------------------------------------
    total drift:                               -0.000000     -0.000000     -0.000000
```

The levels, in eV, are:

```
on the mesh  k = 0.0000 0.0000 0.5000  spin 1  highest filled -1.1986  lowest empty 0.1870
on the mesh  k = 0.3333 0.0000 0.5000  spin 1  highest filled -1.2066  lowest empty 0.1571
```

The gap is 0.1571 − (-1.1986) = 1.3557 eV.

Step 3:

```
point 1
DAV:  66    -0.449373297795E+03   -0.40745E-06   -0.94385E-06 11010   0.196E-02
   1 F= -.44937330E+03 E0= -.44937330E+03  d E =-.141844E-17  mag=    -6.0000
  in kB     -30.84145   -76.50641   -46.86530     0.78805    29.12367     0.15895
  largest force 800.7 meV/Å
point 2
DAV:  18    -0.449669171356E+03    0.10829E-05   -0.44729E-06  7800   0.197E-02
   1 F= -.44966917E+03 E0= -.44966917E+03  d E =-.117181E-73  mag=    -6.0000
  in kB      -2.27249   -45.78828   -18.70868     0.66327    21.68981     0.39917
  largest force 494.2 meV/Å
point 3
DAV:  21    -0.449559233091E+03   -0.82625E-06   -0.15711E-06  6030   0.121E-02
   1 F= -.44955923E+03 E0= -.44955923E+03  d E =-.333123E-24  mag=    -6.0000
  in kB      -3.86543   -45.49190   -17.99113    -0.67880    17.72986    -2.09334
  largest force 1087.4 meV/Å
point 4
DAV:  18    -0.449720279494E+03   -0.24965E-05   -0.29016E-06  7110   0.153E-02
   1 F= -.44972028E+03 E0= -.44972028E+03  d E =-.168285E-76  mag=    -6.0000
  in kB      -6.62880   -47.90654   -18.51206     0.53999    23.85120    -0.55560
  largest force 184.1 meV/Å
point 5
DAV:  15    -0.449735359632E+03   -0.18608E-06   -0.38835E-06  7890   0.163E-02
   1 F= -.44973536E+03 E0= -.44973536E+03  d E =-.268185E-67  mag=    -6.0000
  in kB      -7.49502   -48.30690   -20.17356     0.52316    22.55516    -0.38475
  largest force 101.3 meV/Å
point 6
DAV:  15    -0.449749324926E+03    0.24078E-05   -0.59087E-06  8190   0.216E-02
   1 F= -.44974932E+03 E0= -.44974932E+03  d E =-.118671E-56  mag=    -6.0000
  in kB      -6.70203   -45.76233   -19.40304    -0.17452    22.05214    -0.44932
  largest force 117.1 meV/Å
point 7
DAV:  19    -0.449755633059E+03   -0.93986E-06   -0.12582E-06  6195   0.107E-02
   1 F= -.44975563E+03 E0= -.44975563E+03  d E =-.609381E-48  mag=    -6.0000
  in kB      -5.70473   -40.94112   -18.44635    -1.28062    21.25939    -0.73201
  largest force 177.8 meV/Å
point 8
DAV:  19    -0.449759659030E+03    0.28997E-06   -0.20117E-06  6330   0.143E-02
   1 F= -.44975966E+03 E0= -.44975966E+03  d E =-.279706E-23  mag=    -6.0000
  in kB      -7.55672   -38.60110   -17.95405    -0.59827    18.52935    -0.30185
  largest force 393.1 meV/Å
point 9
DAV:  17    -0.449768976141E+03    0.19656E-05   -0.76204E-06  8715   0.197E-02
   1 F= -.44976898E+03 E0= -.44976898E+03  d E =-.107682E-40  mag=    -6.0000
  in kB      -6.95399   -41.76614   -18.99476    -0.12991    21.07144     0.33135
  largest force 168.0 meV/Å
point 10
DAV:  14    -0.449777314979E+03   -0.25008E-05   -0.45358E-06  8295   0.240E-02
   1 F= -.44977731E+03 E0= -.44977731E+03  d E =-.468182E-34  mag=    -6.0000
  in kB      -7.78591   -40.79466   -19.31770     0.24925    18.97597    -0.00615
  largest force 63.1 meV/Å
point 11
DAV:  18    -0.449779011479E+03   -0.38410E-07   -0.15794E-06  6585   0.120E-02
   1 F= -.44977901E+03 E0= -.44977901E+03  d E =-.600305E-28  mag=    -6.0000
  in kB      -6.84523   -37.81778   -17.63823    -0.58631    18.43164    -0.05718
  largest force 109.5 meV/Å
point 12
DAV:  14    -0.449781361781E+03   -0.13062E-05   -0.30998E-06  6825   0.149E-02
   1 F= -.44978136E+03 E0= -.44978136E+03  d E =-.530053E-30  mag=    -6.0000
  in kB      -6.72754   -38.67777   -17.93343    -0.33816    19.01486     0.08187
  largest force 23.5 meV/Å
point 13
DAV:  14    -0.449781133345E+03    0.24289E-05   -0.43571E-06  7470   0.176E-02
   1 F= -.44978113E+03 E0= -.44978113E+03  d E =-.330750E-33  mag=    -6.0000
  in kB      -7.12886   -39.57335   -18.39076    -0.20449    19.05368     0.07680
  largest force 28.0 meV/Å
point 14
DAV:  12    -0.449780523001E+03    0.78943E-06   -0.27870E-06  6375   0.173E-02
   1 F= -.44978052E+03 E0= -.44978052E+03  d E =-.401837E-33  mag=    -6.0000
  in kB      -7.26830   -39.69174   -18.48589    -0.17232    18.92498     0.09692
  largest force 14.9 meV/Å
```

The last point's cell, positions and forces are:

```
  volume of cell :      841.42
      direct lattice vectors                 reciprocal lattice vectors
     7.401106037  0.095672373 -0.104654157     0.134489058 -0.005741943 -0.049511301
     0.160762117 11.725193742 -0.923115510    -0.001665010  0.081936122 -0.042844875
     3.620447495  4.917773330  9.264006271     0.001353393  0.008099691  0.103116043

 POSITION                                       TOTAL-FORCE (eV/Angst)
 -----------------------------------------------------------------------------------
      9.17500      7.21514      8.92544         0.001971      0.001826     -0.002983
      9.28020      8.97627      5.71076        -0.002504      0.000380      0.002862
      9.45602     14.21825      5.34429         0.001376      0.000088     -0.006440
      8.99921     13.76715      8.45406         0.003317     -0.004704      0.010290
      9.16596      5.44828      6.55880         0.000698      0.003761     -0.004000
      9.13909     10.93232      7.90976        -0.007981     -0.000419      0.001170
      4.21481     12.66639      7.57330        -0.004049     -0.013693      0.004177
      4.38913     15.18787      6.50643         0.001981     -0.005769      0.003092
      4.22680      7.27808      0.84291         0.006852      0.007099      0.003473
      4.25490     10.19118      1.03469        -0.003339     -0.000926      0.009667
      6.86125     14.82928      6.38246        -0.000089     -0.004624      0.000691
      6.71491     12.47507      7.36657        -0.004787      0.003391     -0.002292
      3.30271      3.62610      4.60110         0.000504      0.002598      0.003419
      3.12841     12.60783      3.61260        -0.002038     -0.001210     -0.002256
      5.27401     13.13112      5.36994        -0.002746     -0.008927     -0.004632
      5.90831      3.60751      2.86629         0.002746      0.008927      0.004632
      5.43257      8.64420      2.64473         0.001677     -0.001679     -0.009794
      5.74975      8.09444      5.59150        -0.001677      0.001679      0.009794
      5.39434     11.52510      2.98620        -0.003670     -0.006151     -0.003577
      5.78797      5.21354      5.25004         0.003670      0.006151      0.003577
      8.06057      7.12432      4.50788        -0.001629      0.003615     -0.004885
      8.01308      9.63522      3.63395         0.002333     -0.002560      0.000117
      4.23164      6.74732      7.31323         0.001167      0.002646     -0.003009
      4.29799      9.38813      7.32171        -0.003839      0.007297      0.005170
      3.12174      9.61432      3.72835         0.001629     -0.003615      0.004885
      3.16923      7.10342      4.60229        -0.002333      0.002560     -0.000117
      6.95068      9.99132      0.92301        -0.001167     -0.002646      0.003009
      6.88432      7.35051      0.91453         0.003839     -0.007297     -0.005170
      1.90211      7.76237      2.52547         0.002504     -0.000380     -0.002862
      2.00732      9.52350     -0.68920        -0.001971     -0.001826      0.002983
      2.18310      2.97149     -0.21782        -0.003317      0.004704     -0.010290
      1.72630      2.52039      2.89194        -0.001376     -0.000088      0.006440
      2.04323      5.80632      0.32647         0.007981      0.000419     -0.001170
      2.01636     11.29036      1.67744        -0.000698     -0.003761      0.004000
      4.32107      1.90936      1.85378         0.000089      0.004624     -0.000691
      4.46740      4.26357      0.86967         0.004787     -0.003391      0.002292
      7.87961     13.11254      3.63513        -0.000504     -0.002598     -0.003419
      8.05390      4.13080      4.62364         0.002038      0.001210      0.002256
      6.96750      4.07225      0.66293         0.004049      0.013693     -0.004177
      6.79318      1.55077      1.72980        -0.001981      0.005769     -0.003092
      6.95551      9.46056      7.39333        -0.006852     -0.007099     -0.003473
      6.92742      6.54746      7.20155         0.003339      0.000926     -0.009667
      1.89060      8.32148      4.17045         0.000000      0.000000      0.000000
      1.81022      2.45889      4.63200         0.000000      0.000000      0.000000
      5.65565      2.92066      1.28528        -0.007795     -0.004695     -0.007587
      5.61261      8.69429      0.90578        -0.011517      0.004306     -0.002170
      5.52667     13.81798      6.95096         0.007795      0.004695      0.007587
      5.56971      8.04435      7.33046         0.011517     -0.004306      0.002170
      7.49713      5.44442      5.83271        -0.011964     -0.000310      0.004289
      3.68518     11.29422      2.40353         0.011964      0.000310     -0.004289
      3.77134      5.18522      5.95964         0.005459     -0.003326     -0.001240
      7.41098     11.55342      2.27659        -0.005459      0.003326      0.001240
      0.08038      5.86260     -0.46156         0.000000      0.000000     -0.000000
      3.78093      5.91043     -0.51388         0.000000      0.000000      0.000000
 -----------------------------------------------------------------------------------
    total drift:                                0.000000     -0.000000      0.000000
```

The levels, in eV, are:

```
on the mesh  k = 0.0000 0.5000 0.5000  spin 1  highest filled -1.5197  lowest empty -0.1005
on the mesh  k = 0.0000 0.0000 0.5000  spin 1  highest filled -1.5199  lowest empty -0.1006
```

The gap is -0.1006 − (-1.5197) = 1.4191 eV.

Step 4:

```
point 1
DAV:  94    -0.448372363127E+03   -0.10555E-05   -0.73573E-06  8096   0.271E-02
   1 F= -.44837236E+03 E0= -.44837236E+03  d E =-.153685E-15  mag=    -5.9999
  in kB     -28.31901   -76.16060   -45.72483     0.53409    30.58367     0.23717
  largest force 857.8 meV/Å
point 2
DAV:  39    -0.448642058796E+03    0.47218E-06   -0.28073E-06  6480   0.165E-02
   1 F= -.44864206E+03 E0= -.44864206E+03  d E =-.555385E-22  mag=    -8.0000
  in kB      -0.48980   -40.05446   -14.88097    -1.33258    22.49468     0.53217
  largest force 737.9 meV/Å
point 3
DAV:  22    -0.448327545346E+03   -0.20185E-05   -0.26196E-06  6690   0.147E-02
   1 F= -.44832755E+03 E0= -.44832755E+03  d E =-.407221E-31  mag=    -8.0000
  in kB      -1.88788   -49.75155   -24.90220     4.01140    15.19443     0.77746
  largest force 1343.6 meV/Å
point 4
DAV:  19    -0.448774930970E+03    0.76921E-07   -0.24551E-06  6780   0.166E-02
   1 F= -.44877493E+03 E0= -.44877493E+03  d E =-.683363E-19  mag=    -8.0000
  in kB      -3.89923   -43.97379   -18.20547     0.01925    21.99179    -0.36965
  largest force 146.1 meV/Å
point 5
DAV:  14    -0.448826486471E+03   -0.13486E-05   -0.24890E-05 14580   0.424E-02
   1 F= -.44882649E+03 E0= -.44882649E+03  d E =-.303667E-12  mag=    -8.0000
  in kB      -6.61372   -44.23714   -19.07213     0.54060    20.61211     0.20726
  largest force 192.6 meV/Å
point 6
DAV:  17    -0.448845786726E+03    0.67629E-06   -0.38542E-06  8190   0.189E-02
   1 F= -.44884579E+03 E0= -.44884579E+03  d E =-.536729E-12  mag=    -8.0000
  in kB      -9.53350   -41.57557   -20.02644    -0.42411    17.93898    -0.88932
  largest force 356.9 meV/Å
point 7
DAV:  18    -0.448868846593E+03    0.16914E-05   -0.14341E-05 11235   0.202E-02
   1 F= -.44886885E+03 E0= -.44886885E+03  d E =-.464848E-15  mag=    -8.0000
  in kB     -11.35945   -39.21836   -19.27684    -0.49236    15.32941    -0.26790
  largest force 335.6 meV/Å
point 8
DAV:  18    -0.448859604221E+03   -0.19727E-05   -0.25674E-05 12840   0.221E-02
   1 F= -.44885960E+03 E0= -.44885960E+03  d E =-.114402E-19  mag=    -8.0000
  in kB      -6.19365   -37.36086   -18.19509     0.86263    17.07909     0.89181
  largest force 399.3 meV/Å
point 9
DAV:  17    -0.448906466525E+03    0.18891E-05   -0.59169E-06  9300   0.190E-02
   1 F= -.44890647E+03 E0= -.44890647E+03  d E =-.193669E-12  mag=    -8.0000
  in kB      -6.77697   -35.33227   -15.67485    -0.59327    16.44212     0.15781
  largest force 67.5 meV/Å
point 10
DAV:  16    -0.448912991001E+03    0.94942E-06   -0.36320E-06  7485   0.175E-02
   1 F= -.44891299E+03 E0= -.44891299E+03  d E =-.319045E-13  mag=    -8.0000
  in kB      -6.90155   -36.36690   -17.31028     0.14677    16.41799     0.45349
  largest force 119.0 meV/Å
point 11
DAV:  12    -0.448917846567E+03   -0.10763E-05   -0.15111E-05 10830   0.276E-02
   1 F= -.44891785E+03 E0= -.44891785E+03  d E =-.447170E-17  mag=    -8.0000
  in kB      -7.10889   -35.53725   -16.70543    -0.08627    16.42131     0.04743
  largest force 53.6 meV/Å
point 12
DAV:  15    -0.448919799894E+03   -0.16196E-05   -0.81808E-06  9840   0.180E-02
   1 F= -.44891980E+03 E0= -.44891980E+03  d E =-.121830E-17  mag=    -8.0000
  in kB      -6.93258   -34.17013   -15.95133    -0.21992    16.20288     0.05907
  largest force 36.5 meV/Å
point 13
DAV:  17    -0.448921942312E+03   -0.21208E-05   -0.62063E-06  9240   0.163E-02
   1 F= -.44892194E+03 E0= -.44892194E+03  d E =-.389501E-18  mag=    -8.0000
  in kB      -7.80534   -33.95467   -15.96602    -0.48275    15.69453     0.09358
  largest force 62.5 meV/Å
point 14
DAV:  16    -0.448923536725E+03   -0.37208E-06   -0.31567E-06  7395   0.129E-02
   1 F= -.44892354E+03 E0= -.44892354E+03  d E =-.600762E-20  mag=    -8.0000
  in kB      -7.48795   -34.10189   -16.30550    -0.52388    15.45787     0.04192
  largest force 30.3 meV/Å
point 15
DAV:  11    -0.448924375497E+03    0.20139E-05   -0.33789E-06  7110   0.224E-02
   1 F= -.44892438E+03 E0= -.44892438E+03  d E =-.233669E-18  mag=    -8.0000
  in kB      -6.58235   -33.67775   -15.87843    -0.31559    15.65375     0.07228
  largest force 25.4 meV/Å
point 16
DAV:  14    -0.448925649023E+03    0.62782E-06   -0.50339E-06  8085   0.190E-02
   1 F= -.44892565E+03 E0= -.44892565E+03  d E =-.330304E-20  mag=    -8.0000
  in kB      -6.61429   -33.20949   -15.63831    -0.20622    15.38117     0.10932
  largest force 27.5 meV/Å
point 17
DAV:  20    -0.448927178844E+03   -0.24829E-05   -0.19186E-06  6900   0.140E-02
   1 F= -.44892718E+03 E0= -.44892718E+03  d E =-.495243E-27  mag=    -8.0000
  in kB      -7.36893   -32.31972   -15.20683    -0.11199    14.60031     0.02391
  largest force 76.7 meV/Å
point 18
DAV:  20    -0.448928780423E+03    0.26430E-05   -0.99792E-07  5850   0.100E-02
   1 F= -.44892878E+03 E0= -.44892878E+03  d E =-.364689E-32  mag=    -8.0000
  in kB      -7.47425   -31.64421   -15.20938    -0.12687    14.01358     0.00813
  largest force 76.3 meV/Å
point 19
DAV:  19    -0.448930232342E+03    0.16483E-05   -0.17886E-06  6420   0.134E-02
   1 F= -.44893023E+03 E0= -.44893023E+03  d E =-.330894E-38  mag=    -8.0000
  in kB      -8.02133   -30.55591   -15.76397    -0.20708    12.81924    -0.07147
  largest force 60.1 meV/Å
```

The last point's cell, positions and forces are:

```
  volume of cell :      853.45
      direct lattice vectors                 reciprocal lattice vectors
     7.453983644  0.120390950 -0.067880919     0.133823562 -0.007939835 -0.050636334
     0.187927359 11.882966925 -1.366601350    -0.001649021  0.079588809 -0.039922917
     3.710007550  4.630932489  9.078808581     0.000752358  0.011920860  0.103758554

 POSITION                                       TOTAL-FORCE (eV/Angst)
 -----------------------------------------------------------------------------------
      9.55222      7.28104      8.53199         0.001692      0.018767      0.057025
      9.42741      8.95219      5.43511         0.000879     -0.004338     -0.021908
      9.35301     14.48900      4.83811         0.002558     -0.006127      0.003845
      8.98169     13.56933      7.88214         0.009112      0.005965      0.031022
      9.56709      5.41908      6.27857        -0.003336     -0.003561     -0.007426
      9.27797     10.72298      7.54767        -0.004329     -0.003137      0.004724
      4.20368     12.28299      6.99323         0.015869      0.016567     -0.010165
      4.44739     14.89363      6.08038         0.001751      0.003666      0.000551
      4.28587      7.40545      0.59992         0.003374      0.017155      0.001202
      4.06232     10.25450      0.61740        -0.003631     -0.004565      0.009066
      6.91324     14.47937      6.11731        -0.034025     -0.010645      0.015707
      6.72273     12.11612      6.91600        -0.004478      0.005228      0.007880
      3.54026      3.17964      4.60286         0.018473      0.007306      0.007639
      2.88098     12.45099      3.37565         0.011380      0.000838     -0.003507
      5.35765     12.87788      4.89673         0.001560      0.012630      0.010792
      5.99427      3.75641      2.74760        -0.001560     -0.012630     -0.010792
      5.47757      9.00090      2.26246         0.001027     -0.002278     -0.031745
      5.87435      7.63339      5.38187        -0.001027      0.002278      0.031745
      5.18601     11.90460      2.31603        -0.032407     -0.011514     -0.002153
      6.16591      4.72969      5.32830         0.032407      0.011514      0.002153
      8.26336      6.99027      4.29974         0.011682      0.012015     -0.005841
      8.03764      9.45051      3.42257         0.003045      0.007892      0.005751
      4.57630      6.30850      7.24996         0.007173     -0.004097      0.000743
      4.40902      8.97513      7.10059         0.008319     -0.017102      0.001369
      3.08856      9.64402      3.34459        -0.011682     -0.012015      0.005841
      3.31428      7.18378      4.22176        -0.003045     -0.007892     -0.005751
      6.77562     10.32579      0.39436        -0.007173      0.004097     -0.000743
      6.94290      7.65916      0.54373        -0.008319      0.017102     -0.001369
      1.92451      7.68210      2.20921        -0.000879      0.004338      0.021908
      1.79970      9.35325     -0.88766        -0.001692     -0.018767     -0.057025
      2.37023      3.06496     -0.23782        -0.009112     -0.005965     -0.031022
      1.99891      2.14529      2.80621        -0.002558      0.006127     -0.003845
      2.07395      5.91131      0.09665         0.004329      0.003137     -0.004724
      1.78483     11.21521      1.36575         0.003336      0.003561      0.007426
      4.43868      2.15492      1.52702         0.034025      0.010645     -0.015707
      4.62919      4.51818      0.72833         0.004478     -0.005228     -0.007880
      7.81166     13.45465      3.04146        -0.018473     -0.007306     -0.007639
      8.47094      4.18330      4.26868        -0.011380     -0.000838      0.003507
      7.14824      4.35130      0.65110        -0.015869     -0.016567      0.010165
      6.90453      1.74066      1.56394        -0.001751     -0.003666     -0.000551
      7.06605      9.22884      7.04441        -0.003374     -0.017155     -0.001202
      7.28960      6.37979      7.02692         0.003631      0.004565     -0.009066
      1.94897      8.25695      3.85610        -0.000000     -0.000000     -0.000000
      1.85500      2.31547      4.53940        -0.000000     -0.000000     -0.000000
      5.79796      3.15653      1.12032        -0.021794     -0.005586     -0.029175
      5.57298      8.89372      0.51505         0.001526     -0.009859     -0.005545
      5.55396     13.47776      6.52401         0.021794      0.005586      0.029175
      5.77894      7.74057      7.12928        -0.001526      0.009859      0.005545
      7.86729      5.37024      5.59680        -0.025366     -0.027196      0.010502
      3.48463     11.26405      2.04753         0.025366      0.027196     -0.010502
      4.12205      4.69821      5.96494        -0.000021      0.006330      0.000071
      7.22987     11.93609      1.67939         0.000021     -0.006330     -0.000071
      0.09396      5.94148     -0.68330        -0.000000     -0.000000     -0.000000
      3.82096      6.00168     -0.71724        -0.000000     -0.000000     -0.000000
 -----------------------------------------------------------------------------------
    total drift:                                0.000000      0.000000      0.000000
```

The levels, in eV, are:

```
on the mesh  k = 0.0000 0.0000 0.5000  spin 1  highest filled -1.6242  lowest empty -0.0111
on the mesh  k = 0.3333 0.0000 0.5000  spin 1  highest filled -1.6326  lowest empty -0.0293
```

The gap is -0.0293 − (-1.6242) = 1.5949 eV.

The table follows the longest of each kind of bond that the unstrained crystal has, which are the contacts within 1.2 times an atom's nearest distance and under 1 Å longer than the sum of the covalent radii, or else under 1.1 times that sum, counting only a cation's distances to anions. Together, the steps are:

| strain (%) | stress (GPa) | energy (meV/atom) | volume (Å³/atom) | space group | gap on the mesh (eV) | cell's moment (μB) | largest atom's moment (μB) | longest Mn–F (Å) | longest Pd–F (Å) | longest V–F (Å) |
| --- | --- | --- | --- | --- | --- | --- | --- | --- | --- | --- |
| 0.00 | 0.007 | 0.00 | 14.027 | P-1 | 1.207 | 6.00 | 3.31 | 2.159 | 2.212 | 1.996 |
| 4.00 | 1.922 | 3.24 | 14.349 | P-1 | 1.281 | 6.00 | 3.31 | 2.212 | 2.243 | 2.005 |
| 8.17 | 3.808 | 13.81 | 14.877 | P-1 | 1.356 | 8.00 | 3.30 | 2.313 | 2.303 | 2.014 |
| 12.54 | 4.391 | 29.64 | 15.582 | P-1 | 1.419 | 6.00 | 3.29 | 2.878 | 2.426 | 2.025 |
| 17.10 | 3.119 | 45.38 | 15.805 | P-1 | 1.595 | 8.00 | 3.31 | 3.544 | 3.142 | 2.036 |

At step 4 the atoms were still moving when the relaxation stopped, with a force of 60 meV/Å, so that row is no relaxed state. In the relaxed steps the other five stresses stay within 0.061 GPa of the unstrained cell's. The first step's rise in stress over its strain is 47.9 GPa, where the elastic tensor, calculated separately, gives 46.0 for a very small one. The work of a step is the mean of stress times volume at its two ends, times its logarithmic strain, summed over the components. Up to step 3 that comes to 29.0 meV per atom, against a rise in energy of 29.6.

The stress was at its highest in the last relaxed step, and the next step did not settle, so that stress, 4.39 GPa at a strain of 12.5%, is only a lower bound on this path's strength.

### The shear on (0 1 0) along [1 0 0]

In Cartesian axes the plane's normal is (0.00, 0.87, -0.50), and the side that it faces slides along (1.00, 0.00, 0.00). Each step adds a strain of 5.3% to the last cell.

Step 1:

```
point 1
DAV:  36    -0.450874094799E+03   -0.18995E-05   -0.67511E-06  6712   0.213E-02
   1 F= -.45087409E+03 E0= -.45087409E+03  d E =-.551019E-14  mag=    -5.9998
  in kB      -6.55237    -2.80255    -5.20777   -39.66135    -0.35619    11.57637
  largest force 840.7 meV/Å
point 2
DAV:  18    -0.451241704096E+03   -0.12187E-05   -0.17492E-05 10752   0.322E-02
   1 F= -.45124170E+03 E0= -.45124170E+03  d E =-.369338E-16  mag=    -6.0000
  in kB      -7.83392    -5.92855   -11.79748    -8.59571    -0.73436     1.11411
  largest force 216.2 meV/Å
point 3
DAV:  18    -0.451231996370E+03   -0.19412E-05   -0.43819E-06  6600   0.197E-02
   1 F= -.45123200E+03 E0= -.45123200E+03  d E =-.591943E-15  mag=    -6.0000
  in kB      -4.99411    -6.57583    -4.98213    -4.93291     0.91302     5.00774
  largest force 407.4 meV/Å
point 4
DAV:  16    -0.451268980384E+03   -0.20920E-05   -0.96591E-06  8872   0.316E-02
   1 F= -.45126898E+03 E0= -.45126898E+03  d E =-.138787E-13  mag=    -6.0000
  in kB      -7.97209    -7.43928    -7.63702    -7.52697     0.29475     3.69595
  largest force 55.6 meV/Å
point 5
DAV:  46    -0.450558990568E+03   -0.12039E-05   -0.54543E-06  7784   0.198E-02
   1 F= -.45055899E+03 E0= -.45055254E+03  d E =-.129042E-01  mag=    -7.0641
  in kB      -8.21244    -8.11772    -8.21903    -7.71035     0.18272     2.99730
  largest force 130.5 meV/Å
point 6
DAV:  19    -0.451221615661E+03   -0.21936E-05   -0.27818E-06  5872   0.189E-02
   1 F= -.45122162E+03 E0= -.45122162E+03  d E =-.932170E-20  mag=    -7.9998
  in kB      -7.70256    -6.73330    -6.20160    -7.89555     0.00400     5.71968
  largest force 343.1 meV/Å
point 7
DAV:  46    -0.450558990569E+03   -0.12039E-05   -0.54543E-06  7784   0.198E-02
   1 F= -.45055899E+03 E0= -.45055254E+03  d E =-.129042E-01  mag=    -7.0641
  in kB      -8.21244    -8.11771    -8.21903    -7.71035     0.18272     2.99730
  largest force 130.5 meV/Å
point 8
DAV:  19    -0.451221504408E+03   -0.21433E-05   -0.56654E-06  6944   0.210E-02
   1 F= -.45122150E+03 E0= -.45122150E+03  d E =-.886151E-20  mag=    -7.9998
  in kB      -7.66577    -6.68693    -6.15350    -7.90503     0.01185     5.71837
  largest force 344.7 meV/Å
point 9
DAV:  16    -0.451251793828E+03    0.16530E-06   -0.37732E-06  6480   0.203E-02
   1 F= -.45125179E+03 E0= -.45125179E+03  d E =-.478961E-22  mag=    -8.0000
  in kB      -7.49214    -7.28676    -7.50038    -7.55421    -0.01544     4.40480
  largest force 97.8 meV/Å
point 10
DAV:  15    -0.451252711151E+03   -0.82634E-06   -0.30671E-06  5976   0.212E-02
   1 F= -.45125271E+03 E0= -.45125271E+03  d E =-.162639E-23  mag=    -8.0000
  in kB      -7.87659    -7.60108    -7.77353    -7.71051    -0.27537     4.55075
  largest force 97.2 meV/Å
point 11
DAV:  11    -0.451254396196E+03   -0.21601E-05   -0.65259E-06  7576   0.305E-02
   1 F= -.45125440E+03 E0= -.45125440E+03  d E =-.537165E-21  mag=    -8.0000
  in kB      -7.47090    -7.82528    -7.90409    -7.49236     0.25229     4.44042
  largest force 51.3 meV/Å
point 12
DAV:  15    -0.451255500940E+03    0.50648E-07   -0.50770E-06  6976   0.251E-02
   1 F= -.45125550E+03 E0= -.45125550E+03  d E =-.105108E-20  mag=    -8.0000
  in kB      -7.99331    -7.74553    -7.67238    -7.27444    -0.45765     4.33595
  largest force 49.0 meV/Å
point 13
DAV:  12    -0.451256546914E+03   -0.13766E-05   -0.51411E-06  7192   0.226E-02
   1 F= -.45125655E+03 E0= -.45125655E+03  d E =-.188109E-19  mag=    -8.0000
  in kB      -7.78137    -7.71860    -7.72863    -7.43527    -0.19155     4.29979
  largest force 11.4 meV/Å
```

The last point's cell, positions and forces are:

```
  volume of cell :      756.25
      direct lattice vectors                 reciprocal lattice vectors
     7.438710889 -0.010043473 -0.044432142     0.134125724 -0.006284702 -0.049837678
     0.501024585 11.078194245 -0.048615025    -0.000187424  0.090048874 -0.051732685
     3.639800798  5.254452822  9.133014806     0.000651524  0.000448755  0.108975036

 POSITION                                       TOTAL-FORCE (eV/Angst)
 -----------------------------------------------------------------------------------
      9.14726      7.81088      8.88930         0.002337     -0.000333      0.002138
      9.61221      8.26200      6.22850         0.000896      0.001283      0.005831
      9.94170     13.52276      6.20177         0.002455     -0.001528     -0.000386
      9.34474     13.66568      8.89704         0.000385      0.002336     -0.004148
      9.19166      5.32379      6.73943        -0.001319     -0.001220      0.003431
      9.36258     10.78132      8.27059        -0.010469     -0.002131     -0.002030
      4.59092     12.41356      7.77892         0.006627      0.008024     -0.002023
      4.70066     14.97364      7.56200         0.004198     -0.006467      0.007834
      4.46867      6.84973      1.33897        -0.003387     -0.001925      0.001208
      4.55384      9.72833      1.65488         0.000018      0.003527     -0.000663
      7.24562     14.84751      7.32924        -0.001289     -0.002803      0.001925
      7.12754     12.28384      7.54850        -0.010581      0.004080     -0.001455
      3.21520      3.90462      4.54901         0.000693     -0.001958      0.000440
      3.61118     12.27348      4.25202        -0.000797      0.003187     -0.002199
      5.75551     13.49855      5.83172        -0.000025     -0.002260      0.001750
      5.82403      2.82405      3.20825         0.000025      0.002260     -0.001750
      5.66606      8.07384      3.21240        -0.001770     -0.002932      0.005870
      5.91348      8.24876      5.82757         0.001770      0.002932     -0.005870
      5.76613     10.94455      3.68844        -0.000077      0.004134     -0.003111
      5.81340      5.37806      5.35153         0.000077     -0.004134      0.003111
      8.23333      6.87140      4.66852        -0.003957      0.000283      0.000168
      8.23502      9.44279      4.49939        -0.002056      0.007912     -0.001260
      4.33649      6.81238      7.45492        -0.003448     -0.000008      0.002564
      4.42731      9.42479      7.59241        -0.002794      0.005590      0.002999
      3.34620      9.45121      4.37145         0.003957     -0.000283     -0.000168
      3.34451      6.87981      4.54057         0.002056     -0.007912      0.001260
      7.24305      9.51022      1.58505         0.003448      0.000008     -0.002564
      7.15223      6.89782      1.44756         0.002794     -0.005590     -0.002999
      1.96733      8.06060      2.81146        -0.000896     -0.001283     -0.005831
      2.43227      8.51173      0.15066        -0.002337      0.000333     -0.002138
      2.23480      2.65692      0.14292        -0.000385     -0.002336      0.004148
      1.63784      2.79985      2.83820        -0.002455      0.001528      0.000386
      2.21696      5.54128      0.76938         0.010469      0.002131      0.002030
      2.38787     10.99881      2.30054         0.001319      0.001220     -0.003431
      4.33392      1.47509      1.71073         0.001289      0.002803     -0.001925
      4.45199      4.03876      1.49147         0.010581     -0.004080      0.001455
      8.36433     12.41798      4.49095        -0.000693      0.001958     -0.000440
      7.96836      4.04913      4.78794         0.000797     -0.003187      0.002199
      6.98862      3.90904      1.26105        -0.006627     -0.008024      0.002023
      6.87888      1.34896      1.47797        -0.004198      0.006467     -0.007834
      7.11086      9.47287      7.70099         0.003387      0.001925     -0.001208
      7.02569      6.59427      7.38509        -0.000018     -0.003527      0.000663
      2.07041      8.16632      4.54220         0.000000      0.000000      0.000000
      1.81990      2.62723      4.56651         0.000000      0.000000      0.000000
      5.66405      2.69058      1.48153        -0.002458     -0.004483      0.005948
      5.88086      8.24934      1.49200        -0.001124      0.007687      0.003210
      5.91548     13.63202      7.55843         0.002458      0.004483     -0.005948
      5.69867      8.07327      7.54797         0.001124     -0.007687     -0.003210
      7.49494      5.35262      6.06566         0.001172     -0.000644     -0.005182
      4.08459     10.96998      2.97431        -0.001172      0.000644      0.005182
      3.76767      5.33341      6.02270        -0.006402      0.006314      0.004791
      7.81186     10.98920      3.01727         0.006402     -0.006314     -0.004791
      0.25051      5.53910     -0.02431         0.000000      0.000000      0.000000
      3.96987      5.53408     -0.04652         0.000000      0.000000      0.000000
 -----------------------------------------------------------------------------------
    total drift:                                0.000000     -0.000000      0.000000
```

The levels, in eV, are:

```
on the mesh  k = 0.0000 0.5000 0.5000  spin 1  highest filled -0.6340  lowest empty 0.6118
on the mesh  k = 0.3333 0.0000 0.5000  spin 1  highest filled -0.6447  lowest empty 0.5825
```

The gap is 0.5825 − (-0.6340) = 1.2165 eV.

Step 2:

```
point 1
DAV:  32    -0.450556832320E+03   -0.24868E-05   -0.20748E-05 12392   0.279E-02
   1 F= -.45055683E+03 E0= -.45055683E+03  d E =-.160627E-25  mag=    -6.0001
  in kB      -8.12684    -1.51817    -4.17839   -46.79772    -0.63095    15.84487
  largest force 845.0 meV/Å
point 2
DAV:  20    -0.450894309513E+03   -0.23989E-05   -0.39113E-06  6176   0.243E-02
   1 F= -.45089431E+03 E0= -.45089431E+03  d E =-.509259E-72  mag=    -6.0000
  in kB      -7.94685    -5.63943   -11.86112   -15.94834    -0.67884     5.43285
  largest force 185.1 meV/Å
point 3
DAV:  20    -0.450831515870E+03   -0.12358E-05   -0.32804E-06  6680   0.179E-02
   1 F= -.45083152E+03 E0= -.45083152E+03  d E =-.252497E-58  mag=    -6.0000
  in kB      -1.89697    -5.88452    -4.27337   -10.35396     1.92803    10.26515
  largest force 492.0 meV/Å
point 4
DAV:  19    -0.450934906882E+03   -0.23575E-05   -0.30945E-06  6080   0.200E-02
   1 F= -.45093491E+03 E0= -.45093491E+03  d E =-.434547E-76  mag=    -6.0000
  in kB      -8.23452    -7.29799    -6.69627   -15.69244     0.00078     8.28488
  largest force 122.1 meV/Å
point 5
DAV:  63    -0.450934907556E+03   -0.81228E-06   -0.15122E-05 10712   0.468E-02
   1 F= -.45093491E+03 E0= -.45093491E+03  d E =-.159406E-11  mag=    -6.0035
  in kB      -8.15338    -7.20501    -6.59498   -15.70462    -0.03979     8.28506
  largest force 122.4 meV/Å
point 6
DAV:  16    -0.450930813985E+03   -0.22287E-05   -0.91507E-06  8480   0.226E-02
   1 F= -.45093081E+03 E0= -.45093081E+03  d E =-.271803E-71  mag=    -6.0000
  in kB      -7.36164    -7.86950    -7.97893   -16.10199     0.66233     9.38439
  largest force 149.4 meV/Å
point 7
DAV:  17    -0.450940969722E+03   -0.18457E-05   -0.46564E-06  6888   0.194E-02
   1 F= -.45094097E+03 E0= -.45094097E+03  d E =-.114351E-61  mag=    -6.0000
  in kB      -7.73351    -7.40127    -7.57034   -15.61644    -0.19519     8.54818
  largest force 32.5 meV/Å
point 8
DAV:  14    -0.450943223024E+03   -0.21194E-05   -0.53631E-06  6656   0.230E-02
   1 F= -.45094322E+03 E0= -.45094322E+03  d E =-.144531E-52  mag=    -6.0000
  in kB      -7.96587    -7.79398    -7.75555   -15.73221    -0.21799     9.01902
  largest force 30.7 meV/Å
point 9
DAV:  11    -0.450943121316E+03   -0.24655E-05   -0.30016E-06  6184   0.235E-02
   1 F= -.45094312E+03 E0= -.45094312E+03  d E =-.600030E-50  mag=    -6.0000
  in kB      -7.52599    -7.90628    -7.85997   -15.71328     0.03395     9.06582
  largest force 26.4 meV/Å
point 10
DAV:  10    -0.450943352370E+03    0.42777E-06   -0.20079E-05 10936   0.273E-02
   1 F= -.45094335E+03 E0= -.45094335E+03  d E =-.323394E-49  mag=    -6.0000
  in kB      -7.65642    -7.86245    -7.64459   -15.63866    -0.05753     8.96040
  largest force 15.6 meV/Å
```

The last point's cell, positions and forces are:

```
  volume of cell :      757.57
      direct lattice vectors                 reciprocal lattice vectors
     7.437018729 -0.031445804 -0.081957492     0.133909408 -0.012177170 -0.045515122
     0.982756447 11.072656233 -0.071037666    -0.000186720  0.089998899 -0.051474550
     3.578102184  5.228318731  9.128294057     0.001200839  0.000591053  0.108740259

 POSITION                                       TOTAL-FORCE (eV/Angst)
 -----------------------------------------------------------------------------------
      9.10032      7.73994      8.84584        -0.002283      0.006356      0.002255
      9.84982      8.21405      6.17654        -0.003924      0.001487      0.009376
     10.37182     13.47429      6.14053        -0.005272      0.000848      0.002283
      9.62288     13.57611      8.85955        -0.002066      0.000509     -0.002093
      9.22192      5.26368      6.70131        -0.000303     -0.002613      0.001706
      9.53952     10.70263      8.23153        -0.000610      0.001515     -0.001015
      4.92914     12.41393      7.82097         0.001382      0.000146     -0.001032
      5.07914     14.97516      7.57067         0.000149     -0.003885      0.005071
      4.76942      6.81859      1.31203         0.000851     -0.001162     -0.000829
      4.90544      9.71702      1.60871         0.000211      0.001448     -0.002330
      7.60874     14.80146      7.25417        -0.000209      0.000797      0.000686
      7.44806     12.24315      7.49326         0.000136     -0.000060     -0.005239
      3.18668      3.89098      4.55916         0.000141     -0.002457      0.001206
      4.04509     12.24179      4.23056        -0.000494      0.000230      0.000500
      6.05491     13.46901      5.81656        -0.001843      0.000660     -0.000691
      5.94297      2.80052      3.15874         0.001843     -0.000660      0.000691
      5.95719      8.04392      3.18312         0.000581      0.000445      0.000112
      6.04068      8.22561      5.79218        -0.000581     -0.000445     -0.000112
      6.15371     10.88206      3.65359         0.000490      0.002166     -0.001545
      5.84417      5.38747      5.32171        -0.000490     -0.002166      0.001545
      8.41717      6.86031      4.64434        -0.003947     -0.004407     -0.002745
      8.47267      9.43130      4.48269        -0.005004      0.004954     -0.004303
      4.43133      6.81020      7.42335         0.000666     -0.002168      0.000552
      4.56059      9.44098      7.53243        -0.000190     -0.000937     -0.002165
      3.58071      9.40922      4.33096         0.003947      0.004407      0.002745
      3.52521      6.83822      4.49261         0.005004     -0.004954      0.004303
      7.56655      9.45933      1.55195        -0.000666      0.002168     -0.000552
      7.43729      6.82855      1.44286         0.000190      0.000937      0.002165
      2.14806      8.05548      2.79876         0.003924     -0.001487     -0.009376
      2.89756      8.52959      0.12946         0.002283     -0.006356     -0.002255
      2.37500      2.69342      0.11575         0.002066     -0.000509      0.002093
      1.62606      2.79524      2.83477         0.005272     -0.000848     -0.002283
      2.45835      5.56689      0.74377         0.000610     -0.001515      0.001015
      2.77596     11.00585      2.27398         0.000303      0.002613     -0.001706
      4.38914      1.46807      1.72113         0.000209     -0.000797     -0.000686
      4.54982      4.02638      1.48204        -0.000136      0.000060      0.005239
      8.81120     12.37855      4.41614        -0.000141      0.002457     -0.001206
      7.95278      4.02774      4.74474         0.000494     -0.000230     -0.000500
      7.06874      3.85560      1.15433        -0.001382     -0.000146      0.001032
      6.91873      1.29437      1.40463        -0.000149      0.003885     -0.005071
      7.22846      9.45094      7.66327        -0.000851      0.001162      0.000829
      7.09244      6.55251      7.36659        -0.000211     -0.001448      0.002330
      2.28043      8.15049      4.52863         0.000000     -0.000000      0.000000
      1.78905      2.61416      4.56415         0.000000     -0.000000      0.000000
      5.73263      2.65874      1.43627         0.001268     -0.005276     -0.006364
      6.19432      8.20747      1.46515        -0.000335     -0.002461      0.006553
      6.26525     13.61079      7.53903        -0.001268      0.005276      0.006364
      5.80356      8.06206      7.51015         0.000335      0.002461     -0.006553
      7.52574      5.32621      6.03052         0.002475      0.007687     -0.008727
      4.47213     10.94332      2.94478        -0.002475     -0.007687      0.008727
      3.80254      5.31807      6.01764         0.000937     -0.000897      0.015532
      8.19533     10.95145      2.95766        -0.000937      0.000897     -0.015532
      0.49138      5.53633     -0.03552         0.000000     -0.000000      0.000000
      4.20989      5.52061     -0.07650         0.000000     -0.000000      0.000000
 -----------------------------------------------------------------------------------
    total drift:                                0.000000      0.000000      0.000000
```

The levels, in eV, are:

```
on the mesh  k = 0.0000 0.5000 0.5000  spin 1  highest filled -0.6366  lowest empty 0.6280
on the mesh  k = 0.0000 0.5000 0.0000  spin 2  highest filled -1.2201  lowest empty 0.5882
```

The gap is 0.5882 − (-0.6366) = 1.2248 eV.

Step 3:

```
point 1
DAV:  34    -0.449986918443E+03   -0.13457E-05   -0.49870E-06  7935   0.196E-02
   1 F= -.44998692E+03 E0= -.44998692E+03  d E =-.405346E-15  mag=    -5.9999
  in kB      -8.93424    -0.41683    -3.48030   -54.83284    -1.08587    20.32083
  largest force 850.4 meV/Å
point 2
DAV:  19    -0.450334906737E+03   -0.25900E-05   -0.34425E-06  7035   0.194E-02
   1 F= -.45033491E+03 E0= -.45033491E+03  d E =-.358620E-21  mag=    -6.0000
  in kB      -5.32088    -4.38101    -8.20813   -23.42824     0.15912    11.74491
  largest force 357.5 meV/Å
point 3
DAV:  20    -0.450147012313E+03   -0.15318E-05   -0.28004E-06  7230   0.135E-02
   1 F= -.45014701E+03 E0= -.45014701E+03  d E =-.438313E-58  mag=    -6.0000
  in kB      -6.86386    -6.92157    -9.79956   -20.69812    -3.76179     9.87095
  largest force 1151.2 meV/Å
point 4
DAV:  19    -0.450365056233E+03   -0.19931E-05   -0.36464E-06  8130   0.180E-02
   1 F= -.45036506E+03 E0= -.45036506E+03  d E =-.725320E-80  mag=    -6.0000
  in kB      -8.07594    -7.86335    -6.38690   -23.89523     0.51700    13.56113
  largest force 153.5 meV/Å
point 5
DAV:  16    -0.450367902315E+03   -0.47069E-06   -0.13638E-06  6360   0.137E-02
   1 F= -.45036790E+03 E0= -.45036790E+03  d E =-.264892E-73  mag=    -6.0000
  in kB      -7.11910    -7.67548    -7.22892   -23.46686    -0.19467    13.41304
  largest force 120.8 meV/Å
point 6
DAV:  13    -0.450370027847E+03   -0.19025E-05   -0.62895E-06  8820   0.220E-02
   1 F= -.45037003E+03 E0= -.45037003E+03  d E =-.211654E-69  mag=    -6.0000
  in kB      -7.92637    -7.66649    -7.70484   -23.53245    -0.81564    13.26442
  largest force 87.8 meV/Å
point 7
DAV:  12    -0.450371362696E+03   -0.17759E-05   -0.13324E-05 11055   0.251E-02
   1 F= -.45037136E+03 E0= -.45037136E+03  d E =-.178800E-70  mag=    -6.0000
  in kB      -7.69192    -7.93399    -8.24588   -23.21815     0.06209    13.50411
  largest force 94.5 meV/Å
point 8
DAV:  11    -0.450373643679E+03   -0.16263E-05   -0.22059E-06  6465   0.197E-02
   1 F= -.45037364E+03 E0= -.45037364E+03  d E =-.125883E-67  mag=    -6.0000
  in kB      -7.49306    -7.71649    -7.82030   -23.34932     0.28079    13.50962
  largest force 44.1 meV/Å
point 9
DAV:  13    -0.450373611232E+03   -0.14164E-05   -0.58274E-06  8265   0.160E-02
   1 F= -.45037361E+03 E0= -.45037361E+03  d E =-.241727E-66  mag=    -6.0000
  in kB      -7.62780    -7.76026    -7.56025   -23.27033    -0.31647    13.39915
  largest force 58.4 meV/Å
point 10
DAV:   9    -0.450374351891E+03   -0.18321E-05   -0.16714E-05 11505   0.324E-02
   1 F= -.45037435E+03 E0= -.45037435E+03  d E =-.150222E-66  mag=    -6.0000
  in kB      -7.62820    -7.69409    -7.83065   -23.22368    -0.06960    13.38993
  largest force 10.2 meV/Å
```

The last point's cell, positions and forces are:

```
  volume of cell :      762.72
      direct lattice vectors                 reciprocal lattice vectors
     7.446368129 -0.050246978 -0.115953869     0.133528846 -0.018302811 -0.041183562
     1.470052614 11.055868373 -0.147122720    -0.000181475  0.089800913 -0.050567992
     3.526716847  5.155815390  9.143272272     0.001690477  0.001212856  0.108034069

 POSITION                                       TOTAL-FORCE (eV/Angst)
 -----------------------------------------------------------------------------------
      9.11273      7.62809      8.81325         0.000789      0.001243     -0.000027
     10.07474      8.16667      6.11267        -0.001667     -0.000437     -0.000415
     10.80083     13.40757      6.04213         0.001073     -0.001041      0.000861
      9.93785     13.41328      8.80287         0.004157      0.000930      0.000481
      9.26388      5.19998      6.66845         0.000177     -0.000789      0.000923
      9.73541     10.55644      8.19240         0.001418     -0.000167     -0.000256
      5.25685     12.36877      7.82311        -0.001202     -0.002242      0.001743
      5.46713     14.92821      7.53222         0.001780      0.004889     -0.000935
      5.07507      6.78811      1.24946         0.003023      0.002089      0.000012
      5.29224      9.71566      1.49438        -0.000842     -0.000295      0.000947
      7.97762     14.68669      7.16741         0.000087      0.000751     -0.000427
      7.76395     12.13908      7.43468        -0.002124     -0.002401     -0.000142
      3.17189      3.84285      4.58335         0.002587      0.002808      0.001525
      4.47588     12.16032      4.18144         0.000658     -0.000356     -0.000662
      6.37622     13.36955      5.77734        -0.000367      0.000461      0.001570
      6.06692      2.79189      3.10285         0.000367     -0.000461     -0.001570
      6.24328      8.03892      3.11655         0.001367      0.002319     -0.002691
      6.19986      8.12251      5.76365        -0.001367     -0.002319      0.002691
      6.56154     10.83090      3.55918         0.001056      0.000257     -0.000446
      5.88159      5.33054      5.32101        -0.001056     -0.000257      0.000446
      8.61784      6.83034      4.60180         0.002140      0.000649      0.000312
      8.73221      9.39774      4.40967        -0.002127      0.000509      0.001321
      4.52741      6.77347      7.40607        -0.001167     -0.001160      0.000354
      4.72220      9.42231      7.45338         0.000788      0.000868      0.004150
      3.82530      9.33109      4.27840        -0.002140     -0.000649     -0.000312
      3.71093      6.76370      4.47052         0.002127     -0.000509     -0.001321
      7.91573      9.38797      1.47413         0.001167      0.001160     -0.000354
      7.72094      6.73913      1.42681        -0.000788     -0.000868     -0.004150
      2.36840      7.99477      2.76752         0.001667      0.000437      0.000415
      3.33041      8.53335      0.06695        -0.000789     -0.001243      0.000027
      2.50528      2.74816      0.07733        -0.004157     -0.000930     -0.000481
      1.64231      2.75387      2.83807        -0.001073      0.001041     -0.000861
      2.70772      5.60500      0.68780        -0.001418      0.000167      0.000256
      3.17926     10.96146      2.21174        -0.000177      0.000789     -0.000923
      4.46552      1.47475      1.71279        -0.000087     -0.000751      0.000427
      4.67919      4.02236      1.44552         0.002124      0.002401      0.000142
      9.27125     12.31858      4.29684        -0.002587     -0.002808     -0.001525
      7.96725      4.00112      4.69876        -0.000658      0.000356      0.000662
      7.18628      3.79266      1.05709         0.001202      0.002242     -0.001743
      6.97600      1.23323      1.34797        -0.001780     -0.004889      0.000935
      7.36807      9.37333      7.63074        -0.003023     -0.002089     -0.000012
      7.15090      6.44577      7.38582         0.000842      0.000295     -0.000947
      2.49838      8.10584      4.49807        -0.000000     -0.000000      0.000000
      1.76336      2.57791      4.57164        -0.000000     -0.000000      0.000000
      5.82859      2.62842      1.38448         0.003153      0.003253      0.001938
      6.52454      8.15652      1.40022        -0.006690     -0.007684     -0.000806
      6.61455     13.53301      7.49572        -0.003153     -0.003253     -0.001938
      5.91860      8.00491      7.47997         0.006690      0.007684      0.000806
      7.56628      5.26732      6.01187        -0.001786     -0.005740      0.005889
      4.87686     10.89412      2.86832         0.001786      0.005740     -0.005889
      3.84033      5.27001      6.02578         0.006166     -0.001245     -0.007092
      8.60281     10.89142      2.85442        -0.006166      0.001245      0.007092
      0.73503      5.52793     -0.07356        -0.000000     -0.000000      0.000000
      4.45821      5.50281     -0.13154        -0.000000     -0.000000     -0.000000
 -----------------------------------------------------------------------------------
    total drift:                               -0.000000     -0.000000     -0.000000
```

The levels, in eV, are:

```
on the mesh  k = 0.0000 0.5000 0.5000  spin 1  highest filled -0.7197  lowest empty 0.6386
on the mesh  k = 0.0000 0.5000 0.0000  spin 2  highest filled -1.3387  lowest empty 0.5911
```

The gap is 0.5911 − (-0.7197) = 1.3108 eV.

Step 4:

```
point 1
DAV:  59    -0.449202975381E+03    0.43921E-06   -0.14593E-05 12240   0.431E-02
   1 F= -.44920298E+03 E0= -.44920298E+03  d E =-.136534E-64  mag=    -5.9890
  in kB     -10.13411     1.37991    -3.51087   -61.32186    -1.68394    24.15619
  largest force 843.0 meV/Å
point 2
DAV:  19    -0.449536394543E+03   -0.21724E-05   -0.18641E-06  7350   0.143E-02
   1 F= -.44953639E+03 E0= -.44953639E+03  d E =-.311267E-49  mag=    -6.0000
  in kB      -1.05052    -2.88144    -3.76047   -27.17784    -0.23855    15.10947
  largest force 672.2 meV/Å
point 3
DAV:  24    -0.449389762119E+03   -0.12018E-05   -0.39592E-06  8115   0.139E-02
   1 F= -.44938976E+03 E0= -.44938976E+03  d E =-.176106E-25  mag=    -6.0000
  in kB      -4.79035    -9.46136   -11.56475   -21.34364    -3.25616    10.89382
  largest force 1289.4 meV/Å
point 4
DAV:  29    -0.449612537907E+03   -0.18310E-05   -0.99368E-06 10410   0.200E-02
   1 F= -.44961254E+03 E0= -.44961254E+03  d E =-.130257E-52  mag=    -6.0000
  in kB      -9.37824    -9.11366    -7.75075   -29.00279    -0.31773    16.32866
  largest force 305.4 meV/Å
point 5
DAV:  17    -0.449620951414E+03   -0.23761E-05   -0.44202E-06  7965   0.156E-02
   1 F= -.44962095E+03 E0= -.44962095E+03  d E =-.492202E-50  mag=    -6.0000
  in kB      -8.01818    -8.61042    -7.96925   -26.60343    -1.51567    15.77837
  largest force 222.6 meV/Å
point 6
DAV:  17    -0.449632735714E+03   -0.15053E-05   -0.76087E-06  8460   0.191E-02
   1 F= -.44963274E+03 E0= -.44963274E+03  d E =-.181279E-52  mag=    -6.0000
  in kB      -6.84220    -8.42552    -7.26619   -25.31762    -0.88015    15.11065
  largest force 74.8 meV/Å
point 7
DAV:  16    -0.449636070955E+03   -0.12704E-05   -0.32826E-06  7215   0.165E-02
   1 F= -.44963607E+03 E0= -.44963607E+03  d E =-.169923E-52  mag=    -6.0000
  in kB      -6.92794    -7.97683    -7.58467   -25.40953     0.38106    15.22204
  largest force 94.8 meV/Å
point 8
DAV:  17    -0.449642177590E+03   -0.10408E-05   -0.48078E-06  7680   0.146E-02
   1 F= -.44964218E+03 E0= -.44964218E+03  d E =-.593095E-57  mag=    -6.0000
  in kB      -8.22451    -8.19922    -8.22971   -25.36251     0.71659    15.05976
  largest force 93.8 meV/Å
point 9
DAV:  17    -0.449647128041E+03   -0.16690E-05   -0.52914E-06  7500   0.175E-02
   1 F= -.44964713E+03 E0= -.44964713E+03  d E =-.350762E-59  mag=    -6.0000
  in kB      -8.74957    -8.85846    -9.58439   -24.27556     0.23443    14.41475
  largest force 114.4 meV/Å
point 10
DAV:  16    -0.449652426634E+03   -0.12008E-05   -0.29603E-06  7305   0.170E-02
   1 F= -.44965243E+03 E0= -.44965243E+03  d E =-.339843E-60  mag=    -6.0000
  in kB      -8.36971    -8.56344    -8.22950   -23.38336    -0.31420    13.66547
  largest force 105.1 meV/Å
point 11
DAV:  16    -0.449661202219E+03   -0.22653E-05   -0.10096E-05  9270   0.239E-02
   1 F= -.44966120E+03 E0= -.44966120E+03  d E =-.177927E-66  mag=    -6.0000
  in kB      -6.48536    -7.18380    -7.09888   -22.66371     0.43833    12.96803
  largest force 113.5 meV/Å
point 12
DAV:  20    -0.449682189263E+03   -0.14354E-05   -0.35966E-06  7260   0.165E-02
   1 F= -.44968219E+03 E0= -.44968219E+03  d E =-.181030E-12  mag=    -6.0000
  in kB      -4.82509    -4.70890    -6.15319   -19.68024     1.47234    11.29127
  largest force 461.6 meV/Å
point 13
DAV:  19    -0.449702528703E+03   -0.25267E-05   -0.48861E-06  6885   0.199E-02
   1 F= -.44970253E+03 E0= -.44970253E+03  d E =-.221097E-20  mag=    -6.0000
  in kB      -6.73372    -4.32594    -4.83823   -17.47453     1.39080     9.82547
  largest force 346.7 meV/Å
point 14
DAV:  20    -0.449655006052E+03   -0.20147E-05   -0.59233E-06  8340   0.174E-02
   1 F= -.44965501E+03 E0= -.44965501E+03  d E =-.206129E-57  mag=    -6.0000
  in kB      -7.13408    -4.66505    -2.66745   -21.10875    -0.94605    10.56665
  largest force 740.5 meV/Å
point 15
DAV:  21    -0.449732015122E+03   -0.98062E-06   -0.33469E-06  6780   0.166E-02
   1 F= -.44973202E+03 E0= -.44973202E+03  d E =-.570208E-12  mag=    -6.0000
  in kB      -9.19168    -9.82390    -6.99846   -16.01146     0.14512     9.94186
  largest force 188.7 meV/Å
point 16
DAV:  17    -0.449746645211E+03   -0.19018E-05   -0.38993E-06  7200   0.148E-02
   1 F= -.44974665E+03 E0= -.44974665E+03  d E =-.137860E-78  mag=    -6.0000
  in kB      -7.99723    -7.55027    -5.45647   -15.69521    -0.77512     9.07087
  largest force 155.3 meV/Å
point 17
DAV:  17    -0.449762278467E+03   -0.17155E-05   -0.29311E-06  7005   0.149E-02
   1 F= -.44976228E+03 E0= -.44976228E+03  d E =-.381849E-81  mag=    -6.0000
  in kB      -7.86521    -8.44783    -6.95784   -14.20907    -1.08602     9.42201
  largest force 192.6 meV/Å
point 18
DAV:  19    -0.449770832319E+03   -0.10105E-05   -0.37633E-06  7035   0.145E-02
   1 F= -.44977083E+03 E0= -.44977083E+03  d E =-.704079E-66  mag=    -6.0000
  in kB     -10.81045    -9.54941    -7.03035   -12.87962    -0.35204     8.36974
  largest force 194.6 meV/Å
```

The last point's cell, positions and forces are:

```
  volume of cell :      773.62
      direct lattice vectors                 reciprocal lattice vectors
     7.513296393 -0.017372255 -0.069636699     0.132673250 -0.027302066 -0.038948629
     2.041484047 10.908424541 -0.692507158    -0.000212457  0.088849681 -0.045087893
     3.629489083  4.634163291  9.114926208     0.000997463  0.006541777  0.105987041

 POSITION                                       TOTAL-FORCE (eV/Angst)
 -----------------------------------------------------------------------------------
      9.83252      7.08126      8.55834         0.024492      0.009894      0.024337
     10.30096      7.92521      5.87705         0.003330      0.001133     -0.046049
     11.26091     13.29065      5.54085        -0.019174      0.024783      0.058761
     10.54424     12.82506      8.31157        -0.010780     -0.028466      0.066840
      9.51332      5.24788      6.40415        -0.077632      0.013996      0.005115
     10.16899     10.01249      7.95281        -0.044404      0.012980     -0.012338
      5.41354     11.79619      7.52135         0.079363      0.054537     -0.040988
      5.85996     14.40734      7.01887         0.054452     -0.074176      0.008540
      5.32429      6.99370      0.83568         0.072204      0.045221      0.004354
      5.88646      9.86682      0.78544        -0.032876      0.033467      0.161493
      8.31389     13.85191      6.93692        -0.083390     -0.026529      0.005902
      7.93005     11.40271      7.18852        -0.012984     -0.028433     -0.007245
      3.38923      3.35501      4.57467         0.000079     -0.004933      0.003839
      4.82012     11.53475      3.94614        -0.000479     -0.016220     -0.028003
      6.66713     12.60291      5.47911        -0.012892      0.005678      0.016155
      6.51714      2.92230      2.87367         0.012892     -0.005678     -0.016155
      6.40602      8.45851      2.64959        -0.021782     -0.109413      0.093755
      6.77825      7.06671      5.70319         0.021782      0.109413     -0.093755
      7.09618     10.97200      2.93951        -0.068546      0.010359     -0.020183
      6.08809      4.55321      5.41328         0.068546     -0.010359      0.020183
      8.95187      6.63243      4.21953         0.011280      0.013660     -0.009754
      9.20058      9.17450      3.97527         0.035427     -0.046650      0.024040
      4.73971      6.37976      7.27035         0.086267      0.066155      0.014328
      5.32382      8.91318      7.11285         0.036972     -0.107134      0.019686
      4.23240      8.89279      4.13325        -0.011280     -0.013660      0.009754
      3.98369      6.35071      4.37751        -0.035427      0.046650     -0.024040
      8.44456      9.14546      1.08243        -0.086267     -0.066155     -0.014328
      7.86045      6.61204      1.23993        -0.036972      0.107134     -0.019686
      2.88331      7.60000      2.47574        -0.003330     -0.001133      0.046049
      3.35175      8.44395     -0.20556        -0.024492     -0.009894     -0.024337
      2.64003      2.70015      0.04121         0.010780      0.028466     -0.066840
      1.92336      2.23456      2.81194         0.019174     -0.024783     -0.058761
      3.01528      5.51273      0.39997         0.044404     -0.012980      0.012338
      3.67095     10.27734      1.94863         0.077632     -0.013996     -0.005115
      4.87038      1.67330      1.41586         0.083390      0.026529     -0.005902
      5.25422      4.12251      1.16426         0.012984      0.028433      0.007245
      9.79504     12.17020      3.77811        -0.000079      0.004933     -0.003839
      8.36414      3.99047      4.40665         0.000479      0.016220      0.028003
      7.77073      3.72903      0.83143        -0.079363     -0.054537      0.040988
      7.32431      1.11787      1.33391        -0.054452      0.074176     -0.008540
      7.85998      8.53151      7.51710        -0.072204     -0.045221     -0.004354
      7.29781      5.65839      7.56734         0.032876     -0.033467     -0.161493
      2.83549      7.77129      4.21121        -0.000000      0.000000     -0.000000
      1.81474      2.31708      4.55746        -0.000000      0.000000     -0.000000
      6.32075      2.61271      1.17078        -0.035800     -0.092550      0.004775
      6.88441      8.14840      0.91988         0.023381     -0.027593     -0.191198
      6.86352     12.91250      7.18200         0.035800      0.092550     -0.004775
      6.29986      7.37682      7.43290        -0.023381      0.027593      0.191198
      7.79290      5.08148      5.82922        -0.055766     -0.085598      0.119763
      5.39137     10.44373      2.52356         0.055766      0.085598     -0.119763
      4.02566      4.85415      5.95239         0.014358     -0.032494     -0.005941
      9.15861     10.67107      2.40039        -0.014358      0.032494      0.005941
      1.02074      5.45421     -0.34625        -0.000000      0.000000     -0.000000
      4.77739      5.44553     -0.38107        -0.000000      0.000000     -0.000000
 -----------------------------------------------------------------------------------
    total drift:                                0.000000      0.000000     -0.000000
```

The levels, in eV, are:

```
on the mesh  k = 0.3333 0.0000 0.5000  spin 1  highest filled -0.9761  lowest empty 0.5565
on the mesh  k = 0.3333 0.5000 0.5000  spin 1  highest filled -0.9836  lowest empty 0.5541
```

The gap is 0.5541 − (-0.9761) = 1.5302 eV.

The table follows the longest of each kind of bond that the unstrained crystal has, which are the contacts within 1.2 times an atom's nearest distance and under 1 Å longer than the sum of the covalent radii, or else under 1.1 times that sum, counting only a cation's distances to anions. Together, the steps are:

| strain (%) | stress (GPa) | energy (meV/atom) | volume (Å³/atom) | space group | gap on the mesh (eV) | cell's moment (μB) | largest atom's moment (μB) | longest Mn–F (Å) | longest Pd–F (Å) | longest V–F (Å) |
| --- | --- | --- | --- | --- | --- | --- | --- | --- | --- | --- |
| 0.00 | -0.001 | 0.00 | 14.027 | P-1 | 1.207 | 6.00 | 3.31 | 2.159 | 2.212 | 1.996 |
| 5.33 | 0.859 | 2.30 | 14.005 | P-1 | 1.216 | 8.00 | 3.31 | 2.192 | 2.210 | 1.994 |
| 10.66 | 1.802 | 8.10 | 14.029 | P-1 | 1.225 | 6.00 | 3.31 | 2.252 | 2.253 | 1.996 |
| 16.02 | 2.681 | 18.64 | 14.124 | P-1 | 1.311 | 6.00 | 3.30 | 2.353 | 2.320 | 1.999 |
| 21.58 | 1.533 | 29.82 | 14.326 | P-1 | 1.530 | 6.00 | 3.31 | 3.182 | 2.248 | 1.992 |

At step 4 the atoms were still moving when the relaxation stopped, with a force of 195 meV/Å, so that row is no relaxed state. In the relaxed steps the other five stresses stay within 0.014 GPa of the unstrained cell's. The first step's rise in stress over its strain is 16.1 GPa, where the elastic tensor, calculated separately, gives 14.8 for a very small one. The work of a step is the mean of stress times volume at its two ends, times its logarithmic strain, summed over the components. Up to step 3 that comes to 18.7 meV per atom, against a rise in energy of 18.6.

The stress was at its highest in the last relaxed step, and the next step did not settle, so that stress, 2.68 GPa at a strain of 16.0%, is only a lower bound on this path's strength.

### All the loads

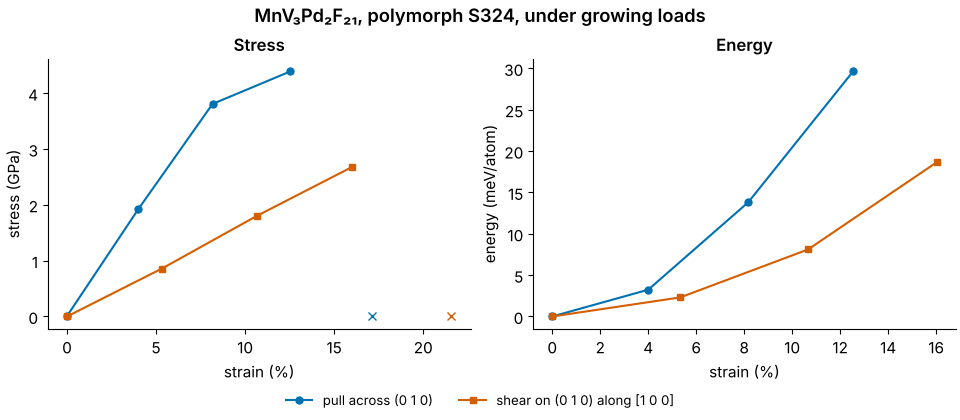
The stress (left) and the energy (right) of polymorph S324 along each load, with the other strains and the atoms relaxed at every step. A curve that ends without a peak gives only a lower bound on its strength. A cross at zero stress marks the strain of a further step, which isn't drawn since its atoms didn't settle.

In 3 of these cells the net moment differs from the unstrained one's, by up to 2.0 μB, so they aren't all in one magnetic state. In the pull across (0 1 0), the atoms were still moving when the last step stopped, with a force of 60 meV/Å. In the shear on (0 1 0) along [1 0 0], the atoms were still moving when the last step stopped, with a force of 195 meV/Å. These strengths are for a perfect crystal at 0 K, with its symmetry kept, and along these loads alone. The weakest direction may be another, and vibrations and flaws would lower them all. Their ranges come from the steps' size alone, and leave out the k-mesh and the functional's error.

## Vibrations at the zone centre, in DFT: polymorph S324 of MnV3Pd2F21

### The relaxed cell

A calculation with spin can converge on a state that isn't the lowest. With a U, here 5 eV on Mn, 1.88 eV on Pd and 5.54 eV on V, several fillings of a partly filled shell can each be self-consistent too. So a single point in r²SCAN+rVV10+U came before the relaxation, on a coarse k-mesh and with scf.lower_state_search set to standard. At that setting our DFT code can try other magnetic orders of the same cell and keep a lower one. It doesn't always try any, and no setting proves that a state is the lowest.

That run ended at an energy of -87217.7770 eV, with a net moment of -6.00 μB in its cell. The magnetic atoms kept the relative signs that they started with. The relaxed cell has a net moment of -6.00 μB, with opposed moments (3 V and 2 Pd up, 2 Mn and 2 Pd down). The table has each atom that was given a starting moment or ended either run with at least 0.3 μB. These moments needn't add up to the cell's.

| Atom | Start (μB) | After the single point (μB) | Relaxed (μB) |
|---|---:|---:|---:|
| V2 | 0.79 | 0.78 | 0.78 |
| V4 | 0.79 | 0.79 | 0.79 |
| V6 | 0.79 | 0.79 | 0.79 |
| Mn1 | -3.38 | -3.39 | -3.38 |
| Mn2 | -3.38 | -3.39 | -3.38 |
| Pd1 | -1.44 | -1.43 | -1.43 |
| Pd2 | -1.44 | -1.43 | -1.43 |
| Pd3 | 1.06 | 1.42 | 1.41 |
| Pd4 | 1.06 | 0.70 | 0.70 |

Frequencies are curvatures of the energy at its minimum, and a low one moves a lot with a small error in the structure. So the cell and the atoms were relaxed again with the settings that give the forces: r²SCAN+rVV10 with a Hubbard U of 5 eV on Mn, 1.88 eV on Pd and 5.54 eV on V in our DFT code, with projector-augmented waves up to 500 eV and a mesh of 4×3×3 k-points through Γ. All the runs here are without spin–orbit coupling. Our DFT code's steps follow, between which the energy can also shift slightly as the basis follows the cell. The aim was forces under 0.004 eV/Å and stresses under 0.01 GPa.

| Step | Energy above the lowest (meV/atom) | Largest force component (eV/Å) | Pressure (GPa) |
| --- | --- | --- | --- |
| 1 | 0.982 | 0.1648 | -0.425 |
| 2 | 0.287 | 0.1230 | -0.111 |
| 3 | 0.021 | 0.0466 | 0.042 |
| 4 | 0.011 | 0.0234 | 0.018 |
| 5 | 0.005 | 0.0097 | -0.011 |
| 6 | 0.002 | 0.0060 | -0.001 |
| 7 | 0.001 | 0.0040 | -0.008 |
| 8 | 0.000 | 0.0032 | 0.006 |
| 9 | 0.342 | 0.0042 | 0.021 |
| 10 | 0.355 | 0.0014 | -0.006 |
| 11 | 0.341 | 0.0014 | -0.007 |

The volume went from 14.370 to 14.065 Å³ per atom. The total energy at rest is -1615.1447 eV per atom, which compares only with runs of the same build and settings and the same U. The space group is P-1 and the point group -1. The gap on this mesh is 1.57 eV. The primitive cell that it returned, averaged over that symmetry, has these vectors, as rows in Å. They fix the Cartesian axes x, y and z of every tensor below:

```
 7.4429   0.0016  -0.0154
 0.0550  11.1051   0.0051
 3.6985   5.2199   9.1841
```

| Atom | Fractional coordinates in the primitive cell | Moment (μB) |
| --- | --- | --- |
| F1 | 0.75342 0.24742 0.97924 | 0.00 |
| F2 | 0.90995 0.42266 0.68846 | 0.00 |
| F3 | 0.93442 0.89629 0.68801 | -0.05 |
| F4 | 0.72762 0.77080 0.98003 | -0.05 |
| F5 | 0.86099 0.13127 0.74345 | -0.03 |
| F6 | 0.77947 0.54579 0.91232 | 0.06 |
| F7 | 0.14876 0.71410 0.84585 | 0.04 |
| F8 | 0.16380 0.95354 0.82882 | -0.04 |
| F9 | 0.48547 0.54550 0.15353 | 0.02 |
| F10 | 0.47026 0.78936 0.18703 | 0.01 |
| F11 | 0.51243 0.95313 0.81651 | -0.02 |
| F12 | 0.49707 0.71276 0.83566 | 0.06 |
| F13 | 0.18502 0.11878 0.49792 | -0.05 |
| F14 | 0.19379 0.88755 0.46953 | 0.01 |
| F15 | 0.41129 0.91148 0.64370 | 0.01 |
| F16 | 0.58871 0.08852 0.35630 | 0.01 |
| F17 | 0.54755 0.56414 0.35554 | -0.05 |
| F18 | 0.45245 0.43586 0.64446 | -0.05 |
| F19 | 0.52082 0.79949 0.40807 | -0.03 |
| F20 | 0.47918 0.20051 0.59193 | -0.03 |
| F21 | 0.82720 0.37536 0.51297 | -0.02 |
| F22 | 0.82780 0.61718 0.49136 | -0.04 |
| F23 | 0.15978 0.22016 0.82409 | -0.04 |
| F24 | 0.15538 0.44840 0.83983 | 0.06 |
| F25 | 0.17280 0.62464 0.48703 | -0.02 |
| F26 | 0.17220 0.38282 0.50864 | -0.04 |
| F27 | 0.84022 0.77984 0.17591 | -0.04 |
| F28 | 0.84462 0.55160 0.16017 | 0.06 |
| F29 | 0.09005 0.57734 0.31154 | 0.00 |
| F30 | 0.24658 0.75258 0.02076 | 0.00 |
| F31 | 0.27238 0.22920 0.01997 | -0.05 |
| F32 | 0.06558 0.10371 0.31199 | -0.05 |
| F33 | 0.22053 0.45421 0.08768 | 0.06 |
| F34 | 0.13901 0.86873 0.25655 | -0.03 |
| F35 | 0.48757 0.04687 0.18349 | -0.02 |
| F36 | 0.50293 0.28724 0.16434 | 0.06 |
| F37 | 0.81498 0.88122 0.50208 | -0.05 |
| F38 | 0.80621 0.11245 0.53047 | 0.01 |
| F39 | 0.85124 0.28590 0.15415 | 0.04 |
| F40 | 0.83620 0.04646 0.17118 | -0.04 |
| F41 | 0.51453 0.45450 0.84647 | 0.02 |
| F42 | 0.52974 0.21064 0.81297 | 0.01 |
| V1 | 0.00000 0.50000 0.50000 | -0.05 |
| V2 | 0.00000 0.00000 0.50000 | 0.78 |
| V3 | 0.66974 0.16667 0.16796 | 0.01 |
| V4 | 0.66413 0.66768 0.16751 | 0.79 |
| V5 | 0.33026 0.83333 0.83204 | 0.01 |
| V6 | 0.33587 0.33232 0.83249 | 0.79 |
| Mn1 | 0.66849 0.16546 0.66938 | -3.38 |
| Mn2 | 0.33151 0.83454 0.33062 | -3.38 |
| Pd1 | 0.17038 0.16634 0.66307 | -1.43 |
| Pd2 | 0.82962 0.83366 0.33693 | -1.43 |
| Pd3 | 0.00000 0.50000 0.00000 | 1.41 |
| Pd4 | 0.50000 0.50000 0.00000 | 0.70 |

The spins are collinear and not all parallel, with 6.0 μB in the cell: opposed moments (3 V and 2 Pd up, 2 Mn and 2 Pd down); started from the lowest order of the magnetic calculations.

The U is the same as in the magnetic calculations, where it is calculated by linear response. A U belongs to its program's projectors, so this one is our DFT code's alone.

The tensors are averaged over the crystal's symmetry without its spins, which this order may break slightly.

### Displaced cells and force constants

Each atom that symmetry doesn't relate to an earlier one was moved by 0.015 Å, in as many directions as its site's symmetry needs, and in both senses unless symmetry turns one into the other. That takes 162 cells, where there would be 324 without symmetry. Our DFT code returned these energies in eV (at zero smearing) and forces along x, y and z in eV/Å, with the shifts in Å:

```
at rest; energy -87217.811138
F1 0.00009 -0.00064 0.00090
F2 0.00017 0.00007 -0.00142
F3 -0.00012 -0.00009 -0.00014
F4 -0.00006 -0.00010 0.00136
F5 0.00045 -0.00021 0.00001
F6 0.00009 0.00020 -0.00012
F7 -0.00077 0.00038 -0.00038
F8 -0.00028 -0.00074 0.00017
F9 0.00073 0.00101 0.00011
F10 0.00024 -0.00065 -0.00083
F11 -0.00077 -0.00091 0.00012
F12 0.00033 0.00040 -0.00073
F13 0.00030 -0.00032 -0.00005
F14 0.00008 0.00053 0.00040
F15 0.00014 0.00021 0.00036
F16 -0.00014 -0.00021 -0.00036
F17 0.00010 -0.00035 0.00015
F18 -0.00010 0.00035 -0.00015
F19 -0.00035 -0.00030 -0.00032
F20 0.00035 0.00030 0.00032
F21 0.00035 0.00097 -0.00056
F22 0.00076 -0.00087 0.00016
F23 -0.00017 -0.00001 -0.00025
F24 0.00004 -0.00016 -0.00013
F25 -0.00035 -0.00097 0.00056
F26 -0.00076 0.00087 -0.00016
F27 0.00017 0.00001 0.00025
F28 -0.00004 0.00016 0.00013
F29 -0.00017 -0.00007 0.00142
F30 -0.00009 0.00064 -0.00090
F31 0.00006 0.00010 -0.00136
F32 0.00012 0.00009 0.00014
F33 -0.00009 -0.00020 0.00012
F34 -0.00045 0.00021 -0.00001
F35 0.00077 0.00091 -0.00012
F36 -0.00033 -0.00040 0.00073
F37 -0.00030 0.00032 0.00005
F38 -0.00008 -0.00053 -0.00040
F39 0.00077 -0.00038 0.00038
F40 0.00028 0.00074 -0.00017
F41 -0.00073 -0.00101 -0.00011
F42 -0.00024 0.00065 0.00083
V1 0.00000 0.00000 0.00000
V2 0.00000 0.00000 0.00000
V3 -0.00093 -0.00114 -0.00014
V4 -0.00073 -0.00032 -0.00032
V5 0.00093 0.00114 0.00014
V6 0.00073 0.00032 0.00032
Mn1 -0.00063 -0.00042 0.00022
Mn2 0.00063 0.00042 -0.00022
Pd1 -0.00031 0.00023 0.00017
Pd2 0.00031 -0.00023 -0.00017
Pd3 0.00000 0.00000 0.00000
Pd4 0.00000 0.00000 0.00000

F1 moved by 0.01500 0.00000 -0.00003; energy -87217.810830
F1 -0.04119 -0.00099 -0.01186
F2 -0.00035 0.00008 -0.00137
F3 0.00002 -0.00007 0.00000
F4 -0.00020 -0.00012 0.00127
F5 0.00014 -0.00014 0.00009
F6 -0.00039 0.00009 -0.00009
F7 -0.00045 0.00078 -0.00050
F8 -0.00014 -0.00087 0.00017
F9 0.00046 0.00052 0.00003
F10 0.00006 -0.00022 -0.00083
F11 -0.00060 -0.00069 0.00011
F12 0.00071 -0.00015 -0.00053
F13 0.00063 -0.00021 -0.00025
F14 0.00056 0.00039 -0.00005
F15 0.00016 0.00022 0.00036
F16 0.01165 -0.00023 -0.00028
F17 -0.00003 -0.00038 0.00018
F18 0.00025 0.00031 0.00004
F19 -0.00102 -0.00014 -0.00049
F20 0.00047 0.00036 0.00046
F21 0.00027 0.00085 -0.00040
F22 0.00118 -0.00151 0.00043
F23 0.00195 -0.00044 -0.00158
F24 0.00187 0.00001 -0.00088
F25 -0.00026 -0.00087 0.00049
F26 -0.00068 0.00076 -0.00015
F27 -0.00025 -0.00057 0.00005
F28 -0.00031 0.00052 0.00016
F29 -0.00017 -0.00011 0.00143
F30 -0.00001 0.00063 -0.00093
F31 0.00142 0.00004 -0.00073
F32 0.00065 0.00007 0.00043
F33 0.00036 -0.00024 0.00007
F34 0.00023 0.00030 -0.00007
F35 0.00417 0.01007 -0.01705
F36 0.00260 -0.01287 -0.01605
F37 0.00022 0.00061 0.00046
F38 -0.00001 -0.00031 -0.00008
F39 0.00744 0.01387 0.01864
F40 0.00564 -0.01068 0.01694
F41 0.00129 -0.00247 0.00076
F42 0.00130 0.00176 0.00250
V1 -0.00027 0.00048 -0.00040
V2 -0.00151 -0.00024 -0.00043
V3 0.00994 0.00010 0.01101
V4 0.00059 -0.00009 -0.00022
V5 -0.00003 0.00120 0.00014
V6 -0.00513 0.00036 -0.00080
Mn1 -0.00027 -0.00150 -0.00109
Mn2 -0.00026 -0.00173 0.00133
Pd1 -0.00011 0.00070 0.00070
Pd2 -0.00047 0.00206 -0.00165
Pd3 -0.00105 -0.00351 0.00133
Pd4 -0.00105 0.00420 -0.00080

F1 moved by -0.01500 0.00000 0.00003; energy -87217.810826
F1 0.04164 -0.00022 0.01611
F2 0.00068 0.00006 -0.00144
F3 -0.00026 -0.00011 -0.00028
F4 0.00009 -0.00008 0.00145
F5 0.00076 -0.00030 -0.00007
F6 0.00058 0.00030 -0.00014
F7 -0.00110 -0.00001 -0.00026
F8 -0.00041 -0.00062 0.00018
F9 0.00100 0.00151 0.00020
F10 0.00042 -0.00107 -0.00084
F11 -0.00094 -0.00115 0.00014
F12 -0.00006 0.00095 -0.00093
F13 -0.00003 -0.00044 0.00013
F14 -0.00039 0.00068 0.00086
F15 0.00011 0.00021 0.00032
F16 -0.01193 -0.00025 -0.00100
F17 0.00023 -0.00032 0.00012
F18 -0.00045 0.00039 -0.00036
F19 0.00032 -0.00044 -0.00016
F20 0.00023 0.00022 0.00017
F21 0.00043 0.00109 -0.00071
F22 0.00033 -0.00023 -0.00011
F23 -0.00223 0.00037 0.00102
F24 -0.00176 -0.00028 0.00060
F25 -0.00043 -0.00105 0.00061
F26 -0.00083 0.00098 -0.00018
F27 0.00059 0.00060 0.00045
F28 0.00024 -0.00020 0.00010
F29 -0.00017 -0.00004 0.00140
F30 -0.00016 0.00065 -0.00089
F31 -0.00133 0.00016 -0.00199
F32 -0.00041 0.00011 -0.00015
F33 -0.00056 -0.00015 0.00017
F34 -0.00112 0.00013 0.00004
F35 -0.00260 -0.00840 0.01711
F36 -0.00318 0.01226 0.01781
F37 -0.00082 0.00003 -0.00036
F38 -0.00015 -0.00077 -0.00074
F39 -0.00588 -0.01435 -0.01746
F40 -0.00507 0.01196 -0.01695
F41 -0.00281 0.00053 -0.00102
F42 -0.00183 -0.00053 -0.00091
V1 0.00027 -0.00049 0.00045
V2 0.00152 0.00025 0.00046
V3 -0.01218 -0.00250 -0.01439
V4 -0.00205 -0.00055 -0.00041
V5 0.00188 0.00109 0.00018
V6 0.00661 0.00026 0.00147
Mn1 -0.00099 0.00072 0.00158
Mn2 0.00150 0.00252 -0.00177
Pd1 -0.00051 -0.00020 -0.00033
Pd2 0.00110 -0.00254 0.00131
Pd3 0.00105 0.00349 -0.00135
Pd4 0.00104 -0.00424 0.00075

F1 moved by 0.00007 0.01500 0.00001; energy -87217.810807
F1 -0.00049 -0.04346 -0.02117
F2 0.00017 -0.00037 -0.00264
F3 -0.00015 -0.00013 -0.00032
F4 -0.00003 0.00045 0.00135
F5 0.00066 0.00025 0.00096
F6 -0.00043 0.00360 -0.00068
F7 -0.00020 0.00131 -0.00070
F8 -0.00073 -0.00005 0.00012
F9 0.00128 0.00225 0.00051
F10 -0.00016 0.00053 -0.00062
F11 -0.00029 -0.00017 0.00002
F12 -0.00037 0.00151 -0.00112
F13 0.00004 -0.00046 0.00029
F14 0.00066 -0.00004 -0.00035
F15 0.00011 0.00034 -0.00001
F16 -0.00007 0.01152 -0.00012
F17 0.00012 0.00005 0.00029
F18 -0.00010 -0.00004 -0.00029
F19 -0.00021 0.00005 -0.00068
F20 0.00059 0.00042 0.00069
F21 0.00039 0.00101 -0.00039
F22 0.00039 -0.00023 -0.00007
F23 -0.00159 -0.00061 0.00043
F24 0.00136 -0.00105 -0.00090
F25 -0.00021 -0.00064 0.00036
F26 -0.00086 0.00098 -0.00008
F27 0.00074 0.00117 0.00043
F28 -0.00059 0.00138 0.00048
F29 -0.00018 0.00003 0.00157
F30 -0.00009 0.00091 -0.00082
F31 0.00009 -0.00061 -0.00124
F32 0.00018 -0.00044 0.00040
F33 -0.00025 -0.00008 0.00016
F34 -0.00056 0.00038 -0.00017
F35 0.00881 0.00358 -0.01656
F36 -0.01148 0.00716 0.02008
F37 -0.00073 -0.00019 -0.00041
F38 0.00003 -0.00043 -0.00007
F39 0.01327 0.00598 0.01808
F40 -0.00965 0.00526 -0.01692
F41 -0.00251 -0.00138 -0.00116
F42 0.00106 0.00058 0.00175
V1 0.00027 -0.00066 -0.00002
V2 0.00007 0.00146 -0.00002
V3 0.00050 0.01308 0.01574
V4 -0.00090 -0.00410 -0.00059
V5 0.00105 -0.00170 0.00055
V6 0.00079 0.00475 0.00055
Mn1 -0.00166 -0.00128 -0.00135
Mn2 -0.00030 -0.00165 0.00158
Pd1 0.00028 -0.00032 -0.00084
Pd2 0.00105 -0.00240 0.00147
Pd3 -0.00260 -0.00350 0.00126
Pd4 0.00344 -0.00404 0.00121

F1 moved by -0.00007 -0.01500 -0.00001; energy -87217.810825
F1 0.00078 0.04243 0.02526
F2 0.00016 0.00050 -0.00018
F3 -0.00009 -0.00006 0.00003
F4 -0.00008 -0.00065 0.00137
F5 0.00022 -0.00070 -0.00096
F6 0.00061 -0.00304 0.00041
F7 -0.00134 -0.00054 -0.00006
F8 0.00018 -0.00144 0.00022
F9 0.00019 -0.00023 -0.00028
F10 0.00064 -0.00181 -0.00103
F11 -0.00125 -0.00167 0.00023
F12 0.00102 -0.00070 -0.00035
F13 0.00055 -0.00019 -0.00041
F14 -0.00049 0.00110 0.00116
F15 0.00016 0.00009 0.00068
F16 -0.00024 -0.01197 -0.00115
F17 0.00009 -0.00075 0.00001
F18 -0.00010 0.00074 -0.00002
F19 -0.00049 -0.00063 0.00003
F20 0.00010 0.00016 -0.00005
F21 0.00031 0.00093 -0.00072
F22 0.00111 -0.00151 0.00039
F23 0.00128 0.00058 -0.00094
F24 -0.00126 0.00075 0.00064
F25 -0.00049 -0.00129 0.00075
F26 -0.00065 0.00076 -0.00025
F27 -0.00040 -0.00113 0.00007
F28 0.00052 -0.00106 -0.00022
F29 -0.00015 -0.00018 0.00126
F30 -0.00008 0.00037 -0.00100
F31 0.00002 0.00080 -0.00146
F32 0.00006 0.00062 -0.00013
F33 0.00005 -0.00031 0.00008
F34 -0.00033 0.00005 0.00014
F35 -0.00742 -0.00169 0.01659
F36 0.01055 -0.00794 -0.01816
F37 0.00013 0.00083 0.00051
F38 -0.00019 -0.00064 -0.00076
F39 -0.01145 -0.00676 -0.01693
F40 0.01040 -0.00375 0.01688
F41 0.00102 -0.00062 0.00092
F42 -0.00157 0.00070 -0.00011
V1 -0.00027 0.00064 0.00007
V2 -0.00006 -0.00145 0.00005
V3 -0.00247 -0.01585 -0.01907
V4 -0.00056 0.00346 -0.00005
V5 0.00080 0.00400 -0.00022
V6 0.00068 -0.00412 0.00007
Mn1 0.00043 0.00049 0.00183
Mn2 0.00154 0.00244 -0.00202
Pd1 -0.00092 0.00081 0.00121
Pd2 -0.00042 0.00192 -0.00181
Pd3 0.00257 0.00348 -0.00128
Pd4 -0.00340 0.00401 -0.00125

F1 moved by 0.00496 0.00700 0.01231; energy -87217.808664
F1 -0.02583 -0.03941 -0.37390
F2 -0.00013 -0.00107 0.01064
F3 0.00006 0.00009 0.00129
F4 -0.00011 0.00009 0.00084
F5 0.00086 0.00157 0.00227
F6 0.00005 -0.00107 -0.00102
F7 -0.00035 0.00104 -0.00061
F8 -0.00115 0.00077 0.00008
F9 0.00056 0.00128 -0.00013
F10 0.00048 -0.00152 -0.00144
F11 0.00025 0.00081 0.00000
F12 0.00004 0.00087 -0.00098
F13 0.00051 0.00142 0.00168
F14 -0.00038 0.00015 0.00094
F15 0.00015 0.00040 0.00296
F16 0.00543 0.00760 0.02813
F17 0.00000 -0.00040 0.00078
F18 0.00002 -0.00027 0.00094
F19 -0.00098 -0.00142 -0.00001
F20 0.00107 0.00122 0.00176
F21 0.00068 0.00137 0.00037
F22 0.00263 -0.00354 0.00156
F23 -0.00248 0.00077 0.00156
F24 0.00017 -0.00277 -0.00113
F25 -0.00164 -0.00298 0.00183
F26 -0.00122 0.00138 0.00053
F27 -0.00032 -0.00089 -0.00039
F28 -0.00025 0.00085 0.00007
F29 -0.00016 -0.00016 0.00429
F30 -0.00008 0.00083 -0.00040
F31 0.00081 -0.00030 -0.00303
F32 0.00078 -0.00004 0.00172
F33 0.00076 -0.00016 -0.00056
F34 -0.00024 -0.00027 -0.00013
F35 -0.00654 -0.00774 -0.00415
F36 -0.01730 0.01498 0.00923
F37 0.00064 0.00025 0.00083
F38 -0.00051 0.00188 0.00173
F39 0.02231 0.02173 0.01795
F40 0.00981 -0.01417 0.00487
F41 0.00027 -0.00550 -0.00109
F42 0.00264 0.00337 0.00429
V1 -0.00045 0.00228 -0.01252
V2 -0.00099 -0.00151 -0.00459
V3 0.01244 0.01690 0.30571
V4 -0.00009 -0.00071 -0.00014
V5 0.00062 -0.00203 -0.00298
V6 -0.00119 0.00455 -0.00045
Mn1 -0.00285 -0.00691 -0.00633
Mn2 0.00241 0.00459 -0.00090
Pd1 0.00102 -0.00394 -0.00375
Pd2 -0.00131 0.00405 -0.00147
Pd3 -0.00042 -0.00082 0.00592
Pd4 -0.00047 0.00247 0.00732

F1 moved by -0.00496 -0.00700 -0.01231; energy -87217.808747
F1 0.02629 0.03850 0.35158
F2 0.00050 0.00129 -0.01364
F3 -0.00030 -0.00028 -0.00156
F4 0.00000 -0.00030 0.00188
F5 0.00005 -0.00203 -0.00226
F6 0.00016 0.00139 0.00078
F7 -0.00121 -0.00030 -0.00014
F8 0.00060 -0.00226 0.00027
F9 0.00089 0.00072 0.00035
F10 0.00001 0.00022 -0.00023
F11 -0.00179 -0.00265 0.00026
F12 0.00064 -0.00009 -0.00048
F13 0.00008 -0.00205 -0.00178
F14 0.00054 0.00089 -0.00013
F15 0.00012 0.00003 -0.00220
F16 -0.00542 -0.00762 -0.02784
F17 0.00020 -0.00031 -0.00049
F18 -0.00023 0.00098 -0.00121
F19 0.00027 0.00082 -0.00064
F20 -0.00037 -0.00062 -0.00110
F21 0.00002 0.00058 -0.00148
F22 -0.00112 0.00180 -0.00123
F23 0.00215 -0.00076 -0.00201
F24 -0.00014 0.00245 0.00089
F25 0.00095 0.00105 -0.00071
F26 -0.00029 0.00036 -0.00085
F27 0.00065 0.00091 0.00088
F28 0.00017 -0.00054 0.00018
F29 -0.00017 0.00002 -0.00148
F30 -0.00009 0.00044 -0.00139
F31 -0.00070 0.00050 0.00033
F32 -0.00053 0.00022 -0.00145
F33 -0.00093 -0.00023 0.00079
F34 -0.00066 0.00070 0.00009
F35 0.00808 0.00958 0.00356
F36 0.01622 -0.01551 -0.00776
F37 -0.00123 0.00037 -0.00073
F38 0.00036 -0.00293 -0.00253
F39 -0.01990 -0.02167 -0.01657
F40 -0.00918 0.01543 -0.00541
F41 -0.00172 0.00348 0.00087
F42 -0.00323 -0.00210 -0.00267
V1 0.00044 -0.00232 0.01251
V2 0.00097 0.00155 0.00457
V3 -0.01533 -0.02090 -0.28285
V4 -0.00137 0.00009 -0.00048
V5 0.00124 0.00436 0.00319
V6 0.00276 -0.00400 0.00098
Mn1 0.00160 0.00607 0.00675
Mn2 -0.00115 -0.00376 0.00049
Pd1 -0.00166 0.00436 0.00405
Pd2 0.00193 -0.00450 0.00116
Pd3 0.00050 0.00091 -0.00583
Pd4 0.00035 -0.00236 -0.00727

F2 moved by 0.01500 0.00000 -0.00003; energy -87217.810829
F1 -0.00043 -0.00063 0.00068
F2 -0.04139 -0.00064 -0.00744
F3 -0.00027 -0.00009 -0.00018
F4 0.00005 -0.00010 0.00134
F5 -0.00042 0.00010 -0.00014
F6 -0.00017 0.00017 -0.00008
F7 -0.00067 0.00050 -0.00036
F8 0.00000 -0.00114 0.00029
F9 0.00081 0.00086 -0.00014
F10 0.00069 -0.00078 -0.00130
F11 -0.00057 -0.00067 0.00002
F12 0.00050 0.00019 -0.00071
F13 -0.00004 -0.00079 -0.00014
F14 -0.00016 0.00106 0.00047
F15 0.00020 0.00020 0.00034
F16 -0.00014 -0.00023 -0.00040
F17 0.00058 -0.00033 -0.00011
F18 0.00104 0.00038 -0.00066
F19 0.00032 -0.00018 -0.00038
F20 0.00106 0.00040 0.00033
F21 0.00451 0.01407 0.01611
F22 0.00634 -0.01166 0.01795
F23 0.00211 -0.00064 0.00077
F24 0.00277 0.00065 0.00178
F25 0.00336 0.00914 -0.01691
F26 0.00380 -0.01262 -0.01786
F27 0.00070 0.00031 0.00065
F28 0.00021 0.00018 0.00038
F29 0.01163 -0.00003 0.00174
F30 -0.00009 0.00062 -0.00087
F31 0.00044 0.00009 -0.00127
F32 -0.00002 0.00008 0.00012
F33 -0.00007 -0.00019 0.00010
F34 -0.00109 0.00039 -0.00019
F35 0.00092 0.00110 -0.00023
F36 -0.00027 -0.00047 0.00071
F37 -0.00069 -0.00020 -0.00012
F38 -0.00030 -0.00004 -0.00040
F39 0.00070 -0.00047 0.00046
F40 0.00063 0.00017 0.00005
F41 0.00087 -0.00202 -0.00163
F42 0.00134 0.00137 0.00015
V1 0.01093 0.00099 0.00592
V2 0.00135 0.00011 0.00000
V3 -0.00118 -0.00081 -0.00021
V4 -0.00214 -0.00034 -0.00008
V5 0.00019 0.00132 0.00013
V6 -0.00513 0.00045 0.00072
Mn1 -0.00161 -0.00402 0.00144
Mn2 -0.00028 -0.00186 0.00151
Pd1 -0.00118 0.00382 -0.00082
Pd2 -0.00044 0.00209 -0.00142
Pd3 0.00029 -0.00070 -0.00088
Pd4 0.00039 0.00081 0.00078

F2 moved by -0.01500 0.00000 0.00003; energy -87217.810825
F1 0.00060 -0.00064 0.00110
F2 0.04157 0.00062 0.00207
F3 0.00003 -0.00009 -0.00010
F4 -0.00017 -0.00009 0.00139
F5 0.00132 -0.00053 0.00016
F6 0.00035 0.00023 -0.00015
F7 -0.00087 0.00028 -0.00040
F8 -0.00055 -0.00034 0.00006
F9 0.00066 0.00118 0.00038
F10 -0.00021 -0.00052 -0.00037
F11 -0.00097 -0.00117 0.00023
F12 0.00015 0.00062 -0.00076
F13 0.00063 0.00015 0.00003
F14 0.00033 -0.00001 0.00033
F15 0.00007 0.00022 0.00039
F16 -0.00013 -0.00020 -0.00031
F17 -0.00038 -0.00037 0.00042
F18 -0.00125 0.00033 0.00034
F19 -0.00103 -0.00042 -0.00027
F20 -0.00036 0.00019 0.00032
F21 -0.00377 -0.01237 -0.01756
F22 -0.00485 0.01013 -0.01798
F23 -0.00238 0.00055 -0.00123
F24 -0.00260 -0.00091 -0.00195
F25 -0.00410 -0.01091 0.01772
F26 -0.00535 0.01412 0.01717
F27 -0.00036 -0.00029 -0.00015
F28 -0.00028 0.00014 -0.00011
F29 -0.01197 -0.00008 0.00166
F30 -0.00008 0.00065 -0.00089
F31 -0.00033 0.00011 -0.00143
F32 0.00026 0.00010 0.00016
F33 -0.00012 -0.00019 0.00014
F34 0.00019 0.00003 0.00016
F35 0.00060 0.00071 -0.00001
F36 -0.00039 -0.00033 0.00076
F37 0.00009 0.00083 0.00023
F38 0.00014 -0.00102 -0.00041
F39 0.00085 -0.00030 0.00030
F40 -0.00007 0.00130 -0.00039
F41 -0.00238 0.00006 0.00148
F42 -0.00186 -0.00014 0.00153
V1 -0.01077 -0.00078 -0.00274
V2 -0.00135 -0.00010 0.00000
V3 -0.00068 -0.00147 -0.00012
V4 0.00067 -0.00030 -0.00057
V5 0.00166 0.00096 0.00009
V6 0.00657 0.00019 -0.00011
Mn1 0.00035 0.00322 -0.00096
Mn2 0.00155 0.00273 -0.00195
Pd1 0.00057 -0.00334 0.00119
Pd2 0.00106 -0.00254 0.00109
Pd3 -0.00029 0.00066 0.00085
Pd4 -0.00039 -0.00085 -0.00083

F2 moved by 0.00007 0.01500 0.00001; energy -87217.810800
F1 0.00009 -0.00106 -0.00029
F2 -0.00073 -0.04524 -0.03362
F3 -0.00013 0.00045 -0.00016
F4 -0.00004 -0.00012 0.00124
F5 0.00119 0.00338 -0.00050
F6 -0.00022 0.00076 0.00088
F7 -0.00037 0.00099 -0.00043
F8 -0.00089 0.00026 -0.00015
F9 0.00072 0.00121 0.00050
F10 0.00076 -0.00121 -0.00154
F11 -0.00028 -0.00009 -0.00021
F12 -0.00009 0.00106 -0.00078
F13 0.00084 0.00090 0.00027
F14 -0.00036 0.00170 0.00063
F15 0.00013 0.00047 0.00042
F16 -0.00013 -0.00012 -0.00020
F17 0.00009 -0.00085 0.00045
F18 -0.00006 -0.00032 -0.00021
F19 -0.00041 -0.00013 -0.00049
F20 0.00049 0.00051 0.00027
F21 0.01213 0.00889 0.01784
F22 -0.00880 0.00205 -0.01635
F23 -0.00182 -0.00078 -0.00119
F24 0.00187 -0.00073 0.00079
F25 0.00846 0.00229 -0.01714
F26 -0.01203 0.00769 0.01735
F27 -0.00020 -0.00044 -0.00017
F28 0.00022 0.00007 0.00050
F29 -0.00008 0.01177 0.00345
F30 -0.00012 0.00074 -0.00104
F31 0.00006 -0.00027 -0.00149
F32 0.00014 0.00048 0.00026
F33 -0.00038 -0.00011 0.00045
F34 -0.00036 0.00051 -0.00036
F35 0.00091 0.00122 -0.00030
F36 -0.00039 -0.00033 0.00083
F37 0.00017 0.00135 0.00015
F38 -0.00063 0.00095 0.00010
F39 0.00082 -0.00032 0.00050
F40 0.00000 0.00128 -0.00037
F41 -0.00192 -0.00108 0.00070
F42 0.00123 -0.00005 -0.00023
V1 0.00097 0.01596 0.02602
V2 -0.00009 -0.00371 -0.00027
V3 -0.00079 -0.00171 -0.00028
V4 -0.00092 0.00102 -0.00048
V5 0.00109 -0.00145 0.00034
V6 0.00052 0.00473 0.00080
Mn1 -0.00389 -0.00410 0.00170
Mn2 -0.00025 -0.00156 0.00173
Pd1 0.00220 -0.00331 0.00146
Pd2 0.00098 -0.00220 0.00118
Pd3 -0.00062 -0.00064 -0.00117
Pd4 0.00094 -0.00075 -0.00139

F2 moved by -0.00007 -0.01500 -0.00001; energy -87217.810800
F1 0.00009 -0.00020 0.00209
F2 0.00106 0.04499 0.02861
F3 -0.00011 -0.00064 -0.00012
F4 -0.00007 -0.00007 0.00148
F5 -0.00032 -0.00399 0.00055
F6 0.00040 -0.00034 -0.00108
F7 -0.00116 -0.00022 -0.00033
F8 0.00033 -0.00174 0.00051
F9 0.00075 0.00083 -0.00026
F10 -0.00029 -0.00009 -0.00013
F11 -0.00126 -0.00174 0.00046
F12 0.00074 -0.00024 -0.00068
F13 -0.00024 -0.00153 -0.00038
F14 0.00053 -0.00066 0.00017
F15 0.00014 -0.00004 0.00030
F16 -0.00014 -0.00031 -0.00051
F17 0.00011 0.00015 -0.00015
F18 -0.00014 0.00103 -0.00011
F19 -0.00030 -0.00046 -0.00016
F20 0.00021 0.00008 0.00038
F21 -0.01175 -0.00702 -0.01942
F22 0.01016 -0.00387 0.01642
F23 0.00152 0.00074 0.00070
F24 -0.00176 0.00041 -0.00102
F25 -0.00899 -0.00427 0.01794
F26 0.01078 -0.00596 -0.01808
F27 0.00054 0.00047 0.00067
F28 -0.00029 0.00026 -0.00023
F29 -0.00025 -0.01194 -0.00007
F30 -0.00005 0.00053 -0.00072
F31 0.00006 0.00047 -0.00122
F32 0.00010 -0.00029 0.00002
F33 0.00018 -0.00028 -0.00021
F34 -0.00054 -0.00009 0.00033
F35 0.00061 0.00060 0.00006
F36 -0.00027 -0.00048 0.00063
F37 -0.00077 -0.00072 -0.00005
F38 0.00047 -0.00201 -0.00091
F39 0.00072 -0.00045 0.00026
F40 0.00057 0.00018 0.00002
F41 0.00044 -0.00093 -0.00091
F42 -0.00173 0.00131 0.00190
V1 -0.00092 -0.01519 -0.02305
V2 0.00009 0.00372 0.00028
V3 -0.00106 -0.00057 -0.00004
V4 -0.00055 -0.00167 -0.00017
V5 0.00077 0.00373 -0.00012
V6 0.00093 -0.00409 -0.00016
Mn1 0.00267 0.00329 -0.00122
Mn2 0.00153 0.00243 -0.00216
Pd1 -0.00285 0.00379 -0.00111
Pd2 -0.00037 0.00176 -0.00151
Pd3 0.00061 0.00061 0.00113
Pd4 -0.00092 0.00072 0.00135

F2 moved by 0.00496 0.00700 0.01231; energy -87217.808718
F1 -0.00004 -0.00189 0.01307
F2 -0.01898 -0.04639 -0.35398
F3 -0.00022 0.00010 -0.00073
F4 0.00014 0.00011 0.00274
F5 0.00020 -0.00134 -0.00146
F6 -0.00076 0.00180 0.00196
F7 0.00008 0.00181 -0.00046
F8 -0.00064 -0.00019 -0.00006
F9 0.00157 0.00344 0.00202
F10 -0.00033 -0.00098 -0.00020
F11 -0.00075 -0.00088 0.00012
F12 -0.00054 0.00186 -0.00086
F13 0.00025 0.00017 -0.00017
F14 0.00035 -0.00041 -0.00015
F15 0.00013 0.00042 0.00068
F16 0.00002 -0.00028 0.00251
F17 0.00003 -0.00036 0.00166
F18 0.00033 0.00009 -0.00263
F19 -0.00018 -0.00079 -0.00040
F20 0.00011 0.00043 -0.00061
F21 0.01909 0.02353 0.01560
F22 0.01137 -0.01601 0.00717
F23 0.00149 -0.00298 -0.00071
F24 0.00477 0.00112 0.00303
F25 -0.00737 -0.00978 -0.00352
F26 -0.01704 0.01414 0.00650
F27 0.00124 0.00021 0.00112
F28 -0.00005 0.00188 0.00198
F29 0.00371 0.00670 0.02959
F30 -0.00008 0.00081 0.00181
F31 0.00026 -0.00042 -0.00038
F32 0.00017 0.00005 0.00074
F33 -0.00084 0.00040 0.00124
F34 -0.00105 -0.00092 0.00035
F35 -0.00054 -0.00106 0.00113
F36 -0.00074 0.00012 0.00140
F37 -0.00078 -0.00061 -0.00069
F38 -0.00022 0.00044 -0.00067
F39 0.00119 0.00005 0.00111
F40 0.00214 -0.00203 0.00126
F41 -0.00204 0.00106 0.00210
F42 0.00010 -0.00251 -0.00095
V1 0.00831 0.02805 0.28451
V2 0.00035 -0.00040 0.00033
V3 -0.00178 0.00117 -0.01248
V4 -0.00193 -0.00220 -0.00473
V5 0.00109 -0.00174 -0.00286
V6 -0.00264 0.00417 0.00100
Mn1 -0.00078 -0.00081 0.00860
Mn2 0.00251 0.00465 -0.00115
Pd1 -0.00029 0.00155 0.00562
Pd2 -0.00131 0.00417 -0.00150
Pd3 -0.00120 -0.00462 -0.00451
Pd4 0.00211 -0.00488 -0.00506

F2 moved by -0.00496 -0.00700 -0.01231; energy -87217.808652
F1 0.00018 0.00054 -0.01108
F2 0.01824 0.04677 0.37545
F3 -0.00002 -0.00028 0.00046
F4 -0.00026 -0.00031 -0.00003
F5 0.00072 0.00100 0.00150
F6 0.00094 -0.00138 -0.00217
F7 -0.00162 -0.00103 -0.00030
F8 0.00006 -0.00126 0.00040
F9 -0.00011 -0.00143 -0.00180
F10 0.00080 -0.00029 -0.00146
F11 -0.00076 -0.00092 0.00012
F12 0.00120 -0.00106 -0.00061
F13 0.00035 -0.00079 0.00007
F14 -0.00019 0.00147 0.00097
F15 0.00014 0.00001 0.00002
F16 -0.00029 -0.00015 -0.00321
F17 0.00017 -0.00034 -0.00135
F18 -0.00051 0.00061 0.00230
F19 -0.00052 0.00020 -0.00024
F20 0.00060 0.00017 0.00128
F21 -0.01920 -0.02251 -0.01730
F22 -0.00999 0.01455 -0.00672
F23 -0.00183 0.00294 0.00020
F24 -0.00455 -0.00144 -0.00324
F25 0.00665 0.00784 0.00499
F26 0.01592 -0.01261 -0.00674
F27 -0.00091 -0.00017 -0.00062
F28 -0.00004 -0.00157 -0.00174
F29 -0.00430 -0.00724 -0.02782
F30 -0.00009 0.00047 -0.00366
F31 -0.00015 0.00062 -0.00236
F32 0.00007 0.00014 -0.00045
F33 0.00065 -0.00080 -0.00101
F34 0.00016 0.00136 -0.00038
F35 0.00207 0.00287 -0.00137
F36 0.00008 -0.00092 0.00006
F37 0.00019 0.00125 0.00080
F38 0.00006 -0.00149 -0.00013
F39 0.00035 -0.00082 -0.00035
F40 -0.00157 0.00350 -0.00162
F41 0.00056 -0.00313 -0.00237
F42 -0.00054 0.00383 0.00260
V1 -0.00650 -0.02700 -0.30783
V2 -0.00036 0.00038 -0.00035
V3 -0.00006 -0.00343 0.01222
V4 0.00049 0.00154 0.00412
V5 0.00076 0.00398 0.00321
V6 0.00401 -0.00344 -0.00025
Mn1 -0.00059 -0.00015 -0.00830
Mn2 -0.00126 -0.00383 0.00068
Pd1 -0.00025 -0.00117 -0.00533
Pd2 0.00194 -0.00466 0.00114
Pd3 0.00118 0.00463 0.00452
Pd4 -0.00209 0.00493 0.00511

F3 moved by 0.01500 0.00000 -0.00003; energy -87217.810863
F1 0.00023 -0.00067 0.00109
F2 0.00002 0.00007 -0.00147
F3 -0.03686 0.00234 -0.04207
F4 -0.00046 -0.00019 0.00047
F5 -0.00097 -0.00071 -0.00039
F6 -0.00012 0.00015 -0.00008
F7 0.00332 -0.00036 0.00196
F8 0.00414 -0.00029 0.00197
F9 0.00082 0.00107 0.00017
F10 0.00031 -0.00066 -0.00072
F11 0.00246 0.00029 -0.00099
F12 0.00239 -0.00044 -0.00103
F13 0.00207 0.00909 -0.01245
F14 0.00242 -0.00617 -0.01045
F15 0.00157 0.00024 0.00075
F16 0.00032 -0.00026 -0.00008
F17 0.00018 -0.00027 0.00017
F18 -0.00004 0.00027 -0.00019
F19 0.00080 -0.00025 -0.00016
F20 0.00164 0.00026 0.00033
F21 -0.00013 0.00022 -0.00039
F22 0.00021 -0.00015 -0.00005
F23 0.00019 0.00047 -0.00006
F24 0.00020 -0.00041 -0.00008
F25 -0.00076 -0.00149 0.00067
F26 -0.00125 0.00154 -0.00034
F27 0.00058 0.00071 0.00072
F28 -0.00012 0.00021 0.00030
F29 -0.00030 -0.00006 0.00152
F30 0.00045 0.00070 -0.00034
F31 0.00010 0.00011 -0.00103
F32 0.00583 -0.00098 0.00445
F33 -0.00012 -0.00029 0.00022
F34 -0.00147 0.00025 -0.00020
F35 0.00129 0.00135 -0.00046
F36 0.00003 -0.00075 0.00077
F37 0.00826 0.01123 0.01305
F38 0.00745 -0.01288 0.00739
F39 0.00096 -0.00058 0.00065
F40 0.00092 0.00029 0.00021
F41 -0.00071 -0.00110 -0.00017
F42 -0.00004 0.00042 0.00073
V1 0.00198 -0.00022 -0.00003
V2 0.01136 -0.00231 0.03780
V3 -0.00293 -0.00067 -0.00078
V4 -0.00111 -0.00067 -0.00094
V5 -0.01036 0.00087 -0.00116
V6 0.00003 0.00049 0.00000
Mn1 -0.00279 0.00436 0.00338
Mn2 -0.00019 0.00264 0.00147
Pd1 -0.00151 -0.00450 -0.00082
Pd2 -0.00056 -0.00349 -0.00235
Pd3 0.00027 0.00106 -0.00106
Pd4 0.00002 0.00009 0.00009

F3 moved by -0.01500 0.00000 0.00003; energy -87217.810871
F1 -0.00006 -0.00061 0.00072
F2 0.00031 0.00008 -0.00136
F3 0.03566 -0.00219 0.03961
F4 0.00034 -0.00012 0.00227
F5 0.00188 0.00027 0.00042
F6 0.00032 0.00024 -0.00016
F7 -0.00476 0.00106 -0.00262
F8 -0.00458 -0.00113 -0.00155
F9 0.00064 0.00095 0.00004
F10 0.00017 -0.00061 -0.00091
F11 -0.00401 -0.00208 0.00125
F12 -0.00173 0.00121 -0.00041
F13 -0.00159 -0.00964 0.01214
F14 -0.00236 0.00718 0.01111
F15 -0.00127 0.00018 -0.00004
F16 -0.00059 -0.00017 -0.00062
F17 0.00005 -0.00032 0.00015
F18 -0.00020 0.00033 -0.00011
F19 -0.00149 -0.00034 -0.00048
F20 -0.00095 0.00034 0.00031
F21 0.00081 0.00171 -0.00072
F22 0.00129 -0.00158 0.00037
F23 -0.00055 -0.00050 -0.00049
F24 -0.00013 0.00010 -0.00015
F25 0.00007 -0.00043 0.00044
F26 -0.00026 0.00020 0.00001
F27 -0.00022 -0.00067 -0.00017
F28 0.00005 0.00008 -0.00008
F29 -0.00003 -0.00009 0.00131
F30 -0.00061 0.00058 -0.00143
F31 0.00003 0.00020 -0.00167
F32 -0.00568 0.00097 -0.00369
F33 -0.00008 -0.00011 0.00003
F34 0.00055 0.00020 0.00016
F35 0.00023 0.00047 0.00022
F36 -0.00069 -0.00006 0.00070
F37 -0.00892 -0.01073 -0.01334
F38 -0.00762 0.01204 -0.00845
F39 0.00059 -0.00020 0.00012
F40 -0.00036 0.00119 -0.00055
F41 -0.00075 -0.00094 -0.00004
F42 -0.00045 0.00086 0.00091
V1 -0.00198 0.00021 0.00003
V2 -0.01020 0.00209 -0.03529
V3 0.00107 -0.00160 0.00048
V4 -0.00040 0.00003 0.00023
V5 0.01214 0.00143 0.00139
V6 0.00148 0.00015 0.00062
Mn1 0.00151 -0.00521 -0.00291
Mn2 0.00146 -0.00185 -0.00194
Pd1 0.00091 0.00493 0.00121
Pd2 0.00117 0.00301 0.00200
Pd3 -0.00026 -0.00103 0.00103
Pd4 -0.00002 -0.00006 -0.00011

F3 moved by 0.00007 0.01500 0.00001; energy -87217.810865
F1 0.00011 -0.00067 0.00115
F2 0.00016 0.00062 -0.00149
F3 0.00189 -0.03633 0.03869
F4 -0.00012 -0.00083 0.00144
F5 -0.00059 0.00461 0.00062
F6 0.00052 0.00068 -0.00102
F7 -0.00382 -0.00056 -0.00158
F8 0.00274 -0.00229 0.00160
F9 0.00079 0.00109 -0.00004
F10 -0.00008 0.00001 -0.00043
F11 -0.00251 -0.00271 0.00103
F12 0.00139 -0.00058 -0.00094
F13 0.00893 0.00777 -0.01314
F14 -0.00525 0.00450 0.01187
F15 0.00007 -0.00050 0.00028
F16 -0.00012 -0.00059 -0.00079
F17 0.00013 -0.00009 -0.00022
F18 -0.00011 0.00072 -0.00030
F19 -0.00076 -0.00024 -0.00036
F20 -0.00013 0.00050 0.00027
F21 0.00123 0.00288 -0.00111
F22 -0.00005 0.00058 -0.00010
F23 0.00057 0.00120 0.00033
F24 -0.00046 0.00065 -0.00008
F25 0.00052 0.00077 0.00022
F26 -0.00167 0.00262 -0.00059
F27 0.00055 0.00068 0.00069
F28 -0.00018 0.00035 -0.00007
F29 -0.00018 0.00031 0.00114
F30 -0.00010 0.00011 -0.00074
F31 0.00008 0.00036 -0.00128
F32 -0.00081 0.00515 -0.00230
F33 0.00015 -0.00009 -0.00017
F34 -0.00006 0.00043 0.00052
F35 0.00017 0.00005 0.00044
F36 -0.00013 -0.00053 0.00050
F37 0.00736 0.00274 0.01084
F38 -0.00983 0.00771 -0.00916
F39 0.00055 -0.00046 0.00017
F40 0.00073 0.00004 0.00019
F41 -0.00035 -0.00036 0.00001
F42 -0.00102 0.00187 0.00152
V1 0.00005 -0.00584 0.00077
V2 -0.00225 0.01271 -0.03255
V3 -0.00092 0.00068 0.00008
V4 -0.00075 -0.00111 0.00031
V5 0.00151 0.00886 -0.00024
V6 0.00074 -0.00250 0.00020
Mn1 0.00386 -0.00495 -0.00201
Mn2 0.00194 -0.00221 -0.00259
Pd1 -0.00340 -0.00389 -0.00178
Pd2 -0.00058 -0.00236 -0.00204
Pd3 0.00072 -0.00089 0.00113
Pd4 -0.00122 -0.00065 0.00111

F3 moved by -0.00007 -0.01500 -0.00001; energy -87217.810863
F1 0.00006 -0.00061 0.00067
F2 0.00017 -0.00047 -0.00134
F3 -0.00241 0.03688 -0.04115
F4 -0.00001 0.00052 0.00127
F5 0.00144 -0.00482 -0.00056
F6 -0.00034 -0.00030 0.00080
F7 0.00232 0.00134 0.00085
F8 -0.00325 0.00081 -0.00123
F9 0.00067 0.00093 0.00025
F10 0.00056 -0.00127 -0.00121
F11 0.00098 0.00090 -0.00079
F12 -0.00073 0.00138 -0.00052
F13 -0.00817 -0.00842 0.01270
F14 0.00544 -0.00342 -0.01129
F15 0.00021 0.00093 0.00041
F16 -0.00015 0.00017 0.00009
F17 0.00010 -0.00050 0.00053
F18 -0.00012 -0.00012 0.00001
F19 0.00007 -0.00035 -0.00028
F20 0.00082 0.00010 0.00036
F21 -0.00054 -0.00095 0.00000
F22 0.00155 -0.00232 0.00042
F23 -0.00092 -0.00123 -0.00087
F24 0.00054 -0.00096 -0.00015
F25 -0.00120 -0.00270 0.00088
F26 0.00016 -0.00088 0.00027
F27 -0.00019 -0.00064 -0.00014
F28 0.00011 -0.00006 0.00029
F29 -0.00016 -0.00046 0.00169
F30 -0.00007 0.00117 -0.00106
F31 0.00006 -0.00006 -0.00142
F32 0.00108 -0.00511 0.00305
F33 -0.00035 -0.00031 0.00041
F34 -0.00086 0.00002 -0.00056
F35 0.00135 0.00177 -0.00068
F36 -0.00053 -0.00029 0.00097
F37 -0.00803 -0.00199 -0.01097
F38 0.00949 -0.00869 0.00808
F39 0.00100 -0.00032 0.00060
F40 -0.00016 0.00143 -0.00054
F41 -0.00112 -0.00168 -0.00022
F42 0.00053 -0.00059 0.00013
V1 -0.00005 0.00584 -0.00076
V2 0.00256 -0.01371 0.03524
V3 -0.00095 -0.00294 -0.00039
V4 -0.00076 0.00047 -0.00101
V5 0.00032 -0.00660 0.00055
V6 0.00076 0.00314 0.00042
Mn1 -0.00507 0.00412 0.00249
Mn2 -0.00066 0.00301 0.00214
Pd1 0.00276 0.00435 0.00215
Pd2 0.00117 0.00187 0.00168
Pd3 -0.00074 0.00091 -0.00116
Pd4 0.00125 0.00067 -0.00114

F3 moved by 0.00496 0.00700 0.01231; energy -87217.809129
F1 0.00026 -0.00081 0.00252
F2 0.00009 0.00031 -0.00204
F3 -0.04455 0.01469 -0.31389
F4 -0.00120 -0.00057 0.01513
F5 -0.00197 0.00540 -0.00154
F6 -0.00050 -0.00080 0.00081
F7 0.00277 -0.00125 0.00178
F8 0.00570 0.00023 0.00171
F9 0.00033 0.00019 0.00058
F10 -0.00150 0.00242 0.00124
F11 -0.00115 0.00015 -0.00035
F12 0.00145 -0.00156 -0.00007
F13 -0.00765 -0.00909 -0.00794
F14 -0.01180 0.01322 0.01061
F15 0.00097 -0.00017 -0.00172
F16 0.00029 -0.00056 0.00078
F17 -0.00040 -0.00014 0.00304
F18 -0.00023 0.00034 0.00029
F19 -0.00053 0.00034 -0.00045
F20 0.00086 0.00048 -0.00037
F21 0.00051 0.00131 -0.00092
F22 -0.00033 0.00107 -0.00044
F23 0.00033 0.00085 0.00005
F24 0.00053 -0.00111 -0.00017
F25 0.00022 0.00065 -0.00003
F26 -0.00151 0.00200 -0.00064
F27 0.00242 0.00338 0.00254
F28 0.00054 -0.00064 0.00073
F29 -0.00023 0.00021 0.00187
F30 0.00032 0.00062 0.00071
F31 0.00006 -0.00010 0.00195
F32 0.00483 -0.00025 0.03420
F33 -0.00047 -0.00081 0.00089
F34 -0.00079 0.00173 0.00067
F35 -0.00033 0.00020 0.00091
F36 0.00056 -0.00229 0.00180
F37 0.01879 0.01722 0.01374
F38 0.00731 -0.01241 -0.00651
F39 0.00062 -0.00202 0.00158
F40 0.00181 -0.00017 0.00085
F41 -0.00112 -0.00198 -0.00028
F42 -0.00085 0.00184 0.00135
V1 0.00113 -0.00365 0.00078
V2 0.03303 -0.01938 0.25690
V3 -0.00264 0.00266 -0.00486
V4 -0.00126 -0.00209 -0.01294
V5 -0.00714 0.00404 -0.00023
V6 0.00055 0.00051 -0.00338
Mn1 0.00282 -0.00203 0.00756
Mn2 0.00424 -0.00720 -0.00444
Pd1 -0.00348 -0.00508 0.00542
Pd2 -0.00247 -0.00776 -0.00451
Pd3 -0.00054 0.00419 -0.00278
Pd4 0.00129 0.00367 -0.00250

F3 moved by -0.00496 -0.00700 -0.01231; energy -87217.809062
F1 -0.00009 -0.00047 -0.00073
F2 0.00025 -0.00016 -0.00078
F3 0.04568 -0.01904 0.33307
F4 0.00098 0.00024 -0.01217
F5 0.00285 -0.00576 0.00156
F6 0.00070 0.00120 -0.00108
F7 -0.00429 0.00199 -0.00255
F8 -0.00604 -0.00171 -0.00129
F9 0.00111 0.00182 -0.00038
F10 0.00198 -0.00369 -0.00289
F11 -0.00034 -0.00198 0.00058
F12 -0.00073 0.00235 -0.00141
F13 0.00822 0.00831 0.00819
F14 0.01216 -0.01235 -0.00990
F15 -0.00069 0.00058 0.00239
F16 -0.00057 0.00014 -0.00148
F17 0.00062 -0.00045 -0.00271
F18 0.00000 0.00026 -0.00061
F19 -0.00017 -0.00094 -0.00018
F20 -0.00017 0.00011 0.00100
F21 0.00018 0.00062 -0.00019
F22 0.00184 -0.00282 0.00078
F23 -0.00069 -0.00089 -0.00060
F24 -0.00047 0.00083 -0.00006
F25 -0.00090 -0.00258 0.00115
F26 0.00000 -0.00026 0.00031
F27 -0.00207 -0.00335 -0.00200
F28 -0.00059 0.00092 -0.00051
F29 -0.00010 -0.00035 0.00096
F30 -0.00049 0.00065 -0.00253
F31 0.00008 0.00042 -0.00473
F32 -0.00489 0.00008 -0.03495
F33 0.00028 0.00042 -0.00065
F34 -0.00011 -0.00131 -0.00070
F35 0.00186 0.00162 -0.00116
F36 -0.00123 0.00151 -0.00035
F37 -0.02002 -0.01705 -0.01413
F38 -0.00739 0.01134 0.00595
F39 0.00092 0.00127 -0.00083
F40 -0.00127 0.00166 -0.00120
F41 -0.00032 -0.00003 0.00007
F42 0.00037 -0.00057 0.00028
V1 -0.00114 0.00364 -0.00080
V2 -0.03379 0.02446 -0.27570
V3 0.00082 -0.00499 0.00459
V4 -0.00023 0.00149 0.01225
V5 0.00885 -0.00162 0.00063
V6 0.00096 0.00010 0.00410
Mn1 -0.00410 0.00130 -0.00709
Mn2 -0.00298 0.00804 0.00395
Pd1 0.00286 0.00555 -0.00503
Pd2 0.00310 0.00737 0.00417
Pd3 0.00055 -0.00421 0.00282
Pd4 -0.00132 -0.00370 0.00255

F4 moved by 0.01500 0.00000 -0.00003; energy -87217.810852
F1 -0.00006 -0.00061 0.00088
F2 0.00028 0.00009 -0.00123
F3 -0.00052 -0.00010 -0.00131
F4 -0.03801 0.00127 -0.04530
F5 0.00027 -0.00035 0.00014
F6 -0.00080 0.00017 -0.00014
F7 0.00205 0.00125 -0.00124
F8 0.00176 -0.00150 -0.00024
F9 0.00468 0.01312 -0.01187
F10 0.00329 -0.00841 -0.01300
F11 0.00307 -0.00123 0.00213
F12 0.00408 0.00065 0.00080
F13 0.00038 -0.00031 -0.00003
F14 0.00024 0.00034 0.00033
F15 0.00065 0.00027 0.00078
F16 -0.00028 -0.00019 -0.00030
F17 0.00106 -0.00110 0.00944
F18 -0.00002 0.00030 0.00059
F19 -0.00148 -0.00015 -0.00060
F20 0.00041 0.00011 0.00053
F21 0.00055 0.00094 -0.00035
F22 0.00125 -0.00117 0.00048
F23 -0.00013 -0.00006 -0.00028
F24 0.00030 -0.00042 -0.00023
F25 0.00011 -0.00041 0.00016
F26 -0.00058 0.00065 -0.00011
F27 0.00695 0.00871 0.01223
F28 0.00512 -0.00889 0.00765
F29 0.00022 -0.00008 0.00151
F30 0.00127 0.00067 -0.00055
F31 0.00019 0.00014 -0.00117
F32 0.00014 0.00006 0.00010
F33 0.00057 -0.00015 -0.00009
F34 0.00080 0.00028 0.00018
F35 0.00031 0.00034 0.00005
F36 -0.00088 0.00038 0.00049
F37 -0.00006 0.00082 0.00035
F38 -0.00015 -0.00052 -0.00020
F39 0.00040 -0.00090 0.00048
F40 -0.00018 0.00136 -0.00032
F41 -0.00037 -0.00046 0.00005
F42 -0.00011 0.00034 0.00089
V1 -0.00153 0.00001 -0.00050
V2 -0.00023 -0.00011 -0.00020
V3 0.00098 -0.00145 -0.00019
V4 0.01853 -0.00333 0.04067
V5 -0.00989 0.00082 -0.00094
V6 0.00000 0.00034 -0.00049
Mn1 -0.00050 0.00068 -0.00095
Mn2 -0.00018 0.00251 0.00196
Pd1 -0.00029 0.00032 0.00030
Pd2 -0.00052 -0.00311 -0.00191
Pd3 -0.00159 0.00356 0.00194
Pd4 -0.00154 -0.00547 -0.00137

F4 moved by -0.01500 0.00000 0.00003; energy -87217.810847
F1 0.00023 -0.00066 0.00092
F2 0.00006 0.00006 -0.00161
F3 0.00028 0.00001 0.00101
F4 0.03925 -0.00172 0.04995
F5 0.00065 -0.00008 -0.00011
F6 0.00099 0.00023 -0.00008
F7 -0.00358 -0.00052 0.00047
F8 -0.00231 0.00005 0.00056
F9 -0.00311 -0.01124 0.01233
F10 -0.00272 0.00716 0.01148
F11 -0.00469 -0.00054 -0.00197
F12 -0.00351 0.00009 -0.00232
F13 0.00024 -0.00033 -0.00005
F14 -0.00010 0.00068 0.00045
F15 -0.00038 0.00015 -0.00009
F16 0.00000 -0.00023 -0.00041
F17 -0.00054 0.00050 -0.00950
F18 -0.00020 0.00033 -0.00093
F19 0.00080 -0.00045 -0.00004
F20 0.00027 0.00049 0.00010
F21 0.00015 0.00100 -0.00077
F22 0.00026 -0.00057 -0.00016
F23 -0.00021 0.00003 -0.00025
F24 -0.00023 0.00012 0.00000
F25 -0.00078 -0.00153 0.00094
F26 -0.00091 0.00109 -0.00022
F27 -0.00659 -0.00855 -0.01145
F28 -0.00523 0.00909 -0.00718
F29 -0.00055 -0.00007 0.00131
F30 -0.00147 0.00061 -0.00126
F31 -0.00007 0.00014 -0.00157
F32 0.00008 0.00004 0.00017
F33 -0.00076 -0.00025 0.00033
F34 -0.00172 0.00015 -0.00022
F35 0.00121 0.00147 -0.00029
F36 0.00021 -0.00118 0.00097
F37 -0.00056 -0.00018 -0.00028
F38 0.00001 -0.00051 -0.00060
F39 0.00115 0.00013 0.00027
F40 0.00075 0.00011 -0.00003
F41 -0.00108 -0.00156 -0.00026
F42 -0.00038 0.00096 0.00076
V1 0.00151 -0.00002 0.00052
V2 0.00024 0.00012 0.00026
V3 -0.00284 -0.00083 -0.00009
V4 -0.02172 0.00290 -0.04360
V5 0.01181 0.00148 0.00127
V6 0.00150 0.00027 0.00117
Mn1 -0.00076 -0.00156 0.00142
Mn2 0.00142 -0.00162 -0.00237
Pd1 -0.00033 0.00011 0.00006
Pd2 0.00115 0.00266 0.00159
Pd3 0.00160 -0.00353 -0.00197
Pd4 0.00151 0.00550 0.00131

F4 moved by 0.00007 0.01500 0.00001; energy -87217.810855
F1 0.00007 -0.00009 0.00084
F2 0.00016 0.00005 -0.00115
F3 -0.00015 -0.00070 -0.00022
F4 0.00162 -0.03780 0.04041
F5 0.00025 0.00031 -0.00095
F6 0.00000 0.00538 0.00084
F7 -0.00224 -0.00119 0.00029
F8 0.00089 -0.00179 -0.00008
F9 0.01141 0.01337 -0.01344
F10 -0.00671 0.00494 0.01252
F11 -0.00376 -0.00212 -0.00090
F12 0.00303 -0.00118 0.00056
F13 0.00051 -0.00009 -0.00020
F14 -0.00027 0.00120 0.00080
F15 0.00012 -0.00031 0.00055
F16 -0.00017 0.00019 -0.00066
F17 0.00109 0.00404 -0.00207
F18 -0.00009 0.00054 -0.00006
F19 0.00034 -0.00012 0.00029
F20 0.00013 0.00044 -0.00001
F21 0.00015 0.00088 -0.00077
F22 0.00114 -0.00151 0.00049
F23 0.00034 0.00075 -0.00022
F24 -0.00057 0.00090 0.00040
F25 -0.00100 -0.00195 0.00121
F26 -0.00048 0.00073 -0.00037
F27 0.00561 0.00061 0.00968
F28 -0.00675 0.00438 -0.00694
F29 -0.00017 -0.00044 0.00098
F30 -0.00014 -0.00007 -0.00094
F31 0.00007 0.00060 -0.00157
F32 0.00006 0.00024 -0.00028
F33 0.00060 -0.00006 -0.00011
F34 -0.00122 0.00028 -0.00013
F35 0.00171 0.00270 -0.00051
F36 -0.00131 0.00145 0.00029
F37 -0.00001 0.00086 0.00038
F38 -0.00016 -0.00042 -0.00063
F39 0.00156 0.00110 -0.00001
F40 -0.00047 0.00216 -0.00037
F41 0.00014 0.00047 0.00061
F42 -0.00072 0.00147 0.00091
V1 0.00006 0.00181 0.00016
V2 0.00001 -0.00079 0.00088
V3 -0.00084 -0.00695 0.00057
V4 -0.00496 0.01474 -0.03531
V5 0.00138 0.00879 -0.00030
V6 0.00050 -0.00263 0.00029
Mn1 0.00076 -0.00144 0.00179
Mn2 0.00189 -0.00253 -0.00308
Pd1 -0.00106 -0.00047 0.00111
Pd2 -0.00059 -0.00190 -0.00166
Pd3 0.00279 -0.00307 -0.00149
Pd4 -0.00457 -0.00575 -0.00244

F4 moved by -0.00007 -0.01500 -0.00001; energy -87217.810862
F1 0.00010 -0.00118 0.00097
F2 0.00017 0.00010 -0.00169
F3 -0.00008 0.00066 -0.00005
F4 -0.00109 0.03698 -0.03547
F5 0.00066 -0.00072 0.00095
F6 0.00020 -0.00524 -0.00113
F7 0.00069 0.00194 -0.00105
F8 -0.00144 0.00031 0.00043
F9 -0.01021 -0.01146 0.01410
F10 0.00712 -0.00626 -0.01392
F11 0.00219 0.00028 0.00113
F12 -0.00240 0.00198 -0.00204
F13 0.00011 -0.00056 0.00013
F14 0.00042 -0.00019 -0.00002
F15 0.00015 0.00074 0.00015
F16 -0.00010 -0.00061 -0.00005
F17 -0.00073 -0.00464 0.00195
F18 -0.00014 0.00006 -0.00029
F19 -0.00102 -0.00049 -0.00093
F20 0.00055 0.00016 0.00064
F21 0.00054 0.00106 -0.00035
F22 0.00036 -0.00023 -0.00017
F23 -0.00069 -0.00078 -0.00032
F24 0.00064 -0.00120 -0.00063
F25 0.00032 0.00002 -0.00010
F26 -0.00102 0.00102 0.00004
F27 -0.00523 -0.00069 -0.00898
F28 0.00675 -0.00404 0.00738
F29 -0.00016 0.00029 0.00184
F30 -0.00003 0.00134 -0.00084
F31 0.00007 -0.00029 -0.00117
F32 0.00015 -0.00019 0.00056
F33 -0.00081 -0.00033 0.00035
F34 0.00030 0.00015 0.00009
F35 -0.00019 -0.00088 0.00026
F36 0.00065 -0.00225 0.00117
F37 -0.00062 -0.00023 -0.00032
F38 0.00001 -0.00061 -0.00016
F39 -0.00001 -0.00187 0.00077
F40 0.00103 -0.00069 0.00003
F41 -0.00160 -0.00250 -0.00082
F42 0.00023 -0.00018 0.00073
V1 -0.00006 -0.00182 -0.00013
V2 0.00000 0.00080 -0.00084
V3 -0.00103 0.00466 -0.00086
V4 0.00292 -0.01440 0.03190
V5 0.00050 -0.00647 0.00055
V6 0.00102 0.00324 0.00041
Mn1 -0.00199 0.00058 -0.00132
Mn2 -0.00066 0.00340 0.00266
Pd1 0.00043 0.00091 -0.00075
Pd2 0.00123 0.00147 0.00135
Pd3 -0.00281 0.00307 0.00146
Pd4 0.00462 0.00577 0.00241

F4 moved by 0.00496 0.00700 0.01231; energy -87217.809009
F1 -0.00005 -0.00039 0.00038
F2 0.00018 -0.00003 0.00023
F3 -0.00094 -0.00033 0.01323
F4 -0.05276 0.01662 -0.33858
F5 0.00062 -0.00151 0.00119
F6 0.00071 0.00648 -0.00089
F7 -0.00077 0.00187 -0.00084
F8 0.00040 -0.00226 0.00079
F9 -0.00355 -0.00328 -0.00990
F10 -0.01199 0.01199 0.00905
F11 0.00314 -0.00181 0.00210
F12 0.00506 0.00173 0.00041
F13 -0.00025 -0.00116 0.00056
F14 -0.00172 0.00363 0.00246
F15 0.00055 0.00033 0.00195
F16 -0.00019 0.00008 0.00004
F17 -0.00734 -0.00042 0.03552
F18 0.00002 0.00007 0.00335
F19 -0.00056 0.00126 0.00029
F20 0.00065 -0.00056 0.00127
F21 -0.00002 -0.00053 0.00057
F22 0.00186 -0.00158 0.00109
F23 -0.00058 -0.00091 -0.00032
F24 -0.00010 0.00024 0.00004
F25 -0.00174 -0.00156 0.00158
F26 -0.00046 -0.00079 0.00092
F27 0.01777 0.01575 0.01419
F28 0.00912 -0.01278 -0.00339
F29 0.00003 -0.00036 0.00227
F30 0.00085 0.00041 -0.00273
F31 0.00027 0.00015 -0.00074
F32 0.00038 0.00023 0.00313
F33 0.00064 -0.00003 -0.00037
F34 -0.00067 0.00085 -0.00018
F35 0.00138 0.00247 -0.00067
F36 -0.00114 0.00085 0.00023
F37 0.00179 0.00354 0.00218
F38 0.00032 -0.00138 0.00028
F39 0.00103 0.00004 0.00010
F40 -0.00075 0.00266 -0.00078
F41 -0.00007 0.00014 0.00024
F42 0.00031 -0.00069 0.00077
V1 0.00004 0.00324 -0.00448
V2 -0.00092 -0.00184 -0.01242
V3 0.00015 -0.00485 0.00051
V4 0.04987 -0.02389 0.28259
V5 -0.00703 0.00209 -0.00068
V6 0.00015 0.00070 -0.00364
Mn1 -0.00202 0.00464 -0.00340
Mn2 0.00391 -0.00712 -0.00391
Pd1 0.00038 0.00370 -0.00198
Pd2 -0.00252 -0.00744 -0.00437
Pd3 0.00178 -0.00133 0.00520
Pd4 -0.00521 -0.00693 0.00555

F4 moved by -0.00496 -0.00700 -0.01231; energy -87217.809053
F1 0.00021 -0.00089 0.00142
F2 0.00015 0.00018 -0.00304
F3 0.00078 0.00024 -0.01373
F4 0.05091 -0.01252 0.32128
F5 0.00030 0.00107 -0.00112
F6 -0.00049 -0.00620 0.00066
F7 -0.00081 -0.00108 0.00009
F8 -0.00102 0.00080 -0.00042
F9 0.00514 0.00551 0.00984
F10 0.01227 -0.01312 -0.01063
F11 -0.00469 0.00001 -0.00184
F12 -0.00458 -0.00093 -0.00193
F13 0.00087 0.00054 -0.00064
F14 0.00188 -0.00259 -0.00167
F15 -0.00028 0.00011 -0.00123
F16 -0.00008 -0.00051 -0.00076
F17 0.00739 0.00002 -0.03419
F18 -0.00024 0.00057 -0.00361
F19 -0.00014 -0.00184 -0.00095
F20 0.00005 0.00114 -0.00062
F21 0.00071 0.00245 -0.00167
F22 -0.00034 -0.00017 -0.00076
F23 0.00022 0.00086 -0.00020
F24 0.00017 -0.00053 -0.00028
F25 0.00103 -0.00037 -0.00047
F26 -0.00105 0.00252 -0.00124
F27 -0.01686 -0.01526 -0.01326
F28 -0.00912 0.01298 0.00337
F29 -0.00036 0.00021 0.00055
F30 -0.00102 0.00087 0.00096
F31 -0.00014 0.00010 -0.00197
F32 -0.00015 -0.00012 -0.00287
F33 -0.00084 -0.00036 0.00061
F34 -0.00023 -0.00041 0.00014
F35 0.00014 -0.00065 0.00041
F36 0.00048 -0.00165 0.00123
F37 -0.00240 -0.00289 -0.00209
F38 -0.00048 0.00036 -0.00107
F39 0.00052 -0.00081 0.00066
F40 0.00130 -0.00118 0.00042
F41 -0.00138 -0.00216 -0.00045
F42 -0.00078 0.00196 0.00088
V1 -0.00005 -0.00321 0.00447
V2 0.00090 0.00181 0.01244
V3 -0.00199 0.00257 -0.00077
V4 -0.04994 0.01820 -0.26384
V5 0.00903 0.00006 0.00085
V6 0.00135 -0.00004 0.00423
Mn1 0.00073 -0.00545 0.00378
Mn2 -0.00266 0.00794 0.00354
Pd1 -0.00098 -0.00321 0.00227
Pd2 0.00313 0.00691 0.00403
Pd3 -0.00176 0.00127 -0.00521
Pd4 0.00520 0.00689 -0.00563

F5 moved by 0.01500 0.00000 -0.00003; energy -87217.809245
F1 -0.00022 -0.00043 0.00136
F2 -0.00069 0.00080 -0.00177
F3 -0.00153 -0.00107 -0.00186
F4 -0.00025 -0.00029 0.00171
F5 -0.25129 0.00324 -0.04071
F6 0.00007 0.00016 -0.00007
F7 -0.00026 0.00042 -0.00048
F8 0.00609 -0.00751 0.00285
F9 0.00066 0.00081 0.00005
F10 0.00018 -0.00056 -0.00092
F11 0.00632 0.00560 -0.00198
F12 0.00104 -0.00015 -0.00057
F13 -0.00189 -0.00569 -0.00475
F14 -0.00044 0.00097 0.00047
F15 0.00081 0.00026 -0.00017
F16 -0.00002 -0.00001 0.00022
F17 0.00015 -0.00047 0.00040
F18 0.00100 -0.00054 0.00015
F19 -0.00037 -0.00025 -0.00032
F20 0.01346 0.00043 0.00527
F21 -0.00170 -0.00328 0.00278
F22 -0.00015 -0.00006 -0.00016
F23 0.00803 0.00688 0.00322
F24 0.00129 -0.00119 -0.00022
F25 -0.00027 -0.00045 0.00049
F26 -0.00346 0.00685 -0.00384
F27 0.00004 -0.00012 0.00050
F28 0.00005 -0.00010 0.00015
F29 -0.00080 0.00001 0.00090
F30 0.00058 0.00052 -0.00084
F31 0.00129 -0.00065 -0.00168
F32 -0.00087 0.00050 -0.00009
F33 -0.00014 -0.00029 0.00009
F34 -0.00036 0.00034 -0.00010
F35 0.00057 0.00088 -0.00022
F36 -0.00034 -0.00042 0.00080
F37 -0.00073 0.00057 0.00005
F38 -0.00606 0.01085 0.00835
F39 0.00088 -0.00027 0.00049
F40 0.00000 0.00116 -0.00001
F41 -0.00074 -0.00151 -0.00024
F42 0.01652 -0.01515 -0.00703
V1 0.00775 -0.00232 0.00146
V2 0.00963 -0.00221 0.00243
V3 -0.00036 -0.00194 -0.00144
V4 -0.00042 0.00035 -0.00112
V5 -0.00887 0.00192 0.00130
V6 -0.01094 0.00517 0.00036
Mn1 0.15975 -0.00187 0.05506
Mn2 0.00049 -0.00007 0.00015
Pd1 0.05600 -0.00011 -0.02028
Pd2 0.00024 -0.00071 -0.00041
Pd3 -0.00003 0.00037 -0.00001
Pd4 0.00027 0.00062 0.00021

F5 moved by -0.01500 0.00000 0.00003; energy -87217.809177
F1 0.00040 -0.00087 0.00038
F2 0.00104 -0.00072 -0.00097
F3 0.00133 0.00096 0.00171
F4 0.00013 0.00012 0.00095
F5 0.26305 -0.00387 0.05029
F6 0.00013 0.00023 -0.00017
F7 -0.00131 0.00032 -0.00027
F8 -0.00676 0.00614 -0.00252
F9 0.00081 0.00123 0.00018
F10 0.00030 -0.00073 -0.00076
F11 -0.00801 -0.00768 0.00237
F12 -0.00038 0.00093 -0.00089
F13 0.00262 0.00539 0.00487
F14 0.00063 0.00006 0.00033
F15 -0.00056 0.00015 0.00090
F16 -0.00026 -0.00044 -0.00098
F17 0.00005 -0.00022 -0.00013
F18 -0.00125 0.00129 -0.00046
F19 -0.00033 -0.00035 -0.00034
F20 -0.01577 0.00013 -0.00518
F21 0.00263 0.00530 -0.00387
F22 0.00169 -0.00170 0.00049
F23 -0.00860 -0.00719 -0.00387
F24 -0.00129 0.00093 -0.00003
F25 -0.00042 -0.00149 0.00062
F26 0.00201 -0.00527 0.00360
F27 0.00029 0.00015 -0.00001
F28 -0.00014 0.00044 0.00010
F29 0.00048 -0.00017 0.00195
F30 -0.00077 0.00076 -0.00094
F31 -0.00123 0.00088 -0.00099
F32 0.00117 -0.00032 0.00038
F33 -0.00005 -0.00010 0.00014
F34 -0.00054 0.00009 0.00007
F35 0.00097 0.00094 -0.00004
F36 -0.00031 -0.00040 0.00067
F37 0.00016 0.00006 0.00006
F38 0.00674 -0.01286 -0.00979
F39 0.00065 -0.00053 0.00027
F40 0.00056 0.00030 -0.00036
F41 -0.00072 -0.00049 0.00003
F42 -0.01785 0.01769 0.00961
V1 -0.00799 0.00245 -0.00162
V2 -0.01021 0.00227 -0.00260
V3 -0.00149 -0.00026 0.00130
V4 -0.00104 -0.00105 0.00060
V5 0.01101 0.00044 -0.00114
V6 0.01297 -0.00478 0.00018
Mn1 -0.17634 0.00115 -0.06128
Mn2 0.00077 0.00092 -0.00057
Pd1 -0.04914 0.00052 0.01788
Pd2 0.00039 0.00026 0.00009
Pd3 0.00004 -0.00038 -0.00001
Pd4 -0.00029 -0.00063 -0.00024

F5 moved by 0.00007 0.01500 0.00001; energy -87217.810862
F1 0.00017 -0.00016 0.00281
F2 0.00047 0.00384 -0.00512
F3 -0.00060 0.00450 0.00410
F4 -0.00020 0.00043 -0.00045
F5 0.00238 -0.03667 -0.00908
F6 0.00015 0.00038 -0.00015
F7 -0.00018 0.00124 -0.00071
F8 -0.00127 -0.00061 0.00030
F9 0.00089 0.00122 -0.00003
F10 0.00043 -0.00078 -0.00122
F11 0.00357 0.00169 -0.00090
F12 -0.00006 0.00127 -0.00103
F13 -0.00170 -0.00093 0.00109
F14 -0.00078 0.00195 0.00125
F15 0.00023 0.00043 0.00033
F16 -0.00003 -0.00007 0.00063
F17 0.00022 -0.00023 -0.00089
F18 -0.00023 0.00059 0.00004
F19 -0.00047 -0.00017 -0.00038
F20 0.00077 -0.00758 0.00069
F21 -0.00107 0.00467 -0.00571
F22 -0.00023 0.00067 -0.00044
F23 0.00165 0.00034 -0.00024
F24 -0.00030 0.00062 0.00020
F25 0.00079 0.00065 -0.00022
F26 0.00077 0.00142 -0.00169
F27 -0.00002 -0.00008 -0.00008
F28 -0.00026 0.00038 -0.00006
F29 0.00001 0.00023 -0.00023
F30 0.00000 0.00081 -0.00163
F31 0.00013 0.00014 -0.00066
F32 0.00014 0.00031 0.00186
F33 -0.00014 -0.00014 0.00011
F34 -0.00032 0.00046 -0.00003
F35 0.00059 0.00075 0.00016
F36 -0.00052 -0.00016 0.00087
F37 0.00054 0.00162 0.00070
F38 0.00738 0.00136 0.00742
F39 0.00100 -0.00015 0.00054
F40 0.00039 0.00067 0.00001
F41 -0.00043 -0.00027 0.00027
F42 -0.00976 0.00166 0.00090
V1 -0.00206 -0.00593 0.00760
V2 0.00107 -0.00363 -0.00814
V3 -0.00112 -0.00168 -0.00370
V4 -0.00056 -0.00100 0.00313
V5 -0.00099 -0.00201 0.00147
V6 0.00102 -0.00188 -0.00116
Mn1 -0.00059 0.02418 0.00654
Mn2 0.00055 -0.00081 -0.00012
Pd1 -0.00178 0.00949 0.00123
Pd2 0.00036 -0.00124 -0.00017
Pd3 0.00001 -0.00081 0.00000
Pd4 0.00000 -0.00098 -0.00003

F5 moved by -0.00007 -0.01500 -0.00001; energy -87217.810868
F1 0.00000 -0.00111 -0.00098
F2 -0.00013 -0.00353 0.00219
F3 0.00038 -0.00491 -0.00450
F4 0.00008 -0.00062 0.00317
F5 -0.00211 0.03620 0.00851
F6 0.00004 0.00001 -0.00008
F7 -0.00137 -0.00047 -0.00005
F8 0.00074 -0.00087 0.00004
F9 0.00057 0.00080 0.00025
F10 0.00005 -0.00051 -0.00045
F11 -0.00517 -0.00352 0.00116
F12 0.00072 -0.00046 -0.00043
F13 0.00232 0.00032 -0.00120
F14 0.00095 -0.00089 -0.00045
F15 0.00005 0.00000 0.00038
F16 -0.00024 -0.00035 -0.00134
F17 -0.00003 -0.00049 0.00120
F18 0.00004 0.00012 -0.00033
F19 -0.00024 -0.00042 -0.00027
F20 0.00000 0.00817 -0.00005
F21 0.00172 -0.00271 0.00451
F22 0.00173 -0.00241 0.00076
F23 -0.00193 -0.00036 -0.00025
F24 0.00039 -0.00095 -0.00046
F25 -0.00148 -0.00258 0.00133
F26 -0.00226 0.00032 0.00134
F27 0.00035 0.00010 0.00057
F28 0.00018 -0.00007 0.00032
F29 -0.00034 -0.00038 0.00305
F30 -0.00017 0.00047 -0.00019
F31 -0.00001 0.00003 -0.00207
F32 0.00010 -0.00010 -0.00160
F33 -0.00004 -0.00026 0.00012
F34 -0.00057 -0.00003 0.00000
F35 0.00094 0.00108 -0.00040
F36 -0.00014 -0.00064 0.00059
F37 -0.00114 -0.00098 -0.00059
F38 -0.00773 -0.00229 -0.00834
F39 0.00055 -0.00061 0.00022
F40 0.00016 0.00081 -0.00036
F41 -0.00103 -0.00176 -0.00050
F42 0.00919 -0.00050 0.00073
V1 0.00206 0.00594 -0.00750
V2 -0.00102 0.00356 0.00825
V3 -0.00073 -0.00062 0.00340
V4 -0.00089 0.00037 -0.00377
V5 0.00284 0.00429 -0.00118
V6 0.00038 0.00258 0.00178
Mn1 0.00089 -0.02498 -0.00546
Mn2 0.00070 0.00163 -0.00031
Pd1 0.00040 -0.00899 -0.00062
Pd2 0.00027 0.00078 -0.00016
Pd3 -0.00001 0.00082 0.00000
Pd4 0.00001 0.00098 0.00003

F5 moved by 0.00496 0.00700 0.01231; energy -87217.810236
F1 0.00009 0.00046 0.00376
F2 -0.00011 0.00161 -0.00444
F3 -0.00114 0.00225 -0.00039
F4 -0.00008 -0.00071 0.00219
F5 -0.11658 -0.02324 -0.08579
F6 0.00007 0.00025 -0.00014
F7 -0.00062 0.00045 -0.00059
F8 0.00242 -0.00312 0.00030
F9 0.00060 0.00080 0.00020
F10 0.00004 -0.00060 -0.00039
F11 0.00143 0.00105 -0.00162
F12 0.00059 0.00027 -0.00085
F13 -0.00233 -0.00039 0.00042
F14 -0.00103 0.00210 0.00116
F15 0.00036 0.00029 -0.00068
F16 0.00009 0.00023 0.00147
F17 0.00009 -0.00059 0.00076
F18 0.00032 0.00010 -0.00067
F19 -0.00041 -0.00024 -0.00018
F20 0.00963 -0.00289 -0.00268
F21 -0.00028 -0.00489 0.00249
F22 0.00045 -0.00089 -0.00003
F23 0.00494 0.00263 -0.00034
F24 0.00034 -0.00009 -0.00011
F25 -0.00041 -0.00099 0.00043
F26 -0.00157 0.00099 -0.00079
F27 0.00027 -0.00007 0.00076
F28 0.00016 -0.00014 0.00027
F29 -0.00044 -0.00019 0.00107
F30 0.00013 0.00055 -0.00124
F31 0.00067 -0.00021 -0.00132
F32 -0.00035 0.00076 0.00137
F33 -0.00017 -0.00023 0.00024
F34 -0.00043 0.00035 0.00017
F35 0.00060 0.00105 0.00041
F36 -0.00071 0.00008 0.00103
F37 0.00031 0.00180 0.00053
F38 0.00636 0.01258 0.01392
F39 0.00127 0.00015 0.00070
F40 0.00034 0.00097 0.00044
F41 -0.00059 -0.00085 -0.00007
F42 -0.00390 -0.00503 -0.00639
V1 0.00384 0.00257 0.00419
V2 0.00598 -0.00788 -0.00247
V3 -0.00115 -0.00386 -0.00632
V4 -0.00073 0.00115 -0.00238
V5 -0.00259 0.00185 0.00245
V6 -0.00411 0.00049 0.00053
Mn1 0.11182 0.01579 0.06741
Mn2 0.00121 -0.00046 -0.00155
Pd1 -0.01466 0.00510 0.01434
Pd2 -0.00021 -0.00091 -0.00139
Pd3 -0.00012 -0.00015 -0.00015
Pd4 0.00028 -0.00011 -0.00006

F5 moved by -0.00496 -0.00700 -0.01231; energy -87217.810216
F1 0.00008 -0.00170 -0.00192
F2 0.00044 -0.00147 0.00159
F3 0.00092 -0.00246 0.00015
F4 -0.00004 0.00051 0.00051
F5 0.12489 0.02239 0.08751
F6 0.00012 0.00015 -0.00009
F7 -0.00093 0.00032 -0.00017
F8 -0.00300 0.00167 0.00002
F9 0.00086 0.00122 0.00003
F10 0.00044 -0.00070 -0.00127
F11 -0.00293 -0.00286 0.00188
F12 0.00007 0.00054 -0.00062
F13 0.00300 -0.00017 -0.00047
F14 0.00119 -0.00105 -0.00035
F15 -0.00009 0.00014 0.00141
F16 -0.00036 -0.00066 -0.00218
F17 0.00011 -0.00012 -0.00046
F18 -0.00052 0.00061 0.00036
F19 -0.00030 -0.00036 -0.00046
F20 -0.00953 0.00354 0.00331
F21 0.00098 0.00685 -0.00358
F22 0.00108 -0.00087 0.00036
F23 -0.00521 -0.00267 -0.00021
F24 -0.00027 -0.00023 -0.00014
F25 -0.00029 -0.00095 0.00068
F26 0.00007 0.00068 0.00051
F27 0.00006 0.00009 -0.00027
F28 -0.00023 0.00046 -0.00002
F29 0.00011 0.00004 0.00177
F30 -0.00030 0.00073 -0.00057
F31 -0.00056 0.00041 -0.00140
F32 0.00060 -0.00058 -0.00108
F33 -0.00002 -0.00016 0.00000
F34 -0.00046 0.00007 -0.00020
F35 0.00093 0.00077 -0.00065
F36 0.00004 -0.00087 0.00043
F37 -0.00090 -0.00116 -0.00042
F38 -0.00693 -0.01415 -0.01537
F39 0.00028 -0.00091 0.00005
F40 0.00022 0.00051 -0.00078
F41 -0.00088 -0.00116 -0.00016
F42 0.00352 0.00642 0.00819
V1 -0.00388 -0.00247 -0.00422
V2 -0.00615 0.00791 0.00240
V3 -0.00069 0.00154 0.00600
V4 -0.00072 -0.00178 0.00176
V5 0.00446 0.00041 -0.00219
V6 0.00560 0.00014 0.00011
Mn1 -0.11932 -0.01612 -0.06858
Mn2 0.00006 0.00130 0.00110
Pd1 0.01371 -0.00451 -0.01357
Pd2 0.00083 0.00047 0.00104
Pd3 0.00012 0.00014 0.00016
Pd4 -0.00028 0.00010 0.00006

F6 moved by 0.01500 0.00000 -0.00003; energy -87217.809232
F1 -0.00039 -0.00112 0.00128
F2 -0.00009 -0.00022 -0.00214
F3 -0.00034 0.00033 -0.00100
F4 -0.00093 -0.00021 0.00244
F5 0.00042 -0.00016 -0.00004
F6 -0.25257 -0.00576 0.04111
F7 0.00466 0.00564 -0.00240
F8 -0.00012 -0.00061 0.00026
F9 -0.00589 -0.00505 -0.00198
F10 0.00019 -0.00091 -0.00079
F11 -0.00017 -0.00031 -0.00009
F12 0.00428 -0.00317 0.00077
F13 0.00039 -0.00004 -0.00015
F14 0.00006 0.00053 0.00016
F15 0.00057 0.00031 0.00032
F16 -0.00044 -0.00030 0.00007
F17 -0.00065 -0.00088 0.00052
F18 0.00069 0.00086 -0.00025
F19 -0.00026 -0.00041 -0.00033
F20 0.00033 0.00041 0.00031
F21 0.00024 0.00085 -0.00067
F22 0.00066 -0.00096 0.00017
F23 0.00058 0.00046 -0.00025
F24 0.00578 -0.00432 -0.00196
F25 -0.00058 -0.00140 0.00038
F26 -0.00065 0.00074 -0.00032
F27 -0.00039 -0.00046 0.00030
F28 -0.00062 0.00305 0.00368
F29 -0.00015 -0.00035 0.00067
F30 0.00036 0.00049 0.00000
F31 0.00070 0.00078 -0.00112
F32 0.00009 0.00034 -0.00043
F33 0.00509 -0.00024 -0.00860
F34 -0.00049 0.00016 -0.00006
F35 0.00026 0.00031 0.00018
F36 -0.00184 0.00078 0.00030
F37 -0.00041 0.00023 -0.00003
F38 -0.00016 -0.00031 -0.00044
F39 -0.00036 -0.00388 0.00301
F40 0.00046 0.00037 -0.00019
F41 0.00612 0.00607 0.00337
F42 -0.00017 0.00088 0.00085
V1 0.00055 0.00118 0.00192
V2 0.00037 -0.00086 0.00171
V3 0.00223 0.00091 -0.00168
V4 0.00456 0.00160 -0.00351
V5 -0.00480 -0.00003 -0.00095
V6 -0.00587 -0.00199 0.00043
Mn1 -0.00049 -0.00096 0.00025
Mn2 0.00054 0.00101 0.00013
Pd1 -0.00032 -0.00012 0.00030
Pd2 0.00027 0.00017 -0.00022
Pd3 0.06460 -0.00166 0.02516
Pd4 0.17409 0.00821 -0.06048

F6 moved by -0.01500 0.00000 0.00003; energy -87217.809177
F1 0.00057 -0.00010 0.00045
F2 0.00043 0.00039 -0.00063
F3 0.00010 -0.00056 0.00078
F4 0.00085 -0.00003 0.00015
F5 0.00047 -0.00027 0.00007
F6 0.26305 0.00702 -0.05157
F7 -0.00628 -0.00497 0.00167
F8 -0.00044 -0.00087 0.00009
F9 0.00807 0.00793 0.00273
F10 0.00031 -0.00037 -0.00088
F11 -0.00137 -0.00152 0.00032
F12 -0.00367 0.00402 -0.00223
F13 0.00019 -0.00062 0.00005
F14 0.00010 0.00052 0.00067
F15 -0.00031 0.00011 0.00038
F16 0.00018 -0.00012 -0.00080
F17 0.00092 0.00021 -0.00024
F18 -0.00095 -0.00018 -0.00008
F19 -0.00045 -0.00017 -0.00032
F20 0.00038 0.00018 0.00034
F21 0.00047 0.00109 -0.00044
F22 0.00085 -0.00077 0.00017
F23 -0.00097 -0.00052 -0.00025
F24 -0.00595 0.00435 0.00190
F25 -0.00011 -0.00052 0.00074
F26 -0.00088 0.00103 0.00000
F27 0.00077 0.00051 0.00019
F28 0.00072 -0.00314 -0.00371
F29 -0.00019 0.00021 0.00221
F30 -0.00056 0.00080 -0.00186
F31 -0.00062 -0.00063 -0.00160
F32 0.00015 -0.00015 0.00075
F33 -0.00798 -0.00020 0.00955
F34 -0.00040 0.00027 0.00003
F35 0.00130 0.00153 -0.00043
F36 0.00131 -0.00155 0.00104
F37 -0.00018 0.00040 0.00016
F38 0.00000 -0.00077 -0.00037
F39 0.00197 0.00330 -0.00236
F40 0.00010 0.00113 -0.00017
F41 -0.00813 -0.00898 -0.00424
F42 -0.00031 0.00039 0.00080
V1 -0.00055 -0.00127 -0.00207
V2 -0.00037 0.00093 -0.00183
V3 -0.00429 -0.00335 0.00155
V4 -0.00661 -0.00228 0.00313
V5 0.00685 0.00236 0.00133
V6 0.00789 0.00274 0.00023
Mn1 -0.00078 0.00015 0.00020
Mn2 0.00072 -0.00020 -0.00058
Pd1 -0.00029 0.00059 0.00003
Pd2 0.00036 -0.00064 -0.00013
Pd3 -0.05725 0.00145 -0.02221
Pd4 -0.18918 -0.00885 0.06727

F6 moved by 0.00007 0.01500 0.00001; energy -87217.810897
F1 -0.00003 0.00260 -0.00239
F2 0.00014 0.00061 0.00021
F3 -0.00016 0.00041 -0.00163
F4 -0.00008 0.00534 0.00616
F5 0.00041 -0.00003 -0.00002
F6 -0.00775 -0.03234 0.00107
F7 0.00080 0.00081 -0.00034
F8 -0.00062 -0.00021 -0.00002
F9 -0.00428 -0.00119 0.00088
F10 -0.00033 0.00026 -0.00021
F11 -0.00060 -0.00047 -0.00009
F12 -0.00279 0.00158 -0.00082
F13 0.00051 -0.00007 -0.00021
F14 0.00025 0.00038 0.00013
F15 0.00010 0.00030 -0.00006
F16 -0.00019 -0.00003 -0.00150
F17 -0.00018 -0.00040 0.00147
F18 -0.00015 0.00037 0.00032
F19 -0.00025 -0.00014 -0.00032
F20 0.00038 0.00038 0.00030
F21 0.00049 0.00115 -0.00045
F22 0.00089 -0.00101 0.00032
F23 0.00004 0.00049 -0.00002
F24 -0.00165 0.00031 0.00001
F25 -0.00056 -0.00119 0.00077
F26 -0.00095 0.00109 -0.00006
F27 0.00076 0.00084 0.00078
F28 0.00178 -0.00004 0.00168
F29 -0.00017 0.00001 0.00209
F30 -0.00013 0.00075 -0.00090
F31 0.00011 0.00024 -0.00125
F32 0.00003 0.00020 -0.00064
F33 -0.00009 -0.01316 0.00067
F34 -0.00055 0.00027 -0.00005
F35 0.00145 0.00189 -0.00067
F36 0.00085 0.00026 -0.00099
F37 -0.00044 0.00022 -0.00023
F38 -0.00022 -0.00031 -0.00049
F39 -0.00024 0.00034 -0.00110
F40 -0.00042 0.00173 -0.00064
F41 0.00564 -0.00014 -0.00145
F42 -0.00041 0.00114 0.00108
V1 0.00008 -0.00030 -0.00269
V2 0.00010 -0.00059 0.00269
V3 -0.00064 -0.00447 0.00608
V4 -0.00035 -0.00161 -0.00793
V5 0.00153 -0.00045 0.00085
V6 0.00075 -0.00087 -0.00060
Mn1 -0.00059 -0.00126 0.00022
Mn2 0.00061 -0.00033 -0.00024
Pd1 -0.00033 -0.00040 0.00018
Pd2 0.00034 -0.00077 -0.00012
Pd3 -0.00285 0.00624 -0.00145
Pd4 0.00997 0.03159 0.00160

F6 moved by -0.00007 -0.01500 -0.00001; energy -87217.810893
F1 0.00020 -0.00404 0.00429
F2 0.00019 -0.00048 -0.00306
F3 -0.00007 -0.00058 0.00134
F4 -0.00004 -0.00528 -0.00330
F5 0.00048 -0.00040 0.00004
F6 0.00750 0.03238 -0.00017
F7 -0.00231 -0.00004 -0.00041
F8 0.00006 -0.00127 0.00037
F9 0.00563 0.00308 -0.00068
F10 0.00081 -0.00155 -0.00145
F11 -0.00094 -0.00136 0.00034
F12 0.00337 -0.00078 -0.00064
F13 0.00008 -0.00056 0.00010
F14 -0.00009 0.00067 0.00068
F15 0.00018 0.00013 0.00078
F16 -0.00008 -0.00040 0.00080
F17 0.00037 -0.00031 -0.00115
F18 -0.00004 0.00034 -0.00062
F19 -0.00045 -0.00045 -0.00032
F20 0.00033 0.00021 0.00034
F21 0.00021 0.00079 -0.00067
F22 0.00062 -0.00073 0.00001
F23 -0.00036 -0.00050 -0.00048
F24 0.00178 -0.00064 -0.00027
F25 -0.00014 -0.00075 0.00034
F26 -0.00056 0.00066 -0.00026
F27 -0.00042 -0.00081 -0.00028
F28 -0.00183 0.00034 -0.00141
F29 -0.00017 -0.00016 0.00074
F30 -0.00004 0.00052 -0.00090
F31 0.00001 -0.00003 -0.00147
F32 0.00022 -0.00001 0.00092
F33 -0.00011 0.01277 -0.00031
F34 -0.00035 0.00015 0.00002
F35 0.00008 -0.00007 0.00043
F36 -0.00153 -0.00107 0.00249
F37 -0.00015 0.00041 0.00033
F38 0.00006 -0.00074 -0.00032
F39 0.00180 -0.00109 0.00187
F40 0.00099 -0.00026 0.00029
F41 -0.00721 -0.00178 0.00128
F42 -0.00007 0.00016 0.00059
V1 -0.00008 0.00031 0.00270
V2 -0.00010 0.00058 -0.00269
V3 -0.00123 0.00219 -0.00646
V4 -0.00107 0.00103 0.00716
V5 0.00032 0.00275 -0.00059
V6 0.00065 0.00145 0.00124
Mn1 -0.00066 0.00042 0.00022
Mn2 0.00065 0.00117 -0.00020
Pd1 -0.00030 0.00086 0.00015
Pd2 0.00028 0.00031 -0.00023
Pd3 0.00209 -0.00613 0.00094
Pd4 -0.00856 -0.03141 -0.00249

F6 moved by 0.00496 0.00700 0.01231; energy -87217.810548
F1 -0.00010 0.00030 -0.00117
F2 0.00010 0.00102 0.00068
F3 -0.00018 -0.00047 0.00023
F4 -0.00039 0.00321 0.00271
F5 0.00046 -0.00014 -0.00004
F6 -0.05162 -0.01624 -0.06599
F7 0.00039 0.00213 -0.00186
F8 -0.00019 -0.00068 0.00007
F9 -0.00500 0.00097 0.00332
F10 -0.00039 0.00024 -0.00026
F11 -0.00065 -0.00073 -0.00007
F12 0.00235 -0.00075 -0.00120
F13 0.00016 -0.00045 0.00002
F14 -0.00007 0.00056 0.00066
F15 0.00023 0.00021 0.00002
F16 -0.00024 -0.00035 -0.00036
F17 -0.00014 -0.00010 0.00122
F18 -0.00013 0.00033 -0.00018
F19 -0.00030 -0.00024 -0.00017
F20 0.00039 0.00032 0.00039
F21 0.00068 0.00138 -0.00042
F22 0.00086 -0.00083 0.00057
F23 -0.00009 0.00021 -0.00022
F24 -0.00070 -0.00099 -0.00169
F25 -0.00056 -0.00100 0.00095
F26 -0.00114 0.00129 0.00000
F27 0.00075 0.00088 0.00069
F28 0.00180 0.00315 0.00406
F29 -0.00017 0.00014 0.00245
F30 0.00000 0.00067 -0.00128
F31 0.00012 0.00021 -0.00154
F32 0.00015 -0.00002 0.00045
F33 -0.00567 -0.00581 -0.01502
F34 -0.00053 0.00023 0.00009
F35 0.00065 0.00065 -0.00010
F36 -0.00091 -0.00148 0.00124
F37 -0.00023 0.00019 0.00043
F38 0.00003 -0.00064 -0.00039
F39 0.00027 -0.00330 0.00198
F40 0.00031 0.00052 -0.00024
F41 0.00754 -0.00128 -0.00481
F42 -0.00025 0.00078 0.00083
V1 0.00020 -0.00174 -0.00399
V2 0.00017 0.00090 -0.00106
V3 0.00017 0.00142 0.00209
V4 0.00048 -0.00385 -0.00428
V5 -0.00074 0.00116 0.00131
V6 0.00047 -0.00034 0.00035
Mn1 -0.00084 -0.00073 0.00028
Mn2 0.00110 0.00005 -0.00122
Pd1 -0.00016 0.00000 0.00020
Pd2 -0.00010 -0.00052 -0.00110
Pd3 0.05613 0.00093 0.03491
Pd4 -0.00446 0.01865 0.04647

F6 moved by -0.00496 -0.00700 -0.01231; energy -87217.810550
F1 0.00028 -0.00157 0.00298
F2 0.00024 -0.00090 -0.00354
F3 -0.00007 0.00026 -0.00051
F4 0.00027 -0.00331 0.00002
F5 0.00043 -0.00029 0.00007
F6 0.04894 0.01738 0.06593
F7 -0.00201 -0.00144 0.00114
F8 -0.00037 -0.00080 0.00028
F9 0.00641 0.00122 -0.00291
F10 0.00087 -0.00153 -0.00140
F11 -0.00089 -0.00110 0.00031
F12 -0.00175 0.00162 -0.00028
F13 0.00043 -0.00019 -0.00013
F14 0.00024 0.00050 0.00015
F15 0.00003 0.00022 0.00070
F16 -0.00003 -0.00008 -0.00037
F17 0.00035 -0.00061 -0.00092
F18 -0.00008 0.00039 -0.00011
F19 -0.00041 -0.00035 -0.00048
F20 0.00032 0.00027 0.00026
F21 0.00001 0.00055 -0.00069
F22 0.00066 -0.00092 -0.00024
F23 -0.00025 -0.00023 -0.00027
F24 0.00066 0.00082 0.00152
F25 -0.00014 -0.00093 0.00016
F26 -0.00037 0.00045 -0.00033
F27 -0.00041 -0.00086 -0.00019
F28 -0.00169 -0.00290 -0.00378
F29 -0.00016 -0.00029 0.00038
F30 -0.00018 0.00060 -0.00053
F31 -0.00002 -0.00002 -0.00117
F32 0.00009 0.00022 -0.00018
F33 0.00497 0.00541 0.01538
F34 -0.00036 0.00020 -0.00011
F35 0.00090 0.00119 -0.00015
F36 0.00029 0.00062 0.00024
F37 -0.00035 0.00045 -0.00033
F38 -0.00019 -0.00042 -0.00042
F39 0.00134 0.00260 -0.00125
F40 0.00025 0.00097 -0.00011
F41 -0.00938 -0.00100 0.00453
F42 -0.00024 0.00052 0.00084
V1 -0.00020 0.00176 0.00402
V2 -0.00017 -0.00091 0.00107
V3 -0.00214 -0.00374 -0.00234
V4 -0.00205 0.00322 0.00363
V5 0.00272 0.00114 -0.00104
V6 0.00113 0.00096 0.00027
Mn1 -0.00042 -0.00010 0.00016
Mn2 0.00015 0.00078 0.00079
Pd1 -0.00046 0.00047 0.00013
Pd2 0.00072 0.00006 0.00077
Pd3 -0.05338 -0.00139 -0.03434
Pd4 0.00545 -0.01896 -0.04758

F7 moved by 0.01500 0.00000 -0.00003; energy -87217.809831
F1 0.00041 -0.00007 0.00097
F2 0.00027 0.00047 -0.00064
F3 0.00388 -0.00315 0.00424
F4 0.00275 -0.00157 0.00113
F5 0.00098 0.00038 -0.00035
F6 0.00555 0.00169 -0.00170
F7 -0.17465 -0.12290 0.01008
F8 -0.00951 0.00268 0.00008
F9 0.00096 -0.00028 -0.00036
F10 0.00139 -0.00133 -0.00055
F11 0.01762 0.01427 -0.00477
F12 0.03718 -0.00556 0.00087
F13 -0.00079 -0.00148 -0.00077
F14 0.00010 0.00022 0.00085
F15 0.00449 0.00940 -0.01631
F16 0.00023 0.00005 -0.00268
F17 0.00056 -0.00078 -0.00079
F18 -0.00050 0.00109 0.00054
F19 -0.00048 -0.00042 -0.00040
F20 0.00049 0.00151 -0.00047
F21 0.00083 0.00199 -0.00108
F22 0.00053 -0.00052 0.00015
F23 0.00083 0.00233 0.00044
F24 -0.00373 0.00550 0.00199
F25 0.00022 -0.00021 0.00073
F26 -0.00142 0.00211 -0.00066
F27 -0.00073 -0.00114 0.00017
F28 0.00324 -0.00367 -0.00400
F29 -0.00024 -0.00002 0.00193
F30 0.00653 0.01303 0.01528
F31 -0.00032 0.00089 -0.00135
F32 0.00031 -0.00013 0.00000
F33 -0.00132 -0.00119 0.00050
F34 -0.00033 0.00044 0.00041
F35 0.00172 0.00224 -0.00056
F36 0.00066 -0.00110 0.00103
F37 0.00044 0.00015 -0.00053
F38 0.00182 -0.00206 -0.00217
F39 0.00316 0.00567 -0.00254
F40 -0.00024 0.00193 -0.00039
F41 -0.00029 -0.00025 0.00083
F42 -0.00171 0.00408 0.00182
V1 -0.00022 -0.00268 -0.00122
V2 -0.00254 0.00340 -0.00224
V3 -0.00573 -0.00695 0.00300
V4 -0.00568 0.00563 0.00193
V5 0.11135 0.09277 -0.00904
V6 0.00451 -0.00730 -0.00098
Mn1 -0.00343 -0.00731 0.00533
Mn2 0.00026 -0.00031 -0.00115
Pd1 0.00087 -0.00198 0.00161
Pd2 0.00085 -0.00004 0.00042
Pd3 0.00401 -0.00557 0.00531
Pd4 -0.00514 0.00604 -0.00395

F7 moved by -0.01500 0.00000 0.00003; energy -87217.809890
F1 -0.00024 -0.00121 0.00083
F2 0.00007 -0.00032 -0.00219
F3 -0.00420 0.00303 -0.00462
F4 -0.00288 0.00139 0.00166
F5 -0.00007 -0.00080 0.00037
F6 -0.00541 -0.00137 0.00153
F7 0.16598 0.11517 -0.00984
F8 0.00882 -0.00438 0.00029
F9 0.00050 0.00230 0.00059
F10 -0.00091 0.00005 -0.00110
F11 -0.01874 -0.01593 0.00495
F12 -0.03509 0.00621 -0.00235
F13 0.00139 0.00085 0.00067
F14 0.00007 0.00082 -0.00003
F15 -0.00432 -0.00885 0.01672
F16 -0.00050 -0.00048 0.00196
F17 -0.00036 0.00007 0.00111
F18 0.00030 -0.00038 -0.00084
F19 -0.00023 -0.00017 -0.00024
F20 0.00021 -0.00090 0.00111
F21 -0.00013 -0.00005 -0.00003
F22 0.00099 -0.00123 0.00018
F23 -0.00116 -0.00234 -0.00093
F24 0.00378 -0.00572 -0.00224
F25 -0.00091 -0.00172 0.00038
F26 -0.00009 -0.00037 0.00034
F27 0.00107 0.00116 0.00032
F28 -0.00326 0.00394 0.00424
F29 -0.00009 -0.00012 0.00090
F30 -0.00678 -0.01154 -0.01674
F31 0.00043 -0.00068 -0.00138
F32 -0.00007 0.00032 0.00026
F33 0.00104 0.00083 -0.00029
F34 -0.00056 -0.00001 -0.00044
F35 -0.00018 -0.00041 0.00032
F36 -0.00131 0.00029 0.00043
F37 -0.00104 0.00048 0.00063
F38 -0.00197 0.00101 0.00135
F39 -0.00155 -0.00643 0.00332
F40 0.00080 -0.00046 0.00004
F41 -0.00119 -0.00178 -0.00107
F42 0.00121 -0.00277 -0.00015
V1 0.00021 0.00268 0.00121
V2 0.00251 -0.00339 0.00229
V3 0.00385 0.00465 -0.00326
V4 0.00416 -0.00623 -0.00264
V5 -0.10350 -0.08206 0.00839
V6 -0.00299 0.00785 0.00161
Mn1 0.00216 0.00640 -0.00486
Mn2 0.00099 0.00114 0.00068
Pd1 -0.00150 0.00244 -0.00129
Pd2 -0.00022 -0.00041 -0.00075
Pd3 -0.00429 0.00543 -0.00530
Pd4 0.00522 -0.00597 0.00388

F7 moved by 0.00007 0.01500 0.00001; energy -87217.809831
F1 0.00049 0.00029 0.00103
F2 0.00028 0.00068 -0.00007
F3 -0.00079 -0.00107 -0.00121
F4 0.00086 -0.00168 0.00366
F5 0.00050 0.00064 -0.00042
F6 0.00547 0.00061 -0.00032
F7 -0.12411 -0.17476 0.03455
F8 -0.00183 0.03215 -0.00475
F9 -0.00008 -0.00201 -0.00116
F10 0.00137 -0.00123 -0.00025
F11 0.01461 0.02065 -0.00505
F12 0.00359 -0.01583 0.00168
F13 -0.00089 -0.00147 -0.00138
F14 0.00061 -0.00061 0.00023
F15 0.01101 0.00366 -0.01718
F16 0.00031 0.00033 -0.00379
F17 0.00037 -0.00102 -0.00033
F18 -0.00060 0.00170 0.00119
F19 -0.00028 -0.00040 -0.00018
F20 0.00083 0.00186 -0.00082
F21 0.00100 0.00247 -0.00126
F22 0.00032 -0.00030 0.00023
F23 0.00188 0.00462 0.00096
F24 -0.00517 0.01228 0.00286
F25 0.00036 -0.00007 0.00086
F26 -0.00206 0.00300 -0.00101
F27 -0.00104 -0.00125 0.00076
F28 0.00442 -0.00715 -0.00449
F29 -0.00025 -0.00001 0.00195
F30 0.01420 0.00694 0.01655
F31 -0.00045 0.00159 -0.00148
F32 -0.00007 0.00002 -0.00173
F33 -0.00374 0.00054 -0.00244
F34 -0.00031 0.00045 0.00045
F35 0.00249 0.00326 -0.00099
F36 0.00015 -0.00032 0.00065
F37 -0.00029 -0.00068 -0.00072
F38 0.00163 -0.00188 -0.00256
F39 0.00684 0.00644 -0.00372
F40 -0.00088 0.00283 -0.00059
F41 -0.00010 0.00091 0.00104
F42 -0.00257 0.00592 0.00247
V1 0.00016 -0.00410 -0.00189
V2 -0.00063 0.00396 0.00369
V3 -0.00664 -0.01077 0.00454
V4 -0.00426 0.00845 -0.00221
V5 0.07561 0.10265 -0.00968
V6 0.00588 -0.01364 -0.00201
Mn1 -0.00358 -0.00875 0.00560
Mn2 -0.00042 -0.00026 -0.00101
Pd1 0.00230 -0.00559 0.00431
Pd2 0.00114 -0.00028 0.00019
Pd3 0.00289 0.02207 -0.01385
Pd4 -0.00053 0.00419 -0.00089

F7 moved by -0.00007 -0.01500 -0.00001; energy -87217.809841
F1 -0.00032 -0.00157 0.00077
F2 0.00006 -0.00053 -0.00277
F3 0.00059 0.00085 0.00103
F4 -0.00095 0.00147 -0.00100
F5 0.00040 -0.00108 0.00045
F6 -0.00520 -0.00021 0.00009
F7 0.11542 0.17137 -0.03667
F8 0.00121 -0.03229 0.00494
F9 0.00157 0.00406 0.00139
F10 -0.00087 -0.00008 -0.00141
F11 -0.01602 -0.02202 0.00521
F12 -0.00319 0.01647 -0.00313
F13 0.00146 0.00080 0.00127
F14 -0.00046 0.00167 0.00061
F15 -0.01063 -0.00343 0.01757
F16 -0.00058 -0.00076 0.00310
F17 -0.00015 0.00032 0.00060
F18 0.00040 -0.00099 -0.00151
F19 -0.00042 -0.00020 -0.00047
F20 -0.00012 -0.00126 0.00146
F21 -0.00030 -0.00052 0.00014
F22 0.00119 -0.00144 0.00009
F23 -0.00221 -0.00462 -0.00146
F24 0.00524 -0.01276 -0.00312
F25 -0.00105 -0.00185 0.00025
F26 0.00053 -0.00124 0.00067
F27 0.00137 0.00126 -0.00028
F28 -0.00445 0.00749 0.00469
F29 -0.00008 -0.00014 0.00088
F30 -0.01416 -0.00577 -0.01794
F31 0.00057 -0.00139 -0.00123
F32 0.00031 0.00016 0.00204
F33 0.00348 -0.00091 0.00268
F34 -0.00058 -0.00002 -0.00048
F35 -0.00096 -0.00146 0.00076
F36 -0.00083 -0.00045 0.00081
F37 -0.00030 0.00132 0.00083
F38 -0.00176 0.00079 0.00173
F39 -0.00526 -0.00711 0.00449
F40 0.00145 -0.00137 0.00025
F41 -0.00136 -0.00292 -0.00127
F42 0.00209 -0.00461 -0.00081
V1 -0.00015 0.00406 0.00192
V2 0.00059 -0.00388 -0.00384
V3 0.00478 0.00849 -0.00485
V4 0.00271 -0.00903 0.00171
V5 -0.06585 -0.09510 0.00916
V6 -0.00445 0.01423 0.00265
Mn1 0.00227 0.00789 -0.00509
Mn2 0.00168 0.00109 0.00055
Pd1 -0.00286 0.00603 -0.00389
Pd2 -0.00052 -0.00017 -0.00053
Pd3 -0.00382 -0.02440 0.01607
Pd4 0.00053 -0.00423 0.00090

F7 moved by 0.00496 0.00700 0.01231; energy -87217.810257
F1 0.00028 -0.00028 0.00094
F2 0.00026 0.00044 -0.00060
F3 0.00274 -0.00254 0.00275
F4 0.00059 -0.00077 0.00185
F5 0.00056 0.00011 -0.00033
F6 0.00270 0.00092 -0.00157
F7 -0.10625 -0.09187 -0.04797
F8 -0.00361 0.01165 -0.00531
F9 0.00055 -0.00027 -0.00034
F10 0.00068 -0.00031 0.00000
F11 0.00884 0.01035 -0.00040
F12 0.00993 -0.00679 -0.00408
F13 -0.00056 -0.00156 -0.00061
F14 0.00024 0.00047 0.00138
F15 -0.00851 -0.00973 -0.00244
F16 0.00009 -0.00002 -0.00121
F17 0.00014 -0.00053 0.00035
F18 -0.00038 0.00100 0.00024
F19 -0.00041 -0.00020 0.00017
F20 0.00060 0.00085 -0.00026
F21 0.00066 0.00161 -0.00075
F22 0.00050 -0.00042 0.00028
F23 0.00066 0.00199 0.00021
F24 -0.00194 0.00521 -0.00058
F25 0.00031 -0.00002 0.00083
F26 -0.00133 0.00183 -0.00047
F27 -0.00028 -0.00012 0.00075
F28 0.00024 -0.00215 0.00024
F29 -0.00016 0.00006 0.00248
F30 0.02407 0.02242 0.01601
F31 -0.00022 0.00073 -0.00154
F32 0.00031 -0.00019 0.00043
F33 0.00004 -0.00142 0.00047
F34 -0.00026 0.00053 0.00056
F35 0.00120 0.00155 -0.00021
F36 0.00010 -0.00073 0.00087
F37 0.00013 0.00035 0.00010
F38 0.00113 -0.00191 -0.00149
F39 0.00196 0.00139 -0.00250
F40 -0.00004 0.00141 -0.00022
F41 -0.00079 -0.00061 0.00003
F42 -0.00128 0.00306 0.00140
V1 -0.00035 -0.00272 -0.00221
V2 -0.00202 0.00335 -0.00262
V3 -0.00319 -0.00420 0.00097
V4 -0.00175 0.00226 -0.00120
V5 0.07585 0.07912 0.02136
V6 0.00358 -0.00609 -0.00017
Mn1 -0.00228 -0.00417 0.00390
Mn2 0.00019 -0.00123 -0.00274
Pd1 0.00091 -0.00149 0.00223
Pd2 0.00070 -0.00089 -0.00091
Pd3 -0.00296 -0.01275 0.02187
Pd4 -0.00220 0.00325 0.00006

F7 moved by -0.00496 -0.00700 -0.01231; energy -87217.810277
F1 -0.00011 -0.00100 0.00086
F2 0.00007 -0.00030 -0.00224
F3 -0.00303 0.00240 -0.00306
F4 -0.00069 0.00057 0.00084
F5 0.00033 -0.00054 0.00036
F6 -0.00253 -0.00053 0.00137
F7 0.10108 0.08916 0.04861
F8 0.00299 -0.01310 0.00555
F9 0.00091 0.00229 0.00056
F10 -0.00018 -0.00099 -0.00166
F11 -0.01037 -0.01215 0.00078
F12 -0.00941 0.00752 0.00253
F13 0.00116 0.00093 0.00051
F14 -0.00008 0.00059 -0.00059
F15 0.00874 0.01013 0.00324
F16 -0.00036 -0.00040 0.00050
F17 0.00007 -0.00018 -0.00006
F18 0.00018 -0.00031 -0.00054
F19 -0.00029 -0.00039 -0.00082
F20 0.00011 -0.00026 0.00091
F21 0.00003 0.00032 -0.00036
F22 0.00101 -0.00133 0.00005
F23 -0.00099 -0.00203 -0.00071
F24 0.00203 -0.00558 0.00037
F25 -0.00102 -0.00193 0.00028
F26 -0.00018 -0.00009 0.00015
F27 0.00061 0.00013 -0.00027
F28 -0.00031 0.00244 0.00002
F29 -0.00017 -0.00022 0.00035
F30 -0.02318 -0.02018 -0.01694
F31 0.00034 -0.00053 -0.00117
F32 -0.00008 0.00038 -0.00016
F33 -0.00025 0.00102 -0.00024
F34 -0.00064 -0.00010 -0.00059
F35 0.00034 0.00029 -0.00004
F36 -0.00077 -0.00007 0.00059
F37 -0.00073 0.00029 0.00001
F38 -0.00131 0.00087 0.00069
F39 -0.00042 -0.00218 0.00329
F40 0.00060 0.00007 -0.00013
F41 -0.00067 -0.00141 -0.00025
F42 0.00081 -0.00179 0.00025
V1 0.00036 0.00276 0.00221
V2 0.00205 -0.00340 0.00265
V3 0.00134 0.00189 -0.00125
V4 0.00024 -0.00286 0.00063
V5 -0.07107 -0.07427 -0.02295
V6 -0.00214 0.00675 0.00079
Mn1 0.00103 0.00336 -0.00347
Mn2 0.00106 0.00207 0.00233
Pd1 -0.00154 0.00195 -0.00190
Pd2 -0.00008 0.00043 0.00058
Pd3 0.00287 0.01280 -0.02242
Pd4 0.00224 -0.00328 -0.00005

F8 moved by 0.01500 0.00000 -0.00003; energy -87217.809923
F1 0.00022 -0.00109 0.00004
F2 0.00044 -0.00054 -0.00160
F3 0.00419 0.00284 0.00350
F4 0.00197 0.00105 0.00077
F5 0.00686 -0.00122 0.00129
F6 0.00026 -0.00014 0.00012
F7 -0.00999 -0.00097 0.00013
F8 -0.16276 0.12249 -0.00071
F9 0.00215 0.00222 0.00123
F10 0.00047 -0.00019 -0.00027
F11 0.03529 0.00195 -0.00515
F12 0.01833 -0.01513 0.00270
F13 0.00288 0.00353 0.00360
F14 -0.00077 0.00151 0.00064
F15 0.00221 -0.01055 -0.01426
F16 -0.00005 -0.00036 -0.00073
F17 0.00028 -0.00017 0.00088
F18 -0.00050 -0.00048 -0.00028
F19 -0.00046 -0.00049 -0.00067
F20 -0.00225 0.00184 -0.00059
F21 0.00069 0.00064 -0.00030
F22 0.00182 -0.00234 0.00055
F23 -0.00418 -0.00604 -0.00230
F24 0.00097 -0.00247 -0.00085
F25 -0.00101 -0.00236 0.00094
F26 0.00162 -0.00505 0.00284
F27 0.00083 0.00093 -0.00057
F28 -0.00079 0.00125 0.00085
F29 0.00019 -0.00036 0.00369
F30 0.00524 -0.00947 0.01435
F31 -0.00041 -0.00065 -0.00199
F32 0.00077 0.00053 0.00149
F33 0.00009 -0.00091 0.00048
F34 -0.00073 0.00033 0.00010
F35 0.00050 0.00045 -0.00010
F36 0.00082 -0.00236 0.00165
F37 0.00160 0.00159 -0.00031
F38 0.00064 0.00059 -0.00044
F39 0.00026 -0.00154 0.00086
F40 0.00110 -0.00032 -0.00032
F41 -0.00223 -0.00398 -0.00101
F42 0.00023 0.00022 -0.00018
V1 -0.00426 0.00649 -0.00287
V2 -0.00537 -0.00537 -0.00421
V3 -0.00215 0.00255 0.00110
V4 -0.00349 -0.00400 -0.00032
V5 0.10505 -0.08943 0.00318
V6 0.00502 0.00807 0.00164
Mn1 -0.00601 -0.00709 0.00441
Mn2 0.00159 0.00027 -0.00101
Pd1 0.00411 0.00568 -0.00676
Pd2 0.00003 0.00036 0.00050
Pd3 0.00081 0.00194 -0.00104
Pd4 -0.00215 0.00577 -0.00474

F8 moved by -0.01500 0.00000 0.00003; energy -87217.809962
F1 -0.00005 -0.00018 0.00176
F2 -0.00011 0.00068 -0.00122
F3 -0.00452 -0.00310 -0.00390
F4 -0.00210 -0.00127 0.00200
F5 -0.00599 0.00085 -0.00132
F6 -0.00007 0.00053 -0.00035
F7 0.00835 0.00195 -0.00090
F8 0.15617 -0.11588 0.00088
F9 -0.00069 -0.00020 -0.00100
F10 0.00001 -0.00109 -0.00139
F11 -0.03538 -0.00373 0.00526
F12 -0.01729 0.01578 -0.00411
F13 -0.00224 -0.00412 -0.00369
F14 0.00094 -0.00046 0.00016
F15 -0.00212 0.01089 0.01475
F16 -0.00022 -0.00007 0.00001
F17 -0.00008 -0.00053 -0.00056
F18 0.00029 0.00117 -0.00002
F19 -0.00025 -0.00010 0.00002
F20 0.00286 -0.00127 0.00125
F21 0.00000 0.00129 -0.00081
F22 -0.00031 0.00060 -0.00023
F23 0.00383 0.00593 0.00180
F24 -0.00089 0.00215 0.00059
F25 0.00032 0.00043 0.00017
F26 -0.00307 0.00679 -0.00318
F27 -0.00048 -0.00089 0.00106
F28 0.00072 -0.00094 -0.00060
F29 -0.00052 0.00021 -0.00086
F30 -0.00546 0.01058 -0.01584
F31 0.00052 0.00084 -0.00073
F32 -0.00052 -0.00035 -0.00123
F33 -0.00028 0.00051 -0.00025
F34 -0.00017 0.00010 -0.00014
F35 0.00103 0.00138 -0.00015
F36 -0.00148 0.00155 -0.00019
F37 -0.00220 -0.00096 0.00041
F38 -0.00080 -0.00164 -0.00038
F39 0.00129 0.00078 -0.00010
F40 -0.00054 0.00180 -0.00003
F41 0.00076 0.00194 0.00078
F42 -0.00074 0.00108 0.00186
V1 0.00424 -0.00647 0.00286
V2 0.00533 0.00534 0.00430
V3 0.00028 -0.00483 -0.00137
V4 0.00199 0.00337 -0.00038
V5 -0.09831 0.08377 -0.00264
V6 -0.00350 -0.00736 -0.00102
Mn1 0.00485 0.00617 -0.00391
Mn2 -0.00032 0.00055 0.00058
Pd1 -0.00499 -0.00509 0.00707
Pd2 0.00059 -0.00082 -0.00081
Pd3 -0.00082 -0.00194 0.00105
Pd4 0.00214 -0.00570 0.00471

F8 moved by 0.00007 0.01500 0.00001; energy -87217.809789
F1 -0.00004 0.00006 0.00240
F2 -0.00023 0.00108 -0.00117
F3 0.00035 -0.00162 0.00182
F4 -0.00082 -0.00113 0.00037
F5 -0.00632 -0.00006 -0.00024
F6 0.00022 0.00072 -0.00040
F7 0.00262 0.03193 -0.00493
F8 0.11433 -0.17883 0.02080
F9 -0.00078 -0.00033 -0.00145
F10 0.00044 -0.00163 -0.00160
F11 -0.00562 -0.01674 0.00327
F12 -0.01496 0.02293 -0.00459
F13 -0.00386 -0.00772 -0.00459
F14 0.00091 -0.00025 0.00068
F15 -0.01177 0.00822 0.01878
F16 -0.00022 -0.00004 0.00000
F17 0.00013 -0.00045 -0.00183
F18 0.00045 0.00200 -0.00006
F19 -0.00023 -0.00004 0.00011
F20 0.00640 0.00076 -0.00207
F21 0.00036 0.00198 -0.00125
F22 -0.00115 0.00173 -0.00063
F23 0.00521 0.01386 0.00233
F24 -0.00199 0.00459 0.00117
F25 0.00094 0.00139 -0.00010
F26 -0.00695 0.00795 -0.00477
F27 -0.00070 -0.00144 0.00040
F28 0.00109 -0.00118 -0.00127
F29 -0.00074 0.00048 -0.00204
F30 -0.01132 0.00522 -0.01672
F31 0.00069 0.00151 -0.00008
F32 -0.00032 -0.00059 -0.00037
F33 -0.00047 0.00079 -0.00056
F34 -0.00002 0.00015 0.00013
F35 0.00126 0.00163 -0.00003
F36 -0.00188 0.00224 -0.00047
F37 -0.00219 -0.00085 0.00087
F38 0.00061 -0.00371 -0.00160
F39 0.00196 0.00170 -0.00047
F40 -0.00077 0.00207 0.00009
F41 0.00174 0.00384 0.00142
F42 -0.00090 0.00272 0.00224
V1 0.00582 -0.01058 0.00452
V2 0.00405 0.00861 -0.00125
V3 0.00009 -0.00659 -0.00210
V4 0.00069 0.00406 0.00375
V5 -0.06885 0.10462 -0.00423
V6 -0.00528 -0.01459 -0.00215
Mn1 0.00001 0.00462 -0.00111
Mn2 -0.00088 0.00004 0.00016
Pd1 -0.00234 0.01864 -0.00935
Pd2 0.00105 -0.00095 -0.00079
Pd3 -0.00235 -0.00573 0.00369
Pd4 0.00252 -0.00705 0.00528

F8 moved by -0.00007 -0.01500 -0.00001; energy -87217.809782
F1 0.00021 -0.00134 -0.00059
F2 0.00057 -0.00093 -0.00166
F3 -0.00054 0.00146 -0.00200
F4 0.00073 0.00096 0.00228
F5 0.00727 -0.00039 0.00028
F6 -0.00004 -0.00033 0.00016
F7 -0.00432 -0.03246 0.00434
F8 -0.12266 0.18312 -0.01879
F9 0.00226 0.00239 0.00170
F10 0.00005 0.00034 -0.00007
F11 0.00382 0.01511 -0.00301
F12 0.01576 -0.02264 0.00323
F13 0.00448 0.00706 0.00453
F14 -0.00077 0.00133 0.00014
F15 0.01223 -0.00773 -0.01852
F16 -0.00006 -0.00039 -0.00070
F17 0.00008 -0.00024 0.00211
F18 -0.00065 -0.00130 -0.00025
F19 -0.00048 -0.00055 -0.00077
F20 -0.00575 -0.00019 0.00271
F21 0.00032 -0.00006 0.00014
F22 0.00265 -0.00345 0.00094
F23 -0.00555 -0.01367 -0.00284
F24 0.00207 -0.00493 -0.00142
F25 -0.00162 -0.00331 0.00121
F26 0.00545 -0.00627 0.00441
F27 0.00105 0.00148 0.00006
F28 -0.00119 0.00154 0.00153
F29 0.00040 -0.00063 0.00485
F30 0.01131 -0.00380 0.01523
F31 -0.00057 -0.00132 -0.00263
F32 0.00057 0.00078 0.00069
F33 0.00029 -0.00119 0.00080
F34 -0.00087 0.00029 -0.00017
F35 0.00027 0.00018 -0.00021
F36 0.00123 -0.00306 0.00195
F37 0.00162 0.00151 -0.00076
F38 -0.00075 0.00263 0.00078
F39 -0.00042 -0.00248 0.00124
F40 0.00134 -0.00061 -0.00044
F41 -0.00321 -0.00588 -0.00165
F42 0.00042 -0.00144 -0.00057
V1 -0.00581 0.01057 -0.00449
V2 -0.00415 -0.00867 0.00107
V3 -0.00195 0.00436 0.00179
V4 -0.00220 -0.00479 -0.00427
V5 0.07911 -0.10870 0.00472
V6 0.00672 0.01528 0.00277
Mn1 -0.00126 -0.00538 0.00153
Mn2 0.00214 0.00077 -0.00059
Pd1 0.00097 -0.01636 0.00781
Pd2 -0.00042 0.00049 0.00048
Pd3 0.00241 0.00575 -0.00377
Pd4 -0.00256 0.00709 -0.00536

F8 moved by 0.00496 0.00700 0.01231; energy -87217.810681
F1 0.00007 -0.00050 0.00125
F2 0.00017 0.00007 -0.00148
F3 0.00290 0.00128 0.00220
F4 -0.00008 -0.00042 0.00156
F5 0.00158 -0.00038 -0.00048
F6 0.00028 0.00018 -0.00022
F7 -0.00224 0.01092 -0.00546
F8 0.00205 -0.03023 -0.05758
F9 0.00065 0.00049 0.00012
F10 0.00019 -0.00045 -0.00042
F11 0.00949 -0.00564 -0.00530
F12 0.00150 0.00311 0.00145
F13 0.00162 -0.00004 0.00219
F14 -0.00019 0.00128 0.00105
F15 -0.01788 0.01564 0.00907
F16 -0.00013 -0.00011 0.00040
F17 0.00001 -0.00052 0.00058
F18 -0.00005 0.00053 -0.00039
F19 -0.00029 -0.00012 0.00000
F20 -0.00092 -0.00019 0.00014
F21 0.00044 0.00092 -0.00056
F22 0.00094 -0.00112 0.00034
F23 -0.00066 0.00195 -0.00237
F24 -0.00022 0.00048 -0.00008
F25 -0.00039 -0.00109 0.00070
F26 -0.00051 -0.00087 -0.00116
F27 -0.00037 -0.00023 0.00129
F28 0.00022 -0.00044 -0.00003
F29 -0.00013 -0.00007 0.00201
F30 0.01041 -0.01467 0.00413
F31 0.00008 0.00036 -0.00143
F32 0.00043 0.00021 0.00106
F33 -0.00022 -0.00035 0.00007
F34 -0.00019 0.00037 0.00056
F35 0.00090 0.00120 0.00003
F36 -0.00038 -0.00037 0.00085
F37 0.00000 0.00106 0.00071
F38 0.00032 -0.00101 -0.00074
F39 0.00098 -0.00013 0.00036
F40 -0.00007 0.00124 0.00003
F41 -0.00059 -0.00073 -0.00020
F42 0.00011 0.00078 0.00031
V1 -0.00068 0.00075 -0.00078
V2 -0.00207 -0.00093 -0.00301
V3 -0.00075 -0.00240 -0.00164
V4 0.00000 0.00137 -0.00147
V5 -0.01080 0.03238 0.02906
V6 0.00027 -0.00176 0.00080
Mn1 -0.00174 -0.00078 0.00280
Mn2 0.00030 -0.00060 -0.00182
Pd1 0.00582 -0.00916 0.02138
Pd2 0.00036 -0.00118 -0.00184
Pd3 -0.00054 -0.00046 0.00113
Pd4 0.00001 0.00031 0.00083

F8 moved by -0.00496 -0.00700 -0.01231; energy -87217.810692
F1 0.00010 -0.00077 0.00056
F2 0.00016 0.00008 -0.00135
F3 -0.00327 -0.00154 -0.00254
F4 -0.00004 0.00021 0.00114
F5 -0.00070 -0.00005 0.00051
F6 -0.00009 0.00022 -0.00002
F7 0.00072 -0.01019 0.00480
F8 -0.00215 0.02778 0.05782
F9 0.00080 0.00151 0.00009
F10 0.00029 -0.00085 -0.00125
F11 -0.01110 0.00373 0.00547
F12 -0.00105 -0.00206 -0.00297
F13 -0.00105 -0.00060 -0.00234
F14 0.00035 -0.00023 -0.00023
F15 0.01874 -0.01564 -0.00871
F16 -0.00014 -0.00032 -0.00112
F17 0.00019 -0.00019 -0.00028
F18 -0.00014 0.00018 0.00009
F19 -0.00041 -0.00047 -0.00065
F20 0.00162 0.00078 0.00051
F21 0.00025 0.00101 -0.00055
F22 0.00057 -0.00062 -0.00002
F23 0.00034 -0.00191 0.00185
F24 0.00029 -0.00078 -0.00018
F25 -0.00030 -0.00084 0.00041
F26 -0.00101 0.00266 0.00084
F27 0.00068 0.00023 -0.00077
F28 -0.00029 0.00074 0.00028
F29 -0.00020 -0.00008 0.00081
F30 -0.01040 0.01561 -0.00581
F31 0.00004 -0.00015 -0.00129
F32 -0.00020 -0.00003 -0.00079
F33 0.00003 -0.00004 0.00016
F34 -0.00070 0.00006 -0.00059
F35 0.00064 0.00063 -0.00027
F36 -0.00030 -0.00041 0.00060
F37 -0.00060 -0.00043 -0.00061
F38 -0.00048 -0.00004 -0.00007
F39 0.00057 -0.00063 0.00040
F40 0.00061 0.00026 -0.00038
F41 -0.00086 -0.00126 -0.00002
F42 -0.00059 0.00052 0.00136
V1 0.00069 -0.00077 0.00079
V2 0.00210 0.00095 0.00302
V3 -0.00109 0.00005 0.00136
V4 -0.00143 -0.00194 0.00085
V5 0.01179 -0.02874 -0.02844
V6 0.00116 0.00230 -0.00016
Mn1 0.00050 -0.00002 -0.00237
Mn2 0.00094 0.00143 0.00138
Pd1 -0.00641 0.00988 -0.02096
Pd2 0.00027 0.00072 0.00149
Pd3 0.00054 0.00044 -0.00111
Pd4 0.00001 -0.00038 -0.00076

F9 moved by 0.01500 0.00000 -0.00003; energy -87217.810322
F1 -0.00019 -0.00009 0.00051
F2 0.00025 0.00006 -0.00041
F3 -0.00003 -0.00003 -0.00069
F4 0.00378 0.01079 -0.01178
F5 0.00037 -0.00006 -0.00020
F6 -0.00682 -0.00472 -0.00146
F7 -0.00055 -0.00045 -0.00022
F8 0.00115 -0.00227 0.00038
F9 -0.10998 -0.07676 -0.01415
F10 -0.00416 0.00264 0.00046
F11 -0.00185 -0.00215 0.00021
F12 0.00326 -0.00461 0.00265
F13 0.00066 0.00009 -0.00014
F14 -0.00031 0.00143 0.00094
F15 0.00058 -0.00025 0.00134
F16 -0.00048 0.00023 -0.00118
F17 0.00401 0.00660 0.01331
F18 0.00027 0.00085 0.00193
F19 -0.00046 0.00050 0.00015
F20 0.00033 0.00014 0.00068
F21 0.00058 0.00084 -0.00021
F22 0.00179 -0.00191 0.00078
F23 0.00052 0.00088 -0.00003
F24 -0.00035 0.00127 0.00083
F25 -0.00119 -0.00174 0.00123
F26 -0.00068 0.00033 0.00002
F27 0.01036 0.01572 0.00420
F28 0.01948 -0.00299 -0.00323
F29 0.00144 -0.00125 -0.00014
F30 0.00195 -0.00112 0.00045
F31 0.00041 0.00097 -0.00120
F32 0.00014 0.00048 -0.00058
F33 0.00688 0.00603 0.00380
F34 -0.00045 0.00052 0.00000
F35 0.00166 0.00278 -0.00069
F36 -0.00407 0.00377 -0.00206
F37 0.00029 0.00142 0.00089
F38 -0.00022 -0.00037 -0.00034
F39 0.00122 0.00025 -0.00023
F40 -0.00123 0.00324 -0.00082
F41 -0.00739 0.00226 0.00293
F42 -0.00070 0.00161 0.00130
V1 -0.00102 0.00224 -0.00083
V2 -0.00044 -0.00171 0.00111
V3 0.00218 -0.00747 0.00191
V4 0.04498 0.02350 -0.00110
V5 -0.00279 0.00777 -0.00217
V6 -0.00188 -0.00474 -0.00238
Mn1 -0.00010 -0.00055 -0.00059
Mn2 0.00210 -0.00298 -0.00227
Pd1 -0.00057 0.00024 -0.00016
Pd2 -0.00122 -0.00420 -0.00401
Pd3 -0.00465 0.00465 0.00416
Pd4 0.04314 0.01829 0.00711

F9 moved by -0.01500 0.00000 0.00003; energy -87217.810313
F1 0.00035 -0.00118 0.00131
F2 0.00009 0.00009 -0.00240
F3 -0.00021 -0.00015 0.00041
F4 -0.00399 -0.01086 0.01421
F5 0.00052 -0.00037 0.00023
F6 0.00715 0.00513 0.00124
F7 -0.00100 0.00120 -0.00053
F8 -0.00169 0.00078 -0.00003
F9 0.10896 0.07537 0.01406
F10 0.00457 -0.00394 -0.00212
F11 0.00031 0.00031 0.00003
F12 -0.00252 0.00530 -0.00404
F13 -0.00006 -0.00072 0.00003
F14 0.00046 -0.00036 -0.00012
F15 -0.00031 0.00067 -0.00062
F16 0.00020 -0.00065 0.00045
F17 -0.00377 -0.00711 -0.01268
F18 -0.00047 -0.00015 -0.00220
F19 -0.00025 -0.00108 -0.00080
F20 0.00037 0.00045 -0.00003
F21 0.00012 0.00109 -0.00090
F22 -0.00027 0.00015 -0.00045
F23 -0.00085 -0.00089 -0.00047
F24 0.00040 -0.00153 -0.00106
F25 0.00049 -0.00020 -0.00011
F26 -0.00082 0.00140 -0.00035
F27 -0.00982 -0.01539 -0.00363
F28 -0.01882 0.00328 0.00342
F29 -0.00180 0.00113 0.00301
F30 -0.00216 0.00243 -0.00233
F31 -0.00030 -0.00077 -0.00151
F32 0.00010 -0.00029 0.00085
F33 -0.00738 -0.00674 -0.00384
F34 -0.00044 -0.00008 -0.00002
F35 -0.00012 -0.00092 0.00044
F36 0.00332 -0.00438 0.00345
F37 -0.00088 -0.00077 -0.00077
F38 0.00006 -0.00069 -0.00047
F39 0.00033 -0.00101 0.00099
F40 0.00176 -0.00172 0.00047
F41 0.00605 -0.00451 -0.00345
F42 0.00021 -0.00032 0.00036
V1 0.00099 -0.00221 0.00081
V2 0.00043 0.00169 -0.00109
V3 -0.00395 0.00503 -0.00217
V4 -0.04398 -0.02090 0.00100
V5 0.00459 -0.00538 0.00249
V6 0.00339 0.00533 0.00298
Mn1 -0.00115 -0.00028 0.00102
Mn2 -0.00083 0.00377 0.00183
Pd1 -0.00005 0.00022 0.00050
Pd2 0.00183 0.00368 0.00362
Pd3 0.00462 -0.00458 -0.00410
Pd4 -0.04375 -0.01836 -0.00685

F9 moved by 0.00007 0.01500 0.00001; energy -87217.810020
F1 -0.00041 0.00061 0.00075
F2 0.00002 0.00026 0.00150
F3 -0.00006 -0.00001 -0.00121
F4 0.01226 0.01234 -0.01624
F5 0.00024 0.00000 -0.00028
F6 -0.00627 -0.00190 0.00355
F7 -0.00206 -0.00266 0.00031
F8 0.00095 -0.00213 -0.00015
F9 -0.07688 -0.14963 -0.06999
F10 -0.00269 0.01034 0.00303
F11 -0.00207 -0.00221 -0.00027
F12 0.00461 -0.00858 0.00288
F13 0.00080 0.00014 -0.00042
F14 -0.00065 0.00216 0.00121
F15 0.00033 -0.00041 0.00038
F16 -0.00072 0.00079 -0.00218
F17 0.00952 0.00621 0.01638
F18 0.00059 0.00149 0.00344
F19 -0.00001 0.00105 0.00054
F20 0.00033 0.00021 0.00053
F21 -0.00017 -0.00005 0.00027
F22 0.00133 -0.00134 0.00124
F23 0.00124 0.00201 0.00039
F24 -0.00104 0.00265 0.00178
F25 -0.00146 -0.00178 0.00186
F26 -0.00047 -0.00021 0.00069
F27 0.01740 0.01525 0.00362
F28 0.00760 -0.01412 -0.00429
F29 -0.00119 -0.00016 0.00440
F30 -0.00158 0.00025 -0.00555
F31 0.00061 0.00158 -0.00101
F32 0.00004 0.00076 -0.00140
F33 0.00732 0.00064 -0.00348
F34 -0.00096 0.00096 -0.00005
F35 0.00298 0.00549 -0.00141
F36 -0.00701 0.01576 -0.00381
F37 0.00046 0.00191 0.00098
F38 -0.00026 -0.00041 -0.00059
F39 0.00154 0.00155 -0.00053
F40 -0.00270 0.00564 -0.00143
F41 0.00252 -0.00337 0.00291
F42 -0.00125 0.00250 0.00173
V1 0.00106 0.00236 -0.00820
V2 -0.00030 -0.00270 0.00261
V3 0.00536 -0.01699 0.00343
V4 0.00807 0.03750 0.00237
V5 -0.00046 0.01107 0.00570
V6 -0.00307 -0.00969 -0.00397
Mn1 0.00044 -0.00093 -0.00054
Mn2 0.00299 -0.00743 -0.00457
Pd1 -0.00096 0.00014 -0.00030
Pd2 -0.00112 -0.00639 -0.00422
Pd3 -0.00175 0.00462 0.00229
Pd4 0.02700 0.08489 0.06531

F9 moved by -0.00007 -0.01500 -0.00001; energy -87217.809985
F1 0.00058 -0.00188 0.00108
F2 0.00032 -0.00012 -0.00435
F3 -0.00018 -0.00016 0.00092
F4 -0.01212 -0.01241 0.01843
F5 0.00066 -0.00043 0.00030
F6 0.00679 0.00236 -0.00375
F7 0.00052 0.00342 -0.00106
F8 -0.00148 0.00062 0.00050
F9 0.07662 0.15252 0.07503
F10 0.00316 -0.01136 -0.00463
F11 0.00053 0.00036 0.00052
F12 -0.00380 0.00921 -0.00416
F13 -0.00019 -0.00077 0.00031
F14 0.00080 -0.00109 -0.00039
F15 -0.00005 0.00083 0.00035
F16 0.00044 -0.00120 0.00147
F17 -0.00910 -0.00691 -0.01567
F18 -0.00082 -0.00082 -0.00375
F19 -0.00068 -0.00163 -0.00118
F20 0.00037 0.00038 0.00011
F21 0.00087 0.00198 -0.00139
F22 0.00020 -0.00042 -0.00092
F23 -0.00160 -0.00207 -0.00090
F24 0.00106 -0.00291 -0.00200
F25 0.00075 -0.00018 -0.00074
F26 -0.00102 0.00193 -0.00103
F27 -0.01671 -0.01501 -0.00310
F28 -0.00780 0.01419 0.00452
F29 0.00086 -0.00001 -0.00161
F30 0.00142 0.00101 0.00376
F31 -0.00050 -0.00138 -0.00168
F32 0.00020 -0.00057 0.00168
F33 -0.00781 -0.00099 0.00378
F34 0.00006 -0.00053 0.00001
F35 -0.00143 -0.00362 0.00116
F36 0.00624 -0.01665 0.00514
F37 -0.00105 -0.00126 -0.00087
F38 0.00009 -0.00064 -0.00022
F39 0.00001 -0.00228 0.00129
F40 0.00324 -0.00413 0.00108
F41 -0.00420 0.00117 -0.00371
F42 0.00078 -0.00123 -0.00008
V1 -0.00111 -0.00226 0.00828
V2 0.00030 0.00266 -0.00260
V3 -0.00714 0.01451 -0.00375
V4 -0.00648 -0.03484 -0.00239
V5 0.00218 -0.00861 -0.00547
V6 0.00471 0.01046 0.00457
Mn1 -0.00168 0.00012 0.00099
Mn2 -0.00169 0.00820 0.00408
Pd1 0.00034 0.00033 0.00066
Pd2 0.00172 0.00586 0.00384
Pd3 0.00177 -0.00465 -0.00233
Pd4 -0.02894 -0.08912 -0.07013

F9 moved by 0.00496 0.00700 0.01231; energy -87217.809486
F1 -0.00031 0.00045 0.00032
F2 -0.00008 0.00047 0.00206
F3 -0.00001 -0.00015 -0.00028
F4 -0.00317 -0.00222 -0.01046
F5 0.00027 -0.00018 -0.00002
F6 -0.00686 -0.00170 0.00464
F7 -0.00167 -0.00233 0.00029
F8 0.00168 -0.00319 0.00048
F9 -0.08240 -0.15000 -0.14867
F10 -0.00322 0.00863 0.00129
F11 -0.00234 -0.00295 0.00019
F12 0.00684 -0.01045 0.00623
F13 0.00056 -0.00027 0.00000
F14 -0.00067 0.00222 0.00136
F15 0.00069 -0.00064 0.00148
F16 -0.00069 0.00061 -0.00225
F17 0.01600 0.01574 0.02028
F18 0.00056 0.00147 0.00397
F19 -0.00020 0.00119 0.00050
F20 0.00053 0.00000 0.00107
F21 -0.00023 -0.00011 0.00055
F22 0.00109 -0.00093 0.00132
F23 0.00153 0.00220 0.00049
F24 -0.00136 0.00334 0.00217
F25 -0.00132 -0.00131 0.00181
F26 -0.00110 0.00023 0.00137
F27 0.01659 0.01648 0.00387
F28 0.01415 -0.01176 -0.00743
F29 -0.00138 0.00016 0.00463
F30 0.00063 -0.00098 -0.00336
F31 0.00055 0.00164 -0.00116
F32 0.00004 0.00062 -0.00102
F33 0.00860 0.00116 -0.00548
F34 -0.00080 0.00097 -0.00012
F35 0.00274 0.00480 -0.00132
F36 -0.00681 0.01109 -0.00620
F37 0.00046 0.00197 0.00124
F38 -0.00024 -0.00061 -0.00036
F39 0.00204 0.00165 -0.00095
F40 -0.00234 0.00511 -0.00148
F41 0.00110 0.00138 -0.00464
F42 -0.00134 0.00262 0.00193
V1 0.00233 0.00038 -0.00981
V2 -0.00009 -0.00189 0.00094
V3 0.00356 -0.01379 0.00415
V4 0.00354 0.01682 0.02332
V5 -0.00348 0.01356 0.00179
V6 -0.00367 -0.01043 -0.00442
Mn1 0.00029 -0.00011 -0.00190
Mn2 0.00296 -0.00736 -0.00396
Pd1 -0.00102 0.00092 -0.00187
Pd2 -0.00130 -0.00662 -0.00425
Pd3 -0.00307 0.00480 0.00444
Pd4 0.04186 0.10730 0.12322

F9 moved by -0.00496 -0.00700 -0.01231; energy -87217.809401
F1 0.00047 -0.00172 0.00154
F2 0.00042 -0.00033 -0.00495
F3 -0.00022 0.00002 0.00002
F4 0.00280 0.00171 0.01315
F5 0.00063 -0.00026 0.00005
F6 0.00770 0.00222 -0.00492
F7 0.00017 0.00314 -0.00106
F8 -0.00221 0.00168 -0.00012
F9 0.08470 0.15986 0.15897
F10 0.00369 -0.00989 -0.00298
F11 0.00081 0.00110 0.00007
F12 -0.00602 0.01107 -0.00753
F13 0.00005 -0.00037 -0.00010
F14 0.00083 -0.00117 -0.00056
F15 -0.00040 0.00106 -0.00074
F16 0.00041 -0.00103 0.00155
F17 -0.01512 -0.01566 -0.01904
F18 -0.00083 -0.00085 -0.00432
F19 -0.00051 -0.00178 -0.00116
F20 0.00016 0.00058 -0.00043
F21 0.00094 0.00204 -0.00168
F22 0.00045 -0.00083 -0.00101
F23 -0.00195 -0.00231 -0.00102
F24 0.00137 -0.00360 -0.00239
F25 0.00062 -0.00063 -0.00071
F26 -0.00040 0.00150 -0.00171
F27 -0.01607 -0.01634 -0.00326
F28 -0.01428 0.01193 0.00758
F29 0.00106 -0.00032 -0.00188
F30 -0.00077 0.00225 0.00164
F31 -0.00044 -0.00145 -0.00151
F32 0.00020 -0.00048 0.00131
F33 -0.00939 -0.00152 0.00598
F34 -0.00010 -0.00055 0.00008
F35 -0.00120 -0.00295 0.00107
F36 0.00597 -0.01149 0.00758
F37 -0.00106 -0.00132 -0.00115
F38 0.00009 -0.00044 -0.00044
F39 -0.00053 -0.00243 0.00173
F40 0.00287 -0.00360 0.00114
F41 -0.00285 -0.00415 0.00398
F42 0.00089 -0.00140 -0.00030
V1 -0.00239 -0.00030 0.01000
V2 0.00007 0.00187 -0.00096
V3 -0.00522 0.01128 -0.00454
V4 -0.00264 -0.01478 -0.02380
V5 0.00514 -0.01118 -0.00163
V6 0.00550 0.01140 0.00504
Mn1 -0.00155 -0.00065 0.00236
Mn2 -0.00170 0.00819 0.00356
Pd1 0.00040 -0.00041 0.00224
Pd2 0.00192 0.00613 0.00391
Pd3 0.00312 -0.00486 -0.00451
Pd4 -0.04562 -0.11797 -0.13411

F10 moved by 0.01500 0.00000 -0.00003; energy -87217.810319
F1 -0.00010 -0.00104 0.00149
F2 0.00062 0.00060 -0.00259
F3 -0.00005 -0.00040 -0.00212
F4 0.00295 -0.00709 -0.01086
F5 0.00039 -0.00002 -0.00031
F6 0.00003 -0.00038 -0.00053
F7 0.00038 0.00150 -0.00095
F8 -0.00005 -0.00054 -0.00009
F9 -0.00368 -0.00189 -0.00069
F10 -0.10983 0.07655 0.01667
F11 -0.00078 -0.00046 0.00006
F12 -0.00038 0.00112 -0.00111
F13 -0.00010 -0.00112 -0.00032
F14 -0.00088 -0.00137 -0.00066
F15 0.00021 0.00032 -0.00025
F16 -0.00033 -0.00073 -0.00006
F17 0.00443 -0.01193 0.01338
F18 -0.00010 0.00023 0.00044
F19 -0.00720 0.00690 0.00577
F20 0.00045 0.00016 0.00055
F21 0.00194 0.00266 -0.00091
F22 0.00130 -0.00018 -0.00001
F23 -0.00040 -0.00034 -0.00026
F24 0.00059 -0.00123 -0.00086
F25 0.00395 0.00543 -0.00520
F26 -0.00184 0.00225 -0.00028
F27 0.01805 0.00253 0.00311
F28 0.00919 -0.01565 -0.00274
F29 0.00142 0.00139 0.00035
F30 0.00147 0.00193 0.00127
F31 0.00020 -0.00037 -0.00048
F32 0.00032 -0.00069 -0.00025
F33 -0.00002 -0.00037 0.00018
F34 0.01648 -0.00913 -0.00587
F35 -0.00382 -0.00446 0.00249
F36 0.00047 -0.00209 0.00116
F37 -0.00063 -0.00101 -0.00091
F38 0.00043 -0.00126 -0.00077
F39 -0.00070 -0.00273 0.00102
F40 0.00076 0.00007 0.00043
F41 -0.00119 -0.00203 -0.00071
F42 -0.00005 0.00041 0.00094
V1 -0.00502 -0.00790 0.00315
V2 -0.00148 0.00430 0.00309
V3 0.00226 0.00500 -0.00196
V4 0.04354 -0.02061 -0.00372
V5 -0.00022 -0.00136 -0.00042
V6 0.00060 0.00223 -0.00103
Mn1 -0.00096 -0.00057 0.00054
Mn2 0.03467 -0.01824 -0.01134
Pd1 0.00003 0.00017 0.00074
Pd2 -0.00689 -0.00493 -0.00350
Pd3 -0.00152 0.00371 0.00332
Pd4 0.00109 0.00266 0.00163

F10 moved by -0.01500 0.00000 0.00003; energy -87217.810323
F1 0.00026 -0.00025 0.00033
F2 -0.00028 -0.00045 -0.00025
F3 -0.00019 0.00020 0.00182
F4 -0.00310 0.00675 0.01331
F5 0.00050 -0.00040 0.00034
F6 0.00016 0.00076 0.00030
F7 -0.00191 -0.00073 0.00019
F8 -0.00050 -0.00094 0.00044
F9 0.00505 0.00393 0.00092
F10 0.10801 -0.07480 -0.01818
F11 -0.00075 -0.00136 0.00019
F12 0.00104 -0.00031 -0.00036
F13 0.00069 0.00048 0.00021
F14 0.00105 0.00260 0.00162
F15 0.00006 0.00011 0.00096
F16 0.00005 0.00029 -0.00067
F17 -0.00430 0.01108 -0.01276
F18 -0.00010 0.00048 -0.00073
F19 0.00661 -0.00750 -0.00637
F20 0.00026 0.00043 0.00011
F21 -0.00123 -0.00071 -0.00020
F22 0.00021 -0.00156 0.00034
F23 0.00007 0.00031 -0.00023
F24 -0.00051 0.00090 0.00059
F25 -0.00455 -0.00725 0.00623
F26 0.00032 -0.00049 -0.00005
F27 -0.01705 -0.00255 -0.00258
F28 -0.00912 0.01562 0.00296
F29 -0.00177 -0.00156 0.00253
F30 -0.00166 -0.00068 -0.00312
F31 -0.00008 0.00056 -0.00223
F32 -0.00008 0.00089 0.00052
F33 -0.00017 -0.00003 0.00005
F34 -0.01791 0.00999 0.00614
F35 0.00525 0.00606 -0.00267
F36 -0.00112 0.00126 0.00031
F37 0.00001 0.00161 0.00100
F38 -0.00060 0.00020 -0.00004
F39 0.00222 0.00192 -0.00025
F40 -0.00022 0.00140 -0.00078
F41 -0.00027 0.00000 0.00048
F42 -0.00043 0.00088 0.00073
V1 0.00495 0.00781 -0.00319
V2 0.00152 -0.00430 -0.00307
V3 -0.00400 -0.00713 0.00167
V4 -0.04257 0.01702 0.00246
V5 0.00205 0.00362 0.00072
V6 0.00086 -0.00157 0.00164
Mn1 -0.00030 -0.00027 -0.00011
Mn2 -0.03372 0.01924 0.01091
Pd1 -0.00065 0.00028 -0.00040
Pd2 0.00755 0.00442 0.00311
Pd3 0.00151 -0.00365 -0.00327
Pd4 -0.00109 -0.00263 -0.00163

F10 moved by 0.00007 0.01500 0.00001; energy -87217.810028
F1 0.00050 0.00052 -0.00099
F2 0.00004 -0.00048 -0.00148
F3 -0.00014 0.00056 0.00322
F4 -0.00773 0.00556 0.01633
F5 0.00054 -0.00034 0.00012
F6 -0.00017 0.00110 0.00055
F7 -0.00144 -0.00017 0.00064
F8 0.00018 -0.00172 0.00080
F9 0.00400 0.01171 0.00389
F10 0.07439 -0.14771 -0.07343
F11 -0.00100 -0.00193 0.00089
F12 0.00102 -0.00005 0.00008
F13 0.00125 0.00142 0.00064
F14 -0.00236 0.00035 0.00203
F15 0.00040 0.00041 0.00315
F16 0.00039 0.00122 -0.00029
F17 -0.01272 0.01280 -0.01687
F18 -0.00005 0.00050 -0.00131
F19 0.01110 0.00039 0.00932
F20 0.00008 0.00049 0.00004
F21 -0.00081 -0.00023 -0.00087
F22 0.00207 -0.00399 0.00088
F23 0.00017 0.00036 -0.00056
F24 -0.00078 0.00149 0.00077
F25 -0.00452 -0.00956 0.00472
F26 0.00045 -0.00029 -0.00054
F27 -0.00790 -0.01354 -0.00421
F28 -0.01678 0.01558 0.00319
F29 0.00059 -0.00074 -0.00238
F30 0.00108 0.00059 0.00204
F31 -0.00025 0.00093 -0.00331
F32 -0.00010 0.00131 0.00099
F33 0.00015 0.00029 -0.00010
F34 -0.01702 0.00128 -0.00111
F35 0.01025 0.02227 -0.00540
F36 -0.00276 0.00470 -0.00050
F37 0.00100 0.00311 0.00202
F38 -0.00116 0.00121 0.00052
F39 0.00419 0.00485 -0.00103
F40 -0.00014 0.00280 -0.00103
F41 0.00023 0.00084 0.00088
F42 -0.00048 0.00077 0.00033
V1 0.00111 0.00941 0.00471
V2 0.00169 -0.00805 -0.00547
V3 -0.00971 -0.02048 0.00391
V4 -0.00563 0.03399 0.00268
V5 -0.00004 0.00342 -0.00748
V6 0.00080 -0.00276 0.00360
Mn1 0.00020 -0.00050 -0.00001
Mn2 -0.02471 0.07456 0.06186
Pd1 -0.00091 -0.00015 -0.00029
Pd2 0.00193 0.00467 0.00152
Pd3 0.00150 -0.00598 -0.00379
Pd4 -0.00197 -0.00676 -0.00385

F10 moved by -0.00007 -0.01500 -0.00001; energy -87217.810047
F1 -0.00034 -0.00181 0.00279
F2 0.00030 0.00064 -0.00137
F3 -0.00011 -0.00075 -0.00349
F4 0.00774 -0.00574 -0.01396
F5 0.00035 -0.00008 -0.00009
F6 0.00037 -0.00071 -0.00079
F7 -0.00008 0.00096 -0.00140
F8 -0.00073 0.00025 -0.00045
F9 -0.00255 -0.00992 -0.00373
F10 -0.07572 0.14645 0.06734
F11 -0.00051 0.00012 -0.00063
F12 -0.00037 0.00088 -0.00154
F13 -0.00065 -0.00203 -0.00074
F14 0.00230 0.00097 -0.00086
F15 -0.00012 0.00003 -0.00241
F16 -0.00066 -0.00165 -0.00043
F17 0.01322 -0.01365 0.01769
F18 -0.00015 0.00021 0.00101
F19 -0.01141 -0.00107 -0.00990
F20 0.00063 0.00010 0.00062
F21 0.00153 0.00220 -0.00024
F22 -0.00054 0.00224 -0.00055
F23 -0.00051 -0.00039 0.00006
F24 0.00086 -0.00182 -0.00104
F25 0.00397 0.00779 -0.00378
F26 -0.00197 0.00206 0.00021
F27 0.00813 0.01377 0.00475
F28 0.01703 -0.01548 -0.00296
F29 -0.00092 0.00061 0.00519
F30 -0.00124 0.00071 -0.00380
F31 0.00037 -0.00075 0.00059
F32 0.00033 -0.00111 -0.00072
F33 -0.00034 -0.00068 0.00033
F34 0.01570 -0.00094 0.00099
F35 -0.00875 -0.02026 0.00521
F36 0.00210 -0.00551 0.00196
F37 -0.00163 -0.00252 -0.00193
F38 0.00098 -0.00224 -0.00132
F39 -0.00265 -0.00563 0.00178
F40 0.00072 -0.00136 0.00068
F41 -0.00170 -0.00288 -0.00112
F42 0.00000 0.00051 0.00134
V1 -0.00125 -0.00957 -0.00465
V2 -0.00155 0.00794 0.00546
V3 0.00785 0.01828 -0.00415
V4 0.00736 -0.03814 -0.00399
V5 0.00185 -0.00122 0.00766
V6 0.00066 0.00344 -0.00297
Mn1 -0.00147 -0.00034 0.00041
Mn2 0.02408 -0.07023 -0.05763
Pd1 0.00029 0.00060 0.00061
Pd2 -0.00129 -0.00509 -0.00182
Pd3 -0.00153 0.00603 0.00385
Pd4 0.00200 0.00678 0.00390

F10 moved by 0.00496 0.00700 0.01231; energy -87217.809961
F1 0.00022 -0.00006 -0.00050
F2 -0.00012 -0.00059 -0.00072
F3 -0.00002 0.00048 0.00265
F4 -0.01253 0.01098 0.01200
F5 0.00041 -0.00053 0.00061
F6 -0.00001 0.00094 0.00033
F7 -0.00049 0.00095 0.00038
F8 0.00047 -0.00176 0.00097
F9 0.00190 0.00822 0.00155
F10 0.01509 -0.10525 -0.13779
F11 -0.00021 -0.00099 0.00143
F12 0.00045 0.00087 -0.00013
F13 0.00107 0.00095 0.00055
F14 -0.00205 -0.00018 -0.00231
F15 0.00058 0.00070 0.00334
F16 0.00002 0.00071 -0.00078
F17 0.00526 -0.00913 -0.00508
F18 -0.00006 0.00017 0.00024
F19 0.00997 0.00796 0.01431
F20 0.00029 0.00019 0.00049
F21 -0.00094 -0.00076 -0.00028
F22 0.00166 -0.00313 0.00070
F23 0.00000 -0.00006 -0.00027
F24 -0.00042 0.00089 0.00067
F25 -0.00717 -0.01024 0.00737
F26 0.00036 -0.00078 -0.00008
F27 -0.00289 -0.00964 -0.00541
F28 -0.01010 0.00756 0.00119
F29 0.00015 -0.00077 -0.00178
F30 0.00234 0.00178 0.00364
F31 0.00002 0.00044 -0.00212
F32 0.00000 0.00094 0.00064
F33 0.00006 0.00018 -0.00009
F34 -0.00950 -0.00240 -0.00723
F35 0.00593 0.01249 -0.00511
F36 -0.00192 0.00273 -0.00011
F37 0.00118 0.00315 0.00182
F38 -0.00098 0.00077 0.00051
F39 0.00270 0.00265 -0.00059
F40 -0.00061 0.00265 -0.00122
F41 -0.00004 0.00026 0.00070
F42 -0.00020 0.00021 0.00096
V1 0.00339 0.01021 0.00260
V2 0.00085 -0.00641 -0.00434
V3 -0.00445 -0.01195 0.00348
V4 0.02388 -0.00061 0.02458
V5 -0.00233 -0.00030 -0.00951
V6 0.00034 -0.00059 0.00042
Mn1 -0.00006 0.00058 -0.00216
Mn2 -0.01904 0.09193 0.10268
Pd1 -0.00075 0.00074 -0.00111
Pd2 -0.00109 0.00175 0.00207
Pd3 0.00079 -0.00389 -0.00180
Pd4 -0.00137 -0.00504 -0.00237

F10 moved by -0.00496 -0.00700 -0.01231; energy -87217.810022
F1 -0.00006 -0.00122 0.00229
F2 0.00046 0.00074 -0.00212
F3 -0.00022 -0.00059 -0.00289
F4 0.01281 -0.01161 -0.00955
F5 0.00049 0.00010 -0.00057
F6 0.00021 -0.00055 -0.00056
F7 -0.00106 -0.00020 -0.00113
F8 -0.00103 0.00029 -0.00062
F9 -0.00038 -0.00624 -0.00133
F10 -0.01169 0.09789 0.13029
F11 -0.00131 -0.00083 -0.00119
F12 0.00022 -0.00007 -0.00132
F13 -0.00045 -0.00155 -0.00063
F14 0.00192 0.00156 0.00329
F15 -0.00031 -0.00027 -0.00260
F16 -0.00030 -0.00113 0.00004
F17 -0.00515 0.00859 0.00532
F18 -0.00016 0.00048 -0.00056
F19 -0.00997 -0.00819 -0.01433
F20 0.00041 0.00041 0.00015
F21 0.00163 0.00270 -0.00083
F22 -0.00014 0.00136 -0.00037
F23 -0.00034 0.00003 -0.00024
F24 0.00049 -0.00119 -0.00091
F25 0.00649 0.00829 -0.00628
F26 -0.00186 0.00252 -0.00025
F27 0.00312 0.00964 0.00591
F28 0.00995 -0.00710 -0.00097
F29 -0.00047 0.00063 0.00457
F30 -0.00258 -0.00054 -0.00549
F31 0.00010 -0.00020 -0.00062
F32 0.00022 -0.00080 -0.00038
F33 -0.00026 -0.00057 0.00033
F34 0.00818 0.00264 0.00688
F35 -0.00443 -0.01072 0.00484
F36 0.00125 -0.00352 0.00157
F37 -0.00181 -0.00253 -0.00175
F38 0.00080 -0.00177 -0.00128
F39 -0.00114 -0.00340 0.00133
F40 0.00115 -0.00117 0.00086
F41 -0.00141 -0.00228 -0.00091
F42 -0.00028 0.00108 0.00070
V1 -0.00343 -0.01017 -0.00253
V2 -0.00069 0.00623 0.00430
V3 0.00263 0.00966 -0.00368
V4 -0.02550 -0.00038 -0.02559
V5 0.00420 0.00259 0.00975
V6 0.00114 0.00121 0.00024
Mn1 -0.00120 -0.00145 0.00258
Mn2 0.01734 -0.08484 -0.09698
Pd1 0.00012 -0.00031 0.00144
Pd2 0.00171 -0.00214 -0.00232
Pd3 -0.00077 0.00386 0.00175
Pd4 0.00136 0.00502 0.00234

F11 moved by 0.01500 0.00000 -0.00003; energy -87217.809838
F1 0.00025 -0.00016 0.00180
F2 0.00037 0.00056 -0.00176
F3 0.00313 -0.00186 -0.00097
F4 0.00386 -0.00312 0.00631
F5 0.00767 0.00419 -0.00272
F6 0.00069 0.00036 -0.00031
F7 0.01719 0.01553 -0.00462
F8 0.03435 -0.00558 0.00130
F9 -0.00035 -0.00029 -0.00064
F10 0.00022 -0.00089 -0.00002
F11 -0.17133 -0.11369 0.00788
F12 -0.00907 0.00364 -0.00096
F13 0.00154 -0.00060 -0.00009
F14 0.00146 -0.00061 0.00040
F15 0.00653 0.01208 0.01553
F16 -0.00022 -0.00013 -0.00018
F17 0.00016 -0.00069 0.00043
F18 -0.00057 0.00141 -0.00010
F19 -0.00015 -0.00009 0.00015
F20 -0.00206 -0.00098 0.00095
F21 0.00252 0.00442 -0.00245
F22 0.00047 -0.00029 0.00000
F23 -0.00030 0.00034 0.00012
F24 -0.00180 0.00287 0.00061
F25 0.00020 -0.00021 0.00036
F26 -0.00042 0.00091 -0.00021
F27 0.00088 -0.00008 -0.00009
F28 0.00176 -0.00149 -0.00096
F29 -0.00001 0.00008 -0.00032
F30 0.00336 0.00873 -0.01566
F31 -0.00039 0.00105 -0.00097
F32 0.00064 -0.00051 -0.00108
F33 -0.00061 0.00049 -0.00022
F34 -0.00065 0.00004 -0.00004
F35 0.00149 0.00186 -0.00001
F36 -0.00099 0.00088 0.00021
F37 -0.00119 -0.00101 -0.00013
F38 0.00548 -0.00518 -0.00988
F39 0.00172 0.00134 -0.00046
F40 0.00001 0.00124 -0.00019
F41 0.00016 0.00118 0.00068
F42 -0.00479 0.01016 0.00357
V1 -0.00231 -0.00379 0.00289
V2 -0.00688 0.00705 0.00387
V3 -0.00179 -0.00464 -0.00113
V4 -0.00344 0.00343 -0.00389
V5 0.11086 0.08618 -0.01027
V6 0.00554 -0.00791 -0.00072
Mn1 0.00058 -0.01407 0.01292
Mn2 0.00033 -0.00011 -0.00139
Pd1 -0.00466 0.00499 -0.00334
Pd2 0.00083 0.00015 0.00026
Pd3 -0.00159 -0.00503 0.00409
Pd4 0.00131 -0.00217 0.00145

F11 moved by -0.01500 0.00000 0.00003; energy -87217.809826
F1 -0.00009 -0.00112 0.00000
F2 -0.00004 -0.00041 -0.00106
F3 -0.00335 0.00166 0.00062
F4 -0.00391 0.00286 -0.00348
F5 -0.00666 -0.00448 0.00266
F6 -0.00051 0.00003 0.00008
F7 -0.01918 -0.01495 0.00393
F8 -0.03635 0.00425 -0.00093
F9 0.00181 0.00230 0.00086
F10 0.00025 -0.00039 -0.00165
F11 0.17691 0.12044 -0.00862
F12 0.00985 -0.00263 -0.00053
F13 -0.00093 -0.00002 -0.00001
F14 -0.00130 0.00165 0.00039
F15 -0.00619 -0.01186 -0.01516
F16 -0.00006 -0.00030 -0.00054
F17 0.00004 -0.00002 -0.00010
F18 0.00038 -0.00072 -0.00020
F19 -0.00055 -0.00050 -0.00080
F20 0.00282 0.00149 -0.00022
F21 -0.00185 -0.00251 0.00137
F22 0.00104 -0.00146 0.00033
F23 -0.00002 -0.00037 -0.00062
F24 0.00188 -0.00320 -0.00087
F25 -0.00090 -0.00173 0.00075
F26 -0.00108 0.00083 -0.00012
F27 -0.00055 0.00011 0.00060
F28 -0.00183 0.00180 0.00122
F29 -0.00032 -0.00023 0.00316
F30 -0.00341 -0.00754 0.01412
F31 0.00051 -0.00086 -0.00175
F32 -0.00041 0.00069 0.00133
F33 0.00042 -0.00089 0.00045
F34 -0.00025 0.00039 0.00000
F35 0.00004 -0.00003 -0.00024
F36 0.00033 -0.00168 0.00125
F37 0.00059 0.00165 0.00024
F38 -0.00568 0.00413 0.00902
F39 -0.00018 -0.00211 0.00122
F40 0.00054 0.00025 -0.00016
F41 -0.00163 -0.00322 -0.00091
F42 0.00427 -0.00893 -0.00188
V1 0.00233 0.00382 -0.00290
V2 0.00691 -0.00708 -0.00377
V3 -0.00006 0.00236 0.00086
V4 0.00200 -0.00406 0.00319
V5 -0.11506 -0.09245 0.01157
V6 -0.00411 0.00863 0.00136
Mn1 -0.00145 0.01343 -0.01259
Mn2 0.00094 0.00095 0.00098
Pd1 0.00394 -0.00460 0.00373
Pd2 -0.00021 -0.00061 -0.00059
Pd3 0.00160 0.00510 -0.00413
Pd4 -0.00129 0.00217 -0.00144

F11 moved by 0.00007 0.01500 0.00001; energy -87217.809881
F1 0.00032 0.00011 0.00251
F2 0.00042 0.00090 -0.00197
F3 0.00108 -0.00191 0.00174
F4 -0.00040 -0.00129 0.00104
F5 0.00715 0.00238 -0.00177
F6 0.00070 0.00064 -0.00039
F7 0.01437 0.02151 -0.00481
F8 0.00290 -0.01664 0.00238
F9 -0.00050 -0.00025 -0.00113
F10 0.00069 -0.00168 -0.00053
F11 -0.11484 -0.16540 0.02615
F12 -0.00178 0.03247 -0.00600
F13 0.00032 -0.00238 -0.00074
F14 0.00138 -0.00047 0.00074
F15 0.01369 0.00651 0.01686
F16 -0.00023 -0.00010 -0.00021
F17 0.00021 -0.00052 -0.00138
F18 -0.00080 0.00249 -0.00034
F19 -0.00011 -0.00008 0.00020
F20 -0.00437 0.00460 -0.00768
F21 0.00368 0.00633 -0.00364
F22 -0.00008 0.00058 -0.00024
F23 -0.00015 0.00190 0.00035
F24 -0.00304 0.00499 0.00117
F25 0.00074 0.00064 0.00004
F26 -0.00108 0.00189 -0.00069
F27 0.00018 -0.00087 -0.00030
F28 0.00149 -0.00131 -0.00137
F29 0.00003 0.00024 -0.00125
F30 0.00909 0.00336 -0.01659
F31 -0.00051 0.00190 -0.00024
F32 0.00056 -0.00078 -0.00041
F33 -0.00071 0.00079 -0.00052
F34 -0.00048 0.00005 0.00026
F35 0.00171 0.00207 0.00016
F36 -0.00175 0.00199 -0.00024
F37 -0.00149 -0.00105 0.00054
F38 0.00692 -0.00987 -0.00967
F39 0.00210 0.00198 -0.00072
F40 -0.00018 0.00146 -0.00005
F41 0.00113 0.00354 0.00129
F42 -0.00555 0.02229 0.00506
V1 -0.00271 -0.00723 0.00470
V2 -0.00522 0.00993 -0.00081
V3 -0.00163 -0.00644 -0.00198
V4 -0.00190 0.00397 0.00207
V5 0.07204 0.10007 -0.01019
V6 0.00777 -0.01628 -0.00187
Mn1 -0.00372 0.00261 0.00334
Mn2 -0.00034 -0.00004 -0.00145
Pd1 0.00063 0.00315 -0.00005
Pd2 0.00108 -0.00017 -0.00013
Pd3 -0.00175 -0.00615 0.00433
Pd4 0.00295 -0.00644 0.00441

F11 moved by -0.00007 -0.01500 -0.00001; energy -87217.809885
F1 -0.00014 -0.00139 -0.00068
F2 -0.00008 -0.00075 -0.00088
F3 -0.00134 0.00173 -0.00194
F4 0.00025 0.00113 0.00158
F5 -0.00620 -0.00281 0.00176
F6 -0.00051 -0.00024 0.00015
F7 -0.01598 -0.02116 0.00412
F8 -0.00315 0.01528 -0.00204
F9 0.00198 0.00232 0.00136
F10 -0.00021 0.00037 -0.00116
F11 0.12082 0.16826 -0.02547
F12 0.00249 -0.03296 0.00470
F13 0.00027 0.00174 0.00064
F14 -0.00123 0.00154 0.00008
F15 -0.01362 -0.00598 -0.01648
F16 -0.00004 -0.00033 -0.00049
F17 -0.00001 -0.00017 0.00164
F18 0.00059 -0.00178 0.00002
F19 -0.00059 -0.00051 -0.00085
F20 0.00507 -0.00401 0.00823
F21 -0.00298 -0.00440 0.00253
F22 0.00158 -0.00232 0.00056
F23 -0.00021 -0.00196 -0.00086
F24 0.00309 -0.00529 -0.00142
F25 -0.00143 -0.00257 0.00106
F26 -0.00042 -0.00016 0.00037
F27 0.00014 0.00089 0.00079
F28 -0.00159 0.00166 0.00163
F29 -0.00036 -0.00038 0.00406
F30 -0.00933 -0.00190 0.01502
F31 0.00062 -0.00170 -0.00245
F32 -0.00032 0.00096 0.00071
F33 0.00052 -0.00118 0.00076
F34 -0.00041 0.00038 -0.00030
F35 -0.00019 -0.00026 -0.00040
F36 0.00110 -0.00281 0.00172
F37 0.00090 0.00170 -0.00042
F38 -0.00705 0.00863 0.00881
F39 -0.00056 -0.00275 0.00149
F40 0.00075 0.00000 -0.00029
F41 -0.00259 -0.00557 -0.00151
F42 0.00499 -0.02039 -0.00328
V1 0.00268 0.00722 -0.00466
V2 0.00524 -0.00992 0.00066
V3 -0.00024 0.00418 0.00166
V4 0.00047 -0.00468 -0.00254
V5 -0.07831 -0.10308 0.01139
V6 -0.00617 0.01683 0.00249
Mn1 0.00306 -0.00196 -0.00419
Mn2 0.00159 0.00088 0.00104
Pd1 -0.00126 -0.00263 0.00037
Pd2 -0.00046 -0.00030 -0.00020
Pd3 0.00179 0.00615 -0.00439
Pd4 -0.00302 0.00644 -0.00450

F11 moved by 0.00496 0.00700 0.01231; energy -87217.810265
F1 0.00024 -0.00022 0.00187
F2 0.00026 0.00035 -0.00160
F3 0.00057 -0.00076 -0.00005
F4 0.00278 -0.00251 0.00463
F5 0.00413 0.00158 -0.00226
F6 0.00041 0.00028 -0.00033
F7 0.00827 0.01112 -0.00053
F8 0.00850 -0.00714 -0.00354
F9 -0.00013 -0.00034 -0.00051
F10 0.00040 -0.00059 0.00057
F11 -0.10443 -0.09431 -0.04530
F12 -0.00290 0.01235 -0.00626
F13 0.00050 -0.00105 -0.00022
F14 0.00041 0.00088 0.00117
F15 0.02230 0.02038 0.01469
F16 -0.00008 -0.00002 0.00068
F17 0.00015 -0.00075 0.00074
F18 -0.00044 0.00119 -0.00043
F19 -0.00007 0.00002 0.00029
F20 0.00019 -0.00262 0.00115
F21 0.00117 0.00221 -0.00132
F22 0.00054 -0.00046 0.00013
F23 -0.00045 0.00043 -0.00042
F24 -0.00124 0.00197 0.00026
F25 -0.00011 -0.00056 0.00060
F26 -0.00060 0.00082 -0.00019
F27 0.00061 0.00012 0.00047
F28 0.00107 -0.00123 -0.00042
F29 -0.00011 -0.00003 0.00098
F30 -0.00866 -0.00900 -0.00371
F31 -0.00022 0.00094 -0.00113
F32 0.00022 -0.00004 0.00037
F33 -0.00030 0.00004 -0.00011
F34 -0.00060 0.00031 0.00054
F35 0.00155 0.00200 0.00013
F36 -0.00090 0.00059 0.00042
F37 -0.00067 0.00036 0.00058
F38 -0.00064 -0.00307 0.00014
F39 0.00135 0.00058 0.00005
F40 -0.00001 0.00132 -0.00002
F41 -0.00003 0.00078 0.00039
F42 -0.00208 0.00939 0.00029
V1 -0.00083 -0.00167 0.00088
V2 -0.00102 0.00193 -0.00045
V3 -0.00173 -0.00439 -0.00255
V4 -0.00285 0.00330 -0.00385
V5 0.07567 0.07812 0.02247
V6 0.00405 -0.00670 0.00007
Mn1 -0.00362 -0.01226 0.01940
Mn2 0.00029 -0.00136 -0.00310
Pd1 -0.00198 0.00280 0.00052
Pd2 0.00065 -0.00097 -0.00113
Pd3 -0.00088 -0.00247 0.00280
Pd4 0.00129 -0.00166 0.00215

F11 moved by -0.00496 -0.00700 -0.01231; energy -87217.810274
F1 -0.00006 -0.00106 -0.00006
F2 0.00007 -0.00020 -0.00124
F3 -0.00083 0.00059 -0.00021
F4 -0.00285 0.00227 -0.00188
F5 -0.00322 -0.00201 0.00225
F6 -0.00021 0.00011 0.00009
F7 -0.00984 -0.01040 -0.00036
F8 -0.00894 0.00577 0.00396
F9 0.00158 0.00235 0.00073
F10 0.00009 -0.00071 -0.00221
F11 0.10638 0.09570 0.04415
F12 0.00364 -0.01160 0.00490
F13 0.00009 0.00042 0.00012
F14 -0.00027 0.00018 -0.00036
F15 -0.02303 -0.02086 -0.01480
F16 -0.00019 -0.00040 -0.00139
F17 0.00005 0.00004 -0.00042
F18 0.00024 -0.00049 0.00013
F19 -0.00063 -0.00062 -0.00094
F20 0.00051 0.00322 -0.00048
F21 -0.00049 -0.00030 0.00022
F22 0.00097 -0.00129 0.00020
F23 0.00011 -0.00046 -0.00009
F24 0.00131 -0.00227 -0.00051
F25 -0.00060 -0.00139 0.00051
F26 -0.00090 0.00092 -0.00013
F27 -0.00027 -0.00010 0.00003
F28 -0.00113 0.00153 0.00067
F29 -0.00022 -0.00012 0.00186
F30 0.00852 0.01029 0.00184
F31 0.00033 -0.00074 -0.00159
F32 0.00002 0.00023 -0.00008
F33 0.00011 -0.00043 0.00034
F34 -0.00030 0.00012 -0.00057
F35 -0.00001 -0.00016 -0.00038
F36 0.00023 -0.00139 0.00104
F37 0.00008 0.00029 -0.00047
F38 0.00048 0.00207 -0.00096
F39 0.00021 -0.00133 0.00070
F40 0.00056 0.00017 -0.00033
F41 -0.00143 -0.00280 -0.00062
F42 0.00159 -0.00804 0.00130
V1 0.00084 0.00171 -0.00088
V2 0.00108 -0.00199 0.00040
V3 -0.00015 0.00206 0.00228
V4 0.00136 -0.00388 0.00318
V5 -0.07664 -0.07827 -0.02025
V6 -0.00257 0.00732 0.00057
Mn1 0.00248 0.01147 -0.01860
Mn2 0.00098 0.00218 0.00264
Pd1 0.00132 -0.00232 -0.00019
Pd2 -0.00003 0.00050 0.00078
Pd3 0.00088 0.00246 -0.00280
Pd4 -0.00129 0.00166 -0.00214

F12 moved by 0.01500 0.00000 -0.00003; energy -87217.809986
F1 0.00047 -0.00134 0.00078
F2 0.00034 -0.00034 -0.00230
F3 0.00195 0.00097 -0.00027
F4 0.00378 0.00263 0.00422
F5 0.00116 -0.00061 0.00027
F6 0.00412 -0.00297 0.00259
F7 0.03463 0.00357 -0.00489
F8 0.01734 -0.01611 0.00331
F9 0.00360 0.00519 0.00439
F10 -0.00047 0.00005 -0.00080
F11 -0.01017 -0.00310 0.00114
F12 -0.15305 0.11273 -0.00111
F13 0.00182 0.00086 0.00110
F14 0.00027 0.00102 0.00104
F15 0.00633 -0.00967 0.01571
F16 0.00049 -0.00065 0.00203
F17 0.00050 0.00027 0.00126
F18 -0.00058 -0.00058 -0.00062
F19 -0.00068 -0.00017 -0.00015
F20 -0.00046 -0.00066 0.00083
F21 0.00008 0.00017 -0.00022
F22 0.00153 -0.00181 0.00008
F23 -0.00203 -0.00306 -0.00101
F24 -0.00017 -0.00037 -0.00050
F25 -0.00046 -0.00124 0.00053
F26 0.00024 -0.00083 0.00063
F27 0.00189 0.00116 -0.00012
F28 0.00100 0.00047 0.00001
F29 -0.00011 -0.00014 0.00092
F30 0.00290 -0.01037 -0.01610
F31 -0.00049 -0.00087 -0.00157
F32 0.00048 0.00029 0.00096
F33 -0.00168 0.00103 -0.00068
F34 -0.00047 0.00003 -0.00036
F35 0.00010 -0.00050 0.00026
F36 0.00349 -0.00813 0.00469
F37 0.00044 0.00137 -0.00087
F38 -0.00094 0.00050 0.00065
F39 0.00176 0.00010 0.00023
F40 0.00143 -0.00082 0.00020
F41 -0.00443 -0.00757 -0.00265
F42 0.00055 -0.00178 -0.00004
V1 -0.00148 0.00296 0.00135
V2 -0.00314 -0.00355 -0.00081
V3 -0.00677 0.00610 -0.00297
V4 -0.00610 -0.00567 -0.00343
V5 0.09375 -0.07786 0.00308
V6 0.00550 0.00790 0.00155
Mn1 0.00094 0.00269 -0.00158
Mn2 0.00150 0.00031 -0.00094
Pd1 -0.00198 0.00538 -0.00415
Pd2 0.00010 0.00033 0.00045
Pd3 -0.00405 -0.00543 0.00406
Pd4 0.00521 0.00814 -0.01017

F12 moved by -0.01500 0.00000 0.00003; energy -87217.809947
F1 -0.00030 0.00006 0.00102
F2 -0.00001 0.00049 -0.00053
F3 -0.00218 -0.00114 -0.00006
F4 -0.00382 -0.00277 -0.00140
F5 -0.00027 0.00018 -0.00024
F6 -0.00384 0.00323 -0.00272
F7 -0.03762 -0.00284 0.00425
F8 -0.01827 0.01477 -0.00300
F9 -0.00217 -0.00318 -0.00417
F10 0.00095 -0.00134 -0.00086
F11 0.00874 0.00105 -0.00088
F12 0.15955 -0.11971 -0.00017
F13 -0.00123 -0.00149 -0.00121
F14 -0.00010 0.00002 -0.00023
F15 -0.00604 0.01027 -0.01533
F16 -0.00077 0.00023 -0.00274
F17 -0.00031 -0.00097 -0.00094
F18 0.00038 0.00129 0.00032
F19 -0.00002 -0.00042 -0.00048
F20 0.00117 0.00125 -0.00018
F21 0.00062 0.00177 -0.00089
F22 -0.00002 0.00007 0.00025
F23 0.00170 0.00304 0.00051
F24 0.00026 0.00006 0.00023
F25 -0.00023 -0.00070 0.00059
F26 -0.00175 0.00258 -0.00095
F27 -0.00155 -0.00113 0.00062
F28 -0.00107 -0.00016 0.00025
F29 -0.00022 -0.00001 0.00191
F30 -0.00289 0.01175 0.01454
F31 0.00060 0.00108 -0.00115
F32 -0.00024 -0.00010 -0.00069
F33 0.00149 -0.00138 0.00087
F34 -0.00043 0.00040 0.00033
F35 0.00143 0.00233 -0.00051
F36 -0.00421 0.00733 -0.00319
F37 -0.00106 -0.00075 0.00098
F38 0.00077 -0.00155 -0.00146
F39 -0.00021 -0.00087 0.00052
F40 -0.00087 0.00229 -0.00055
F41 0.00295 0.00562 0.00241
F42 -0.00104 0.00308 0.00171
V1 0.00149 -0.00298 -0.00135
V2 0.00318 0.00356 0.00086
V3 0.00493 -0.00839 0.00269
V4 0.00466 0.00505 0.00273
V5 -0.09671 0.08791 -0.00311
V6 -0.00407 -0.00732 -0.00091
Mn1 -0.00218 -0.00351 0.00199
Mn2 -0.00025 0.00052 0.00050
Pd1 0.00136 -0.00497 0.00452
Pd2 0.00053 -0.00079 -0.00080
Pd3 0.00400 0.00549 -0.00410
Pd4 -0.00481 -0.00833 0.01021

F12 moved by 0.00007 0.01500 0.00001; energy -87217.809834
F1 -0.00046 0.00047 0.00107
F2 -0.00004 0.00072 0.00007
F3 -0.00095 -0.00108 -0.00160
F4 0.00023 -0.00168 0.00373
F5 -0.00009 0.00065 -0.00043
F6 -0.00352 0.00139 -0.00077
F7 -0.00633 -0.01583 0.00241
F8 -0.01573 0.02229 -0.00347
F9 -0.00420 -0.00776 -0.00592
F10 0.00096 -0.00112 -0.00029
F11 0.00237 0.03243 -0.00520
F12 0.11958 -0.17584 0.01588
F13 -0.00124 -0.00156 -0.00176
F14 0.00035 -0.00058 -0.00053
F15 -0.01173 0.00437 -0.01596
F16 -0.00107 0.00056 -0.00395
F17 -0.00048 -0.00129 -0.00007
F18 0.00046 0.00205 0.00090
F19 0.00017 -0.00039 -0.00023
F20 0.00110 0.00193 -0.00094
F21 0.00093 0.00246 -0.00116
F22 -0.00025 0.00031 0.00034
F23 0.00286 0.00504 0.00104
F24 0.00010 0.00140 0.00036
F25 -0.00010 -0.00053 0.00074
F26 -0.00221 0.00331 -0.00127
F27 -0.00159 -0.00109 0.00109
F28 -0.00014 -0.00169 -0.00031
F29 -0.00023 0.00000 0.00203
F30 -0.01270 0.00815 0.01856
F31 0.00083 0.00194 -0.00120
F32 -0.00023 -0.00003 -0.00196
F33 0.00109 0.00049 -0.00203
F34 -0.00046 0.00045 0.00044
F35 0.00204 0.00329 -0.00079
F36 -0.00806 0.00917 -0.00463
F37 -0.00124 -0.00139 0.00012
F38 0.00135 -0.00180 -0.00241
F39 0.00010 -0.00029 0.00021
F40 -0.00166 0.00338 -0.00086
F41 0.00331 0.01492 0.00278
F42 -0.00191 0.00576 0.00241
V1 0.00170 -0.00446 -0.00216
V2 0.00190 0.00432 0.00497
V3 0.00681 -0.01278 0.00424
V4 0.00414 0.00848 -0.00275
V5 -0.06972 0.10632 -0.00525
V6 -0.00573 -0.01426 -0.00194
Mn1 -0.00398 -0.00870 0.00524
Mn2 -0.00080 0.00007 0.00006
Pd1 0.00193 -0.00630 0.00532
Pd2 0.00100 -0.00079 -0.00075
Pd3 0.00032 0.00380 -0.00102
Pd4 0.00122 0.01132 -0.00237

F12 moved by -0.00007 -0.01500 -0.00001; energy -87217.809850
F1 0.00063 -0.00174 0.00073
F2 0.00037 -0.00057 -0.00291
F3 0.00069 0.00087 0.00138
F4 -0.00038 0.00146 -0.00111
F5 0.00098 -0.00108 0.00045
F6 0.00364 -0.00098 0.00056
F7 0.00505 0.01637 -0.00316
F8 0.01503 -0.02327 0.00372
F9 0.00570 0.00993 0.00620
F10 -0.00047 -0.00019 -0.00139
F11 -0.00377 -0.03294 0.00527
F12 -0.11150 0.17107 -0.01879
F13 0.00181 0.00089 0.00164
F14 -0.00020 0.00163 0.00135
F15 0.01184 -0.00410 0.01634
F16 0.00081 -0.00098 0.00326
F17 0.00068 0.00059 0.00034
F18 -0.00067 -0.00134 -0.00122
F19 -0.00087 -0.00020 -0.00041
F20 -0.00039 -0.00133 0.00157
F21 -0.00023 -0.00051 0.00004
F22 0.00175 -0.00204 -0.00002
F23 -0.00320 -0.00505 -0.00154
F24 -0.00006 -0.00167 -0.00060
F25 -0.00059 -0.00139 0.00037
F26 0.00069 -0.00155 0.00094
F27 0.00190 0.00110 -0.00060
F28 0.00007 0.00200 0.00055
F29 -0.00010 -0.00015 0.00080
F30 0.01234 -0.00696 -0.01991
F31 -0.00072 -0.00174 -0.00150
F32 0.00046 0.00020 0.00226
F33 -0.00122 -0.00084 0.00222
F34 -0.00043 -0.00002 -0.00046
F35 -0.00051 -0.00148 0.00055
F36 0.00738 -0.00991 0.00613
F37 0.00062 0.00202 0.00003
F38 -0.00148 0.00070 0.00158
F39 0.00148 -0.00043 0.00054
F40 0.00223 -0.00192 0.00053
F41 -0.00479 -0.01738 -0.00305
F42 0.00142 -0.00444 -0.00074
V1 -0.00169 0.00441 0.00219
V2 -0.00185 -0.00422 -0.00507
V3 -0.00870 0.01049 -0.00456
V4 -0.00559 -0.00909 0.00229
V5 0.06349 -0.09778 0.00530
V6 0.00728 0.01486 0.00257
Mn1 0.00265 0.00782 -0.00471
Mn2 0.00204 0.00077 -0.00050
Pd1 -0.00251 0.00673 -0.00491
Pd2 -0.00038 0.00032 0.00038
Pd3 -0.00032 -0.00384 0.00103
Pd4 -0.00043 -0.01309 0.00403

F12 moved by 0.00496 0.00700 0.01231; energy -87217.810684
F1 0.00012 -0.00067 0.00080
F2 0.00015 0.00019 -0.00113
F3 -0.00007 -0.00037 0.00001
F4 0.00267 0.00114 0.00349
F5 0.00057 -0.00019 -0.00013
F6 0.00095 -0.00035 -0.00046
F7 0.00977 -0.00406 -0.00550
F8 0.00130 0.00147 0.00248
F9 0.00214 0.00113 0.00287
F10 0.00003 0.00003 -0.00023
F11 -0.00264 0.00926 -0.00505
F12 0.00217 -0.02760 -0.05860
F13 0.00027 -0.00075 0.00008
F14 0.00001 0.00073 0.00080
F15 0.01052 -0.01447 0.00567
F16 0.00001 -0.00028 0.00029
F17 0.00022 -0.00019 0.00102
F18 -0.00018 0.00054 -0.00026
F19 -0.00009 -0.00015 0.00023
F20 0.00018 0.00024 0.00011
F21 0.00039 0.00107 -0.00052
F22 0.00047 -0.00049 0.00033
F23 -0.00007 0.00023 -0.00034
F24 0.00009 0.00026 -0.00043
F25 -0.00024 -0.00071 0.00071
F26 -0.00080 0.00087 -0.00006
F27 0.00047 0.00068 0.00087
F28 0.00042 -0.00040 -0.00006
F29 -0.00020 0.00002 0.00217
F30 -0.01916 0.01650 0.00834
F31 0.00004 0.00027 -0.00157
F32 0.00011 -0.00008 0.00060
F33 -0.00038 -0.00092 0.00030
F34 -0.00040 0.00038 0.00029
F35 0.00072 0.00075 0.00001
F36 0.00058 -0.00296 0.00037
F37 -0.00088 0.00011 0.00130
F38 0.00019 -0.00109 -0.00070
F39 0.00102 -0.00025 0.00033
F40 0.00051 0.00046 0.00001
F41 -0.00232 0.00066 -0.00348
F42 -0.00040 0.00120 0.00086
V1 0.00026 -0.00098 -0.00140
V2 0.00058 0.00151 -0.00107
V3 -0.00222 -0.00004 -0.00083
V4 -0.00253 -0.00105 -0.00317
V5 -0.00975 0.03028 0.02797
V6 0.00095 -0.00139 0.00066
Mn1 -0.00114 -0.00100 0.00155
Mn2 0.00035 -0.00051 -0.00177
Pd1 -0.00027 0.00070 0.00075
Pd2 0.00034 -0.00116 -0.00183
Pd3 -0.00101 -0.00038 0.00207
Pd4 0.00620 -0.00823 0.02124

F12 moved by -0.00496 -0.00700 -0.01231; energy -87217.810690
F1 0.00005 -0.00061 0.00100
F2 0.00019 -0.00005 -0.00171
F3 -0.00016 0.00019 -0.00027
F4 -0.00268 -0.00128 -0.00073
F5 0.00034 -0.00024 0.00017
F6 -0.00078 0.00074 0.00023
F7 -0.01124 0.00491 0.00481
F8 -0.00164 -0.00319 -0.00207
F9 -0.00064 0.00089 -0.00258
F10 0.00045 -0.00132 -0.00144
F11 0.00107 -0.01107 0.00520
F12 -0.00189 0.02938 0.05728
F13 0.00034 0.00013 -0.00017
F14 0.00015 0.00033 0.00001
F15 -0.01042 0.01522 -0.00508
F16 -0.00028 -0.00015 -0.00099
F17 -0.00001 -0.00051 -0.00071
F18 -0.00003 0.00016 -0.00004
F19 -0.00061 -0.00044 -0.00089
F20 0.00052 0.00034 0.00055
F21 0.00030 0.00086 -0.00059
F22 0.00105 -0.00127 -0.00001
F23 -0.00028 -0.00029 -0.00016
F24 -0.00001 -0.00059 0.00018
F25 -0.00046 -0.00123 0.00040
F26 -0.00069 0.00085 -0.00025
F27 -0.00013 -0.00064 -0.00038
F28 -0.00049 0.00072 0.00032
F29 -0.00013 -0.00017 0.00066
F30 0.01841 -0.01482 -0.00982
F31 0.00007 -0.00009 -0.00114
F32 0.00013 0.00027 -0.00031
F33 0.00019 0.00053 -0.00007
F34 -0.00049 0.00005 -0.00032
F35 0.00081 0.00106 -0.00025
F36 -0.00122 0.00209 0.00111
F37 0.00031 0.00054 -0.00122
F38 -0.00036 0.00005 -0.00010
F39 0.00053 -0.00051 0.00043
F40 0.00006 0.00101 -0.00036
F41 0.00086 -0.00276 0.00328
F42 -0.00007 0.00006 0.00079
V1 -0.00028 0.00103 0.00140
V2 -0.00061 -0.00157 0.00104
V3 0.00034 -0.00221 0.00054
V4 0.00103 0.00038 0.00253
V5 0.01238 -0.02928 -0.02805
V6 0.00055 0.00211 -0.00003
Mn1 -0.00010 0.00020 -0.00114
Mn2 0.00092 0.00134 0.00134
Pd1 -0.00037 -0.00018 -0.00048
Pd2 0.00028 0.00070 0.00151
Pd3 0.00099 0.00035 -0.00205
Pd4 -0.00624 0.00798 -0.02138

F13 moved by 0.01500 0.00000 -0.00003; energy -87217.810133
F1 0.00041 -0.00090 0.00117
F2 -0.00017 0.00061 -0.00165
F3 0.00178 0.00842 -0.01526
F4 0.00001 0.00009 0.00054
F5 -0.00173 -0.00222 -0.00119
F6 0.00019 0.00041 -0.00045
F7 -0.00186 -0.00078 -0.00032
F8 0.00225 -0.00488 0.00312
F9 0.00109 0.00151 0.00000
F10 -0.00015 0.00029 -0.00029
F11 0.00046 -0.00089 -0.00014
F12 0.00185 -0.00113 -0.00052
F13 -0.13338 -0.09573 -0.00379
F14 -0.00678 0.00299 0.00202
F15 0.00272 -0.00183 0.00314
F16 0.00246 -0.00187 -0.00346
F17 0.00030 0.00016 -0.00070
F18 0.00019 0.00095 -0.00013
F19 -0.00012 -0.00005 -0.00025
F20 0.00799 0.00187 0.00246
F21 0.00018 0.00077 -0.00083
F22 -0.00110 0.00202 -0.00056
F23 0.00051 0.00530 0.00397
F24 -0.00037 0.00082 0.00018
F25 0.00048 0.00109 -0.00003
F26 -0.00461 0.00592 -0.00213
F27 0.00100 0.00144 0.00124
F28 -0.00030 0.00063 0.00017
F29 -0.00055 0.00039 0.00072
F30 0.00044 0.00021 0.00028
F31 0.00032 0.00040 0.00090
F32 0.00865 0.00764 0.01575
F33 -0.00021 -0.00034 0.00032
F34 -0.00089 0.00105 0.00043
F35 -0.00013 -0.00028 0.00046
F36 0.00041 -0.00133 0.00023
F37 0.01287 0.01889 0.00427
F38 0.01737 -0.00822 -0.00746
F39 0.00151 -0.00038 0.00060
F40 0.00218 -0.00118 0.00051
F41 -0.00015 -0.00027 0.00014
F42 -0.00055 0.00197 0.00203
V1 0.00484 -0.00720 0.00181
V2 0.08797 0.05709 -0.00286
V3 -0.00465 0.00319 0.00226
V4 -0.00140 -0.00274 0.00119
V5 -0.00391 0.00734 -0.00406
V6 -0.00244 -0.00423 -0.00239
Mn1 -0.00763 0.00641 0.00451
Mn2 0.00232 -0.00258 -0.00226
Pd1 0.01191 0.00462 0.00164
Pd2 -0.00176 -0.00505 -0.00505
Pd3 0.00037 -0.00013 -0.00050
Pd4 -0.00021 -0.00030 0.00022

F13 moved by -0.01500 0.00000 0.00003; energy -87217.810098
F1 -0.00024 -0.00038 0.00062
F2 0.00051 -0.00047 -0.00119
F3 -0.00190 -0.00867 0.01524
F4 -0.00012 -0.00028 0.00218
F5 0.00276 0.00178 0.00122
F6 0.00000 -0.00002 0.00022
F7 0.00031 0.00155 -0.00044
F8 -0.00287 0.00347 -0.00280
F9 0.00037 0.00051 0.00023
F10 0.00064 -0.00160 -0.00138
F11 -0.00200 -0.00093 0.00039
F12 -0.00119 0.00193 -0.00094
F13 0.13933 0.10158 0.00363
F14 0.00703 -0.00185 -0.00121
F15 -0.00240 0.00222 -0.00235
F16 -0.00268 0.00140 0.00267
F17 -0.00011 -0.00088 0.00101
F18 -0.00039 -0.00025 -0.00016
F19 -0.00060 -0.00054 -0.00040
F20 -0.00730 -0.00120 -0.00174
F21 0.00053 0.00116 -0.00028
F22 0.00263 -0.00380 0.00089
F23 -0.00096 -0.00536 -0.00446
F24 0.00045 -0.00115 -0.00044
F25 -0.00118 -0.00304 0.00115
F26 0.00316 -0.00430 0.00183
F27 -0.00068 -0.00143 -0.00076
F28 0.00023 -0.00031 0.00009
F29 0.00023 -0.00055 0.00212
F30 -0.00061 0.00107 -0.00208
F31 -0.00022 -0.00021 -0.00364
F32 -0.00849 -0.00766 -0.01589
F33 0.00002 -0.00005 -0.00009
F34 0.00001 -0.00063 -0.00045
F35 0.00165 0.00211 -0.00070
F36 -0.00109 0.00054 0.00124
F37 -0.01369 -0.01856 -0.00424
F38 -0.01808 0.00724 0.00678
F39 0.00003 -0.00038 0.00015
F40 -0.00163 0.00266 -0.00087
F41 -0.00132 -0.00177 -0.00037
F42 0.00007 -0.00066 -0.00036
V1 -0.00494 0.00733 -0.00182
V2 -0.09301 -0.06320 0.00293
V3 0.00285 -0.00550 -0.00248
V4 -0.00005 0.00213 -0.00183
V5 0.00582 -0.00511 0.00428
V6 0.00396 0.00492 0.00303
Mn1 0.00632 -0.00733 -0.00415
Mn2 -0.00106 0.00341 0.00181
Pd1 -0.01230 -0.00404 -0.00125
Pd2 0.00239 0.00465 0.00478
Pd3 -0.00038 0.00013 0.00051
Pd4 0.00022 0.00031 -0.00023

F13 moved by 0.00007 0.01500 0.00001; energy -87217.810001
F1 0.00020 -0.00077 0.00305
F2 -0.00030 0.00130 -0.00133
F3 0.00920 0.00800 -0.01893
F4 -0.00005 0.00013 0.00018
F5 -0.00504 -0.00084 0.00245
F6 0.00039 0.00044 -0.00053
F7 -0.00195 -0.00075 -0.00079
F8 0.00355 -0.00816 0.00317
F9 0.00113 0.00146 -0.00025
F10 -0.00056 0.00109 0.00003
F11 -0.00106 -0.00298 0.00052
F12 0.00150 -0.00084 -0.00104
F13 -0.09672 -0.15050 -0.04300
F14 -0.00286 0.01689 0.00535
F15 -0.00099 -0.00038 -0.00327
F16 -0.00060 -0.00079 0.00148
F17 0.00037 0.00044 -0.00141
F18 0.00022 0.00140 0.00003
F19 -0.00085 0.00041 -0.00035
F20 0.00730 0.00046 0.00081
F21 0.00052 0.00268 -0.00116
F22 -0.00245 0.00420 -0.00114
F23 0.00530 0.00525 0.00510
F24 -0.00091 0.00169 0.00049
F25 0.00188 0.00405 -0.00082
F26 -0.00672 0.01397 -0.00291
F27 0.00112 0.00186 0.00125
F28 -0.00044 0.00071 -0.00009
F29 -0.00069 0.00096 -0.00012
F30 0.00021 0.00013 -0.00080
F31 0.00057 0.00064 0.00206
F32 0.01106 0.00251 0.01523
F33 -0.00018 -0.00029 0.00005
F34 -0.00020 0.00152 0.00094
F35 -0.00056 -0.00045 0.00124
F36 0.00072 -0.00212 0.00103
F37 0.01836 0.01585 0.00222
F38 0.00367 -0.01519 -0.00558
F39 0.00061 -0.00139 0.00106
F40 0.00155 -0.00044 0.00090
F41 0.00037 0.00057 0.00056
F42 -0.00157 0.00350 0.00325
V1 0.00702 -0.01688 0.00311
V2 0.04348 0.07558 0.00267
V3 -0.00204 0.00368 -0.00586
V4 -0.00117 -0.00379 0.00241
V5 -0.00173 0.01037 0.00406
V6 -0.00332 -0.00795 -0.00405
Mn1 -0.00193 0.00498 0.00152
Mn2 0.00350 -0.00773 -0.00517
Pd1 0.01258 0.04293 0.03714
Pd2 -0.00137 -0.00672 -0.00464
Pd3 0.00074 -0.00037 -0.00034
Pd4 -0.00087 -0.00031 0.00022

F13 moved by -0.00007 -0.01500 -0.00001; energy -87217.809998
F1 -0.00004 -0.00050 -0.00122
F2 0.00064 -0.00115 -0.00148
F3 -0.00958 -0.00815 0.01908
F4 -0.00007 -0.00034 0.00254
F5 0.00608 0.00038 -0.00242
F6 -0.00020 -0.00005 0.00030
F7 0.00040 0.00152 0.00002
F8 -0.00414 0.00670 -0.00287
F9 0.00032 0.00055 0.00047
F10 0.00105 -0.00239 -0.00170
F11 -0.00049 0.00114 -0.00027
F12 -0.00085 0.00164 -0.00042
F13 0.10205 0.15223 0.03987
F14 0.00299 -0.01634 -0.00465
F15 0.00125 0.00083 0.00391
F16 0.00032 0.00039 -0.00213
F17 -0.00016 -0.00113 0.00171
F18 -0.00043 -0.00071 -0.00032
F19 0.00016 -0.00100 -0.00030
F20 -0.00674 0.00011 -0.00019
F21 0.00016 -0.00076 0.00005
F22 0.00394 -0.00593 0.00145
F23 -0.00566 -0.00538 -0.00555
F24 0.00098 -0.00200 -0.00074
F25 -0.00257 -0.00598 0.00193
F26 0.00521 -0.01204 0.00259
F27 -0.00078 -0.00184 -0.00075
F28 0.00037 -0.00040 0.00034
F29 0.00036 -0.00112 0.00292
F30 -0.00038 0.00115 -0.00101
F31 -0.00046 -0.00043 -0.00477
F32 -0.01094 -0.00222 -0.01520
F33 -0.00001 -0.00010 0.00020
F34 -0.00071 -0.00109 -0.00098
F35 0.00210 0.00230 -0.00149
F36 -0.00140 0.00132 0.00046
F37 -0.01924 -0.01537 -0.00210
F38 -0.00362 0.01415 0.00470
F39 0.00093 0.00061 -0.00029
F40 -0.00102 0.00195 -0.00125
F41 -0.00183 -0.00259 -0.00077
F42 0.00105 -0.00216 -0.00154
V1 -0.00699 0.01687 -0.00309
V2 -0.04897 -0.07996 -0.00286
V3 0.00026 -0.00605 0.00546
V4 -0.00030 0.00318 -0.00304
V5 0.00367 -0.00811 -0.00367
V6 0.00483 0.00857 0.00465
Mn1 0.00065 -0.00574 -0.00105
Mn2 -0.00229 0.00855 0.00479
Pd1 -0.01203 -0.04011 -0.03375
Pd2 0.00201 0.00627 0.00435
Pd3 -0.00074 0.00037 0.00033
Pd4 0.00087 0.00033 -0.00025

F13 moved by 0.00496 0.00700 0.01231; energy -87217.809784
F1 0.00010 -0.00050 0.00363
F2 -0.00023 0.00109 -0.00169
F3 -0.00522 -0.00396 -0.01201
F4 -0.00003 -0.00011 0.00123
F5 -0.00675 -0.00021 0.00225
F6 0.00018 0.00026 -0.00025
F7 -0.00228 -0.00162 -0.00025
F8 0.00537 -0.00937 0.00579
F9 0.00097 0.00109 0.00015
F10 -0.00048 0.00104 0.00012
F11 -0.00053 -0.00245 0.00039
F12 0.00234 -0.00209 -0.00026
F13 -0.09333 -0.13878 -0.10492
F14 -0.00353 0.01241 0.00221
F15 0.00146 -0.00170 -0.00048
F16 -0.00072 -0.00042 0.00150
F17 0.00026 0.00024 -0.00092
F18 0.00027 0.00142 -0.00005
F19 -0.00061 0.00040 -0.00043
F20 0.00911 0.00091 0.00016
F21 0.00062 0.00210 -0.00152
F22 -0.00204 0.00355 -0.00114
F23 0.00588 0.00798 0.00362
F24 -0.00094 0.00183 0.00068
F25 0.00150 0.00311 -0.00066
F26 -0.00658 0.01118 -0.00474
F27 0.00104 0.00178 0.00143
F28 -0.00032 0.00038 0.00014
F29 -0.00068 0.00065 -0.00028
F30 0.00057 -0.00013 0.00040
F31 0.00064 0.00079 0.00284
F32 0.01858 0.01230 0.01658
F33 -0.00025 -0.00052 0.00070
F34 -0.00048 0.00163 0.00075
F35 -0.00030 0.00028 0.00107
F36 -0.00035 -0.00147 0.00225
F37 0.01627 0.01550 0.00249
F38 0.00894 -0.01365 -0.00948
F39 0.00046 -0.00149 0.00137
F40 0.00119 0.00023 0.00095
F41 0.00066 0.00073 0.00078
F42 -0.00177 0.00408 0.00356
V1 0.00601 -0.01297 0.00390
V2 0.03539 0.04746 0.02629
V3 -0.00017 0.00076 -0.00742
V4 -0.00098 -0.00260 0.00055
V5 -0.00496 0.01292 -0.00070
V6 -0.00424 -0.00874 -0.00492
Mn1 -0.00326 0.00535 0.00442
Mn2 0.00313 -0.00720 -0.00388
Pd1 0.02152 0.06204 0.07157
Pd2 -0.00145 -0.00678 -0.00414
Pd3 0.00063 0.00048 -0.00154
Pd4 -0.00060 0.00079 -0.00208

F13 moved by -0.00496 -0.00700 -0.01231; energy -87217.809819
F1 0.00007 -0.00077 -0.00180
F2 0.00057 -0.00094 -0.00113
F3 0.00510 0.00401 0.01176
F4 -0.00010 -0.00018 0.00150
F5 0.00781 -0.00025 -0.00221
F6 0.00001 0.00014 0.00001
F7 0.00071 0.00238 -0.00051
F8 -0.00589 0.00782 -0.00536
F9 0.00049 0.00093 0.00006
F10 0.00097 -0.00232 -0.00176
F11 -0.00101 0.00059 -0.00014
F12 -0.00166 0.00287 -0.00119
F13 0.09526 0.13513 0.09808
F14 0.00370 -0.01146 -0.00135
F15 -0.00121 0.00212 0.00110
F16 0.00043 0.00001 -0.00214
F17 -0.00004 -0.00086 0.00123
F18 -0.00050 -0.00080 -0.00026
F19 -0.00008 -0.00099 -0.00021
F20 -0.00856 -0.00032 0.00044
F21 0.00008 -0.00017 0.00039
F22 0.00353 -0.00526 0.00144
F23 -0.00630 -0.00809 -0.00426
F24 0.00100 -0.00211 -0.00090
F25 -0.00217 -0.00502 0.00177
F26 0.00508 -0.00945 0.00434
F27 -0.00069 -0.00174 -0.00089
F28 0.00025 -0.00009 0.00009
F29 0.00035 -0.00080 0.00307
F30 -0.00073 0.00140 -0.00219
F31 -0.00052 -0.00049 -0.00557
F32 -0.01911 -0.01274 -0.01705
F33 0.00005 0.00012 -0.00045
F34 -0.00042 -0.00120 -0.00078
F35 0.00183 0.00156 -0.00130
F36 -0.00032 0.00067 -0.00078
F37 -0.01697 -0.01486 -0.00246
F38 -0.00886 0.01255 0.00861
F39 0.00107 0.00071 -0.00060
F40 -0.00066 0.00127 -0.00130
F41 -0.00211 -0.00275 -0.00098
F42 0.00122 -0.00269 -0.00182
V1 -0.00606 0.01298 -0.00386
V2 -0.03831 -0.05032 -0.02540
V3 -0.00161 -0.00311 0.00701
V4 -0.00052 0.00198 -0.00120
V5 0.00684 -0.01055 0.00107
V6 0.00581 0.00932 0.00556
Mn1 0.00193 -0.00610 -0.00392
Mn2 -0.00190 0.00799 0.00343
Pd1 -0.01992 -0.05520 -0.06456
Pd2 0.00208 0.00633 0.00380
Pd3 -0.00063 -0.00049 0.00153
Pd4 0.00059 -0.00078 0.00204

F14 moved by 0.01500 0.00000 -0.00003; energy -87217.810257
F1 0.00056 -0.00006 -0.00018
F2 -0.00007 -0.00036 -0.00075
F3 0.00231 -0.00542 -0.01253
F4 0.00011 -0.00043 -0.00070
F5 -0.00009 -0.00107 -0.00063
F6 0.00008 0.00037 -0.00040
F7 -0.00076 0.00091 -0.00050
F8 -0.00113 0.00010 -0.00029
F9 0.00035 0.00029 -0.00023
F10 -0.00073 -0.00305 -0.00162
F11 0.00060 0.00038 -0.00076
F12 0.00051 0.00067 -0.00105
F13 -0.00654 -0.00326 -0.00005
F14 -0.11708 0.08048 0.02193
F15 0.00178 0.00159 0.00269
F16 0.00140 0.00110 -0.00094
F17 0.00039 -0.00123 -0.00032
F18 -0.00009 -0.00008 0.00059
F19 0.01717 -0.00985 -0.00507
F20 0.00134 -0.00007 0.00039
F21 -0.00127 -0.00185 0.00029
F22 0.00112 -0.00148 0.00067
F23 -0.00060 -0.00094 -0.00076
F24 0.00036 -0.00058 0.00000
F25 -0.00500 -0.00686 0.00340
F26 0.00018 -0.00098 0.00032
F27 -0.00005 -0.00121 -0.00062
F28 0.00057 -0.00067 -0.00010
F29 -0.00038 -0.00061 0.00165
F30 -0.00002 0.00075 -0.00152
F31 -0.00003 0.00000 -0.00080
F32 0.00761 -0.00950 0.01142
F33 -0.00017 -0.00033 0.00035
F34 -0.00691 0.00780 0.00631
F35 0.00630 0.00783 -0.00699
F36 -0.00119 0.00102 0.00061
F37 0.01712 0.00389 0.00177
F38 0.00797 -0.01588 -0.00611
F39 0.00266 0.00130 0.00014
F40 0.00099 0.00141 -0.00036
F41 -0.00088 -0.00119 -0.00016
F42 0.00027 -0.00042 0.00016
V1 0.00332 0.00678 -0.00186
V2 0.05614 -0.03248 -0.00634
V3 -0.00760 -0.00963 0.00264
V4 -0.00258 0.00417 0.00283
V5 -0.00012 -0.00162 -0.00027
V6 0.00050 0.00219 -0.00084
Mn1 -0.00281 0.00536 0.00500
Mn2 0.03055 -0.01449 -0.00915
Pd1 0.00076 0.00285 0.00164
Pd2 -0.00708 -0.00540 -0.00380
Pd3 -0.00022 -0.00006 0.00019
Pd4 0.00042 -0.00016 0.00071

F14 moved by -0.01500 0.00000 0.00003; energy -87217.810241
F1 -0.00039 -0.00122 0.00198
F2 0.00041 0.00052 -0.00210
F3 -0.00249 0.00532 0.01252
F4 -0.00022 0.00024 0.00343
F5 0.00099 0.00066 0.00066
F6 0.00011 0.00002 0.00016
F7 -0.00079 -0.00016 -0.00026
F8 0.00058 -0.00159 0.00064
F9 0.00112 0.00173 0.00046
F10 0.00119 0.00160 -0.00022
F11 -0.00215 -0.00222 0.00101
F12 0.00015 0.00012 -0.00041
F13 0.00727 0.00255 -0.00008
F14 0.11998 -0.08321 -0.02170
F15 -0.00148 -0.00114 -0.00193
F16 -0.00166 -0.00151 0.00017
F17 -0.00019 0.00052 0.00063
F18 -0.00011 0.00080 -0.00090
F19 -0.01736 0.00884 0.00416
F20 -0.00064 0.00067 0.00026
F21 0.00200 0.00384 -0.00141
F22 0.00041 -0.00026 -0.00035
F23 0.00027 0.00092 0.00027
F24 -0.00029 0.00027 -0.00026
F25 0.00441 0.00516 -0.00236
F26 -0.00170 0.00276 -0.00065
F27 0.00041 0.00126 0.00112
F28 -0.00064 0.00099 0.00036
F29 0.00006 0.00048 0.00119
F30 -0.00015 0.00053 -0.00027
F31 0.00014 0.00019 -0.00193
F32 -0.00744 0.00989 -0.01147
F33 -0.00001 -0.00006 -0.00012
F34 0.00590 -0.00734 -0.00637
F35 -0.00487 -0.00612 0.00681
F36 0.00053 -0.00183 0.00086
F37 -0.01836 -0.00325 -0.00163
F38 -0.00825 0.01514 0.00539
F39 -0.00113 -0.00208 0.00061
F40 -0.00044 0.00006 0.00001
F41 -0.00059 -0.00084 -0.00007
F42 -0.00076 0.00173 0.00152
V1 -0.00343 -0.00695 0.00187
V2 -0.05908 0.03633 0.00730
V3 0.00584 0.00743 -0.00288
V4 0.00109 -0.00480 -0.00349
V5 0.00200 0.00394 0.00053
V6 0.00097 -0.00157 0.00148
Mn1 0.00158 -0.00628 -0.00463
Mn2 -0.02884 0.01511 0.00875
Pd1 -0.00138 -0.00242 -0.00130
Pd2 0.00765 0.00499 0.00351
Pd3 0.00022 0.00006 -0.00018
Pd4 -0.00042 0.00016 -0.00071

F14 moved by 0.00007 0.01500 0.00001; energy -87217.809957
F1 -0.00006 -0.00121 0.00085
F2 0.00070 0.00125 -0.00344
F3 -0.00679 0.00388 0.01595
F4 -0.00020 0.00060 0.00479
F5 0.00090 0.00121 0.00094
F6 0.00010 0.00005 0.00000
F7 -0.00108 -0.00076 0.00030
F8 0.00071 -0.00154 0.00115
F9 0.00162 0.00262 0.00089
F10 -0.00165 -0.00107 -0.00110
F11 -0.00190 -0.00192 0.00157
F12 0.00083 -0.00071 -0.00007
F13 0.00269 0.01651 0.00414
F14 0.08249 -0.15855 -0.07315
F15 0.00128 -0.00005 0.00293
F16 0.00010 -0.00111 -0.00360
F17 -0.00038 0.00100 0.00114
F18 -0.00004 0.00112 -0.00188
F19 -0.01688 0.00123 -0.00194
F20 -0.00057 0.00117 0.00036
F21 0.00380 0.00685 -0.00228
F22 0.00038 0.00112 -0.00065
F23 0.00079 0.00176 0.00067
F24 -0.00043 0.00033 -0.00063
F25 0.00885 0.02095 -0.00554
F26 -0.00340 0.00611 -0.00139
F27 0.00152 0.00289 0.00216
F28 -0.00120 0.00198 0.00078
F29 0.00032 0.00140 0.00156
F30 0.00015 0.00074 0.00185
F31 0.00005 0.00017 -0.00245
F32 -0.01246 0.00828 -0.01413
F33 0.00014 0.00002 -0.00024
F34 0.01119 0.00207 0.01047
F35 -0.00395 -0.00837 0.00393
F36 0.00069 -0.00166 0.00034
F37 -0.00788 -0.01438 -0.00450
F38 -0.01567 0.01573 0.00696
F39 -0.00077 -0.00172 0.00006
F40 0.00138 -0.00243 0.00059
F41 -0.00057 -0.00090 -0.00034
F42 -0.00097 0.00237 0.00169
V1 -0.00828 -0.01992 0.00410
V2 -0.02021 0.05577 0.00687
V3 0.00156 0.00877 0.00404
V4 0.00127 -0.00853 -0.00585
V5 0.00005 0.00440 -0.00704
V6 0.00091 -0.00270 0.00323
Mn1 0.00160 -0.00959 -0.00555
Mn2 -0.02006 0.06645 0.05386
Pd1 -0.00226 -0.00633 -0.00370
Pd2 0.00183 0.00505 0.00195
Pd3 0.00051 -0.00012 -0.00017
Pd4 -0.00076 -0.00027 -0.00049

F14 moved by -0.00007 -0.01500 -0.00001; energy -87217.809943
F1 0.00022 -0.00008 0.00099
F2 -0.00036 -0.00109 0.00062
F3 0.00648 -0.00409 -0.01591
F4 0.00011 -0.00083 -0.00209
F5 0.00000 -0.00163 -0.00090
F6 0.00009 0.00034 -0.00024
F7 -0.00048 0.00151 -0.00108
F8 -0.00125 0.00003 -0.00080
F9 -0.00017 -0.00062 -0.00068
F10 0.00233 -0.00045 -0.00091
F11 0.00034 0.00006 -0.00132
F12 -0.00017 0.00151 -0.00140
F13 -0.00207 -0.01666 -0.00414
F14 -0.07987 0.15914 0.07760
F15 -0.00102 0.00045 -0.00228
F16 -0.00038 0.00066 0.00290
F17 0.00059 -0.00170 -0.00083
F18 -0.00016 -0.00042 0.00158
F19 0.01665 -0.00173 0.00141
F20 0.00126 -0.00057 0.00029
F21 -0.00310 -0.00490 0.00117
F22 0.00111 -0.00283 0.00098
F23 -0.00112 -0.00178 -0.00116
F24 0.00049 -0.00063 0.00037
F25 -0.00952 -0.02309 0.00662
F26 0.00189 -0.00436 0.00107
F27 -0.00115 -0.00283 -0.00164
F28 0.00115 -0.00169 -0.00054
F29 -0.00066 -0.00154 0.00128
F30 -0.00032 0.00053 -0.00369
F31 0.00007 0.00003 -0.00026
F32 0.01245 -0.00811 0.01404
F33 -0.00032 -0.00041 0.00047
F34 -0.01254 -0.00154 -0.01059
F35 0.00529 0.01003 -0.00398
F36 -0.00134 0.00083 0.00113
F37 0.00740 0.01485 0.00455
F38 0.01527 -0.01658 -0.00768
F39 0.00228 0.00092 0.00070
F40 -0.00086 0.00393 -0.00094
F41 -0.00089 -0.00112 0.00012
F42 0.00048 -0.00107 -0.00002
V1 0.00829 0.01985 -0.00415
V2 0.01617 -0.05155 -0.00579
V3 -0.00323 -0.01090 -0.00440
V4 -0.00288 0.00803 0.00523
V5 0.00185 -0.00201 0.00745
V6 0.00056 0.00330 -0.00261
Mn1 -0.00282 0.00870 0.00591
Mn2 0.02326 -0.06950 -0.05883
Pd1 0.00161 0.00677 0.00399
Pd2 -0.00125 -0.00557 -0.00233
Pd3 -0.00051 0.00013 0.00020
Pd4 0.00075 0.00029 0.00051

F14 moved by 0.00496 0.00700 0.01231; energy -87217.810065
F1 -0.00020 -0.00133 0.00155
F2 0.00039 0.00066 -0.00282
F3 -0.01148 0.00979 0.01172
F4 -0.00012 0.00043 0.00416
F5 0.00054 0.00086 0.00056
F6 -0.00011 -0.00004 0.00031
F7 -0.00054 -0.00013 0.00084
F8 0.00009 -0.00061 0.00091
F9 0.00145 0.00217 0.00076
F10 -0.00181 -0.00052 -0.00428
F11 -0.00083 -0.00067 0.00111
F12 0.00115 -0.00081 0.00010
F13 0.00042 0.01062 0.00081
F14 0.01552 -0.10577 -0.12003
F15 0.00272 0.00126 0.00488
F16 -0.00009 -0.00100 -0.00321
F17 -0.00018 0.00062 0.00068
F18 -0.00005 0.00067 -0.00085
F19 -0.00876 -0.00257 -0.00702
F20 0.00001 0.00092 0.00028
F21 0.00222 0.00426 -0.00166
F22 -0.00005 0.00091 -0.00078
F23 0.00052 0.00121 0.00055
F24 0.00003 -0.00034 -0.00010
F25 0.00455 0.01058 -0.00475
F26 -0.00245 0.00405 -0.00098
F27 0.00161 0.00273 0.00188
F28 -0.00097 0.00151 0.00071
F29 -0.00001 0.00085 0.00106
F30 0.00032 0.00100 0.00203
F31 0.00019 -0.00008 -0.00096
F32 0.00335 -0.00650 -0.00747
F33 -0.00004 -0.00022 0.00010
F34 0.01011 0.00976 0.01465
F35 -0.00729 -0.00863 0.00741
F36 0.00073 -0.00216 0.00080
F37 -0.00382 -0.00950 -0.00583
F38 -0.00931 0.00787 0.00317
F39 -0.00076 -0.00220 0.00064
F40 0.00100 -0.00148 0.00035
F41 -0.00065 -0.00117 -0.00012
F42 -0.00071 0.00184 0.00158
V1 -0.00322 -0.01093 0.00349
V2 0.01947 0.00879 0.02381
V3 0.00356 0.00943 0.00221
V4 0.00053 -0.00680 -0.00450
V5 -0.00201 0.00091 -0.00920
V6 0.00037 -0.00066 0.00032
Mn1 0.00064 -0.00629 -0.00267
Mn2 -0.01318 0.07784 0.08658
Pd1 -0.00164 -0.00461 -0.00224
Pd2 -0.00127 0.00200 0.00247
Pd3 0.00047 0.00085 -0.00161
Pd4 -0.00043 0.00063 -0.00139

F14 moved by -0.00496 -0.00700 -0.01231; energy -87217.810017
F1 0.00036 0.00005 0.00026
F2 -0.00006 -0.00052 0.00001
F3 0.01088 -0.00959 -0.01171
F4 0.00001 -0.00069 -0.00147
F5 0.00036 -0.00129 -0.00054
F6 0.00031 0.00043 -0.00055
F7 -0.00101 0.00090 -0.00160
F8 -0.00066 -0.00086 -0.00057
F9 -0.00001 -0.00018 -0.00056
F10 0.00256 -0.00109 0.00246
F11 -0.00069 -0.00114 -0.00087
F12 -0.00048 0.00160 -0.00157
F13 0.00012 -0.01115 -0.00093
F14 -0.01789 0.11250 0.12610
F15 -0.00237 -0.00079 -0.00412
F16 -0.00019 0.00058 0.00254
F17 0.00040 -0.00131 -0.00036
F18 -0.00016 -0.00001 0.00056
F19 0.00840 0.00217 0.00667
F20 0.00070 -0.00034 0.00036
F21 -0.00154 -0.00235 0.00056
F22 0.00157 -0.00266 0.00112
F23 -0.00087 -0.00125 -0.00107
F24 0.00004 0.00003 -0.00014
F25 -0.00522 -0.01246 0.00588
F26 0.00095 -0.00232 0.00066
F27 -0.00124 -0.00269 -0.00136
F28 0.00093 -0.00124 -0.00048
F29 -0.00033 -0.00100 0.00180
F30 -0.00049 0.00027 -0.00386
F31 -0.00007 0.00031 -0.00175
F32 -0.00304 0.00653 0.00777
F33 -0.00015 -0.00018 0.00014
F34 -0.01170 -0.00976 -0.01532
F35 0.00883 0.01047 -0.00766
F36 -0.00139 0.00135 0.00067
F37 0.00334 0.01017 0.00593
F38 0.00925 -0.00906 -0.00400
F39 0.00231 0.00143 0.00013
F40 -0.00046 0.00299 -0.00070
F41 -0.00081 -0.00086 -0.00010
F42 0.00023 -0.00056 0.00007
V1 0.00319 0.01093 -0.00356
V2 -0.01938 -0.00849 -0.02360
V3 -0.00538 -0.01175 -0.00255
V4 -0.00216 0.00635 0.00388
V5 0.00386 0.00138 0.00952
V6 0.00111 0.00131 0.00030
Mn1 -0.00192 0.00551 0.00317
Mn2 0.01709 -0.08283 -0.09228
Pd1 0.00103 0.00509 0.00260
Pd2 0.00188 -0.00254 -0.00290
Pd3 -0.00047 -0.00082 0.00162
Pd4 0.00043 -0.00060 0.00140

F15 moved by 0.01500 0.00000 -0.00003; energy -87217.810824
F1 0.00011 -0.00066 0.00091
F2 0.00023 0.00007 -0.00145
F3 0.00129 -0.00017 0.00035
F4 0.00046 -0.00011 0.00166
F5 0.00114 -0.00013 -0.00003
F6 0.00053 0.00016 -0.00015
F7 0.00365 0.01114 -0.01866
F8 0.00193 -0.01269 -0.01603
F9 0.00117 0.00121 0.00049
F10 0.00032 -0.00040 -0.00048
F11 0.00561 0.01281 0.01763
F12 0.00653 -0.01150 0.01639
F13 0.00282 -0.00141 0.00117
F14 0.00168 0.00163 0.00216
F15 -0.04206 -0.00208 -0.01531
F16 -0.00057 -0.00014 -0.00091
F17 0.00021 -0.00032 0.00028
F18 -0.00025 0.00034 -0.00016
F19 -0.00066 -0.00020 -0.00022
F20 -0.00048 0.00073 0.00009
F21 0.00053 0.00119 -0.00066
F22 0.00089 -0.00101 0.00017
F23 -0.00052 -0.00047 -0.00035
F24 -0.00029 0.00023 -0.00004
F25 -0.00019 -0.00073 0.00055
F26 -0.00049 0.00050 -0.00005
F27 0.00042 0.00011 0.00011
F28 0.00041 -0.00008 -0.00018
F29 -0.00017 -0.00007 0.00157
F30 0.01172 0.00066 0.00059
F31 -0.00008 0.00007 -0.00136
F32 0.00057 0.00011 0.00046
F33 -0.00040 -0.00025 0.00015
F34 -0.00033 0.00031 0.00014
F35 0.00069 0.00082 0.00003
F36 0.00030 -0.00133 0.00118
F37 0.00232 -0.00019 -0.00146
F38 0.00146 -0.00026 -0.00109
F39 0.00114 0.00007 0.00025
F40 0.00036 0.00066 -0.00016
F41 -0.00107 -0.00158 -0.00032
F42 -0.00043 0.00117 0.00081
V1 -0.00073 0.00004 -0.00013
V2 -0.00613 -0.00038 -0.00105
V3 -0.00158 -0.00071 -0.00045
V4 -0.00215 -0.00049 -0.00079
V5 0.01127 0.00291 0.01450
V6 0.00210 0.00045 0.00033
Mn1 -0.00181 -0.00389 0.00182
Mn2 0.00097 -0.00079 -0.00158
Pd1 -0.00098 0.00389 -0.00060
Pd2 0.00051 0.00018 0.00035
Pd3 -0.00084 -0.00220 0.00127
Pd4 -0.00115 0.00279 -0.00173

F15 moved by -0.01500 0.00000 0.00003; energy -87217.810818
F1 0.00006 -0.00061 0.00089
F2 0.00010 0.00008 -0.00139
F3 -0.00156 -0.00002 -0.00062
F4 -0.00057 -0.00008 0.00105
F5 -0.00024 -0.00030 0.00007
F6 -0.00035 0.00024 -0.00009
F7 -0.00515 -0.01055 0.01822
F8 -0.00240 0.01139 0.01667
F9 0.00028 0.00083 -0.00026
F10 0.00016 -0.00091 -0.00120
F11 -0.00712 -0.01435 -0.01697
F12 -0.00585 0.01209 -0.01752
F13 -0.00230 0.00085 -0.00132
F14 -0.00157 -0.00064 -0.00143
F15 0.04273 0.00266 0.01846
F16 0.00028 -0.00030 0.00022
F17 0.00000 -0.00038 0.00001
F18 0.00005 0.00036 -0.00014
F19 -0.00005 -0.00040 -0.00043
F20 0.00118 -0.00013 0.00056
F21 0.00017 0.00075 -0.00046
F22 0.00063 -0.00075 0.00015
F23 0.00019 0.00045 -0.00015
F24 0.00036 -0.00054 -0.00021
F25 -0.00052 -0.00122 0.00056
F26 -0.00102 0.00125 -0.00027
F27 -0.00009 -0.00010 0.00037
F28 -0.00048 0.00040 0.00043
F29 -0.00016 -0.00008 0.00122
F30 -0.01186 0.00060 -0.00296
F31 0.00020 0.00013 -0.00136
F32 -0.00033 0.00008 -0.00020
F33 0.00021 -0.00014 0.00009
F34 -0.00057 0.00010 -0.00018
F35 0.00085 0.00101 -0.00028
F36 -0.00096 0.00054 0.00028
F37 -0.00283 0.00077 0.00150
F38 -0.00159 -0.00074 0.00028
F39 0.00041 -0.00083 0.00050
F40 0.00020 0.00082 -0.00019
F41 -0.00039 -0.00044 0.00009
F42 -0.00005 0.00012 0.00086
V1 0.00073 -0.00003 0.00018
V2 0.00616 0.00037 0.00109
V3 -0.00028 -0.00158 0.00022
V4 0.00069 -0.00014 0.00018
V5 -0.00999 -0.00081 -0.01728
V6 -0.00063 0.00017 0.00030
Mn1 0.00056 0.00303 -0.00142
Mn2 0.00028 0.00167 0.00119
Pd1 0.00035 -0.00346 0.00089
Pd2 0.00011 -0.00060 -0.00065
Pd3 0.00083 0.00218 -0.00127
Pd4 0.00115 -0.00281 0.00172

F15 moved by 0.00007 0.01500 0.00001; energy -87217.810808
F1 0.00009 -0.00051 0.00105
F2 0.00016 0.00033 -0.00131
F3 -0.00008 -0.00081 -0.00019
F4 0.00001 -0.00062 0.00177
F5 0.00051 0.00000 -0.00003
F6 0.00020 0.00028 -0.00021
F7 0.00826 0.00397 -0.01808
F8 -0.01110 0.00725 0.01914
F9 0.00027 0.00040 -0.00039
F10 0.00035 -0.00046 -0.00039
F11 0.01142 0.00534 0.01718
F12 -0.00955 0.00465 -0.01700
F13 -0.00174 -0.00091 -0.00123
F14 0.00144 0.00028 0.00125
F15 -0.00243 -0.04417 -0.02710
F16 -0.00006 -0.00060 -0.00189
F17 0.00008 -0.00040 0.00005
F18 -0.00010 0.00091 -0.00013
F19 -0.00007 0.00024 0.00072
F20 0.00138 0.00401 -0.00015
F21 0.00081 0.00178 -0.00089
F22 0.00033 -0.00024 0.00010
F23 0.00046 0.00132 0.00012
F24 -0.00047 0.00093 0.00002
F25 0.00010 -0.00026 0.00049
F26 -0.00140 0.00190 -0.00051
F27 -0.00008 -0.00007 0.00062
F28 0.00035 -0.00036 -0.00030
F29 -0.00019 0.00002 0.00127
F30 -0.00003 0.01240 0.00143
F31 0.00008 0.00050 -0.00123
F32 0.00008 -0.00029 -0.00006
F33 -0.00019 -0.00001 -0.00011
F34 -0.00023 0.00035 0.00036
F35 0.00085 0.00103 0.00001
F36 -0.00077 0.00037 0.00039
F37 -0.00191 -0.00027 0.00076
F38 0.00124 -0.00141 -0.00139
F39 0.00105 0.00017 0.00019
F40 0.00014 0.00091 -0.00009
F41 -0.00029 -0.00002 0.00015
F42 -0.00075 0.00209 0.00134
V1 0.00020 -0.00260 0.00020
V2 0.00018 0.00452 0.00056
V3 -0.00074 -0.00210 -0.00007
V4 -0.00061 0.00114 -0.00068
V5 0.00292 0.01539 0.02103
V6 0.00067 -0.00352 -0.00001
Mn1 -0.00378 -0.00378 0.00144
Mn2 -0.00048 -0.00048 -0.00183
Pd1 0.00232 -0.00357 0.00180
Pd2 0.00096 -0.00084 -0.00125
Pd3 -0.00067 -0.00201 0.00134
Pd4 0.00083 -0.00218 0.00175

F15 moved by -0.00007 -0.01500 -0.00001; energy -87217.810799
F1 0.00008 -0.00076 0.00075
F2 0.00018 -0.00018 -0.00153
F3 -0.00016 0.00062 -0.00007
F4 -0.00012 0.00042 0.00095
F5 0.00039 -0.00043 0.00007
F6 -0.00001 0.00011 -0.00002
F7 -0.00995 -0.00313 0.01760
F8 0.01027 -0.00868 -0.01832
F9 0.00119 0.00163 0.00061
F10 0.00013 -0.00085 -0.00129
F11 -0.01267 -0.00716 -0.01655
F12 0.01038 -0.00381 0.01582
F13 0.00229 0.00029 0.00111
F14 -0.00130 0.00077 -0.00046
F15 0.00285 0.04499 0.03001
F16 -0.00021 0.00016 0.00118
F17 0.00013 -0.00031 0.00024
F18 -0.00010 -0.00021 -0.00017
F19 -0.00065 -0.00085 -0.00141
F20 -0.00063 -0.00324 0.00079
F21 -0.00010 0.00016 -0.00023
F22 0.00119 -0.00152 0.00022
F23 -0.00080 -0.00135 -0.00061
F24 0.00054 -0.00124 -0.00027
F25 -0.00080 -0.00169 0.00062
F26 -0.00012 -0.00015 0.00018
F27 0.00042 0.00009 -0.00014
F28 -0.00042 0.00068 0.00056
F29 -0.00015 -0.00017 0.00151
F30 -0.00016 -0.01108 -0.00379
F31 0.00004 -0.00030 -0.00148
F32 0.00016 0.00048 0.00033
F33 0.00000 -0.00038 0.00035
F34 -0.00067 0.00007 -0.00040
F35 0.00068 0.00080 -0.00026
F36 0.00010 -0.00116 0.00106
F37 0.00134 0.00090 -0.00067
F38 -0.00138 0.00037 0.00058
F39 0.00051 -0.00092 0.00056
F40 0.00042 0.00057 -0.00026
F41 -0.00117 -0.00199 -0.00037
F42 0.00026 -0.00080 0.00033
V1 -0.00021 0.00260 -0.00014
V2 -0.00017 -0.00453 -0.00057
V3 -0.00112 -0.00021 -0.00016
V4 -0.00086 -0.00176 0.00007
V5 -0.00124 -0.01387 -0.02372
V6 0.00080 0.00414 0.00063
Mn1 0.00249 0.00294 -0.00104
Mn2 0.00176 0.00135 0.00145
Pd1 -0.00292 0.00401 -0.00149
Pd2 -0.00035 0.00040 0.00095
Pd3 0.00066 0.00199 -0.00134
Pd4 -0.00081 0.00216 -0.00176

F15 moved by 0.00496 0.00700 0.01231; energy -87217.808606
F1 0.00012 -0.00087 0.00371
F2 0.00016 0.00024 -0.00106
F3 0.00069 -0.00051 -0.00215
F4 0.00051 -0.00019 0.00300
F5 0.00026 -0.00011 -0.00089
F6 0.00027 -0.00012 -0.00031
F7 -0.00860 -0.00859 -0.00426
F8 -0.01667 0.01454 0.00849
F9 0.00147 0.00078 0.00078
F10 -0.00017 0.00181 0.00138
F11 0.01996 0.02049 0.01586
F12 0.01051 -0.01494 0.00490
F13 0.00246 -0.00392 -0.00020
F14 0.00309 0.00291 0.00390
F15 -0.02959 -0.04460 -0.37905
F16 -0.00065 -0.00160 0.01186
F17 0.00004 -0.00015 0.00164
F18 -0.00018 0.00049 -0.00076
F19 0.00019 0.00159 0.00215
F20 -0.00013 -0.00083 -0.00119
F21 0.00031 0.00089 -0.00053
F22 -0.00006 0.00048 0.00007
F23 -0.00027 0.00032 -0.00048
F24 0.00028 -0.00073 -0.00076
F25 0.00058 0.00071 0.00046
F26 -0.00103 0.00125 -0.00035
F27 0.00048 0.00176 0.00199
F28 -0.00059 0.00013 0.00072
F29 -0.00021 0.00010 0.00424
F30 0.00430 0.00671 0.02908
F31 0.00006 0.00003 -0.00078
F32 0.00046 -0.00044 0.00142
F33 0.00012 -0.00108 0.00042
F34 0.00019 0.00112 0.00139
F35 0.00093 0.00106 0.00090
F36 0.00163 -0.00332 0.00226
F37 -0.00272 0.00141 0.00191
F38 0.00055 -0.00354 -0.00226
F39 -0.00088 -0.00280 0.00177
F40 -0.00007 0.00108 0.00059
F41 -0.00130 -0.00224 -0.00085
F42 -0.00029 0.00154 0.00051
V1 0.00014 -0.00264 -0.00314
V2 -0.00356 0.00386 -0.00040
V3 -0.00110 0.00218 -0.01284
V4 -0.00113 -0.00198 -0.00508
V5 0.02046 0.02898 0.30983
V6 0.00123 0.00012 0.00066
Mn1 -0.00087 -0.00117 0.00824
Mn2 -0.00160 -0.00603 -0.00694
Pd1 -0.00037 0.00242 0.00643
Pd2 0.00167 -0.00443 -0.00429
Pd3 0.00103 0.00289 -0.00044
Pd4 -0.00212 0.00490 -0.00157

F15 moved by -0.00496 -0.00700 -0.01231; energy -87217.808695
F1 0.00006 -0.00040 -0.00191
F2 0.00017 -0.00009 -0.00176
F3 -0.00094 0.00033 0.00189
F4 -0.00062 -0.00001 -0.00028
F5 0.00063 -0.00032 0.00090
F6 -0.00008 0.00052 0.00007
F7 0.00708 0.00938 0.00312
F8 0.01568 -0.01573 -0.00815
F9 -0.00001 0.00122 -0.00056
F10 0.00066 -0.00310 -0.00303
F11 -0.02065 -0.02151 -0.01508
F12 -0.00977 0.01551 -0.00655
F13 -0.00186 0.00330 0.00011
F14 -0.00306 -0.00186 -0.00313
F15 0.02981 0.04490 0.35487
F16 0.00043 0.00124 -0.01273
F17 0.00017 -0.00056 -0.00132
F18 -0.00002 0.00021 0.00045
F19 -0.00088 -0.00221 -0.00282
F20 0.00081 0.00133 0.00183
F21 0.00037 0.00102 -0.00057
F22 0.00157 -0.00223 0.00026
F23 -0.00007 -0.00036 -0.00003
F24 -0.00020 0.00041 0.00050
F25 -0.00128 -0.00266 0.00066
F26 -0.00047 0.00047 0.00003
F27 -0.00015 -0.00173 -0.00148
F28 0.00052 0.00017 -0.00046
F29 -0.00013 -0.00025 -0.00136
F30 -0.00421 -0.00508 -0.02979
F31 0.00005 0.00017 -0.00194
F32 -0.00022 0.00063 -0.00111
F33 -0.00031 0.00068 -0.00018
F34 -0.00109 -0.00069 -0.00141
F35 0.00060 0.00078 -0.00115
F36 -0.00229 0.00252 -0.00080
F37 0.00212 -0.00072 -0.00175
F38 -0.00076 0.00246 0.00146
F39 0.00243 0.00204 -0.00101
F40 0.00062 0.00040 -0.00094
F41 -0.00016 0.00021 0.00061
F42 -0.00019 -0.00025 0.00114
V1 -0.00013 0.00269 0.00306
V2 0.00365 -0.00394 0.00029
V3 -0.00078 -0.00452 0.01254
V4 -0.00036 0.00138 0.00442
V5 -0.01924 -0.02784 -0.28564
V6 0.00024 0.00053 -0.00001
Mn1 -0.00027 0.00044 -0.00766
Mn2 0.00286 0.00684 0.00648
Pd1 -0.00035 -0.00186 -0.00605
Pd2 -0.00107 0.00393 0.00392
Pd3 -0.00103 -0.00289 0.00047
Pd4 0.00210 -0.00487 0.00160

F17 moved by 0.01500 0.00000 -0.00003; energy -87217.810860
F1 -0.00005 -0.00062 0.00082
F2 0.00065 0.00006 -0.00168
F3 -0.00005 -0.00003 -0.00080
F4 0.00084 0.00077 -0.00834
F5 0.00050 -0.00009 -0.00009
F6 -0.00067 -0.00007 0.00006
F7 -0.00031 0.00064 -0.00066
F8 -0.00010 -0.00071 -0.00003
F9 0.00466 0.01027 0.01210
F10 0.00468 -0.01351 0.01098
F11 -0.00070 -0.00080 0.00010
F12 0.00074 -0.00018 -0.00043
F13 0.00051 -0.00006 -0.00009
F14 0.00036 0.00004 0.00020
F15 0.00024 0.00019 0.00025
F16 -0.00028 -0.00021 -0.00039
F17 -0.03701 0.00008 0.04084
F18 -0.00064 0.00039 0.00112
F19 -0.00177 -0.00062 -0.00049
F20 0.00013 0.00032 0.00032
F21 0.00243 0.00171 -0.00020
F22 0.00389 -0.00164 0.00110
F23 -0.00018 0.00002 -0.00037
F24 0.00032 -0.00060 -0.00039
F25 0.00423 -0.00102 -0.00138
F26 0.00286 0.00132 -0.00204
F27 0.00544 0.00896 -0.00815
F28 0.00667 -0.00872 -0.01269
F29 0.00097 -0.00004 0.00145
F30 0.00027 0.00064 -0.00089
F31 0.00015 0.00016 -0.00126
F32 0.00019 0.00005 -0.00004
F33 0.00072 -0.00026 -0.00020
F34 0.00068 0.00007 0.00012
F35 0.00029 0.00022 0.00005
F36 -0.00081 0.00017 0.00051
F37 0.00000 0.00065 0.00020
F38 -0.00006 -0.00047 -0.00037
F39 0.00038 -0.00088 0.00048
F40 -0.00012 0.00129 -0.00027
F41 -0.00036 -0.00031 0.00018
F42 -0.00024 0.00069 0.00086
V1 -0.01099 -0.00017 0.00063
V2 -0.00070 -0.00009 0.00080
V3 0.00090 -0.00118 -0.00008
V4 0.01627 0.00129 -0.03286
V5 -0.00046 0.00129 0.00045
V6 0.00029 0.00014 0.00035
Mn1 -0.00057 -0.00051 -0.00001
Mn2 -0.00099 0.00599 0.00164
Pd1 -0.00015 -0.00065 0.00099
Pd2 -0.00136 -0.00412 -0.00218
Pd3 -0.00111 0.00294 0.00193
Pd4 -0.00055 -0.00280 -0.00217

F17 moved by -0.01500 0.00000 0.00003; energy -87217.810850
F1 0.00022 -0.00065 0.00099
F2 -0.00032 0.00009 -0.00113
F3 -0.00018 -0.00007 0.00055
F4 -0.00067 -0.00107 0.01143
F5 0.00041 -0.00035 0.00013
F6 0.00089 0.00048 -0.00029
F7 -0.00124 0.00013 -0.00009
F8 -0.00046 -0.00077 0.00038
F9 -0.00312 -0.00828 -0.01204
F10 -0.00409 0.01238 -0.01289
F11 -0.00082 -0.00102 0.00015
F12 -0.00007 0.00098 -0.00103
F13 0.00010 -0.00059 0.00001
F14 -0.00022 0.00100 0.00059
F15 0.00003 0.00024 0.00047
F16 0.00001 -0.00021 -0.00032
F17 0.03844 -0.00054 -0.04257
F18 0.00040 0.00024 -0.00142
F19 0.00108 0.00001 -0.00016
F20 0.00056 0.00027 0.00033
F21 -0.00173 0.00020 -0.00088
F22 -0.00235 -0.00006 -0.00076
F23 -0.00017 -0.00006 -0.00015
F24 -0.00026 0.00031 0.00016
F25 -0.00504 -0.00085 0.00256
F26 -0.00446 0.00036 0.00180
F27 -0.00512 -0.00881 0.00840
F28 -0.00676 0.00891 0.01266
F29 -0.00131 -0.00011 0.00138
F30 -0.00044 0.00064 -0.00090
F31 -0.00002 0.00011 -0.00146
F32 0.00003 0.00004 0.00033
F33 -0.00092 -0.00013 0.00044
F34 -0.00159 0.00036 -0.00016
F35 0.00124 0.00160 -0.00029
F36 0.00015 -0.00096 0.00095
F37 -0.00061 0.00000 -0.00012
F38 -0.00008 -0.00058 -0.00043
F39 0.00117 0.00012 0.00027
F40 0.00068 0.00018 -0.00007
F41 -0.00110 -0.00171 -0.00039
F42 -0.00025 0.00058 0.00080
V1 0.01105 0.00018 -0.00067
V2 0.00071 0.00011 -0.00084
V3 -0.00276 -0.00110 -0.00021
V4 -0.01925 -0.00215 0.03465
V5 0.00229 0.00100 -0.00020
V6 0.00121 0.00049 0.00025
Mn1 -0.00069 -0.00027 0.00042
Mn2 0.00223 -0.00518 -0.00201
Pd1 -0.00047 0.00114 -0.00068
Pd2 0.00199 0.00363 0.00188
Pd3 0.00113 -0.00296 -0.00195
Pd4 0.00055 0.00276 0.00215

F17 moved by 0.00007 0.01500 0.00001; energy -87217.810840
F1 0.00005 -0.00023 0.00063
F2 0.00019 -0.00042 -0.00115
F3 -0.00009 0.00018 -0.00007
F4 -0.00079 0.00419 -0.00094
F5 0.00033 -0.00008 -0.00029
F6 -0.00044 0.00017 0.00044
F7 -0.00120 -0.00028 -0.00004
F8 -0.00010 -0.00085 -0.00003
F9 0.00761 0.00757 0.01266
F10 -0.01138 0.01269 -0.01467
F11 -0.00109 -0.00108 -0.00012
F12 0.00096 -0.00054 -0.00025
F13 0.00081 0.00045 -0.00001
F14 -0.00079 0.00189 0.00115
F15 0.00017 0.00017 0.00063
F16 -0.00015 0.00034 -0.00050
F17 0.00066 -0.03946 0.03753
F18 -0.00005 -0.00048 -0.00022
F19 -0.00048 0.00540 0.00048
F20 -0.00002 0.00074 -0.00052
F21 -0.00090 -0.00015 -0.00072
F22 0.00236 -0.00244 0.00088
F23 0.00005 0.00025 -0.00043
F24 -0.00021 0.00038 0.00021
F25 -0.00347 -0.00271 0.00223
F26 0.00209 -0.00014 -0.00116
F27 0.00710 0.00452 -0.00763
F28 -0.00539 0.00133 0.01023
F29 -0.00014 -0.00075 0.00146
F30 -0.00012 0.00025 -0.00142
F31 0.00005 0.00039 -0.00181
F32 0.00008 0.00044 -0.00003
F33 0.00042 -0.00019 -0.00012
F34 -0.00137 0.00045 -0.00009
F35 0.00183 0.00304 -0.00074
F36 -0.00127 0.00130 0.00037
F37 0.00030 0.00137 0.00055
F38 -0.00052 0.00024 -0.00025
F39 0.00150 0.00095 0.00012
F40 -0.00055 0.00239 -0.00056
F41 -0.00023 0.00013 0.00044
F42 -0.00036 0.00080 0.00062
V1 -0.00035 0.00761 -0.00074
V2 0.00002 -0.00277 -0.00013
V3 -0.00089 -0.00710 0.00069
V4 0.00159 0.01353 -0.03230
V5 0.00090 0.00309 0.00047
V6 0.00042 -0.00072 0.00115
Mn1 0.00067 -0.00123 0.00147
Mn2 0.00588 -0.00562 -0.00322
Pd1 -0.00105 -0.00064 0.00124
Pd2 -0.00246 -0.00343 -0.00162
Pd3 0.00059 -0.00148 -0.00131
Pd4 -0.00082 -0.00350 -0.00251

F17 moved by -0.00007 -0.01500 -0.00001; energy -87217.810846
F1 0.00012 -0.00104 0.00117
F2 0.00014 0.00057 -0.00167
F3 -0.00013 -0.00023 -0.00018
F4 0.00079 -0.00450 0.00412
F5 0.00059 -0.00036 0.00034
F6 0.00065 0.00024 -0.00068
F7 -0.00036 0.00105 -0.00071
F8 -0.00046 -0.00064 0.00039
F9 -0.00621 -0.00552 -0.01268
F10 0.01159 -0.01383 0.01255
F11 -0.00043 -0.00075 0.00037
F12 -0.00029 0.00135 -0.00121
F13 -0.00020 -0.00110 -0.00005
F14 0.00093 -0.00086 -0.00036
F15 0.00010 0.00026 0.00009
F16 -0.00013 -0.00077 -0.00022
F17 0.00019 0.03936 -0.03928
F18 -0.00019 0.00108 -0.00011
F19 -0.00023 -0.00574 -0.00109
F20 0.00072 -0.00016 0.00119
F21 0.00160 0.00208 -0.00038
F22 -0.00085 0.00070 -0.00056
F23 -0.00040 -0.00029 -0.00011
F24 0.00027 -0.00066 -0.00043
F25 0.00274 0.00078 -0.00110
F26 -0.00364 0.00189 0.00086
F27 -0.00666 -0.00453 0.00795
F28 0.00537 -0.00093 -0.01017
F29 -0.00020 0.00060 0.00134
F30 -0.00005 0.00102 -0.00037
F31 0.00008 -0.00009 -0.00091
F32 0.00014 -0.00040 0.00032
F33 -0.00063 -0.00021 0.00037
F34 0.00046 -0.00002 0.00005
F35 -0.00030 -0.00122 0.00049
F36 0.00061 -0.00210 0.00109
F37 -0.00092 -0.00073 -0.00049
F38 0.00038 -0.00127 -0.00053
F39 0.00005 -0.00171 0.00063
F40 0.00111 -0.00092 0.00021
F41 -0.00123 -0.00216 -0.00064
F42 -0.00012 0.00048 0.00103
V1 0.00037 -0.00763 0.00077
V2 -0.00001 0.00278 0.00009
V3 -0.00098 0.00482 -0.00095
V4 -0.00357 -0.01514 0.03430
V5 0.00094 -0.00080 -0.00023
V6 0.00109 0.00134 -0.00053
Mn1 -0.00195 0.00043 -0.00107
Mn2 -0.00457 0.00644 0.00283
Pd1 0.00044 0.00112 -0.00093
Pd2 0.00305 0.00297 0.00132
Pd3 -0.00057 0.00145 0.00129
Pd4 0.00078 0.00348 0.00250

F17 moved by 0.00496 0.00700 0.01231; energy -87217.809420
F1 0.00005 -0.00033 0.00131
F2 0.00012 0.00008 0.00006
F3 -0.00006 -0.00025 0.00270
F4 0.00750 0.00048 0.02931
F5 0.00063 -0.00097 0.00085
F6 -0.00009 0.00116 0.00054
F7 -0.00160 -0.00022 0.00042
F8 0.00046 -0.00239 0.00111
F9 0.01568 0.01997 0.01758
F10 0.00710 -0.01299 -0.00463
F11 -0.00068 -0.00219 0.00119
F12 0.00165 -0.00040 0.00019
F13 -0.00009 -0.00114 -0.00011
F14 -0.00062 0.00182 0.00090
F15 0.00030 0.00011 0.00192
F16 -0.00020 0.00007 -0.00104
F17 0.01979 0.01115 -0.29167
F18 0.00085 -0.00010 0.01611
F19 -0.00181 0.00623 -0.00174
F20 0.00067 -0.00087 0.00136
F21 0.00121 -0.00005 0.00038
F22 0.00312 -0.00010 0.00045
F23 -0.00070 -0.00076 0.00030
F24 -0.00201 0.00300 0.00199
F25 -0.00347 -0.00034 0.00084
F26 -0.00137 -0.00027 0.00045
F27 -0.00582 -0.00734 -0.00788
F28 -0.01350 0.01139 0.00732
F29 -0.00019 -0.00042 -0.00085
F30 0.00018 0.00034 -0.00006
F31 0.00072 0.00034 0.00165
F32 0.00010 0.00012 0.00053
F33 0.00034 0.00017 -0.00032
F34 -0.00026 0.00042 -0.00071
F35 0.00114 0.00153 -0.00056
F36 -0.00131 0.00145 0.00004
F37 0.00010 0.00106 0.00035
F38 0.00033 -0.00157 -0.00046
F39 0.00155 0.00119 -0.00017
F40 -0.00034 0.00177 -0.00063
F41 0.00133 0.00270 0.00203
F42 0.00019 -0.00023 0.00148
V1 0.00009 0.00248 -0.00005
V2 -0.00003 0.00003 -0.00321
V3 -0.00054 -0.00499 0.00073
V4 -0.03021 -0.01982 0.23761
V5 -0.00067 0.00423 -0.00404
V6 0.00032 -0.00200 -0.01243
Mn1 -0.00194 0.00391 -0.00281
Mn2 0.00503 -0.00337 0.00736
Pd1 0.00031 0.00363 -0.00195
Pd2 -0.00282 -0.00421 0.00401
Pd3 0.00212 -0.00489 -0.00285
Pd4 -0.00263 -0.00862 -0.00489

F17 moved by -0.00496 -0.00700 -0.01231; energy -87217.809370
F1 0.00012 -0.00094 0.00050
F2 0.00021 0.00006 -0.00291
F3 -0.00016 0.00016 -0.00300
F4 -0.00794 -0.00088 -0.02723
F5 0.00028 0.00054 -0.00082
F6 0.00030 -0.00077 -0.00077
F7 0.00005 0.00099 -0.00117
F8 -0.00102 0.00093 -0.00078
F9 -0.01468 -0.01847 -0.01802
F10 -0.00654 0.01163 0.00315
F11 -0.00085 0.00038 -0.00096
F12 -0.00100 0.00121 -0.00166
F13 0.00071 0.00052 0.00003
F14 0.00077 -0.00078 -0.00011
F15 -0.00003 0.00032 -0.00121
F16 -0.00008 -0.00049 0.00034
F17 -0.02288 -0.01536 0.30731
F18 -0.00103 0.00069 -0.01601
F19 0.00109 -0.00670 0.00108
F20 0.00000 0.00147 -0.00074
F21 -0.00051 0.00198 -0.00149
F22 -0.00151 -0.00166 -0.00011
F23 0.00034 0.00071 -0.00084
F24 0.00207 -0.00328 -0.00222
F25 0.00278 -0.00161 0.00024
F26 -0.00007 0.00200 -0.00081
F27 0.00614 0.00732 0.00860
F28 0.01363 -0.01121 -0.00702
F29 -0.00012 0.00026 0.00363
F30 -0.00035 0.00093 -0.00173
F31 -0.00058 -0.00008 -0.00434
F32 0.00013 -0.00002 -0.00025
F33 -0.00055 -0.00057 0.00057
F34 -0.00065 0.00000 0.00067
F35 0.00038 0.00029 0.00032
F36 0.00065 -0.00225 0.00143
F37 -0.00071 -0.00042 -0.00027
F38 -0.00048 0.00054 -0.00033
F39 0.00000 -0.00195 0.00093
F40 0.00091 -0.00030 0.00029
F41 -0.00278 -0.00473 -0.00224
F42 -0.00067 0.00149 0.00016
V1 -0.00025 -0.00236 0.00017
V2 0.00003 -0.00005 0.00325
V3 -0.00131 0.00269 -0.00103
V4 0.03253 0.02345 -0.25320
V5 0.00255 -0.00197 0.00431
V6 0.00117 0.00265 0.01301
Mn1 0.00069 -0.00475 0.00329
Mn2 -0.00377 0.00431 -0.00772
Pd1 -0.00094 -0.00319 0.00233
Pd2 0.00342 0.00373 -0.00431
Pd3 -0.00211 0.00490 0.00282
Pd4 0.00262 0.00867 0.00487

F19 moved by 0.01500 0.00000 -0.00003; energy -87217.809254
F1 -0.00058 -0.00049 0.00034
F2 0.00083 0.00002 -0.00143
F3 0.00100 -0.00051 -0.00055
F4 -0.00117 0.00058 0.00118
F5 0.00043 -0.00032 0.00002
F6 0.00018 0.00029 -0.00015
F7 -0.00090 0.00045 -0.00045
F8 -0.00038 -0.00062 0.00021
F9 0.00064 0.00134 0.00015
F10 -0.00623 0.01011 0.00729
F11 -0.00058 -0.00069 0.00024
F12 0.00001 0.00092 -0.00059
F13 0.00053 -0.00081 -0.00018
F14 0.01692 -0.01568 -0.00698
F15 -0.00016 0.00049 0.00093
F16 -0.00096 0.00076 -0.00112
F17 -0.00130 -0.00044 -0.00089
F18 -0.00031 0.00000 0.00052
F19 -0.24932 0.00220 -0.04214
F20 0.00038 0.00025 0.00036
F21 0.00094 0.00105 -0.00065
F22 0.00693 -0.00753 0.00275
F23 -0.00026 -0.00025 -0.00032
F24 -0.00007 -0.00007 -0.00015
F25 0.00735 0.00604 -0.00181
F26 -0.00001 0.00032 -0.00001
F27 -0.00193 -0.00590 -0.00505
F28 -0.00081 0.00070 0.00014
F29 0.00053 0.00006 0.00077
F30 0.00003 0.00087 -0.00025
F31 0.00012 -0.00010 -0.00092
F32 0.00139 -0.00037 0.00053
F33 -0.00011 -0.00017 0.00015
F34 0.01264 0.00053 0.00537
F35 -0.00155 -0.00374 0.00334
F36 -0.00114 0.00034 0.00043
F37 0.00722 0.00713 0.00370
F38 0.00088 -0.00143 -0.00069
F39 0.00092 0.00009 0.00035
F40 -0.00226 0.00676 -0.00412
F41 -0.00075 -0.00103 0.00012
F42 -0.00015 0.00038 0.00088
V1 -0.00993 0.00015 0.00120
V2 -0.01157 0.00414 0.00089
V3 0.00683 -0.00366 0.00166
V4 0.00882 -0.00283 0.00228
V5 0.00147 -0.00005 -0.00146
V6 0.00101 0.00104 -0.00092
Mn1 -0.00076 0.00004 0.00019
Mn2 0.15767 0.00019 0.05472
Pd1 -0.00010 0.00073 0.00040
Pd2 0.05783 -0.00024 -0.02014
Pd3 -0.00011 -0.00040 0.00017
Pd4 -0.00014 -0.00062 -0.00030

F19 moved by -0.01500 0.00000 0.00003; energy -87217.809215
F1 0.00076 -0.00079 0.00149
F2 -0.00052 0.00013 -0.00137
F3 -0.00130 0.00032 0.00032
F4 0.00112 -0.00079 0.00155
F5 0.00046 -0.00010 0.00001
F6 0.00000 0.00010 -0.00008
F7 -0.00065 0.00031 -0.00032
F8 -0.00017 -0.00088 0.00013
F9 0.00084 0.00067 0.00007
F10 0.00756 -0.01238 -0.00966
F11 -0.00098 -0.00116 -0.00001
F12 0.00066 -0.00013 -0.00089
F13 0.00006 0.00021 0.00008
F14 -0.01758 0.01798 0.00862
F15 0.00044 -0.00009 -0.00029
F16 0.00070 -0.00126 0.00050
F17 0.00154 -0.00020 0.00133
F18 0.00012 0.00074 -0.00087
F19 0.25875 -0.00300 0.05102
F20 0.00032 0.00034 0.00029
F21 -0.00027 0.00086 -0.00044
F22 -0.00554 0.00590 -0.00245
F23 -0.00006 0.00024 -0.00017
F24 0.00015 -0.00024 -0.00012
F25 -0.00821 -0.00824 0.00308
F26 -0.00150 0.00140 -0.00031
F27 0.00239 0.00624 0.00577
F28 0.00077 -0.00041 0.00012
F29 -0.00088 -0.00022 0.00209
F30 -0.00021 0.00039 -0.00162
F31 -0.00002 0.00030 -0.00184
F32 -0.00119 0.00061 -0.00024
F33 -0.00007 -0.00022 0.00007
F34 -0.01658 -0.00008 -0.00585
F35 0.00331 0.00563 -0.00356
F36 0.00050 -0.00116 0.00104
F37 -0.00806 -0.00680 -0.00375
F38 -0.00110 0.00042 -0.00010
F39 0.00063 -0.00087 0.00041
F40 0.00285 -0.00542 0.00384
F41 -0.00071 -0.00099 -0.00036
F42 -0.00034 0.00093 0.00079
V1 0.01021 -0.00007 -0.00133
V2 0.01214 -0.00435 -0.00104
V3 -0.00889 0.00151 -0.00210
V4 -0.01082 0.00229 -0.00313
V5 0.00040 0.00244 0.00191
V6 0.00045 -0.00047 0.00166
Mn1 -0.00048 -0.00088 0.00023
Mn2 -0.17128 0.00067 -0.06185
Pd1 -0.00054 -0.00028 -0.00009
Pd2 -0.04947 -0.00018 0.01724
Pd3 0.00011 0.00041 -0.00016
Pd4 0.00015 0.00063 0.00033

F19 moved by 0.00007 0.01500 0.00001; energy -87217.810856
F1 0.00023 -0.00030 -0.00073
F2 0.00029 0.00024 -0.00216
F3 -0.00006 -0.00004 0.00058
F4 0.00009 0.00008 0.00308
F5 0.00050 -0.00009 0.00000
F6 -0.00002 0.00035 -0.00010
F7 -0.00089 0.00029 -0.00016
F8 -0.00048 -0.00048 0.00033
F9 0.00152 0.00235 0.00084
F10 0.00734 0.00018 0.00572
F11 -0.00056 -0.00070 0.00031
F12 0.00046 0.00031 -0.00055
F13 0.00054 0.00038 0.00029
F14 -0.00922 0.00190 0.00036
F15 0.00024 0.00077 0.00233
F16 0.00029 0.00349 -0.00395
F17 -0.00022 0.00510 0.00492
F18 -0.00008 0.00079 -0.00183
F19 0.00068 -0.03728 -0.00797
F20 0.00031 0.00053 0.00030
F21 0.00097 0.00187 -0.00091
F22 0.00002 -0.00092 0.00035
F23 0.00002 0.00022 -0.00042
F24 0.00017 -0.00024 -0.00048
F25 0.00435 0.00187 -0.00062
F26 -0.00110 0.00170 -0.00046
F27 -0.00208 -0.00026 0.00177
F28 -0.00105 0.00154 0.00084
F29 -0.00006 0.00015 0.00140
F30 -0.00001 0.00077 0.00013
F31 -0.00014 0.00024 -0.00239
F32 0.00009 0.00029 0.00028
F33 0.00002 -0.00011 0.00006
F34 -0.00018 -0.00766 0.00050
F35 -0.00052 0.00522 -0.00567
F36 -0.00130 0.00124 0.00013
F37 0.00130 0.00052 0.00010
F38 -0.00044 0.00033 0.00001
F39 0.00198 0.00118 -0.00032
F40 0.00184 0.00123 -0.00168
F41 -0.00088 -0.00110 -0.00035
F42 -0.00037 0.00084 0.00064
V1 -0.00210 -0.00320 0.00134
V2 0.00036 -0.00212 -0.00152
V3 -0.00342 -0.00735 0.00735
V4 0.00059 -0.00397 -0.00883
V5 0.00074 0.00060 -0.00349
V6 0.00078 -0.00032 0.00361
Mn1 -0.00064 -0.00150 0.00022
Mn2 0.00036 0.02492 0.00623
Pd1 -0.00030 -0.00069 0.00015
Pd2 0.00003 0.00888 0.00039
Pd3 -0.00003 -0.00091 0.00004
Pd4 0.00006 -0.00113 0.00000

F19 moved by -0.00007 -0.01500 -0.00001; energy -87217.810865
F1 -0.00006 -0.00097 0.00252
F2 0.00004 -0.00009 -0.00068
F3 -0.00017 -0.00015 -0.00086
F4 -0.00022 -0.00027 -0.00038
F5 0.00040 -0.00034 0.00003
F6 0.00021 0.00004 -0.00014
F7 -0.00065 0.00048 -0.00060
F8 -0.00008 -0.00100 0.00002
F9 -0.00006 -0.00032 -0.00062
F10 -0.00702 -0.00132 -0.00745
F11 -0.00097 -0.00112 -0.00007
F12 0.00020 0.00049 -0.00091
F13 0.00005 -0.00103 -0.00040
F14 0.00929 -0.00098 0.00042
F15 0.00004 -0.00032 -0.00160
F16 -0.00054 -0.00376 0.00314
F17 0.00042 -0.00605 -0.00474
F18 -0.00012 -0.00010 0.00153
F19 -0.00195 0.03668 0.00673
F20 0.00040 0.00006 0.00035
F21 -0.00027 0.00006 -0.00020
F22 0.00152 -0.00082 -0.00003
F23 -0.00036 -0.00024 -0.00007
F24 -0.00010 -0.00007 0.00022
F25 -0.00511 -0.00381 0.00175
F26 -0.00041 0.00004 0.00013
F27 0.00245 0.00030 -0.00130
F28 0.00097 -0.00122 -0.00059
F29 -0.00027 -0.00029 0.00142
F30 -0.00016 0.00051 -0.00193
F31 0.00025 -0.00004 -0.00032
F32 0.00016 -0.00011 0.00001
F33 -0.00021 -0.00028 0.00018
F34 -0.00065 0.00809 -0.00054
F35 0.00200 -0.00336 0.00531
F36 0.00063 -0.00203 0.00133
F37 -0.00185 0.00012 0.00000
F38 0.00029 -0.00140 -0.00083
F39 -0.00042 -0.00194 0.00107
F40 -0.00125 0.00023 0.00132
F41 -0.00058 -0.00093 0.00013
F42 -0.00011 0.00045 0.00102
V1 0.00210 0.00319 -0.00132
V2 -0.00042 0.00218 0.00153
V3 0.00156 0.00507 -0.00754
V4 -0.00201 0.00326 0.00832
V5 0.00111 0.00168 0.00374
V6 0.00069 0.00097 -0.00300
Mn1 -0.00062 0.00067 0.00022
Mn2 0.00242 -0.02405 -0.00605
Pd1 -0.00032 0.00116 0.00019
Pd2 -0.00017 -0.00933 -0.00045
Pd3 0.00002 0.00090 -0.00003
Pd4 -0.00006 0.00112 0.00001

F19 moved by 0.00496 0.00700 0.01231; energy -87217.810236
F1 -0.00020 -0.00073 0.00050
F2 0.00040 0.00000 -0.00176
F3 0.00041 -0.00024 -0.00012
F4 -0.00059 0.00071 0.00254
F5 0.00047 -0.00023 0.00017
F6 0.00007 0.00030 0.00004
F7 -0.00094 0.00048 0.00016
F8 -0.00069 -0.00021 0.00049
F9 0.00146 0.00245 0.00074
F10 0.00614 0.01104 0.01257
F11 -0.00021 -0.00030 0.00047
F12 0.00042 0.00060 -0.00013
F13 0.00055 -0.00018 -0.00006
F14 -0.00232 -0.00563 -0.00666
F15 0.00017 0.00145 0.00345
F16 -0.00041 0.00142 -0.00350
F17 -0.00064 0.00283 0.00034
F18 -0.00016 -0.00026 0.00074
F19 -0.11759 -0.02268 -0.08496
F20 0.00038 0.00037 0.00031
F21 0.00051 0.00099 -0.00075
F22 0.00340 -0.00329 0.00042
F23 -0.00031 -0.00025 -0.00015
F24 -0.00008 -0.00023 0.00032
F25 0.00184 0.00092 -0.00133
F26 -0.00044 0.00070 -0.00027
F27 -0.00290 0.00007 0.00074
F28 -0.00136 0.00184 0.00062
F29 0.00012 0.00003 0.00028
F30 0.00011 0.00108 0.00101
F31 0.00017 -0.00017 -0.00067
F32 0.00053 -0.00001 -0.00034
F33 -0.00006 -0.00017 0.00019
F34 0.00841 -0.00304 -0.00281
F35 -0.00013 -0.00515 0.00280
F36 -0.00062 -0.00043 0.00055
F37 0.00470 0.00310 0.00021
F38 0.00012 -0.00040 -0.00038
F39 0.00073 -0.00044 0.00026
F40 -0.00059 0.00098 -0.00093
F41 -0.00052 -0.00089 0.00039
F42 -0.00009 0.00041 0.00099
V1 -0.00357 0.00068 0.00234
V2 -0.00492 -0.00003 0.00055
V3 0.00311 0.00126 0.00424
V4 0.00510 -0.00852 -0.00265
V5 0.00067 -0.00166 -0.00635
V6 0.00063 0.00172 -0.00184
Mn1 -0.00085 -0.00063 -0.00007
Mn2 0.11139 0.01746 0.06737
Pd1 -0.00012 0.00009 0.00013
Pd2 -0.01155 0.00423 0.01228
Pd3 0.00042 -0.00060 -0.00104
Pd4 -0.00057 -0.00084 -0.00142

F19 moved by -0.00496 -0.00700 -0.01231; energy -87217.810232
F1 0.00037 -0.00055 0.00132
F2 -0.00007 0.00015 -0.00107
F3 -0.00066 0.00005 -0.00016
F4 0.00049 -0.00091 0.00019
F5 0.00042 -0.00019 -0.00014
F6 0.00012 0.00009 -0.00027
F7 -0.00062 0.00028 -0.00091
F8 0.00012 -0.00126 -0.00014
F9 0.00001 -0.00043 -0.00051
F10 -0.00602 -0.01278 -0.01484
F11 -0.00132 -0.00152 -0.00022
F12 0.00024 0.00020 -0.00133
F13 0.00005 -0.00045 -0.00005
F14 0.00258 0.00678 0.00760
F15 0.00010 -0.00099 -0.00269
F16 0.00014 -0.00185 0.00277
F17 0.00086 -0.00357 0.00000
F18 -0.00004 0.00096 -0.00105
F19 0.12449 0.02170 0.08626
F20 0.00033 0.00023 0.00034
F21 0.00019 0.00095 -0.00036
F22 -0.00191 0.00158 -0.00012
F23 -0.00003 0.00023 -0.00035
F24 0.00016 -0.00009 -0.00057
F25 -0.00250 -0.00284 0.00245
F26 -0.00107 0.00105 -0.00006
F27 0.00332 0.00002 -0.00019
F28 0.00129 -0.00152 -0.00036
F29 -0.00045 -0.00018 0.00256
F30 -0.00028 0.00019 -0.00281
F31 -0.00006 0.00037 -0.00205
F32 -0.00030 0.00020 0.00062
F33 -0.00013 -0.00023 0.00005
F34 -0.00998 0.00354 0.00278
F35 0.00167 0.00699 -0.00301
F36 -0.00003 -0.00039 0.00092
F37 -0.00523 -0.00248 -0.00015
F38 -0.00028 -0.00065 -0.00043
F39 0.00081 -0.00034 0.00050
F40 0.00116 0.00043 0.00062
F41 -0.00094 -0.00114 -0.00061
F42 -0.00039 0.00088 0.00067
V1 0.00360 -0.00071 -0.00235
V2 0.00496 0.00002 -0.00054
V3 -0.00499 -0.00345 -0.00454
V4 -0.00672 0.00791 0.00194
V5 0.00119 0.00393 0.00659
V6 0.00084 -0.00109 0.00248
Mn1 -0.00041 -0.00021 0.00051
Mn2 -0.11661 -0.01618 -0.06967
Pd1 -0.00050 0.00036 0.00021
Pd2 0.01188 -0.00457 -0.01224
Pd3 -0.00041 0.00061 0.00103
Pd4 0.00057 0.00085 0.00141

F21 moved by 0.01500 0.00000 -0.00003; energy -87217.809919
F1 0.00000 -0.00060 0.00132
F2 0.00423 0.01203 0.01361
F3 -0.00059 0.00080 -0.00025
F4 0.00014 -0.00029 0.00093
F5 -0.00175 -0.00156 0.00086
F6 -0.00002 0.00034 0.00026
F7 -0.00029 0.00104 -0.00056
F8 0.00006 -0.00072 0.00014
F9 0.00096 0.00049 -0.00041
F10 0.00182 -0.00182 -0.00237
F11 0.00143 0.00243 -0.00165
F12 0.00006 0.00099 -0.00090
F13 0.00011 -0.00013 0.00024
F14 -0.00156 0.00400 0.00140
F15 0.00032 0.00067 -0.00002
F16 0.00003 0.00024 0.00045
F17 0.00218 -0.00160 0.00105
F18 0.00449 -0.00275 -0.00399
F19 0.00026 0.00033 -0.00073
F20 0.00806 0.00491 -0.00278
F21 -0.16381 -0.11971 0.00693
F22 -0.00867 0.00019 -0.00001
F23 0.00121 -0.00009 -0.00012
F24 0.00203 -0.00175 0.00003
F25 0.01649 0.01393 -0.00386
F26 0.03545 -0.00195 0.00202
F27 -0.00069 -0.00102 -0.00041
F28 0.00048 -0.00080 0.00096
F29 0.00351 0.00873 -0.01373
F30 0.00000 0.00078 -0.00260
F31 0.00050 -0.00057 -0.00284
F32 -0.00030 0.00096 0.00050
F33 -0.00033 -0.00040 0.00008
F34 -0.00038 0.00136 -0.00076
F35 0.00131 0.00200 -0.00066
F36 -0.00044 -0.00016 0.00077
F37 0.00053 0.00255 0.00069
F38 -0.00477 0.00873 0.00221
F39 0.00134 0.00032 0.00056
F40 -0.00039 0.00202 -0.00069
F41 -0.00157 -0.00212 -0.00033
F42 0.00403 -0.00363 -0.00678
V1 0.10530 0.09110 -0.00862
V2 0.00469 -0.00790 -0.00117
V3 -0.00137 -0.00390 -0.00131
V4 -0.00321 0.00342 -0.00095
V5 -0.00128 -0.00245 0.00304
V6 -0.00577 0.00670 0.00542
Mn1 0.00120 -0.01246 0.01289
Mn2 -0.00192 -0.00622 0.00494
Pd1 -0.00490 0.00526 -0.00331
Pd2 0.00122 -0.00221 0.00085
Pd3 -0.00011 -0.00016 -0.00085
Pd4 0.00067 0.00066 0.00050

F21 moved by -0.01500 0.00000 0.00003; energy -87217.809938
F1 0.00017 -0.00068 0.00049
F2 -0.00403 -0.01172 -0.01614
F3 0.00035 -0.00098 -0.00003
F4 -0.00026 0.00010 0.00177
F5 0.00260 0.00119 -0.00090
F6 0.00021 0.00006 -0.00049
F7 -0.00125 -0.00027 -0.00020
F8 -0.00062 -0.00076 0.00021
F9 0.00050 0.00153 0.00063
F10 -0.00134 0.00053 0.00070
F11 -0.00294 -0.00423 0.00187
F12 0.00060 -0.00018 -0.00057
F13 0.00047 -0.00050 -0.00035
F14 0.00171 -0.00292 -0.00058
F15 -0.00004 -0.00024 0.00073
F16 -0.00030 -0.00066 -0.00117
F17 -0.00198 0.00092 -0.00081
F18 -0.00478 0.00352 0.00380
F19 -0.00095 -0.00091 0.00007
F20 -0.00751 -0.00447 0.00353
F21 0.15874 0.11371 -0.00740
F22 0.01009 -0.00213 0.00036
F23 -0.00155 0.00005 -0.00038
F24 -0.00196 0.00145 -0.00028
F25 -0.01680 -0.01574 0.00492
F26 -0.03549 0.00364 -0.00232
F27 0.00103 0.00106 0.00091
F28 -0.00054 0.00110 -0.00070
F29 -0.00395 -0.00877 0.01629
F30 -0.00017 0.00050 0.00079
F31 -0.00038 0.00076 0.00014
F32 0.00054 -0.00077 -0.00022
F33 0.00014 0.00001 0.00017
F34 -0.00052 -0.00092 0.00073
F35 0.00022 -0.00017 0.00042
F36 -0.00021 -0.00065 0.00069
F37 -0.00112 -0.00190 -0.00058
F38 0.00464 -0.00972 -0.00304
F39 0.00021 -0.00109 0.00020
F40 0.00095 -0.00055 0.00034
F41 0.00011 0.00010 0.00010
F42 -0.00448 0.00492 0.00848
V1 -0.10053 -0.08324 0.00784
V2 -0.00466 0.00782 0.00116
V3 -0.00050 0.00161 0.00103
V4 0.00172 -0.00405 0.00040
V5 0.00312 0.00472 -0.00275
V6 0.00721 -0.00604 -0.00488
Mn1 -0.00281 0.01147 -0.01236
Mn2 0.00317 0.00698 -0.00534
Pd1 0.00437 -0.00473 0.00360
Pd2 -0.00061 0.00174 -0.00119
Pd3 0.00010 0.00015 0.00083
Pd4 -0.00066 -0.00066 -0.00051

F21 moved by 0.00007 0.01500 0.00001; energy -87217.809819
F1 -0.00004 -0.00060 0.00141
F2 0.01357 0.00800 0.01710
F3 -0.00086 0.00182 -0.00049
F4 -0.00009 -0.00019 -0.00038
F5 -0.00387 0.00350 -0.00747
F6 -0.00003 0.00038 0.00034
F7 0.00024 0.00187 -0.00085
F8 -0.00061 0.00029 -0.00033
F9 0.00061 -0.00001 -0.00056
F10 0.00195 -0.00189 -0.00294
F11 0.00270 0.00446 -0.00279
F12 -0.00047 0.00189 -0.00112
F13 0.00012 0.00142 0.00044
F14 -0.00276 0.00643 0.00223
F15 0.00036 0.00102 -0.00026
F16 0.00011 0.00050 0.00119
F17 0.00088 -0.00149 -0.00071
F18 -0.00014 -0.00142 0.00158
F19 -0.00026 0.00061 -0.00085
F20 0.00750 0.00313 -0.00185
F21 -0.12105 -0.17733 0.02099
F22 -0.00300 0.03153 -0.00490
F23 -0.00009 -0.00202 -0.00080
F24 0.00196 -0.00163 0.00057
F25 0.01460 0.02154 -0.00476
F26 0.00465 -0.01543 0.00228
F27 -0.00114 -0.00130 -0.00113
F28 0.00072 -0.00142 0.00041
F29 0.00988 0.00311 -0.01540
F30 0.00000 0.00096 -0.00358
F31 0.00062 -0.00089 -0.00177
F32 -0.00041 0.00184 0.00132
F33 -0.00053 -0.00042 0.00037
F34 0.00008 0.00183 -0.00118
F35 0.00153 0.00252 -0.00083
F36 -0.00061 0.00004 0.00091
F37 0.00177 0.00533 0.00133
F38 -0.00607 0.02126 0.00349
F39 0.00153 0.00051 0.00074
F40 -0.00113 0.00311 -0.00111
F41 -0.00151 -0.00182 0.00023
F42 0.00607 -0.00799 -0.00806
V1 0.07830 0.11278 -0.00963
V2 0.00704 -0.01684 -0.00265
V3 -0.00109 -0.00556 -0.00229
V4 -0.00189 0.00421 0.00329
V5 -0.00179 -0.00609 0.00495
V6 -0.00462 0.01015 -0.00073
Mn1 -0.00436 -0.00049 0.00611
Mn2 -0.00239 -0.00829 0.00575
Pd1 0.00055 0.00344 -0.00020
Pd2 0.00289 -0.00644 0.00361
Pd3 -0.00048 -0.00016 -0.00100
Pd4 0.00107 0.00024 -0.00001

F21 moved by -0.00007 -0.01500 -0.00001; energy -87217.809820
F1 0.00020 -0.00068 0.00039
F2 -0.01300 -0.00790 -0.01950
F3 0.00063 -0.00202 0.00024
F4 -0.00002 -0.00001 0.00313
F5 0.00476 -0.00391 0.00757
F6 0.00021 0.00002 -0.00057
F7 -0.00179 -0.00111 0.00010
F8 0.00004 -0.00175 0.00068
F9 0.00086 0.00203 0.00079
F10 -0.00144 0.00057 0.00126
F11 -0.00423 -0.00627 0.00303
F12 0.00114 -0.00109 -0.00033
F13 0.00051 -0.00202 -0.00053
F14 0.00294 -0.00538 -0.00143
F15 -0.00009 -0.00059 0.00099
F16 -0.00038 -0.00093 -0.00192
F17 -0.00065 0.00076 0.00108
F18 -0.00002 0.00211 -0.00199
F19 -0.00045 -0.00121 0.00020
F20 -0.00684 -0.00253 0.00254
F21 0.11383 0.17327 -0.02262
F22 0.00436 -0.03200 0.00504
F23 -0.00024 0.00200 0.00030
F24 -0.00186 0.00130 -0.00083
F25 -0.01520 -0.02303 0.00579
F26 -0.00645 0.01699 -0.00259
F27 0.00146 0.00129 0.00162
F28 -0.00079 0.00173 -0.00012
F29 -0.01011 -0.00343 0.01794
F30 -0.00017 0.00031 0.00178
F31 -0.00051 0.00109 -0.00098
F32 0.00066 -0.00165 -0.00107
F33 0.00034 0.00003 -0.00014
F34 -0.00096 -0.00140 0.00113
F35 0.00001 -0.00069 0.00058
F36 -0.00006 -0.00082 0.00055
F37 -0.00237 -0.00469 -0.00123
F38 0.00599 -0.02293 -0.00439
F39 0.00002 -0.00126 0.00001
F40 0.00167 -0.00162 0.00076
F41 0.00004 -0.00022 -0.00047
F42 -0.00660 0.00945 0.00980
V1 -0.06981 -0.10631 0.00877
V2 -0.00717 0.01690 0.00267
V3 -0.00075 0.00324 0.00206
V4 0.00038 -0.00477 -0.00404
V5 0.00366 0.00838 -0.00472
V6 0.00606 -0.00952 0.00155
Mn1 0.00255 -0.00165 -0.00442
Mn2 0.00360 0.00911 -0.00611
Pd1 -0.00116 -0.00304 0.00054
Pd2 -0.00220 0.00596 -0.00386
Pd3 0.00048 0.00015 0.00098
Pd4 -0.00106 -0.00024 0.00000

F21 moved by 0.00496 0.00700 0.01231; energy -87217.810224
F1 0.00013 -0.00047 0.00208
F2 0.02202 0.02342 0.01469
F3 -0.00049 0.00064 -0.00051
F4 0.00016 -0.00037 0.00155
F5 0.00047 -0.00316 0.00111
F6 -0.00010 0.00042 0.00034
F7 -0.00057 0.00073 -0.00036
F8 -0.00011 -0.00082 0.00016
F9 0.00103 0.00105 0.00024
F10 0.00126 -0.00186 -0.00177
F11 0.00001 0.00016 -0.00052
F12 0.00014 0.00080 -0.00076
F13 -0.00007 0.00006 -0.00031
F14 -0.00109 0.00299 0.00100
F15 0.00022 0.00047 0.00016
F16 0.00003 0.00021 0.00056
F17 0.00141 -0.00142 0.00094
F18 -0.00021 -0.00013 -0.00045
F19 -0.00020 0.00004 -0.00069
F20 0.00423 0.00219 -0.00225
F21 -0.10334 -0.10296 -0.04888
F22 -0.00324 0.00962 -0.00522
F23 0.00015 -0.00059 -0.00035
F24 0.00077 -0.00016 0.00066
F25 0.00848 0.01000 0.00007
F26 0.00986 -0.00505 -0.00360
F27 -0.00055 -0.00118 -0.00028
F28 0.00075 -0.00060 0.00159
F29 -0.00849 -0.01003 -0.00164
F30 -0.00006 0.00068 -0.00133
F31 0.00015 -0.00004 -0.00120
F32 -0.00017 0.00092 0.00034
F33 -0.00052 -0.00019 0.00058
F34 -0.00024 0.00071 -0.00054
F35 0.00114 0.00159 -0.00028
F36 -0.00052 0.00003 0.00091
F37 0.00045 0.00226 0.00048
F38 -0.00208 0.00778 -0.00110
F39 0.00145 0.00050 0.00068
F40 -0.00027 0.00172 -0.00046
F41 -0.00082 -0.00069 0.00041
F42 -0.00057 -0.00134 0.00088
V1 0.07581 0.08513 0.02326
V2 0.00326 -0.00704 -0.00029
V3 -0.00155 -0.00406 -0.00267
V4 -0.00301 0.00341 -0.00191
V5 0.00014 -0.00040 0.00104
V6 -0.00053 0.00213 0.00018
Mn1 -0.00368 -0.01323 0.02135
Mn2 -0.00083 -0.00313 0.00346
Pd1 -0.00209 0.00294 0.00049
Pd2 0.00131 -0.00182 0.00147
Pd3 -0.00008 -0.00115 -0.00215
Pd4 0.00064 -0.00070 -0.00116

F21 moved by -0.00496 -0.00700 -0.01231; energy -87217.810230
F1 0.00004 -0.00081 -0.00027
F2 -0.02074 -0.02225 -0.01663
F3 0.00025 -0.00082 0.00023
F4 -0.00028 0.00018 0.00116
F5 0.00043 0.00271 -0.00109
F6 0.00028 -0.00002 -0.00057
F7 -0.00097 0.00005 -0.00040
F8 -0.00046 -0.00065 0.00018
F9 0.00043 0.00098 -0.00002
F10 -0.00079 0.00058 0.00012
F11 -0.00153 -0.00196 0.00076
F12 0.00052 0.00001 -0.00070
F13 0.00068 -0.00068 0.00021
F14 0.00125 -0.00195 -0.00019
F15 0.00006 -0.00004 0.00056
F16 -0.00031 -0.00065 -0.00128
F17 -0.00122 0.00074 -0.00064
F18 0.00004 0.00082 0.00010
F19 -0.00051 -0.00063 0.00005
F20 -0.00355 -0.00160 0.00294
F21 0.10046 0.10128 0.04907
F22 0.00467 -0.01135 0.00545
F23 -0.00048 0.00056 -0.00016
F24 -0.00066 -0.00017 -0.00091
F25 -0.00914 -0.01188 0.00117
F26 -0.01143 0.00667 0.00319
F27 0.00089 0.00121 0.00078
F28 -0.00084 0.00093 -0.00137
F29 0.00812 0.00985 0.00454
F30 -0.00011 0.00060 -0.00048
F31 -0.00003 0.00023 -0.00154
F32 0.00041 -0.00073 -0.00006
F33 0.00034 -0.00020 -0.00034
F34 -0.00066 -0.00028 0.00051
F35 0.00038 0.00022 0.00004
F36 -0.00014 -0.00083 0.00055
F37 -0.00105 -0.00162 -0.00037
F38 0.00192 -0.00888 0.00036
F39 0.00009 -0.00128 0.00007
F40 0.00084 -0.00025 0.00011
F41 -0.00065 -0.00135 -0.00065
F42 0.00009 0.00259 0.00078
V1 -0.07292 -0.08224 -0.02519
V2 -0.00328 0.00704 0.00027
V3 -0.00029 0.00180 0.00239
V4 0.00158 -0.00410 0.00130
V5 0.00171 0.00265 -0.00075
V6 0.00193 -0.00144 0.00052
Mn1 0.00227 0.01226 -0.02125
Mn2 0.00209 0.00397 -0.00390
Pd1 0.00151 -0.00249 -0.00016
Pd2 -0.00069 0.00136 -0.00181
Pd3 0.00007 0.00116 0.00217
Pd4 -0.00064 0.00070 0.00118

F22 moved by 0.01500 0.00000 -0.00003; energy -87217.809861
F1 0.00052 -0.00100 0.00322
F2 0.00573 -0.00948 0.01489
F3 -0.00066 -0.00089 -0.00079
F4 0.00044 0.00029 0.00226
F5 -0.00047 -0.00119 0.00055
F6 0.00000 0.00034 -0.00004
F7 -0.00100 -0.00005 -0.00035
F8 0.00079 -0.00265 0.00106
F9 0.00176 0.00157 -0.00024
F10 0.00078 0.00066 -0.00070
F11 -0.00105 -0.00174 0.00045
F12 0.00110 -0.00061 -0.00082
F13 -0.00157 -0.00351 -0.00089
F14 0.00042 0.00017 -0.00051
F15 0.00027 -0.00022 -0.00044
F16 0.00013 -0.00086 -0.00043
F17 0.00320 0.00123 0.00077
F18 0.00352 0.00317 -0.00399
F19 0.00588 -0.00105 0.00082
F20 0.00110 -0.00005 0.00060
F21 -0.00910 -0.00255 0.00046
F22 -0.17234 0.11960 -0.00348
F23 0.00176 0.00160 0.00103
F24 0.00072 0.00005 0.00037
F25 0.03582 0.00448 -0.00383
F26 0.01781 -0.01439 0.00342
F27 0.00349 0.00398 0.00456
F28 -0.00095 0.00126 0.00015
F29 0.00434 -0.01161 -0.01417
F30 -0.00002 0.00053 -0.00144
F31 0.00022 0.00037 -0.00121
F32 -0.00038 -0.00083 -0.00006
F33 0.00002 -0.00039 -0.00029
F34 -0.00323 0.00173 -0.00077
F35 0.00110 0.00058 0.00012
F36 0.00067 -0.00185 0.00109
F37 -0.00419 -0.00566 -0.00211
F38 0.00086 -0.00318 -0.00135
F39 0.00011 -0.00167 0.00068
F40 0.00265 -0.00547 0.00270
F41 -0.00065 -0.00074 -0.00073
F42 -0.00132 0.00186 0.00192
V1 0.11141 -0.09018 0.00651
V2 0.00480 0.00789 0.00128
V3 -0.00509 0.00567 -0.00300
V4 -0.00580 -0.00612 -0.00280
V5 -0.00047 0.00448 0.00147
V6 -0.00221 -0.00324 0.00233
Mn1 0.00122 0.00269 -0.00188
Mn2 -0.00443 -0.00641 0.00423
Pd1 -0.00201 0.00562 -0.00392
Pd2 0.00396 0.00696 -0.00695
Pd3 0.00058 -0.00008 -0.00056
Pd4 -0.00025 0.00090 0.00082

F22 moved by -0.01500 0.00000 0.00003; energy -87217.809874
F1 -0.00035 -0.00028 -0.00141
F2 -0.00545 0.00948 -0.01737
F3 0.00041 0.00070 0.00051
F4 -0.00056 -0.00049 0.00044
F5 0.00136 0.00076 -0.00053
F6 0.00019 0.00006 -0.00020
F7 -0.00054 0.00082 -0.00041
F8 -0.00134 0.00116 -0.00071
F9 -0.00030 0.00045 0.00045
F10 -0.00030 -0.00194 -0.00098
F11 -0.00048 -0.00009 -0.00020
F12 -0.00044 0.00141 -0.00064
F13 0.00215 0.00285 0.00078
F14 -0.00028 0.00090 0.00133
F15 0.00001 0.00065 0.00116
F16 -0.00040 0.00043 -0.00027
F17 -0.00303 -0.00195 -0.00055
F18 -0.00379 -0.00253 0.00379
F19 -0.00659 0.00052 -0.00152
F20 -0.00039 0.00064 0.00005
F21 0.00966 0.00468 -0.00159
F22 0.16666 -0.11280 0.00314
F23 -0.00209 -0.00163 -0.00152
F24 -0.00065 -0.00036 -0.00062
F25 -0.03508 -0.00626 0.00485
F26 -0.01889 0.01594 -0.00367
F27 -0.00311 -0.00391 -0.00405
F28 0.00088 -0.00095 0.00010
F29 -0.00481 0.01131 0.01670
F30 -0.00015 0.00074 -0.00037
F31 -0.00010 -0.00018 -0.00149
F32 0.00062 0.00100 0.00034
F33 -0.00021 0.00000 0.00052
F34 0.00224 -0.00133 0.00076
F35 0.00043 0.00124 -0.00036
F36 -0.00132 0.00105 0.00038
F37 0.00357 0.00621 0.00220
F38 -0.00101 0.00211 0.00054
F39 0.00143 0.00090 0.00008
F40 -0.00203 0.00693 -0.00307
F41 -0.00080 -0.00128 0.00050
F42 0.00084 -0.00057 -0.00026
V1 -0.10538 0.08176 -0.00590
V2 -0.00474 -0.00781 -0.00128
V3 0.00321 -0.00793 0.00271
V4 0.00428 0.00545 0.00226
V5 0.00232 -0.00218 -0.00118
V6 0.00365 0.00388 -0.00176
Mn1 -0.00249 -0.00351 0.00233
Mn2 0.00578 0.00715 -0.00459
Pd1 0.00138 -0.00509 0.00421
Pd2 -0.00363 -0.00729 0.00661
Pd3 -0.00057 0.00008 0.00056
Pd4 0.00024 -0.00089 -0.00079

F22 moved by 0.00007 0.01500 0.00001; energy -87217.809878
F1 -0.00056 0.00000 -0.00245
F2 -0.01067 0.00314 -0.01713
F3 0.00060 0.00134 0.00112
F4 -0.00035 -0.00073 0.00100
F5 0.00126 0.00131 -0.00119
F6 0.00000 0.00006 0.00006
F7 -0.00042 0.00095 -0.00029
F8 -0.00174 0.00184 -0.00101
F9 -0.00029 0.00057 0.00072
F10 0.00094 -0.00377 -0.00208
F11 -0.00019 0.00053 -0.00043
F12 -0.00060 0.00157 -0.00055
F13 0.00320 0.00471 0.00127
F14 -0.00052 0.00249 0.00170
F15 0.00001 0.00085 0.00170
F16 -0.00051 0.00080 -0.00030
F17 -0.00065 -0.00190 0.00234
F18 0.00041 -0.00063 -0.00121
F19 -0.00702 -0.00033 -0.00056
F20 -0.00019 0.00112 -0.00014
F21 0.00142 0.03205 -0.00618
F22 0.11263 -0.16711 0.02784
F23 -0.00182 -0.00144 -0.00195
F24 0.00006 -0.00120 -0.00089
F25 -0.00308 -0.01706 0.00372
F26 -0.01577 0.02198 -0.00401
F27 -0.00440 -0.00737 -0.00463
F28 0.00111 -0.00103 0.00069
F29 -0.01339 0.00680 0.01889
F30 -0.00019 0.00075 -0.00030
F31 -0.00017 -0.00004 -0.00322
F32 0.00079 0.00183 0.00025
F33 -0.00023 0.00002 0.00056
F34 0.00557 0.00073 -0.00258
F35 0.00080 0.00192 -0.00078
F36 -0.00204 0.00204 0.00004
F37 0.00479 0.01335 0.00318
F38 -0.00194 0.00469 0.00124
F39 0.00201 0.00173 -0.00015
F40 -0.00563 0.00780 -0.00398
F41 -0.00126 -0.00209 -0.00008
F42 0.00111 -0.00051 -0.00104
V1 -0.06572 0.09534 -0.00669
V2 -0.00645 -0.01449 -0.00226
V3 0.00450 -0.01181 0.00426
V4 0.00290 0.00819 -0.00211
V5 0.00245 -0.00347 -0.00190
V6 0.00213 0.00445 0.00417
Mn1 -0.00382 -0.00829 0.00530
Mn2 0.00113 0.00530 -0.00150
Pd1 0.00164 -0.00623 0.00461
Pd2 -0.00184 0.02017 -0.01269
Pd3 -0.00085 -0.00017 0.00028
Pd4 0.00086 -0.00079 -0.00065

F22 moved by -0.00007 -0.01500 -0.00001; energy -87217.809883
F1 0.00073 -0.00128 0.00423
F2 0.01111 -0.00279 0.01458
F3 -0.00083 -0.00154 -0.00139
F4 0.00025 0.00053 0.00175
F5 -0.00036 -0.00175 0.00124
F6 0.00019 0.00034 -0.00030
F7 -0.00113 -0.00019 -0.00047
F8 0.00119 -0.00333 0.00136
F9 0.00176 0.00147 -0.00049
F10 -0.00044 0.00246 0.00041
F11 -0.00135 -0.00236 0.00068
F12 0.00127 -0.00077 -0.00092
F13 -0.00260 -0.00535 -0.00137
F14 0.00069 -0.00145 -0.00089
F15 0.00026 -0.00043 -0.00098
F16 0.00024 -0.00123 -0.00040
F17 0.00088 0.00122 -0.00198
F18 -0.00058 0.00137 0.00082
F19 0.00636 -0.00028 -0.00007
F20 0.00089 -0.00053 0.00080
F21 -0.00078 -0.03143 0.00526
F22 -0.11826 0.16956 -0.02599
F23 0.00151 0.00144 0.00146
F24 0.00003 0.00088 0.00063
F25 0.00214 0.01528 -0.00261
F26 0.01439 -0.02074 0.00379
F27 0.00477 0.00737 0.00518
F28 -0.00120 0.00137 -0.00042
F29 0.01325 -0.00686 -0.01648
F30 0.00002 0.00053 -0.00150
F31 0.00028 0.00024 0.00047
F32 -0.00055 -0.00165 0.00002
F33 0.00005 -0.00041 -0.00033
F34 -0.00651 -0.00032 0.00253
F35 0.00072 -0.00012 0.00054
F36 0.00137 -0.00283 0.00141
F37 -0.00540 -0.01254 -0.00307
F38 0.00178 -0.00577 -0.00205
F39 -0.00045 -0.00248 0.00090
F40 0.00621 -0.00641 0.00363
F41 -0.00020 0.00005 -0.00017
F42 -0.00161 0.00184 0.00272
V1 0.07350 -0.10049 0.00713
V2 0.00642 0.01453 0.00225
V3 -0.00635 0.00951 -0.00450
V4 -0.00444 -0.00889 0.00134
V5 -0.00059 0.00579 0.00216
V6 -0.00071 -0.00388 -0.00339
Mn1 0.00264 0.00751 -0.00497
Mn2 0.00013 -0.00442 0.00105
Pd1 -0.00230 0.00673 -0.00435
Pd2 0.00163 -0.01843 0.01034
Pd3 0.00085 0.00016 -0.00028
Pd4 -0.00085 0.00079 0.00069

F22 moved by 0.00496 0.00700 0.01231; energy -87217.810730
F1 0.00015 -0.00065 0.00151
F2 0.01180 -0.01536 0.00525
F3 -0.00014 0.00011 -0.00019
F4 0.00023 0.00000 0.00215
F5 0.00026 -0.00031 -0.00019
F6 0.00002 0.00031 0.00033
F7 -0.00069 0.00057 -0.00024
F8 -0.00030 -0.00079 0.00032
F9 0.00110 0.00186 0.00074
F10 0.00059 -0.00108 -0.00111
F11 -0.00072 -0.00083 0.00018
F12 0.00008 0.00077 -0.00056
F13 0.00045 -0.00006 -0.00015
F14 0.00033 0.00066 -0.00003
F15 0.00013 0.00032 0.00065
F16 -0.00013 -0.00023 -0.00042
F17 0.00150 0.00002 0.00101
F18 -0.00024 -0.00001 -0.00017
F19 0.00070 -0.00042 -0.00073
F20 0.00047 0.00033 0.00018
F21 -0.00235 0.01050 -0.00581
F22 -0.00365 -0.01955 -0.05380
F23 -0.00010 -0.00033 -0.00013
F24 0.00007 -0.00005 0.00024
F25 0.01182 -0.00480 -0.00468
F26 0.00104 0.00275 0.00236
F27 0.00198 0.00028 0.00305
F28 -0.00017 0.00077 0.00068
F29 -0.01898 0.01380 0.00858
F30 -0.00010 0.00073 -0.00015
F31 0.00005 -0.00005 -0.00102
F32 0.00013 0.00026 -0.00009
F33 -0.00026 -0.00008 0.00036
F34 -0.00158 -0.00027 -0.00018
F35 0.00085 0.00085 -0.00012
F36 -0.00015 -0.00065 0.00088
F37 -0.00082 0.00219 -0.00182
F38 -0.00025 0.00005 -0.00035
F39 0.00072 -0.00051 0.00047
F40 0.00075 -0.00173 -0.00086
F41 -0.00080 -0.00072 0.00079
F42 -0.00005 0.00018 0.00061
V1 -0.00473 0.02328 0.02834
V2 -0.00032 -0.00160 0.00043
V3 -0.00166 -0.00026 -0.00084
V4 -0.00304 -0.00168 -0.00270
V5 0.00114 0.00027 -0.00128
V6 0.00096 0.00140 -0.00066
Mn1 -0.00100 -0.00097 0.00153
Mn2 -0.00043 -0.00014 0.00239
Pd1 -0.00028 0.00070 0.00054
Pd2 0.00555 -0.00799 0.01761
Pd3 -0.00007 -0.00072 -0.00108
Pd4 0.00016 -0.00112 -0.00183

F22 moved by -0.00496 -0.00700 -0.01231; energy -87217.810733
F1 0.00002 -0.00063 0.00028
F2 -0.01126 0.01515 -0.00793
F3 -0.00010 -0.00029 -0.00009
F4 -0.00035 -0.00020 0.00056
F5 0.00064 -0.00011 0.00021
F6 0.00017 0.00009 -0.00056
F7 -0.00085 0.00021 -0.00052
F8 -0.00027 -0.00066 0.00001
F9 0.00036 0.00015 -0.00052
F10 -0.00012 -0.00021 -0.00056
F11 -0.00080 -0.00098 0.00006
F12 0.00057 0.00004 -0.00090
F13 0.00016 -0.00054 0.00005
F14 -0.00017 0.00040 0.00084
F15 0.00015 0.00011 0.00007
F16 -0.00014 -0.00019 -0.00029
F17 -0.00135 -0.00074 -0.00072
F18 0.00004 0.00070 -0.00013
F19 -0.00142 -0.00017 0.00008
F20 0.00023 0.00027 0.00047
F21 0.00310 -0.00856 0.00478
F22 0.00568 0.01696 0.05393
F23 -0.00025 0.00028 -0.00039
F24 0.00000 -0.00028 -0.00050
F25 -0.01255 0.00277 0.00571
F26 -0.00277 -0.00077 -0.00273
F27 -0.00169 -0.00025 -0.00264
F28 0.00010 -0.00047 -0.00042
F29 0.01919 -0.01428 -0.00600
F30 -0.00007 0.00055 -0.00166
F31 0.00006 0.00024 -0.00171
F32 0.00012 -0.00006 0.00037
F33 0.00006 -0.00031 -0.00012
F34 0.00069 0.00069 0.00015
F35 0.00068 0.00098 -0.00013
F36 -0.00052 -0.00015 0.00058
F37 0.00023 -0.00149 0.00190
F38 0.00008 -0.00108 -0.00045
F39 0.00082 -0.00025 0.00028
F40 -0.00021 0.00327 0.00049
F41 -0.00067 -0.00131 -0.00100
F42 -0.00042 0.00110 0.00104
V1 0.00365 -0.02200 -0.02819
V2 0.00029 0.00152 -0.00043
V3 -0.00017 -0.00206 0.00057
V4 0.00161 0.00109 0.00208
V5 0.00074 0.00197 0.00156
V6 0.00053 -0.00072 0.00130
Mn1 -0.00027 0.00011 -0.00106
Mn2 0.00171 0.00100 -0.00284
Pd1 -0.00033 -0.00030 -0.00015
Pd2 -0.00484 0.00758 -0.01767
Pd3 0.00006 0.00073 0.00108
Pd4 -0.00016 0.00112 0.00182

F23 moved by 0.01500 0.00000 -0.00003; energy -87217.810007
F1 0.00215 -0.00207 -0.00191
F2 0.00239 -0.00159 0.00063
F3 0.00024 0.00064 -0.00010
F4 -0.00002 0.00043 0.00055
F5 0.00876 0.00149 0.00181
F6 0.00088 0.00039 -0.00044
F7 0.00022 0.00243 -0.00094
F8 -0.00431 0.00472 -0.00189
F9 0.00143 0.00244 0.00116
F10 0.00001 -0.00030 -0.00072
F11 -0.00091 -0.00088 -0.00018
F12 -0.00155 0.00346 -0.00158
F13 0.00110 0.00517 0.00395
F14 -0.00036 0.00148 0.00089
F15 -0.00022 0.00085 0.00002
F16 0.00012 -0.00047 0.00007
F17 0.00009 -0.00014 -0.00061
F18 0.00516 0.00722 -0.01359
F19 -0.00046 -0.00010 -0.00057
F20 -0.00188 -0.00195 -0.00131
F21 0.00173 0.00104 -0.00077
F22 0.00268 -0.00255 0.00043
F23 -0.15172 -0.11266 -0.01146
F24 -0.00974 0.00193 0.00032
F25 -0.00120 -0.00226 0.00076
F26 0.00257 -0.00375 0.00335
F27 0.00077 0.00077 0.00011
F28 -0.00045 0.00120 0.00071
F29 0.00037 -0.00045 0.00272
F30 -0.00051 0.00121 -0.00165
F31 0.00686 0.00557 0.01411
F32 0.00054 0.00047 0.00251
F33 -0.00068 0.00040 0.00072
F34 -0.00057 0.00003 0.00027
F35 0.00148 0.00092 0.00012
F36 0.00140 -0.00216 0.00140
F37 0.00055 0.00127 0.00024
F38 -0.00030 0.00080 0.00066
F39 -0.00013 -0.00159 0.00089
F40 0.00095 -0.00014 -0.00059
F41 0.00945 0.01611 0.00612
F42 0.01756 -0.00750 -0.00534
V1 -0.00629 0.00648 -0.00420
V2 -0.00363 -0.00486 -0.00266
V3 -0.00410 0.00298 0.00184
V4 -0.00149 -0.00302 0.00111
V5 0.00570 -0.00707 0.00202
V6 0.11329 0.08210 0.00371
Mn1 -0.00791 0.00640 0.00500
Mn2 0.00122 0.00033 -0.00108
Pd1 0.00954 0.00298 0.00057
Pd2 0.00007 -0.00058 -0.00005
Pd3 0.00101 -0.00216 -0.00148
Pd4 -0.00183 -0.00549 -0.00565

F23 moved by -0.01500 0.00000 0.00003; energy -87217.810041
F1 -0.00202 0.00082 0.00378
F2 -0.00210 0.00177 -0.00352
F3 -0.00048 -0.00082 -0.00019
F4 -0.00010 -0.00062 0.00216
F5 -0.00787 -0.00201 -0.00187
F6 -0.00067 0.00000 0.00020
F7 -0.00176 -0.00165 0.00017
F8 0.00370 -0.00607 0.00222
F9 0.00005 -0.00040 -0.00091
F10 0.00047 -0.00099 -0.00094
F11 -0.00063 -0.00094 0.00042
F12 0.00219 -0.00262 0.00011
F13 -0.00037 -0.00577 -0.00407
F14 0.00051 -0.00042 -0.00008
F15 0.00049 -0.00041 0.00069
F16 -0.00039 0.00004 -0.00076
F17 0.00011 -0.00057 0.00091
F18 -0.00536 -0.00644 0.01300
F19 -0.00025 -0.00049 -0.00008
F20 0.00244 0.00255 0.00196
F21 -0.00103 0.00090 -0.00034
F22 -0.00117 0.00080 -0.00011
F23 0.14544 0.10529 0.01053
F24 0.00969 -0.00237 -0.00058
F25 0.00051 0.00033 0.00035
F26 -0.00402 0.00543 -0.00366
F27 -0.00043 -0.00074 0.00038
F28 0.00038 -0.00088 -0.00045
F29 -0.00070 0.00030 0.00011
F30 0.00033 0.00007 -0.00016
F31 -0.00671 -0.00524 -0.01644
F32 -0.00028 -0.00028 -0.00221
F33 0.00048 -0.00078 -0.00048
F34 -0.00033 0.00040 -0.00030
F35 0.00005 0.00089 -0.00036
F36 -0.00205 0.00135 0.00007
F37 -0.00113 -0.00062 -0.00013
F38 0.00015 -0.00187 -0.00148
F39 0.00168 0.00082 -0.00013
F40 -0.00037 0.00161 0.00024
F41 -0.01074 -0.01788 -0.00624
F42 -0.01751 0.00870 0.00692
V1 0.00621 -0.00643 0.00425
V2 0.00357 0.00481 0.00264
V3 0.00219 -0.00525 -0.00217
V4 0.00001 0.00236 -0.00172
V5 -0.00375 0.00923 -0.00173
V6 -0.10608 -0.07432 -0.00266
Mn1 0.00673 -0.00715 -0.00448
Mn2 0.00004 0.00049 0.00064
Pd1 -0.01047 -0.00264 -0.00028
Pd2 0.00055 0.00011 -0.00028
Pd3 -0.00102 0.00216 0.00149
Pd4 0.00182 0.00542 0.00558

F23 moved by 0.00007 0.01500 0.00001; energy -87217.809870
F1 -0.00030 -0.00125 0.00229
F2 -0.00041 -0.00069 -0.00431
F3 0.00036 0.00111 0.00003
F4 -0.00010 0.00069 -0.00014
F5 0.00760 0.00012 0.00024
F6 0.00059 0.00069 -0.00032
F7 0.00156 0.00500 -0.00149
F8 -0.00629 0.01297 -0.00290
F9 0.00163 0.00306 0.00136
F10 -0.00009 -0.00026 -0.00097
F11 -0.00041 0.00103 -0.00058
F12 -0.00273 0.00547 -0.00206
F13 0.00565 0.00506 0.00458
F14 -0.00085 0.00230 0.00127
F15 -0.00033 0.00155 0.00019
F16 -0.00002 -0.00030 0.00176
F17 0.00014 -0.00010 -0.00091
F18 0.00884 0.00479 -0.01538
F19 -0.00060 -0.00006 -0.00066
F20 -0.00580 0.00006 0.00294
F21 0.00030 -0.00103 -0.00009
F22 0.00239 -0.00233 -0.00003
F23 -0.11273 -0.16903 -0.04842
F24 -0.00197 0.02236 0.00411
F25 -0.00139 -0.00226 0.00026
F26 0.00324 -0.00655 0.00282
F27 0.00093 0.00089 -0.00013
F28 -0.00098 0.00191 0.00105
F29 0.00014 -0.00053 0.00181
F30 -0.00067 0.00180 -0.00241
F31 0.00873 0.00071 0.01389
F32 0.00083 0.00076 0.00360
F33 -0.00058 0.00063 0.00090
F34 -0.00058 0.00012 -0.00001
F35 0.00068 0.00003 0.00055
F36 0.00084 -0.00153 0.00171
F37 0.00114 0.00216 0.00057
F38 -0.00130 0.00232 0.00174
F39 -0.00039 -0.00165 0.00140
F40 0.00120 -0.00073 0.00000
F41 0.01498 0.01419 0.00512
F42 0.00228 -0.01305 -0.00416
V1 -0.00379 0.00910 0.00273
V2 -0.00461 -0.00840 -0.00409
V3 -0.00196 0.00335 -0.00519
V4 -0.00136 -0.00414 0.00227
V5 0.00745 -0.01652 0.00326
V6 0.06747 0.09735 0.00756
Mn1 -0.00195 0.00448 0.00192
Mn2 0.00179 -0.00003 -0.00075
Pd1 0.01071 0.03840 0.03297
Pd2 -0.00034 -0.00073 -0.00009
Pd3 0.00246 -0.00589 -0.00413
Pd4 -0.00141 -0.00735 -0.00566

F23 moved by -0.00007 -0.01500 -0.00001; energy -87217.809887
F1 0.00048 -0.00005 -0.00055
F2 0.00076 0.00083 0.00155
F3 -0.00060 -0.00130 -0.00032
F4 -0.00001 -0.00088 0.00287
F5 -0.00657 -0.00052 -0.00020
F6 -0.00040 -0.00030 0.00009
F7 -0.00312 -0.00424 0.00073
F8 0.00574 -0.01467 0.00326
F9 -0.00016 -0.00102 -0.00112
F10 0.00056 -0.00102 -0.00069
F11 -0.00112 -0.00284 0.00082
F12 0.00340 -0.00469 0.00061
F13 -0.00503 -0.00558 -0.00472
F14 0.00101 -0.00125 -0.00047
F15 0.00060 -0.00113 0.00050
F16 -0.00025 -0.00014 -0.00250
F17 0.00006 -0.00061 0.00122
F18 -0.00895 -0.00417 0.01480
F19 -0.00010 -0.00053 0.00000
F20 0.00637 0.00058 -0.00229
F21 0.00042 0.00298 -0.00102
F22 -0.00087 0.00059 0.00036
F23 0.10683 0.16580 0.05035
F24 0.00207 -0.02189 -0.00424
F25 0.00070 0.00033 0.00086
F26 -0.00469 0.00828 -0.00309
F27 -0.00059 -0.00085 0.00062
F28 0.00089 -0.00159 -0.00078
F29 -0.00047 0.00038 0.00104
F30 0.00050 -0.00052 0.00063
F31 -0.00861 -0.00065 -0.01638
F32 -0.00058 -0.00057 -0.00333
F33 0.00039 -0.00103 -0.00066
F34 -0.00032 0.00031 -0.00002
F35 0.00086 0.00180 -0.00080
F36 -0.00148 0.00069 -0.00024
F37 -0.00174 -0.00153 -0.00047
F38 0.00117 -0.00343 -0.00260
F39 0.00192 0.00086 -0.00064
F40 -0.00063 0.00220 -0.00037
F41 -0.01624 -0.01608 -0.00532
F42 -0.00296 0.01437 0.00589
V1 0.00369 -0.00907 -0.00286
V2 0.00457 0.00841 0.00413
V3 0.00004 -0.00555 0.00504
V4 -0.00010 0.00348 -0.00292
V5 -0.00562 0.01883 -0.00300
V6 -0.05947 -0.09163 -0.00643
Mn1 0.00072 -0.00538 -0.00153
Mn2 -0.00053 0.00086 0.00032
Pd1 -0.01253 -0.04040 -0.03561
Pd2 0.00096 0.00026 -0.00022
Pd3 -0.00242 0.00590 0.00407
Pd4 0.00140 0.00734 0.00560

F23 moved by 0.00496 0.00700 0.01231; energy -87217.809749
F1 -0.00046 -0.00084 0.00249
F2 0.00145 -0.00161 -0.00240
F3 0.00041 0.00125 -0.00006
F4 -0.00009 0.00043 0.00031
F5 0.00947 0.00049 -0.00048
F6 0.00059 0.00068 -0.00040
F7 0.00120 0.00420 -0.00141
F8 -0.00609 0.00963 -0.00455
F9 0.00156 0.00296 0.00140
F10 0.00000 -0.00060 -0.00071
F11 -0.00035 0.00050 -0.00086
F12 -0.00233 0.00482 -0.00207
F13 0.00653 0.00833 0.00357
F14 -0.00092 0.00239 0.00151
F15 -0.00029 0.00134 -0.00019
F16 -0.00010 -0.00003 0.00237
F17 0.00004 -0.00025 0.00009
F18 -0.00105 -0.00176 -0.01346
F19 -0.00055 -0.00027 -0.00035
F20 -0.00772 0.00073 0.00253
F21 0.00088 -0.00038 -0.00029
F22 0.00318 -0.00349 0.00066
F23 -0.11049 -0.15343 -0.09276
F24 -0.00423 0.01453 -0.00032
F25 -0.00164 -0.00312 0.00081
F26 0.00571 -0.00810 0.00604
F27 0.00062 0.00037 0.00026
F28 -0.00084 0.00177 0.00111
F29 0.00048 -0.00075 0.00295
F30 -0.00066 0.00152 -0.00249
F31 0.01636 0.01004 0.01656
F32 0.00095 0.00080 0.00446
F33 -0.00046 0.00082 0.00085
F34 -0.00035 -0.00015 0.00066
F35 0.00069 0.00006 0.00085
F36 0.00049 -0.00081 0.00175
F37 0.00145 0.00230 0.00070
F38 -0.00141 0.00278 0.00195
F39 -0.00012 -0.00095 0.00131
F40 0.00026 -0.00010 0.00099
F41 0.01311 0.01436 0.00506
F42 0.00896 -0.01206 -0.00798
V1 -0.00746 0.01172 -0.00141
V2 -0.00575 -0.00926 -0.00489
V3 -0.00044 0.00042 -0.00698
V4 -0.00109 -0.00294 0.00047
V5 0.00652 -0.01275 0.00402
V6 0.05865 0.06900 0.02622
Mn1 -0.00337 0.00520 0.00538
Mn2 0.00153 0.00098 -0.00238
Pd1 0.01730 0.05207 0.05902
Pd2 -0.00035 0.00030 -0.00183
Pd3 0.00194 -0.00557 -0.00296
Pd4 -0.00169 -0.00759 -0.00514

F23 moved by -0.00496 -0.00700 -0.01231; energy -87217.809731
F1 0.00065 -0.00046 -0.00075
F2 -0.00111 0.00176 -0.00034
F3 -0.00063 -0.00134 -0.00021
F4 -0.00004 -0.00071 0.00242
F5 -0.00841 -0.00092 0.00056
F6 -0.00039 -0.00029 0.00016
F7 -0.00276 -0.00344 0.00066
F8 0.00552 -0.01107 0.00497
F9 -0.00009 -0.00092 -0.00118
F10 0.00048 -0.00068 -0.00094
F11 -0.00119 -0.00232 0.00113
F12 0.00300 -0.00403 0.00062
F13 -0.00586 -0.00892 -0.00355
F14 0.00108 -0.00137 -0.00073
F15 0.00055 -0.00091 0.00090
F16 -0.00017 -0.00041 -0.00310
F17 0.00019 -0.00037 0.00022
F18 0.00078 0.00230 0.01308
F19 -0.00014 -0.00032 -0.00029
F20 0.00826 -0.00011 -0.00189
F21 -0.00017 0.00234 -0.00083
F22 -0.00169 0.00178 -0.00035
F23 0.10770 0.15518 0.09866
F24 0.00422 -0.01471 -0.00001
F25 0.00097 0.00120 0.00030
F26 -0.00724 0.00992 -0.00645
F27 -0.00027 -0.00033 0.00027
F28 0.00076 -0.00147 -0.00087
F29 -0.00082 0.00061 -0.00013
F30 0.00050 -0.00024 0.00071
F31 -0.01564 -0.00938 -0.01852
F32 -0.00072 -0.00072 -0.00418
F33 0.00027 -0.00121 -0.00062
F34 -0.00056 0.00058 -0.00070
F35 0.00086 0.00177 -0.00111
F36 -0.00112 -0.00002 -0.00029
F37 -0.00207 -0.00167 -0.00063
F38 0.00132 -0.00392 -0.00282
F39 0.00166 0.00016 -0.00056
F40 0.00031 0.00157 -0.00135
F41 -0.01452 -0.01637 -0.00524
F42 -0.00965 0.01340 0.00972
V1 0.00742 -0.01179 0.00131
V2 0.00569 0.00929 0.00489
V3 -0.00149 -0.00263 0.00683
V4 -0.00042 0.00228 -0.00113
V5 -0.00460 0.01500 -0.00378
V6 -0.05301 -0.06448 -0.02664
Mn1 0.00218 -0.00610 -0.00503
Mn2 -0.00028 -0.00015 0.00196
Pd1 -0.02004 -0.05775 -0.06474
Pd2 0.00098 -0.00076 0.00152
Pd3 -0.00193 0.00559 0.00297
Pd4 0.00167 0.00758 0.00513

F24 moved by 0.01500 0.00000 -0.00003; energy -87217.810053
F1 0.00188 0.00065 -0.00035
F2 0.00283 0.00185 0.00211
F3 0.00005 -0.00059 0.00069
F4 0.00021 -0.00071 0.00143
F5 0.00175 -0.00057 0.00007
F6 0.00597 -0.00151 -0.00228
F7 -0.00455 -0.00486 0.00168
F8 0.00065 -0.00278 0.00065
F9 0.00036 -0.00002 -0.00080
F10 0.00080 -0.00147 -0.00114
F11 -0.00261 -0.00399 0.00105
F12 0.00011 0.00048 -0.00064
F13 -0.00011 -0.00126 -0.00054
F14 0.00040 0.00006 0.00053
F15 -0.00019 -0.00029 0.00107
F16 0.00031 0.00017 -0.00143
F17 0.00040 -0.00058 -0.00232
F18 0.00665 -0.00518 -0.01647
F19 -0.00046 -0.00016 -0.00050
F20 -0.00045 -0.00072 -0.00041
F21 0.00235 0.00287 -0.00157
F22 0.00144 -0.00086 -0.00008
F23 -0.00995 -0.00190 -0.00037
F24 -0.14562 0.11592 0.01536
F25 0.00017 -0.00021 0.00089
F26 -0.00167 0.00203 -0.00062
F27 -0.00025 -0.00092 -0.00003
F28 0.00099 -0.00519 -0.00352
F29 0.00008 0.00017 0.00116
F30 -0.00036 0.00008 -0.00073
F31 0.00521 -0.00666 0.01164
F32 0.00003 -0.00006 0.00095
F33 -0.00086 0.00160 0.00148
F34 -0.00035 -0.00001 0.00031
F35 0.00256 0.00244 -0.00037
F36 0.00071 -0.00051 0.00093
F37 -0.00057 -0.00009 0.00004
F38 0.00053 -0.00171 -0.00114
F39 0.00405 0.00407 -0.00312
F40 -0.00047 0.00189 -0.00021
F41 0.01874 0.00660 0.00521
F42 0.00895 -0.01644 -0.00547
V1 -0.00313 -0.00409 -0.00239
V2 -0.00035 0.00223 -0.00145
V3 -0.00674 -0.00743 0.00315
V4 -0.00384 0.00427 0.00240
V5 0.00539 0.00859 -0.00172
V6 0.10685 -0.08180 -0.00194
Mn1 -0.00336 0.00615 0.00605
Mn2 0.00025 0.00077 -0.00051
Pd1 0.00086 0.00265 0.00165
Pd2 0.00067 -0.00019 0.00037
Pd3 0.00992 -0.00640 -0.00455
Pd4 -0.00621 -0.00642 -0.00418

F24 moved by -0.01500 0.00000 0.00003; energy -87217.810080
F1 -0.00174 -0.00195 0.00221
F2 -0.00255 -0.00174 -0.00502
F3 -0.00028 0.00042 -0.00096
F4 -0.00032 0.00050 0.00129
F5 -0.00083 0.00013 -0.00003
F6 -0.00577 0.00198 0.00212
F7 0.00296 0.00552 -0.00241
F8 -0.00121 0.00129 -0.00030
F9 0.00112 0.00208 0.00104
F10 -0.00031 0.00017 -0.00052
F11 0.00106 0.00213 -0.00080
F12 0.00053 0.00032 -0.00083
F13 0.00071 0.00062 0.00044
F14 -0.00024 0.00098 0.00028
F15 0.00045 0.00071 -0.00035
F16 -0.00057 -0.00060 0.00072
F17 -0.00018 -0.00011 0.00261
F18 -0.00682 0.00577 0.01579
F19 -0.00024 -0.00044 -0.00014
F20 0.00113 0.00130 0.00105
F21 -0.00164 -0.00093 0.00045
F22 0.00007 -0.00088 0.00040
F23 0.00949 0.00203 -0.00010
F24 0.14020 -0.10932 -0.01521
F25 -0.00084 -0.00171 0.00022
F26 0.00016 -0.00029 0.00029
F27 0.00058 0.00095 0.00053
F28 -0.00096 0.00547 0.00380
F29 -0.00041 -0.00032 0.00166
F30 0.00019 0.00119 -0.00107
F31 -0.00510 0.00676 -0.01410
F32 0.00020 0.00022 -0.00066
F33 0.00050 -0.00201 -0.00125
F34 -0.00055 0.00043 -0.00034
F35 -0.00103 -0.00062 0.00014
F36 -0.00136 -0.00029 0.00053
F37 -0.00003 0.00072 0.00006
F38 -0.00068 0.00065 0.00033
F39 -0.00245 -0.00479 0.00386
F40 0.00104 -0.00041 -0.00014
F41 -0.01959 -0.00862 -0.00540
F42 -0.00933 0.01747 0.00706
V1 0.00308 0.00407 0.00243
V2 0.00035 -0.00222 0.00143
V3 0.00482 0.00511 -0.00347
V4 0.00232 -0.00488 -0.00302
V5 -0.00345 -0.00620 0.00199
V6 -0.10020 0.07565 0.00221
Mn1 0.00209 -0.00691 -0.00556
Mn2 0.00099 0.00007 0.00006
Pd1 -0.00148 -0.00219 -0.00134
Pd2 -0.00004 -0.00027 -0.00070
Pd3 -0.01009 0.00660 0.00461
Pd4 0.00627 0.00637 0.00412

F24 moved by 0.00007 0.01500 0.00001; energy -87217.809842
F1 0.00025 -0.00152 -0.00186
F2 0.00098 -0.00048 0.00021
F3 -0.00037 0.00075 -0.00167
F4 -0.00033 0.00092 0.00135
F5 -0.00060 0.00058 0.00008
F6 -0.00411 0.00068 0.00023
F7 0.00481 0.01294 -0.00315
F8 -0.00259 0.00402 -0.00084
F9 0.00216 0.00382 0.00223
F10 -0.00082 0.00101 -0.00008
F11 0.00226 0.00420 -0.00143
F12 0.00012 0.00193 -0.00100
F13 0.00128 0.00151 0.00091
F14 -0.00034 0.00099 0.00007
F15 0.00051 0.00129 -0.00111
F16 -0.00037 -0.00073 0.00001
F17 -0.00034 0.00020 0.00385
F18 -0.00885 0.00158 0.01624
F19 -0.00027 -0.00038 -0.00038
F20 0.00090 0.00166 0.00135
F21 -0.00123 -0.00046 0.00091
F22 0.00097 -0.00192 0.00081
F23 0.00191 0.02171 0.00408
F24 0.10907 -0.17257 -0.05257
F25 -0.00128 -0.00253 0.00091
F26 0.00034 -0.00031 0.00083
F27 0.00121 0.00175 0.00083
F28 -0.00532 0.00505 0.00481
F29 -0.00014 -0.00016 0.00357
F30 0.00027 0.00185 -0.00088
F31 -0.00887 0.00433 -0.01562
F32 0.00018 0.00026 -0.00095
F33 0.00290 -0.00042 0.00267
F34 -0.00072 0.00044 -0.00040
F35 -0.00086 -0.00055 -0.00031
F36 0.00001 -0.00226 0.00098
F37 0.00016 0.00087 -0.00018
F38 -0.00090 0.00130 0.00055
F39 -0.00297 -0.00766 0.00321
F40 0.00137 -0.00062 -0.00057
F41 -0.00387 -0.01513 -0.00526
F42 -0.01572 0.01606 0.00714
V1 0.00080 0.00471 -0.00534
V2 0.00016 -0.00350 0.00256
V3 0.00241 0.00797 0.00273
V4 0.00248 -0.00841 -0.00458
V5 -0.00500 -0.01543 0.00330
V6 -0.05940 0.09920 0.00390
Mn1 0.00186 -0.00927 -0.00614
Mn2 0.00172 0.00003 -0.00002
Pd1 -0.00247 -0.00601 -0.00406
Pd2 -0.00043 -0.00046 -0.00055
Pd3 -0.01359 0.04276 0.03716
Pd4 0.00067 0.00439 0.00145

F24 moved by -0.00007 -0.01500 -0.00001; energy -87217.809828
F1 -0.00006 0.00026 0.00360
F2 -0.00062 0.00065 -0.00297
F3 0.00014 -0.00090 0.00139
F4 0.00021 -0.00115 0.00138
F5 0.00151 -0.00101 -0.00005
F6 0.00452 -0.00030 -0.00047
F7 -0.00637 -0.01200 0.00240
F8 0.00203 -0.00550 0.00119
F9 -0.00065 -0.00172 -0.00194
F10 0.00131 -0.00230 -0.00157
F11 -0.00379 -0.00602 0.00167
F12 0.00055 -0.00114 -0.00046
F13 -0.00069 -0.00216 -0.00101
F14 0.00050 0.00004 0.00073
F15 -0.00024 -0.00087 0.00181
F16 0.00011 0.00030 -0.00073
F17 0.00056 -0.00087 -0.00354
F18 0.00868 -0.00079 -0.01685
F19 -0.00043 -0.00021 -0.00026
F20 -0.00021 -0.00108 -0.00072
F21 0.00195 0.00243 -0.00203
F22 0.00055 0.00017 -0.00048
F23 -0.00226 -0.02253 -0.00469
F24 -0.11467 0.17601 0.04981
F25 0.00060 0.00061 0.00022
F26 -0.00187 0.00209 -0.00116
F27 -0.00086 -0.00173 -0.00032
F28 0.00531 -0.00492 -0.00457
F29 -0.00019 0.00002 -0.00072
F30 -0.00044 -0.00058 -0.00091
F31 0.00908 -0.00402 0.01321
F32 0.00005 -0.00011 0.00122
F33 -0.00331 -0.00002 -0.00245
F34 -0.00018 -0.00001 0.00037
F35 0.00241 0.00238 0.00006
F36 -0.00064 0.00144 0.00049
F37 -0.00077 -0.00024 0.00027
F38 0.00075 -0.00236 -0.00137
F39 0.00459 0.00691 -0.00252
F40 -0.00081 0.00210 0.00021
F41 0.00220 0.01308 0.00497
F42 0.01547 -0.01496 -0.00556
V1 -0.00087 -0.00481 0.00522
V2 -0.00016 0.00354 -0.00254
V3 -0.00439 -0.01032 -0.00290
V4 -0.00404 0.00779 0.00392
V5 0.00686 0.01774 -0.00302
V6 0.06763 -0.10415 -0.00370
Mn1 -0.00315 0.00848 0.00666
Mn2 -0.00047 0.00081 -0.00044
Pd1 0.00188 0.00648 0.00445
Pd2 0.00105 0.00000 0.00021
Pd3 0.01227 -0.04024 -0.03408
Pd4 -0.00065 -0.00434 -0.00143

F24 moved by 0.00496 0.00700 0.01231; energy -87217.810307
F1 0.00014 -0.00125 -0.00123
F2 0.00291 0.00112 0.00257
F3 -0.00015 0.00020 -0.00067
F4 -0.00020 0.00058 0.00134
F5 0.00030 0.00031 -0.00005
F6 -0.00150 -0.00004 -0.00173
F7 0.00233 0.00696 -0.00359
F8 -0.00165 0.00189 -0.00046
F9 0.00206 0.00354 0.00190
F10 -0.00067 0.00061 0.00003
F11 0.00066 0.00155 -0.00077
F12 -0.00014 0.00154 -0.00123
F13 0.00089 0.00074 0.00065
F14 0.00009 0.00019 0.00049
F15 0.00028 0.00067 -0.00082
F16 -0.00035 -0.00068 0.00036
F17 -0.00022 0.00012 0.00312
F18 -0.01222 0.00744 0.00872
F19 -0.00036 -0.00058 0.00021
F20 0.00036 0.00120 0.00072
F21 0.00038 0.00148 0.00021
F22 0.00148 -0.00198 0.00095
F23 -0.00201 0.01297 -0.00046
F24 0.01905 -0.08870 -0.09309
F25 0.00006 -0.00124 0.00191
F26 -0.00051 0.00114 0.00044
F27 0.00100 0.00127 0.00082
F28 -0.00522 0.00457 0.00080
F29 0.00013 0.00026 0.00394
F30 0.00002 0.00131 -0.00107
F31 0.00368 -0.00610 -0.00629
F32 0.00027 -0.00006 0.00054
F33 0.00414 0.00159 0.00380
F34 -0.00053 0.00009 0.00014
F35 -0.00031 -0.00051 0.00023
F36 0.00007 -0.00166 0.00096
F37 -0.00014 0.00027 0.00004
F38 -0.00046 0.00049 0.00018
F39 -0.00331 -0.00611 0.00420
F40 0.00114 -0.00067 -0.00011
F41 0.00140 -0.00876 -0.00518
F42 -0.00693 0.00492 0.00233
V1 -0.00285 -0.00076 -0.00841
V2 -0.00039 -0.00084 -0.00011
V3 0.00190 0.00623 0.00105
V4 0.00131 -0.00634 -0.00383
V5 -0.00116 -0.00704 0.00279
V6 0.01460 0.01690 0.02299
Mn1 0.00023 -0.00501 -0.00145
Mn2 0.00122 0.00138 -0.00240
Pd1 -0.00149 -0.00411 -0.00193
Pd2 -0.00013 0.00036 -0.00138
Pd3 -0.01696 0.05763 0.06619
Pd4 -0.00222 0.00092 0.00168

F24 moved by -0.00496 -0.00700 -0.01231; energy -87217.810333
F1 0.00003 -0.00002 0.00299
F2 -0.00267 -0.00101 -0.00545
F3 -0.00007 -0.00029 0.00039
F4 0.00007 -0.00085 0.00138
F5 0.00059 -0.00074 0.00008
F6 0.00186 0.00041 0.00145
F7 -0.00388 -0.00616 0.00279
F8 0.00108 -0.00335 0.00081
F9 -0.00056 -0.00145 -0.00164
F10 0.00115 -0.00188 -0.00167
F11 -0.00217 -0.00334 0.00100
F12 0.00080 -0.00073 -0.00024
F13 -0.00027 -0.00137 -0.00072
F14 0.00006 0.00085 0.00030
F15 0.00000 -0.00024 0.00152
F16 0.00008 0.00025 -0.00107
F17 0.00045 -0.00074 -0.00280
F18 0.01231 -0.00701 -0.00922
F19 -0.00034 -0.00001 -0.00085
F20 0.00035 -0.00060 -0.00007
F21 0.00030 0.00043 -0.00131
F22 0.00002 0.00024 -0.00062
F23 0.00176 -0.01322 0.00000
F24 -0.01630 0.08400 0.08898
F25 -0.00076 -0.00070 -0.00081
F26 -0.00099 0.00060 -0.00075
F27 -0.00064 -0.00123 -0.00028
F28 0.00511 -0.00432 -0.00066
F29 -0.00046 -0.00041 -0.00111
F30 -0.00019 -0.00003 -0.00074
F31 -0.00349 0.00631 0.00357
F32 -0.00005 0.00015 -0.00027
F33 -0.00438 -0.00192 -0.00345
F34 -0.00038 0.00034 -0.00017
F35 0.00183 0.00232 -0.00047
F36 -0.00072 0.00084 0.00050
F37 -0.00047 0.00037 0.00004
F38 0.00030 -0.00152 -0.00096
F39 0.00484 0.00529 -0.00340
F40 -0.00058 0.00215 -0.00025
F41 -0.00290 0.00658 0.00484
F42 0.00632 -0.00345 -0.00062
V1 0.00288 0.00079 0.00842
V2 0.00039 0.00083 0.00012
V3 -0.00377 -0.00848 -0.00127
V4 -0.00285 0.00569 0.00318
V5 0.00303 0.00929 -0.00248
V6 -0.01398 -0.01542 -0.02218
Mn1 -0.00147 0.00412 0.00181
Mn2 0.00004 -0.00057 0.00197
Pd1 0.00087 0.00457 0.00225
Pd2 0.00075 -0.00083 0.00104
Pd3 0.01488 -0.05366 -0.06228
Pd4 0.00221 -0.00087 -0.00161

V1 moved by 0.01500 0.00000 -0.00003; energy -87217.807603
F1 -0.00019 -0.00036 0.00031
F2 0.01096 0.00072 -0.00045
F3 0.00186 -0.00006 0.00043
F4 -0.00156 -0.00004 0.00203
F5 0.00835 -0.00234 0.00274
F6 0.00064 0.00028 -0.00013
F7 -0.00099 0.00053 -0.00081
F8 -0.00451 0.00507 -0.00224
F9 -0.00025 0.00213 0.00280
F10 -0.00470 0.00050 0.00462
F11 -0.00309 -0.00361 0.00157
F12 -0.00115 0.00210 -0.00077
F13 0.00519 0.00665 0.00136
F14 0.00346 -0.00776 -0.00013
F15 -0.00059 0.00042 0.00071
F16 -0.00087 0.00000 -0.00001
F17 -0.01094 -0.00066 0.00510
F18 -0.01111 0.00007 0.00451
F19 -0.01040 -0.00237 0.00055
F20 -0.00976 -0.00173 0.00116
F21 0.10070 0.07067 0.00715
F22 0.10583 -0.06680 -0.00911
F23 -0.00639 -0.00369 -0.00469
F24 -0.00305 0.00069 -0.00286
F25 0.10522 0.07648 0.00754
F26 0.11091 -0.07344 -0.00887
F27 -0.00611 -0.00373 -0.00419
F28 -0.00316 0.00103 -0.00257
F29 0.01078 0.00095 0.00745
F30 -0.00036 0.00091 -0.00142
F31 -0.00145 0.00017 -0.00076
F32 0.00210 0.00013 0.00070
F33 0.00045 -0.00012 0.00010
F34 0.00742 -0.00189 0.00270
F35 -0.00156 -0.00178 0.00132
F36 -0.00182 0.00132 0.00068
F37 0.00458 0.00729 0.00147
F38 0.00331 -0.00887 -0.00098
F39 0.00057 -0.00022 -0.00006
F40 -0.00398 0.00658 -0.00262
F41 -0.00174 0.00008 0.00255
F42 -0.00526 0.00189 0.00633
V1 -0.47141 -0.00652 -0.00350
V2 -0.01913 -0.00073 -0.00021
V3 0.00659 -0.00485 -0.00002
V4 0.02071 -0.00022 -0.00456
V5 0.00843 -0.00248 0.00020
V6 0.02217 0.00032 -0.00353
Mn1 0.01262 0.03537 -0.02945
Mn2 0.01373 0.03632 -0.02993
Pd1 0.01050 -0.03086 0.02392
Pd2 0.01125 -0.03124 0.02361
Pd3 -0.00139 0.00181 0.00423
Pd4 -0.00138 -0.00411 -0.00401

V1 moved by 0.00007 0.01500 0.00001; energy -87217.807128
F1 0.00057 -0.00129 0.00385
F2 0.00111 0.01530 0.02073
F3 -0.00033 -0.00593 -0.00117
F4 -0.00004 0.00171 0.00424
F5 -0.00188 -0.00615 0.00740
F6 0.00132 -0.00012 -0.00257
F7 -0.00346 -0.00369 -0.00033
F8 0.00618 -0.01132 0.00450
F9 0.00294 0.00330 -0.00166
F10 -0.00761 0.00888 0.00934
F11 -0.00456 -0.00812 0.00368
F12 0.00330 -0.00405 -0.00063
F13 -0.00695 -0.01710 -0.00338
F14 0.00693 -0.01942 -0.00433
F15 0.00017 -0.00239 -0.00144
F16 -0.00010 -0.00281 -0.00212
F17 -0.00014 0.00726 -0.00113
F18 -0.00034 0.00797 -0.00144
F19 -0.00029 -0.00349 0.00230
F20 0.00043 -0.00291 0.00294
F21 0.08367 0.10697 0.00482
F22 -0.08867 0.09991 0.00623
F23 0.00627 0.00901 0.00630
F24 -0.00407 0.00463 -0.00217
F25 0.09170 0.11199 0.00510
F26 -0.08220 0.09608 0.00630
F27 0.00660 0.00906 0.00680
F28 -0.00413 0.00493 -0.00191
F29 0.00087 0.01589 0.02837
F30 0.00041 -0.00002 0.00209
F31 0.00007 0.00191 0.00155
F32 -0.00009 -0.00574 -0.00089
F33 0.00113 -0.00051 -0.00232
F34 -0.00277 -0.00572 0.00742
F35 -0.00305 -0.00632 0.00346
F36 0.00263 -0.00484 0.00084
F37 -0.00753 -0.01650 -0.00325
F38 0.00681 -0.02049 -0.00520
F39 -0.00190 -0.00444 0.00043
F40 0.00675 -0.00984 0.00416
F41 0.00149 0.00129 -0.00189
F42 -0.00810 0.01018 0.01104
V1 -0.00879 -0.53478 0.00468
V2 0.00160 0.05107 0.00528
V3 -0.00368 0.02008 -0.00283
V4 0.00040 -0.02638 -0.00402
V5 -0.00184 0.02239 -0.00254
V6 0.00187 -0.02576 -0.00345
Mn1 0.02082 0.03656 -0.03495
Mn2 0.02229 0.03745 -0.03559
Pd1 -0.01735 0.03114 -0.02598
Pd2 -0.01690 0.03072 -0.02650
Pd3 0.00282 0.00179 0.00446
Pd4 -0.00437 0.00265 0.00538

V1 moved by 0.00496 0.00700 0.01231; energy -87217.805723
F1 -0.00015 -0.00087 -0.01031
F2 0.00757 0.02734 0.30651
F3 0.00041 -0.00218 0.00002
F4 -0.00097 0.00087 -0.00146
F5 0.00320 0.00250 0.00456
F6 0.00249 -0.00215 -0.00469
F7 -0.00311 -0.00304 -0.00141
F8 -0.00099 -0.00008 -0.00054
F9 0.00072 -0.00432 -0.00562
F10 -0.00242 0.00798 0.00501
F11 -0.00094 -0.00135 0.00002
F12 0.00234 -0.00292 -0.00152
F13 0.00001 -0.00333 0.00069
F14 0.00286 -0.00808 0.00024
F15 -0.00022 -0.00079 -0.00348
F16 -0.00050 -0.00121 -0.00421
F17 -0.00307 0.00248 0.00113
F18 -0.00332 0.00320 0.00088
F19 -0.00259 -0.00137 0.00250
F20 -0.00187 -0.00078 0.00313
F21 0.06688 0.06719 0.03621
F22 0.00254 0.01524 0.02959
F23 -0.00269 0.00533 0.00008
F24 -0.00494 -0.00195 -0.00716
F25 0.06901 0.06806 0.03567
F26 -0.00074 0.01876 0.02927
F27 -0.00235 0.00529 0.00056
F28 -0.00491 -0.00167 -0.00685
F29 0.00865 0.02764 0.28532
F30 -0.00032 0.00039 -0.01199
F31 -0.00086 0.00109 -0.00417
F32 0.00065 -0.00198 0.00028
F33 0.00228 -0.00252 -0.00441
F34 0.00233 0.00295 0.00449
F35 0.00061 0.00051 -0.00024
F36 0.00166 -0.00369 -0.00007
F37 -0.00057 -0.00268 0.00082
F38 0.00272 -0.00919 -0.00062
F39 -0.00154 -0.00377 -0.00067
F40 -0.00048 0.00146 -0.00091
F41 -0.00069 -0.00633 -0.00587
F42 -0.00297 0.00936 0.00677
V1 -0.16293 -0.24722 -0.67401
V2 -0.00529 0.01756 -0.00036
V3 0.00086 0.00532 0.01730
V4 0.00939 -0.00987 0.00633
V5 0.00272 0.00774 0.01744
V6 0.01098 -0.00943 0.00690
Mn1 0.00443 0.01223 -0.03120
Mn2 0.00560 0.01294 -0.03159
Pd1 0.00141 -0.00759 -0.00843
Pd2 0.00215 -0.00820 -0.00866
Pd3 0.00280 0.01228 0.01401
Pd4 -0.00587 0.01287 0.01475

V2 moved by 0.01500 0.00000 -0.00003; energy -87217.808494
F1 -0.00143 -0.00056 0.00031
F2 0.00151 -0.00002 -0.00146
F3 0.01012 -0.00231 0.03505
F4 -0.00029 -0.00010 0.00037
F5 0.01051 0.00079 0.00282
F6 0.00046 0.00029 -0.00011
F7 -0.00328 -0.00021 -0.00151
F8 -0.00561 0.00338 -0.00256
F9 0.00029 0.00070 0.00036
F10 -0.00122 0.00093 -0.00027
F11 -0.00767 -0.00613 0.00456
F12 -0.00283 0.00229 0.00018
F13 0.09357 0.04867 -0.01772
F14 0.05951 -0.02012 0.01079
F15 -0.00602 0.00042 -0.00181
F16 -0.00628 -0.00001 -0.00224
F17 -0.00060 -0.00034 0.00040
F18 -0.00081 0.00037 0.00009
F19 -0.01208 0.00018 -0.00180
F20 -0.01167 0.00074 -0.00120
F21 0.00502 0.00804 -0.00249
F22 0.00551 -0.00732 0.00154
F23 -0.00378 -0.00459 -0.00317
F24 -0.00032 0.00001 -0.00055
F25 0.00432 0.00612 -0.00136
F26 0.00403 -0.00561 0.00122
F27 -0.00341 -0.00453 -0.00267
F28 -0.00038 0.00030 -0.00030
F29 0.00118 -0.00017 0.00136
F30 -0.00160 0.00071 -0.00155
F31 -0.00019 0.00011 -0.00235
F32 0.01147 -0.00249 0.03907
F33 0.00027 -0.00010 0.00012
F34 0.00935 0.00123 0.00281
F35 -0.00611 -0.00426 0.00434
F36 -0.00348 0.00147 0.00168
F37 0.08736 0.04296 -0.01744
F38 0.05578 -0.01684 0.01095
F39 -0.00177 -0.00100 -0.00073
F40 -0.00508 0.00489 -0.00289
F41 -0.00117 -0.00131 0.00014
F42 -0.00178 0.00235 0.00151
V1 -0.01913 0.00170 0.00030
V2 -0.35274 -0.04039 -0.05368
V3 0.02183 -0.00202 0.00198
V4 0.00462 0.00068 0.00060
V5 0.02367 0.00031 0.00266
V6 0.00616 0.00126 0.00124
Mn1 0.01211 -0.03235 -0.02776
Mn2 0.01337 -0.03166 -0.02823
Pd1 0.00962 0.02768 0.02462
Pd2 0.01022 0.02705 0.02420
Pd3 -0.00062 -0.00153 0.00241
Pd4 -0.00053 0.00036 -0.00184

V2 moved by 0.00007 0.01500 0.00001; energy -87217.808314
F1 -0.00018 0.00082 -0.00170
F2 0.00028 -0.00364 0.00018
F3 -0.00252 0.01358 -0.03502
F4 -0.00018 -0.00089 -0.00037
F5 -0.00172 -0.00380 -0.00669
F6 -0.00080 -0.00039 0.00167
F7 0.00261 0.00428 0.00014
F8 -0.00567 0.00796 -0.00376
F9 -0.00097 -0.00166 0.00003
F10 0.00453 -0.00869 -0.00573
F11 0.00626 0.00896 -0.00594
F12 -0.00323 0.00469 0.00014
F13 0.06385 0.07973 -0.00870
F14 -0.03174 0.05199 -0.00629
F15 -0.00026 0.00474 0.00264
F16 -0.00054 0.00432 0.00199
F17 0.00001 -0.00314 0.00183
F18 -0.00019 -0.00243 0.00150
F19 0.00386 -0.00247 -0.00082
F20 0.00451 -0.00187 -0.00020
F21 -0.00749 -0.01587 0.00358
F22 0.00863 -0.01542 0.00337
F23 -0.00503 -0.00841 -0.00485
F24 0.00226 -0.00368 -0.00004
F25 -0.00817 -0.01772 0.00470
F26 0.00714 -0.01375 0.00305
F27 -0.00468 -0.00839 -0.00437
F28 0.00219 -0.00337 0.00023
F29 -0.00005 -0.00379 0.00300
F30 -0.00034 0.00209 -0.00349
F31 -0.00007 -0.00068 -0.00310
F32 -0.00187 0.01286 -0.03072
F33 -0.00099 -0.00078 0.00192
F34 -0.00269 -0.00336 -0.00665
F35 0.00778 0.01076 -0.00616
F36 -0.00391 0.00391 0.00161
F37 0.05726 0.07568 -0.00871
F38 -0.03659 0.05550 -0.00595
F39 0.00416 0.00353 0.00090
F40 -0.00511 0.00941 -0.00409
F41 -0.00243 -0.00368 -0.00020
F42 0.00404 -0.00734 -0.00402
V1 -0.00085 0.05109 -0.00733
V2 -0.04200 -0.37646 0.02015
V3 -0.00076 -0.02763 0.00164
V4 -0.00023 0.01502 0.00086
V5 0.00107 -0.02531 0.00193
V6 0.00125 0.01563 0.00155
Mn1 -0.01932 0.03517 0.03261
Mn2 -0.01775 0.03587 0.03204
Pd1 0.01244 0.02672 0.02382
Pd2 0.01285 0.02619 0.02342
Pd3 -0.00247 0.00205 -0.00235
Pd4 0.00385 0.00208 -0.00327

V2 moved by 0.00496 0.00700 0.01231; energy -87217.806184
F1 -0.00090 0.00004 -0.00493
F2 0.00066 -0.00192 -0.00021
F3 0.03349 -0.02522 0.27637
F4 -0.00042 0.00027 -0.01259
F5 0.00481 -0.00833 -0.00159
F6 0.00125 0.00216 -0.00218
F7 -0.00192 0.00511 -0.00416
F8 -0.00809 0.00374 -0.00364
F9 0.00070 0.00180 -0.00047
F10 0.00428 -0.00837 -0.00571
F11 0.00338 0.00135 -0.00256
F12 -0.00306 0.00715 -0.00314
F13 0.05735 0.05457 0.01499
F14 -0.00244 0.02475 0.02422
F15 -0.00296 0.00286 0.00051
F16 -0.00320 0.00243 -0.00020
F17 0.00050 -0.00175 -0.00245
F18 0.00031 -0.00101 -0.00272
F19 -0.00146 -0.00242 -0.00012
F20 -0.00084 -0.00182 0.00054
F21 -0.00271 -0.00671 0.00208
F22 0.00704 -0.01163 0.00317
F23 -0.00580 -0.00879 -0.00543
F24 -0.00022 0.00035 -0.00105
F25 -0.00343 -0.00867 0.00319
F26 0.00556 -0.00993 0.00286
F27 -0.00546 -0.00876 -0.00497
F28 -0.00030 0.00067 -0.00079
F29 0.00033 -0.00206 0.00259
F30 -0.00108 0.00132 -0.00673
F31 -0.00031 0.00041 -0.01518
F32 0.03267 -0.02044 0.25754
F33 0.00106 0.00176 -0.00195
F34 0.00379 -0.00782 -0.00165
F35 0.00491 0.00320 -0.00283
F36 -0.00372 0.00635 -0.00168
F37 0.05380 0.05246 0.01638
F38 -0.00263 0.02365 0.02320
F39 -0.00032 0.00434 -0.00338
F40 -0.00744 0.00520 -0.00397
F41 -0.00077 -0.00023 -0.00070
F42 0.00378 -0.00703 -0.00399
V1 -0.00686 0.02872 -0.00607
V2 -0.18072 -0.17147 -0.63479
V3 0.01083 -0.01803 0.01168
V4 0.00149 0.00796 0.01821
V5 0.01284 -0.01580 0.01195
V6 0.00296 0.00861 0.01870
Mn1 -0.01701 0.02342 0.00549
Mn2 -0.01562 0.02433 0.00532
Pd1 0.01663 0.03404 0.01445
Pd2 0.01709 0.03335 0.01414
Pd3 0.00052 -0.00955 0.00763
Pd4 -0.00233 -0.00859 0.00666

V3 moved by 0.01500 0.00000 -0.00003; energy -87217.807621
F1 0.01134 0.00088 0.01439
F2 -0.00008 0.00021 -0.00238
F3 -0.00211 -0.00005 -0.00149
F4 0.00186 -0.00001 0.00184
F5 0.00101 -0.00040 -0.00038
F6 0.00340 0.00047 -0.00018
F7 -0.00556 -0.00531 0.00201
F8 -0.00151 0.00031 0.00028
F9 0.00381 0.00727 0.00070
F10 0.00338 -0.00948 -0.00143
F11 -0.00161 -0.00157 -0.00011
F12 -0.00555 0.00823 -0.00439
F13 -0.00347 -0.00145 0.00297
F14 -0.00667 0.00300 0.00719
F15 -0.00052 0.00042 0.00030
F16 0.01019 0.00159 0.01525
F17 0.00193 -0.00032 -0.00012
F18 -0.00148 0.00034 -0.00151
F19 0.00754 -0.00285 0.00288
F20 0.00089 0.00012 -0.00009
F21 -0.00009 0.00079 -0.00105
F22 -0.00339 0.00456 -0.00216
F23 -0.00330 -0.00098 0.00225
F24 -0.00572 0.00323 0.00372
F25 -0.00256 -0.00369 0.00203
F26 -0.00214 0.00239 -0.00022
F27 0.00490 0.00653 0.00142
F28 0.00439 -0.00580 -0.00083
F29 -0.00090 0.00008 0.00183
F30 -0.00104 0.00077 -0.00096
F31 -0.01079 0.00057 -0.00689
F32 -0.01117 0.00076 -0.00560
F33 -0.00598 0.00041 0.00002
F34 -0.01043 -0.00163 0.00073
F35 0.11048 0.07135 0.00526
F36 0.09222 -0.06361 -0.01319
F37 -0.00514 -0.00234 -0.00367
F38 -0.00113 -0.00142 -0.00305
F39 0.11152 0.07403 0.00625
F40 0.10461 -0.07759 -0.01259
F41 -0.00446 -0.00239 -0.00316
F42 -0.00139 -0.00027 -0.00212
V1 0.00751 -0.00276 0.00067
V2 0.02277 -0.00002 0.00544
V3 -0.46806 -0.01103 -0.01596
V4 -0.01899 -0.00063 -0.00047
V5 0.01212 -0.00056 0.00011
V6 0.02165 -0.00001 0.00579
Mn1 -0.00220 0.00319 0.00605
Mn2 0.01571 0.03844 -0.02987
Pd1 -0.00126 -0.00200 -0.00309
Pd2 0.01000 -0.02898 0.02405
Pd3 0.01146 0.03072 -0.02429
Pd4 0.01400 -0.03348 0.02779

V3 moved by -0.01500 0.00000 0.00003; energy -87217.807648
F1 -0.01081 -0.00190 -0.00759
F2 0.00042 -0.00007 -0.00039
F3 0.00186 -0.00012 0.00112
F4 -0.00197 -0.00018 0.00087
F5 -0.00012 -0.00003 0.00040
F6 -0.00314 -0.00006 -0.00005
F7 0.00402 0.00610 -0.00279
F8 0.00092 -0.00174 0.00005
F9 -0.00231 -0.00518 -0.00042
F10 -0.00289 0.00814 -0.00027
F11 0.00011 -0.00020 0.00033
F12 0.00615 -0.00732 0.00285
F13 0.00402 0.00079 -0.00312
F14 0.00675 -0.00184 -0.00635
F15 0.00079 0.00003 0.00032
F16 -0.01112 -0.00236 -0.02091
F17 -0.00173 -0.00038 0.00045
F18 0.00126 0.00035 0.00127
F19 -0.00821 0.00224 -0.00353
F20 -0.00018 0.00048 0.00074
F21 0.00077 0.00112 -0.00005
F22 0.00491 -0.00632 0.00250
F23 0.00299 0.00097 -0.00271
F24 0.00584 -0.00361 -0.00396
F25 0.00186 0.00176 -0.00092
F26 0.00065 -0.00067 -0.00010
F27 -0.00454 -0.00648 -0.00092
F28 -0.00446 0.00611 0.00109
F29 0.00057 -0.00024 0.00101
F30 0.00087 0.00052 -0.00084
F31 0.01094 -0.00041 0.00449
F32 0.01137 -0.00054 0.00556
F33 0.00569 -0.00086 0.00026
F34 0.00947 0.00211 -0.00080
F35 -0.11552 -0.07800 -0.00449
F36 -0.09818 0.07045 0.01447
F37 0.00459 0.00303 0.00376
F38 0.00100 0.00033 0.00220
F39 -0.10342 -0.06648 -0.00641
F40 -0.09871 0.07128 0.01243
F41 0.00291 0.00023 0.00289
F42 0.00089 0.00158 0.00381
V1 -0.00752 0.00282 -0.00073
V2 -0.02274 -0.00008 -0.00499
V3 0.46648 0.00917 0.01551
V4 0.01747 -0.00004 -0.00019
V5 -0.01021 0.00268 0.00026
V6 -0.02015 0.00078 -0.00557
Mn1 0.00094 -0.00402 -0.00560
Mn2 -0.01433 -0.03777 0.02949
Pd1 0.00065 0.00246 0.00344
Pd2 -0.00951 0.02842 -0.02438
Pd3 -0.01156 -0.03062 0.02430
Pd4 -0.01383 0.03357 -0.02779

V3 moved by 0.00007 0.01500 0.00001; energy -87217.807161
F1 0.00156 0.01404 0.01792
F2 0.00050 -0.00050 0.00159
F3 0.00034 0.00171 0.00331
F4 -0.00037 -0.00589 0.00026
F5 -0.00039 -0.00074 -0.00263
F6 0.00226 -0.00314 0.00408
F7 -0.00660 -0.00925 0.00372
F8 0.00339 -0.00621 0.00031
F9 -0.00547 -0.01465 -0.00367
F10 0.00633 -0.02009 -0.00544
F11 -0.00426 -0.00620 0.00061
F12 0.00756 -0.01122 0.00427
F13 0.00462 0.00453 -0.00219
F14 -0.00847 0.01041 0.01117
F15 0.00058 -0.00073 0.00475
F16 0.00170 0.01404 0.02308
F17 0.00008 -0.00631 -0.00111
F18 0.00004 0.00230 0.00243
F19 -0.00288 -0.00650 0.00709
F20 -0.00090 -0.00024 -0.00229
F21 -0.00242 -0.00343 -0.00053
F22 0.00753 -0.01153 0.00457
F23 0.00392 0.00439 -0.00255
F24 -0.00625 0.00904 0.00616
F25 -0.00392 -0.00818 0.00423
F26 0.00258 -0.00378 0.00010
F27 -0.00796 -0.01756 -0.00336
F28 0.00737 -0.01651 -0.00333
F29 0.00001 -0.00266 -0.00068
F30 -0.00004 -0.00221 -0.00318
F31 -0.00033 0.00772 -0.00434
F32 -0.00023 0.00783 -0.00073
F33 -0.00131 -0.00179 0.00152
F34 0.00026 -0.00295 0.00236
F35 0.08647 0.09959 0.00225
F36 -0.08695 0.10513 0.01205
F37 0.00591 0.00950 0.00659
F38 -0.00287 0.00269 -0.00141
F39 0.09274 0.10124 0.00242
F40 -0.08151 0.10401 0.01109
F41 0.00582 0.00878 0.00670
F42 -0.00274 0.00296 -0.00127
V1 -0.00364 0.02124 -0.00263
V2 -0.00074 -0.02647 -0.00521
V3 -0.01313 -0.52914 0.01050
V4 0.00041 0.05068 0.00488
V5 -0.00064 0.02621 -0.00347
V6 -0.00031 -0.02592 -0.00051
Mn1 0.00483 0.00273 0.00620
Mn2 0.02209 0.03735 -0.03233
Pd1 -0.00333 0.00243 0.00442
Pd2 -0.01750 0.03120 -0.03022
Pd3 0.01609 0.02966 -0.02585
Pd4 -0.01982 0.03238 -0.03173

V3 moved by -0.00007 -0.01500 -0.00001; energy -87217.807193
F1 -0.00121 -0.01493 -0.01121
F2 -0.00017 0.00065 -0.00437
F3 -0.00058 -0.00190 -0.00357
F4 0.00026 0.00571 0.00245
F5 0.00130 0.00031 0.00268
F6 -0.00206 0.00353 -0.00428
F7 0.00503 0.01000 -0.00447
F8 -0.00398 0.00476 0.00003
F9 0.00700 0.01672 0.00398
F10 -0.00581 0.01880 0.00372
F11 0.00275 0.00440 -0.00036
F12 -0.00690 0.01205 -0.00576
F13 -0.00402 -0.00515 0.00208
F14 0.00862 -0.00935 -0.01034
F15 -0.00031 0.00117 -0.00412
F16 -0.00224 -0.01525 -0.02861
F17 0.00013 0.00561 0.00144
F18 -0.00024 -0.00160 -0.00277
F19 0.00218 0.00591 -0.00780
F20 0.00160 0.00083 0.00292
F21 0.00310 0.00535 -0.00059
F22 -0.00605 0.00980 -0.00426
F23 -0.00427 -0.00445 0.00206
F24 0.00632 -0.00934 -0.00641
F25 0.00325 0.00628 -0.00314
F26 -0.00408 0.00551 -0.00043
F27 0.00830 0.01765 0.00383
F28 -0.00745 0.01678 0.00362
F29 -0.00034 0.00251 0.00349
F30 -0.00013 0.00349 0.00141
F31 0.00045 -0.00754 0.00165
F32 0.00046 -0.00763 0.00099
F33 0.00113 0.00140 -0.00128
F34 -0.00114 0.00337 -0.00239
F35 -0.09322 -0.10341 -0.00161
F36 0.07791 -0.09913 -0.01071
F37 -0.00651 -0.00889 -0.00648
F38 0.00270 -0.00373 0.00060
F39 -0.08311 -0.09634 -0.00239
F40 0.09071 -0.10943 -0.01132
F41 -0.00731 -0.01083 -0.00697
F42 0.00227 -0.00169 0.00293
V1 0.00363 -0.02123 0.00263
V2 0.00075 0.02645 0.00518
V3 0.01133 0.52730 -0.01097
V4 -0.00194 -0.05136 -0.00554
V5 0.00251 -0.02398 0.00378
V6 0.00181 0.02660 0.00119
Mn1 -0.00609 -0.00356 -0.00575
Mn2 -0.02104 -0.03658 0.03208
Pd1 0.00271 -0.00197 -0.00408
Pd2 0.01831 -0.03171 0.03008
Pd3 -0.01590 -0.02959 0.02564
Pd4 0.01960 -0.03236 0.03153

V3 moved by 0.00496 0.00700 0.01231; energy -87217.805731
F1 0.01564 0.02115 0.28138
F2 0.00018 -0.00025 -0.01257
F3 -0.00107 0.00096 -0.00360
F4 0.00039 -0.00218 0.00132
F5 -0.00089 -0.00342 -0.00538
F6 0.00085 0.00388 0.00162
F7 -0.00246 -0.00208 0.00019
F8 0.00204 -0.00454 -0.00073
F9 0.00052 -0.00130 0.00053
F10 0.00262 -0.00931 -0.00089
F11 -0.00348 -0.00506 -0.00098
F12 -0.00057 0.00119 -0.00141
F13 0.00305 -0.00307 -0.00541
F14 -0.00388 0.00943 0.00720
F15 -0.00017 -0.00011 -0.01026
F16 0.01774 0.02512 0.31204
F17 0.00075 -0.00245 -0.00005
F18 -0.00022 0.00152 -0.00384
F19 0.00258 0.00207 0.00451
F20 -0.00144 -0.00299 -0.00528
F21 -0.00206 -0.00294 -0.00183
F22 0.00023 -0.00049 -0.00034
F23 0.00232 -0.00250 -0.00568
F24 -0.00206 0.00752 0.00281
F25 -0.00038 -0.00129 0.00046
F26 0.00143 -0.00248 -0.00096
F27 -0.00053 -0.00351 0.00077
F28 0.00335 -0.00696 -0.00002
F29 -0.00032 -0.00104 -0.00256
F30 -0.00040 -0.00032 -0.00526
F31 -0.00458 0.00347 -0.00483
F32 -0.00482 0.00361 -0.00192
F33 -0.00352 -0.00014 0.00195
F34 -0.00237 -0.00079 0.00264
F35 0.06945 0.06271 0.03320
F36 -0.00411 0.01999 0.03089
F37 -0.00243 0.00696 0.00057
F38 -0.00211 -0.00525 -0.00761
F39 0.07130 0.06224 0.03222
F40 -0.00478 0.02330 0.03093
F41 -0.00080 0.00768 0.00192
F42 -0.00222 -0.00479 -0.00701
V1 0.00088 0.00684 0.01752
V2 0.00910 -0.01097 0.00951
V3 -0.17445 -0.24177 -0.67031
V4 -0.00626 0.01751 -0.00030
V5 0.00383 0.00923 0.01760
V6 0.00633 -0.01094 0.01227
Mn1 0.00557 0.01708 0.02022
Mn2 0.00668 0.01451 -0.03008
Pd1 -0.00394 0.01141 0.01190
Pd2 0.00150 -0.00792 -0.01157
Pd3 0.00464 0.01089 -0.02285
Pd4 0.00338 -0.00942 -0.01269

V3 moved by -0.00496 -0.00700 -0.01231; energy -87217.805766
F1 -0.01486 -0.02137 -0.30341
F2 0.00015 0.00038 0.00986
F3 0.00082 -0.00112 0.00331
F4 -0.00050 0.00200 0.00138
F5 0.00179 0.00301 0.00545
F6 -0.00066 -0.00348 -0.00188
F7 0.00097 0.00294 -0.00098
F8 -0.00263 0.00311 0.00106
F9 0.00097 0.00337 -0.00027
F10 -0.00212 0.00798 -0.00083
F11 0.00199 0.00331 0.00119
F12 0.00118 -0.00030 -0.00010
F13 -0.00240 0.00246 0.00529
F14 0.00397 -0.00829 -0.00630
F15 0.00045 0.00056 0.01081
F16 -0.01827 -0.02608 -0.28812
F17 -0.00054 0.00174 0.00039
F18 0.00002 -0.00085 0.00353
F19 -0.00331 -0.00268 -0.00513
F20 0.00215 0.00355 0.00588
F21 0.00272 0.00482 0.00074
F22 0.00132 -0.00132 0.00069
F23 -0.00271 0.00244 0.00519
F24 0.00218 -0.00789 -0.00311
F25 -0.00033 -0.00068 0.00067
F26 -0.00293 0.00419 0.00065
F27 0.00086 0.00352 -0.00029
F28 -0.00343 0.00728 0.00032
F29 -0.00002 0.00089 0.00541
F30 0.00023 0.00161 0.00343
F31 0.00474 -0.00331 0.00211
F32 0.00501 -0.00339 0.00220
F33 0.00331 -0.00026 -0.00170
F34 0.00150 0.00122 -0.00268
F35 -0.07062 -0.06324 -0.03176
F36 0.00500 -0.02256 -0.02957
F37 0.00182 -0.00625 -0.00044
F38 0.00187 0.00421 0.00675
F39 -0.06698 -0.06050 -0.03300
F40 0.00381 -0.01999 -0.03109
F41 -0.00068 -0.00980 -0.00220
F42 0.00182 0.00607 0.00872
V1 -0.00088 -0.00671 -0.01766
V2 -0.00898 0.01078 -0.00950
V3 0.17212 0.23877 0.66902
V4 0.00478 -0.01816 -0.00034
V5 -0.00198 -0.00714 -0.01714
V6 -0.00495 0.01178 -0.01163
Mn1 -0.00682 -0.01790 -0.01977
Mn2 -0.00534 -0.01357 0.02961
Pd1 0.00332 -0.01095 -0.01155
Pd2 -0.00098 0.00759 0.01112
Pd3 -0.00470 -0.01105 0.02287
Pd4 -0.00326 0.00927 0.01283

V4 moved by 0.01500 0.00000 -0.00003; energy -87217.808310
F1 0.00140 -0.00082 0.00125
F2 -0.00124 -0.00010 -0.00223
F3 -0.00047 -0.00003 -0.00062
F4 0.02128 -0.00428 0.05705
F5 0.00076 -0.00006 -0.00020
F6 0.00584 0.00054 -0.00101
F7 -0.00567 -0.00305 0.00236
F8 -0.00300 0.00070 0.00134
F9 0.04370 0.00643 -0.01826
F10 0.04188 -0.00568 0.01588
F11 -0.00349 -0.00210 -0.00065
F12 -0.00506 0.00532 -0.00349
F13 -0.00036 -0.00074 0.00020
F14 -0.00180 0.00266 0.00164
F15 -0.00128 0.00035 0.00042
F16 0.00123 -0.00029 -0.00025
F17 0.01896 0.00245 -0.04875
F18 -0.00058 -0.00003 -0.00023
F19 0.00959 0.00098 0.00220
F20 0.00063 0.00033 0.00007
F21 -0.00211 -0.00015 -0.00173
F22 -0.00427 0.00281 -0.00276
F23 -0.00094 -0.00066 -0.00001
F24 -0.00307 0.00317 0.00181
F25 -0.00684 -0.00629 0.00467
F26 -0.00370 0.00231 0.00046
F27 0.11302 0.06677 -0.01146
F28 0.10640 -0.06759 0.01196
F29 -0.00603 -0.00025 -0.00033
F30 -0.00595 0.00073 -0.00085
F31 -0.00069 -0.00012 -0.00162
F32 -0.00062 0.00004 0.00019
F33 -0.00713 -0.00010 0.00245
F34 -0.01255 0.00058 -0.00136
F35 0.00559 0.00785 -0.00198
F36 0.00445 -0.00690 0.00274
F37 -0.00352 -0.00374 -0.00249
F38 -0.00031 -0.00032 -0.00084
F39 0.00453 0.00478 -0.00057
F40 0.00455 -0.00529 0.00098
F41 -0.00339 -0.00495 -0.00249
F42 -0.00037 0.00069 0.00034
V1 0.02145 0.00105 0.00338
V2 0.00542 0.00046 0.00026
V3 -0.01917 0.00011 -0.00024
V4 -0.37819 0.00268 -0.00637
V5 0.02182 -0.00004 -0.00098
V6 0.00666 0.00180 0.00035
Mn1 -0.00117 -0.00128 0.00301
Mn2 0.01346 -0.03057 -0.02908
Pd1 -0.00065 0.00107 -0.00142
Pd2 0.00991 0.02597 0.02331
Pd3 0.01143 -0.02518 -0.02288
Pd4 0.00965 0.02803 0.02684

V4 moved by -0.01500 0.00000 0.00003; energy -87217.808386
F1 -0.00123 -0.00046 0.00055
F2 0.00158 0.00025 -0.00065
F3 0.00023 -0.00004 0.00029
F4 -0.01902 0.00377 -0.05152
F5 0.00015 -0.00036 0.00022
F6 -0.00536 -0.00016 0.00080
F7 0.00416 0.00386 -0.00310
F8 0.00248 -0.00220 -0.00096
F9 -0.04520 -0.00771 0.01811
F10 -0.04429 0.00777 -0.01704
F11 0.00194 0.00025 0.00093
F12 0.00570 -0.00448 0.00207
F13 0.00098 0.00013 -0.00027
F14 0.00189 -0.00151 -0.00076
F15 0.00156 0.00008 0.00035
F16 -0.00150 -0.00014 -0.00045
F17 -0.01650 -0.00278 0.04606
F18 0.00034 0.00064 -0.00002
F19 -0.01007 -0.00157 -0.00285
F20 0.00006 0.00025 0.00058
F21 0.00283 0.00211 0.00059
F22 0.00581 -0.00459 0.00306
F23 0.00057 0.00061 -0.00053
F24 0.00310 -0.00341 -0.00202
F25 0.00613 0.00432 -0.00359
F26 0.00217 -0.00054 -0.00081
F27 -0.10626 -0.05911 0.01234
F28 -0.10066 0.06045 -0.01207
F29 0.00568 0.00010 0.00287
F30 0.00578 0.00056 -0.00067
F31 0.00081 0.00040 -0.00109
F32 0.00083 0.00004 0.00007
F33 0.00664 -0.00027 -0.00219
F34 0.01139 -0.00018 0.00128
F35 -0.00406 -0.00605 0.00173
F36 -0.00513 0.00615 -0.00130
F37 0.00288 0.00436 0.00256
F38 0.00015 -0.00069 0.00006
F39 -0.00297 -0.00552 0.00133
F40 -0.00398 0.00675 -0.00133
F41 0.00188 0.00278 0.00211
F42 -0.00011 0.00057 0.00130
V1 -0.02146 -0.00101 -0.00295
V2 -0.00536 -0.00051 -0.00020
V3 0.01730 -0.00242 -0.00004
V4 0.36603 -0.00355 0.00577
V5 -0.01997 0.00229 0.00084
V6 -0.00507 -0.00112 0.00025
Mn1 -0.00009 0.00045 -0.00257
Mn2 -0.01223 0.03159 0.02874
Pd1 0.00002 -0.00061 0.00176
Pd2 -0.00931 -0.02632 -0.02360
Pd3 -0.01147 0.02508 0.02286
Pd4 -0.00979 -0.02827 -0.02687

V4 moved by 0.00007 0.01500 0.00001; energy -87217.808267
F1 0.00032 -0.00442 0.00247
F2 0.00014 0.00142 -0.00445
F3 -0.00049 -0.00086 -0.00175
F4 -0.00269 0.01405 -0.02885
F5 0.00115 -0.00090 0.00190
F6 0.00210 -0.00113 -0.00445
F7 0.00512 0.00906 -0.00457
F8 -0.00398 0.00371 0.00116
F9 0.02137 0.03529 -0.01042
F10 -0.02018 0.03743 -0.01353
F11 0.00297 0.00340 0.00054
F12 -0.00506 0.00922 -0.00445
F13 -0.00213 -0.00379 0.00011
F14 0.00454 -0.00774 -0.00467
F15 -0.00005 0.00167 -0.00245
F16 0.00002 -0.00405 0.00152
F17 0.00225 0.01444 -0.03688
F18 -0.00028 -0.00070 -0.00232
F19 -0.00284 -0.00390 -0.00728
F20 0.00111 -0.00035 0.00209
F21 0.00406 0.00543 -0.00003
F22 -0.00507 0.00774 -0.00409
F23 -0.00286 -0.00382 -0.00019
F24 0.00458 -0.00827 -0.00466
F25 0.00599 0.00883 -0.00540
F26 -0.00432 0.00505 0.00019
F27 0.08253 0.09710 -0.00313
F28 -0.07457 0.09894 -0.00654
F29 -0.00006 0.00433 0.00345
F30 -0.00006 0.00508 0.00179
F31 0.00009 -0.00281 0.00075
F32 0.00029 -0.00275 0.00191
F33 -0.00251 -0.00135 0.00094
F34 0.00445 -0.00204 -0.00054
F35 -0.00748 -0.01561 0.00404
F36 0.00731 -0.01500 0.00384
F37 -0.00491 -0.00794 -0.00443
F38 0.00180 -0.00353 -0.00065
F39 -0.00676 -0.01423 0.00350
F40 0.00803 -0.01430 0.00277
F41 -0.00579 -0.01110 -0.00572
F42 0.00166 -0.00246 0.00074
V1 0.00015 -0.02606 0.00307
V2 0.00100 0.01532 0.00104
V3 -0.00133 0.04989 -0.00728
V4 -0.00386 -0.38245 0.02486
V5 0.00064 -0.02513 0.00138
V6 0.00224 0.01701 0.00107
Mn1 -0.00519 0.00197 -0.00314
Mn2 -0.01791 0.03535 0.03425
Pd1 0.00223 0.00231 -0.00212
Pd2 0.01304 0.02650 0.02286
Pd3 -0.01369 0.02537 0.02349
Pd4 0.01291 0.03079 0.02829

V4 moved by -0.00007 -0.01500 -0.00001; energy -87217.808275
F1 -0.00016 0.00314 -0.00068
F2 0.00020 -0.00127 0.00164
F3 0.00023 0.00070 0.00145
F4 0.00347 -0.01515 0.03540
F5 -0.00026 0.00047 -0.00186
F6 -0.00182 0.00153 0.00423
F7 -0.00667 -0.00833 0.00384
F8 0.00341 -0.00518 -0.00080
F9 -0.02342 -0.03691 0.01004
F10 0.01710 -0.03485 0.01251
F11 -0.00449 -0.00520 -0.00029
F12 0.00574 -0.00845 0.00301
F13 0.00274 0.00316 -0.00023
F14 -0.00440 0.00884 0.00552
F15 0.00032 -0.00124 0.00315
F16 -0.00029 0.00362 -0.00222
F17 -0.00122 -0.01422 0.03341
F18 0.00007 0.00137 0.00204
F19 0.00221 0.00329 0.00655
F20 -0.00041 0.00094 -0.00145
F21 -0.00338 -0.00351 -0.00109
F22 0.00657 -0.00944 0.00439
F23 0.00252 0.00378 -0.00031
F24 -0.00452 0.00795 0.00441
F25 -0.00667 -0.01073 0.00648
F26 0.00283 -0.00333 -0.00051
F27 -0.07494 -0.09171 0.00413
F28 0.08195 -0.10457 0.00645
F29 -0.00027 -0.00449 -0.00068
F30 -0.00011 -0.00379 -0.00354
F31 0.00003 0.00303 -0.00344
F32 -0.00005 0.00292 -0.00166
F33 0.00228 0.00094 -0.00070
F34 -0.00538 0.00247 0.00049
F35 0.00899 0.01735 -0.00428
F36 -0.00798 0.01426 -0.00237
F37 0.00429 0.00858 0.00455
F38 -0.00196 0.00248 -0.00016
F39 0.00833 0.01353 -0.00275
F40 -0.00745 0.01570 -0.00310
F41 0.00433 0.00904 0.00541
F42 -0.00214 0.00375 0.00093
V1 -0.00017 0.02608 -0.00305
V2 -0.00098 -0.01534 -0.00097
V3 -0.00051 -0.05217 0.00699
V4 -0.00671 0.38227 -0.02571
V5 0.00120 0.02740 -0.00111
V6 -0.00074 -0.01636 -0.00050
Mn1 0.00393 -0.00280 0.00358
Mn2 0.01883 -0.03433 -0.03450
Pd1 -0.00285 -0.00185 0.00246
Pd2 -0.01223 -0.02693 -0.02316
Pd3 0.01388 -0.02543 -0.02362
Pd4 -0.01327 -0.03102 -0.02832

V4 moved by 0.00496 0.00700 0.01231; energy -87217.806484
F1 0.00070 -0.00269 0.00201
F2 -0.00012 0.00052 -0.00752
F3 -0.00090 0.00013 -0.01367
F4 0.03953 -0.02025 0.26937
F5 0.00018 0.00234 -0.00257
F6 0.00017 -0.00644 -0.00180
F7 0.00224 0.00170 -0.00220
F8 -0.00289 0.00511 -0.00204
F9 0.02380 0.02089 0.01227
F10 0.00338 0.01663 0.02300
F11 -0.00280 0.00262 -0.00337
F12 -0.00644 0.00407 -0.00404
F13 0.00018 0.00015 -0.00077
F14 0.00412 -0.00721 -0.00421
F15 -0.00082 0.00063 -0.00536
F16 0.00040 -0.00229 0.00105
F17 -0.02224 -0.02207 0.24784
F18 -0.00033 0.00042 -0.01439
F19 0.00401 -0.00865 -0.00189
F20 -0.00028 0.00273 -0.00221
F21 0.00069 0.00569 -0.00378
F22 -0.00574 0.00297 -0.00354
F23 -0.00052 0.00012 -0.00104
F24 0.00339 -0.00637 -0.00403
F25 0.00471 0.00089 -0.00218
F26 -0.00170 0.00639 -0.00321
F27 0.07774 0.07236 0.01603
F28 -0.00451 0.03022 0.02274
F29 -0.00170 0.00232 0.00212
F30 -0.00292 0.00293 -0.00014
F31 -0.00085 -0.00136 -0.00411
F32 -0.00031 -0.00137 -0.00257
F33 -0.00341 -0.00146 0.00169
F34 -0.00207 -0.00191 0.00018
F35 -0.00234 -0.00628 0.00232
F36 0.00580 -0.01120 0.00383
F37 -0.00576 -0.00843 -0.00519
F38 -0.00022 0.00055 -0.00162
F39 -0.00258 -0.00708 0.00256
F40 0.00641 -0.01030 0.00278
F41 -0.00617 -0.01051 -0.00536
F42 -0.00050 0.00191 -0.00039
V1 0.00386 -0.01492 0.01214
V2 0.00304 0.00830 0.01808
V3 -0.00722 0.02737 -0.00588
V4 -0.12678 -0.15789 -0.61398
V5 0.01226 -0.01221 0.01091
V6 0.00344 0.00923 0.01873
Mn1 0.00129 -0.01137 0.00979
Mn2 -0.01564 0.02438 0.00243
Pd1 -0.00104 -0.00792 0.00616
Pd2 0.01704 0.03300 0.01579
Pd3 -0.00984 0.01534 0.00147
Pd4 0.02027 0.03827 0.01778

V4 moved by -0.00496 -0.00700 -0.01231; energy -87217.806483
F1 -0.00054 0.00141 -0.00023
F2 0.00045 -0.00037 0.00470
F3 0.00067 -0.00024 0.01353
F4 -0.04125 0.02477 -0.28638
F5 0.00074 -0.00279 0.00261
F6 0.00012 0.00694 0.00153
F7 -0.00378 -0.00091 0.00143
F8 0.00232 -0.00658 0.00237
F9 -0.02459 -0.02123 -0.01191
F10 -0.00256 -0.01812 -0.02483
F11 0.00134 -0.00444 0.00363
F12 0.00718 -0.00327 0.00260
F13 0.00042 -0.00080 0.00070
F14 -0.00401 0.00829 0.00505
F15 0.00110 -0.00021 0.00606
F16 -0.00067 0.00185 -0.00172
F17 0.01898 0.01767 -0.23226
F18 0.00012 0.00022 0.01397
F19 -0.00456 0.00798 0.00127
F20 0.00097 -0.00214 0.00285
F21 -0.00003 -0.00376 0.00267
F22 0.00716 -0.00467 0.00383
F23 0.00017 -0.00017 0.00049
F24 -0.00329 0.00604 0.00377
F25 -0.00539 -0.00284 0.00331
F26 0.00021 -0.00466 0.00289
F27 -0.07293 -0.06840 -0.01702
F28 0.00373 -0.02882 -0.02207
F29 0.00135 -0.00246 0.00071
F30 0.00279 -0.00166 -0.00165
F31 0.00098 0.00163 0.00137
F32 0.00053 0.00145 0.00289
F33 0.00318 0.00106 -0.00145
F34 0.00106 0.00235 -0.00021
F35 0.00388 0.00811 -0.00256
F36 -0.00649 0.01044 -0.00238
F37 0.00513 0.00906 0.00528
F38 0.00009 -0.00159 0.00084
F39 0.00412 0.00631 -0.00180
F40 -0.00581 0.01171 -0.00310
F41 0.00469 0.00843 0.00505
F42 0.00002 -0.00063 0.00203
V1 -0.00375 0.01485 -0.01216
V2 -0.00301 -0.00828 -0.01823
V3 0.00537 -0.02964 0.00558
V4 0.12864 0.15395 0.61891
V5 -0.01058 0.01452 -0.01064
V6 -0.00196 -0.00858 -0.01797
Mn1 -0.00255 0.01057 -0.00937
Mn2 0.01676 -0.02359 -0.00308
Pd1 0.00043 0.00839 -0.00582
Pd2 -0.01625 -0.03326 -0.01611
Pd3 0.00989 -0.01526 -0.00130
Pd4 -0.02058 -0.03865 -0.01769

Mn1 moved by 0.01500 0.00000 -0.00003; energy -87217.807389
F1 0.00045 -0.00169 -0.00135
F2 -0.00081 -0.00324 0.00073
F3 -0.00223 0.00443 0.00245
F4 0.00007 0.00128 -0.00114
F5 0.17652 -0.00190 0.07781
F6 0.00024 0.00023 -0.00045
F7 -0.00358 -0.00253 0.00039
F8 -0.00573 -0.00004 0.00061
F9 0.00126 0.00208 0.00043
F10 -0.00008 0.00018 -0.00048
F11 0.00024 -0.00428 -0.00216
F12 0.00189 -0.00292 -0.00010
F13 -0.00668 -0.00155 0.00032
F14 -0.00209 0.00272 0.00158
F15 -0.00106 -0.00289 0.00220
F16 0.00020 -0.00133 -0.00255
F17 0.00016 0.00095 -0.00220
F18 -0.00172 0.00559 0.00279
F19 -0.00049 -0.00031 -0.00053
F20 0.15705 -0.00155 0.07022
F21 0.00229 -0.00256 -0.00299
F22 0.00263 -0.00414 0.00082
F23 -0.00751 -0.00134 0.00005
F24 -0.00274 0.00241 0.00057
F25 -0.00291 -0.00397 0.00150
F26 -0.00586 0.00136 0.00030
F27 0.00075 0.00116 0.00046
F28 -0.00041 0.00126 0.00039
F29 -0.00107 -0.00097 0.00459
F30 -0.00097 -0.00028 0.00214
F31 -0.00077 0.00139 0.00226
F32 -0.00069 0.00135 0.00411
F33 -0.00018 -0.00021 0.00074
F34 -0.00059 0.00014 0.00079
F35 0.00047 -0.00005 0.00013
F36 0.00055 -0.00182 0.00085
F37 0.00139 0.00318 0.00078
F38 0.02981 -0.02295 -0.01880
F39 0.00040 -0.00143 0.00060
F40 0.00123 -0.00078 -0.00008
F41 0.00075 0.00135 0.00082
F42 0.03377 -0.02347 -0.02093
V1 0.01315 0.02166 -0.01145
V2 0.01250 -0.01857 -0.01456
V3 -0.00250 0.00430 0.00490
V4 -0.00127 -0.00487 0.00480
V5 0.01606 0.02262 -0.01072
V6 0.01386 -0.01826 -0.01395
Mn1 -0.49971 0.04909 -0.06779
Mn2 0.00207 0.00045 -0.00248
Pd1 0.08307 0.00148 -0.01107
Pd2 -0.00085 -0.00042 -0.00185
Pd3 0.00097 -0.00004 -0.00151
Pd4 -0.00131 -0.00031 -0.00198

Mn1 moved by -0.01500 0.00000 0.00003; energy -87217.807410
F1 -0.00027 0.00040 0.00314
F2 0.00115 0.00333 -0.00351
F3 0.00203 -0.00457 -0.00259
F4 -0.00018 -0.00146 0.00384
F5 -0.15959 0.00132 -0.07027
F6 -0.00005 0.00017 0.00022
F7 0.00203 0.00332 -0.00115
F8 0.00514 -0.00136 -0.00028
F9 0.00021 -0.00004 -0.00019
F10 0.00058 -0.00149 -0.00119
F11 -0.00172 0.00254 0.00229
F12 -0.00124 0.00375 -0.00136
F13 0.00729 0.00097 -0.00041
F14 0.00232 -0.00174 -0.00079
F15 0.00132 0.00338 -0.00154
F16 -0.00048 0.00091 0.00186
F17 0.00005 -0.00167 0.00252
F18 0.00149 -0.00493 -0.00324
F19 -0.00021 -0.00029 -0.00012
F20 -0.17193 0.00223 -0.07721
F21 -0.00166 0.00440 0.00201
F22 -0.00110 0.00237 -0.00049
F23 0.00715 0.00126 -0.00057
F24 0.00273 -0.00265 -0.00082
F25 0.00221 0.00202 -0.00038
F26 0.00438 0.00031 -0.00060
F27 -0.00043 -0.00115 0.00003
F28 0.00033 -0.00093 -0.00012
F29 0.00075 0.00081 -0.00176
F30 0.00079 0.00157 -0.00395
F31 0.00081 -0.00112 -0.00495
F32 0.00099 -0.00121 -0.00387
F33 -0.00001 -0.00018 -0.00051
F34 -0.00031 0.00028 -0.00082
F35 0.00108 0.00188 -0.00038
F36 -0.00121 0.00103 0.00062
F37 -0.00200 -0.00260 -0.00068
F38 -0.02955 0.02082 0.01742
F39 0.00113 0.00067 0.00016
F40 -0.00068 0.00226 -0.00027
F41 -0.00219 -0.00333 -0.00103
F42 -0.03457 0.02584 0.02324
V1 -0.01328 -0.02148 0.01133
V2 -0.01303 0.01873 0.01431
V3 0.00064 -0.00660 -0.00518
V4 -0.00020 0.00424 -0.00543
V5 -0.01407 -0.02052 0.01112
V6 -0.01187 0.01871 0.01489
Mn1 0.49794 -0.04981 0.06827
Mn2 -0.00084 0.00042 0.00206
Pd1 -0.08368 -0.00104 0.01136
Pd2 0.00149 -0.00001 0.00154
Pd3 -0.00096 0.00001 0.00150
Pd4 0.00129 0.00026 0.00195

Mn1 moved by 0.00007 0.01500 0.00001; energy -87217.809110
F1 -0.00104 -0.00152 -0.00608
F2 -0.00348 -0.00363 0.00180
F3 0.00463 -0.00461 -0.00144
F4 0.00108 -0.00111 0.00761
F5 -0.00066 0.02435 0.00626
F6 -0.00046 -0.00064 0.00019
F7 -0.00764 -0.00794 0.00251
F8 -0.00689 0.00425 -0.00046
F9 0.00060 0.00049 0.00079
F10 0.00009 -0.00072 0.00051
F11 -0.01487 0.00069 -0.00938
F12 0.00346 -0.00790 0.00199
F13 0.00709 0.00495 0.00112
F14 0.00589 -0.00864 -0.00391
F15 -0.00329 -0.00313 0.00264
F16 -0.00137 -0.00112 -0.00719
F17 -0.00001 -0.00118 0.00593
F18 0.00554 -0.00571 -0.00368
F19 0.00011 -0.00138 -0.00015
F20 0.00141 0.02477 0.00763
F21 -0.01128 0.00223 -0.01241
F22 0.00385 -0.00879 0.00276
F23 0.00662 0.00494 0.00115
F24 0.00655 -0.00905 -0.00325
F25 -0.00695 -0.00963 0.00382
F26 -0.00760 0.00581 -0.00092
F27 0.00009 -0.00043 0.00122
F28 0.00032 -0.00023 0.00139
F29 -0.00245 -0.00206 0.00863
F30 -0.00219 -0.00140 0.00621
F31 0.00209 -0.00286 -0.00965
F32 0.00233 -0.00254 -0.00854
F33 0.00051 -0.00095 -0.00014
F34 -0.00094 -0.00101 -0.00019
F35 0.00023 0.00045 -0.00181
F36 -0.00043 -0.00076 -0.00016
F37 -0.00331 -0.00779 -0.00336
F38 -0.01353 0.06544 0.06197
F39 0.00004 -0.00106 -0.00096
F40 0.00014 0.00037 -0.00114
F41 -0.00410 -0.00881 -0.00381
F42 -0.01977 0.07468 0.07754
V1 0.03597 0.03692 -0.02020
V2 -0.03182 0.03561 0.02149
V3 0.00271 0.00200 0.01797
V4 -0.00163 0.00206 -0.01464
V5 0.03890 0.03800 -0.01893
V6 -0.03037 0.03520 0.02224
Mn1 0.04614 -0.27008 -0.13377
Mn2 0.00065 0.00780 0.00061
Pd1 -0.00146 -0.01416 -0.00213
Pd2 0.00052 0.00679 0.00081
Pd3 -0.00016 0.00539 0.00058
Pd4 0.00017 0.00763 0.00092

Mn1 moved by -0.00007 -0.01500 -0.00001; energy -87217.809118
F1 0.00120 0.00024 0.00787
F2 0.00375 0.00375 -0.00451
F3 -0.00494 0.00445 0.00126
F4 -0.00120 0.00091 -0.00491
F5 0.00063 -0.02480 -0.00671
F6 0.00065 0.00103 -0.00043
F7 0.00608 0.00867 -0.00326
F8 0.00642 -0.00582 0.00084
F9 0.00086 0.00153 -0.00057
F10 0.00039 -0.00057 -0.00218
F11 0.01263 -0.00400 0.01117
F12 -0.00276 0.00868 -0.00346
F13 -0.00658 -0.00569 -0.00127
F14 -0.00572 0.00968 0.00472
F15 0.00363 0.00358 -0.00201
F16 0.00111 0.00070 0.00649
F17 0.00022 0.00048 -0.00562
F18 -0.00563 0.00636 0.00324
F19 -0.00081 0.00079 -0.00050
F20 0.00019 -0.02417 -0.00654
F21 0.01265 0.00097 0.00977
F22 -0.00238 0.00707 -0.00243
F23 -0.00687 -0.00485 -0.00160
F24 -0.00648 0.00874 0.00299
F25 0.00626 0.00773 -0.00271
F26 0.00601 -0.00398 0.00057
F27 0.00024 0.00046 -0.00072
F28 -0.00039 0.00054 -0.00114
F29 0.00212 0.00192 -0.00582
F30 0.00203 0.00268 -0.00800
F31 -0.00197 0.00307 0.00694
F32 -0.00210 0.00271 0.00880
F33 -0.00070 0.00056 0.00037
F34 0.00004 0.00144 0.00016
F35 0.00130 0.00138 0.00156
F36 -0.00023 -0.00004 0.00161
F37 0.00268 0.00843 0.00349
F38 0.01559 -0.07041 -0.06820
F39 0.00150 0.00030 0.00171
F40 0.00042 0.00111 0.00080
F41 0.00264 0.00676 0.00355
F42 0.01715 -0.07003 -0.07031
V1 -0.03573 -0.03693 0.01995
V2 0.03202 -0.03557 -0.02177
V3 -0.00457 -0.00430 -0.01825
V4 0.00016 -0.00269 0.01402
V5 -0.03734 -0.03574 0.01942
V6 0.03161 -0.03461 -0.02128
Mn1 -0.04735 0.27011 0.13408
Mn2 0.00060 -0.00698 -0.00105
Pd1 0.00084 0.01463 0.00247
Pd2 0.00010 -0.00727 -0.00116
Pd3 0.00017 -0.00538 -0.00057
Pd4 -0.00017 -0.00761 -0.00089

Mn1 moved by 0.00496 0.00700 0.01231; energy -87217.807746
F1 -0.00144 -0.00271 -0.00848
F2 -0.00085 -0.00155 0.00820
F3 0.00399 -0.00257 0.00740
F4 -0.00047 0.00117 -0.00046
F5 0.10665 0.01514 0.07440
F6 -0.00009 -0.00019 -0.00003
F7 -0.00074 -0.00011 0.00074
F8 -0.00175 0.00071 0.00186
F9 0.00018 0.00049 -0.00097
F10 0.00032 -0.00057 -0.00247
F11 0.00359 0.00210 0.00758
F12 0.00084 -0.00050 0.00036
F13 0.00472 0.00276 0.00276
F14 0.00602 -0.00774 -0.00306
F15 -0.00051 -0.00136 0.00883
F16 -0.00174 -0.00233 -0.00973
F17 -0.00011 0.00073 -0.00150
F18 0.00350 -0.00323 0.00758
F19 -0.00020 -0.00080 -0.00059
F20 0.09877 0.01605 0.07326
F21 0.00586 0.00443 0.00822
F22 0.00107 -0.00138 0.00117
F23 0.00450 0.00326 0.00337
F24 0.00694 -0.00876 -0.00191
F25 -0.00002 -0.00112 0.00161
F26 -0.00198 0.00228 0.00140
F27 -0.00038 -0.00025 -0.00086
F28 -0.00023 0.00050 -0.00138
F29 -0.00011 0.00030 0.00342
F30 -0.00010 0.00085 0.00138
F31 0.00253 -0.00325 -0.00711
F32 0.00227 -0.00267 -0.00628
F33 0.00045 -0.00058 -0.00090
F34 -0.00043 -0.00030 -0.00133
F35 -0.00055 -0.00063 -0.00274
F36 -0.00067 -0.00082 -0.00109
F37 -0.00282 -0.00659 -0.00198
F38 -0.00289 0.06695 0.08714
F39 -0.00045 -0.00169 -0.00203
F40 -0.00014 0.00039 -0.00212
F41 -0.00350 -0.00743 -0.00260
F42 -0.00826 0.07883 0.10709
V1 -0.00342 -0.00472 -0.01836
V2 -0.03361 0.03707 0.00487
V3 0.00507 0.00699 0.02526
V4 0.00099 -0.00348 0.00491
V5 -0.00062 -0.00073 -0.01743
V6 -0.03334 0.03896 0.00195
Mn1 -0.19840 -0.21988 -0.34615
Mn2 -0.00075 0.00453 0.00553
Pd1 0.04070 -0.00733 -0.02004
Pd2 0.00156 0.00350 0.00350
Pd3 -0.00102 0.00294 0.00386
Pd4 0.00109 0.00430 0.00394

Mn1 moved by -0.00496 -0.00700 -0.01231; energy -87217.807756
F1 0.00158 0.00140 0.01022
F2 0.00116 0.00167 -0.01089
F3 -0.00425 0.00240 -0.00769
F4 0.00036 -0.00136 0.00319
F5 -0.09855 -0.01603 -0.07246
F6 0.00028 0.00057 -0.00020
F7 -0.00086 0.00081 -0.00149
F8 0.00119 -0.00222 -0.00150
F9 0.00128 0.00153 0.00120
F10 0.00016 -0.00071 0.00080
F11 -0.00523 -0.00393 -0.00748
F12 -0.00015 0.00123 -0.00181
F13 -0.00419 -0.00345 -0.00291
F14 -0.00585 0.00879 0.00385
F15 0.00080 0.00181 -0.00824
F16 0.00149 0.00193 0.00908
F17 0.00032 -0.00144 0.00179
F18 -0.00368 0.00390 -0.00786
F19 -0.00050 0.00022 -0.00006
F20 -0.10545 -0.01507 -0.07479
F21 -0.00506 -0.00243 -0.00919
F22 0.00041 -0.00030 -0.00086
F23 -0.00477 -0.00324 -0.00382
F24 -0.00687 0.00844 0.00166
F25 -0.00062 -0.00075 -0.00051
F26 0.00047 -0.00050 -0.00173
F27 0.00071 0.00028 0.00136
F28 0.00016 -0.00021 0.00164
F29 -0.00021 -0.00043 -0.00062
F30 -0.00008 0.00041 -0.00316
F31 -0.00240 0.00345 0.00445
F32 -0.00204 0.00285 0.00649
F33 -0.00064 0.00018 0.00114
F34 -0.00047 0.00073 0.00129
F35 0.00209 0.00247 0.00247
F36 0.00004 -0.00002 0.00257
F37 0.00220 0.00724 0.00208
F38 0.00573 -0.07462 -0.09387
F39 0.00198 0.00090 0.00281
F40 0.00067 0.00112 0.00176
F41 0.00205 0.00539 0.00237
F42 0.00459 -0.07066 -0.09862
V1 0.00323 0.00436 0.01825
V2 0.03376 -0.03720 -0.00486
V3 -0.00692 -0.00927 -0.02553
V4 -0.00245 0.00285 -0.00554
V5 0.00269 0.00336 0.01780
V6 0.03463 -0.03815 -0.00133
Mn1 0.19757 0.21878 0.34595
Mn2 0.00198 -0.00375 -0.00591
Pd1 -0.04133 0.00779 0.02038
Pd2 -0.00092 -0.00401 -0.00381
Pd3 0.00103 -0.00290 -0.00390
Pd4 -0.00111 -0.00425 -0.00396

Pd1 moved by 0.01500 0.00000 -0.00003; energy -87217.809437
F1 0.00028 -0.00004 0.00211
F2 -0.00072 0.00259 -0.00251
F3 -0.00134 -0.00318 -0.00174
F4 -0.00004 -0.00085 0.00261
F5 0.04941 -0.00149 -0.03617
F6 0.00008 0.00018 0.00008
F7 0.00041 0.00295 -0.00083
F8 0.00435 -0.00254 0.00674
F9 0.00047 0.00037 -0.00027
F10 0.00058 -0.00125 -0.00116
F11 -0.00504 0.00010 -0.00073
F12 -0.00132 0.00260 -0.00126
F13 0.01243 0.01171 0.01311
F14 0.00114 -0.00141 -0.00055
F15 -0.00052 0.00284 -0.00092
F16 0.00007 0.00045 0.00088
F17 0.00026 -0.00110 0.00129
F18 -0.00175 -0.00246 -0.00175
F19 -0.00013 -0.00029 -0.00018
F20 0.05775 0.00016 -0.03688
F21 -0.00430 0.00180 -0.00136
F22 -0.00095 0.00110 -0.00025
F23 0.00990 0.01164 0.01184
F24 0.00120 -0.00231 -0.00077
F25 0.00056 0.00156 -0.00003
F26 0.00300 -0.00070 0.00551
F27 -0.00008 -0.00064 -0.00010
F28 0.00032 -0.00058 -0.00013
F29 -0.00093 0.00061 -0.00065
F30 -0.00086 0.00137 -0.00297
F31 -0.00079 -0.00074 -0.00394
F32 -0.00078 -0.00076 -0.00241
F33 -0.00014 -0.00017 -0.00038
F34 -0.00053 0.00026 -0.00064
F35 0.00129 0.00168 -0.00035
F36 -0.00054 0.00029 0.00047
F37 -0.00238 -0.00135 -0.00030
F38 -0.00740 0.00103 -0.00027
F39 0.00130 0.00044 0.00018
F40 0.00000 0.00148 -0.00043
F41 -0.00224 -0.00241 -0.00065
F42 -0.00749 0.00231 0.00110
V1 0.01097 -0.01712 0.00750
V2 0.01003 0.01255 0.00931
V3 -0.00188 -0.00416 -0.00249
V4 -0.00107 0.00223 -0.00254
V5 0.01051 -0.01673 0.00799
V6 0.01018 0.01284 0.00963
Mn1 0.08280 -0.00198 0.01754
Mn2 -0.00054 0.00063 0.00164
Pd1 -0.22661 -0.01347 0.00218
Pd2 0.00104 -0.00019 0.00107
Pd3 -0.00078 0.00010 0.00127
Pd4 0.00076 0.00003 0.00154

Pd1 moved by -0.01500 0.00000 0.00003; energy -87217.809449
F1 -0.00012 -0.00124 -0.00032
F2 0.00103 -0.00246 -0.00027
F3 0.00106 0.00303 0.00154
F4 -0.00008 0.00065 0.00010
F5 -0.05568 0.00118 0.03929
F6 0.00011 0.00021 -0.00031
F7 -0.00196 -0.00219 0.00007
F8 -0.00480 0.00077 -0.00624
F9 0.00100 0.00166 0.00050
F10 -0.00009 -0.00005 -0.00051
F11 0.00354 -0.00183 0.00093
F12 0.00201 -0.00183 -0.00020
F13 -0.01183 -0.01261 -0.01339
F14 -0.00099 0.00244 0.00135
F15 0.00081 -0.00240 0.00158
F16 -0.00034 -0.00087 -0.00157
F17 -0.00005 0.00040 -0.00097
F18 0.00157 0.00312 0.00136
F19 -0.00057 -0.00030 -0.00047
F20 -0.04950 0.00046 0.03476
F21 0.00496 0.00004 0.00029
F22 0.00243 -0.00282 0.00057
F23 -0.01016 -0.01134 -0.01215
F24 -0.00113 0.00202 0.00052
F25 -0.00126 -0.00349 0.00114
F26 -0.00464 0.00273 -0.00594
F27 0.00040 0.00066 0.00060
F28 -0.00040 0.00090 0.00039
F29 0.00057 -0.00075 0.00347
F30 0.00071 -0.00010 0.00117
F31 0.00093 0.00097 0.00125
F32 0.00099 0.00090 0.00267
F33 -0.00005 -0.00022 0.00061
F34 -0.00037 0.00017 0.00060
F35 0.00025 0.00015 0.00010
F36 -0.00011 -0.00109 0.00100
F37 0.00175 0.00198 0.00040
F38 0.00732 -0.00211 -0.00055
F39 0.00024 -0.00121 0.00059
F40 0.00055 0.00001 0.00007
F41 0.00081 0.00040 0.00043
F42 0.00693 -0.00098 0.00060
V1 -0.01070 0.01712 -0.00762
V2 -0.00975 -0.01255 -0.00950
V3 0.00003 0.00187 0.00221
V4 -0.00040 -0.00286 0.00191
V5 -0.00893 0.01904 -0.00759
V6 -0.00901 -0.01223 -0.00883
Mn1 -0.08405 0.00116 -0.01710
Mn2 0.00178 0.00021 -0.00205
Pd1 0.22555 0.01371 -0.00227
Pd2 -0.00041 -0.00026 -0.00139
Pd3 0.00079 -0.00011 -0.00129
Pd4 -0.00077 -0.00003 -0.00155

Pd1 moved by 0.00007 0.01500 0.00001; energy -87217.809657
F1 0.00053 -0.00120 -0.00401
F2 0.00378 -0.00350 0.00087
F3 -0.00481 -0.00422 -0.00235
F4 0.00006 -0.00079 0.00592
F5 0.00046 0.00901 0.00049
F6 -0.00026 -0.00043 0.00010
F7 -0.00299 -0.00541 0.00170
F8 0.00547 0.01588 -0.02247
F9 0.00074 0.00091 0.00098
F10 0.00019 -0.00103 0.00005
F11 0.00400 0.00196 -0.00032
F12 0.00551 -0.00615 0.00143
F13 0.00419 0.04010 0.04441
F14 0.00272 -0.00604 -0.00284
F15 0.00379 -0.00357 0.00360
F16 0.00024 -0.00083 -0.00524
F17 -0.00079 -0.00123 0.00517
F18 -0.00400 -0.00287 -0.00164
F19 0.00015 -0.00122 -0.00016
F20 0.00051 0.00941 0.00044
F21 0.00531 0.00418 -0.00108
F22 0.00608 -0.00733 0.00231
F23 0.00341 0.04064 0.04480
F24 0.00245 -0.00642 -0.00284
F25 -0.00229 -0.00712 0.00292
F26 0.00585 0.02123 -0.02452
F27 -0.00017 -0.00048 0.00131
F28 0.00001 -0.00008 0.00096
F29 0.00216 -0.00207 0.00696
F30 0.00222 -0.00153 0.00461
F31 -0.00287 -0.00156 -0.00799
F32 -0.00315 -0.00199 -0.00659
F33 0.00031 -0.00074 -0.00009
F34 -0.00094 -0.00079 -0.00009
F35 0.00114 0.00098 -0.00120
F36 0.00023 -0.00096 -0.00031
F37 -0.00518 -0.00617 -0.00229
F38 -0.00530 0.00481 0.00142
F39 0.00096 -0.00044 -0.00047
F40 0.00087 0.00002 -0.00116
F41 -0.00468 -0.00712 -0.00282
F42 -0.00496 0.00557 0.00230
V1 -0.03107 0.03102 -0.01485
V2 0.02740 0.02634 0.01499
V3 -0.00314 0.00105 0.01311
V4 0.00008 0.00177 -0.01176
V5 -0.02770 0.03262 -0.01554
V6 0.02701 0.02701 0.01517
Mn1 0.00105 -0.01482 -0.00124
Mn2 0.00041 0.00744 0.00045
Pd1 -0.01504 -0.19772 -0.04401
Pd2 0.00036 0.00436 0.00029
Pd3 -0.00021 0.00497 0.00058
Pd4 -0.00012 0.00457 0.00055

Pd1 moved by -0.00007 -0.01500 -0.00001; energy -87217.809654
F1 -0.00035 -0.00008 0.00581
F2 -0.00338 0.00362 -0.00361
F3 0.00463 0.00404 0.00215
F4 -0.00017 0.00060 -0.00321
F5 0.00058 -0.00945 -0.00062
F6 0.00045 0.00083 -0.00033
F7 0.00141 0.00615 -0.00247
F8 -0.00522 -0.01906 0.02484
F9 0.00072 0.00111 -0.00075
F10 0.00029 -0.00027 -0.00171
F11 -0.00554 -0.00378 0.00056
F12 -0.00483 0.00691 -0.00289
F13 -0.00478 -0.04300 -0.04779
F14 -0.00256 0.00711 0.00366
F15 -0.00358 0.00402 -0.00298
F16 -0.00052 0.00040 0.00453
F17 0.00098 0.00053 -0.00485
F18 0.00375 0.00356 0.00128
F19 -0.00086 0.00063 -0.00049
F20 0.00006 -0.00880 0.00038
F21 -0.00461 -0.00226 -0.00002
F22 -0.00461 0.00565 -0.00199
F23 -0.00249 -0.03823 -0.04200
F24 -0.00239 0.00611 0.00257
F25 0.00164 0.00523 -0.00181
F26 -0.00830 -0.01728 0.02201
F27 0.00051 0.00051 -0.00081
F28 -0.00009 0.00039 -0.00071
F29 -0.00249 0.00191 -0.00417
F30 -0.00239 0.00281 -0.00640
F31 0.00297 0.00175 0.00529
F32 0.00340 0.00218 0.00687
F33 -0.00050 0.00034 0.00033
F34 0.00004 0.00122 0.00006
F35 0.00039 0.00085 0.00096
F36 -0.00089 0.00015 0.00178
F37 0.00456 0.00680 0.00241
F38 0.00517 -0.00589 -0.00223
F39 0.00059 -0.00033 0.00122
F40 -0.00031 0.00146 0.00081
F41 0.00323 0.00510 0.00260
F42 0.00445 -0.00425 -0.00063
V1 0.03098 -0.03098 0.01463
V2 -0.02751 -0.02643 -0.01525
V3 0.00128 -0.00334 -0.01339
V4 -0.00154 -0.00241 0.01113
V5 0.02967 -0.03038 0.01607
V6 -0.02546 -0.02629 -0.01434
Mn1 -0.00229 0.01400 0.00167
Mn2 0.00084 -0.00663 -0.00089
Pd1 0.01448 0.19751 0.04450
Pd2 0.00028 -0.00483 -0.00060
Pd3 0.00021 -0.00496 -0.00058
Pd4 0.00011 -0.00456 -0.00057

Pd1 moved by 0.00496 0.00700 0.01231; energy -87217.809250
F1 0.00078 -0.00155 -0.00459
F2 0.00074 0.00031 0.00450
F3 -0.00350 -0.00463 0.00475
F4 0.00009 0.00009 0.00131
F5 0.00212 0.00448 0.00761
F6 0.00004 -0.00009 0.00003
F7 -0.00024 0.00187 0.00013
F8 -0.00180 -0.00047 0.01887
F9 0.00038 0.00036 -0.00134
F10 0.00079 -0.00138 -0.00178
F11 -0.00284 0.00058 0.00126
F12 -0.00134 0.00227 -0.00023
F13 0.00660 0.04890 0.07352
F14 0.00287 -0.00632 -0.00252
F15 0.00103 0.00064 0.00716
F16 0.00050 -0.00119 -0.00598
F17 0.00042 -0.00012 -0.00007
F18 -0.00413 -0.00328 0.00417
F19 0.00015 -0.00074 -0.00031
F20 0.00268 0.00491 0.00685
F21 -0.00169 0.00247 0.00055
F22 -0.00066 0.00047 0.00062
F23 0.00600 0.05352 0.07271
F24 0.00277 -0.00730 -0.00220
F25 -0.00012 0.00006 0.00103
F26 -0.00177 0.00009 0.01607
F27 0.00002 -0.00037 -0.00112
F28 0.00054 -0.00051 -0.00077
F29 -0.00037 0.00034 0.00179
F30 -0.00048 0.00121 -0.00059
F31 -0.00303 -0.00219 -0.00820
F32 -0.00350 -0.00266 -0.00661
F33 0.00004 -0.00040 -0.00109
F34 -0.00091 -0.00023 -0.00139
F35 0.00146 0.00123 -0.00182
F36 0.00037 -0.00090 -0.00145
F37 -0.00728 -0.00692 -0.00142
F38 -0.00788 0.00422 0.00335
F39 0.00151 0.00015 -0.00118
F40 0.00100 0.00013 -0.00231
F41 -0.00621 -0.00762 -0.00251
F42 -0.00756 0.00489 0.00412
V1 0.00867 -0.01291 -0.00851
V2 0.03597 0.03560 0.00534
V3 -0.00493 0.00239 0.01609
V4 -0.00175 -0.00038 0.00119
V5 0.01054 -0.01476 -0.00988
V6 0.03547 0.03577 0.00779
Mn1 0.01830 -0.00948 -0.01023
Mn2 -0.00124 0.00455 0.00445
Pd1 -0.08003 -0.13263 -0.19940
Pd2 0.00159 0.00227 0.00385
Pd3 -0.00145 0.00271 0.00347
Pd4 0.00124 0.00258 0.00489

Pd1 moved by -0.00496 -0.00700 -0.01231; energy -87217.809244
F1 -0.00060 0.00026 0.00637
F2 -0.00040 -0.00014 -0.00726
F3 0.00332 0.00449 -0.00502
F4 -0.00021 -0.00030 0.00142
F5 -0.00106 -0.00490 -0.00772
F6 0.00015 0.00048 -0.00027
F7 -0.00134 -0.00114 -0.00088
F8 0.00144 -0.00163 -0.01821
F9 0.00108 0.00165 0.00157
F10 -0.00031 0.00010 0.00012
F11 0.00131 -0.00241 -0.00101
F12 0.00205 -0.00152 -0.00121
F13 -0.00818 -0.05610 -0.08030
F14 -0.00270 0.00740 0.00334
F15 -0.00076 -0.00024 -0.00653
F16 -0.00079 0.00077 0.00529
F17 -0.00022 -0.00058 0.00036
F18 0.00388 0.00395 -0.00448
F19 -0.00086 0.00015 -0.00033
F20 -0.00210 -0.00431 -0.00607
F21 0.00239 -0.00053 -0.00167
F22 0.00213 -0.00216 -0.00030
F23 -0.00426 -0.04718 -0.06715
F24 -0.00271 0.00696 0.00193
F25 -0.00056 -0.00196 0.00007
F26 0.00014 0.00211 -0.01645
F27 0.00032 0.00041 0.00161
F28 -0.00061 0.00082 0.00102
F29 0.00002 -0.00048 0.00102
F30 0.00033 0.00005 -0.00118
F31 0.00315 0.00237 0.00553
F32 0.00373 0.00285 0.00684
F33 -0.00023 0.00000 0.00133
F34 0.00001 0.00067 0.00135
F35 0.00008 0.00061 0.00157
F36 -0.00103 0.00009 0.00293
F37 0.00668 0.00756 0.00152
F38 0.00781 -0.00533 -0.00421
F39 0.00003 -0.00093 0.00195
F40 -0.00044 0.00136 0.00194
F41 0.00474 0.00559 0.00229
F42 0.00698 -0.00354 -0.00240
V1 -0.00853 0.01270 0.00848
V2 -0.03617 -0.03583 -0.00547
V3 0.00307 -0.00467 -0.01637
V4 0.00029 -0.00025 -0.00182
V5 -0.00883 0.01730 0.01020
V6 -0.03378 -0.03491 -0.00705
Mn1 -0.01953 0.00866 0.01067
Mn2 0.00249 -0.00377 -0.00488
Pd1 0.07931 0.13339 0.20005
Pd2 -0.00096 -0.00276 -0.00416
Pd3 0.00145 -0.00267 -0.00348
Pd4 -0.00125 -0.00255 -0.00492

Pd3 moved by 0.01500 0.00000 -0.00003; energy -87217.809401
F1 -0.00097 -0.00321 0.00218
F2 0.00045 -0.00054 -0.00261
F3 0.00014 0.00063 -0.00131
F4 -0.00165 0.00271 0.00250
F5 0.00041 -0.00020 -0.00012
F6 0.05742 -0.00249 0.04190
F7 0.00338 0.00388 -0.00763
F8 0.00054 -0.00313 0.00055
F9 -0.00387 -0.00067 -0.00076
F10 -0.00129 0.00089 -0.00013
F11 -0.00236 -0.00268 0.00069
F12 -0.00370 0.00072 -0.00052
F13 0.00067 0.00042 0.00014
F14 -0.00014 0.00104 0.00078
F15 -0.00069 -0.00045 0.00233
F16 -0.00098 -0.00089 0.00163
F17 -0.00104 0.00023 0.00285
F18 -0.00122 0.00091 0.00253
F19 -0.00046 -0.00032 0.00025
F20 0.00024 0.00027 0.00089
F21 0.00025 0.00049 -0.00033
F22 0.00134 -0.00173 0.00034
F23 0.00085 0.00242 0.00030
F24 0.00998 -0.01338 -0.01640
F25 -0.00046 -0.00145 0.00078
F26 -0.00018 0.00002 0.00001
F27 0.00119 0.00246 0.00080
F28 0.00998 -0.01267 -0.01586
F29 0.00012 -0.00069 0.00020
F30 -0.00112 -0.00195 0.00043
F31 -0.00152 0.00294 -0.00014
F32 0.00038 0.00082 -0.00104
F33 0.06453 -0.00310 0.04558
F34 -0.00048 0.00023 -0.00015
F35 -0.00085 -0.00087 0.00045
F36 -0.00436 -0.00004 0.00093
F37 0.00008 0.00106 0.00025
F38 -0.00029 -0.00002 -0.00004
F39 0.00485 0.00285 -0.00674
F40 0.00110 -0.00166 0.00020
F41 -0.00542 -0.00281 -0.00108
F42 -0.00175 0.00216 0.00153
V1 -0.00139 0.00282 0.00233
V2 -0.00062 -0.00247 0.00226
V3 0.01072 0.01486 -0.00808
V4 0.01082 -0.01423 -0.00897
V5 0.01238 0.01715 -0.00792
V6 0.01215 -0.01354 -0.00851
Mn1 0.00033 -0.00058 -0.00132
Mn2 0.00160 0.00024 -0.00178
Pd1 -0.00110 0.00003 -0.00116
Pd2 -0.00049 -0.00044 -0.00152
Pd3 -0.23166 0.02115 -0.00413
Pd4 0.06415 0.00275 -0.01739

Pd3 moved by 0.00007 0.01500 0.00001; energy -87217.809566
F1 -0.00338 -0.00410 0.00319
F2 -0.00052 -0.00055 -0.00643
F3 0.00094 -0.00100 0.00507
F4 0.00349 -0.00318 0.00008
F5 0.00083 -0.00103 0.00015
F6 -0.00106 0.00634 -0.00122
F7 -0.00579 0.02481 -0.02817
F8 0.00165 -0.00648 0.00212
F9 0.00533 0.00560 0.00150
F10 0.00391 -0.00666 -0.00361
F11 -0.00582 -0.00702 0.00264
F12 -0.00515 0.00423 -0.00115
F13 0.00017 -0.00069 0.00080
F14 0.00002 0.00040 0.00153
F15 -0.00205 -0.00179 0.00588
F16 -0.00231 -0.00220 0.00520
F17 0.00303 -0.00183 -0.00613
F18 0.00283 -0.00112 -0.00646
F19 -0.00076 -0.00120 -0.00038
F20 -0.00005 -0.00061 0.00026
F21 0.00019 0.00081 -0.00181
F22 0.00068 -0.00104 -0.00060
F23 -0.00233 -0.00589 -0.00282
F24 -0.00564 0.04007 0.04493
F25 -0.00050 -0.00113 -0.00070
F26 -0.00083 0.00071 -0.00092
F27 -0.00198 -0.00586 -0.00235
F28 -0.00712 0.04285 0.04856
F29 -0.00086 -0.00070 -0.00361
F30 -0.00361 -0.00286 0.00147
F31 0.00357 -0.00297 -0.00257
F32 0.00117 -0.00081 0.00533
F33 -0.00142 0.00601 -0.00125
F34 -0.00007 -0.00060 0.00012
F35 -0.00432 -0.00525 0.00240
F36 -0.00581 0.00346 0.00030
F37 -0.00042 -0.00005 0.00090
F38 -0.00014 -0.00065 0.00071
F39 -0.00527 0.02175 -0.02501
F40 0.00224 -0.00504 0.00176
F41 0.00386 0.00361 0.00131
F42 0.00343 -0.00537 -0.00195
V1 0.00183 0.00179 0.01324
V2 -0.00156 0.00205 -0.01217
V3 0.02971 0.02838 -0.01579
V4 -0.02582 0.02517 0.01399
V5 0.03164 0.03072 -0.01574
V6 -0.02430 0.02576 0.01442
Mn1 -0.00065 0.00496 0.00073
Mn2 0.00061 0.00580 0.00027
Pd1 -0.00020 0.00519 0.00058
Pd2 0.00041 0.00474 0.00024
Pd3 0.01997 -0.20975 -0.03894
Pd4 -0.00178 -0.00778 0.00013

Pd3 moved by 0.00496 0.00700 0.01231; energy -87217.809210
F1 -0.00078 -0.00208 0.00722
F2 -0.00077 -0.00135 -0.00782
F3 -0.00041 0.00067 -0.00109
F4 0.00269 -0.00181 0.00640
F5 0.00061 -0.00059 -0.00012
F6 0.03748 0.00130 0.04064
F7 0.00248 0.00011 0.01232
F8 0.00003 -0.00112 0.00092
F9 0.00479 0.00452 0.00256
F10 0.00415 -0.00609 -0.00297
F11 -0.00027 -0.00077 0.00090
F12 -0.00019 0.00146 0.00033
F13 -0.00006 -0.00052 -0.00080
F14 0.00013 0.00048 -0.00054
F15 -0.00011 0.00017 0.00208
F16 -0.00040 -0.00027 0.00139
F17 0.00269 -0.00194 -0.00473
F18 0.00248 -0.00124 -0.00509
F19 -0.00044 -0.00070 -0.00127
F20 0.00026 -0.00010 -0.00063
F21 -0.00045 -0.00007 -0.00249
F22 0.00046 -0.00101 -0.00116
F23 -0.00207 -0.00532 -0.00184
F24 -0.00222 0.04204 0.06346
F25 -0.00115 -0.00201 -0.00137
F26 -0.00108 0.00076 -0.00149
F27 -0.00171 -0.00528 -0.00134
F28 -0.00456 0.04659 0.06781
F29 -0.00112 -0.00152 -0.00504
F30 -0.00095 -0.00079 0.00550
F31 0.00279 -0.00161 0.00371
F32 -0.00017 0.00086 -0.00081
F33 0.04030 0.00043 0.04172
F34 -0.00028 -0.00017 -0.00014
F35 0.00123 0.00101 0.00066
F36 -0.00086 0.00064 0.00180
F37 -0.00065 0.00012 -0.00070
F38 -0.00003 -0.00057 -0.00135
F39 0.00388 -0.00080 0.01292
F40 0.00060 0.00032 0.00058
F41 0.00324 0.00238 0.00224
F42 0.00368 -0.00481 -0.00132
V1 0.00389 0.00540 0.01749
V2 0.00106 -0.00180 0.00300
V3 -0.00269 -0.00303 -0.01295
V4 -0.02749 0.02646 0.00135
V5 -0.00101 -0.00098 -0.01278
V6 -0.02590 0.02704 0.00196
Mn1 -0.00156 0.00250 0.00407
Mn2 -0.00028 0.00336 0.00359
Pd1 0.00054 0.00294 0.00271
Pd2 0.00115 0.00250 0.00236
Pd3 -0.07033 -0.12277 -0.21529
Pd4 0.02939 -0.00293 -0.02656

Pd4 moved by 0.01500 0.00000 -0.00003; energy -87217.807115
F1 -0.00096 0.00280 -0.00116
F2 0.00056 0.00101 0.00048
F3 -0.00010 -0.00133 0.00216
F4 -0.00157 -0.00474 -0.00184
F5 0.00073 -0.00022 0.00025
F6 0.18947 0.00898 -0.08833
F7 -0.00593 -0.00013 -0.00071
F8 -0.00241 0.00180 -0.00041
F9 0.04441 0.02925 0.02030
F10 0.00132 -0.00260 -0.00179
F11 0.00052 0.00204 -0.00052
F12 0.00536 0.00128 0.00426
F13 0.00008 -0.00119 -0.00020
F14 0.00049 -0.00022 0.00015
F15 -0.00102 0.00103 -0.00221
F16 -0.00128 0.00060 -0.00293
F17 -0.00041 -0.00105 -0.00237
F18 -0.00070 -0.00044 -0.00271
F19 -0.00049 -0.00023 -0.00099
F20 0.00021 0.00035 -0.00035
F21 0.00102 0.00203 -0.00065
F22 0.00052 -0.00001 -0.00003
F23 -0.00203 -0.00142 -0.00076
F24 -0.00619 0.00055 -0.00072
F25 0.00032 0.00010 0.00047
F26 -0.00101 0.00173 -0.00035
F27 -0.00161 -0.00135 -0.00026
F28 -0.00629 0.00082 -0.00048
F29 0.00023 0.00085 0.00329
F30 -0.00114 0.00404 -0.00292
F31 -0.00148 -0.00451 -0.00442
F32 0.00014 -0.00115 0.00242
F33 0.17367 0.00785 -0.07989
F34 -0.00017 0.00021 0.00022
F35 0.00207 0.00389 -0.00076
F36 0.00472 0.00035 0.00579
F37 -0.00051 -0.00054 -0.00009
F38 0.00034 -0.00129 -0.00066
F39 -0.00441 -0.00087 0.00004
F40 -0.00186 0.00328 -0.00076
F41 0.04251 0.02596 0.01920
F42 0.00085 -0.00136 -0.00014
V1 -0.00138 -0.00438 -0.00415
V2 -0.00053 0.00386 -0.00484
V3 0.01292 -0.02093 0.00962
V4 0.00869 0.01263 0.01345
V5 0.01484 -0.01850 0.00976
V6 0.01067 0.01334 0.01372
Mn1 -0.00193 -0.00022 0.00198
Mn2 -0.00065 0.00056 0.00152
Pd1 0.00046 0.00013 0.00144
Pd2 0.00107 -0.00037 0.00109
Pd3 0.06421 -0.00211 0.01122
Pd4 -0.53636 -0.06015 0.08551

Pd4 moved by 0.00007 0.01500 0.00001; energy -87217.808653
F1 0.00427 -0.00465 0.00438
F2 0.00098 -0.00066 -0.00728
F3 -0.00004 -0.00076 0.00471
F4 -0.00561 -0.00589 -0.00165
F5 0.00107 -0.00120 0.00020
F6 0.00937 0.03161 0.00131
F7 0.00521 0.00456 -0.00119
F8 0.00543 -0.00779 0.00231
F9 0.02053 0.09010 0.08361
F10 0.00289 -0.00745 -0.00418
F11 -0.00290 -0.00730 0.00263
F12 0.00807 0.01347 -0.02178
F13 -0.00001 -0.00065 0.00121
F14 -0.00008 0.00025 0.00137
F15 0.00294 -0.00197 0.00639
F16 0.00267 -0.00240 0.00571
F17 -0.00268 -0.00381 -0.00728
F18 -0.00290 -0.00311 -0.00761
F19 -0.00098 -0.00142 -0.00047
F20 -0.00027 -0.00082 0.00018
F21 0.00101 0.00121 -0.00181
F22 0.00165 -0.00166 -0.00111
F23 -0.00565 -0.00735 -0.00312
F24 -0.00636 0.00423 0.00104
F25 0.00031 -0.00073 -0.00070
F26 0.00013 0.00009 -0.00144
F27 -0.00530 -0.00730 -0.00263
F28 -0.00649 0.00457 0.00130
F29 0.00066 -0.00081 -0.00447
F30 0.00417 -0.00341 0.00269
F31 -0.00540 -0.00565 -0.00428
F32 0.00021 -0.00057 0.00497
F33 0.00940 0.03137 0.00116
F34 0.00018 -0.00077 0.00017
F35 -0.00141 -0.00552 0.00238
F36 0.00834 0.01088 -0.01836
F37 -0.00060 -0.00001 0.00132
F38 -0.00023 -0.00081 0.00056
F39 0.00674 0.00380 -0.00044
F40 0.00603 -0.00637 0.00197
F41 0.01689 0.08396 0.07733
F42 0.00241 -0.00614 -0.00250
V1 -0.00409 0.00264 0.01580
V2 0.00033 0.00210 -0.01181
V3 -0.03440 0.03132 -0.01633
V4 0.02756 0.03054 0.01793
V5 -0.03258 0.03356 -0.01633
V6 0.02892 0.03114 0.01825
Mn1 -0.00092 0.00719 0.00122
Mn2 0.00034 0.00805 0.00079
Pd1 -0.00027 0.00479 0.00070
Pd2 0.00034 0.00435 0.00035
Pd3 0.00306 -0.00781 -0.00021
Pd4 -0.06295 -0.33097 -0.12697

Pd4 moved by 0.00496 0.00700 0.01231; energy -87217.807411
F1 0.00108 -0.00039 0.00881
F2 0.00132 -0.00108 -0.00823
F3 0.00000 0.00012 -0.00022
F4 -0.00424 -0.00633 0.00612
F5 0.00102 -0.00069 0.00006
F6 0.01200 0.01959 0.03992
F7 -0.00288 0.00145 0.00088
F8 -0.00222 0.00122 0.00083
F9 0.03141 0.11194 0.14461
F10 0.00317 -0.00768 -0.00379
F11 -0.00014 0.00076 0.00067
F12 -0.00266 0.00416 0.01748
F13 0.00027 -0.00055 -0.00175
F14 0.00073 -0.00028 -0.00063
F15 -0.00037 0.00093 0.00048
F16 -0.00061 0.00047 -0.00019
F17 -0.00318 -0.00428 -0.00713
F18 -0.00335 -0.00354 -0.00748
F19 -0.00095 -0.00081 -0.00191
F20 -0.00025 -0.00020 -0.00128
F21 0.00129 0.00143 -0.00250
F22 0.00175 -0.00152 -0.00226
F23 -0.00792 -0.00847 -0.00242
F24 -0.00833 0.00330 0.00254
F25 0.00059 -0.00052 -0.00139
F26 0.00024 0.00024 -0.00261
F27 -0.00760 -0.00846 -0.00193
F28 -0.00856 0.00365 0.00283
F29 0.00100 -0.00124 -0.00544
F30 0.00092 0.00091 0.00711
F31 -0.00406 -0.00606 0.00338
F32 0.00024 0.00030 0.00008
F33 0.01138 0.01911 0.04008
F34 0.00012 -0.00027 0.00003
F35 0.00135 0.00252 0.00043
F36 -0.00300 0.00255 0.01939
F37 -0.00033 0.00006 -0.00165
F38 0.00056 -0.00131 -0.00143
F39 -0.00135 0.00067 0.00165
F40 -0.00160 0.00262 0.00050
F41 0.02646 0.09861 0.13298
F42 0.00269 -0.00633 -0.00211
V1 -0.00563 0.00423 0.01957
V2 -0.00151 -0.00044 0.00169
V3 0.01073 -0.01840 -0.01167
V4 0.03782 0.04165 0.00835
V5 0.01276 -0.01646 -0.01146
V6 0.03895 0.04190 0.00889
Mn1 -0.00279 0.00390 0.00544
Mn2 -0.00154 0.00482 0.00500
Pd1 0.00124 0.00274 0.00498
Pd2 0.00185 0.00234 0.00461
Pd3 0.00817 -0.00415 -0.01732
Pd4 -0.13604 -0.27871 -0.39259
```

The force constants are Φ(iα, jβ) = −ΔF(jβ)/Δu(iα), with the forces at rest taken off. In the first cell the force on F1 changes by -0.04124 eV/Å along its shift, so its spring that way is 0.04124/0.015 = 2.750 eV/Å² from this one sense. The two senses are averaged, and symmetry supplies the other atoms.

An exact Φ is symmetric, and each row sums to zero over the atoms, since moving the whole crystal costs nothing. The raw one is asymmetric by 0.00087 eV/Å² in root mean square and 0.022 at most, and its sums miss zero by up to 0.0012. Both faults were taken out. That repair, weighted by the masses and applied to a mode's eigenvector, measures the mode's noise, which is taken as no less than the root-mean-square asymmetry divided by the mode's mean mass, weighted by the squared displacements. For the lowest mode its size is 0.000102 eV/Å²/amu, which is worth 521.47 × √0.000102 = 5.3 cm⁻¹. A mode whose frequency is under its own noise can't be told from zero.

Each site's own block of Φ gives the springs that hold it when all other atoms stand still, and the frequencies at which it would rattle alone:

| Site | Atoms | Principal springs (eV/Å²) | Lone frequencies (cm⁻¹) |
| --- | --- | --- | --- |
| F1 | 2 | 2.71 2.79 28.33 | 197 200 637 |
| F2 | 2 | 2.76 2.84 28.48 | 199 202 638 |
| F3 | 2 | 1.98 2.28 27.30 | 168 181 625 |
| F4 | 2 | 1.97 2.43 27.64 | 168 186 629 |
| F5 | 2 | 2.28 4.90 17.90 | 181 265 506 |
| F6 | 2 | 2.14 5.79 18.02 | 175 288 508 |
| F7 | 2 | 2.88 5.82 19.68 | 203 289 531 |
| F8 | 2 | 3.07 5.65 19.43 | 210 284 527 |
| F9 | 2 | 2.50 7.49 16.72 | 189 328 489 |
| F10 | 2 | 2.47 6.92 16.37 | 188 315 484 |
| F11 | 2 | 3.08 5.12 19.32 | 210 271 526 |
| F12 | 2 | 2.99 5.54 18.85 | 207 282 519 |
| F13 | 2 | 2.26 6.80 16.66 | 180 312 488 |
| F14 | 2 | 2.49 6.37 17.38 | 189 302 499 |
| F15 | 2 | 2.72 2.88 28.46 | 197 203 638 |
| F17 | 2 | 1.97 2.60 27.45 | 168 193 627 |
| F19 | 2 | 2.36 4.75 17.73 | 184 261 504 |
| F21 | 2 | 3.16 5.11 19.12 | 213 270 523 |
| F22 | 2 | 2.97 5.71 19.18 | 206 286 524 |
| F23 | 2 | 2.23 5.93 18.48 | 179 291 514 |
| F24 | 2 | 2.27 5.80 18.98 | 180 288 521 |
| V1 | 1 | 31.38 35.69 54.82 | 409 436 541 |
| V2 | 1 | 21.03 27.05 51.41 | 335 380 524 |
| V3 | 2 | 30.98 35.30 54.45 | 407 434 539 |
| V4 | 2 | 24.75 25.43 50.98 | 363 368 522 |
| Mn1 | 2 | 9.33 28.36 34.81 | 215 375 415 |
| Pd1 | 2 | 10.71 15.10 17.04 | 165 196 209 |
| Pd3 | 1 | 11.71 15.77 17.85 | 173 201 214 |
| Pd4 | 1 | 14.47 33.58 39.09 | 192 293 316 |

### The modes

Dividing Φ by the square roots of the two masses gives the dynamical matrix, whose eigenvalues are the squared frequencies. Three are the crystal's rigid translations, which leaves 159 optical modes. The matrix was first split by the point group's representations, so that each mode has a label however close two frequencies lie. By symmetry the optical modes are 75Ag, allowed in Raman spectra alone; 84Au, allowed in infrared spectra alone.

For the highest mode the eigenvalue is 2.3709 eV/Å²/amu, and 521.47 × √2.3709 = 802.9 cm⁻¹. These are transverse frequencies, without the field of a long polar wave. The number of atoms that take part is the inverse of the sum of the squares of their shares of the kinetic energy.

| Mode | cm⁻¹ | THz | Symmetry | Allowed in | Atoms taking part | Kinetic energy and motion |
| --- | --- | --- | --- | --- | --- | --- |
| 1 | 35.6 | 1.07 | Ag | Raman | 34.7 | F 78% |
| 2 | 37.2 | 1.11 | Au | infrared | 25.3 | F 62%, Pd 28% |
| 3 | 42.1 | 1.26 | Ag | Raman | 25.0 | F 69%, V 26% |
| 4 | 42.2 | 1.27 | Au | infrared | 29.6 | F 67%, V 23% |
| 5 | 46.3 | 1.39 | Ag | Raman | 35.0 | F 85% |
| 6 | 57.9 | 1.74 | Au | infrared | 29.0 | F 64%, Pd 18%, V 16% |
| 7 | 58.0 | 1.74 | Ag | Raman | 23.8 | F 72%, V 17% |
| 8 | 61.2 | 1.84 | Au | infrared | 31.7 | F 73% |
| 9 | 62.7 | 1.88 | Ag | Raman | 25.2 | F 70% |
| 10 | 67.3 | 2.02 | Au | infrared | 19.6 | F 52%, Pd 35% |
| 11 | 68.3 | 2.05 | Ag | Raman | 21.3 | F 63%, Pd 20% |
| 12 | 69.0 | 2.07 | Au | infrared | 25.7 | F 62%, V 26% |
| 13 | 69.6 | 2.09 | Ag | Raman | 27.8 | F 75%, V 21% |
| 14 | 71.4 | 2.14 | Au | infrared | 27.0 | F 80% |
| 15 | 71.5 | 2.14 | Ag | Raman | 33.7 | F 87% |
| 16 | 74.7 | 2.24 | Au | infrared | 29.8 | F 63%, V 24% |
| 17 | 79.2 | 2.38 | Au | infrared | 29.4 | F 56%, V 25%, Pd 16% |
| 18 | 83.1 | 2.49 | Ag | Raman | 21.0 | F 67%, Pd 26% |
| 19 | 85.0 | 2.55 | Ag | Raman | 34.3 | F 85% |
| 20 | 85.1 | 2.55 | Au | infrared | 22.5 | F 68%, V 15% |
| 21 | 86.0 | 2.58 | Au | infrared | 23.4 | F 65%, Pd 25% |
| 22 | 87.5 | 2.62 | Au | infrared | 23.4 | F 65%, Pd 20% |
| 23 | 88.5 | 2.65 | Ag | Raman | 33.8 | F 74% |
| 24 | 105.2 | 3.15 | Au | infrared | 18.2 | F 69%, Pd 16% |
| 25 | 106.2 | 3.18 | Ag | Raman | 21.5 | F 89% |
| 26 | 108.3 | 3.25 | Au | infrared | 24.0 | F 61%, Pd 27% |
| 27 | 108.5 | 3.25 | Ag | Raman | 26.2 | F 86% |
| 28 | 112.3 | 3.37 | Au | infrared | 28.1 | F 64%, Pd 16% |
| 29 | 116.1 | 3.48 | Au | infrared | 21.0 | F 56%, Pd 36% |
| 30 | 116.7 | 3.50 | Ag | Raman | 22.4 | F 93% |
| 31 | 120.6 | 3.62 | Ag | Raman | 12.8 | F 88% |
| 32 | 122.3 | 3.67 | Au | infrared | 22.7 | F 83% |
| 33 | 123.2 | 3.69 | Au | infrared | 35.4 | F 76%, Pd 15% |
| 34 | 124.2 | 3.72 | Ag | Raman | 22.2 | F 74%, Pd 21% |
| 35 | 125.2 | 3.75 | Au | infrared | 24.6 | F 88% |
| 36 | 127.7 | 3.83 | Ag | Raman | 11.3 | F 87% |
| 37 | 128.4 | 3.85 | Au | infrared | 29.2 | F 76%, Pd 15% |
| 38 | 131.9 | 3.95 | Ag | Raman | 24.0 | F 95% |
| 39 | 135.0 | 4.05 | Au | infrared | 26.2 | F 79%, Pd 17% |
| 40 | 139.0 | 4.17 | Au | infrared | 22.9 | F 62%, Pd 30% |
| 41 | 139.1 | 4.17 | Ag | Raman | 29.6 | F 89% |
| 42 | 140.3 | 4.21 | Au | infrared | 26.8 | F 83% |
| 43 | 145.4 | 4.36 | Ag | Raman | 14.9 | F 87% |
| 44 | 146.3 | 4.39 | Ag | Raman | 27.0 | F 98% |
| 45 | 147.3 | 4.42 | Au | infrared | 18.8 | F 76%, Pd 18% |
| 46 | 149.6 | 4.49 | Au | infrared | 22.8 | F 77% |
| 47 | 151.2 | 4.53 | Ag | Raman | 19.7 | F 92% |
| 48 | 152.0 | 4.56 | Au | infrared | 16.9 | F 84% |
| 49 | 156.0 | 4.68 | Au | infrared | 21.6 | F 76%, Pd 18% |
| 50 | 157.9 | 4.73 | Ag | Raman | 28.5 | F 90% |
| 51 | 160.7 | 4.82 | Ag | Raman | 25.9 | F 81% |
| 52 | 167.2 | 5.01 | Au | infrared | 23.8 | F 74%, Pd 18% |
| 53 | 170.2 | 5.10 | Ag | Raman | 20.2 | F 94% |
| 54 | 182.6 | 5.47 | Au | infrared | 25.0 | F 73%, Pd 16% |
| 55 | 186.1 | 5.58 | Ag | Raman | 22.5 | F 73% |
| 56 | 191.0 | 5.73 | Au | infrared | 26.0 | F 78% |
| 57 | 196.0 | 5.88 | Au | infrared | 15.1 | F 46%, Pd 33% |
| 58 | 196.3 | 5.88 | Ag | Raman | 29.2 | F 70% |
| 59 | 197.9 | 5.93 | Au | infrared | 28.4 | F 77% |
| 60 | 199.0 | 5.97 | Ag | Raman | 27.3 | F 83% |
| 61 | 202.5 | 6.07 | Au | infrared | 25.8 | F 87% |
| 62 | 205.8 | 6.17 | Au | infrared | 24.0 | F 73%, V 16% |
| 63 | 207.4 | 6.22 | Ag | Raman | 31.0 | F 83% |
| 64 | 210.1 | 6.30 | Au | infrared | 30.9 | F 80% |
| 65 | 212.6 | 6.37 | Ag | Raman | 21.2 | F 87% |
| 66 | 214.7 | 6.44 | Au | infrared | 23.2 | F 70%, Pd 20% |
| 67 | 215.4 | 6.46 | Au | infrared | 30.3 | F 70% |
| 68 | 218.0 | 6.54 | Ag | Raman | 16.5 | F 69%, Mn 27% |
| 69 | 221.4 | 6.64 | Ag | Raman | 24.0 | F 94% |
| 70 | 225.4 | 6.76 | Au | infrared | 23.9 | F 81% |
| 71 | 225.9 | 6.77 | Au | infrared | 33.5 | F 65%, V 18% |
| 72 | 233.5 | 7.00 | Au | infrared | 36.7 | F 85% |
| 73 | 237.4 | 7.12 | Ag | Raman | 19.4 | F 70% |
| 74 | 237.8 | 7.13 | Ag | Raman | 27.2 | F 88% |
| 75 | 242.8 | 7.28 | Au | infrared | 32.4 | F 82% |
| 76 | 243.5 | 7.30 | Au | infrared | 26.5 | F 81% |
| 77 | 248.1 | 7.44 | Au | infrared | 20.1 | F 80% |
| 78 | 248.1 | 7.44 | Ag | Raman | 19.1 | F 93% |
| 79 | 255.6 | 7.66 | Ag | Raman | 11.3 | F 84% |
| 80 | 259.8 | 7.79 | Ag | Raman | 21.1 | F 75% |
| 81 | 260.5 | 7.81 | Au | infrared | 19.5 | F 84% |
| 82 | 284.2 | 8.52 | Au | infrared | 18.9 | F 61%, V 31% |
| 83 | 284.9 | 8.54 | Ag | Raman | 26.5 | F 73%, V 15% |
| 84 | 296.2 | 8.88 | Ag | Raman | 14.6 | F 99% |
| 85 | 296.9 | 8.90 | Au | infrared | 17.0 | F 91% |
| 86 | 300.8 | 9.02 | Ag | Raman | 9.2 | F 96% |
| 87 | 302.2 | 9.06 | Au | infrared | 29.2 | F 76%, V 17% |
| 88 | 305.5 | 9.16 | Ag | Raman | 17.7 | F 70%, V 26% |
| 89 | 306.3 | 9.18 | Au | infrared | 25.0 | F 69%, V 27% |
| 90 | 312.4 | 9.37 | Au | infrared | 19.2 | F 70%, V 24% |
| 91 | 313.7 | 9.40 | Ag | Raman | 28.4 | F 88% |
| 92 | 321.6 | 9.64 | Ag | Raman | 15.3 | F 83% |
| 93 | 323.0 | 9.68 | Au | infrared | 15.7 | F 77%, V 20% |
| 94 | 326.4 | 9.79 | Ag | Raman | 15.2 | F 78%, V 19% |
| 95 | 328.9 | 9.86 | Au | infrared | 27.1 | F 77% |
| 96 | 331.1 | 9.93 | Au | infrared | 19.9 | F 81% |
| 97 | 331.3 | 9.93 | Ag | Raman | 29.7 | F 92% |
| 98 | 332.2 | 9.96 | Au | infrared | 25.1 | F 81% |
| 99 | 332.7 | 9.97 | Ag | Raman | 15.6 | F 87% |
| 100 | 336.3 | 10.08 | Ag | Raman | 13.2 | F 98% |
| 101 | 339.0 | 10.16 | Ag | Raman | 16.8 | F 83% |
| 102 | 340.1 | 10.20 | Au | infrared | 24.2 | F 76% |
| 103 | 340.5 | 10.21 | Ag | Raman | 13.5 | F 90% |
| 104 | 342.2 | 10.26 | Au | infrared | 19.2 | F 79% |
| 105 | 343.4 | 10.30 | Au | infrared | 15.8 | F 87% |
| 106 | 346.5 | 10.39 | Ag | Raman | 21.7 | F 87% |
| 107 | 348.1 | 10.44 | Ag | Raman | 19.8 | F 97% |
| 108 | 350.0 | 10.49 | Ag | Raman | 15.0 | F 95% |
| 109 | 350.7 | 10.51 | Au | infrared | 14.4 | F 78% |
| 110 | 354.0 | 10.61 | Au | infrared | 12.0 | F 86% |
| 111 | 356.9 | 10.70 | Au | infrared | 11.0 | F 78% |
| 112 | 379.0 | 11.36 | Ag | Raman | 13.2 | F 69%, V 16% |
| 113 | 384.1 | 11.51 | Au | infrared | 11.0 | F 67%, V 19% |
| 114 | 385.5 | 11.56 | Au | infrared | 19.8 | F 68%, Pd 19% |
| 115 | 395.2 | 11.85 | Ag | Raman | 12.6 | F 68%, V 15% |
| 116 | 399.6 | 11.98 | Au | infrared | 10.7 | F 72% |
| 117 | 421.8 | 12.64 | Au | infrared | 13.4 | F 57%, V 28%; stretches V–F |
| 118 | 453.1 | 13.59 | Ag | Raman | 10.8 | F 98%; stretches Mn–F and V–F |
| 119 | 455.2 | 13.65 | Au | infrared | 9.3 | F 81%, V 17%; stretches V–F |
| 120 | 470.1 | 14.09 | Ag | Raman | 4.3 | F 94%; stretches V–F |
| 121 | 498.2 | 14.93 | Ag | Raman | 7.7 | F 99%; stretches V–F |
| 122 | 498.4 | 14.94 | Au | infrared | 9.3 | F 99%; stretches V–F |
| 123 | 505.4 | 15.15 | Ag | Raman | 13.3 | F 99%; stretches V–F |
| 124 | 509.9 | 15.29 | Ag | Raman | 6.1 | F 93%; stretches V–F |
| 125 | 515.6 | 15.46 | Au | infrared | 8.0 | F 76%; stretches V–F |
| 126 | 526.7 | 15.79 | Au | infrared | 10.9 | F 73%, V 22%; stretches V–F |
| 127 | 527.9 | 15.83 | Au | infrared | 13.2 | F 72%; stretches V–F and Mn–F |
| 128 | 528.3 | 15.84 | Ag | Raman | 6.0 | F 95% |
| 129 | 534.5 | 16.03 | Au | infrared | 13.4 | F 87%; stretches V–F and Mn–F |
| 130 | 540.8 | 16.21 | Ag | Raman | 16.4 | F 79%, V 20%; stretches V–F |
| 131 | 546.8 | 16.39 | Au | infrared | 15.0 | F 72%, V 17%; stretches V–F |
| 132 | 559.7 | 16.78 | Ag | Raman | 18.2 | F 88%; stretches V–F |
| 133 | 563.1 | 16.88 | Ag | Raman | 13.0 | F 92%; stretches V–F and Mn–F |
| 134 | 563.7 | 16.90 | Au | infrared | 7.6 | F 84% |
| 135 | 567.9 | 17.02 | Ag | Raman | 11.3 | F 98%; stretches V–F |
| 136 | 568.1 | 17.03 | Au | infrared | 14.3 | F 83%; stretches V–F |
| 137 | 574.1 | 17.21 | Au | infrared | 13.7 | F 69%, V 28%; stretches V–F |
| 138 | 579.5 | 17.37 | Ag | Raman | 23.5 | F 86%; stretches V–F |
| 139 | 584.2 | 17.51 | Au | infrared | 22.3 | F 73%, V 19%; stretches V–F |
| 140 | 587.3 | 17.61 | Ag | Raman | 22.3 | F 89%; stretches V–F |
| 141 | 596.1 | 17.87 | Au | infrared | 12.6 | F 61%, V 34%; stretches V–F |
| 142 | 603.3 | 18.09 | Ag | Raman | 6.4 | F 61%, Mn 38%; stretches Mn–F |
| 143 | 604.5 | 18.12 | Au | infrared | 6.9 | F 60%, Mn 37%; stretches Mn–F |
| 144 | 621.9 | 18.64 | Au | infrared | 13.6 | F 68%, V 31%; stretches V–F |
| 145 | 622.2 | 18.65 | Ag | Raman | 16.0 | F 67%, V 31%; stretches V–F |
| 146 | 662.9 | 19.87 | Au | infrared | 12.8 | F 63%, V 37%; stretches V–F |
| 147 | 664.7 | 19.93 | Ag | Raman | 13.3 | F 63%, V 36%; stretches V–F |
| 148 | 677.3 | 20.31 | Au | infrared | 6.2 | F 98%; stretches V–F |
| 149 | 678.1 | 20.33 | Ag | Raman | 3.8 | F 97%; stretches V–F |
| 150 | 681.4 | 20.43 | Ag | Raman | 6.1 | F 99%; stretches V–F |
| 151 | 687.5 | 20.61 | Ag | Raman | 7.3 | F 100%; stretches V–F |
| 152 | 687.6 | 20.61 | Au | infrared | 7.0 | F 100%; stretches V–F |
| 153 | 692.0 | 20.75 | Ag | Raman | 9.4 | F 100%; stretches V–F |
| 154 | 745.8 | 22.36 | Au | infrared | 10.3 | F 57%, V 43%; stretches V–F |
| 155 | 767.8 | 23.02 | Au | infrared | 10.3 | F 57%, V 43%; stretches V–F |
| 156 | 783.7 | 23.50 | Au | infrared | 6.7 | F 57%, V 42%; stretches V–F |
| 157 | 785.4 | 23.55 | Ag | Raman | 6.7 | F 58%, V 42%; stretches V–F |
| 158 | 802.8 | 24.07 | Ag | Raman | 6.7 | F 57%, V 42%; stretches V–F |
| 159 | 802.9 | 24.07 | Au | infrared | 6.2 | F 57%, V 43%; stretches V–F |

The eigenvectors of the lowest and highest modes follow, weighted by mass and of unit length, with one partner of any degenerate set:

| Atom | 36 cm⁻¹ (Ag) | 37 cm⁻¹ (Au) | 42 cm⁻¹ (Ag) | 803 cm⁻¹ (Ag) | 803 cm⁻¹ (Au) |
| --- | --- | --- | --- | --- | --- |
| F1 | -0.096 -0.130 0.028 | 0.057 0.123 -0.007 | -0.010 -0.144 -0.128 | -0.014 -0.019 -0.337 | 0.009 0.012 0.236 |
| F2 | 0.075 -0.147 0.010 | -0.024 0.071 -0.024 | 0.007 0.027 -0.004 | 0.000 0.002 0.041 | -0.006 -0.032 -0.428 |
| F3 | -0.057 0.125 0.020 | 0.035 0.067 -0.095 | 0.016 -0.080 -0.009 | 0.001 -0.002 0.031 | -0.011 0.009 -0.089 |
| F4 | 0.052 0.038 0.065 | -0.016 -0.147 0.030 | 0.032 -0.152 0.058 | -0.011 0.008 -0.075 | 0.007 -0.006 0.069 |
| F5 | -0.007 0.042 -0.110 | 0.003 0.029 -0.076 | -0.013 0.025 0.049 | 0.010 0.004 0.011 | -0.008 -0.007 -0.005 |
| F6 | 0.001 0.028 0.001 | -0.009 -0.038 0.142 | 0.003 -0.022 0.003 | 0.000 -0.003 0.001 | -0.010 0.005 0.010 |
| F7 | -0.071 0.126 0.115 | -0.034 0.028 0.151 | -0.014 0.136 0.139 | -0.009 -0.011 0.011 | 0.003 0.001 0.005 |
| F8 | 0.075 0.106 -0.033 | 0.052 0.010 -0.090 | -0.016 0.121 0.127 | 0.006 -0.008 0.010 | 0.012 -0.013 0.007 |
| F9 | -0.073 0.046 -0.020 | -0.002 -0.046 0.138 | -0.002 -0.091 0.080 | -0.005 0.000 -0.006 | 0.004 0.023 0.018 |
| F10 | 0.063 0.043 0.071 | -0.032 -0.046 -0.037 | 0.013 -0.092 0.017 | 0.005 -0.021 -0.022 | -0.004 -0.010 -0.004 |
| F11 | 0.068 -0.052 -0.155 | 0.047 -0.083 -0.141 | -0.001 0.123 0.142 | -0.004 -0.007 0.012 | -0.011 -0.012 0.008 |
| F12 | -0.076 -0.040 -0.009 | -0.038 -0.072 0.101 | -0.024 0.112 0.115 | 0.012 -0.014 0.011 | 0.000 -0.001 0.005 |
| F13 | 0.049 -0.055 -0.055 | 0.041 0.046 -0.101 | -0.015 0.017 0.060 | -0.004 0.012 0.006 | -0.007 -0.009 -0.011 |
| F14 | -0.047 -0.074 0.149 | 0.033 0.055 -0.111 | 0.022 0.031 -0.088 | 0.001 -0.019 -0.014 | 0.006 -0.013 -0.015 |
| F15 | -0.089 -0.054 -0.008 | -0.029 -0.188 0.015 | 0.005 0.157 0.126 | 0.017 0.025 0.384 | 0.009 0.012 0.169 |
| F16 | 0.089 0.054 0.008 | -0.029 -0.188 0.015 | -0.005 -0.157 -0.126 | -0.017 -0.025 -0.384 | 0.009 0.012 0.169 |
| F17 | -0.071 -0.070 0.054 | -0.001 0.066 0.054 | -0.018 -0.073 0.066 | 0.009 0.010 -0.104 | -0.003 -0.002 0.017 |
| F18 | 0.071 0.070 -0.054 | -0.001 0.066 0.054 | 0.018 0.073 -0.066 | -0.009 -0.010 0.104 | -0.003 -0.002 0.017 |
| F19 | 0.005 0.009 0.114 | 0.003 -0.006 -0.082 | 0.010 -0.028 -0.042 | -0.013 -0.007 -0.011 | -0.005 0.000 -0.007 |
| F20 | -0.005 -0.009 -0.114 | 0.003 -0.006 -0.082 | -0.010 0.028 0.042 | 0.013 0.007 0.011 | -0.005 0.000 -0.007 |
| F21 | -0.065 0.059 -0.068 | -0.029 0.065 -0.025 | 0.006 -0.004 0.022 | 0.007 0.007 -0.001 | 0.009 0.011 -0.015 |
| F22 | 0.064 0.076 0.163 | -0.029 0.059 -0.027 | -0.002 -0.004 -0.010 | 0.007 -0.007 0.001 | -0.009 0.011 -0.012 |
| F23 | -0.057 0.102 -0.161 | -0.035 0.005 -0.048 | -0.019 0.117 -0.035 | 0.004 0.014 0.013 | 0.007 -0.004 0.000 |
| F24 | 0.075 0.101 -0.072 | 0.006 -0.010 0.134 | 0.019 0.131 -0.117 | -0.004 0.000 0.006 | 0.001 0.014 0.011 |
| F25 | 0.065 -0.059 0.068 | -0.029 0.065 -0.025 | -0.006 0.004 -0.022 | -0.007 -0.007 0.001 | 0.009 0.011 -0.015 |
| F26 | -0.064 -0.076 -0.163 | -0.029 0.059 -0.027 | 0.002 0.004 0.010 | -0.007 0.007 -0.001 | -0.009 0.011 -0.012 |
| F27 | 0.057 -0.102 0.161 | -0.035 0.005 -0.048 | 0.019 -0.117 0.035 | -0.004 -0.014 -0.013 | 0.007 -0.004 0.000 |
| F28 | -0.075 -0.101 0.072 | 0.006 -0.010 0.134 | -0.019 -0.131 0.117 | 0.004 0.000 -0.006 | 0.001 0.014 0.011 |
| F29 | -0.075 0.147 -0.010 | -0.024 0.071 -0.024 | -0.007 -0.027 0.004 | 0.000 -0.002 -0.041 | -0.006 -0.032 -0.428 |
| F30 | 0.096 0.130 -0.028 | 0.057 0.123 -0.007 | 0.010 0.144 0.128 | 0.014 0.019 0.337 | 0.009 0.012 0.236 |
| F31 | -0.052 -0.038 -0.065 | -0.016 -0.147 0.030 | -0.032 0.152 -0.058 | 0.011 -0.008 0.075 | 0.007 -0.006 0.069 |
| F32 | 0.057 -0.125 -0.020 | 0.035 0.067 -0.095 | -0.016 0.080 0.009 | -0.001 0.002 -0.031 | -0.011 0.009 -0.089 |
| F33 | -0.001 -0.028 -0.001 | -0.009 -0.038 0.142 | -0.003 0.022 -0.003 | 0.000 0.003 -0.001 | -0.010 0.005 0.010 |
| F34 | 0.007 -0.042 0.110 | 0.003 0.029 -0.076 | 0.013 -0.025 -0.049 | -0.010 -0.004 -0.011 | -0.008 -0.007 -0.005 |
| F35 | -0.068 0.052 0.155 | 0.047 -0.083 -0.141 | 0.001 -0.123 -0.142 | 0.004 0.007 -0.012 | -0.011 -0.012 0.008 |
| F36 | 0.076 0.040 0.009 | -0.038 -0.072 0.101 | 0.024 -0.112 -0.115 | -0.012 0.014 -0.011 | 0.000 -0.001 0.005 |
| F37 | -0.049 0.055 0.055 | 0.041 0.046 -0.101 | 0.015 -0.017 -0.060 | 0.004 -0.012 -0.006 | -0.007 -0.009 -0.011 |
| F38 | 0.047 0.074 -0.149 | 0.033 0.055 -0.111 | -0.022 -0.031 0.088 | -0.001 0.019 0.014 | 0.006 -0.013 -0.015 |
| F39 | 0.071 -0.126 -0.115 | -0.034 0.028 0.151 | 0.014 -0.136 -0.139 | 0.009 0.011 -0.011 | 0.003 0.001 0.005 |
| F40 | -0.075 -0.106 0.033 | 0.052 0.010 -0.090 | 0.016 -0.121 -0.127 | -0.006 0.008 -0.010 | 0.012 -0.013 0.007 |
| F41 | 0.073 -0.046 0.020 | -0.002 -0.046 0.138 | 0.002 0.091 -0.080 | 0.005 0.000 0.006 | 0.004 0.023 0.018 |
| F42 | -0.063 -0.043 -0.071 | -0.032 -0.046 -0.037 | -0.013 0.092 -0.017 | -0.005 0.021 0.022 | -0.004 -0.010 -0.004 |
| V1 | 0.000 0.000 0.000 | -0.045 0.097 -0.035 | 0.000 0.000 0.000 | 0.000 0.000 0.000 | 0.007 0.010 0.529 |
| V2 | 0.000 0.000 0.000 | 0.059 0.080 -0.164 | 0.000 0.000 0.000 | 0.000 0.000 0.000 | 0.017 0.002 0.116 |
| V3 | -0.001 -0.058 0.031 | 0.015 -0.048 0.003 | 0.016 -0.202 -0.220 | 0.022 0.003 0.445 | -0.013 -0.001 -0.250 |
| V4 | -0.009 -0.044 0.108 | -0.022 -0.037 0.073 | 0.006 -0.166 0.114 | 0.003 -0.002 0.115 | -0.006 -0.002 -0.056 |
| V5 | 0.001 0.058 -0.031 | 0.015 -0.048 0.003 | -0.016 0.202 0.220 | -0.022 -0.003 -0.445 | -0.013 -0.001 -0.250 |
| V6 | 0.009 0.044 -0.108 | -0.022 -0.037 0.073 | -0.006 0.166 -0.114 | -0.003 0.002 -0.115 | -0.006 -0.002 -0.056 |
| Mn1 | -0.014 0.024 -0.181 | 0.000 0.006 -0.121 | -0.018 0.042 0.069 | -0.016 -0.022 -0.031 | 0.010 0.014 0.017 |
| Mn2 | 0.014 -0.024 0.181 | 0.000 0.006 -0.121 | 0.018 -0.042 -0.069 | 0.016 0.022 0.031 | 0.010 0.014 0.017 |
| Pd1 | 0.002 0.033 -0.239 | 0.017 0.052 -0.175 | -0.033 0.085 0.104 | 0.004 -0.010 -0.011 | -0.002 0.005 0.006 |
| Pd2 | -0.002 -0.033 0.239 | 0.017 0.052 -0.175 | 0.033 -0.085 -0.104 | -0.004 0.010 0.011 | -0.002 0.005 0.006 |
| Pd3 | 0.000 0.000 0.000 | -0.004 -0.015 0.316 | 0.000 0.000 0.000 | 0.000 0.000 0.000 | -0.004 -0.011 -0.012 |
| Pd4 | 0.000 0.000 0.000 | -0.029 -0.091 0.322 | 0.000 0.000 0.000 | 0.000 0.000 0.000 | 0.010 -0.017 -0.022 |

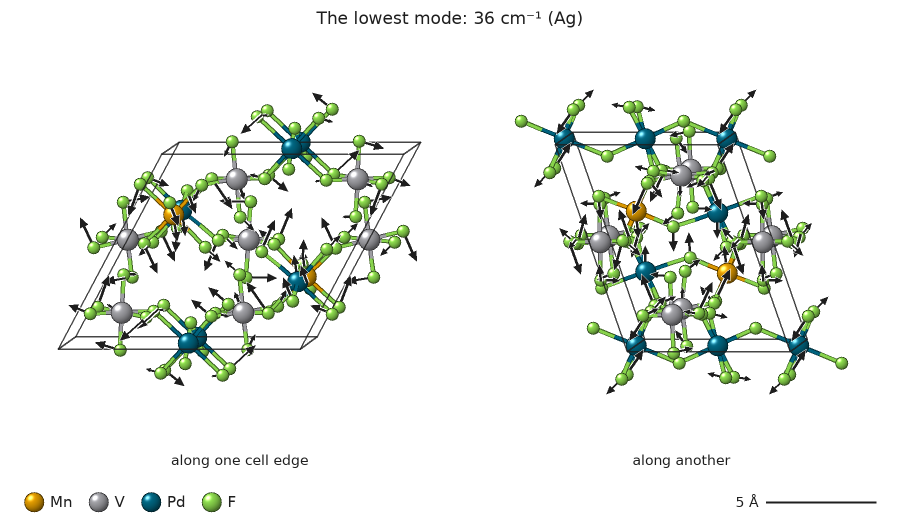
The lowest mode of polymorph S324 of MnV3Pd2F21, at 36 cm⁻¹ (Ag). Its kinetic energy and motion: F 78%. The arrows give the atoms' displacements, much enlarged and seen along two edges of the cell. Those under 15% of the largest are left out.

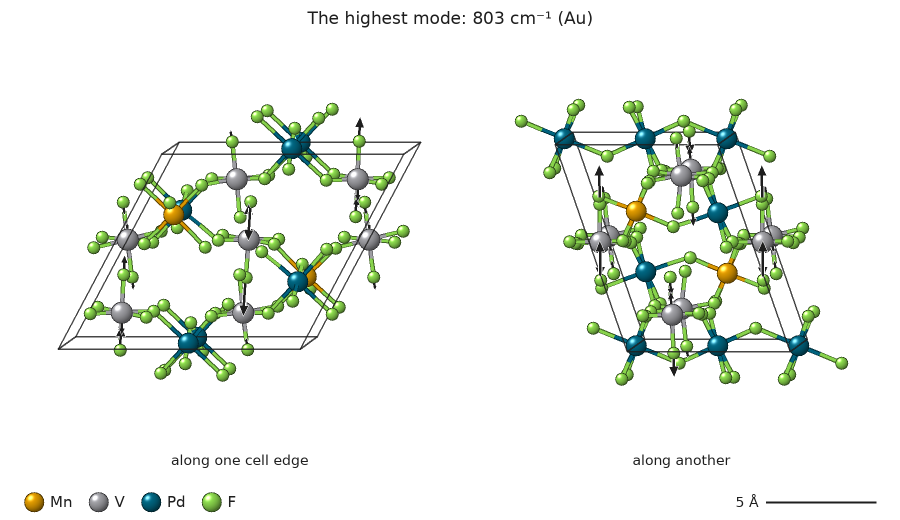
The highest mode of polymorph S324 of MnV3Pd2F21, at 803 cm⁻¹ (Au). Its kinetic energy and motion: F 57%, V 43%; stretches V–F. The arrows give the atoms' displacements, much enlarged and seen along two edges of the cell. Those under 15% of the largest are left out.

### Convergence and error bars

To test the settings, a mode was frozen in, by 0.03 Å for the atom that moves most, in both senses. The table has its normal coordinate Q in Å √amu, and the returned forces projected on it, in eV/(Å √amu). The frequency is 521.47 times the root of (F₋ − F₊)/2Q.

| Mode | k-mesh | Cutoff (eV) | Q | F₊ | F₋ | cm⁻¹ |
| --- | --- | --- | --- | --- | --- | --- |
| 116 cm⁻¹ (Au) | 4×3×3 | 500 | 0.68071 | -0.033851 | 0.033851 | 116.29 |
| 116 cm⁻¹ (Au) | 6×5×5 | 500 | 0.68071 | -0.033851 | 0.033851 | 116.29 |
| 116 cm⁻¹ (Au) | 4×3×3 | 650 | 0.68071 | -0.033916 | 0.033916 | 116.40 |
| 803 cm⁻¹ (Au) | 4×3×3 | 500 | 0.30491 | -0.728686 | 0.728686 | 806.15 |
| 803 cm⁻¹ (Au) | 6×5×5 | 500 | 0.30491 | -0.728687 | 0.728687 | 806.15 |
| 803 cm⁻¹ (Au) | 4×3×3 | 650 | 0.30491 | -0.727744 | 0.727744 | 805.63 |

So the mode at 116 cm⁻¹ (Au) moves by 0.00 for the finer mesh, 0.11 for the higher cutoff, 0.15 for freezing the mode in place of single atoms and 0.13 for the noise in the force constants, which add in quadrature to ±0.3 cm⁻¹.

So the mode at 803 cm⁻¹ (Au) moves by 0.00 for the finer mesh, 0.52 for the higher cutoff, 3.21 for freezing the mode in place of single atoms and 0.05 for the noise in the force constants, which add in quadrature to ±3.3 cm⁻¹.

A frozen mode moves its atoms further than the force constants' step does, so in a stiff bond the change from freezing it is largely that longer step's anharmonicity, and overstates the error.

The error bars are numerical, and rounded up. They leave out the functional's own error, which is usually the larger, and all effects of temperature.

### Against the learned potential

The search for structures calculated the same modes in its learned interatomic potential, which is neither PET-MAD nor PET-OMat, and returned the frequencies in the last column.

| Place | DFT (cm⁻¹) | Potential (cm⁻¹) |
| --- | --- | --- |
| 1 | 36 | 35 |
| 2 | 37 | 36 |
| 3 | 42 | 39 |
| 4 | 42 | 39 |
| 5 | 46 | 45 |
| 6 | 58 | 59 |
| 7 | 58 | 60 |
| 8 | 61 | 64 |
| 9 | 63 | 66 |
| 10 | 67 | 69 |
| 11 | 68 | 69 |
| 12 | 69 | 71 |
| 13 | 70 | 72 |
| 14 | 71 | 75 |
| 15 | 71 | 77 |
| 16 | 75 | 77 |
| 17 | 79 | 79 |
| 18 | 83 | 88 |
| 19 | 85 | 88 |
| 20 | 85 | 89 |
| 21 | 86 | 89 |
| 22 | 87 | 91 |
| 23 | 89 | 92 |
| 24 | 105 | 106 |
| 25 | 106 | 107 |
| 26 | 108 | 112 |
| 27 | 109 | 114 |
| 28 | 112 | 114 |
| 29 | 116 | 117 |
| 30 | 117 | 118 |
| 31 | 121 | 121 |
| 32 | 122 | 121 |
| 33 | 123 | 124 |
| 34 | 124 | 127 |
| 35 | 125 | 127 |
| 36 | 128 | 128 |
| 37 | 128 | 129 |
| 38 | 132 | 133 |
| 39 | 135 | 136 |
| 40 | 139 | 141 |
| 41 | 139 | 141 |
| 42 | 140 | 144 |
| 43 | 145 | 144 |
| 44 | 146 | 146 |
| 45 | 147 | 147 |
| 46 | 150 | 150 |
| 47 | 151 | 152 |
| 48 | 152 | 153 |
| 49 | 156 | 160 |
| 50 | 158 | 160 |
| 51 | 161 | 165 |
| 52 | 167 | 172 |
| 53 | 170 | 180 |
| 54 | 183 | 185 |
| 55 | 186 | 187 |
| 56 | 191 | 195 |
| 57 | 196 | 198 |
| 58 | 196 | 201 |
| 59 | 198 | 207 |
| 60 | 199 | 208 |
| 61 | 202 | 209 |
| 62 | 206 | 211 |
| 63 | 207 | 212 |
| 64 | 210 | 213 |
| 65 | 213 | 216 |
| 66 | 215 | 217 |
| 67 | 215 | 220 |
| 68 | 218 | 224 |
| 69 | 221 | 228 |
| 70 | 225 | 230 |
| 71 | 226 | 234 |
| 72 | 234 | 240 |
| 73 | 237 | 241 |
| 74 | 238 | 245 |
| 75 | 243 | 247 |
| 76 | 243 | 250 |
| 77 | 248 | 257 |
| 78 | 248 | 257 |
| 79 | 256 | 264 |
| 80 | 260 | 267 |
| 81 | 261 | 268 |
| 82 | 284 | 291 |
| 83 | 285 | 293 |
| 84 | 296 | 307 |
| 85 | 297 | 308 |
| 86 | 301 | 312 |
| 87 | 302 | 312 |
| 88 | 306 | 313 |
| 89 | 306 | 315 |
| 90 | 312 | 322 |
| 91 | 314 | 324 |
| 92 | 322 | 325 |
| 93 | 323 | 330 |
| 94 | 326 | 334 |
| 95 | 329 | 337 |
| 96 | 331 | 339 |
| 97 | 331 | 340 |
| 98 | 332 | 341 |
| 99 | 333 | 342 |
| 100 | 336 | 345 |
| 101 | 339 | 347 |
| 102 | 340 | 348 |
| 103 | 340 | 349 |
| 104 | 342 | 349 |
| 105 | 343 | 353 |
| 106 | 346 | 354 |
| 107 | 348 | 356 |
| 108 | 350 | 357 |
| 109 | 351 | 358 |
| 110 | 354 | 360 |
| 111 | 357 | 361 |
| 112 | 379 | 386 |
| 113 | 384 | 393 |
| 114 | 386 | 397 |
| 115 | 395 | 404 |
| 116 | 400 | 406 |
| 117 | 422 | 431 |
| 118 | 453 | 462 |
| 119 | 455 | 469 |
| 120 | 470 | 498 |
| 121 | 498 | 499 |
| 122 | 498 | 500 |
| 123 | 505 | 507 |
| 124 | 510 | 527 |
| 125 | 516 | 528 |
| 126 | 527 | 538 |
| 127 | 528 | 542 |
| 128 | 528 | 553 |
| 129 | 535 | 553 |
| 130 | 541 | 558 |
| 131 | 547 | 567 |
| 132 | 560 | 572 |
| 133 | 563 | 573 |
| 134 | 564 | 578 |
| 135 | 568 | 578 |
| 136 | 568 | 582 |
| 137 | 574 | 583 |
| 138 | 579 | 590 |
| 139 | 584 | 592 |
| 140 | 587 | 608 |
| 141 | 596 | 610 |
| 142 | 603 | 611 |
| 143 | 605 | 611 |
| 144 | 622 | 629 |
| 145 | 622 | 637 |
| 146 | 663 | 652 |
| 147 | 665 | 658 |
| 148 | 677 | 688 |
| 149 | 678 | 690 |
| 150 | 681 | 693 |
| 151 | 688 | 694 |
| 152 | 688 | 695 |
| 153 | 692 | 698 |
| 154 | 746 | 772 |
| 155 | 768 | 789 |
| 156 | 784 | 807 |
| 157 | 785 | 809 |
| 158 | 803 | 820 |
| 159 | 803 | 821 |

Paired in order of frequency, the learned potential's 159 optical modes differ from DFT's by 9 cm⁻¹ in root mean square, and by 28 at most. Above 100 cm⁻¹ the potential is 2.2% higher at the median. Its lowest is 35 cm⁻¹ and its highest 821. Each method is on its own relaxed cell.

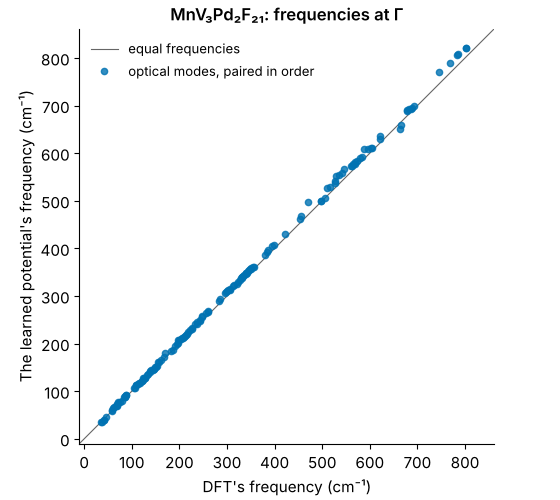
The optical frequencies at Γ of polymorph S324 of MnV3Pd2F21, in the learned potential against DFT, paired in order of frequency and not by symmetry. An imaginary frequency is drawn as negative.

```
Our DFT code, r²SCAN+rVV10+U with spin, the search for a lower electronic state: 54 atoms (P-1 at rest), 3×2×2 k-points, 500 eV, 51 s on one NVIDIA GB200 GPU
Our DFT code, r²SCAN+rVV10+U with spin, a relaxation of the cell and the atoms: 54 atoms (P-1 at rest), 4×3×3 k-points, 500 eV, 120 s on one NVIDIA GB200 GPU
Our DFT code, r²SCAN+rVV10+U with spin, the forces and stress at rest: 54 atoms (P-1 at rest), 4×3×3 k-points, 500 eV, 14 s on one NVIDIA GB200 GPU
Our DFT code, r²SCAN+rVV10+U with spin, the forces of a displaced cell: 54 atoms (P-1 at rest), 4×3×3 k-points, 500 eV, 17 s (median of 162 runs) on one NVIDIA GB200 GPU
Our DFT code, r²SCAN+rVV10+U with spin, the forces of a frozen mode: 54 atoms (P-1 at rest), 4×3×3 k-points, 500 eV, 18 s (median of 4 runs) on one NVIDIA GB200 GPU
Our DFT code, r²SCAN+rVV10+U with spin, the forces of a frozen mode: 54 atoms (P-1 at rest), 6×5×5 k-points, 500 eV, 56 s (median of 4 runs) on one NVIDIA GB200 GPU
Our DFT code, r²SCAN+rVV10+U with spin, the forces of a frozen mode: 54 atoms (P-1 at rest), 4×3×3 k-points, 650 eV, 23 s (median of 4 runs) on one NVIDIA GB200 GPU
```

### Limits

Only Γ was calculated, so these modes say nothing of distortions that enlarge the cell. They are harmonic, at 0 K.

## Permittivity and Born charges: polymorph S324 of MnV3Pd2F21

### The electrons' response

A steady field polarises the electrons while the nuclei stay where they are. Density-functional perturbation theory gives that response, local fields included, here in HSE06 in our DFT code, starting from a mesh of 3×2×3 k-points. The cell is the one that was relaxed for the vibrations, in r²SCAN+rVV10 with a Hubbard U of 5 eV on Mn, 1.88 eV on Pd and 5.54 eV on V, and the axes are its Cartesian ones. The gap in this run is 1.99 eV.

It printed the following, with the sites numbered from 0 in the order F1, F2, F3, F4, F5, F6, F7, F8, F9, F10, F11, F12, F13, F14, F15, F16, F17, F18, F19, F20, F21, F22, F23, F24, F25, F26, F27, F28, F29, F30, F31, F32, F33, F34, F35, F36, F37, F38, F39, F40, F41, F42, V1, V2, V3, V4, V5, V6, Mn1, Mn2, Pd1, Pd2, Pd3, Pd4.

```
  ε∞ (high-frequency dielectric tensor):
        2.894564    -0.022510     0.058399
       -0.022509     2.765475    -0.030404
        0.058400    -0.030405     2.475295
  Born effective charges Z* (e; rows j = field, columns β = displacement):
    site 0:
        -0.48069    0.01833   -0.10918
         0.02666   -0.49250   -0.01345
        -0.07838    0.00943   -1.68577
    site 1:
        -0.46421    0.00598   -0.00768
         0.02994   -0.47576   -0.03186
        -0.01736   -0.03304   -1.74750
    site 2:
        -0.63113    0.00741   -0.15355
        -0.00246   -0.59052    0.08518
        -0.17268    0.02382   -1.79325
    site 3:
        -0.61047   -0.00271   -0.24450
        -0.00928   -0.58925    0.04618
        -0.16832    0.01412   -1.70812
    site 4:
        -2.37525   -0.03793   -0.27418
         0.00910   -0.56545    0.03824
        -0.05498    0.02286   -0.54045
    site 5:
        -2.30352    0.01628    0.41849
         0.00718   -0.39681    0.03298
         0.14850    0.02160   -0.42905
    site 6:
        -1.28195   -0.95528    0.27912
        -0.96607   -1.67453    0.42437
         0.34537    0.57095   -0.59460
    site 7:
        -1.20304    0.94540   -0.22562
         1.04373   -1.82902    0.40658
        -0.38273    0.59342   -0.59980
    site 8:
        -0.92407   -0.72957   -0.36430
        -0.82116   -1.59126   -0.58111
        -0.47485   -0.71630   -0.78998
    site 9:
        -1.00894    0.69099    0.38607
         0.73734   -1.68453   -0.59345
         0.39657   -0.62686   -0.86810
    site 10:
        -1.29643   -0.95592    0.32811
        -0.93062   -1.70824    0.45708
         0.31215    0.51914   -0.63360
    site 11:
        -1.29666    1.12332   -0.31881
         1.05480   -1.83952    0.47801
        -0.40885    0.63301   -0.62493
    site 12:
        -1.22077   -0.80442   -0.21976
        -0.85885   -1.56208   -0.39953
        -0.35644   -0.53327   -0.78128
    site 13:
        -1.04570    0.75265    0.44738
         0.75877   -1.68756   -0.59444
         0.43144   -0.67243   -0.87531
    site 14:
        -0.48878    0.00635   -0.04510
         0.01554   -0.49385    0.07849
        -0.09664   -0.00825   -1.75674
    site 15:
        -0.48878    0.00635   -0.04510
         0.01554   -0.49385    0.07849
        -0.09664   -0.00825   -1.75674
    site 16:
        -0.61365   -0.00901    0.17625
        -0.02566   -0.60111   -0.00578
         0.11531    0.00297   -1.77961
    site 17:
        -0.61365   -0.00901    0.17625
        -0.02566   -0.60111   -0.00578
         0.11531    0.00297   -1.77961
    site 18:
        -2.35858   -0.05782   -0.32396
        -0.02973   -0.57433    0.04010
        -0.09436    0.01727   -0.55790
    site 19:
        -2.35858   -0.05782   -0.32396
        -0.02973   -0.57433    0.04010
        -0.09436    0.01727   -0.55790
    site 20:
        -1.20373   -0.90696    0.31250
        -0.86796   -1.70240    0.44894
         0.32152    0.50516   -0.64948
    site 21:
        -1.28630    0.99953   -0.25523
         1.05189   -1.75959    0.41738
        -0.35068    0.56648   -0.60528
    site 22:
        -1.21207   -0.80020   -0.27270
        -0.92994   -1.63466   -0.46967
        -0.40745   -0.57301   -0.74883
    site 23:
        -1.19859    0.81539    0.25296
         0.84236   -1.57599   -0.43952
         0.35179   -0.58190   -0.73006
    site 24:
        -1.20373   -0.90696    0.31250
        -0.86796   -1.70240    0.44894
         0.32152    0.50516   -0.64948
    site 25:
        -1.28630    0.99953   -0.25523
         1.05189   -1.75959    0.41738
        -0.35068    0.56648   -0.60528
    site 26:
        -1.21207   -0.80020   -0.27270
        -0.92994   -1.63466   -0.46967
        -0.40745   -0.57301   -0.74883
    site 27:
        -1.19859    0.81539    0.25296
         0.84236   -1.57599   -0.43952
         0.35179   -0.58190   -0.73006
    site 28:
        -0.46421    0.00598   -0.00768
         0.02994   -0.47576   -0.03186
        -0.01736   -0.03304   -1.74750
    site 29:
        -0.48069    0.01833   -0.10918
         0.02666   -0.49250   -0.01345
        -0.07838    0.00943   -1.68577
    site 30:
        -0.61047   -0.00271   -0.24450
        -0.00928   -0.58925    0.04618
        -0.16832    0.01412   -1.70812
    site 31:
        -0.63113    0.00741   -0.15355
        -0.00246   -0.59052    0.08518
        -0.17268    0.02382   -1.79325
    site 32:
        -2.30352    0.01628    0.41849
         0.00718   -0.39681    0.03298
         0.14850    0.02160   -0.42905
    site 33:
        -2.37525   -0.03793   -0.27418
         0.00910   -0.56545    0.03824
        -0.05498    0.02286   -0.54045
    site 34:
        -1.29643   -0.95592    0.32811
        -0.93062   -1.70824    0.45708
         0.31215    0.51914   -0.63360
    site 35:
        -1.29666    1.12332   -0.31881
         1.05480   -1.83952    0.47801
        -0.40885    0.63301   -0.62493
    site 36:
        -1.22077   -0.80442   -0.21976
        -0.85885   -1.56208   -0.39953
        -0.35644   -0.53327   -0.78128
    site 37:
        -1.04570    0.75265    0.44738
         0.75877   -1.68756   -0.59444
         0.43144   -0.67243   -0.87531
    site 38:
        -1.28195   -0.95528    0.27912
        -0.96607   -1.67453    0.42437
         0.34537    0.57095   -0.59460
    site 39:
        -1.20304    0.94540   -0.22562
         1.04373   -1.82902    0.40658
        -0.38273    0.59342   -0.59980
    site 40:
        -0.92407   -0.72957   -0.36430
        -0.82116   -1.59126   -0.58111
        -0.47485   -0.71630   -0.78998
    site 41:
        -1.00894    0.69099    0.38607
         0.73734   -1.68453   -0.59345
         0.39657   -0.62686   -0.86810
    site 42:
         5.06211   -0.18067   -0.06313
        -0.41970    5.69953   -0.24572
         0.11195   -1.07677    4.75769
    site 43:
         4.20839    0.15647    0.02908
         0.26241    4.56839    0.02677
         0.28159    0.93901    4.45523
    site 44:
         5.23106   -0.16036    0.02161
        -0.20322    5.89312   -0.34599
         0.26197   -1.27085    4.64435
    site 45:
         4.14389    0.03357    0.05164
         0.19034    4.67625    0.15073
         0.16908    1.05168    4.28183
    site 46:
         5.23106   -0.16036    0.02161
        -0.20322    5.89312   -0.34599
         0.26197   -1.27085    4.64435
    site 47:
         4.14389    0.03357    0.05164
         0.19034    4.67625    0.15073
         0.16908    1.05168    4.28183
    site 48:
         4.22026    0.07272   -0.15010
        -0.00501    3.67339    0.22329
        -0.33872    0.26263    2.72688
    site 49:
         4.22026    0.07272   -0.15010
        -0.00501    3.67339    0.22329
        -0.33872    0.26263    2.72688
    site 50:
         2.93282    0.01722    0.54237
        -0.01017    2.77671    0.12010
         0.39326    0.11378    2.04930
    site 51:
         2.93282    0.01722    0.54237
        -0.01017    2.77671    0.12010
         0.39326    0.11378    2.04930
    site 52:
         3.04561   -0.05432   -0.37506
        -0.03620    2.61989    0.12958
        -0.34832    0.08643    1.91880
    site 53:
         3.63692   -0.09133   -0.09453
        -0.02155    3.13118    0.14370
         0.26578    0.22648    2.46286
  Z* charge neutrality: 6.670e-4 e pre-enforcement
```

The principal values of the electronic permittivity ε∞ are 2.465, 2.763 and 2.908, with a mean of 2.712. Their square roots, 1.570, 1.662 and 1.705, are the refractive indices well below the gap and above the vibrations.

The log of the vibrations tells of the spins and the U.

With spin, this code has no perturbation theory for an electric field in r²SCAN, so that is in the hybrid HSE06, without a U, on the same structure and in the same spin order.

### Born charges

A Born charge Z*(αβ) is the dipole along α that appears for each Å that the atom moves along β, which is also the force along β in a field along α. The charges have to sum to zero over the cell. Our DFT code's raw ones missed that by 0.00067 e, which it took off itself. The printed tensors come to the following in e, for one atom of each site:

| Site | Atoms | Mean | Principal values of the symmetric part |
| --- | --- | --- | --- |
| F1 | 2 | -0.886 | -1.69 -0.51 -0.46 |
| F2 | 2 | -0.896 | -1.75 -0.49 -0.45 |
| F3 | 2 | -1.005 | -1.82 -0.61 -0.59 |
| F4 | 2 | -0.969 | -1.75 -0.59 -0.57 |
| F5 | 2 | -1.160 | -2.39 -0.58 -0.51 |
| F6 | 2 | -1.043 | -2.35 -0.42 -0.36 |
| F7 | 2 | -1.184 | -2.63 -0.54 -0.38 |
| F8 | 2 | -1.211 | -2.72 -0.51 -0.40 |
| F9 | 2 | -1.102 | -2.46 -0.43 -0.41 |
| F10 | 2 | -1.187 | -2.47 -0.56 -0.54 |
| F11 | 2 | -1.213 | -2.64 -0.57 -0.44 |
| F12 | 2 | -1.254 | -2.88 -0.49 -0.38 |
| F13 | 2 | -1.188 | -2.42 -0.65 -0.50 |
| F14 | 2 | -1.203 | -2.54 -0.55 -0.51 |
| F15 | 2 | -0.913 | -1.76 -0.50 -0.48 |
| F17 | 2 | -0.998 | -1.80 -0.62 -0.58 |
| F19 | 2 | -1.164 | -2.38 -0.59 -0.51 |
| F21 | 2 | -1.185 | -2.55 -0.55 -0.46 |
| F22 | 2 | -1.217 | -2.73 -0.53 -0.39 |
| F23 | 2 | -1.199 | -2.53 -0.58 -0.48 |
| F24 | 2 | -1.168 | -2.44 -0.61 -0.45 |
| V1 | 1 | 5.173 | 4.40 5.01 6.11 |
| V2 | 1 | 4.411 | 4.02 4.14 5.08 |
| V3 | 2 | 5.256 | 4.24 5.19 6.34 |
| V4 | 2 | 4.367 | 3.84 4.12 5.14 |
| Mn1 | 2 | 3.540 | 2.63 3.73 4.26 |
| Pd1 | 2 | 2.586 | 1.84 2.78 3.14 |
| Pd3 | 1 | 2.528 | 1.80 2.62 3.16 |
| Pd4 | 1 | 3.077 | 2.41 3.18 3.65 |

The mean Born charges are -1.11 on F (nominally -1), +4.81 on V (nominally +5), +3.54 on Mn (nominally +2) and +2.69 on Pd (nominally +2). A Born charge differs from the ion's own charge because electrons shift along the bonds as their lengths change. The nominal charges are only those assumed for the formula, and needn't be the ions' own.

### The lattice's part

In a slow field the ions move too, along the modes that were calculated for the vibrations at Γ. A mode with the mass-weighted eigenvector e has the dipole p(α) = Σ Z*(αβ) e(β)/√m, summed over the atoms, and adds 4π(e²/4πε₀) p(α) p(β)/(V ω²) to the permittivity, where e²/4πε₀ = 14.400 eV Å.

For the mode that adds most, at 116 cm⁻¹ (Au), |p|² is 0.21817 e²/amu, ω² is 0.04960 eV/Å²/amu and V is 759.53 Å³. So it adds 4π × 14.400 × 0.21817/(759.53 × 0.04960) = 1.048 to the trace, or 0.349 to the mean. All the real modes that carry a dipole follow.

| cm⁻¹ | Symmetry | Dipole p (e/√amu) | Δε xx | yy | zz | yz | xz | xy | Mean |
| --- | --- | --- | --- | --- | --- | --- | --- | --- | --- |
| 37.2 | Au | -0.0032 0.0036 0.0082 | 0.000 | 0.001 | 0.003 | 0.001 | -0.001 | -0.001 | 0.001 |
| 42.2 | Au | -0.0010 -0.0082 0.0014 | 0.000 | 0.002 | 0.000 | 0.000 | 0.000 | 0.000 | 0.001 |
| 57.9 | Au | 0.0086 0.0618 -0.0064 | 0.001 | 0.074 | 0.001 | -0.008 | -0.001 | 0.010 | 0.025 |
| 61.2 | Au | 0.0215 -0.0285 -0.0245 | 0.008 | 0.014 | 0.010 | 0.012 | -0.009 | -0.011 | 0.011 |
| 67.3 | Au | 0.0008 0.0857 -0.0271 | 0.000 | 0.105 | 0.011 | -0.033 | 0.000 | 0.001 | 0.039 |
| 69.0 | Au | 0.0100 -0.1049 -0.0032 | 0.001 | 0.150 | 0.000 | 0.005 | 0.000 | -0.014 | 0.050 |
| 71.4 | Au | 0.0046 -0.0283 0.0183 | 0.000 | 0.010 | 0.004 | -0.007 | 0.001 | -0.002 | 0.005 |
| 74.7 | Au | -0.0380 -0.0531 -0.0037 | 0.017 | 0.033 | 0.000 | 0.002 | 0.002 | 0.023 | 0.017 |
| 79.2 | Au | -0.0173 0.0186 0.0218 | 0.003 | 0.004 | 0.005 | 0.004 | -0.004 | -0.003 | 0.004 |
| 85.1 | Au | 0.0057 0.0489 -0.0182 | 0.000 | 0.021 | 0.003 | -0.008 | -0.001 | 0.002 | 0.008 |
| 86.0 | Au | -0.0563 -0.0675 0.0090 | 0.028 | 0.040 | 0.001 | -0.005 | -0.004 | 0.033 | 0.023 |
| 87.5 | Au | 0.0455 0.1291 -0.0076 | 0.018 | 0.141 | 0.000 | -0.008 | -0.003 | 0.050 | 0.053 |
| 105.2 | Au | 0.1578 -0.1287 0.0021 | 0.146 | 0.097 | 0.000 | -0.002 | 0.002 | -0.119 | 0.081 |
| 108.3 | Au | -0.0743 0.0778 -0.0044 | 0.030 | 0.033 | 0.000 | -0.002 | 0.002 | -0.032 | 0.021 |
| 112.3 | Au | -0.1625 0.0857 0.0179 | 0.136 | 0.038 | 0.002 | 0.008 | -0.015 | -0.072 | 0.058 |
| 116.1 | Au | -0.4649 -0.0213 -0.0404 | 1.038 | 0.002 | 0.008 | 0.004 | 0.090 | 0.048 | 0.349 |
| 122.3 | Au | 0.1422 -0.0424 -0.0204 | 0.088 | 0.008 | 0.002 | 0.004 | -0.013 | -0.026 | 0.032 |
| 123.2 | Au | -0.0935 -0.1198 -0.0369 | 0.037 | 0.061 | 0.006 | 0.019 | 0.015 | 0.048 | 0.035 |
| 125.2 | Au | -0.0265 0.2780 -0.0323 | 0.003 | 0.319 | 0.004 | -0.037 | 0.004 | -0.030 | 0.109 |
| 128.4 | Au | 0.0086 0.1259 -0.2039 | 0.000 | 0.062 | 0.163 | -0.101 | -0.007 | 0.004 | 0.075 |
| 135.0 | Au | -0.0354 -0.2842 -0.0627 | 0.004 | 0.287 | 0.014 | 0.063 | 0.008 | 0.036 | 0.102 |
| 139.0 | Au | -0.1015 -0.0914 -0.0068 | 0.035 | 0.028 | 0.000 | 0.002 | 0.002 | 0.031 | 0.021 |
| 140.3 | Au | 0.0858 0.1962 0.0070 | 0.024 | 0.127 | 0.000 | 0.005 | 0.002 | 0.055 | 0.050 |
| 147.3 | Au | 0.0912 0.3703 -0.0446 | 0.025 | 0.409 | 0.006 | -0.049 | -0.012 | 0.101 | 0.147 |
| 149.6 | Au | 0.0142 -0.3557 0.0557 | 0.001 | 0.366 | 0.009 | -0.057 | 0.002 | -0.015 | 0.125 |
| 152.0 | Au | 0.0109 0.0664 -0.0421 | 0.000 | 0.012 | 0.005 | -0.008 | -0.001 | 0.002 | 0.006 |
| 156.0 | Au | 0.0167 0.2026 -0.1125 | 0.001 | 0.109 | 0.034 | -0.061 | -0.005 | 0.009 | 0.048 |
| 167.2 | Au | -0.0644 0.0287 0.1120 | 0.010 | 0.002 | 0.029 | 0.007 | -0.017 | -0.004 | 0.014 |
| 182.6 | Au | 0.0559 -0.1420 -0.0509 | 0.006 | 0.039 | 0.005 | 0.014 | -0.006 | -0.015 | 0.017 |
| 191.0 | Au | 0.0485 0.1342 -0.0554 | 0.004 | 0.032 | 0.005 | -0.013 | -0.005 | 0.012 | 0.014 |
| 196.0 | Au | -0.2665 -0.0112 0.2772 | 0.120 | 0.000 | 0.130 | -0.005 | -0.125 | 0.005 | 0.083 |
| 197.9 | Au | 0.0095 -0.0807 -0.0797 | 0.000 | 0.011 | 0.011 | 0.011 | -0.001 | -0.001 | 0.007 |
| 202.5 | Au | 0.0842 -0.0082 -0.0417 | 0.011 | 0.000 | 0.003 | 0.001 | -0.006 | -0.001 | 0.005 |
| 205.8 | Au | 0.0347 0.2211 0.0705 | 0.002 | 0.075 | 0.008 | 0.024 | 0.004 | 0.012 | 0.028 |
| 210.1 | Au | 0.2048 0.5329 -0.1694 | 0.062 | 0.417 | 0.042 | -0.132 | -0.051 | 0.160 | 0.173 |
| 214.7 | Au | -0.1814 0.4688 -0.0668 | 0.046 | 0.309 | 0.006 | -0.044 | 0.017 | -0.120 | 0.121 |
| 215.4 | Au | -0.3108 -0.3792 0.1512 | 0.135 | 0.201 | 0.032 | -0.080 | -0.066 | 0.165 | 0.123 |
| 225.4 | Au | 0.2988 0.1792 -0.0678 | 0.114 | 0.041 | 0.006 | -0.015 | -0.026 | 0.068 | 0.054 |
| 225.9 | Au | -0.5442 0.2460 -0.1894 | 0.376 | 0.077 | 0.046 | -0.059 | 0.131 | -0.170 | 0.166 |
| 233.5 | Au | 0.0236 0.1040 -0.0056 | 0.001 | 0.013 | 0.000 | -0.001 | 0.000 | 0.003 | 0.005 |
| 242.8 | Au | 0.0081 0.4944 -0.0590 | 0.000 | 0.269 | 0.004 | -0.032 | -0.001 | 0.004 | 0.091 |
| 243.5 | Au | 0.0181 -0.4036 -0.0197 | 0.000 | 0.178 | 0.000 | 0.009 | 0.000 | -0.008 | 0.060 |
| 248.1 | Au | -0.0155 0.1793 -0.0924 | 0.000 | 0.034 | 0.009 | -0.017 | 0.002 | -0.003 | 0.014 |
| 260.5 | Au | -0.1393 -0.0878 0.0346 | 0.019 | 0.007 | 0.001 | -0.003 | -0.005 | 0.012 | 0.009 |
| 284.2 | Au | 0.1105 0.2000 0.1404 | 0.010 | 0.032 | 0.016 | 0.023 | 0.012 | 0.018 | 0.019 |
| 296.9 | Au | -0.0006 -0.0562 -0.1034 | 0.000 | 0.002 | 0.008 | 0.004 | 0.000 | 0.000 | 0.003 |
| 302.2 | Au | 0.0479 -0.0389 -0.1291 | 0.002 | 0.001 | 0.012 | 0.004 | -0.004 | -0.001 | 0.005 |
| 306.3 | Au | 0.0270 -0.0927 -0.0007 | 0.001 | 0.006 | 0.000 | 0.000 | 0.000 | -0.002 | 0.002 |
| 312.4 | Au | -0.1901 0.1250 -0.0222 | 0.024 | 0.010 | 0.000 | -0.002 | 0.003 | -0.016 | 0.012 |
| 323.0 | Au | -0.0791 0.0103 0.0470 | 0.004 | 0.000 | 0.001 | 0.000 | -0.002 | -0.001 | 0.002 |
| 328.9 | Au | 0.2665 -0.1604 -0.0715 | 0.043 | 0.015 | 0.003 | 0.007 | -0.011 | -0.026 | 0.020 |
| 331.1 | Au | 0.1476 0.1974 -0.4496 | 0.013 | 0.023 | 0.119 | -0.052 | -0.039 | 0.017 | 0.052 |
| 332.2 | Au | 0.1184 -0.1577 0.1416 | 0.008 | 0.015 | 0.012 | -0.013 | 0.010 | -0.011 | 0.012 |
| 340.1 | Au | -0.1492 0.1303 -0.1881 | 0.012 | 0.010 | 0.020 | -0.014 | 0.016 | -0.011 | 0.014 |
| 342.2 | Au | 0.1571 0.0144 -0.1214 | 0.014 | 0.000 | 0.008 | -0.001 | -0.011 | 0.001 | 0.007 |
| 343.4 | Au | 0.1010 0.1835 -0.2899 | 0.006 | 0.018 | 0.046 | -0.029 | -0.016 | 0.010 | 0.023 |
| 350.7 | Au | 0.2670 -0.0584 -0.0463 | 0.038 | 0.002 | 0.001 | 0.001 | -0.007 | -0.008 | 0.013 |
| 354.0 | Au | -0.0013 0.0884 -0.0324 | 0.000 | 0.004 | 0.001 | -0.001 | 0.000 | 0.000 | 0.002 |
| 356.9 | Au | -0.1905 -0.0167 -0.1957 | 0.018 | 0.000 | 0.019 | 0.002 | 0.019 | 0.002 | 0.013 |
| 384.1 | Au | 0.0083 -0.1651 -0.3961 | 0.000 | 0.012 | 0.069 | 0.029 | -0.001 | -0.001 | 0.027 |
| 385.5 | Au | 0.2139 -0.1140 -0.0531 | 0.020 | 0.006 | 0.001 | 0.003 | -0.005 | -0.011 | 0.009 |
| 399.6 | Au | -0.0149 -0.2961 0.1961 | 0.000 | 0.036 | 0.016 | -0.024 | -0.001 | 0.002 | 0.017 |
| 421.8 | Au | 0.3690 -0.3205 0.0080 | 0.050 | 0.037 | 0.000 | -0.001 | 0.001 | -0.043 | 0.029 |
| 455.2 | Au | -0.2047 0.2087 0.0664 | 0.013 | 0.014 | 0.001 | 0.004 | -0.004 | -0.013 | 0.009 |
| 498.4 | Au | 0.1932 0.0897 0.0021 | 0.010 | 0.002 | 0.000 | 0.000 | 0.000 | 0.005 | 0.004 |
| 515.6 | Au | 0.8690 1.3044 0.6193 | 0.184 | 0.415 | 0.093 | 0.197 | 0.131 | 0.276 | 0.231 |
| 526.7 | Au | 0.1577 -0.7730 -0.2729 | 0.006 | 0.140 | 0.017 | 0.049 | -0.010 | -0.028 | 0.054 |
| 527.9 | Au | -0.8809 0.9692 0.5975 | 0.180 | 0.218 | 0.083 | 0.135 | -0.122 | -0.198 | 0.161 |
| 534.5 | Au | -0.2783 -0.0093 0.0962 | 0.018 | 0.000 | 0.002 | 0.000 | -0.006 | 0.001 | 0.007 |
| 546.8 | Au | -0.0288 -0.2359 0.1355 | 0.000 | 0.012 | 0.004 | -0.007 | -0.001 | 0.001 | 0.005 |
| 563.7 | Au | -0.7225 -0.3120 0.1568 | 0.106 | 0.020 | 0.005 | -0.010 | -0.023 | 0.046 | 0.044 |
| 568.1 | Au | -1.0411 0.5283 -0.1461 | 0.218 | 0.056 | 0.004 | -0.015 | 0.031 | -0.110 | 0.093 |
| 574.1 | Au | -1.2979 0.8089 -0.2941 | 0.331 | 0.129 | 0.017 | -0.047 | 0.075 | -0.206 | 0.159 |
| 584.2 | Au | -0.2501 -0.9541 0.1760 | 0.012 | 0.173 | 0.006 | -0.032 | -0.008 | 0.045 | 0.064 |
| 596.1 | Au | 1.0180 1.2212 -0.3442 | 0.189 | 0.272 | 0.022 | -0.077 | -0.064 | 0.227 | 0.161 |
| 604.5 | Au | -0.9256 0.3674 -0.2379 | 0.152 | 0.024 | 0.010 | -0.015 | 0.039 | -0.060 | 0.062 |
| 621.9 | Au | -0.0017 0.0578 -0.0919 | 0.000 | 0.001 | 0.001 | -0.001 | 0.000 | 0.000 | 0.001 |
| 662.9 | Au | -0.0137 -0.0395 -0.0228 | 0.000 | 0.000 | 0.000 | 0.000 | 0.000 | 0.000 | 0.000 |
| 677.3 | Au | -0.0920 0.0218 0.0427 | 0.001 | 0.000 | 0.000 | 0.000 | -0.001 | 0.000 | 0.001 |
| 687.6 | Au | 0.0020 0.0255 -0.0166 | 0.000 | 0.000 | 0.000 | 0.000 | 0.000 | 0.000 | 0.000 |
| 745.8 | Au | -0.1022 0.0948 -1.7891 | 0.001 | 0.001 | 0.373 | -0.020 | 0.021 | -0.001 | 0.125 |
| 767.8 | Au | 0.0378 0.0229 0.9789 | 0.000 | 0.000 | 0.105 | 0.002 | 0.004 | 0.000 | 0.035 |
| 783.7 | Au | 0.0640 -0.0022 -0.0266 | 0.000 | 0.000 | 0.000 | 0.000 | 0.000 | 0.000 | 0.000 |
| 802.9 | Au | -0.0060 0.0316 0.0674 | 0.000 | 0.000 | 0.000 | 0.000 | 0.000 | 0.000 | 0.000 |

With ε∞, the static permittivity is:

```
 7.127   0.128  -0.018
 0.128   8.729  -0.526
-0.018  -0.526   4.201
```

Its principal values are 4.14, 7.12 and 8.80, with a mean of 6.69, of which the lattice gives 59%. It is the value at fixed cell shape, harmonic and at 0 K.

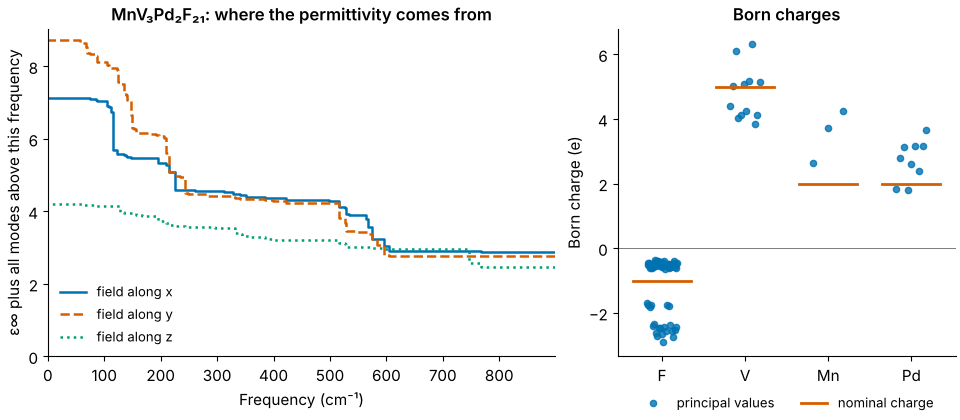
Left: the diagonal entries of the permittivity of polymorph S324 of MnV3Pd2F21, as ε∞ plus what each real polar mode adds, summed from the highest mode down, so that they reach the static values at zero frequency. Right: the three principal values of the Born charge of each site, by element.

### Longitudinal modes

A long longitudinal wave of polarisation carries its own field, which stiffens it. For a wave along the unit vector q, the dynamical matrix gains 4π(e²/4πε₀) (q·p)(q·p)′/(V q·ε∞·q) between any two polar modes. The table has the polar modes' frequencies in cm⁻¹, in order, without that field and for waves along each axis. A row needn't be one mode throughout, since the field mixes them.

| No field | q along x | q along y | q along z |
| --- | --- | --- | --- |
| 37.2 | 37.2 | 37.2 | 37.2 |
| 42.2 | 42.2 | 42.2 | 42.2 |
| 57.9 | 57.9 | 58.1 | 57.9 |
| 61.2 | 61.3 | 61.3 | 61.3 |
| 67.3 | 67.3 | 67.6 | 67.4 |
| 69.0 | 69.0 | 69.6 | 69.0 |
| 71.4 | 71.4 | 71.5 | 71.5 |
| 74.7 | 74.8 | 74.8 | 74.7 |
| 79.2 | 79.2 | 79.2 | 79.3 |
| 85.1 | 85.1 | 85.1 | 85.1 |
| 86.0 | 86.1 | 86.1 | 86.0 |
| 87.5 | 87.5 | 88.2 | 87.5 |
| 105.2 | 105.7 | 105.6 | 105.2 |
| 108.3 | 108.4 | 108.5 | 108.3 |
| 112.3 | 112.7 | 112.5 | 112.4 |
| 116.1 | 121.3 | 116.1 | 116.2 |
| 122.3 | 123.0 | 122.3 | 122.3 |
| 123.2 | 125.2 | 123.4 | 123.3 |
| 125.2 | 128.3 | 126.7 | 125.3 |
| 128.4 | 128.8 | 128.9 | 130.7 |
| 135.0 | 135.1 | 136.5 | 135.3 |
| 139.0 | 139.5 | 139.2 | 139.0 |
| 140.3 | 141.1 | 141.2 | 140.3 |
| 147.3 | 147.8 | 148.4 | 147.4 |
| 149.6 | 149.6 | 151.9 | 149.8 |
| 152.0 | 152.0 | 154.3 | 152.1 |
| 156.0 | 156.0 | 160.8 | 156.6 |
| 167.2 | 167.4 | 167.2 | 167.8 |
| 182.6 | 182.7 | 183.1 | 182.7 |
| 191.0 | 191.1 | 191.3 | 191.1 |
| 196.0 | 197.5 | 196.0 | 197.6 |
| 197.9 | 197.9 | 198.0 | 199.3 |
| 202.5 | 202.6 | 202.5 | 202.6 |
| 205.8 | 205.9 | 206.2 | 206.0 |
| 210.1 | 210.7 | 212.0 | 211.2 |
| 214.7 | 214.8 | 215.1 | 214.7 |
| 215.4 | 217.3 | 222.6 | 216.7 |
| 225.4 | 225.5 | 225.6 | 225.5 |
| 225.9 | 233.5 | 230.3 | 227.9 |
| 233.5 | 240.7 | 233.9 | 233.5 |
| 242.8 | 242.8 | 243.2 | 242.9 |
| 243.5 | 243.5 | 247.7 | 243.5 |
| 248.1 | 248.1 | 259.9 | 248.4 |
| 260.5 | 261.4 | 266.9 | 260.5 |
| 284.2 | 284.5 | 286.4 | 284.7 |
| 296.9 | 296.9 | 297.1 | 297.2 |
| 302.2 | 302.2 | 302.2 | 302.6 |
| 306.3 | 306.3 | 306.6 | 306.3 |
| 312.4 | 313.2 | 312.9 | 312.5 |
| 323.0 | 323.1 | 323.0 | 323.1 |
| 328.9 | 329.9 | 329.3 | 328.9 |
| 331.1 | 331.6 | 331.6 | 332.1 |
| 332.2 | 332.8 | 333.5 | 335.2 |
| 340.1 | 340.5 | 340.5 | 340.7 |
| 342.2 | 342.6 | 342.2 | 342.4 |
| 343.4 | 343.8 | 344.5 | 347.3 |
| 350.7 | 352.2 | 350.8 | 350.8 |
| 354.0 | 354.0 | 354.2 | 354.0 |
| 356.9 | 358.0 | 357.0 | 358.5 |
| 384.1 | 384.1 | 384.5 | 385.5 |
| 385.5 | 386.4 | 385.8 | 388.5 |
| 399.6 | 399.6 | 401.1 | 401.0 |
| 421.8 | 423.7 | 423.3 | 421.8 |
| 455.2 | 455.6 | 455.6 | 455.3 |
| 498.4 | 498.6 | 498.4 | 498.4 |
| 515.6 | 519.1 | 520.9 | 519.2 |
| 526.7 | 526.8 | 527.2 | 526.9 |
| 527.9 | 533.0 | 534.5 | 534.2 |
| 534.5 | 536.7 | 544.6 | 538.2 |
| 546.8 | 546.8 | 549.6 | 547.4 |
| 563.7 | 564.6 | 564.2 | 564.1 |
| 568.1 | 570.5 | 569.4 | 568.4 |
| 574.1 | 583.7 | 578.0 | 575.9 |
| 584.2 | 588.6 | 589.7 | 584.8 |
| 596.1 | 601.5 | 604.0 | 598.3 |
| 604.5 | 621.9 | 621.9 | 606.0 |
| 621.9 | 662.8 | 662.8 | 622.0 |
| 662.9 | 676.9 | 677.3 | 662.9 |
| 677.3 | 687.6 | 687.5 | 677.3 |
| 687.6 | 704.8 | 708.1 | 687.6 |
| 745.8 | 746.4 | 746.4 | 761.6 |
| 767.8 | 767.9 | 767.8 | 783.7 |
| 783.7 | 783.9 | 783.7 | 802.8 |
| 802.9 | 802.9 | 803.0 | 830.7 |

The Lyddane–Sachs–Teller relation checks the bookkeeping: the product of the squared frequencies with the field, over that without it, has to equal ε(0)/ε∞ along q. Along x the product is 2.462, and 7.127/2.895 = 2.462. Along y the product is 3.156, and 8.729/2.765 = 3.156. Along z the product is 1.697, and 4.201/2.475 = 1.697.

Over all directions the highest polar vibration reaches 831 cm⁻¹, against 803 without the field.

### Error bars

The response was calculated again on the same structure on a mesh of 2×2×2, to see how much rests on the k-points. That run printed:

```
  ε∞ (high-frequency dielectric tensor):
        2.871369    -0.022290     0.057973
       -0.022289     2.764937    -0.030122
        0.057973    -0.030123     2.474106
  Born effective charges Z* (e; rows j = field, columns β = displacement):
    site 0:
        -0.48072    0.01836   -0.10925
         0.02676   -0.49258   -0.01349
        -0.07851    0.00942   -1.68577
    site 1:
        -0.46415    0.00588   -0.00786
         0.02997   -0.47577   -0.03195
        -0.01722   -0.03314   -1.74754
    site 2:
        -0.63100    0.00753   -0.15358
        -0.00238   -0.59053    0.08516
        -0.17256    0.02390   -1.79322
    site 3:
        -0.61044   -0.00268   -0.24456
        -0.00935   -0.58925    0.04622
        -0.16842    0.01410   -1.70803
    site 4:
        -2.37484   -0.03776   -0.27193
         0.00943   -0.56575    0.03797
        -0.05492    0.02267   -0.54100
    site 5:
        -2.30618    0.01673    0.41085
         0.00716   -0.39711    0.03252
         0.14966    0.02142   -0.42984
    site 6:
        -1.28171   -0.95429    0.27859
        -0.96561   -1.67407    0.42389
         0.34499    0.57056   -0.59434
    site 7:
        -1.20306    0.94502   -0.22552
         1.04370   -1.82907    0.40647
        -0.38280    0.59352   -0.59987
    site 8:
        -0.92394   -0.73003   -0.36477
        -0.82175   -1.59101   -0.58129
        -0.47549   -0.71659   -0.78983
    site 9:
        -1.00880    0.69124    0.38641
         0.73759   -1.68469   -0.59370
         0.39677   -0.62708   -0.86819
    site 10:
        -1.29688   -0.95613    0.32815
        -0.93075   -1.70887    0.45734
         0.31219    0.51942   -0.63376
    site 11:
        -1.29733    1.12397   -0.31888
         1.05503   -1.84007    0.47830
        -0.40918    0.63347   -0.62506
    site 12:
        -1.22061   -0.80383   -0.21945
        -0.85887   -1.56204   -0.39954
        -0.35605   -0.53282   -0.78119
    site 13:
        -1.04543    0.75253    0.44736
         0.75908   -1.68802   -0.59489
         0.43170   -0.67272   -0.87545
    site 14:
        -0.48880    0.00641   -0.04491
         0.01552   -0.49385    0.07860
        -0.09671   -0.00830   -1.75682
    site 15:
        -0.48880    0.00641   -0.04491
         0.01552   -0.49385    0.07860
        -0.09671   -0.00830   -1.75682
    site 16:
        -0.61367   -0.00920    0.17629
        -0.02571   -0.60119   -0.00602
         0.11524    0.00293   -1.77966
    site 17:
        -0.61367   -0.00920    0.17629
        -0.02571   -0.60119   -0.00602
         0.11524    0.00293   -1.77966
    site 18:
        -2.35974   -0.05780   -0.32180
        -0.03014   -0.57471    0.03993
        -0.09531    0.01711   -0.55841
    site 19:
        -2.35974   -0.05780   -0.32180
        -0.03014   -0.57471    0.03993
        -0.09531    0.01711   -0.55841
    site 20:
        -1.20369   -0.90687    0.31235
        -0.86791   -1.70252    0.44898
         0.32155    0.50525   -0.64952
    site 21:
        -1.28601    0.99873   -0.25488
         1.05174   -1.75952    0.41730
        -0.35033    0.56606   -0.60517
    site 22:
        -1.21225   -0.80022   -0.27286
        -0.93006   -1.63443   -0.46971
        -0.40759   -0.57313   -0.74906
    site 23:
        -1.19835    0.81509    0.25267
         0.84207   -1.57512   -0.43930
         0.35138   -0.58128   -0.72998
    site 24:
        -1.20369   -0.90687    0.31235
        -0.86791   -1.70252    0.44898
         0.32155    0.50525   -0.64952
    site 25:
        -1.28601    0.99873   -0.25488
         1.05174   -1.75952    0.41730
        -0.35033    0.56606   -0.60517
    site 26:
        -1.21225   -0.80022   -0.27286
        -0.93006   -1.63443   -0.46971
        -0.40759   -0.57313   -0.74906
    site 27:
        -1.19835    0.81509    0.25267
         0.84207   -1.57512   -0.43930
         0.35138   -0.58128   -0.72998
    site 28:
        -0.46415    0.00588   -0.00786
         0.02997   -0.47577   -0.03195
        -0.01722   -0.03314   -1.74754
    site 29:
        -0.48072    0.01836   -0.10925
         0.02676   -0.49258   -0.01349
        -0.07851    0.00942   -1.68577
    site 30:
        -0.61044   -0.00268   -0.24456
        -0.00935   -0.58925    0.04622
        -0.16842    0.01410   -1.70803
    site 31:
        -0.63100    0.00753   -0.15358
        -0.00238   -0.59053    0.08516
        -0.17256    0.02390   -1.79322
    site 32:
        -2.30618    0.01673    0.41085
         0.00716   -0.39711    0.03252
         0.14966    0.02142   -0.42984
    site 33:
        -2.37484   -0.03776   -0.27193
         0.00943   -0.56575    0.03797
        -0.05492    0.02267   -0.54100
    site 34:
        -1.29688   -0.95613    0.32815
        -0.93075   -1.70887    0.45734
         0.31219    0.51942   -0.63376
    site 35:
        -1.29733    1.12397   -0.31888
         1.05503   -1.84007    0.47830
        -0.40918    0.63347   -0.62506
    site 36:
        -1.22061   -0.80383   -0.21945
        -0.85887   -1.56204   -0.39954
        -0.35605   -0.53282   -0.78119
    site 37:
        -1.04543    0.75253    0.44736
         0.75908   -1.68802   -0.59489
         0.43170   -0.67272   -0.87545
    site 38:
        -1.28171   -0.95429    0.27859
        -0.96561   -1.67407    0.42389
         0.34499    0.57056   -0.59434
    site 39:
        -1.20306    0.94502   -0.22552
         1.04370   -1.82907    0.40647
        -0.38280    0.59352   -0.59987
    site 40:
        -0.92394   -0.73003   -0.36477
        -0.82175   -1.59101   -0.58129
        -0.47549   -0.71659   -0.78983
    site 41:
        -1.00880    0.69124    0.38641
         0.73759   -1.68469   -0.59370
         0.39677   -0.62708   -0.86819
    site 42:
         5.06137   -0.17989   -0.06255
        -0.41980    5.69972   -0.24561
         0.11139   -1.07619    4.75781
    site 43:
         4.20767    0.15617    0.02931
         0.26199    4.56854    0.02687
         0.28060    0.93848    4.45543
    site 44:
         5.23167   -0.16074    0.02131
        -0.20356    5.89392   -0.34612
         0.26257   -1.27104    4.64440
    site 45:
         4.14367    0.03345    0.05165
         0.19078    4.67540    0.15094
         0.16979    1.05137    4.28188
    site 46:
         5.23167   -0.16074    0.02131
        -0.20356    5.89392   -0.34612
         0.26257   -1.27104    4.64440
    site 47:
         4.14367    0.03345    0.05165
         0.19078    4.67540    0.15094
         0.16979    1.05137    4.28188
    site 48:
         4.22063    0.07251   -0.15294
        -0.00528    3.67511    0.22381
        -0.33858    0.26291    2.72835
    site 49:
         4.22063    0.07251   -0.15294
        -0.00528    3.67511    0.22381
        -0.33858    0.26291    2.72835
    site 50:
         2.93313    0.01713    0.53976
        -0.00980    2.77627    0.12061
         0.39346    0.11407    2.04910
    site 51:
         2.93313    0.01713    0.53976
        -0.00980    2.77627    0.12061
         0.39346    0.11407    2.04910
    site 52:
         3.04499   -0.05489   -0.36773
        -0.03674    2.61739    0.13069
        -0.34895    0.08691    1.91731
    site 53:
         3.64297   -0.09148   -0.08345
        -0.02081    3.13332    0.14397
         0.26573    0.22658    2.46539
  Z* charge neutrality: 6.901e-4 e pre-enforcement
```

Its mean ε∞ is 2.7035, and its Born charges differ from the first run's by at most 0.012 e. Our DFT code warns that this run's mesh is coarse for a field.

The mean of ε∞ is 2.71 ± 0.01. Worked out again, it changes by 0.008 with the field's response from the other k-mesh.

The mean static permittivity is 6.69 ± 0.02. Worked out again, it changes by 0.018 with every frequency raised by 0.16%, as the tests moved the first frozen mode, with its noise added in quadrature; by 0.008 with the field's response from the other k-mesh. In quadrature those give 0.020.

The error bars are numerical, and rounded up. They leave out the functional's own error, which is usually the larger, and all effects of temperature.

```
Our DFT code, HSE06 with spin, ε∞ and the Born charges: 54 atoms (P-1 at rest), 2×2×2 k-points, 500 eV, 3.4 min on one NVIDIA GB200 GPU
Our DFT code, HSE06 with spin, ε∞ and the Born charges on the finer mesh: 54 atoms (P-1 at rest), 3×2×3 k-points, 500 eV, 10.4 min on one NVIDIA GB200 GPU
```

### Limits

The static value is harmonic, at 0 K and fixed cell shape, and leaves out any conduction by ions or electrons.

## Infrared spectrum and reflectivity: polymorph S324 of MnV3Pd2F21

### The lines

A vibration absorbs infrared light if it moves charge. Its dipole p is the sum over the atoms of the Born charge times the mass-weighted eigenvector over the root of the mass. The modes are from r²SCAN+rVV10 with a Hubbard U of 5 eV on Mn, 1.88 eV on Pd and 5.54 eV on V and the Born charges from HSE06, both in our DFT code. A line's strength, averaged over directions, is 974.88 |p|² in km/mol of cells, with p in e/√amu. For the strongest, at 746 cm⁻¹ (Au), that is 974.88 × 3.22039 = 3139.5 km/mol, or 1569.7 for each of the cell's 2 formula units.

The log of the vibrations tells of the spins and the U.

| cm⁻¹ | µm | Symmetry | Strength (km/mol per formula unit) | Share of all (%) | Share along x, y, z (%) | Kinetic energy and motion |
| --- | --- | --- | --- | --- | --- | --- |
| 37.2 | 269.1 | Au | 0.0437 | 0.0 | 11 15 74 | F 62%, Pd 28% |
| 42.2 | 236.9 | Au | 0.0340 | 0.0 | 2 96 3 | F 67%, V 23% |
| 57.9 | 172.8 | Au | 1.92 | 0.0 | 2 97 1 | F 64%, Pd 18%, V 16% |
| 61.2 | 163.3 | Au | 0.914 | 0.0 | 25 43 32 | F 73% |
| 67.3 | 148.5 | Au | 3.94 | 0.0 | 0 91 9 | F 52%, Pd 35% |
| 69.0 | 144.9 | Au | 5.42 | 0.0 | 1 99 0 | F 62%, V 26% |
| 71.4 | 140.0 | Au | 0.564 | 0.0 | 2 69 29 | F 80% |
| 74.7 | 133.9 | Au | 2.08 | 0.0 | 34 66 0 | F 63%, V 24% |
| 79.2 | 126.2 | Au | 0.545 | 0.0 | 27 31 42 | F 56%, V 25%, Pd 16% |
| 85.1 | 117.6 | Au | 1.34 | 0.0 | 1 87 12 | F 68%, V 15% |
| 86.0 | 116.3 | Au | 3.80 | 0.0 | 41 58 1 | F 65%, Pd 25% |
| 87.5 | 114.4 | Au | 9.16 | 0.1 | 11 89 0 | F 65%, Pd 20% |
| 105.2 | 95.1 | Au | 20.2 | 0.2 | 60 40 0 | F 69%, Pd 16% |
| 108.3 | 92.3 | Au | 5.65 | 0.0 | 48 52 0 | F 61%, Pd 27% |
| 112.3 | 89.0 | Au | 16.6 | 0.1 | 77 22 1 | F 64%, Pd 16% |
| 116.1 | 86.1 | Au | 106 | 0.9 | 99 0 1 | F 56%, Pd 36% |
| 122.3 | 81.8 | Au | 10.9 | 0.1 | 90 8 2 | F 83% |
| 123.2 | 81.2 | Au | 11.9 | 0.1 | 36 59 6 | F 76%, Pd 15% |
| 125.2 | 79.9 | Au | 38.5 | 0.3 | 1 98 1 | F 88% |
| 128.4 | 77.9 | Au | 28.0 | 0.2 | 0 28 72 | F 76%, Pd 15% |
| 135.0 | 74.1 | Au | 41.9 | 0.4 | 1 94 5 | F 79%, Pd 17% |
| 139.0 | 71.9 | Au | 9.11 | 0.1 | 55 45 0 | F 62%, Pd 30% |
| 140.3 | 71.3 | Au | 22.4 | 0.2 | 16 84 0 | F 83% |
| 147.3 | 67.9 | Au | 71.9 | 0.6 | 6 93 1 | F 76%, Pd 18% |
| 149.6 | 66.8 | Au | 63.3 | 0.5 | 0 97 2 | F 77% |
| 152.0 | 65.8 | Au | 3.08 | 0.0 | 2 70 28 | F 84% |
| 156.0 | 64.1 | Au | 26.3 | 0.2 | 1 76 23 | F 76%, Pd 18% |
| 167.2 | 59.8 | Au | 8.53 | 0.1 | 24 5 72 | F 74%, Pd 18% |
| 182.6 | 54.8 | Au | 12.6 | 0.1 | 12 78 10 | F 73%, Pd 16% |
| 191.0 | 52.4 | Au | 11.4 | 0.1 | 10 77 13 | F 78% |
| 196.0 | 51.0 | Au | 72.2 | 0.6 | 48 0 52 | F 46%, Pd 33% |
| 197.9 | 50.5 | Au | 6.31 | 0.1 | 1 50 49 | F 77% |
| 202.5 | 49.4 | Au | 4.34 | 0.0 | 80 1 20 | F 87% |
| 205.8 | 48.6 | Au | 26.8 | 0.2 | 2 89 9 | F 73%, V 16% |
| 210.1 | 47.6 | Au | 173 | 1.5 | 12 80 8 | F 80% |
| 214.7 | 46.6 | Au | 125 | 1.1 | 13 85 2 | F 70%, Pd 20% |
| 215.4 | 46.4 | Au | 128 | 1.1 | 37 55 9 | F 70% |
| 225.4 | 44.4 | Au | 61.4 | 0.5 | 71 25 4 | F 81% |
| 225.9 | 44.3 | Au | 191 | 1.6 | 75 15 9 | F 65%, V 18% |
| 233.5 | 42.8 | Au | 5.56 | 0.0 | 5 95 0 | F 85% |
| 242.8 | 41.2 | Au | 121 | 1.0 | 0 99 1 | F 82% |
| 243.5 | 41.1 | Au | 79.8 | 0.7 | 0 100 0 | F 81% |
| 248.1 | 40.3 | Au | 19.9 | 0.2 | 1 79 21 | F 80% |
| 260.5 | 38.4 | Au | 13.8 | 0.1 | 69 27 4 | F 84% |
| 284.2 | 35.2 | Au | 35.1 | 0.3 | 17 56 27 | F 61%, V 31% |
| 296.9 | 33.7 | Au | 6.75 | 0.1 | 0 23 77 | F 91% |
| 302.2 | 33.1 | Au | 9.98 | 0.1 | 11 7 81 | F 76%, V 17% |
| 306.3 | 32.6 | Au | 4.54 | 0.0 | 8 92 0 | F 69%, V 27% |
| 312.4 | 32.0 | Au | 25.5 | 0.2 | 69 30 1 | F 70%, V 24% |
| 323.0 | 31.0 | Au | 4.18 | 0.0 | 73 1 26 | F 77%, V 20% |
| 328.9 | 30.4 | Au | 49.7 | 0.4 | 70 25 5 | F 77% |
| 331.1 | 30.2 | Au | 128 | 1.1 | 8 15 77 | F 81% |
| 332.2 | 30.1 | Au | 28.7 | 0.2 | 24 42 34 | F 81% |
| 340.1 | 29.4 | Au | 36.4 | 0.3 | 30 23 47 | F 76% |
| 342.2 | 29.2 | Au | 19.3 | 0.2 | 62 1 37 | F 79% |
| 343.4 | 29.1 | Au | 62.3 | 0.5 | 8 26 66 | F 87% |
| 350.7 | 28.5 | Au | 37.5 | 0.3 | 93 4 3 | F 78% |
| 354.0 | 28.3 | Au | 4.32 | 0.0 | 0 88 12 | F 86% |
| 356.9 | 28.0 | Au | 36.5 | 0.3 | 48 0 51 | F 78% |
| 384.1 | 26.0 | Au | 89.8 | 0.8 | 0 15 85 | F 67%, V 19% |
| 385.5 | 25.9 | Au | 30.0 | 0.3 | 74 21 5 | F 68%, Pd 19% |
| 399.6 | 25.0 | Au | 61.6 | 0.5 | 0 69 30 | F 72% |
| 421.8 | 23.7 | Au | 116 | 1.0 | 57 43 0 | F 57%, V 28%; stretches V–F |
| 455.2 | 22.0 | Au | 43.8 | 0.4 | 47 48 5 | F 81%, V 17%; stretches V–F |
| 498.4 | 20.1 | Au | 22.1 | 0.2 | 82 18 0 | F 99%; stretches V–F |
| 515.6 | 19.4 | Au | 1384 | 11.8 | 27 60 14 | F 76%; stretches V–F |
| 526.7 | 19.0 | Au | 340 | 2.9 | 4 86 11 | F 73%, V 22%; stretches V–F |
| 527.9 | 18.9 | Au | 1010 | 8.6 | 37 45 17 | F 72%; stretches V–F and Mn–F |
| 534.5 | 18.7 | Au | 42.3 | 0.4 | 89 0 11 | F 87%; stretches V–F and Mn–F |
| 546.8 | 18.3 | Au | 36.5 | 0.3 | 1 74 25 | F 72%, V 17%; stretches V–F |
| 563.7 | 17.7 | Au | 314 | 2.7 | 81 15 4 | F 84% |
| 568.1 | 17.6 | Au | 675 | 5.7 | 78 20 2 | F 83%; stretches V–F |
| 574.1 | 17.4 | Au | 1182 | 10.1 | 69 27 4 | F 69%, V 28%; stretches V–F |
| 584.2 | 17.1 | Au | 489 | 4.2 | 6 91 3 | F 73%, V 19%; stretches V–F |
| 596.1 | 16.8 | Au | 1290 | 11.0 | 39 56 4 | F 61%, V 34%; stretches V–F |
| 604.5 | 16.5 | Au | 511 | 4.3 | 82 13 5 | F 60%, Mn 37%; stretches Mn–F |
| 621.9 | 16.1 | Au | 5.74 | 0.0 | 0 28 72 | F 68%, V 31%; stretches V–F |
| 662.9 | 15.1 | Au | 1.11 | 0.0 | 8 69 23 | F 63%, V 37%; stretches V–F |
| 677.3 | 14.8 | Au | 5.25 | 0.0 | 79 4 17 | F 98%; stretches V–F |
| 687.6 | 14.5 | Au | 0.452 | 0.0 | 0 70 30 | F 100%; stretches V–F |
| 745.8 | 13.4 | Au | 1570 | 13.4 | 0 0 99 | F 57%, V 43%; stretches V–F |
| 767.8 | 13.0 | Au | 468 | 4.0 | 0 0 100 | F 57%, V 43%; stretches V–F |
| 783.7 | 12.8 | Au | 2.35 | 0.0 | 85 0 15 | F 57%, V 42%; stretches V–F |
| 802.9 | 12.5 | Au | 2.72 | 0.0 | 1 18 81 | F 57%, V 43%; stretches V–F |

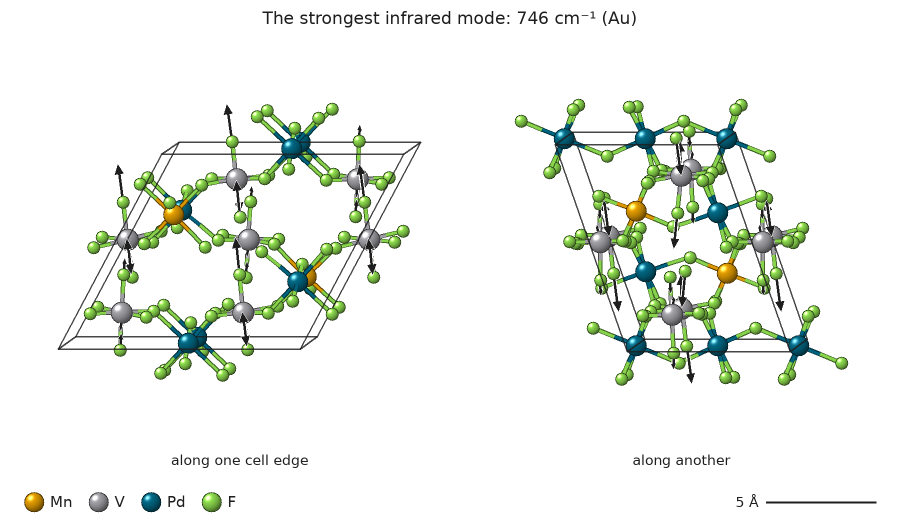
The strongest infrared mode of polymorph S324 of MnV3Pd2F21, at 746 cm⁻¹ (Au). Its kinetic energy and motion: F 57%, V 43%; stretches V–F. The arrows give the atoms' displacements, much enlarged and seen along two edges of the cell. Those under 15% of the largest are left out.

### The spectrum

A line's oscillator tensor is S(αβ) = 4π(e²/4πε₀) p(α) p(β)/V, with e²/4πε₀ = 14.400 eV Å and V = 759.53 Å³, times 521.47² to put it in cm⁻². With ε∞, from the permittivity's run, in the last row:

| cm⁻¹ | S xx | yy | zz | yz | xz | xy |
| --- | --- | --- | --- | --- | --- | --- |
| 37.2 | 1 | 1 | 4 | 2 | -2 | -1 |
| 42.2 | 0 | 4 | 0 | -1 | 0 | 1 |
| 57.9 | 5 | 247 | 3 | -26 | -4 | 34 |
| 61.2 | 30 | 53 | 39 | 45 | -34 | -40 |
| 67.3 | 0 | 476 | 48 | -151 | -1 | 5 |
| 69.0 | 6 | 713 | 1 | 22 | -2 | -68 |
| 71.4 | 1 | 52 | 22 | -34 | 6 | -8 |
| 74.7 | 94 | 183 | 1 | 13 | 9 | 131 |
| 79.2 | 19 | 22 | 31 | 26 | -24 | -21 |
| 85.1 | 2 | 155 | 21 | -57 | -7 | 18 |
| 86.0 | 205 | 295 | 5 | -39 | -33 | 246 |
| 87.5 | 134 | 1080 | 4 | -63 | -22 | 380 |
| 105.2 | 1613 | 1073 | 0 | -18 | 22 | -1316 |
| 108.3 | 358 | 392 | 1 | -22 | 21 | -374 |
| 112.3 | 1712 | 476 | 21 | 100 | -189 | -903 |
| 116.1 | 13999 | 29 | 106 | 56 | 1216 | 642 |
| 122.3 | 1311 | 117 | 27 | 56 | -188 | -391 |
| 123.2 | 566 | 930 | 88 | 287 | 224 | 726 |
| 125.2 | 45 | 5006 | 68 | -582 | 55 | -476 |
| 128.4 | 5 | 1026 | 2694 | -1663 | -114 | 70 |
| 135.0 | 81 | 5233 | 254 | 1154 | 144 | 651 |
| 139.0 | 667 | 541 | 3 | 40 | 45 | 601 |
| 140.3 | 476 | 2494 | 3 | 90 | 39 | 1090 |
| 147.3 | 539 | 8885 | 129 | -1069 | -263 | 2188 |
| 149.6 | 13 | 8199 | 201 | -1283 | 51 | -327 |
| 152.0 | 8 | 286 | 115 | -181 | -30 | 47 |
| 156.0 | 18 | 2659 | 820 | -1477 | -122 | 219 |
| 167.2 | 268 | 53 | 813 | 208 | -467 | -120 |
| 182.6 | 203 | 1306 | 168 | 469 | -185 | -515 |
| 191.0 | 152 | 1167 | 199 | -482 | -174 | 422 |
| 196.0 | 4602 | 8 | 4979 | -201 | -4787 | 193 |
| 197.9 | 6 | 421 | 412 | 417 | -49 | -50 |
| 202.5 | 459 | 4 | 113 | 22 | -227 | -45 |
| 205.8 | 78 | 3166 | 322 | 1010 | 159 | 497 |
| 210.1 | 2717 | 18398 | 1858 | -5847 | -2247 | 7071 |
| 214.7 | 2133 | 14238 | 289 | -2028 | 785 | -5510 |
| 215.4 | 6257 | 9317 | 1481 | -3714 | -3044 | 7635 |
| 225.4 | 5784 | 2081 | 298 | -787 | -1312 | 3469 |
| 225.9 | 19189 | 3920 | 2324 | -3018 | 6677 | -8673 |
| 233.5 | 36 | 701 | 2 | -38 | -9 | 159 |
| 242.8 | 4 | 15837 | 226 | -1891 | -31 | 258 |
| 243.5 | 21 | 10554 | 25 | 516 | -23 | -474 |
| 248.1 | 16 | 2082 | 553 | -1073 | 93 | -180 |
| 260.5 | 1257 | 500 | 77 | -197 | -312 | 792 |
| 284.2 | 791 | 2591 | 1277 | 1819 | 1005 | 1431 |
| 296.9 | 0 | 205 | 693 | 377 | 4 | 2 |
| 302.2 | 149 | 98 | 1080 | 325 | -401 | -121 |
| 306.3 | 47 | 557 | 0 | 4 | -1 | -162 |
| 312.4 | 2341 | 1012 | 32 | -180 | 273 | -1539 |
| 323.0 | 405 | 7 | 143 | 32 | -241 | -53 |
| 328.9 | 4603 | 1666 | 331 | 743 | -1235 | -2769 |
| 331.1 | 1411 | 2525 | 13097 | -5751 | -4298 | 1887 |
| 332.2 | 908 | 1611 | 1299 | -1447 | 1086 | -1210 |
| 340.1 | 1441 | 1101 | 2293 | -1589 | 1818 | -1259 |
| 342.2 | 1599 | 13 | 954 | -113 | -1235 | 147 |
| 343.4 | 661 | 2181 | 5444 | -3446 | -1897 | 1201 |
| 350.7 | 4620 | 221 | 139 | 175 | -801 | -1010 |
| 354.0 | 0 | 507 | 68 | -186 | 3 | -7 |
| 356.9 | 2351 | 18 | 2481 | 212 | 2415 | 206 |
| 384.1 | 4 | 1766 | 10163 | 4237 | -212 | -88 |
| 385.5 | 2964 | 842 | 183 | 392 | -736 | -1579 |
| 399.6 | 14 | 5681 | 2492 | -3762 | -189 | 285 |
| 421.8 | 8821 | 6654 | 4 | -167 | 192 | -7661 |
| 455.2 | 2715 | 2822 | 286 | 898 | -881 | -2768 |
| 498.4 | 2419 | 521 | 0 | 12 | 27 | 1123 |
| 515.6 | 48923 | 110226 | 24844 | 52330 | 34863 | 73434 |
| 526.7 | 1612 | 38708 | 4826 | 13668 | -2789 | -7899 |
| 527.9 | 50273 | 60857 | 23126 | 37515 | -34097 | -55312 |
| 534.5 | 5016 | 6 | 600 | -58 | -1734 | 168 |
| 546.8 | 54 | 3605 | 1190 | -2071 | -253 | 440 |
| 563.7 | 33816 | 6307 | 1592 | -3169 | -7338 | 14604 |
| 568.1 | 70216 | 18082 | 1382 | -4999 | 9851 | -35632 |
| 574.1 | 109129 | 42386 | 5604 | -15413 | 24730 | -68012 |
| 584.2 | 4054 | 58974 | 2007 | -10878 | -2852 | 15461 |
| 596.1 | 67143 | 96621 | 7678 | -27236 | -22704 | 80544 |
| 604.5 | 55500 | 8745 | 3666 | -5662 | 14264 | -22031 |
| 621.9 | 0 | 216 | 547 | -344 | 10 | -6 |
| 662.9 | 12 | 101 | 34 | 58 | 20 | 35 |
| 677.3 | 549 | 31 | 118 | 60 | -254 | -130 |
| 687.6 | 0 | 42 | 18 | -27 | -2 | 3 |
| 745.8 | 677 | 582 | 207374 | -10986 | 11847 | -628 |
| 767.8 | 93 | 34 | 62078 | 1450 | 2397 | 56 |
| 783.7 | 266 | 0 | 46 | 4 | -110 | -9 |
| 802.9 | 2 | 65 | 294 | 138 | -26 | -12 |
| ε∞ | 2.895 | 2.765 | 2.475 | -0.030 | 0.058 | -0.023 |

Each line is a damped oscillator, which adds S/(ω₀² − ω² − iγω) to ε∞. A harmonic calculation gives no γ, so for drawing and tabulating the curves it is set to 3 cm⁻¹ plus 2% of ω₀, which is a setting and not a result. The peaks' heights rest on that, and their areas don't. With the complex index N = √ε, the reflectivity at normal incidence is |(N − 1)/(N + 1)|² and the absorption coefficient is 4πω Im N, with ω in cm⁻¹. Where a line is strong enough for its longitudinal frequency to lie well above it compared with the damping, the real part of the permittivity along its polarisation is negative over much of the range between the two, so light of that polarisation is strongly reflected there (a reststrahlen band), with a peak reflectivity that depends on the assumed damping. The permittivity has off-diagonal entries, which mix the polarisations, so these curves from its diagonal are approximate.

| cm⁻¹ | ε xx (real, imaginary) | ε yy (real, imaginary) | ε zz (real, imaginary) | Reflectivity along x, y, z (%) | Mean absorption (cm⁻¹) |
| --- | --- | --- | --- | --- | --- |
| 10 | 7.14, 0.01 | 8.76, 0.02 | 4.20, 0.00 | 20.7 24.5 11.9 | 0.203 |
| 20 | 7.19, 0.02 | 8.84, 0.03 | 4.22, 0.01 | 20.9 24.7 11.9 | 0.859 |
| 30 | 7.28, 0.03 | 9.00, 0.06 | 4.24, 0.01 | 21.1 25.0 12.0 | 2.19 |
| 40 | 7.41, 0.05 | 9.28, 0.11 | 4.25, 0.02 | 21.4 25.6 12.0 | 5.27 |
| 50 | 7.61, 0.07 | 9.80, 0.21 | 4.31, 0.02 | 21.9 26.6 12.3 | 10.9 |
| 60 | 7.91, 0.20 | 9.95, 1.04 | 4.42, 0.15 | 22.6 27.1 12.6 | 59.4 |
| 70 | 8.31, 0.23 | 8.14, 3.01 | 4.29, 0.15 | 23.5 25.1 12.2 | 175 |
| 80 | 8.83, 0.40 | 9.75, 0.87 | 4.35, 0.13 | 24.7 26.6 12.4 | 79.3 |
| 90 | 9.31, 0.70 | 8.04, 1.78 | 4.44, 0.07 | 25.7 23.6 12.7 | 167 |
| 100 | 12.17, 1.49 | 10.78, 0.95 | 4.64, 0.07 | 31.0 28.5 13.4 | 157 |
| 110 | 15.20, 6.54 | 10.71, 2.07 | 4.98, 0.18 | 37.5 28.9 14.5 | 541 |
| 120 | -4.06, 9.26 | 14.64, 3.26 | 5.57, 0.59 | 52.3 35.0 16.5 | 1613 |
| 130 | 1.07, 1.48 | 10.09, 5.75 | 2.83, 2.98 | 8.1 31.4 15.7 | 1247 |
| 140 | 3.12, 1.91 | 9.54, 8.18 | 3.64, 0.43 | 11.7 34.2 9.9 | 1090 |
| 150 | 3.69, 0.76 | -0.44, 16.16 | 4.28, 0.72 | 10.5 50.7 12.5 | 2043 |
| 160 | 4.90, 0.36 | 0.31, 2.76 | 3.91, 0.58 | 14.3 20.7 11.1 | 898 |
| 170 | 5.59, 0.45 | 4.54, 1.04 | 3.88, 0.62 | 16.5 13.8 11.0 | 353 |
| 180 | 6.70, 0.56 | 7.33, 1.54 | 4.71, 0.41 | 19.7 21.8 13.7 | 366 |
| 190 | 8.27, 1.42 | 8.95, 2.18 | 5.84, 1.28 | 23.9 25.8 17.9 | 692 |
| 200 | 6.64, 2.57 | 12.84, 3.53 | 2.64, 2.19 | 21.5 32.9 12.0 | 1347 |
| 210 | 9.41, 4.72 | 12.35, 19.02 | 3.57, 2.07 | 29.2 47.8 13.3 | 3120 |
| 220 | 7.67, 6.71 | -3.62, 8.31 | 2.98, 1.16 | 30.4 50.6 8.9 | 3660 |
| 230 | -4.45, 6.96 | 0.66, 4.32 | 2.28, 0.91 | 54.1 25.7 5.8 | 4024 |
| 240 | 0.04, 1.22 | 6.53, 9.81 | 3.12, 0.36 | 16.6 35.7 7.8 | 2505 |
| 250 | 1.97, 0.59 | -5.17, 4.71 | 3.18, 0.40 | 3.7 61.4 8.1 | 2915 |
| 260 | 2.82, 0.89 | -1.24, 1.37 | 3.52, 0.19 | 7.6 44.1 9.3 | 1695 |
| 270 | 3.20, 0.34 | 0.63, 0.68 | 3.84, 0.17 | 8.2 4.4 10.5 | 594 |
| 280 | 3.86, 0.39 | 2.01, 0.94 | 4.24, 0.42 | 10.7 5.1 12.1 | 615 |
| 290 | 4.04, 0.34 | 1.82, 0.71 | 4.09, 0.44 | 11.4 3.6 11.6 | 551 |
| 300 | 4.65, 0.38 | 2.70, 0.53 | 4.31, 0.73 | 13.5 6.4 12.6 | 530 |
| 310 | 5.17, 0.96 | 3.22, 0.73 | 4.58, 0.49 | 15.6 8.7 13.3 | 687 |
| 320 | 5.23, 0.96 | 3.73, 0.66 | 5.66, 0.99 | 15.8 10.5 17.1 | 786 |
| 330 | 4.77, 2.51 | 3.89, 2.02 | 5.46, 4.84 | 17.3 13.9 24.3 | 2780 |
| 340 | 4.48, 1.80 | 3.27, 1.37 | 2.73, 3.22 | 14.9 10.4 16.7 | 2351 |
| 350 | 4.13, 2.06 | 3.19, 0.73 | 1.83, 1.47 | 14.6 8.6 7.3 | 1762 |
| 360 | 3.42, 1.04 | 3.69, 0.39 | 2.24, 1.00 | 10.0 10.1 6.0 | 1065 |
| 370 | 4.18, 0.43 | 4.29, 0.34 | 3.12, 0.62 | 11.9 12.3 8.2 | 562 |
| 380 | 4.82, 0.60 | 4.89, 0.67 | 3.93, 1.79 | 14.2 14.5 13.4 | 1161 |
| 390 | 4.52, 0.66 | 4.87, 0.85 | 1.81, 1.39 | 13.3 14.6 6.8 | 1361 |
| 400 | 5.07, 0.38 | 4.75, 1.63 | 2.20, 0.92 | 14.9 15.3 5.6 | 1266 |
| 410 | 5.71, 0.56 | 4.90, 0.78 | 2.43, 0.31 | 16.9 14.6 5.0 | 675 |
| 420 | 5.84, 1.89 | 5.34, 1.60 | 2.80, 0.18 | 18.6 16.9 6.4 | 1375 |
| 430 | 4.83, 0.83 | 4.83, 0.78 | 3.06, 0.14 | 14.4 14.4 7.5 | 731 |
| 440 | 5.57, 0.47 | 5.64, 0.52 | 3.29, 0.14 | 16.5 16.7 8.4 | 457 |
| 450 | 6.20, 0.65 | 6.39, 0.74 | 3.50, 0.16 | 18.4 19.0 9.2 | 604 |
| 460 | 6.28, 0.70 | 6.62, 0.84 | 3.67, 0.18 | 18.6 19.6 9.9 | 672 |
| 470 | 7.00, 0.57 | 7.58, 0.76 | 3.92, 0.19 | 20.5 22.0 10.9 | 579 |
| 480 | 7.89, 0.71 | 8.84, 1.03 | 4.25, 0.26 | 22.7 24.9 12.1 | 732 |
| 490 | 9.09, 1.15 | 10.67, 1.71 | 4.70, 0.42 | 25.4 28.6 13.7 | 1121 |
| 500 | 10.58, 2.27 | 13.64, 3.62 | 5.45, 0.85 | 28.7 34.0 16.4 | 2123 |
| 510 | 12.83, 5.75 | 17.57, 11.65 | 6.42, 2.72 | 34.5 43.0 21.3 | 5629 |
| 520 | 8.13, 8.87 | 4.96, 17.89 | 3.72, 4.33 | 34.5 48.1 21.4 | 10898 |
| 530 | 4.17, 9.30 | -4.58, 15.52 | 1.01, 4.29 | 35.2 56.2 24.3 | 13898 |
| 540 | 5.15, 4.32 | -2.81, 5.31 | 1.11, 1.41 | 22.6 47.0 7.4 | 8082 |
| 550 | 9.55, 4.51 | 1.18, 3.62 | 1.98, 0.81 | 29.1 20.7 4.5 | 4931 |
| 560 | 14.03, 10.96 | 4.87, 4.77 | 2.67, 0.77 | 40.4 23.6 6.8 | 6086 |
| 570 | 5.44, 21.57 | 5.38, 9.31 | 2.85, 1.14 | 51.5 34.8 8.4 | 11623 |
| 580 | -5.91, 13.26 | 2.63, 11.40 | 2.63, 1.02 | 57.8 40.7 7.3 | 13690 |
| 590 | -1.25, 9.64 | -0.84, 12.38 | 2.90, 1.04 | 44.5 47.2 8.3 | 12894 |
| 600 | -5.10, 12.16 | -8.63, 11.20 | 2.45, 1.22 | 55.8 64.0 7.4 | 17032 |
| 610 | -9.06, 6.64 | -7.97, 4.04 | 2.35, 0.66 | 70.9 75.5 5.3 | 16113 |
| 620 | -6.50, 2.48 | -5.46, 1.77 | 2.70, 0.38 | 78.5 80.0 6.2 | 13177 |
| 630 | -4.46, 1.29 | -3.87, 1.01 | 2.98, 0.27 | 80.6 81.5 7.2 | 11064 |
| 640 | -3.16, 0.82 | -2.81, 0.66 | 3.26, 0.23 | 80.7 81.7 8.3 | 9495 |
| 650 | -2.26, 0.57 | -2.06, 0.48 | 3.53, 0.23 | 79.6 80.8 9.4 | 8223 |
| 660 | -1.59, 0.43 | -1.50, 0.37 | 3.81, 0.26 | 77.2 79.0 10.5 | 7112 |
| 670 | -1.08, 0.36 | -1.07, 0.29 | 4.12, 0.30 | 72.6 76.6 11.6 | 6091 |
| 680 | -0.72, 0.31 | -0.71, 0.24 | 4.48, 0.38 | 66.5 72.6 12.9 | 5151 |
| 690 | -0.39, 0.23 | -0.42, 0.20 | 4.93, 0.48 | 60.5 66.2 14.5 | 4117 |
| 700 | -0.11, 0.19 | -0.17, 0.17 | 5.54, 0.68 | 44.4 54.2 16.5 | 2930 |
| 710 | 0.13, 0.16 | 0.05, 0.14 | 6.41, 1.05 | 18.9 29.3 19.2 | 1871 |
| 720 | 0.34, 0.14 | 0.24, 0.13 | 7.73, 1.85 | 7.0 11.7 23.0 | 1736 |
| 730 | 0.52, 0.13 | 0.40, 0.12 | 9.81, 4.06 | 2.7 5.1 29.0 | 2496 |
| 740 | 0.68, 0.14 | 0.55, 0.12 | 10.52, 11.44 | 1.1 2.4 39.2 | 5438 |
| 750 | 0.78, 0.14 | 0.64, 0.12 | -2.04, 13.61 | 0.5 1.4 50.6 | 9308 |
| 760 | 0.90, 0.10 | 0.75, 0.09 | -2.63, 6.98 | 0.1 0.6 46.3 | 7487 |
| 770 | 1.01, 0.09 | 0.86, 0.08 | -3.86, 6.03 | 0.1 0.2 52.1 | 7847 |
| 780 | 1.11, 0.09 | 0.96, 0.07 | -3.68, 2.59 | 0.1 0.0 62.2 | 6856 |
| 790 | 1.19, 0.08 | 1.04, 0.06 | -2.33, 1.27 | 0.2 0.0 63.9 | 5430 |
| 800 | 1.27, 0.06 | 1.12, 0.06 | -1.40, 0.77 | 0.4 0.1 61.0 | 4281 |
| 810 | 1.35, 0.05 | 1.19, 0.05 | -0.78, 0.51 | 0.6 0.2 55.4 | 3303 |
| 820 | 1.42, 0.05 | 1.26, 0.05 | -0.33, 0.37 | 0.8 0.3 44.6 | 2340 |
| 830 | 1.49, 0.04 | 1.32, 0.04 | 0.01, 0.28 | 1.0 0.5 25.3 | 1386 |
| 840 | 1.55, 0.04 | 1.38, 0.04 | 0.28, 0.22 | 1.2 0.7 9.2 | 791 |
| 850 | 1.60, 0.04 | 1.44, 0.04 | 0.49, 0.17 | 1.4 0.8 3.3 | 541 |
| 860 | 1.65, 0.03 | 1.49, 0.03 | 0.67, 0.14 | 1.6 1.0 1.2 | 412 |
| 870 | 1.70, 0.03 | 1.53, 0.03 | 0.82, 0.12 | 1.8 1.1 0.4 | 333 |
| 880 | 1.75, 0.03 | 1.58, 0.03 | 0.94, 0.10 | 1.9 1.3 0.1 | 280 |
| 890 | 1.79, 0.03 | 1.62, 0.03 | 1.05, 0.09 | 2.1 1.4 0.1 | 241 |
| 900 | 1.83, 0.03 | 1.66, 0.03 | 1.14, 0.08 | 2.2 1.6 0.1 | 211 |
| 910 | 1.87, 0.02 | 1.70, 0.02 | 1.23, 0.07 | 2.4 1.7 0.3 | 187 |
| 920 | 1.90, 0.02 | 1.73, 0.02 | 1.30, 0.06 | 2.5 1.9 0.4 | 168 |
| 930 | 1.93, 0.02 | 1.76, 0.02 | 1.36, 0.05 | 2.7 2.0 0.6 | 153 |
| 940 | 1.96, 0.02 | 1.79, 0.02 | 1.42, 0.05 | 2.8 2.1 0.8 | 139 |
| 950 | 1.99, 0.02 | 1.82, 0.02 | 1.48, 0.04 | 2.9 2.2 0.9 | 128 |
| 960 | 2.02, 0.02 | 1.85, 0.02 | 1.52, 0.04 | 3.0 2.3 1.1 | 118 |

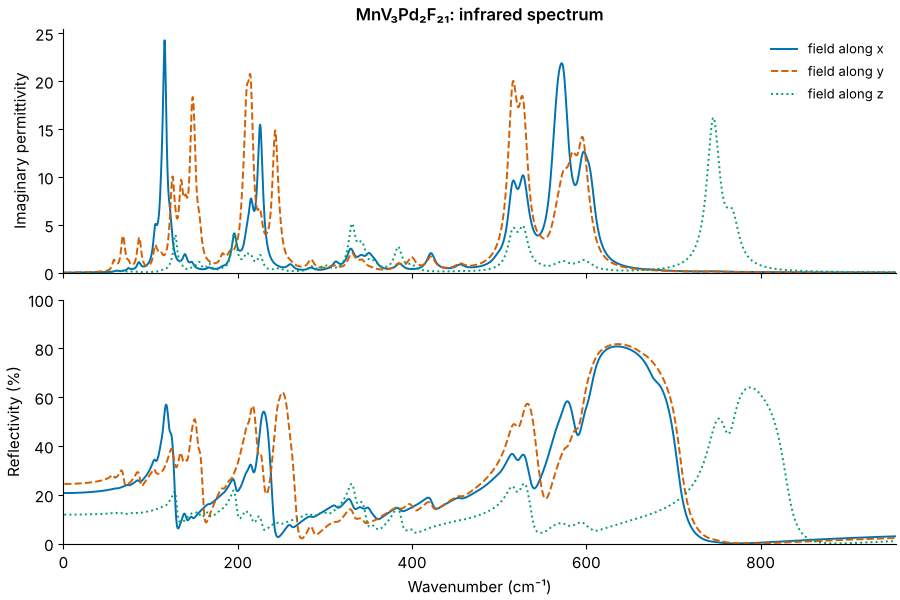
The imaginary permittivity (top) and the reflectivity at normal incidence (bottom) of polymorph S324 of MnV3Pd2F21, for light polarised along each Cartesian axis. Each line has an assumed width of 3 cm⁻¹ plus 2% of its frequency.

Without damping, the widest bands of negative permittivity are 605–677 cm⁻¹ along x; 605–708 cm⁻¹ along y; 768–830 cm⁻¹ along z.

### Error bars

The whole strength is 11749 ± 2 km/mol per formula unit. Worked out again, it changes by 1.2 with the field's response from the other k-mesh.

The error bars are numerical, and rounded up. They leave out the functional's own error, which is usually the larger, and all effects of temperature.

### Limits

Widths are assumed. Overtones, combinations, free carriers and the shifts that a powder's grains cause are left out.

## Phonon polaritons: polymorph S324 of MnV3Pd2F21

The modes are from r²SCAN+rVV10 with a Hubbard U of 5 eV on Mn, 1.88 eV on Pd and 5.54 eV on V, and the response to a field from HSE06, in our DFT code. The log of the vibrations tells of the spins and the U.

Light and a polar vibration of the same frequency mix into a phonon polariton. Its wave vector is k = 2πν√ε(ν), where ε(ν) is ε∞ plus each mode's S/(ν₀² − ν²). The strengths S follow from the Born charges and the modes, and are printed in the log of the infrared spectrum.

With ε∞ of 2.895, 2.765 and 2.475 along x, y and z, and without damping, these give the following. A dash marks a negative permittivity, at which no wave travels. Only the diagonal is used, which is approximate in a crystal of this low symmetry.

| cm⁻¹ | ε xx | ε yy | ε zz | k/2π along x, y, z's fields (cm⁻¹) |
| --- | --- | --- | --- | --- |
| 15.4 | 7.16 | 8.79 | 4.21 | 41 46 32 |
| 30.4 | 7.28 | 9.01 | 4.24 | 82 91 63 |
| 45.4 | 7.51 | 9.49 | 4.28 | 124 140 94 |
| 60.4 | 8.17 | 10.20 | 4.75 | 173 193 132 |
| 75.4 | 7.71 | 7.09 | 4.33 | 209 201 157 |
| 90.4 | 9.26 | 7.21 | 4.44 | 275 243 190 |
| 105.4 | -17.65 | -9.61 | 4.80 | – – 231 |
| 120.4 | -5.42 | 16.81 | 5.85 | – 494 291 |
| 135.4 | 2.56 | -36.13 | 0.68 | 217 – 112 |
| 150.4 | 3.38 | -38.29 | 3.69 | 276 – 289 |
| 165.4 | 5.75 | 2.88 | 5.33 | 397 281 382 |
| 180.4 | 6.97 | 8.57 | 4.92 | 476 528 400 |
| 195.4 | 26.55 | 10.77 | 25.26 | 1007 641 982 |
| 210.4 | -12.72 | -145.14 | -12.54 | – – – |
| 225.4 | 372.67 | 118.71 | 27.84 | 4351 2456 1189 |
| 240.4 | -0.10 | 20.55 | 3.29 | – 1090 436 |
| 255.4 | 2.80 | -3.15 | 3.33 | 427 – 466 |
| 270.4 | 3.20 | 0.65 | 3.87 | 484 219 532 |
| 285.4 | 2.85 | -1.72 | 2.37 | 482 – 439 |
| 300.4 | 4.84 | 2.81 | 4.99 | 661 504 671 |
| 315.4 | 4.04 | 2.97 | 5.20 | 634 543 719 |
| 330.4 | 4.17 | 8.93 | 34.24 | 675 988 1933 |
| 345.4 | 3.74 | 1.46 | -2.59 | 668 417 – |
| 360.4 | 2.62 | 3.64 | 1.52 | 583 688 444 |
| 375.4 | 4.60 | 4.73 | 4.06 | 805 817 756 |
| 390.4 | 4.11 | 4.83 | 1.01 | 791 858 392 |
| 405.4 | 5.45 | 3.96 | 1.92 | 947 807 561 |
| 420.4 | 12.94 | 10.69 | 2.80 | 1512 1375 703 |
| 435.4 | 5.15 | 5.21 | 3.18 | 988 994 777 |
| 450.4 | 6.61 | 6.83 | 3.55 | 1158 1177 849 |
| 465.4 | 6.60 | 7.07 | 3.80 | 1195 1238 907 |
| 480.4 | 8.02 | 9.04 | 4.30 | 1360 1445 996 |
| 495.4 | 10.88 | 12.87 | 5.20 | 1634 1777 1130 |
| 510.4 | 18.92 | 31.14 | 9.52 | 2220 2848 1575 |
| 525.4 | 24.26 | 45.67 | 13.36 | 2588 3551 1920 |
| 540.4 | 4.22 | -4.05 | 0.68 | 1110 – 446 |
| 555.4 | 15.56 | 3.80 | 2.40 | 2190 1083 860 |
| 570.4 | -0.96 | 7.50 | 3.33 | – 1562 1040 |
| 585.4 | -7.45 | -39.61 | 1.42 | – – 698 |
| 600.4 | -7.13 | -22.51 | 1.83 | – – 812 |
| 615.4 | -9.66 | -7.39 | 2.44 | – – 962 |
| 630.4 | -4.66 | -4.01 | 2.95 | – – 1083 |
| 645.4 | -2.73 | -2.45 | 3.41 | – – 1192 |
| 660.4 | -1.61 | -1.49 | 3.85 | – – 1295 |
| 675.4 | -0.69 | -0.87 | 4.38 | – – 1413 |
| 690.4 | -0.41 | -0.43 | 5.02 | – – 1546 |
| 705.4 | 0.01 | -0.06 | 6.14 | 82 – 1748 |
| 720.4 | 0.34 | 0.24 | 8.42 | 420 351 2091 |
| 735.4 | 0.62 | 0.50 | 16.75 | 581 518 3010 |
| 750.4 | 0.70 | 0.57 | -25.74 | 627 568 – |
| 765.4 | 0.98 | 0.81 | 12.01 | 757 690 2653 |
| 780.4 | 1.15 | 0.96 | -4.99 | 838 763 – |
| 795.4 | 1.23 | 1.09 | -2.00 | 880 830 – |
| 810.4 | 1.35 | 1.19 | -0.86 | 942 885 – |
| 825.4 | 1.46 | 1.29 | -0.18 | 996 939 – |
| 840.4 | 1.55 | 1.38 | 0.27 | 1046 989 433 |
| 855.4 | 1.63 | 1.46 | 0.58 | 1092 1035 650 |
| 870.4 | 1.70 | 1.54 | 0.81 | 1136 1078 784 |
| 885.4 | 1.77 | 1.60 | 0.99 | 1178 1120 883 |
| 900.4 | 1.83 | 1.66 | 1.14 | 1218 1160 962 |
| 915.4 | 1.88 | 1.71 | 1.26 | 1257 1198 1028 |
| 930.4 | 1.93 | 1.76 | 1.36 | 1294 1236 1086 |
| 945.4 | 1.98 | 1.81 | 1.45 | 1330 1272 1138 |
| 960.4 | 2.02 | 1.85 | 1.52 | 1366 1307 1185 |
| 975.4 | 2.06 | 1.89 | 1.59 | 1400 1341 1229 |
| 990.4 | 2.10 | 1.93 | 1.64 | 1434 1375 1270 |
| 1005.4 | 2.13 | 1.96 | 1.70 | 1468 1408 1309 |
| 1020.4 | 2.16 | 1.99 | 1.74 | 1500 1441 1346 |
| 1035.4 | 2.19 | 2.02 | 1.78 | 1533 1473 1382 |

Where some of the whole tensor's principal values are negative and others positive the crystal is hyperbolic, and guides light on cones. These are the ranges over which the number of negative values stays the same, leaving out those narrower than 3 cm⁻¹:

| From (cm⁻¹) | To (cm⁻¹) | Signs |
| --- | --- | --- |
| 116 | 121 | one principal value negative |
| 150 | 154 | one principal value negative |
| 156 | 161 | one principal value negative |
| 196 | 200 | one principal value negative |
| 217 | 223 | one principal value negative |
| 226 | 232 | two negative |
| 234 | 241 | one principal value negative |
| 243 | 248 | one principal value negative |
| 248 | 269 | one principal value negative |
| 343 | 350 | one principal value negative |
| 400 | 403 | one principal value negative |
| 422 | 425 | one principal value negative |
| 516 | 526 | one principal value negative |
| 528 | 532 | two negative |
| 537 | 547 | one principal value negative |
| 547 | 564 | one principal value negative |
| 565 | 571 | one principal value negative |
| 574 | 584 | one principal value negative |
| 587 | 596 | one principal value negative |
| 596 | 599 | two negative |
| 599 | 604 | one principal value negative |
| 605 | 622 | two negative |
| 622 | 677 | two negative |
| 677 | 705 | two negative |
| 746 | 762 | one principal value negative |
| 768 | 784 | one principal value negative |
| 784 | 803 | one principal value negative |
| 803 | 831 | one principal value negative |

A flat face binds a surface polariton near where ε rises through −1, and a small sphere resonates where it rises through −2. Taking each axis as if it were isotropic, and leaving out crossings that lie within 1 cm⁻¹ of a mode with strength along that axis:

| Axis | ε = −1 (cm⁻¹) | ε = −2 (cm⁻¹) |
| --- | --- | --- |
| x | 121, 217, 238, 352, 423, 519, 533, 536, 570, 588, 601, 672, 679 | 121, 127, 217, 236, 352, 423, 519, 532, 536, 570, 588, 601, 654 |
| y | 127, 136, 148, 154, 160, 212, 222, 230, 259, 263, 286, 401, 423, 521, 544, 549, 569, 578, 589, 672 | 127, 136, 148, 154, 159, 212, 222, 229, 258, 262, 285, 401, 423, 521, 543, 548, 569, 578, 589, 652 |
| z | 130, 227, 335, 346, 358, 387, 519, 536, 575, 598, 761, 808 | 130, 227, 334, 346, 387, 518, 533, 575, 597, 760, 795 |

With a break of under 0.5 cm⁻¹ taken as none, the widest band in which ε is under −1 is 604.5–671.5 cm⁻¹ along x, 604.5–672.3 cm⁻¹ along y and 767.8–808.2 cm⁻¹ along z. Such a band can end within 1 cm⁻¹ of a mode, and so at a crossing that the table leaves out.

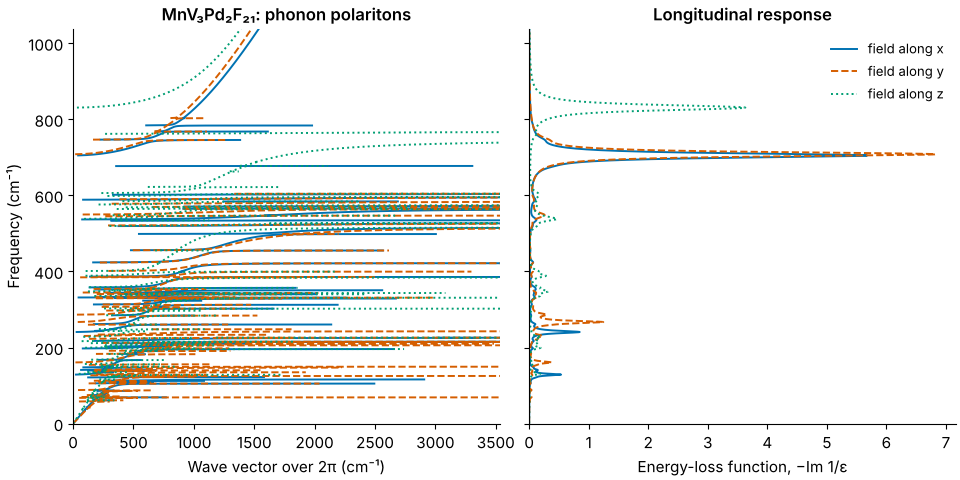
Left: the dispersion of light in polymorph S324 of MnV3Pd2F21, without damping, for a field along each Cartesian axis. No wave travels where a curve is missing. Right: the energy-loss function with the assumed widths, which peaks at the longitudinal frequencies.

The widest ranges over which it is hyperbolic without a break, on a grid with steps of 0.17 cm⁻¹, are 622–708, 574–622 and 527–571 cm⁻¹.

## Raman spectrum: polymorph S324 of MnV3Pd2F21

### The Raman tensors

A vibration scatters light if it changes the polarisability. The modes are from r²SCAN+rVV10 with a Hubbard U of 5 eV on Mn, 1.88 eV on Pd and 5.54 eV on V. Each allowed mode was frozen in, by 0.03 Å for the atom that moves most and in both senses, and ε∞ was calculated for both in HSE06, in our DFT code, on a mesh of 2×2×2 k-points. The slope of the polarisability is V/4π times that of ε∞, and was averaged over the symmetry. This took the place of third-order perturbation theory, which was used only without spin.

The log of the vibrations tells of the spins and the U.

Our DFT code returned these values of ε∞, as xx, yy, zz, yz, xz and xy, with the normal coordinate Q in Å √amu:

| cm⁻¹ | Symmetry | Q | At +Q | At −Q |
| --- | --- | --- | --- | --- |
| 35.6 | Ag | 0.6570 | 2.871563 2.765738 2.474931 -0.029849 0.057012 -0.021159 | 2.871633 2.764678 2.473707 -0.030498 0.058962 -0.023433 |
| 42.1 | Ag | 0.6504 | 2.871653 2.765562 2.473928 -0.029618 0.058007 -0.022447 | 2.871052 2.764084 2.474413 -0.030462 0.057957 -0.022129 |
| 46.3 | Ag | 0.5961 | 2.872180 2.766272 2.474616 -0.029894 0.056642 -0.020951 | 2.871152 2.763985 2.473952 -0.030363 0.059341 -0.023604 |
| 58.0 | Ag | 0.4851 | 2.870409 2.765691 2.473895 -0.030595 0.058318 -0.022809 | 2.872418 2.764206 2.474417 -0.029596 0.057624 -0.021755 |
| 62.7 | Ag | 0.5118 | 2.871456 2.765070 2.474246 -0.030711 0.057907 -0.022742 | 2.871559 2.765051 2.474189 -0.029527 0.058044 -0.021831 |
| 68.3 | Ag | 0.5168 | 2.870995 2.764310 2.473824 -0.029808 0.057881 -0.022236 | 2.872008 2.765874 2.474688 -0.030466 0.058075 -0.022349 |
| 69.6 | Ag | 0.5669 | 2.872486 2.764576 2.475212 -0.030506 0.056996 -0.023431 | 2.870354 2.765368 2.473150 -0.029607 0.058981 -0.021104 |
| 71.5 | Ag | 0.5685 | 2.872174 2.765093 2.474380 -0.030490 0.058787 -0.021774 | 2.870868 2.764976 2.474118 -0.029601 0.057168 -0.022739 |
| 83.1 | Ag | 0.7617 | 2.874148 2.765968 2.474897 -0.029932 0.059921 -0.022681 | 2.868941 2.764383 2.473702 -0.030180 0.055843 -0.021663 |
| 85.0 | Ag | 0.5771 | 2.873226 2.767386 2.474436 -0.030802 0.056282 -0.023708 | 2.870211 2.763064 2.474181 -0.029390 0.059702 -0.020817 |
| 88.5 | Ag | 0.5736 | 2.870732 2.765953 2.475177 -0.030208 0.057291 -0.023040 | 2.872206 2.764050 2.473221 -0.029906 0.058664 -0.021472 |
| 106.2 | Ag | 0.4214 | 2.873617 2.768756 2.476342 -0.030675 0.057957 -0.023935 | 2.869542 2.761771 2.472198 -0.029734 0.058070 -0.020743 |
| 108.5 | Ag | 0.4623 | 2.871852 2.764455 2.473798 -0.030984 0.058484 -0.020721 | 2.871210 2.765762 2.474613 -0.029243 0.057529 -0.023835 |
| 116.7 | Ag | 0.4587 | 2.873112 2.770485 2.475490 -0.033630 0.058715 -0.023361 | 2.870112 2.760143 2.473031 -0.026738 0.057277 -0.021274 |
| 120.6 | Ag | 0.3124 | 2.871119 2.762379 2.473497 -0.028495 0.057592 -0.023048 | 2.871868 2.767896 2.474881 -0.031870 0.058347 -0.021494 |
| 124.2 | Ag | 0.5743 | 2.876468 2.769362 2.475567 -0.030304 0.058716 -0.021695 | 2.866574 2.761003 2.472974 -0.029870 0.057216 -0.022790 |
| 127.7 | Ag | 0.2981 | 2.872650 2.765517 2.474177 -0.030017 0.057305 -0.023016 | 2.870107 2.764483 2.474126 -0.030198 0.058641 -0.021515 |
| 131.9 | Ag | 0.4472 | 2.872045 2.766453 2.474024 -0.032131 0.057861 -0.021828 | 2.870978 2.763814 2.474445 -0.028168 0.058068 -0.022676 |
| 139.1 | Ag | 0.4881 | 2.876323 2.767538 2.474849 -0.029271 0.057124 -0.023174 | 2.867354 2.762933 2.473721 -0.030792 0.058859 -0.021272 |
| 145.4 | Ag | 0.3384 | 2.870875 2.765549 2.473636 -0.030925 0.057499 -0.023168 | 2.872063 2.764621 2.474733 -0.029336 0.058493 -0.021427 |
| 146.3 | Ag | 0.4582 | 2.870773 2.763898 2.474932 -0.029442 0.056054 -0.019757 | 2.872593 2.766642 2.473649 -0.030929 0.059946 -0.024939 |
| 151.2 | Ag | 0.3789 | 2.872235 2.764104 2.473392 -0.028992 0.058859 -0.020806 | 2.870853 2.766211 2.475079 -0.031297 0.057143 -0.023867 |
| 157.9 | Ag | 0.5005 | 2.869723 2.766624 2.475295 -0.031738 0.058651 -0.026204 | 2.873908 2.764116 2.473356 -0.028470 0.057286 -0.018413 |
| 160.7 | Ag | 0.4701 | 2.874566 2.766379 2.475161 -0.029956 0.059151 -0.025257 | 2.868755 2.764283 2.473395 -0.030334 0.056835 -0.019277 |
| 170.2 | Ag | 0.4645 | 2.871143 2.766132 2.475257 -0.029038 0.060430 -0.022526 | 2.873108 2.764251 2.473303 -0.031062 0.055521 -0.022023 |
| 186.1 | Ag | 0.5262 | 2.873338 2.767322 2.474880 -0.031546 0.058176 -0.023285 | 2.869814 2.763484 2.473826 -0.029077 0.057836 -0.021616 |
| 196.3 | Ag | 0.5704 | 2.873644 2.764634 2.473643 -0.029647 0.058359 -0.023526 | 2.870758 2.766151 2.475060 -0.030774 0.057573 -0.020989 |
| 199.0 | Ag | 0.4764 | 2.864379 2.764665 2.474055 -0.031341 0.058625 -0.023620 | 2.879499 2.765903 2.474583 -0.028908 0.057255 -0.020824 |
| 207.4 | Ag | 0.5612 | 2.870655 2.763581 2.473883 -0.029272 0.058029 -0.020698 | 2.873737 2.767060 2.474927 -0.030726 0.057854 -0.023815 |
| 212.6 | Ag | 0.4100 | 2.881340 2.764821 2.474624 -0.027609 0.058134 -0.022075 | 2.862656 2.765448 2.473807 -0.032530 0.057841 -0.022498 |
| 218.0 | Ag | 0.5224 | 2.875887 2.765534 2.474711 -0.029334 0.058331 -0.022889 | 2.868462 2.765440 2.474061 -0.030944 0.057662 -0.021884 |
| 221.4 | Ag | 0.5109 | 2.859441 2.766405 2.475549 -0.033288 0.057477 -0.022741 | 2.884977 2.764180 2.473204 -0.026797 0.058470 -0.021917 |
| 237.4 | Ag | 0.4309 | 2.878408 2.766667 2.474813 -0.029520 0.058104 -0.021884 | 2.867192 2.763842 2.473916 -0.030562 0.057775 -0.022781 |
| 237.8 | Ag | 0.5183 | 2.875951 2.761570 2.471592 -0.028792 0.057546 -0.022427 | 2.867511 2.769292 2.477157 -0.031414 0.058364 -0.021979 |
| 248.1 | Ag | 0.4415 | 2.892994 2.765865 2.472368 -0.033071 0.057792 -0.022361 | 2.853717 2.764751 2.476368 -0.027109 0.058025 -0.022178 |
| 255.6 | Ag | 0.3017 | 2.885587 2.764927 2.473462 -0.030438 0.058490 -0.022574 | 2.860183 2.765325 2.475038 -0.029809 0.057423 -0.022050 |
| 259.8 | Ag | 0.4508 | 2.868411 2.764946 2.474342 -0.030330 0.058310 -0.022988 | 2.876646 2.765917 2.474452 -0.029609 0.057606 -0.021495 |
| 284.9 | Ag | 0.5000 | 2.877834 2.764625 2.474034 -0.029316 0.056285 -0.022427 | 2.866773 2.766686 2.474978 -0.030758 0.059827 -0.022250 |
| 296.2 | Ag | 0.4238 | 2.872680 2.758138 2.475135 -0.031173 0.057744 -0.022531 | 2.870913 2.772985 2.473592 -0.029577 0.058283 -0.022160 |
| 300.8 | Ag | 0.3265 | 2.871648 2.766888 2.474139 -0.030009 0.057361 -0.023250 | 2.871537 2.763552 2.474333 -0.030389 0.058615 -0.021413 |
| 305.5 | Ag | 0.5328 | 2.868997 2.765896 2.474105 -0.029271 0.059708 -0.020948 | 2.875610 2.765356 2.475175 -0.031313 0.056285 -0.023629 |
| 313.7 | Ag | 0.5349 | 2.870479 2.766516 2.475834 -0.030766 0.057403 -0.026059 | 2.874485 2.764848 2.473362 -0.029538 0.058601 -0.018551 |
| 321.6 | Ag | 0.3727 | 2.869608 2.764104 2.474413 -0.030093 0.059015 -0.023009 | 2.874360 2.766174 2.474109 -0.030141 0.057055 -0.021625 |
| 326.4 | Ag | 0.3722 | 2.871394 2.765603 2.473463 -0.029234 0.061631 -0.023816 | 2.871886 2.765404 2.475308 -0.031609 0.054455 -0.020963 |
| 331.3 | Ag | 0.5560 | 2.868274 2.773427 2.482558 -0.035661 0.055621 -0.022136 | 2.877252 2.758201 2.466688 -0.024733 0.060286 -0.022505 |
| 332.7 | Ag | 0.3704 | 2.872206 2.765546 2.474087 -0.030589 0.053409 -0.020802 | 2.871216 2.765310 2.474645 -0.030050 0.062653 -0.023955 |
| 336.3 | Ag | 0.3815 | 2.872089 2.771372 2.476712 -0.033044 0.066294 -0.025727 | 2.871369 2.759556 2.472134 -0.027567 0.049769 -0.019124 |
| 339.0 | Ag | 0.3508 | 2.870262 2.765644 2.474485 -0.032017 0.057504 -0.022199 | 2.873587 2.764866 2.474215 -0.028142 0.058438 -0.022472 |
| 340.5 | Ag | 0.3783 | 2.869843 2.762810 2.475292 -0.027226 0.050752 -0.016866 | 2.874171 2.768414 2.473574 -0.033499 0.065273 -0.027826 |
| 346.5 | Ag | 0.4550 | 2.874507 2.763721 2.474760 -0.027716 0.054009 -0.017812 | 2.870454 2.767814 2.474424 -0.032622 0.061962 -0.027109 |
| 348.1 | Ag | 0.4239 | 2.879207 2.778460 2.474560 -0.042540 0.058156 -0.023959 | 2.865251 2.753671 2.474719 -0.018634 0.057887 -0.020884 |
| 350.0 | Ag | 0.3539 | 2.873835 2.768271 2.474266 -0.032973 0.056463 -0.021366 | 2.869744 2.762936 2.474561 -0.027893 0.059592 -0.023475 |
| 379.0 | Ag | 0.3423 | 2.868901 2.762029 2.472907 -0.030396 0.057525 -0.020921 | 2.874817 2.768637 2.475750 -0.029777 0.058498 -0.023751 |
| 395.2 | Ag | 0.3396 | 2.868940 2.763407 2.474029 -0.030114 0.058317 -0.022671 | 2.875587 2.767338 2.474642 -0.029803 0.057536 -0.022240 |
| 453.1 | Ag | 0.3557 | 2.867457 2.766903 2.474687 -0.030785 0.058156 -0.023165 | 2.873571 2.763604 2.473544 -0.030769 0.058158 -0.021896 |
| 470.1 | Ag | 0.2282 | 2.873278 2.769843 2.476686 -0.028838 0.059311 -0.020689 | 2.868484 2.760403 2.471581 -0.031714 0.056544 -0.023505 |
| 498.2 | Ag | 0.3161 | 2.856776 2.765579 2.474077 -0.032485 0.060691 -0.028029 | 2.888382 2.763897 2.474114 -0.027631 0.055341 -0.016216 |
| 505.4 | Ag | 0.4063 | 2.899568 2.766512 2.476072 -0.029196 0.060507 -0.029965 | 2.852478 2.762794 2.472179 -0.030683 0.055079 -0.014669 |
| 509.9 | Ag | 0.2502 | 2.875710 2.766496 2.474119 -0.031289 0.059928 -0.025485 | 2.867710 2.764023 2.474244 -0.029163 0.056205 -0.019088 |
| 528.3 | Ag | 0.2492 | 2.949322 2.774806 2.479575 -0.028043 0.054552 -0.017700 | 2.820108 2.756433 2.469206 -0.032123 0.060548 -0.026918 |
| 540.8 | Ag | 0.4172 | 2.843707 2.758021 2.471352 -0.030896 0.056321 -0.013322 | 2.908223 2.772489 2.477208 -0.030699 0.060049 -0.031058 |
| 559.7 | Ag | 0.3626 | 2.870702 2.761652 2.473892 -0.028054 0.047487 -0.005675 | 2.893137 2.772717 2.475863 -0.032918 0.069579 -0.038133 |
| 563.1 | Ag | 0.3231 | 2.865217 2.751646 2.470914 -0.022118 0.049616 -0.012001 | 2.888621 2.780986 2.478047 -0.039086 0.066855 -0.033775 |
| 567.9 | Ag | 0.3508 | 2.867828 2.767674 2.473927 -0.032113 0.060444 -0.025766 | 2.876542 2.765605 2.474895 -0.029642 0.055749 -0.019287 |
| 579.5 | Ag | 0.4271 | 2.859992 2.734470 2.472942 -0.012236 0.058442 -0.022251 | 2.885692 2.801506 2.476839 -0.050571 0.057422 -0.021670 |
| 587.3 | Ag | 0.4384 | 2.875686 2.803570 2.474215 -0.050836 0.055193 -0.023458 | 2.873085 2.735043 2.476688 -0.011606 0.060698 -0.020084 |
| 603.3 | Ag | 0.3360 | 2.862148 2.763474 2.473590 -0.030470 0.057759 -0.021864 | 2.878627 2.767007 2.474594 -0.030688 0.058038 -0.022909 |
| 622.2 | Ag | 0.4964 | 2.811726 2.750128 2.470195 -0.029056 0.059629 -0.020792 | 2.971778 2.794668 2.482600 -0.036458 0.058180 -0.027133 |
| 664.7 | Ag | 0.4798 | 2.889412 2.775042 2.479297 -0.032419 0.048771 -0.016757 | 2.864630 2.776630 2.476092 -0.032859 0.067662 -0.027327 |
| 678.1 | Ag | 0.2194 | 2.870117 2.763097 2.470684 -0.028978 0.057159 -0.023395 | 2.873090 2.767778 2.478323 -0.030896 0.058982 -0.020898 |
| 681.4 | Ag | 0.2903 | 2.877220 2.777193 2.491507 -0.030582 0.058320 -0.023414 | 2.866358 2.754144 2.458429 -0.029157 0.057677 -0.021122 |
| 687.5 | Ag | 0.2686 | 2.869925 2.763112 2.473751 -0.028795 0.059251 -0.025120 | 2.874806 2.770868 2.476381 -0.033409 0.057108 -0.020199 |
| 692.0 | Ag | 0.3475 | 2.846872 2.722246 2.444353 -0.012801 0.055713 -0.018374 | 2.899237 2.815406 2.508200 -0.051341 0.060749 -0.027074 |
| 785.4 | Ag | 0.3457 | 2.871903 2.767260 2.475951 -0.029084 0.057627 -0.021248 | 2.871600 2.763474 2.473851 -0.031355 0.058636 -0.023303 |
| 802.8 | Ag | 0.3396 | 2.869596 2.761934 2.472580 -0.028473 0.057022 -0.020960 | 2.872802 2.767170 2.477097 -0.031248 0.059050 -0.023451 |

The mean of a mode's two senses misses the relaxed cell's ε∞ by up to 0.024, mostly because these runs sample the k-points differently. What the two senses share cancels in their difference.

So the Raman tensors, in Å²/√amu, are as follows, with one for each partner of a degenerate mode.

| cm⁻¹ | Symmetry | xx | yy | zz | yz | xz | xy |
| --- | --- | --- | --- | --- | --- | --- | --- |
| 35.6 | Ag | -0.003 | 0.049 | 0.056 | 0.030 | -0.090 | 0.105 |
| 42.1 | Ag | 0.028 | 0.069 | -0.023 | 0.039 | 0.002 | -0.015 |
| 46.3 | Ag | 0.052 | 0.116 | 0.034 | 0.024 | -0.137 | 0.134 |
| 58.0 | Ag | -0.125 | 0.093 | -0.033 | -0.062 | 0.043 | -0.066 |
| 62.7 | Ag | -0.006 | 0.001 | 0.003 | -0.070 | -0.008 | -0.054 |
| 68.3 | Ag | -0.059 | -0.091 | -0.051 | 0.038 | -0.011 | 0.007 |
| 69.6 | Ag | 0.114 | -0.042 | 0.110 | -0.048 | -0.106 | -0.124 |
| 71.5 | Ag | 0.069 | 0.006 | 0.014 | -0.047 | 0.086 | 0.051 |
| 83.1 | Ag | 0.207 | 0.063 | 0.047 | 0.010 | 0.162 | -0.040 |
| 85.0 | Ag | 0.158 | 0.226 | 0.013 | -0.074 | -0.179 | -0.151 |
| 88.5 | Ag | -0.078 | 0.100 | 0.103 | -0.016 | -0.072 | -0.083 |
| 106.2 | Ag | 0.292 | 0.501 | 0.297 | -0.067 | -0.008 | -0.229 |
| 108.5 | Ag | 0.042 | -0.085 | -0.053 | -0.114 | 0.062 | 0.203 |
| 116.7 | Ag | 0.198 | 0.681 | 0.162 | -0.454 | 0.095 | -0.138 |
| 120.6 | Ag | -0.072 | -0.534 | -0.134 | 0.326 | -0.073 | -0.150 |
| 124.2 | Ag | 0.521 | 0.440 | 0.136 | -0.023 | 0.079 | 0.058 |
| 127.7 | Ag | 0.258 | 0.105 | 0.005 | 0.018 | -0.135 | -0.152 |
| 131.9 | Ag | 0.072 | 0.178 | -0.028 | -0.268 | -0.014 | 0.057 |
| 139.1 | Ag | 0.555 | 0.285 | 0.070 | 0.094 | -0.107 | -0.118 |
| 145.4 | Ag | -0.106 | 0.083 | -0.098 | -0.142 | -0.089 | -0.155 |
| 146.3 | Ag | -0.120 | -0.181 | 0.085 | 0.098 | -0.257 | 0.342 |
| 151.2 | Ag | 0.110 | -0.168 | -0.135 | 0.184 | 0.137 | 0.244 |
| 157.9 | Ag | -0.253 | 0.151 | 0.117 | -0.197 | 0.083 | -0.470 |
| 160.7 | Ag | 0.374 | 0.135 | 0.114 | 0.024 | 0.149 | -0.384 |
| 170.2 | Ag | -0.128 | 0.122 | 0.127 | 0.132 | 0.319 | -0.033 |
| 186.1 | Ag | 0.202 | 0.220 | 0.061 | -0.142 | 0.020 | -0.096 |
| 196.3 | Ag | 0.153 | -0.080 | -0.075 | 0.060 | 0.042 | -0.134 |
| 199.0 | Ag | -0.959 | -0.079 | -0.033 | -0.154 | 0.087 | -0.178 |
| 207.4 | Ag | -0.166 | -0.187 | -0.056 | 0.078 | 0.009 | 0.168 |
| 212.6 | Ag | 1.377 | -0.046 | 0.060 | 0.363 | 0.022 | 0.031 |
| 218.0 | Ag | 0.430 | 0.005 | 0.038 | 0.093 | 0.039 | -0.058 |
| 221.4 | Ag | -1.510 | 0.132 | 0.139 | -0.384 | -0.059 | -0.049 |
| 237.4 | Ag | 0.787 | 0.198 | 0.063 | 0.073 | 0.023 | 0.063 |
| 237.8 | Ag | 0.492 | -0.450 | -0.324 | 0.153 | -0.048 | -0.026 |
| 248.1 | Ag | 2.689 | 0.076 | -0.274 | -0.408 | -0.016 | -0.012 |
| 255.6 | Ag | 2.545 | -0.040 | -0.158 | -0.063 | 0.107 | -0.052 |
| 259.8 | Ag | -0.552 | -0.065 | -0.007 | -0.048 | 0.047 | -0.100 |
| 284.9 | Ag | 0.668 | -0.125 | -0.057 | 0.087 | -0.214 | -0.011 |
| 296.2 | Ag | 0.126 | -1.059 | 0.110 | -0.114 | -0.038 | -0.026 |
| 300.8 | Ag | 0.010 | 0.309 | -0.018 | 0.035 | -0.116 | -0.170 |
| 305.5 | Ag | -0.375 | 0.031 | -0.061 | 0.116 | 0.194 | 0.152 |
| 313.7 | Ag | -0.226 | 0.094 | 0.140 | -0.069 | -0.068 | -0.424 |
| 321.6 | Ag | -0.385 | -0.168 | 0.025 | 0.004 | 0.159 | -0.112 |
| 326.4 | Ag | -0.040 | 0.016 | -0.150 | 0.193 | 0.583 | -0.232 |
| 331.3 | Ag | -0.488 | 0.828 | 0.863 | -0.594 | -0.254 | 0.020 |
| 332.7 | Ag | 0.081 | 0.019 | -0.046 | -0.044 | -0.754 | 0.257 |
| 336.3 | Ag | 0.057 | 0.936 | 0.363 | -0.434 | 1.309 | -0.523 |
| 339.0 | Ag | -0.286 | 0.067 | 0.023 | -0.334 | -0.081 | 0.023 |
| 340.5 | Ag | -0.346 | -0.448 | 0.137 | 0.501 | -1.160 | 0.876 |
| 346.5 | Ag | 0.269 | -0.272 | 0.022 | 0.326 | -0.528 | 0.618 |
| 348.1 | Ag | 0.995 | 1.767 | -0.011 | -1.705 | 0.019 | -0.219 |
| 350.0 | Ag | 0.349 | 0.456 | -0.025 | -0.434 | -0.267 | 0.180 |
| 379.0 | Ag | -0.522 | -0.583 | -0.251 | -0.055 | -0.086 | 0.250 |
| 395.2 | Ag | -0.592 | -0.350 | -0.055 | -0.028 | 0.069 | -0.039 |
| 453.1 | Ag | -0.519 | 0.280 | 0.097 | -0.001 | 0.000 | -0.108 |
| 470.1 | Ag | 0.635 | 1.250 | 0.676 | 0.381 | 0.367 | 0.373 |
| 498.2 | Ag | -3.022 | 0.161 | -0.004 | -0.464 | 0.512 | -1.130 |
| 505.4 | Ag | 3.502 | 0.277 | 0.290 | 0.110 | 0.404 | -1.137 |
| 509.9 | Ag | 0.966 | 0.299 | -0.015 | -0.257 | 0.450 | -0.773 |
| 528.3 | Ag | 15.672 | 2.228 | 1.258 | 0.495 | -0.727 | 1.118 |
| 540.8 | Ag | -4.673 | -1.048 | -0.424 | -0.014 | -0.270 | 1.285 |
| 559.7 | Ag | -1.870 | -0.922 | -0.164 | 0.405 | -1.841 | 2.705 |
| 563.1 | Ag | -2.189 | -2.745 | -0.667 | 1.587 | -1.612 | 2.037 |
| 567.9 | Ag | -0.751 | 0.178 | -0.083 | -0.213 | 0.404 | -0.558 |
| 579.5 | Ag | -1.819 | -4.744 | -0.276 | 2.713 | 0.072 | -0.041 |
| 587.3 | Ag | 0.179 | 4.724 | -0.170 | -2.705 | -0.379 | -0.232 |
| 603.3 | Ag | -1.482 | -0.318 | -0.090 | 0.020 | -0.025 | 0.094 |
| 622.2 | Ag | -9.744 | -2.712 | -0.755 | 0.451 | 0.088 | 0.386 |
| 664.7 | Ag | 1.561 | -0.100 | 0.202 | 0.028 | -1.190 | 0.666 |
| 678.1 | Ag | -0.409 | -0.645 | -1.052 | 0.264 | -0.251 | -0.344 |
| 681.4 | Ag | 1.131 | 2.399 | 3.443 | -0.148 | 0.067 | -0.239 |
| 687.5 | Ag | -0.549 | -0.873 | -0.296 | 0.519 | 0.241 | -0.554 |
| 692.0 | Ag | -4.554 | -8.101 | -5.552 | 3.352 | -0.438 | 0.757 |
| 785.4 | Ag | 0.026 | 0.331 | 0.184 | 0.199 | -0.088 | 0.180 |
| 802.8 | Ag | -0.285 | -0.466 | -0.402 | 0.247 | -0.181 | 0.222 |

### The lines of a powder

A powder sees only a tensor's mean a and its anisotropy γ, summed in squares over any partners. The activity, here for each primitive cell, is 45a² + 7γ², and the depolarisation ratio is 3γ²/(45a² + 4γ²), which is 0.75 unless the mode keeps the whole symmetry. For the strongest line, at 528 cm⁻¹ (Ag), a² = 40.7811 and γ² = 200.7933 Å⁴/amu, so 45a² + 7γ² = 3240.70. A line's area is the activity times (ν₀ − ν)⁴ (n + 1)/ν, where ν₀ is the laser's 18,797 cm⁻¹ and n is the mode's occupation, here 0.086 at 300 K. As the share of the light that is sent straight back, this line's is 570 × 10⁻⁹ per cm and steradian.

| cm⁻¹ | Symmetry | a² | γ² | Activity (Å⁴/amu) | Depolarisation | Area (strongest = 100) | Kinetic energy and motion |
| --- | --- | --- | --- | --- | --- | --- | --- |
| 35.6 | Ag | 0.0012 | 0.0628 | 0.491 | 0.62 | 1.5 | F 78% |
| 42.1 | Ag | 0.0006 | 0.0115 | 0.108 | 0.47 | 0.2 | F 69%, V 26% |
| 46.3 | Ag | 0.0045 | 0.118 | 1.03 | 0.52 | 1.9 | F 85% |
| 58.0 | Ag | 0.0005 | 0.0659 | 0.483 | 0.69 | 0.6 | F 72%, V 17% |
| 62.7 | Ag | 0 | 0.0236 | 0.165 | 0.75 | 0.2 | F 70% |
| 68.3 | Ag | 0.0045 | 0.0064 | 0.247 | 0.08 | 0.2 | F 63%, Pd 20% |
| 69.6 | Ag | 0.0037 | 0.110 | 0.937 | 0.55 | 0.8 | F 75%, V 21% |
| 71.5 | Ag | 0.0009 | 0.0404 | 0.323 | 0.60 | 0.3 | F 87% |
| 83.1 | Ag | 0.0112 | 0.107 | 1.25 | 0.34 | 0.8 | F 67%, Pd 26% |
| 85.0 | Ag | 0.0176 | 0.217 | 2.31 | 0.39 | 1.3 | F 85% |
| 88.5 | Ag | 0.0018 | 0.0691 | 0.563 | 0.58 | 0.3 | F 74% |
| 106.2 | Ag | 0.132 | 0.213 | 7.44 | 0.09 | 2.9 | F 89% |
| 108.5 | Ag | 0.0010 | 0.188 | 1.36 | 0.71 | 0.5 | F 86% |
| 116.7 | Ag | 0.120 | 0.955 | 12.1 | 0.31 | 4.0 | F 93% |
| 120.6 | Ag | 0.0608 | 0.592 | 6.88 | 0.35 | 2.1 | F 88% |
| 124.2 | Ag | 0.134 | 0.153 | 7.09 | 0.07 | 2.1 | F 74%, Pd 21% |
| 127.7 | Ag | 0.0150 | 0.174 | 1.89 | 0.38 | 0.5 | F 87% |
| 131.9 | Ag | 0.0055 | 0.258 | 2.05 | 0.61 | 0.5 | F 95% |
| 139.1 | Ag | 0.0921 | 0.280 | 6.11 | 0.16 | 1.5 | F 89% |
| 145.4 | Ag | 0.0016 | 0.191 | 1.41 | 0.68 | 0.3 | F 87% |
| 146.3 | Ag | 0.0052 | 0.635 | 4.68 | 0.69 | 1.0 | F 98% |
| 151.2 | Ag | 0.0041 | 0.406 | 3.02 | 0.67 | 0.6 | F 92% |
| 157.9 | Ag | 0 | 0.951 | 6.66 | 0.75 | 1.3 | F 90% |
| 160.7 | Ag | 0.0430 | 0.574 | 5.95 | 0.41 | 1.1 | F 81% |
| 170.2 | Ag | 0.0016 | 0.425 | 3.05 | 0.72 | 0.5 | F 94% |
| 186.1 | Ag | 0.0260 | 0.112 | 1.95 | 0.21 | 0.3 | F 73% |
| 196.3 | Ag | 0 | 0.123 | 0.863 | 0.75 | 0.1 | F 70% |
| 199.0 | Ag | 0.127 | 1.01 | 12.8 | 0.31 | 1.7 | F 83% |
| 207.4 | Ag | 0.0186 | 0.118 | 1.66 | 0.27 | 0.2 | F 83% |
| 212.6 | Ag | 0.215 | 2.28 | 25.7 | 0.36 | 3.0 | F 87% |
| 218.0 | Ag | 0.0248 | 0.208 | 2.57 | 0.32 | 0.3 | F 69%, Mn 27% |
| 221.4 | Ag | 0.171 | 3.17 | 29.9 | 0.47 | 3.3 | F 94% |
| 237.4 | Ag | 0.122 | 0.474 | 8.80 | 0.19 | 0.9 | F 70% |
| 237.8 | Ag | 0.0089 | 0.864 | 6.45 | 0.67 | 0.6 | F 88% |
| 248.1 | Ag | 0.689 | 8.36 | 89.6 | 0.39 | 8.3 | F 93% |
| 255.6 | Ag | 0.612 | 7.05 | 76.9 | 0.38 | 6.8 | F 84% |
| 259.8 | Ag | 0.0433 | 0.312 | 4.14 | 0.29 | 0.4 | F 75% |
| 284.9 | Ag | 0.0263 | 0.741 | 6.37 | 0.54 | 0.5 | F 73%, V 15% |
| 296.2 | Ag | 0.0752 | 1.43 | 13.4 | 0.47 | 0.9 | F 99% |
| 300.8 | Ag | 0.0101 | 0.229 | 2.06 | 0.50 | 0.1 | F 96% |
| 305.5 | Ag | 0.0182 | 0.358 | 3.33 | 0.48 | 0.2 | F 70%, V 26% |
| 313.7 | Ag | 0 | 0.687 | 4.81 | 0.75 | 0.3 | F 88% |
| 321.6 | Ag | 0.0310 | 0.240 | 3.07 | 0.31 | 0.2 | F 83% |
| 326.4 | Ag | 0.0033 | 1.31 | 9.34 | 0.73 | 0.6 | F 78%, V 19% |
| 331.3 | Ag | 0.161 | 3.03 | 28.4 | 0.47 | 1.7 | F 92% |
| 332.7 | Ag | 0.0003 | 1.92 | 13.5 | 0.75 | 0.8 | F 87% |
| 336.3 | Ag | 0.204 | 7.12 | 59.0 | 0.57 | 3.4 | F 98% |
| 339.0 | Ag | 0.0043 | 0.467 | 3.46 | 0.68 | 0.2 | F 83% |
| 340.5 | Ag | 0.0478 | 7.38 | 53.8 | 0.70 | 3.1 | F 90% |
| 346.5 | Ag | 0 | 2.52 | 17.6 | 0.75 | 1.0 | F 87% |
| 348.1 | Ag | 0.841 | 11.2 | 117 | 0.41 | 6.4 | F 97% |
| 350.0 | Ag | 0.0675 | 1.07 | 10.5 | 0.44 | 0.6 | F 95% |
| 379.0 | Ag | 0.204 | 0.312 | 11.4 | 0.09 | 0.6 | F 69%, V 16% |
| 395.2 | Ag | 0.110 | 0.238 | 6.63 | 0.12 | 0.3 | F 68%, V 15% |
| 453.1 | Ag | 0.0022 | 0.562 | 4.03 | 0.72 | 0.2 | F 98%; stretches Mn–F and V–F |
| 470.1 | Ag | 0.729 | 1.61 | 44.1 | 0.12 | 1.6 | F 94%; stretches V–F |
| 498.2 | Ag | 0.912 | 14.9 | 145 | 0.44 | 4.9 | F 99%; stretches V–F |
| 505.4 | Ag | 1.84 | 14.8 | 186 | 0.31 | 6.1 | F 99%; stretches V–F |
| 509.9 | Ag | 0.174 | 3.35 | 31.3 | 0.47 | 1.0 | F 93%; stretches V–F |
| 528.3 | Ag | 40.8 | 201 | 3241 | 0.23 | 100.0 | F 95% |
| 540.8 | Ag | 4.20 | 21.0 | 336 | 0.23 | 10.0 | F 79%, V 20%; stretches V–F |
| 559.7 | Ag | 0.971 | 34.8 | 287 | 0.57 | 8.2 | F 88%; stretches V–F |
| 563.1 | Ag | 3.49 | 31.3 | 376 | 0.33 | 10.7 | F 92%; stretches V–F and Mn–F |
| 567.9 | Ag | 0.0478 | 2.25 | 17.9 | 0.61 | 0.5 | F 98%; stretches V–F |
| 579.5 | Ag | 5.20 | 37.5 | 497 | 0.29 | 13.6 | F 86%; stretches V–F |
| 587.3 | Ag | 2.49 | 44.9 | 426 | 0.46 | 11.4 | F 89%; stretches V–F |
| 603.3 | Ag | 0.397 | 1.70 | 29.8 | 0.21 | 0.8 | F 61%, Mn 38%; stretches Mn–F |
| 622.2 | Ag | 19.4 | 68.1 | 1349 | 0.18 | 33.6 | F 67%, V 31%; stretches V–F |
| 664.7 | Ag | 0.307 | 7.93 | 69.3 | 0.52 | 1.6 | F 63%, V 36%; stretches V–F |
| 678.1 | Ag | 0.493 | 1.07 | 29.7 | 0.12 | 0.7 | F 97%; stretches V–F |
| 681.4 | Ag | 5.40 | 4.27 | 273 | 0.05 | 6.0 | F 99%; stretches V–F |
| 687.5 | Ag | 0.328 | 2.15 | 29.8 | 0.28 | 0.7 | F 100%; stretches V–F |
| 692.0 | Ag | 36.8 | 46.0 | 1980 | 0.07 | 43.0 | F 100%; stretches V–F |
| 785.4 | Ag | 0.0325 | 0.308 | 3.62 | 0.34 | 0.1 | F 58%, V 42%; stretches V–F |
| 802.8 | Ag | 0.148 | 0.453 | 9.82 | 0.16 | 0.2 | F 57%, V 42%; stretches V–F |

The Raman tensors are static ones, which hold for a laser well below the crystal's electronic transitions. On its k-mesh, r²SCAN+rVV10+U gives a gap of 1.57 eV and a smallest direct gap of 1.66 eV. The HSE06 run for the field gives a gap of 1.99 eV on its own mesh. The laser's 2.33 eV is above every gap calculated here, so the crystal is likely to absorb the light and scatter it resonantly.

These gaps are only a guide to where absorption starts, since semilocal functionals tend to make gaps too small, a k-mesh can miss the band edges, and excitons are left out. The modes' frequencies and symmetries don't depend on the laser, but the strengths are those of scattering far from resonance, and a spectrum measured with this laser may have different ones.

A band gap doesn't give the energies of any transitions within the d shell of Mn, the d shell of Pd and the d shell of V, which can lie below it. One near the laser's energy could change the lines' strengths.

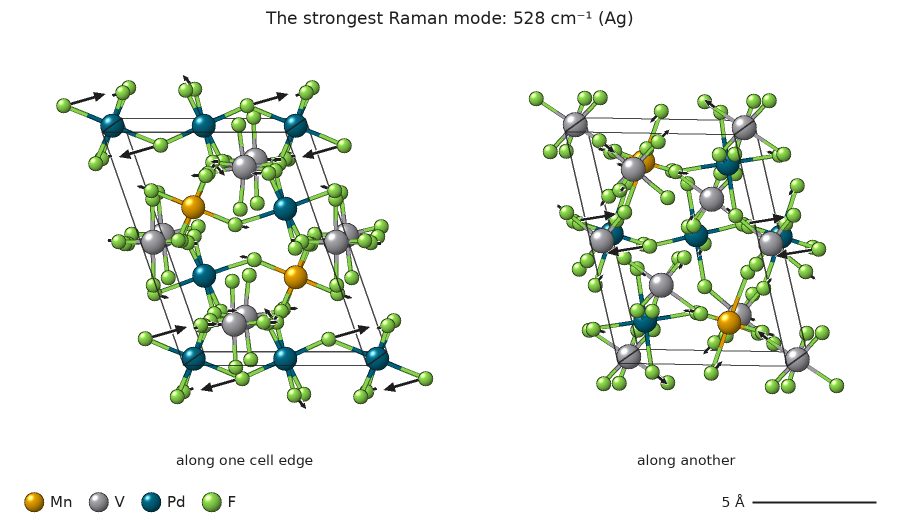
The strongest Raman mode of polymorph S324 of MnV3Pd2F21, at 528 cm⁻¹ (Ag). Its kinetic energy and motion: F 95%. The arrows give the atoms' displacements, much enlarged and seen along two edges of the cell. Those under 15% of the largest are left out.

With each line a Lorentzian of 6 cm⁻¹, an assumed width, the spectrum's peaks are as follows, in % of the tallest.

| cm⁻¹ | Height |
| --- | --- |
| 36 | 1.7 |
| 46 | 2.1 |
| 58 | 0.9 |
| 70 | 1.4 |
| 84 | 2.3 |
| 106 | 3.8 |
| 117 | 5.5 |
| 139 | 2.2 |
| 146 | 2.1 |
| 159 | 2.3 |
| 170 | 0.9 |
| 186 | 0.6 |
| 199 | 2.1 |
| 213 | 3.7 |
| 221 | 4.0 |
| 238 | 2.5 |
| 248 | 9.4 |
| 256 | 8.1 |
| 285 | 0.8 |
| 296 | 1.2 |
| 305 | 0.6 |
| 314 | 0.7 |
| 337 | 6.0 |
| 340 | 5.9 |
| 348 | 8.4 |
| 379 | 0.8 |
| 395 | 0.5 |
| 454 | 0.5 |
| 470 | 2.0 |
| 498 | 7.0 |
| 506 | 8.9 |
| 528 | 100.0 |
| 540 | 16.2 |
| 562 | 16.2 |
| 580 | 16.1 |
| 587 | 14.0 |
| 604 | 2.5 |
| 622 | 33.7 |
| 665 | 2.6 |
| 682 | 9.9 |
| 692 | 43.4 |
| 786 | 0.2 |
| 803 | 0.2 |

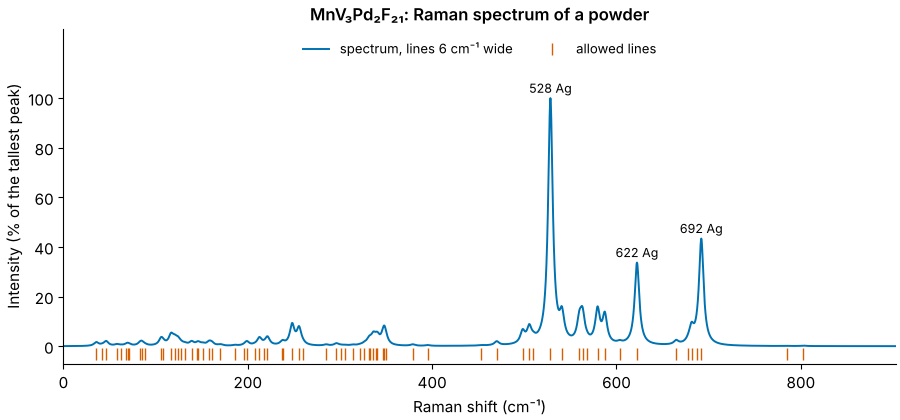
The Stokes Raman spectrum of a powder of polymorph S324 of MnV3Pd2F21, for a laser at 532 nm and 300 K, with resonance left out, with an assumed width of 6 cm⁻¹. The ticks mark every real line that symmetry allows.

### Error bars

Strong modes were repeated from a mesh of 3×3×3, which returned:

| cm⁻¹ | Symmetry | Q | At +Q | At −Q |
| --- | --- | --- | --- | --- |
| 528.3 | Ag | 0.2492 | 2.982595 2.776199 2.480976 -0.028749 0.055023 -0.018100 | 2.838208 2.758264 2.470676 -0.032896 0.061061 -0.027259 |
| 692.0 | Ag | 0.3475 | 2.869611 2.723737 2.445645 -0.013387 0.056153 -0.018620 | 2.923066 2.817434 2.509904 -0.052292 0.061362 -0.027564 |

For the mode at 528 cm⁻¹ (Ag), the tensor above, which is averaged over the symmetry, has a summed square of 256.2 Å⁴/amu. Times (8πQ/V)², with V = 759.53 Å³, that is 0.01742 for the change in ε∞. The repeat gives 0.02155, which differs by 24%, rounded up. For the mode at 692 cm⁻¹ (Ag), the tensor above, which is averaged over the symmetry, has a summed square of 141.2 Å⁴/amu. Times (8πQ/V)², with V = 759.53 Å³, that is 0.01867 for the change in ε∞. The repeat gives 0.01901, which differs by 2%, rounded up. So the strengths aren't converged with the k-points, and may be off by more than this. The order of the strongest lines isn't certain.

The error bars are numerical, and rounded up. They leave out the functional's own error, which is usually the larger, and all effects of temperature.

```
Our DFT code, HSE06 with spin, ε∞ of a frozen mode: 54 atoms (P-1 at rest), 2×2×2 k-points, 500 eV, 3.4 min (median of 21 runs) on one NVIDIA GB200 GPU
Our DFT code, HSE06 with spin, ε∞ of a frozen mode, from a finer mesh: 54 atoms (P-1 at rest), 3×3×3 k-points, 500 eV, 15.6 min (median of 4 runs) on one NVIDIA GB200 GPU
```

### Limits

The polarisability is the static one. Widths are assumed, and overtones and longitudinal lines are left out.

Further known sources of error: the mesh of k-points or wave vectors.

## Raman spectra of a single crystal: polymorph S324 of MnV3Pd2F21

The modes are from r²SCAN+rVV10 with a Hubbard U of 5 eV on Mn, 1.88 eV on Pd and 5.54 eV on V, and the response to a field from HSE06, in our DFT code. The log of the vibrations tells of the spins and the U.

A single crystal shows a mode's Raman tensor entry by entry. With the laser polarised along i and the analyser along j, a line's area goes as the square of the entry ij, summed over a degenerate mode's partners, times (ν₀ − ν)⁴ (n + 1)/ν, as in a powder. The tensors are those calculated for the Raman spectrum, in the Cartesian axes of the relaxed cell, and are printed in its log.

The largest area is that of the mode at 528 cm⁻¹ (Ag) in the geometry xx, where the squared entry is 245.6111 Å⁴/amu. With that as 100, at 532 nm and 300 K, the areas are:

| cm⁻¹ | Symmetry | xx | yy | zz | yz | xz | xy |
| --- | --- | --- | --- | --- | --- | --- | --- |
| 35.6 | Ag | 0.0 | 0.1 | 0.1 | 0.0 | 0.3 | 0.4 |
| 42.1 | Ag | 0.0 | 0.1 | 0.0 | 0.0 | 0.0 | 0.0 |
| 46.3 | Ag | 0.1 | 0.3 | 0.0 | 0.0 | 0.4 | 0.4 |
| 58.0 | Ag | 0.2 | 0.1 | 0.0 | 0.1 | 0.0 | 0.1 |
| 62.7 | Ag | 0.0 | 0.0 | 0.0 | 0.1 | 0.0 | 0.0 |
| 68.3 | Ag | 0.0 | 0.1 | 0.0 | 0.0 | 0.0 | 0.0 |
| 69.6 | Ag | 0.1 | 0.0 | 0.1 | 0.0 | 0.1 | 0.2 |
| 71.5 | Ag | 0.1 | 0.0 | 0.0 | 0.0 | 0.1 | 0.0 |
| 83.1 | Ag | 0.3 | 0.0 | 0.0 | 0.0 | 0.2 | 0.0 |
| 85.0 | Ag | 0.2 | 0.4 | 0.0 | 0.0 | 0.2 | 0.2 |
| 88.5 | Ag | 0.0 | 0.1 | 0.1 | 0.0 | 0.0 | 0.0 |
| 106.2 | Ag | 0.4 | 1.3 | 0.5 | 0.0 | 0.0 | 0.3 |
| 108.5 | Ag | 0.0 | 0.0 | 0.0 | 0.1 | 0.0 | 0.2 |
| 116.7 | Ag | 0.2 | 2.0 | 0.1 | 0.9 | 0.0 | 0.1 |
| 120.6 | Ag | 0.0 | 1.2 | 0.1 | 0.4 | 0.0 | 0.1 |
| 124.2 | Ag | 1.1 | 0.8 | 0.1 | 0.0 | 0.0 | 0.0 |
| 127.7 | Ag | 0.2 | 0.0 | 0.0 | 0.0 | 0.1 | 0.1 |
| 131.9 | Ag | 0.0 | 0.1 | 0.0 | 0.3 | 0.0 | 0.0 |
| 139.1 | Ag | 1.0 | 0.3 | 0.0 | 0.0 | 0.0 | 0.0 |
| 145.4 | Ag | 0.0 | 0.0 | 0.0 | 0.1 | 0.0 | 0.1 |
| 146.3 | Ag | 0.0 | 0.1 | 0.0 | 0.0 | 0.2 | 0.3 |
| 151.2 | Ag | 0.0 | 0.1 | 0.0 | 0.1 | 0.1 | 0.2 |
| 157.9 | Ag | 0.2 | 0.1 | 0.0 | 0.1 | 0.0 | 0.6 |
| 160.7 | Ag | 0.3 | 0.0 | 0.0 | 0.0 | 0.1 | 0.4 |
| 170.2 | Ag | 0.0 | 0.0 | 0.0 | 0.0 | 0.2 | 0.0 |
| 186.1 | Ag | 0.1 | 0.1 | 0.0 | 0.0 | 0.0 | 0.0 |
| 196.3 | Ag | 0.0 | 0.0 | 0.0 | 0.0 | 0.0 | 0.0 |
| 199.0 | Ag | 1.6 | 0.0 | 0.0 | 0.0 | 0.0 | 0.1 |
| 207.4 | Ag | 0.0 | 0.1 | 0.0 | 0.0 | 0.0 | 0.0 |
| 212.6 | Ag | 3.0 | 0.0 | 0.0 | 0.2 | 0.0 | 0.0 |
| 218.0 | Ag | 0.3 | 0.0 | 0.0 | 0.0 | 0.0 | 0.0 |
| 221.4 | Ag | 3.3 | 0.0 | 0.0 | 0.2 | 0.0 | 0.0 |
| 237.4 | Ag | 0.8 | 0.1 | 0.0 | 0.0 | 0.0 | 0.0 |
| 237.8 | Ag | 0.3 | 0.3 | 0.1 | 0.0 | 0.0 | 0.0 |
| 248.1 | Ag | 8.8 | 0.0 | 0.1 | 0.2 | 0.0 | 0.0 |
| 255.6 | Ag | 7.5 | 0.0 | 0.0 | 0.0 | 0.0 | 0.0 |
| 259.8 | Ag | 0.3 | 0.0 | 0.0 | 0.0 | 0.0 | 0.0 |
| 284.9 | Ag | 0.4 | 0.0 | 0.0 | 0.0 | 0.0 | 0.0 |
| 296.2 | Ag | 0.0 | 1.0 | 0.0 | 0.0 | 0.0 | 0.0 |
| 300.8 | Ag | 0.0 | 0.1 | 0.0 | 0.0 | 0.0 | 0.0 |
| 305.5 | Ag | 0.1 | 0.0 | 0.0 | 0.0 | 0.0 | 0.0 |
| 313.7 | Ag | 0.0 | 0.0 | 0.0 | 0.0 | 0.0 | 0.2 |
| 321.6 | Ag | 0.1 | 0.0 | 0.0 | 0.0 | 0.0 | 0.0 |
| 326.4 | Ag | 0.0 | 0.0 | 0.0 | 0.0 | 0.3 | 0.0 |
| 331.3 | Ag | 0.2 | 0.5 | 0.6 | 0.3 | 0.1 | 0.0 |
| 332.7 | Ag | 0.0 | 0.0 | 0.0 | 0.0 | 0.4 | 0.1 |
| 336.3 | Ag | 0.0 | 0.7 | 0.1 | 0.1 | 1.3 | 0.2 |
| 339.0 | Ag | 0.1 | 0.0 | 0.0 | 0.1 | 0.0 | 0.0 |
| 340.5 | Ag | 0.1 | 0.2 | 0.0 | 0.2 | 1.0 | 0.6 |
| 346.5 | Ag | 0.1 | 0.1 | 0.0 | 0.1 | 0.2 | 0.3 |
| 348.1 | Ag | 0.7 | 2.3 | 0.0 | 2.1 | 0.0 | 0.0 |
| 350.0 | Ag | 0.1 | 0.2 | 0.0 | 0.1 | 0.1 | 0.0 |
| 379.0 | Ag | 0.2 | 0.2 | 0.0 | 0.0 | 0.0 | 0.0 |
| 395.2 | Ag | 0.2 | 0.1 | 0.0 | 0.0 | 0.0 | 0.0 |
| 453.1 | Ag | 0.1 | 0.0 | 0.0 | 0.0 | 0.0 | 0.0 |
| 470.1 | Ag | 0.2 | 0.7 | 0.2 | 0.1 | 0.1 | 0.1 |
| 498.2 | Ag | 4.0 | 0.0 | 0.0 | 0.1 | 0.1 | 0.6 |
| 505.4 | Ag | 5.3 | 0.0 | 0.0 | 0.0 | 0.1 | 0.6 |
| 509.9 | Ag | 0.4 | 0.0 | 0.0 | 0.0 | 0.1 | 0.3 |
| 528.3 | Ag | 100.0 | 2.0 | 0.6 | 0.1 | 0.2 | 0.5 |
| 540.8 | Ag | 8.6 | 0.4 | 0.1 | 0.0 | 0.0 | 0.7 |
| 559.7 | Ag | 1.3 | 0.3 | 0.0 | 0.1 | 1.3 | 2.8 |
| 563.1 | Ag | 1.8 | 2.8 | 0.2 | 0.9 | 1.0 | 1.6 |
| 567.9 | Ag | 0.2 | 0.0 | 0.0 | 0.0 | 0.1 | 0.1 |
| 579.5 | Ag | 1.2 | 8.1 | 0.0 | 2.7 | 0.0 | 0.0 |
| 587.3 | Ag | 0.0 | 7.9 | 0.0 | 2.6 | 0.1 | 0.0 |
| 603.3 | Ag | 0.8 | 0.0 | 0.0 | 0.0 | 0.0 | 0.0 |
| 622.2 | Ag | 31.2 | 2.4 | 0.2 | 0.1 | 0.0 | 0.0 |
| 664.7 | Ag | 0.7 | 0.0 | 0.0 | 0.0 | 0.4 | 0.1 |
| 678.1 | Ag | 0.0 | 0.1 | 0.3 | 0.0 | 0.0 | 0.0 |
| 681.4 | Ag | 0.4 | 1.7 | 3.5 | 0.0 | 0.0 | 0.0 |
| 687.5 | Ag | 0.1 | 0.2 | 0.0 | 0.1 | 0.0 | 0.1 |
| 692.0 | Ag | 5.9 | 18.8 | 8.8 | 3.2 | 0.1 | 0.2 |
| 785.4 | Ag | 0.0 | 0.0 | 0.0 | 0.0 | 0.0 | 0.0 |
| 802.8 | Ag | 0.0 | 0.1 | 0.0 | 0.0 | 0.0 | 0.0 |

The Raman tensors are static ones, which hold for a laser well below the crystal's electronic transitions. On its k-mesh, r²SCAN+rVV10+U gives a gap of 1.57 eV and a smallest direct gap of 1.66 eV. The HSE06 run for the field gives a gap of 1.99 eV on its own mesh. The laser's 2.33 eV is above every gap calculated here, so the crystal is likely to absorb the light and scatter it resonantly.

These gaps are only a guide to where absorption starts, since semilocal functionals tend to make gaps too small, a k-mesh can miss the band edges, and excitons are left out. The modes' frequencies and symmetries don't depend on the laser, but the strengths are those of scattering far from resonance, and a spectrum measured with this laser may have different ones.

A band gap doesn't give the energies of any transitions within the d shell of Mn, the d shell of Pd and the d shell of V, which can lie below it. One near the laser's energy could change the lines' strengths.

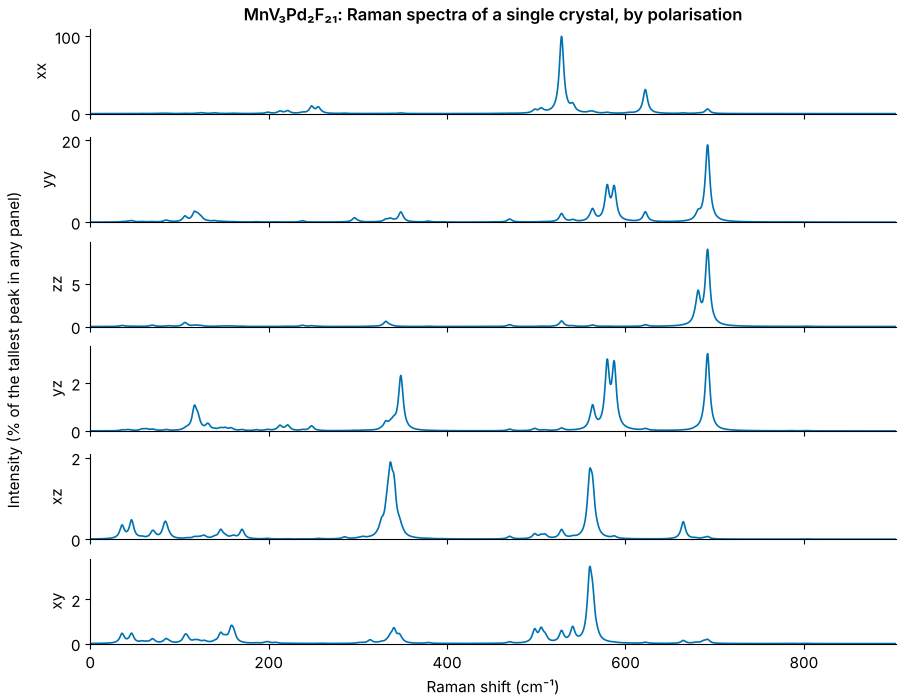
The Raman spectra of a single crystal of polymorph S324 of MnV3Pd2F21 at 532 nm and 300 K, with resonance left out. Each panel's two letters are the Cartesian axes along which the incoming and the scattered light are polarised, and each has its own scale. Lines are drawn 6 cm⁻¹ wide.

## The vibrations under pressure: polymorph S324 of MnV3Pd2F21

The modes are from r²SCAN+rVV10 with a Hubbard U of 5 eV on Mn, 1.88 eV on Pd and 5.54 eV on V, in our DFT code. The log of the vibrations tells of the spins and the U.

Pressure shortens bonds and usually raises their frequencies, and a mode that falls instead may point to a coming distortion. The elastic constants and the atoms' shifts under strain, from strained cells, gave the cell and the atoms for a small pressure of each sign. Each of those cells then had its force constants calculated as the relaxed one had, by displacements of 0.015 Å in r²SCAN+rVV10 with a Hubbard U of 5 eV on Mn, 1.88 eV on Pd and 5.54 eV on V, in our DFT code.

### The squeezed cell

Its vectors, as rows in Å, are:

```
 7.4260   0.0003  -0.0206
 0.0529  11.0892   0.0042
 3.6827   5.2111   9.1049
```

It returned this stress in GPa, positive in tension:

```
-0.2620   0.0000   0.0012
 0.0000  -0.2617   0.0007
 0.0012   0.0007  -0.2632
```

So its pressure is +0.2689 GPa from the relaxed cell's -0.0066, at a volume -1.20% from it. The largest force left on an atom is 8.6 meV/Å. Its displaced cells returned these forces in eV/Å, with the shifts in Å:

```
at rest
F1 0.00021 -0.00047 0.00823
F2 0.00007 -0.00016 -0.00763
F3 -0.00045 0.00084 -0.00809
F4 -0.00014 -0.00086 0.00852
F5 0.00009 -0.00010 0.00000
F6 -0.00015 0.00001 -0.00023
F7 0.00031 0.00140 -0.00045
F8 0.00180 -0.00280 0.00022
F9 0.00152 0.00191 0.00020
F10 0.00085 -0.00122 -0.00087
F11 -0.00159 -0.00202 0.00022
F12 -0.00144 0.00233 -0.00056
F13 -0.00147 -0.00206 0.00025
F14 -0.00055 0.00120 0.00056
F15 0.00006 0.00042 0.00741
F16 -0.00006 -0.00042 -0.00741
F17 0.00012 0.00045 -0.00710
F18 -0.00012 -0.00045 0.00710
F19 -0.00067 -0.00002 -0.00027
F20 0.00067 0.00002 0.00027
F21 0.00118 0.00204 -0.00067
F22 0.00179 -0.00208 0.00029
F23 0.00120 0.00155 -0.00031
F24 0.00130 -0.00144 -0.00010
F25 -0.00118 -0.00204 0.00067
F26 -0.00179 0.00208 -0.00029
F27 -0.00120 -0.00155 0.00031
F28 -0.00130 0.00144 0.00010
F29 -0.00007 0.00016 0.00763
F30 -0.00021 0.00047 -0.00823
F31 0.00014 0.00086 -0.00852
F32 0.00045 -0.00084 0.00809
F33 0.00015 -0.00001 0.00023
F34 -0.00009 0.00010 0.00000
F35 0.00159 0.00202 -0.00022
F36 0.00144 -0.00233 0.00056
F37 0.00147 0.00206 -0.00025
F38 0.00055 -0.00120 -0.00056
F39 -0.00031 -0.00140 0.00045
F40 -0.00180 0.00280 -0.00022
F41 -0.00152 -0.00191 -0.00020
F42 -0.00085 0.00122 0.00087
V1 0.00000 0.00000 0.00000
V2 0.00000 0.00000 0.00000
V3 -0.00070 -0.00122 -0.00036
V4 -0.00050 -0.00036 -0.00062
V5 0.00070 0.00122 0.00036
V6 0.00050 0.00036 0.00062
Mn1 -0.00063 0.00004 0.00027
Mn2 0.00063 -0.00004 -0.00027
Pd1 -0.00034 0.00016 0.00023
Pd2 0.00034 -0.00016 -0.00023
Pd3 0.00000 0.00000 0.00000
Pd4 0.00000 0.00000 0.00000

F1 moved by 0.01500 0.00000 -0.00004
F1 -0.04109 -0.00057 -0.00529
F2 -0.00060 -0.00015 -0.00767
F3 -0.00030 0.00086 -0.00794
F4 -0.00029 -0.00088 0.00843
F5 -0.00023 -0.00002 0.00007
F6 -0.00064 -0.00009 -0.00020
F7 0.00064 0.00181 -0.00057
F8 0.00194 -0.00293 0.00021
F9 0.00124 0.00142 0.00012
F10 0.00067 -0.00079 -0.00086
F11 -0.00143 -0.00179 0.00021
F12 -0.00105 0.00177 -0.00036
F13 -0.00113 -0.00195 0.00005
F14 -0.00007 0.00106 0.00010
F15 0.00008 0.00042 0.00739
F16 0.01181 -0.00043 -0.00731
F17 -0.00001 0.00042 -0.00707
F18 0.00024 -0.00049 0.00730
F19 -0.00134 0.00013 -0.00043
F20 0.00079 0.00009 0.00041
F21 0.00110 0.00191 -0.00051
F22 0.00222 -0.00273 0.00056
F23 0.00343 0.00106 -0.00169
F24 0.00320 -0.00125 -0.00088
F25 -0.00109 -0.00194 0.00061
F26 -0.00171 0.00197 -0.00028
F27 -0.00163 -0.00214 0.00010
F28 -0.00158 0.00180 0.00014
F29 -0.00008 0.00013 0.00763
F30 -0.00014 0.00046 -0.00826
F31 0.00151 0.00080 -0.00789
F32 0.00098 -0.00086 0.00839
F33 0.00061 -0.00006 0.00018
F34 0.00059 0.00018 -0.00005
F35 0.00496 0.01133 -0.01707
F36 0.00426 -0.01459 -0.01633
F37 0.00199 0.00236 0.00016
F38 0.00062 -0.00097 -0.00022
F39 0.00649 0.01267 0.01883
F40 0.00364 -0.00889 0.01683
F41 0.00065 -0.00348 0.00073
F42 0.00081 0.00243 0.00262
V1 -0.00026 0.00050 -0.00043
V2 -0.00154 -0.00025 -0.00046
V3 0.00985 -0.00009 0.01157
V4 0.00083 -0.00012 -0.00053
V5 -0.00026 0.00128 0.00037
V6 -0.00546 0.00039 -0.00051
Mn1 -0.00026 -0.00108 -0.00108
Mn2 -0.00025 -0.00218 0.00127
Pd1 -0.00014 0.00062 0.00076
Pd2 -0.00046 0.00214 -0.00174
Pd3 -0.00105 -0.00355 0.00135
Pd4 -0.00105 0.00427 -0.00078

F1 moved by -0.01500 0.00000 0.00004
F1 0.04183 -0.00033 0.02421
F2 0.00073 -0.00018 -0.00754
F3 -0.00059 0.00081 -0.00824
F4 0.00000 -0.00083 0.00861
F5 0.00040 -0.00019 -0.00009
F6 0.00035 0.00012 -0.00025
F7 -0.00002 0.00100 -0.00033
F8 0.00167 -0.00268 0.00022
F9 0.00179 0.00242 0.00028
F10 0.00103 -0.00164 -0.00088
F11 -0.00176 -0.00225 0.00024
F12 -0.00183 0.00289 -0.00077
F13 -0.00180 -0.00219 0.00044
F14 -0.00102 0.00135 0.00101
F15 0.00004 0.00041 0.00738
F16 -0.01193 -0.00044 -0.00808
F17 0.00025 0.00049 -0.00714
F18 -0.00048 -0.00041 0.00689
F19 0.00000 -0.00017 -0.00010
F20 0.00055 -0.00005 0.00011
F21 0.00127 0.00216 -0.00083
F22 0.00136 -0.00142 0.00001
F23 -0.00095 0.00199 0.00101
F24 -0.00055 -0.00158 0.00065
F25 -0.00126 -0.00212 0.00072
F26 -0.00186 0.00219 -0.00031
F27 -0.00078 -0.00095 0.00051
F28 -0.00103 0.00108 0.00008
F29 -0.00006 0.00020 0.00761
F30 -0.00029 0.00048 -0.00822
F31 -0.00125 0.00091 -0.00915
F32 -0.00009 -0.00082 0.00778
F33 -0.00032 0.00003 0.00028
F34 -0.00076 0.00002 0.00006
F35 -0.00174 -0.00746 0.01693
F36 -0.00129 0.01012 0.01775
F37 0.00094 0.00177 -0.00066
F38 0.00048 -0.00145 -0.00091
F39 -0.00709 -0.01519 -0.01750
F40 -0.00724 0.01427 -0.01693
F41 -0.00375 -0.00026 -0.00117
F42 -0.00255 -0.00007 -0.00095
V1 0.00026 -0.00051 0.00047
V2 0.00154 0.00026 0.00048
V3 -0.01167 -0.00242 -0.01541
V4 -0.00182 -0.00061 -0.00070
V5 0.00167 0.00117 0.00041
V6 0.00647 0.00032 0.00179
Mn1 -0.00101 0.00122 0.00167
Mn2 0.00150 0.00206 -0.00182
Pd1 -0.00054 -0.00027 -0.00027
Pd2 0.00113 -0.00247 0.00128
Pd3 0.00106 0.00353 -0.00138
Pd4 0.00104 -0.00430 0.00073

F1 moved by 0.00007 0.01500 0.00001
F1 -0.00009 -0.04292 -0.00947
F2 0.00008 -0.00075 -0.00911
F3 -0.00048 0.00080 -0.00828
F4 -0.00012 -0.00031 0.00854
F5 0.00030 0.00038 0.00095
F6 -0.00069 0.00373 -0.00083
F7 0.00088 0.00233 -0.00076
F8 0.00136 -0.00211 0.00017
F9 0.00207 0.00316 0.00060
F10 0.00043 -0.00002 -0.00065
F11 -0.00112 -0.00128 0.00012
F12 -0.00214 0.00344 -0.00095
F13 -0.00173 -0.00222 0.00059
F14 0.00004 0.00063 -0.00022
F15 0.00003 0.00054 0.00699
F16 -0.00001 0.01136 -0.00746
F17 0.00013 0.00086 -0.00696
F18 -0.00011 -0.00084 0.00695
F19 -0.00051 0.00034 -0.00063
F20 0.00091 0.00014 0.00063
F21 0.00122 0.00208 -0.00051
F22 0.00141 -0.00140 0.00004
F23 -0.00027 0.00097 0.00039
F24 0.00265 -0.00231 -0.00088
F25 -0.00103 -0.00169 0.00046
F26 -0.00190 0.00219 -0.00021
F27 -0.00062 -0.00038 0.00050
F28 -0.00185 0.00266 0.00046
F29 -0.00008 0.00026 0.00775
F30 -0.00022 0.00074 -0.00816
F31 0.00017 0.00015 -0.00840
F32 0.00050 -0.00138 0.00831
F33 -0.00003 0.00010 0.00028
F34 -0.00021 0.00028 -0.00015
F35 0.00975 0.00503 -0.01675
F36 -0.00950 0.00487 0.01998
F37 0.00102 0.00155 -0.00073
F38 0.00067 -0.00113 -0.00023
F39 0.01201 0.00451 0.01802
F40 -0.01201 0.00778 -0.01711
F41 -0.00339 -0.00221 -0.00127
F42 0.00054 0.00118 0.00182
V1 0.00029 -0.00068 0.00006
V2 0.00008 0.00150 0.00004
V3 0.00063 0.01236 0.01200
V4 -0.00068 -0.00416 -0.00092
V5 0.00083 -0.00163 0.00081
V6 0.00055 0.00482 0.00085
Mn1 -0.00166 -0.00079 -0.00127
Mn2 -0.00032 -0.00218 0.00155
Pd1 0.00025 -0.00037 -0.00076
Pd2 0.00110 -0.00240 0.00145
Pd3 -0.00264 -0.00351 0.00120
Pd4 0.00352 -0.00408 0.00113

F1 moved by -0.00007 -0.01500 -0.00001
F1 0.00065 0.04215 0.02827
F2 0.00006 0.00040 -0.00612
F3 -0.00041 0.00087 -0.00790
F4 -0.00017 -0.00140 0.00851
F5 -0.00014 -0.00061 -0.00100
F6 0.00038 -0.00351 0.00035
F7 -0.00026 0.00048 -0.00013
F8 0.00225 -0.00349 0.00026
F9 0.00097 0.00067 -0.00020
F10 0.00125 -0.00241 -0.00109
F11 -0.00207 -0.00276 0.00033
F12 -0.00074 0.00122 -0.00018
F13 -0.00120 -0.00191 -0.00011
F14 -0.00114 0.00178 0.00132
F15 0.00009 0.00029 0.00778
F16 -0.00014 -0.01221 -0.00793
F17 0.00010 0.00004 -0.00725
F18 -0.00012 -0.00006 0.00725
F19 -0.00082 -0.00037 0.00010
F20 0.00042 -0.00010 -0.00011
F21 0.00114 0.00199 -0.00083
F22 0.00216 -0.00275 0.00054
F23 0.00271 0.00213 -0.00102
F24 -0.00003 -0.00056 0.00066
F25 -0.00133 -0.00237 0.00087
F26 -0.00168 0.00197 -0.00037
F27 -0.00178 -0.00272 0.00011
F28 -0.00075 0.00022 -0.00024
F29 -0.00005 0.00007 0.00749
F30 -0.00020 0.00020 -0.00831
F31 0.00011 0.00156 -0.00863
F32 0.00039 -0.00030 0.00785
F33 0.00031 -0.00012 0.00018
F34 0.00004 -0.00007 0.00016
F35 -0.00672 -0.00094 0.01659
F36 0.01212 -0.00950 -0.01841
F37 0.00191 0.00258 0.00023
F38 0.00043 -0.00130 -0.00090
F39 -0.01237 -0.00734 -0.01674
F40 0.00861 -0.00217 0.01700
F41 0.00032 -0.00159 0.00086
F42 -0.00226 0.00124 -0.00011
V1 -0.00029 0.00066 -0.00002
V2 -0.00008 -0.00149 -0.00001
V3 -0.00215 -0.01516 -0.01583
V4 -0.00032 0.00343 -0.00033
V5 0.00058 0.00407 -0.00003
V6 0.00044 -0.00411 0.00038
Mn1 0.00042 0.00092 0.00187
Mn2 0.00157 0.00207 -0.00209
Pd1 -0.00094 0.00071 0.00125
Pd2 -0.00041 0.00207 -0.00191
Pd3 0.00261 0.00349 -0.00123
Pd4 -0.00347 0.00405 -0.00117

F1 moved by 0.00497 0.00703 0.01228
F1 -0.02653 -0.03532 -0.36729
F2 -0.00038 -0.00158 0.00602
F3 -0.00025 0.00104 -0.00668
F4 -0.00019 -0.00069 0.00806
F5 0.00049 0.00173 0.00226
F6 -0.00021 -0.00122 -0.00115
F7 0.00073 0.00205 -0.00067
F8 0.00093 -0.00129 0.00013
F9 0.00135 0.00220 -0.00003
F10 0.00107 -0.00207 -0.00145
F11 -0.00058 -0.00029 0.00010
F12 -0.00172 0.00277 -0.00080
F13 -0.00127 -0.00035 0.00198
F14 -0.00098 0.00080 0.00107
F15 0.00006 0.00057 0.01014
F16 0.00567 0.00728 0.02094
F17 0.00001 0.00040 -0.00643
F18 0.00002 -0.00105 0.00816
F19 -0.00130 -0.00115 0.00004
F20 0.00138 0.00096 0.00170
F21 0.00157 0.00251 0.00024
F22 0.00369 -0.00478 0.00169
F23 -0.00114 0.00237 0.00147
F24 0.00143 -0.00402 -0.00110
F25 -0.00250 -0.00408 0.00195
F26 -0.00231 0.00266 0.00039
F27 -0.00168 -0.00245 -0.00030
F28 -0.00151 0.00214 0.00007
F29 -0.00006 0.00005 0.01065
F30 -0.00021 0.00065 -0.00767
F31 0.00089 0.00048 -0.01025
F32 0.00113 -0.00097 0.00963
F33 0.00100 0.00002 -0.00045
F34 0.00012 -0.00038 -0.00010
F35 -0.00552 -0.00642 -0.00452
F36 -0.01555 0.01299 0.00953
F37 0.00240 0.00197 0.00051
F38 0.00015 0.00120 0.00158
F39 0.02129 0.02035 0.01830
F40 0.00749 -0.01198 0.00441
F41 -0.00041 -0.00644 -0.00113
F42 0.00219 0.00405 0.00437
V1 -0.00044 0.00231 -0.01291
V2 -0.00104 -0.00147 -0.00451
V3 0.01335 0.01322 0.30464
V4 0.00014 -0.00072 -0.00057
V5 0.00038 -0.00189 -0.00292
V6 -0.00152 0.00450 -0.00003
Mn1 -0.00285 -0.00651 -0.00624
Mn2 0.00241 0.00410 -0.00095
Pd1 0.00100 -0.00401 -0.00361
Pd2 -0.00129 0.00409 -0.00152
Pd3 -0.00038 -0.00083 0.00591
Pd4 -0.00051 0.00253 0.00737

F1 moved by -0.00497 -0.00703 -0.01228
F1 0.02717 0.03508 0.35997
F2 0.00055 0.00135 -0.02148
F3 -0.00063 0.00064 -0.00948
F4 -0.00009 -0.00103 0.00898
F5 -0.00031 -0.00195 -0.00229
F6 -0.00007 0.00118 0.00069
F7 -0.00012 0.00073 -0.00022
F8 0.00267 -0.00431 0.00031
F9 0.00167 0.00162 0.00042
F10 0.00063 -0.00037 -0.00029
F11 -0.00261 -0.00375 0.00035
F12 -0.00115 0.00187 -0.00032
F13 -0.00167 -0.00377 -0.00147
F14 -0.00011 0.00158 0.00004
F15 0.00006 0.00025 0.00472
F16 -0.00550 -0.00771 -0.03477
F17 0.00022 0.00050 -0.00778
F18 -0.00026 0.00016 0.00607
F19 -0.00005 0.00109 -0.00058
F20 -0.00005 -0.00090 -0.00115
F21 0.00079 0.00157 -0.00158
F22 -0.00012 0.00063 -0.00110
F23 0.00355 0.00076 -0.00204
F24 0.00113 0.00113 0.00090
F25 0.00015 0.00002 -0.00061
F26 -0.00126 0.00150 -0.00097
F27 -0.00074 -0.00066 0.00091
F28 -0.00110 0.00073 0.00013
F29 -0.00007 0.00028 0.00458
F30 -0.00022 0.00028 -0.00878
F31 -0.00061 0.00124 -0.00678
F32 -0.00023 -0.00072 0.00654
F33 -0.00069 -0.00005 0.00090
F34 -0.00029 0.00059 0.00011
F35 0.00872 0.01047 0.00373
F36 0.01799 -0.01737 -0.00839
F37 0.00054 0.00214 -0.00101
F38 0.00096 -0.00360 -0.00268
F39 -0.02104 -0.02233 -0.01676
F40 -0.01103 0.01738 -0.00504
F41 -0.00262 0.00262 0.00073
F42 -0.00400 -0.00164 -0.00267
V1 0.00042 -0.00235 0.01290
V2 0.00101 0.00151 0.00449
V3 -0.01572 -0.01772 -0.28252
V4 -0.00113 0.00002 -0.00065
V5 0.00103 0.00437 0.00358
V6 0.00262 -0.00386 0.00117
Mn1 0.00159 0.00658 0.00677
Mn2 -0.00114 -0.00418 0.00044
Pd1 -0.00169 0.00429 0.00403
Pd2 0.00195 -0.00439 0.00109
Pd3 0.00046 0.00092 -0.00582
Pd4 0.00039 -0.00242 -0.00731

F2 moved by 0.01500 0.00000 -0.00004
F1 -0.00045 -0.00045 0.00786
F2 -0.04153 -0.00090 -0.01390
F3 -0.00059 0.00084 -0.00812
F4 -0.00003 -0.00086 0.00850
F5 -0.00080 0.00024 -0.00016
F6 -0.00041 -0.00002 -0.00020
F7 0.00041 0.00151 -0.00043
F8 0.00208 -0.00321 0.00034
F9 0.00160 0.00176 -0.00006
F10 0.00130 -0.00135 -0.00133
F11 -0.00139 -0.00177 0.00012
F12 -0.00126 0.00212 -0.00054
F13 -0.00181 -0.00254 0.00016
F14 -0.00080 0.00174 0.00063
F15 0.00012 0.00041 0.00739
F16 -0.00007 -0.00044 -0.00746
F17 0.00060 0.00047 -0.00736
F18 0.00101 -0.00043 0.00659
F19 0.00001 0.00009 -0.00032
F20 0.00138 0.00012 0.00027
F21 0.00537 0.01499 0.01613
F22 0.00744 -0.01309 0.01806
F23 0.00360 0.00085 0.00077
F24 0.00428 -0.00048 0.00195
F25 0.00256 0.00827 -0.01675
F26 0.00274 -0.01124 -0.01808
F27 -0.00067 -0.00125 0.00071
F28 -0.00104 0.00147 0.00037
F29 0.01182 0.00020 0.00795
F30 -0.00022 0.00045 -0.00821
F31 0.00054 0.00084 -0.00842
F32 0.00031 -0.00085 0.00807
F33 0.00017 -0.00001 0.00021
F34 -0.00073 0.00027 -0.00017
F35 0.00175 0.00221 -0.00033
F36 0.00150 -0.00240 0.00054
F37 0.00108 0.00154 -0.00043
F38 0.00033 -0.00071 -0.00055
F39 -0.00039 -0.00149 0.00053
F40 -0.00145 0.00223 0.00001
F41 0.00016 -0.00297 -0.00175
F42 0.00078 0.00195 0.00017
V1 0.01055 0.00094 0.00610
V2 0.00135 0.00011 -0.00001
V3 -0.00094 -0.00087 -0.00041
V4 -0.00193 -0.00038 -0.00039
V5 -0.00004 0.00140 0.00036
V6 -0.00544 0.00051 0.00100
Mn1 -0.00165 -0.00360 0.00149
Mn2 -0.00028 -0.00232 0.00147
Pd1 -0.00120 0.00380 -0.00076
Pd2 -0.00040 0.00217 -0.00149
Pd3 0.00030 -0.00072 -0.00091
Pd4 0.00038 0.00081 0.00079

F2 moved by -0.01500 0.00000 0.00004
F1 0.00089 -0.00048 0.00857
F2 0.04150 0.00041 -0.00390
F3 -0.00030 0.00084 -0.00805
F4 -0.00025 -0.00085 0.00855
F5 0.00097 -0.00045 0.00015
F6 0.00011 0.00005 -0.00025
F7 0.00022 0.00130 -0.00047
F8 0.00153 -0.00239 0.00010
F9 0.00143 0.00208 0.00047
F10 0.00039 -0.00108 -0.00041
F11 -0.00180 -0.00227 0.00033
F12 -0.00162 0.00255 -0.00059
F13 -0.00113 -0.00159 0.00034
F14 -0.00030 0.00065 0.00048
F15 0.00000 0.00043 0.00744
F16 -0.00005 -0.00040 -0.00735
F17 -0.00037 0.00043 -0.00684
F18 -0.00125 -0.00047 0.00760
F19 -0.00135 -0.00015 -0.00021
F20 -0.00004 -0.00008 0.00026
F21 -0.00297 -0.01115 -0.01781
F22 -0.00388 0.00915 -0.01784
F23 -0.00113 0.00219 -0.00135
F24 -0.00157 -0.00233 -0.00206
F25 -0.00496 -0.01217 0.01779
F26 -0.00635 0.01516 0.01713
F27 -0.00173 -0.00186 -0.00010
F28 -0.00156 0.00142 -0.00015
F29 -0.01196 0.00016 0.00787
F30 -0.00021 0.00048 -0.00821
F31 -0.00025 0.00087 -0.00860
F32 0.00058 -0.00083 0.00810
F33 0.00012 -0.00001 0.00025
F34 0.00056 -0.00008 0.00018
F35 0.00142 0.00181 -0.00011
F36 0.00137 -0.00225 0.00059
F37 0.00186 0.00258 -0.00007
F38 0.00077 -0.00170 -0.00057
F39 -0.00023 -0.00131 0.00037
F40 -0.00215 0.00336 -0.00044
F41 -0.00325 -0.00079 0.00143
F42 -0.00252 0.00042 0.00159
V1 -0.01038 -0.00077 -0.00290
V2 -0.00135 -0.00010 0.00001
V3 -0.00046 -0.00156 -0.00036
V4 0.00093 -0.00035 -0.00087
V5 0.00144 0.00103 0.00031
V6 0.00642 0.00021 0.00021
Mn1 0.00037 0.00372 -0.00090
Mn2 0.00156 0.00227 -0.00201
Pd1 0.00054 -0.00345 0.00125
Pd2 0.00107 -0.00247 0.00104
Pd3 -0.00030 0.00068 0.00087
Pd4 -0.00039 -0.00086 -0.00084

F2 moved by 0.00007 0.01500 0.00001
F1 0.00022 -0.00103 0.00677
F2 -0.00087 -0.04492 -0.03621
F3 -0.00045 0.00138 -0.00808
F4 -0.00013 -0.00088 0.00839
F5 0.00087 0.00378 -0.00055
F6 -0.00046 0.00061 0.00080
F7 0.00070 0.00200 -0.00049
F8 0.00120 -0.00180 -0.00011
F9 0.00149 0.00210 0.00058
F10 0.00138 -0.00178 -0.00159
F11 -0.00110 -0.00119 -0.00011
F12 -0.00185 0.00297 -0.00061
F13 -0.00093 -0.00085 0.00057
F14 -0.00100 0.00240 0.00080
F15 0.00006 0.00067 0.00747
F16 -0.00005 -0.00033 -0.00728
F17 0.00011 -0.00005 -0.00684
F18 -0.00008 -0.00113 0.00704
F19 -0.00073 0.00015 -0.00043
F20 0.00081 0.00024 0.00022
F21 0.01285 0.00961 0.01775
F22 -0.00800 0.00122 -0.01638
F23 -0.00054 0.00083 -0.00128
F24 0.00327 -0.00198 0.00088
F25 0.00780 0.00159 -0.01716
F26 -0.01287 0.00856 0.01720
F27 -0.00158 -0.00201 -0.00012
F28 -0.00103 0.00133 0.00048
F29 0.00002 0.01207 0.00946
F30 -0.00025 0.00056 -0.00840
F31 0.00014 0.00049 -0.00866
F32 0.00047 -0.00045 0.00821
F33 -0.00013 0.00007 0.00056
F34 0.00000 0.00041 -0.00035
F35 0.00175 0.00234 -0.00041
F36 0.00138 -0.00225 0.00066
F37 0.00194 0.00311 -0.00014
F38 0.00000 0.00028 -0.00005
F39 -0.00026 -0.00134 0.00056
F40 -0.00210 0.00337 -0.00042
F41 -0.00275 -0.00198 0.00062
F42 0.00064 0.00055 -0.00019
V1 0.00095 0.01506 0.02314
V2 -0.00009 -0.00372 -0.00029
V3 -0.00056 -0.00179 -0.00043
V4 -0.00069 0.00102 -0.00073
V5 0.00085 -0.00137 0.00058
V6 0.00029 0.00481 0.00110
Mn1 -0.00397 -0.00367 0.00167
Mn2 -0.00027 -0.00209 0.00171
Pd1 0.00221 -0.00342 0.00148
Pd2 0.00102 -0.00219 0.00115
Pd3 -0.00062 -0.00063 -0.00116
Pd4 0.00094 -0.00072 -0.00137

F2 moved by -0.00007 -0.01500 -0.00001
F1 0.00021 0.00012 0.00968
F2 0.00099 0.04426 0.01870
F3 -0.00044 0.00030 -0.00810
F4 -0.00015 -0.00083 0.00866
F5 -0.00072 -0.00419 0.00056
F6 0.00016 -0.00055 -0.00122
F7 -0.00008 0.00081 -0.00040
F8 0.00241 -0.00380 0.00054
F9 0.00154 0.00175 -0.00017
F10 0.00030 -0.00065 -0.00015
F11 -0.00209 -0.00285 0.00056
F12 -0.00103 0.00169 -0.00051
F13 -0.00200 -0.00328 -0.00008
F14 -0.00009 -0.00001 0.00031
F15 0.00006 0.00017 0.00736
F16 -0.00006 -0.00050 -0.00754
F17 0.00012 0.00095 -0.00736
F18 -0.00016 0.00023 0.00714
F19 -0.00061 -0.00020 -0.00010
F20 0.00052 -0.00019 0.00030
F21 -0.01080 -0.00559 -0.01955
F22 0.01142 -0.00545 0.01670
F23 0.00298 0.00225 0.00068
F24 -0.00063 -0.00090 -0.00107
F25 -0.00998 -0.00570 0.01818
F26 0.00955 -0.00440 -0.01818
F27 -0.00082 -0.00109 0.00074
F28 -0.00157 0.00156 -0.00025
F29 -0.00015 -0.01176 0.00635
F30 -0.00018 0.00037 -0.00802
F31 0.00014 0.00122 -0.00837
F32 0.00043 -0.00123 0.00796
F33 0.00042 -0.00009 -0.00010
F34 -0.00018 -0.00022 0.00036
F35 0.00143 0.00168 -0.00003
F36 0.00150 -0.00240 0.00047
F37 0.00099 0.00101 -0.00037
F38 0.00110 -0.00268 -0.00107
F39 -0.00036 -0.00147 0.00034
F40 -0.00150 0.00221 0.00000
F41 -0.00031 -0.00184 -0.00100
F42 -0.00236 0.00186 0.00193
V1 -0.00090 -0.01438 -0.02009
V2 0.00009 0.00373 0.00031
V3 -0.00085 -0.00062 -0.00034
V4 -0.00031 -0.00175 -0.00053
V5 0.00055 0.00379 0.00009
V6 0.00069 -0.00408 0.00015
Mn1 0.00275 0.00377 -0.00108
Mn2 0.00156 0.00204 -0.00225
Pd1 -0.00291 0.00375 -0.00100
Pd2 -0.00036 0.00190 -0.00160
Pd3 0.00061 0.00060 0.00113
Pd4 -0.00091 0.00069 0.00133

F2 moved by 0.00497 0.00703 0.01228
F1 -0.00004 -0.00201 0.02202
F2 -0.01959 -0.04362 -0.36174
F3 -0.00054 0.00101 -0.00862
F4 0.00006 -0.00063 0.00987
F5 -0.00017 -0.00120 -0.00149
F6 -0.00100 0.00166 0.00187
F7 0.00117 0.00283 -0.00053
F8 0.00146 -0.00227 -0.00001
F9 0.00233 0.00432 0.00209
F10 0.00030 -0.00157 -0.00026
F11 -0.00159 -0.00200 0.00023
F12 -0.00230 0.00379 -0.00069
F13 -0.00152 -0.00158 0.00016
F14 -0.00029 0.00027 0.00002
F15 0.00005 0.00062 0.00780
F16 0.00010 -0.00050 -0.00439
F17 0.00005 0.00046 -0.00565
F18 0.00032 -0.00071 0.00457
F19 -0.00049 -0.00052 -0.00034
F20 0.00043 0.00015 -0.00066
F21 0.01997 0.02437 0.01583
F22 0.01221 -0.01715 0.00697
F23 0.00297 -0.00145 -0.00072
F24 0.00636 0.00000 0.00317
F25 -0.00798 -0.01061 -0.00370
F26 -0.01803 0.01520 0.00666
F27 -0.00014 -0.00136 0.00117
F28 -0.00127 0.00315 0.00196
F29 0.00387 0.00683 0.03572
F30 -0.00022 0.00061 -0.00537
F31 0.00036 0.00034 -0.00757
F32 0.00051 -0.00090 0.00873
F33 -0.00059 0.00058 0.00135
F34 -0.00069 -0.00103 0.00037
F35 0.00025 0.00001 0.00104
F36 0.00097 -0.00173 0.00122
F37 0.00100 0.00113 -0.00097
F38 0.00040 -0.00022 -0.00079
F39 0.00017 -0.00090 0.00116
F40 0.00008 -0.00001 0.00122
F41 -0.00284 0.00016 0.00197
F42 -0.00050 -0.00190 -0.00089
V1 0.00846 0.02528 0.28439
V2 0.00035 -0.00037 0.00020
V3 -0.00158 0.00112 -0.01307
V4 -0.00173 -0.00220 -0.00493
V5 0.00084 -0.00162 -0.00281
V6 -0.00301 0.00418 0.00142
Mn1 -0.00075 -0.00035 0.00862
Mn2 0.00252 0.00415 -0.00120
Pd1 -0.00035 0.00151 0.00568
Pd2 -0.00127 0.00421 -0.00155
Pd3 -0.00120 -0.00467 -0.00449
Pd4 0.00212 -0.00487 -0.00499

F2 moved by -0.00497 -0.00703 -0.01228
F1 0.00042 0.00098 -0.00532
F2 0.01867 0.04324 0.37050
F3 -0.00035 0.00068 -0.00755
F4 -0.00034 -0.00108 0.00715
F5 0.00036 0.00108 0.00149
F6 0.00070 -0.00160 -0.00231
F7 -0.00054 -0.00002 -0.00037
F8 0.00213 -0.00331 0.00043
F9 0.00070 -0.00050 -0.00170
F10 0.00139 -0.00084 -0.00148
F11 -0.00157 -0.00200 0.00021
F12 -0.00057 0.00086 -0.00044
F13 -0.00141 -0.00254 0.00036
F14 -0.00081 0.00213 0.00109
F15 0.00007 0.00022 0.00701
F16 -0.00023 -0.00033 -0.01041
F17 0.00018 0.00045 -0.00855
F18 -0.00054 -0.00019 0.00961
F19 -0.00085 0.00047 -0.00019
F20 0.00092 -0.00010 0.00121
F21 -0.01842 -0.02121 -0.01778
F22 -0.00876 0.01326 -0.00624
F23 -0.00057 0.00453 0.00010
F24 -0.00359 -0.00286 -0.00333
F25 0.00560 0.00652 0.00540
F26 0.01485 -0.01125 -0.00717
F27 -0.00228 -0.00172 -0.00055
F28 -0.00136 -0.00027 -0.00177
F29 -0.00426 -0.00689 -0.02152
F30 -0.00021 0.00033 -0.01114
F31 -0.00007 0.00136 -0.00950
F32 0.00039 -0.00078 0.00745
F33 0.00089 -0.00062 -0.00090
F34 0.00052 0.00125 -0.00036
F35 0.00292 0.00402 -0.00148
F36 0.00191 -0.00293 -0.00009
F37 0.00194 0.00299 0.00048
F38 0.00070 -0.00218 -0.00030
F39 -0.00079 -0.00191 -0.00027
F40 -0.00368 0.00560 -0.00166
F41 -0.00021 -0.00403 -0.00241
F42 -0.00115 0.00436 0.00262
V1 -0.00667 -0.02392 -0.30746
V2 -0.00035 0.00035 -0.00021
V3 0.00019 -0.00352 0.01236
V4 0.00077 0.00145 0.00372
V5 0.00055 0.00400 0.00361
V6 0.00391 -0.00336 -0.00006
Mn1 -0.00064 0.00030 -0.00822
Mn2 -0.00126 -0.00425 0.00063
Pd1 -0.00024 -0.00128 -0.00527
Pd2 0.00196 -0.00455 0.00108
Pd3 0.00119 0.00468 0.00450
Pd4 -0.00210 0.00492 0.00503

F3 moved by 0.01500 0.00000 -0.00004
F1 0.00036 -0.00050 0.00843
F2 -0.00008 -0.00017 -0.00768
F3 -0.03780 0.00311 -0.05146
F4 -0.00060 -0.00091 0.00724
F5 -0.00138 -0.00065 -0.00043
F6 -0.00037 -0.00003 -0.00019
F7 0.00472 0.00046 0.00210
F8 0.00653 -0.00225 0.00217
F9 0.00161 0.00198 0.00026
F10 0.00091 -0.00122 -0.00076
F11 0.00172 -0.00078 -0.00092
F12 0.00066 0.00145 -0.00086
F13 0.00013 0.00708 -0.01218
F14 0.00171 -0.00555 -0.01026
F15 0.00153 0.00043 0.00781
F16 0.00041 -0.00046 -0.00712
F17 0.00019 0.00051 -0.00710
F18 -0.00004 -0.00051 0.00707
F19 0.00048 0.00003 -0.00010
F20 0.00198 -0.00001 0.00027
F21 0.00071 0.00128 -0.00050
F22 0.00125 -0.00135 0.00008
F23 0.00158 0.00205 -0.00009
F24 0.00147 -0.00170 -0.00006
F25 -0.00159 -0.00255 0.00078
F26 -0.00229 0.00277 -0.00046
F27 -0.00081 -0.00085 0.00079
F28 -0.00139 0.00150 0.00029
F29 -0.00020 0.00018 0.00774
F30 0.00033 0.00052 -0.00764
F31 0.00017 0.00084 -0.00816
F32 0.00618 -0.00185 0.01263
F33 0.00012 -0.00012 0.00033
F34 -0.00110 0.00014 -0.00017
F35 0.00212 0.00245 -0.00056
F36 0.00182 -0.00269 0.00060
F37 0.01012 0.01317 0.01262
F38 0.00820 -0.01352 0.00728
F39 -0.00011 -0.00160 0.00073
F40 -0.00115 0.00235 0.00016
F41 -0.00150 -0.00200 -0.00026
F42 -0.00065 0.00101 0.00078
V1 0.00199 -0.00025 -0.00005
V2 0.01149 -0.00200 0.03916
V3 -0.00275 -0.00072 -0.00103
V4 -0.00086 -0.00073 -0.00124
V5 -0.01080 0.00099 -0.00096
V6 -0.00022 0.00052 0.00026
Mn1 -0.00285 0.00485 0.00347
Mn2 -0.00017 0.00213 0.00138
Pd1 -0.00151 -0.00461 -0.00075
Pd2 -0.00053 -0.00344 -0.00245
Pd3 0.00029 0.00111 -0.00109
Pd4 0.00001 0.00012 0.00007

F3 moved by -0.01500 0.00000 0.00004
F1 0.00007 -0.00043 0.00805
F2 0.00022 -0.00016 -0.00757
F3 0.03586 -0.00128 0.03313
F4 0.00034 -0.00078 0.00979
F5 0.00156 0.00044 0.00042
F6 0.00007 0.00005 -0.00027
F7 -0.00398 0.00227 -0.00289
F8 -0.00280 -0.00328 -0.00166
F9 0.00142 0.00185 0.00014
F10 0.00078 -0.00120 -0.00099
F11 -0.00493 -0.00321 0.00138
F12 -0.00354 0.00317 -0.00024
F13 -0.00320 -0.01114 0.01241
F14 -0.00290 0.00794 0.01127
F15 -0.00138 0.00040 0.00701
F16 -0.00053 -0.00037 -0.00769
F17 0.00004 0.00037 -0.00709
F18 -0.00019 -0.00037 0.00713
F19 -0.00181 -0.00007 -0.00043
F20 -0.00064 0.00006 0.00025
F21 0.00165 0.00278 -0.00084
F22 0.00233 -0.00280 0.00050
F23 0.00083 0.00105 -0.00051
F24 0.00115 -0.00118 -0.00016
F25 -0.00076 -0.00151 0.00055
F26 -0.00129 0.00139 -0.00012
F27 -0.00159 -0.00225 -0.00018
F28 -0.00122 0.00137 -0.00007
F29 0.00007 0.00014 0.00751
F30 -0.00075 0.00042 -0.00880
F31 0.00011 0.00084 -0.00883
F32 -0.00534 0.00014 0.00401
F33 0.00017 0.00008 0.00013
F34 0.00092 0.00007 0.00018
F35 0.00106 0.00158 0.00012
F36 0.00106 -0.00197 0.00053
F37 -0.00723 -0.00919 -0.01345
F38 -0.00712 0.01130 -0.00870
F39 -0.00051 -0.00121 0.00017
F40 -0.00245 0.00325 -0.00059
F41 -0.00153 -0.00184 -0.00015
F42 -0.00104 0.00143 0.00097
V1 -0.00199 0.00024 0.00004
V2 -0.01029 0.00182 -0.03667
V3 0.00134 -0.00170 0.00028
V4 -0.00012 0.00000 -0.00004
V5 0.01213 0.00146 0.00164
V6 0.00120 0.00021 0.00093
Mn1 0.00156 -0.00478 -0.00289
Mn2 0.00146 -0.00226 -0.00196
Pd1 0.00086 0.00490 0.00127
Pd2 0.00119 0.00311 0.00198
Pd3 -0.00028 -0.00107 0.00106
Pd4 -0.00001 -0.00008 -0.00009

F3 moved by 0.00007 0.01500 0.00001
F1 0.00024 -0.00051 0.00850
F2 0.00007 0.00038 -0.00774
F3 0.00152 -0.03483 0.02665
F4 -0.00017 -0.00170 0.00857
F5 -0.00108 0.00513 0.00062
F6 0.00028 0.00050 -0.00112
F7 -0.00298 0.00053 -0.00178
F8 0.00504 -0.00433 0.00173
F9 0.00159 0.00199 0.00006
F10 0.00051 -0.00057 -0.00047
F11 -0.00336 -0.00382 0.00113
F12 -0.00040 0.00134 -0.00077
F13 0.00687 0.00569 -0.01287
F14 -0.00602 0.00556 0.01224
F15 -0.00001 -0.00030 0.00733
F16 -0.00004 -0.00080 -0.00782
F17 0.00013 0.00064 -0.00748
F18 -0.00010 -0.00003 0.00697
F19 -0.00109 0.00004 -0.00032
F20 0.00021 0.00023 0.00021
F21 0.00206 0.00395 -0.00123
F22 0.00098 -0.00061 0.00003
F23 0.00196 0.00277 0.00030
F24 0.00080 -0.00065 -0.00007
F25 -0.00032 -0.00029 0.00032
F26 -0.00271 0.00384 -0.00072
F27 -0.00083 -0.00086 0.00074
F28 -0.00145 0.00166 -0.00007
F29 -0.00008 0.00055 0.00734
F30 -0.00023 -0.00007 -0.00806
F31 0.00014 0.00106 -0.00840
F32 -0.00053 0.00421 0.00615
F33 0.00039 0.00008 -0.00006
F34 0.00032 0.00033 0.00056
F35 0.00098 0.00114 0.00035
F36 0.00166 -0.00248 0.00034
F37 0.00936 0.00480 0.01056
F38 -0.00909 0.00667 -0.00943
F39 -0.00054 -0.00150 0.00025
F40 -0.00134 0.00210 0.00015
F41 -0.00114 -0.00126 -0.00008
F42 -0.00163 0.00246 0.00158
V1 0.00007 -0.00585 0.00081
V2 -0.00201 0.01173 -0.02910
V3 -0.00071 0.00065 -0.00021
V4 -0.00050 -0.00118 0.00001
V5 0.00129 0.00906 0.00001
V6 0.00047 -0.00245 0.00044
Mn1 0.00393 -0.00445 -0.00183
Mn2 0.00199 -0.00276 -0.00269
Pd1 -0.00345 -0.00394 -0.00167
Pd2 -0.00056 -0.00236 -0.00216
Pd3 0.00071 -0.00088 0.00111
Pd4 -0.00121 -0.00062 0.00109

F3 moved by -0.00007 -0.01500 -0.00001
F1 0.00019 -0.00043 0.00798
F2 0.00007 -0.00070 -0.00752
F3 -0.00270 0.03700 -0.04510
F4 -0.00009 0.00001 0.00843
F5 0.00119 -0.00509 -0.00061
F6 -0.00058 -0.00049 0.00070
F7 0.00366 0.00229 0.00092
F8 -0.00138 -0.00127 -0.00127
F9 0.00145 0.00183 0.00035
F10 0.00117 -0.00186 -0.00128
F11 0.00017 -0.00021 -0.00068
F12 -0.00249 0.00331 -0.00035
F13 -0.00969 -0.00983 0.01301
F14 0.00498 -0.00310 -0.01132
F15 0.00012 0.00113 0.00746
F16 -0.00008 -0.00003 -0.00699
F17 0.00009 0.00023 -0.00672
F18 -0.00012 -0.00085 0.00724
F19 -0.00024 -0.00009 -0.00021
F20 0.00113 -0.00018 0.00032
F21 0.00030 0.00012 -0.00011
F22 0.00260 -0.00354 0.00055
F23 0.00046 0.00033 -0.00090
F24 0.00181 -0.00224 -0.00015
F25 -0.00204 -0.00378 0.00101
F26 -0.00087 0.00032 0.00013
F27 -0.00158 -0.00223 -0.00014
F28 -0.00116 0.00123 0.00030
F29 -0.00006 -0.00022 0.00791
F30 -0.00020 0.00101 -0.00840
F31 0.00013 0.00063 -0.00860
F32 0.00142 -0.00587 0.01049
F33 -0.00010 -0.00012 0.00052
F34 -0.00050 -0.00011 -0.00055
F35 0.00220 0.00289 -0.00080
F36 0.00123 -0.00219 0.00079
F37 -0.00647 -0.00056 -0.01127
F38 0.00999 -0.00906 0.00800
F39 -0.00008 -0.00132 0.00066
F40 -0.00226 0.00350 -0.00058
F41 -0.00190 -0.00257 -0.00032
F42 -0.00007 -0.00001 0.00018
V1 -0.00006 0.00585 -0.00079
V2 0.00234 -0.01263 0.03190
V3 -0.00071 -0.00307 -0.00055
V4 -0.00049 0.00044 -0.00127
V5 0.00008 -0.00665 0.00074
V6 0.00050 0.00318 0.00074
Mn1 -0.00515 0.00454 0.00242
Mn2 -0.00070 0.00264 0.00213
Pd1 0.00276 0.00425 0.00215
Pd2 0.00121 0.00201 0.00168
Pd3 -0.00073 0.00091 -0.00114
Pd4 0.00123 0.00064 -0.00112

F3 moved by 0.00497 0.00703 0.01228
F1 0.00040 -0.00065 0.00986
F2 -0.00001 0.00010 -0.00822
F3 -0.04643 0.01245 -0.32647
F4 -0.00162 -0.00140 0.02382
F5 -0.00248 0.00584 -0.00157
F6 -0.00073 -0.00097 0.00067
F7 0.00404 -0.00037 0.00177
F8 0.00824 -0.00181 0.00193
F9 0.00107 0.00102 0.00065
F10 -0.00093 0.00189 0.00123
F11 -0.00194 -0.00096 -0.00027
F12 -0.00022 0.00030 0.00005
F13 -0.00961 -0.01112 -0.00737
F14 -0.01251 0.01416 0.01086
F15 0.00091 0.00003 0.00529
F16 0.00039 -0.00078 -0.00629
F17 -0.00044 0.00064 -0.00409
F18 -0.00024 -0.00042 0.00762
F19 -0.00085 0.00062 -0.00040
F20 0.00121 0.00021 -0.00042
F21 0.00135 0.00237 -0.00102
F22 0.00071 -0.00012 -0.00029
F23 0.00175 0.00246 0.00003
F24 0.00180 -0.00241 -0.00016
F25 -0.00061 -0.00039 0.00009
F26 -0.00255 0.00324 -0.00076
F27 0.00107 0.00188 0.00263
F28 -0.00067 0.00058 0.00070
F29 -0.00013 0.00045 0.00812
F30 0.00021 0.00041 -0.00664
F31 0.00012 0.00062 -0.00503
F32 0.00538 -0.00071 0.04248
F33 -0.00022 -0.00063 0.00099
F34 -0.00043 0.00165 0.00071
F35 0.00051 0.00132 0.00081
F36 0.00233 -0.00422 0.00162
F37 0.02060 0.01914 0.01318
F38 0.00809 -0.01329 -0.00658
F39 -0.00043 -0.00305 0.00165
F40 -0.00026 0.00191 0.00079
F41 -0.00192 -0.00289 -0.00038
F42 -0.00148 0.00246 0.00143
V1 0.00114 -0.00372 0.00067
V2 0.03447 -0.01680 0.25920
V3 -0.00248 0.00260 -0.00506
V4 -0.00100 -0.00216 -0.01363
V5 -0.00773 0.00440 0.00015
V6 0.00029 0.00048 -0.00329
Mn1 0.00290 -0.00152 0.00771
Mn2 0.00430 -0.00774 -0.00458
Pd1 -0.00362 -0.00525 0.00559
Pd2 -0.00246 -0.00776 -0.00464
Pd3 -0.00053 0.00424 -0.00274
Pd4 0.00127 0.00370 -0.00242

F3 moved by -0.00497 -0.00703 -0.01228
F1 0.00003 -0.00028 0.00660
F2 0.00015 -0.00042 -0.00702
F3 0.04703 -0.01490 0.33011
F4 0.00124 -0.00034 -0.00650
F5 0.00261 -0.00595 0.00154
F6 0.00045 0.00101 -0.00116
F7 -0.00340 0.00315 -0.00268
F8 -0.00441 -0.00378 -0.00142
F9 0.00195 0.00280 -0.00026
F10 0.00262 -0.00432 -0.00297
F11 -0.00120 -0.00307 0.00069
F12 -0.00261 0.00434 -0.00120
F13 0.00662 0.00686 0.00818
F14 0.01163 -0.01192 -0.00982
F15 -0.00079 0.00079 0.00949
F16 -0.00051 -0.00005 -0.00852
F17 0.00066 0.00025 -0.01009
F18 0.00001 -0.00047 0.00657
F19 -0.00049 -0.00067 -0.00013
F20 0.00013 -0.00016 0.00095
F21 0.00101 0.00169 -0.00032
F22 0.00288 -0.00404 0.00089
F23 0.00066 0.00063 -0.00065
F24 0.00080 -0.00045 -0.00005
F25 -0.00174 -0.00367 0.00126
F26 -0.00102 0.00092 0.00017
F27 -0.00348 -0.00499 -0.00202
F28 -0.00193 0.00228 -0.00049
F29 0.00000 -0.00013 0.00714
F30 -0.00064 0.00051 -0.00985
F31 0.00017 0.00109 -0.01206
F32 -0.00478 -0.00118 -0.02736
F33 0.00052 0.00061 -0.00055
F34 0.00026 -0.00146 -0.00070
F35 0.00268 0.00272 -0.00126
F36 0.00054 -0.00041 -0.00050
F37 -0.01827 -0.01550 -0.01411
F38 -0.00693 0.01085 0.00568
F39 -0.00020 0.00025 -0.00077
F40 -0.00337 0.00370 -0.00123
F41 -0.00110 -0.00092 -0.00002
F42 -0.00020 -0.00004 0.00031
V1 -0.00116 0.00371 -0.00069
V2 -0.03536 0.02169 -0.27840
V3 0.00113 -0.00508 0.00434
V4 0.00004 0.00147 0.01237
V5 0.00899 -0.00182 0.00069
V6 0.00070 0.00021 0.00459
Mn1 -0.00419 0.00171 -0.00712
Mn2 -0.00303 0.00767 0.00398
Pd1 0.00294 0.00558 -0.00507
Pd2 0.00314 0.00751 0.00417
Pd3 0.00054 -0.00426 0.00278
Pd4 -0.00130 -0.00373 0.00247

F4 moved by 0.01500 0.00000 -0.00004
F1 0.00007 -0.00044 0.00822
F2 0.00018 -0.00015 -0.00744
F3 -0.00094 0.00078 -0.00967
F4 -0.03834 0.00004 -0.03868
F5 -0.00011 -0.00024 0.00012
F6 -0.00108 -0.00002 -0.00025
F7 0.00324 0.00227 -0.00134
F8 0.00389 -0.00357 -0.00022
F9 0.00542 0.01389 -0.01195
F10 0.00385 -0.00910 -0.01305
F11 0.00249 -0.00245 0.00236
F12 0.00250 0.00263 0.00104
F13 -0.00139 -0.00204 0.00025
F14 -0.00038 0.00103 0.00050
F15 0.00058 0.00047 0.00785
F16 -0.00020 -0.00039 -0.00735
F17 0.00081 -0.00022 0.00224
F18 -0.00002 -0.00046 0.00790
F19 -0.00180 0.00012 -0.00055
F20 0.00073 -0.00016 0.00048
F21 0.00139 0.00201 -0.00046
F22 0.00228 -0.00238 0.00061
F23 0.00124 0.00150 -0.00032
F24 0.00157 -0.00171 -0.00023
F25 -0.00073 -0.00148 0.00028
F26 -0.00161 0.00186 -0.00025
F27 0.00561 0.00730 0.01218
F28 0.00386 -0.00746 0.00752
F29 0.00033 0.00016 0.00773
F30 0.00115 0.00049 -0.00789
F31 0.00027 0.00085 -0.00831
F32 0.00048 -0.00081 0.00802
F33 0.00081 0.00004 0.00001
F34 0.00118 0.00016 0.00021
F35 0.00115 0.00145 -0.00005
F36 0.00089 -0.00153 0.00032
F37 0.00170 0.00255 0.00008
F38 0.00046 -0.00120 -0.00035
F39 -0.00069 -0.00192 0.00055
F40 -0.00227 0.00342 -0.00036
F41 -0.00116 -0.00136 -0.00005
F42 -0.00070 0.00090 0.00094
V1 -0.00156 0.00002 -0.00051
V2 -0.00022 -0.00012 -0.00018
V3 0.00122 -0.00154 -0.00043
V4 0.01901 -0.00288 0.04145
V5 -0.01032 0.00089 -0.00069
V6 -0.00026 0.00039 -0.00023
Mn1 -0.00049 0.00117 -0.00091
Mn2 -0.00018 0.00201 0.00191
Pd1 -0.00032 0.00025 0.00036
Pd2 -0.00046 -0.00304 -0.00197
Pd3 -0.00159 0.00357 0.00195
Pd4 -0.00156 -0.00555 -0.00135

F4 moved by -0.01500 0.00000 0.00004
F1 0.00036 -0.00049 0.00825
F2 -0.00004 -0.00017 -0.00782
F3 0.00002 0.00087 -0.00652
F4 0.03950 -0.00189 0.05764
F5 0.00027 0.00004 -0.00014
F6 0.00078 0.00006 -0.00019
F7 -0.00259 0.00050 0.00043
F8 -0.00028 -0.00200 0.00064
F9 -0.00228 -0.01020 0.01261
F10 -0.00208 0.00669 0.01144
F11 -0.00578 -0.00153 -0.00201
F12 -0.00548 0.00196 -0.00223
F13 -0.00156 -0.00207 0.00024
F14 -0.00071 0.00138 0.00062
F15 -0.00047 0.00036 0.00695
F16 0.00008 -0.00044 -0.00748
F17 -0.00031 0.00112 -0.01682
F18 -0.00020 -0.00041 0.00628
F19 0.00047 -0.00019 0.00002
F20 0.00061 0.00022 0.00005
F21 0.00098 0.00208 -0.00089
F22 0.00130 -0.00179 -0.00002
F23 0.00118 0.00160 -0.00028
F24 0.00104 -0.00118 0.00001
F25 -0.00162 -0.00260 0.00105
F26 -0.00196 0.00232 -0.00035
F27 -0.00801 -0.01027 -0.01132
F28 -0.00649 0.01025 -0.00707
F29 -0.00046 0.00017 0.00752
F30 -0.00161 0.00044 -0.00859
F31 0.00000 0.00083 -0.00873
F32 0.00041 -0.00084 0.00814
F33 -0.00052 -0.00007 0.00045
F34 -0.00135 0.00003 -0.00020
F35 0.00204 0.00258 -0.00039
F36 0.00199 -0.00312 0.00081
F37 0.00124 0.00155 -0.00058
F38 0.00063 -0.00121 -0.00077
F39 0.00007 -0.00088 0.00035
F40 -0.00134 0.00217 -0.00008
F41 -0.00188 -0.00247 -0.00035
F42 -0.00099 0.00155 0.00081
V1 0.00153 -0.00003 0.00053
V2 0.00022 0.00012 0.00024
V3 -0.00262 -0.00089 -0.00029
V4 -0.02171 0.00233 -0.04492
V5 0.01179 0.00155 0.00147
V6 0.00124 0.00033 0.00149
Mn1 -0.00077 -0.00113 0.00149
Mn2 0.00143 -0.00204 -0.00242
Pd1 -0.00035 0.00004 0.00012
Pd2 0.00115 0.00274 0.00153
Pd3 0.00159 -0.00354 -0.00198
Pd4 0.00154 0.00558 0.00130

F4 moved by 0.00007 0.01500 0.00001
F1 0.00019 0.00008 0.00814
F2 0.00006 -0.00019 -0.00734
F3 -0.00047 0.00001 -0.00819
F4 0.00106 -0.03788 0.04358
F5 -0.00012 0.00043 -0.00097
F6 -0.00025 0.00568 0.00081
F7 -0.00118 -0.00015 0.00022
F8 0.00299 -0.00386 -0.00005
F9 0.01206 0.01400 -0.01352
F10 -0.00629 0.00470 0.01265
F11 -0.00475 -0.00318 -0.00089
F12 0.00137 0.00077 0.00076
F13 -0.00126 -0.00182 0.00009
F14 -0.00090 0.00190 0.00097
F15 0.00005 -0.00012 0.00762
F16 -0.00009 -0.00001 -0.00773
F17 0.00098 0.00470 -0.00881
F18 -0.00009 -0.00022 0.00723
F19 0.00002 0.00017 0.00035
F20 0.00046 0.00016 -0.00005
F21 0.00098 0.00194 -0.00088
F22 0.00219 -0.00272 0.00062
F23 0.00171 0.00231 -0.00026
F24 0.00070 -0.00039 0.00041
F25 -0.00185 -0.00303 0.00134
F26 -0.00151 0.00193 -0.00050
F27 0.00440 -0.00068 0.00980
F28 -0.00781 0.00537 -0.00685
F29 -0.00008 -0.00020 0.00722
F30 -0.00026 -0.00024 -0.00826
F31 0.00015 0.00131 -0.00872
F32 0.00039 -0.00064 0.00766
F33 0.00086 0.00012 -0.00002
F34 -0.00086 0.00017 -0.00012
F35 0.00255 0.00382 -0.00062
F36 0.00046 -0.00047 0.00013
F37 0.00177 0.00262 0.00012
F38 0.00046 -0.00110 -0.00079
F39 0.00047 0.00007 0.00006
F40 -0.00256 0.00423 -0.00041
F41 -0.00064 -0.00042 0.00052
F42 -0.00132 0.00203 0.00096
V1 0.00007 0.00184 0.00011
V2 0.00000 -0.00079 0.00087
V3 -0.00060 -0.00702 0.00038
V4 -0.00406 0.01368 -0.03239
V5 0.00115 0.00895 -0.00007
V6 0.00023 -0.00257 0.00055
Mn1 0.00075 -0.00097 0.00182
Mn2 0.00193 -0.00306 -0.00317
Pd1 -0.00109 -0.00052 0.00115
Pd2 -0.00058 -0.00189 -0.00178
Pd3 0.00283 -0.00305 -0.00142
Pd4 -0.00466 -0.00578 -0.00235

F4 moved by -0.00007 -0.01500 -0.00001
F1 0.00024 -0.00101 0.00834
F2 0.00007 -0.00014 -0.00792
F3 -0.00043 0.00167 -0.00795
F4 -0.00066 0.03576 -0.02425
F5 0.00029 -0.00061 0.00093
F6 -0.00004 -0.00594 -0.00132
F7 0.00181 0.00295 -0.00111
F8 0.00063 -0.00174 0.00048
F9 -0.00927 -0.01027 0.01438
F10 0.00790 -0.00717 -0.01415
F11 0.00153 -0.00086 0.00131
F12 -0.00429 0.00388 -0.00190
F13 -0.00167 -0.00230 0.00041
F14 -0.00019 0.00050 0.00014
F15 0.00007 0.00095 0.00719
F16 -0.00003 -0.00082 -0.00709
F17 -0.00061 -0.00383 -0.00582
F18 -0.00014 -0.00068 0.00694
F19 -0.00135 -0.00023 -0.00088
F20 0.00088 -0.00011 0.00058
F21 0.00138 0.00214 -0.00047
F22 0.00139 -0.00144 -0.00004
F23 0.00070 0.00080 -0.00035
F24 0.00191 -0.00249 -0.00063
F25 -0.00050 -0.00104 0.00000
F26 -0.00206 0.00224 -0.00009
F27 -0.00677 -0.00252 -0.00904
F28 0.00526 -0.00244 0.00728
F29 -0.00006 0.00053 0.00803
F30 -0.00016 0.00117 -0.00818
F31 0.00014 0.00041 -0.00833
F32 0.00050 -0.00103 0.00850
F33 -0.00058 -0.00015 0.00047
F34 0.00068 0.00003 0.00013
F35 0.00063 0.00021 0.00018
F36 0.00242 -0.00418 0.00100
F37 0.00115 0.00150 -0.00062
F38 0.00064 -0.00130 -0.00033
F39 -0.00109 -0.00288 0.00083
F40 -0.00104 0.00136 -0.00002
F41 -0.00239 -0.00341 -0.00092
F42 -0.00038 0.00041 0.00078
V1 -0.00007 -0.00186 -0.00008
V2 0.00000 0.00081 -0.00083
V3 -0.00081 0.00459 -0.00112
V4 0.00252 -0.01353 0.02829
V5 0.00028 -0.00649 0.00076
V6 0.00076 0.00328 0.00073
Mn1 -0.00198 0.00103 -0.00124
Mn2 -0.00070 0.00301 0.00264
Pd1 0.00040 0.00081 -0.00067
Pd2 0.00127 0.00161 0.00134
Pd3 -0.00285 0.00305 0.00139
Pd4 0.00472 0.00579 0.00232

F4 moved by 0.00497 0.00703 0.01228
F1 0.00008 -0.00019 0.00774
F2 0.00009 -0.00028 -0.00599
F3 -0.00158 0.00050 0.00675
F4 -0.05388 0.01253 -0.33636
F5 0.00024 -0.00140 0.00114
F6 0.00046 0.00672 -0.00098
F7 0.00029 0.00286 -0.00089
F8 0.00255 -0.00436 0.00079
F9 -0.00294 -0.00263 -0.00964
F10 -0.01146 0.01157 0.00896
F11 0.00245 -0.00302 0.00223
F12 0.00354 0.00367 0.00065
F13 -0.00207 -0.00298 0.00086
F14 -0.00238 0.00436 0.00264
F15 0.00048 0.00050 0.00898
F16 -0.00011 -0.00011 -0.00698
F17 -0.00749 0.00066 0.02857
F18 0.00003 -0.00072 0.01078
F19 -0.00089 0.00157 0.00036
F20 0.00097 -0.00083 0.00121
F21 0.00083 0.00054 0.00046
F22 0.00290 -0.00278 0.00121
F23 0.00079 0.00065 -0.00038
F24 0.00114 -0.00102 0.00008
F25 -0.00258 -0.00262 0.00169
F26 -0.00150 0.00041 0.00078
F27 0.01645 0.01439 0.01410
F28 0.00789 -0.01153 -0.00319
F29 0.00014 -0.00013 0.00847
F30 0.00073 0.00024 -0.01011
F31 0.00036 0.00091 -0.00783
F32 0.00073 -0.00066 0.01122
F33 0.00090 0.00015 -0.00026
F34 -0.00029 0.00074 -0.00016
F35 0.00222 0.00359 -0.00075
F36 0.00063 -0.00107 0.00008
F37 0.00359 0.00533 0.00192
F38 0.00099 -0.00213 0.00010
F39 -0.00005 -0.00098 0.00018
F40 -0.00283 0.00473 -0.00080
F41 -0.00084 -0.00072 0.00017
F42 -0.00029 -0.00013 0.00080
V1 0.00001 0.00326 -0.00445
V2 -0.00097 -0.00187 -0.01282
V3 0.00036 -0.00499 0.00017
V4 0.05153 -0.02121 0.28505
V5 -0.00744 0.00237 -0.00028
V6 -0.00011 0.00068 -0.00354
Mn1 -0.00202 0.00517 -0.00327
Mn2 0.00398 -0.00765 -0.00401
Pd1 0.00036 0.00365 -0.00185
Pd2 -0.00251 -0.00742 -0.00450
Pd3 0.00187 -0.00134 0.00525
Pd4 -0.00534 -0.00700 0.00567

F4 moved by -0.00497 -0.00703 -0.01228
F1 0.00035 -0.00075 0.00872
F2 0.00005 -0.00004 -0.00925
F3 0.00078 0.00122 -0.02319
F4 0.05175 -0.00998 0.33303
F5 -0.00006 0.00119 -0.00111
F6 -0.00072 -0.00682 0.00053
F7 0.00030 -0.00004 0.00001
F8 0.00100 -0.00122 -0.00033
F9 0.00609 0.00668 0.00978
F10 0.01294 -0.01386 -0.01066
F11 -0.00565 -0.00098 -0.00177
F12 -0.00661 0.00098 -0.00184
F13 -0.00085 -0.00113 -0.00035
F14 0.00129 -0.00196 -0.00153
F15 -0.00037 0.00034 0.00586
F16 -0.00001 -0.00072 -0.00785
F17 0.00755 0.00038 -0.04171
F18 -0.00026 -0.00019 0.00347
F19 -0.00047 -0.00160 -0.00090
F20 0.00037 0.00087 -0.00066
F21 0.00153 0.00351 -0.00178
F22 0.00070 -0.00139 -0.00062
F23 0.00161 0.00244 -0.00023
F24 0.00146 -0.00185 -0.00028
F25 0.00021 -0.00145 -0.00035
F26 -0.00208 0.00373 -0.00136
F27 -0.01830 -0.01703 -0.01313
F28 -0.01045 0.01432 0.00319
F29 -0.00027 0.00045 0.00677
F30 -0.00116 0.00070 -0.00632
F31 -0.00007 0.00081 -0.00920
F32 0.00016 -0.00102 0.00493
F33 -0.00061 -0.00018 0.00072
F34 0.00013 -0.00054 0.00016
F35 0.00096 0.00043 0.00030
F36 0.00225 -0.00358 0.00105
F37 -0.00065 -0.00119 -0.00241
F38 0.00010 -0.00026 -0.00120
F39 -0.00057 -0.00183 0.00072
F40 -0.00079 0.00087 0.00035
F41 -0.00219 -0.00310 -0.00057
F42 -0.00139 0.00254 0.00094
V1 -0.00002 -0.00322 0.00444
V2 0.00095 0.00184 0.01284
V3 -0.00175 0.00257 -0.00088
V4 -0.05095 0.01561 -0.26653
V5 0.00899 -0.00008 0.00089
V6 0.00110 0.00006 0.00471
Mn1 0.00072 -0.00506 0.00376
Mn2 -0.00271 0.00756 0.00354
Pd1 -0.00102 -0.00331 0.00226
Pd2 0.00316 0.00703 0.00404
Pd3 -0.00186 0.00128 -0.00526
Pd4 0.00533 0.00696 -0.00575

F5 moved by 0.01500 0.00000 -0.00004
F1 -0.00010 -0.00027 0.00868
F2 -0.00081 0.00060 -0.00799
F3 -0.00190 -0.00025 -0.00988
F4 -0.00033 -0.00104 0.00887
F5 -0.25376 0.00350 -0.04084
F6 -0.00017 -0.00002 -0.00018
F7 0.00082 0.00145 -0.00055
F8 0.00819 -0.00959 0.00286
F9 0.00145 0.00171 0.00014
F10 0.00078 -0.00112 -0.00097
F11 0.00562 0.00458 -0.00186
F12 -0.00073 0.00178 -0.00040
F13 -0.00368 -0.00738 -0.00439
F14 -0.00107 0.00165 0.00061
F15 0.00074 0.00047 0.00688
F16 0.00005 -0.00020 -0.00683
F17 0.00016 0.00033 -0.00685
F18 0.00100 -0.00135 0.00741
F19 -0.00069 0.00003 -0.00026
F20 0.01376 0.00015 0.00524
F21 -0.00085 -0.00213 0.00259
F22 0.00089 -0.00126 -0.00003
F23 0.00954 0.00856 0.00320
F24 0.00256 -0.00247 -0.00017
F25 -0.00109 -0.00151 0.00061
F26 -0.00447 0.00799 -0.00390
F27 -0.00133 -0.00169 0.00057
F28 -0.00122 0.00118 0.00014
F29 -0.00070 0.00026 0.00710
F30 0.00045 0.00034 -0.00817
F31 0.00138 0.00010 -0.00883
F32 -0.00053 -0.00043 0.00784
F33 0.00010 -0.00011 0.00020
F34 0.00001 0.00023 -0.00009
F35 0.00138 0.00197 -0.00032
F36 0.00143 -0.00235 0.00063
F37 0.00104 0.00231 -0.00026
F38 -0.00554 0.01022 0.00819
F39 -0.00020 -0.00128 0.00056
F40 -0.00209 0.00324 -0.00004
F41 -0.00152 -0.00240 -0.00032
F42 0.01613 -0.01467 -0.00706
V1 0.00768 -0.00232 0.00146
V2 0.00960 -0.00224 0.00253
V3 -0.00010 -0.00203 -0.00168
V4 -0.00017 0.00032 -0.00143
V5 -0.00910 0.00199 0.00156
V6 -0.01120 0.00519 0.00061
Mn1 0.16038 -0.00165 0.05585
Mn2 0.00049 -0.00053 0.00011
Pd1 0.05723 -0.00018 -0.02084
Pd2 0.00026 -0.00064 -0.00048
Pd3 -0.00003 0.00037 -0.00001
Pd4 0.00026 0.00062 0.00021

F5 moved by -0.01500 0.00000 0.00004
F1 0.00053 -0.00070 0.00772
F2 0.00096 -0.00100 -0.00716
F3 0.00105 0.00201 -0.00616
F4 0.00005 -0.00064 0.00812
F5 0.26476 -0.00392 0.05050
F6 -0.00012 0.00005 -0.00028
F7 -0.00024 0.00133 -0.00034
F8 -0.00469 0.00411 -0.00245
F9 0.00159 0.00214 0.00027
F10 0.00091 -0.00131 -0.00079
F11 -0.00896 -0.00887 0.00245
F12 -0.00214 0.00285 -0.00071
F13 0.00087 0.00358 0.00512
F14 0.00000 0.00073 0.00049
F15 -0.00064 0.00035 0.00795
F16 -0.00019 -0.00064 -0.00804
F17 0.00007 0.00059 -0.00739
F18 -0.00128 0.00050 0.00679
F19 -0.00065 -0.00008 -0.00028
F20 -0.01544 -0.00014 -0.00527
F21 0.00343 0.00628 -0.00391
F22 0.00272 -0.00291 0.00062
F23 -0.00736 -0.00575 -0.00397
F24 -0.00002 -0.00035 -0.00003
F25 -0.00126 -0.00257 0.00073
F26 0.00095 -0.00399 0.00340
F27 -0.00107 -0.00140 0.00003
F28 -0.00140 0.00172 0.00007
F29 0.00058 0.00006 0.00817
F30 -0.00090 0.00059 -0.00827
F31 -0.00114 0.00164 -0.00817
F32 0.00149 -0.00126 0.00834
F33 0.00019 0.00009 0.00026
F34 -0.00018 -0.00003 0.00010
F35 0.00180 0.00205 -0.00013
F36 0.00146 -0.00232 0.00049
F37 0.00193 0.00181 -0.00024
F38 0.00747 -0.01358 -0.00993
F39 -0.00044 -0.00155 0.00033
F40 -0.00150 0.00234 -0.00041
F41 -0.00151 -0.00140 -0.00006
F42 -0.01868 0.01835 0.00972
V1 -0.00792 0.00245 -0.00162
V2 -0.01018 0.00230 -0.00270
V3 -0.00130 -0.00031 0.00110
V4 -0.00082 -0.00111 0.00031
V5 0.01080 0.00052 -0.00095
V6 0.01276 -0.00472 0.00054
Mn1 -0.17697 0.00187 -0.06202
Mn2 0.00077 0.00046 -0.00065
Pd1 -0.05036 0.00044 0.01850
Pd2 0.00042 0.00034 0.00004
Pd3 0.00004 -0.00038 0.00000
Pd4 -0.00029 -0.00063 -0.00024

F5 moved by 0.00007 0.01500 0.00001
F1 0.00030 0.00004 0.01017
F2 0.00040 0.00391 -0.01148
F3 -0.00098 0.00583 -0.00366
F4 -0.00029 -0.00034 0.00671
F5 0.00220 -0.03696 -0.00910
F6 -0.00009 0.00020 -0.00026
F7 0.00091 0.00226 -0.00077
F8 0.00079 -0.00266 0.00034
F9 0.00167 0.00213 0.00005
F10 0.00104 -0.00135 -0.00126
F11 0.00286 0.00066 -0.00081
F12 -0.00183 0.00319 -0.00086
F13 -0.00341 -0.00271 0.00135
F14 -0.00142 0.00264 0.00141
F15 0.00015 0.00063 0.00738
F16 0.00006 -0.00028 -0.00641
F17 0.00024 0.00059 -0.00815
F18 -0.00026 -0.00023 0.00728
F19 -0.00078 0.00010 -0.00032
F20 0.00111 -0.00790 0.00064
F21 -0.00023 0.00565 -0.00574
F22 0.00080 -0.00054 -0.00030
F23 0.00309 0.00193 -0.00030
F24 0.00097 -0.00066 0.00022
F25 -0.00003 -0.00042 -0.00011
F26 -0.00026 0.00257 -0.00177
F27 -0.00139 -0.00164 -0.00002
F28 -0.00153 0.00166 -0.00010
F29 0.00010 0.00048 0.00596
F30 -0.00013 0.00064 -0.00896
F31 0.00022 0.00092 -0.00781
F32 0.00048 -0.00061 0.00983
F33 0.00010 0.00004 0.00023
F34 0.00004 0.00035 -0.00001
F35 0.00142 0.00185 0.00006
F36 0.00125 -0.00208 0.00071
F37 0.00231 0.00337 0.00039
F38 0.00794 0.00061 0.00716
F39 -0.00008 -0.00117 0.00061
F40 -0.00169 0.00273 -0.00003
F41 -0.00122 -0.00118 0.00018
F42 -0.01045 0.00227 0.00095
V1 -0.00206 -0.00589 0.00771
V2 0.00104 -0.00360 -0.00825
V3 -0.00091 -0.00175 -0.00399
V4 -0.00032 -0.00104 0.00286
V5 -0.00124 -0.00196 0.00168
V6 0.00078 -0.00186 -0.00082
Mn1 -0.00075 0.02446 0.00654
Mn2 0.00056 -0.00126 -0.00017
Pd1 -0.00188 0.00932 0.00131
Pd2 0.00038 -0.00116 -0.00023
Pd3 0.00001 -0.00081 0.00000
Pd4 -0.00001 -0.00098 -0.00002

F5 moved by -0.00007 -0.01500 -0.00001
F1 0.00013 -0.00096 0.00631
F2 -0.00026 -0.00406 -0.00387
F3 0.00010 -0.00437 -0.01263
F4 0.00000 -0.00138 0.01035
F5 -0.00267 0.03672 0.00848
F6 -0.00020 -0.00017 -0.00019
F7 -0.00028 0.00055 -0.00012
F8 0.00283 -0.00294 0.00009
F9 0.00136 0.00170 0.00034
F10 0.00066 -0.00108 -0.00048
F11 -0.00611 -0.00469 0.00127
F12 -0.00105 0.00146 -0.00027
F13 0.00051 -0.00139 -0.00085
F14 0.00033 -0.00023 -0.00031
F15 -0.00003 0.00020 0.00743
F16 -0.00017 -0.00055 -0.00840
F17 -0.00001 0.00031 -0.00605
F18 0.00003 -0.00069 0.00693
F19 -0.00056 -0.00015 -0.00022
F20 0.00028 0.00795 -0.00011
F21 0.00254 -0.00156 0.00431
F22 0.00277 -0.00361 0.00088
F23 -0.00064 0.00117 -0.00032
F24 0.00165 -0.00223 -0.00043
F25 -0.00232 -0.00364 0.00144
F26 -0.00328 0.00157 0.00117
F27 -0.00102 -0.00146 0.00063
F28 -0.00108 0.00121 0.00030
F29 -0.00024 -0.00016 0.00927
F30 -0.00030 0.00029 -0.00751
F31 0.00007 0.00079 -0.00924
F32 0.00041 -0.00106 0.00632
F33 0.00020 -0.00007 0.00023
F34 -0.00021 -0.00014 0.00002
F35 0.00176 0.00218 -0.00051
F36 0.00163 -0.00257 0.00042
F37 0.00062 0.00076 -0.00089
F38 -0.00702 -0.00288 -0.00837
F39 -0.00054 -0.00164 0.00028
F40 -0.00192 0.00287 -0.00040
F41 -0.00182 -0.00266 -0.00058
F42 0.00866 0.00003 0.00075
V1 0.00205 0.00590 -0.00761
V2 -0.00099 0.00354 0.00837
V3 -0.00049 -0.00069 0.00325
V4 -0.00067 0.00033 -0.00412
V5 0.00263 0.00438 -0.00094
V6 0.00014 0.00264 0.00206
Mn1 0.00106 -0.02435 -0.00535
Mn2 0.00070 0.00117 -0.00036
Pd1 0.00045 -0.00897 -0.00058
Pd2 0.00029 0.00084 -0.00022
Pd3 -0.00001 0.00081 0.00000
Pd4 0.00001 0.00098 0.00003

F5 moved by 0.00497 0.00703 0.01228
F1 0.00022 0.00065 0.01110
F2 -0.00020 0.00151 -0.01073
F3 -0.00152 0.00336 -0.00828
F4 -0.00017 -0.00146 0.00932
F5 -0.11786 -0.02335 -0.08658
F6 -0.00018 0.00007 -0.00025
F7 0.00047 0.00147 -0.00066
F8 0.00451 -0.00518 0.00032
F9 0.00139 0.00170 0.00028
F10 0.00065 -0.00118 -0.00042
F11 0.00067 -0.00001 -0.00154
F12 -0.00118 0.00220 -0.00068
F13 -0.00401 -0.00214 0.00071
F14 -0.00167 0.00279 0.00131
F15 0.00028 0.00051 0.00637
F16 0.00017 0.00003 -0.00558
F17 0.00011 0.00022 -0.00650
F18 0.00031 -0.00072 0.00659
F19 -0.00072 0.00003 -0.00012
F20 0.00997 -0.00319 -0.00269
F21 0.00054 -0.00376 0.00233
F22 0.00148 -0.00209 0.00009
F23 0.00646 0.00427 -0.00040
F24 0.00161 -0.00137 -0.00009
F25 -0.00123 -0.00205 0.00054
F26 -0.00256 0.00217 -0.00090
F27 -0.00110 -0.00166 0.00084
F28 -0.00111 0.00113 0.00025
F29 -0.00034 0.00005 0.00726
F30 0.00000 0.00039 -0.00858
F31 0.00076 0.00053 -0.00847
F32 -0.00001 -0.00015 0.00933
F33 0.00007 -0.00005 0.00035
F34 -0.00007 0.00024 0.00019
F35 0.00143 0.00217 0.00032
F36 0.00104 -0.00183 0.00087
F37 0.00209 0.00355 0.00022
F38 0.00681 0.01191 0.01377
F39 0.00020 -0.00085 0.00078
F40 -0.00176 0.00306 0.00041
F41 -0.00137 -0.00175 -0.00016
F42 -0.00452 -0.00448 -0.00644
V1 0.00381 0.00255 0.00429
V2 0.00599 -0.00791 -0.00246
V3 -0.00093 -0.00401 -0.00662
V4 -0.00049 0.00115 -0.00266
V5 -0.00282 0.00189 0.00270
V6 -0.00438 0.00053 0.00082
Mn1 0.11286 0.01607 0.06822
Mn2 0.00122 -0.00093 -0.00162
Pd1 -0.01490 0.00503 0.01451
Pd2 -0.00019 -0.00085 -0.00147
Pd3 -0.00012 -0.00015 -0.00015
Pd4 0.00029 -0.00011 -0.00006

F5 moved by -0.00497 -0.00703 -0.01228
F1 0.00021 -0.00155 0.00541
F2 0.00033 -0.00184 -0.00454
F3 0.00065 -0.00170 -0.00785
F4 -0.00012 -0.00025 0.00772
F5 0.12551 0.02271 0.08831
F6 -0.00012 -0.00004 -0.00020
F7 0.00016 0.00134 -0.00023
F8 -0.00092 -0.00038 0.00009
F9 0.00164 0.00213 0.00012
F10 0.00104 -0.00125 -0.00132
F11 -0.00382 -0.00400 0.00199
F12 -0.00170 0.00246 -0.00045
F13 0.00116 -0.00190 -0.00015
F14 0.00057 -0.00039 -0.00020
F15 -0.00016 0.00032 0.00846
F16 -0.00030 -0.00086 -0.00924
F17 0.00013 0.00069 -0.00770
F18 -0.00054 -0.00018 0.00761
F19 -0.00062 -0.00009 -0.00041
F20 -0.00924 0.00331 0.00320
F21 0.00182 0.00785 -0.00365
F22 0.00211 -0.00208 0.00050
F23 -0.00398 -0.00118 -0.00026
F24 0.00100 -0.00150 -0.00012
F25 -0.00113 -0.00203 0.00080
F26 -0.00100 0.00193 0.00036
F27 -0.00130 -0.00145 -0.00022
F28 -0.00150 0.00175 -0.00004
F29 0.00021 0.00027 0.00799
F30 -0.00043 0.00055 -0.00789
F31 -0.00048 0.00118 -0.00858
F32 0.00092 -0.00154 0.00685
F33 0.00022 0.00002 0.00010
F34 -0.00010 -0.00004 -0.00018
F35 0.00175 0.00185 -0.00076
F36 0.00182 -0.00281 0.00026
F37 0.00086 0.00058 -0.00071
F38 -0.00612 -0.01482 -0.01552
F39 -0.00082 -0.00195 0.00011
F40 -0.00185 0.00253 -0.00084
F41 -0.00166 -0.00207 -0.00024
F42 0.00294 0.00701 0.00832
V1 -0.00384 -0.00246 -0.00432
V2 -0.00616 0.00794 0.00239
V3 -0.00046 0.00155 0.00586
V4 -0.00049 -0.00187 0.00143
V5 0.00424 0.00051 -0.00199
V6 0.00541 0.00018 0.00042
Mn1 -0.12045 -0.01547 -0.06932
Mn2 0.00005 0.00085 0.00106
Pd1 0.01390 -0.00458 -0.01361
Pd2 0.00086 0.00054 0.00100
Pd3 0.00012 0.00014 0.00016
Pd4 -0.00029 0.00010 0.00006

F6 moved by 0.01500 0.00000 -0.00004
F1 -0.00027 -0.00096 0.00862
F2 -0.00019 -0.00046 -0.00835
F3 -0.00067 0.00126 -0.00894
F4 -0.00105 -0.00099 0.00961
F5 0.00006 -0.00005 -0.00006
F6 -0.25441 -0.00595 0.04129
F7 0.00581 0.00671 -0.00246
F8 0.00196 -0.00267 0.00031
F9 -0.00511 -0.00415 -0.00186
F10 0.00080 -0.00148 -0.00082
F11 -0.00099 -0.00141 0.00001
F12 0.00261 -0.00129 0.00093
F13 -0.00138 -0.00178 0.00014
F14 -0.00057 0.00121 0.00030
F15 0.00049 0.00052 0.00737
F16 -0.00036 -0.00051 -0.00698
F17 -0.00062 -0.00007 -0.00672
F18 0.00067 0.00005 0.00698
F19 -0.00058 -0.00014 -0.00027
F20 0.00065 0.00014 0.00025
F21 0.00107 0.00191 -0.00079
F22 0.00168 -0.00217 0.00030
F23 0.00194 0.00202 -0.00032
F24 0.00711 -0.00566 -0.00194
F25 -0.00142 -0.00248 0.00049
F26 -0.00168 0.00194 -0.00045
F27 -0.00175 -0.00203 0.00038
F28 -0.00189 0.00428 0.00358
F29 -0.00005 -0.00011 0.00689
F30 0.00024 0.00030 -0.00731
F31 0.00079 0.00155 -0.00828
F32 0.00042 -0.00060 0.00752
F33 0.00500 -0.00009 -0.00855
F34 -0.00013 0.00005 -0.00004
F35 0.00109 0.00142 0.00008
F36 -0.00006 -0.00117 0.00016
F37 0.00135 0.00198 -0.00033
F38 0.00047 -0.00098 -0.00059
F39 -0.00142 -0.00484 0.00304
F40 -0.00162 0.00244 -0.00024
F41 0.00546 0.00520 0.00327
F42 -0.00077 0.00144 0.00088
V1 0.00058 0.00121 0.00194
V2 0.00038 -0.00087 0.00172
V3 0.00240 0.00082 -0.00190
V4 0.00471 0.00156 -0.00387
V5 -0.00503 0.00004 -0.00074
V6 -0.00608 -0.00192 0.00076
Mn1 -0.00050 -0.00049 0.00032
Mn2 0.00054 0.00056 0.00009
Pd1 -0.00035 -0.00019 0.00037
Pd2 0.00030 0.00024 -0.00028
Pd3 0.06585 -0.00174 0.02579
Pd4 0.17453 0.00840 -0.06126

F6 moved by -0.01500 0.00000 0.00004
F1 0.00072 0.00009 0.00777
F2 0.00033 0.00016 -0.00683
F3 -0.00022 0.00039 -0.00717
F4 0.00081 -0.00079 0.00729
F5 0.00012 -0.00016 0.00005
F6 0.26433 0.00687 -0.05207
F7 -0.00527 -0.00401 0.00160
F8 0.00164 -0.00293 0.00012
F9 0.00887 0.00884 0.00279
F10 0.00091 -0.00094 -0.00092
F11 -0.00219 -0.00262 0.00043
F12 -0.00554 0.00599 -0.00205
F13 -0.00157 -0.00237 0.00036
F14 -0.00053 0.00119 0.00082
F15 -0.00039 0.00031 0.00743
F16 0.00026 -0.00032 -0.00786
F17 0.00093 0.00101 -0.00750
F18 -0.00097 -0.00099 0.00719
F19 -0.00076 0.00010 -0.00026
F20 0.00069 -0.00009 0.00028
F21 0.00130 0.00217 -0.00055
F22 0.00190 -0.00198 0.00029
F23 0.00040 0.00104 -0.00030
F24 -0.00475 0.00314 0.00194
F25 -0.00093 -0.00157 0.00086
F26 -0.00192 0.00224 -0.00012
F27 -0.00060 -0.00105 0.00023
F28 -0.00054 -0.00181 -0.00366
F29 -0.00009 0.00045 0.00841
F30 -0.00069 0.00064 -0.00920
F31 -0.00054 0.00012 -0.00877
F32 0.00047 -0.00110 0.00869
F33 -0.00741 0.00001 0.00974
F34 -0.00004 0.00015 0.00005
F35 0.00211 0.00263 -0.00053
F36 0.00307 -0.00345 0.00084
F37 0.00159 0.00214 -0.00015
F38 0.00063 -0.00144 -0.00052
F39 0.00087 0.00222 -0.00225
F40 -0.00199 0.00318 -0.00020
F41 -0.00905 -0.00993 -0.00431
F42 -0.00092 0.00097 0.00085
V1 -0.00057 -0.00130 -0.00209
V2 -0.00038 0.00095 -0.00184
V3 -0.00402 -0.00340 0.00133
V4 -0.00630 -0.00232 0.00289
V5 0.00663 0.00243 0.00157
V6 0.00763 0.00276 0.00051
Mn1 -0.00079 0.00060 0.00024
Mn2 0.00073 -0.00067 -0.00065
Pd1 -0.00032 0.00052 0.00008
Pd2 0.00037 -0.00057 -0.00018
Pd3 -0.05847 0.00153 -0.02280
Pd4 -0.18956 -0.00904 0.06810

F6 moved by 0.00007 0.01500 0.00001
F1 0.00010 0.00306 0.00480
F2 0.00004 0.00041 -0.00597
F3 -0.00049 0.00134 -0.00957
F4 -0.00018 0.00509 0.01355
F5 0.00005 0.00008 -0.00004
F6 -0.00798 -0.03335 0.00106
F7 0.00194 0.00186 -0.00042
F8 0.00147 -0.00227 0.00003
F9 -0.00347 -0.00032 0.00090
F10 0.00026 -0.00029 -0.00024
F11 -0.00143 -0.00158 0.00001
F12 -0.00462 0.00353 -0.00065
F13 -0.00125 -0.00182 0.00009
F14 -0.00037 0.00105 0.00028
F15 0.00002 0.00051 0.00699
F16 -0.00012 -0.00022 -0.00857
F17 -0.00017 0.00042 -0.00576
F18 -0.00017 -0.00043 0.00758
F19 -0.00057 0.00013 -0.00026
F20 0.00069 0.00011 0.00025
F21 0.00133 0.00222 -0.00056
F22 0.00193 -0.00222 0.00045
F23 0.00141 0.00205 -0.00008
F24 -0.00044 -0.00094 0.00005
F25 -0.00139 -0.00227 0.00089
F26 -0.00199 0.00230 -0.00019
F27 -0.00060 -0.00072 0.00085
F28 0.00049 0.00119 0.00159
F29 -0.00007 0.00024 0.00830
F30 -0.00026 0.00058 -0.00823
F31 0.00020 0.00100 -0.00842
F32 0.00035 -0.00074 0.00730
F33 0.00012 -0.01309 0.00081
F34 -0.00019 0.00016 -0.00003
F35 0.00227 0.00299 -0.00077
F36 0.00261 -0.00172 -0.00111
F37 0.00132 0.00197 -0.00053
F38 0.00041 -0.00098 -0.00065
F39 -0.00132 -0.00072 -0.00100
F40 -0.00251 0.00379 -0.00068
F41 0.00496 -0.00097 -0.00153
F42 -0.00102 0.00171 0.00111
V1 0.00008 -0.00030 -0.00274
V2 0.00010 -0.00059 0.00271
V3 -0.00039 -0.00451 0.00596
V4 -0.00016 -0.00162 -0.00839
V5 0.00130 -0.00037 0.00106
V6 0.00052 -0.00083 -0.00028
Mn1 -0.00060 -0.00080 0.00027
Mn2 0.00062 -0.00079 -0.00030
Pd1 -0.00035 -0.00047 0.00024
Pd2 0.00036 -0.00069 -0.00018
Pd3 -0.00291 0.00623 -0.00151
Pd4 0.01005 0.03162 0.00151

F6 moved by -0.00007 -0.01500 -0.00001
F1 0.00034 -0.00417 0.01177
F2 0.00010 -0.00075 -0.00930
F3 -0.00040 0.00035 -0.00661
F4 -0.00012 -0.00652 0.00364
F5 0.00012 -0.00029 0.00003
F6 0.00725 0.03302 -0.00038
F7 -0.00128 0.00095 -0.00047
F8 0.00214 -0.00332 0.00040
F9 0.00638 0.00402 -0.00053
F10 0.00142 -0.00214 -0.00150
F11 -0.00176 -0.00246 0.00044
F12 0.00167 0.00113 -0.00048
F13 -0.00168 -0.00231 0.00041
F14 -0.00072 0.00135 0.00083
F15 0.00010 0.00032 0.00784
F16 0.00000 -0.00061 -0.00624
F17 0.00039 0.00047 -0.00843
F18 -0.00006 -0.00046 0.00663
F19 -0.00077 -0.00018 -0.00027
F20 0.00065 -0.00006 0.00029
F21 0.00103 0.00185 -0.00078
F22 0.00165 -0.00194 0.00013
F23 0.00101 0.00106 -0.00054
F24 0.00310 -0.00195 -0.00026
F25 -0.00097 -0.00181 0.00045
F26 -0.00159 0.00186 -0.00040
F27 -0.00181 -0.00238 -0.00023
F28 -0.00307 0.00167 -0.00137
F29 -0.00007 0.00008 0.00694
F30 -0.00017 0.00035 -0.00823
F31 0.00009 0.00072 -0.00863
F32 0.00055 -0.00094 0.00886
F33 0.00016 0.01306 -0.00023
F34 0.00001 0.00004 0.00004
F35 0.00090 0.00103 0.00034
F36 0.00025 -0.00294 0.00228
F37 0.00161 0.00215 0.00004
F38 0.00069 -0.00142 -0.00046
F39 0.00072 -0.00208 0.00191
F40 -0.00108 0.00180 0.00025
F41 -0.00810 -0.00275 0.00119
F42 -0.00068 0.00073 0.00063
V1 -0.00008 0.00031 0.00275
V2 -0.00010 0.00059 -0.00270
V3 -0.00102 0.00209 -0.00679
V4 -0.00079 0.00095 0.00701
V5 0.00010 0.00282 -0.00036
V6 0.00042 0.00150 0.00153
Mn1 -0.00067 0.00087 0.00027
Mn2 0.00065 0.00072 -0.00025
Pd1 -0.00032 0.00078 0.00021
Pd2 0.00031 0.00038 -0.00029
Pd3 0.00215 -0.00612 0.00100
Pd4 -0.00864 -0.03144 -0.00241

F6 moved by 0.00497 0.00703 0.01228
F1 0.00002 0.00058 0.00609
F2 0.00000 0.00082 -0.00551
F3 -0.00051 0.00047 -0.00774
F4 -0.00049 0.00275 0.00999
F5 0.00010 -0.00002 -0.00006
F6 -0.05246 -0.01682 -0.06668
F7 0.00150 0.00316 -0.00195
F8 0.00189 -0.00274 0.00011
F9 -0.00412 0.00187 0.00339
F10 0.00022 -0.00031 -0.00029
F11 -0.00148 -0.00183 0.00003
F12 0.00063 0.00115 -0.00104
F13 -0.00161 -0.00220 0.00032
F14 -0.00070 0.00123 0.00081
F15 0.00015 0.00041 0.00707
F16 -0.00016 -0.00055 -0.00741
F17 -0.00012 0.00073 -0.00602
F18 -0.00015 -0.00048 0.00708
F19 -0.00062 0.00003 -0.00011
F20 0.00071 0.00005 0.00034
F21 0.00152 0.00246 -0.00053
F22 0.00188 -0.00202 0.00070
F23 0.00128 0.00177 -0.00028
F24 0.00052 -0.00226 -0.00169
F25 -0.00139 -0.00206 0.00107
F26 -0.00218 0.00251 -0.00012
F27 -0.00061 -0.00067 0.00075
F28 0.00047 0.00437 0.00395
F29 -0.00007 0.00038 0.00867
F30 -0.00013 0.00051 -0.00860
F31 0.00020 0.00096 -0.00870
F32 0.00048 -0.00095 0.00840
F33 -0.00561 -0.00570 -0.01490
F34 -0.00017 0.00011 0.00011
F35 0.00148 0.00176 -0.00020
F36 0.00088 -0.00339 0.00105
F37 0.00152 0.00191 0.00015
F38 0.00066 -0.00132 -0.00055
F39 -0.00083 -0.00431 0.00203
F40 -0.00178 0.00259 -0.00029
F41 0.00691 -0.00213 -0.00498
F42 -0.00085 0.00134 0.00087
V1 0.00021 -0.00180 -0.00406
V2 0.00018 0.00094 -0.00105
V3 0.00040 0.00132 0.00194
V4 0.00063 -0.00389 -0.00464
V5 -0.00096 0.00123 0.00155
V6 0.00026 -0.00027 0.00064
Mn1 -0.00085 -0.00027 0.00034
Mn2 0.00111 -0.00042 -0.00129
Pd1 -0.00019 -0.00008 0.00027
Pd2 -0.00007 -0.00045 -0.00118
Pd3 0.05702 0.00086 0.03540
Pd4 -0.00471 0.01869 0.04675

F6 moved by -0.00497 -0.00703 -0.01228
F1 0.00042 -0.00150 0.01038
F2 0.00014 -0.00117 -0.00978
F3 -0.00039 0.00121 -0.00843
F4 0.00020 -0.00437 0.00707
F5 0.00007 -0.00018 0.00005
F6 0.04928 0.01760 0.06637
F7 -0.00095 -0.00044 0.00108
F8 0.00171 -0.00285 0.00033
F9 0.00710 0.00212 -0.00281
F10 0.00148 -0.00212 -0.00145
F11 -0.00171 -0.00220 0.00041
F12 -0.00356 0.00358 -0.00009
F13 -0.00132 -0.00193 0.00018
F14 -0.00040 0.00118 0.00030
F15 -0.00004 0.00042 0.00776
F16 0.00005 -0.00028 -0.00741
F17 0.00036 0.00017 -0.00819
F18 -0.00010 -0.00042 0.00713
F19 -0.00072 -0.00008 -0.00042
F20 0.00064 0.00000 0.00020
F21 0.00083 0.00161 -0.00081
F22 0.00170 -0.00215 -0.00012
F23 0.00112 0.00133 -0.00033
F24 0.00196 -0.00047 0.00156
F25 -0.00097 -0.00200 0.00027
F26 -0.00139 0.00165 -0.00046
F27 -0.00179 -0.00243 -0.00014
F28 -0.00289 -0.00157 -0.00373
F29 -0.00006 -0.00005 0.00658
F30 -0.00031 0.00043 -0.00786
F31 0.00007 0.00076 -0.00834
F32 0.00042 -0.00073 0.00777
F33 0.00538 0.00566 0.01548
F34 0.00000 0.00009 -0.00010
F35 0.00171 0.00228 -0.00025
F36 0.00204 -0.00133 0.00009
F37 0.00141 0.00222 -0.00065
F38 0.00044 -0.00109 -0.00057
F39 0.00028 0.00157 -0.00117
F40 -0.00183 0.00302 -0.00014
F41 -0.01033 -0.00195 0.00452
F42 -0.00085 0.00109 0.00088
V1 -0.00022 0.00181 0.00408
V2 -0.00018 -0.00095 0.00106
V3 -0.00192 -0.00379 -0.00264
V4 -0.00174 0.00317 0.00338
V5 0.00249 0.00121 -0.00083
V6 0.00088 0.00098 0.00059
Mn1 -0.00042 0.00036 0.00020
Mn2 0.00015 0.00033 0.00075
Pd1 -0.00049 0.00039 0.00018
Pd2 0.00075 0.00014 0.00073
Pd3 -0.05422 -0.00132 -0.03480
Pd4 0.00571 -0.01900 -0.04786

F7 moved by 0.01500 0.00000 -0.00004
F1 0.00055 0.00010 0.00829
F2 0.00017 0.00023 -0.00684
F3 0.00387 -0.00247 -0.00345
F4 0.00277 -0.00236 0.00824
F5 0.00062 0.00050 -0.00037
F6 0.00538 0.00156 -0.00185
F7 -0.17498 -0.12266 0.00909
F8 -0.00739 0.00065 0.00019
F9 0.00175 0.00062 -0.00028
F10 0.00200 -0.00188 -0.00055
F11 0.01686 0.01320 -0.00463
F12 0.03541 -0.00366 0.00092
F13 -0.00257 -0.00324 -0.00047
F14 -0.00053 0.00090 0.00106
F15 0.00443 0.00985 -0.00925
F16 0.00031 -0.00013 -0.00980
F17 0.00058 0.00002 -0.00804
F18 -0.00052 0.00029 0.00779
F19 -0.00080 -0.00015 -0.00033
F20 0.00082 0.00124 -0.00052
F21 0.00165 0.00304 -0.00119
F22 0.00156 -0.00172 0.00028
F23 0.00219 0.00388 0.00037
F24 -0.00244 0.00420 0.00199
F25 -0.00059 -0.00125 0.00086
F26 -0.00244 0.00331 -0.00078
F27 -0.00211 -0.00269 0.00025
F28 0.00192 -0.00236 -0.00398
F29 -0.00014 0.00021 0.00821
F30 0.00653 0.01267 0.00805
F31 -0.00024 0.00164 -0.00850
F32 0.00064 -0.00107 0.00798
F33 -0.00105 -0.00101 0.00058
F34 0.00003 0.00033 0.00045
F35 0.00254 0.00334 -0.00065
F36 0.00243 -0.00303 0.00087
F37 0.00224 0.00191 -0.00084
F38 0.00246 -0.00276 -0.00231
F39 0.00203 0.00466 -0.00246
F40 -0.00231 0.00399 -0.00042
F41 -0.00108 -0.00117 0.00074
F42 -0.00231 0.00465 0.00185
V1 -0.00023 -0.00270 -0.00132
V2 -0.00262 0.00342 -0.00241
V3 -0.00553 -0.00704 0.00282
V4 -0.00543 0.00559 0.00163
V5 0.11178 0.09348 -0.00796
V6 0.00427 -0.00723 -0.00063
Mn1 -0.00343 -0.00684 0.00540
Mn2 0.00028 -0.00082 -0.00129
Pd1 0.00086 -0.00203 0.00168
Pd2 0.00086 0.00002 0.00034
Pd3 0.00410 -0.00526 0.00513
Pd4 -0.00513 0.00603 -0.00393

F7 moved by -0.01500 0.00000 0.00004
F1 -0.00011 -0.00104 0.00817
F2 -0.00003 -0.00055 -0.00841
F3 -0.00484 0.00422 -0.01283
F4 -0.00308 0.00067 0.00888
F5 -0.00044 -0.00069 0.00036
F6 -0.00572 -0.00161 0.00146
F7 0.16843 0.11690 -0.00905
F8 0.01086 -0.00646 0.00027
F9 0.00128 0.00320 0.00069
F10 -0.00031 -0.00054 -0.00118
F11 -0.01962 -0.01706 0.00501
F12 -0.03686 0.00816 -0.00208
F13 -0.00036 -0.00088 0.00097
F14 -0.00056 0.00149 0.00006
F15 -0.00441 -0.00890 0.02376
F16 -0.00043 -0.00070 -0.00502
F17 -0.00034 0.00088 -0.00615
F18 0.00028 -0.00119 0.00642
F19 -0.00054 0.00010 -0.00019
F20 0.00052 -0.00118 0.00105
F21 0.00071 0.00104 -0.00015
F22 0.00202 -0.00244 0.00030
F23 0.00022 -0.00077 -0.00098
F24 0.00503 -0.00698 -0.00219
F25 -0.00176 -0.00281 0.00049
F26 -0.00113 0.00085 0.00020
F27 -0.00029 -0.00041 0.00036
F28 -0.00448 0.00520 0.00417
F29 0.00001 0.00011 0.00704
F30 -0.00703 -0.01153 -0.02416
F31 0.00052 0.00008 -0.00855
F32 0.00025 -0.00061 0.00817
F33 0.00126 0.00101 -0.00015
F34 -0.00020 -0.00013 -0.00044
F35 0.00065 0.00069 0.00021
F36 0.00045 -0.00163 0.00027
F37 0.00069 0.00220 0.00033
F38 -0.00136 0.00036 0.00119
F39 -0.00259 -0.00744 0.00337
F40 -0.00129 0.00161 -0.00001
F41 -0.00196 -0.00267 -0.00115
F42 0.00061 -0.00219 -0.00011
V1 0.00021 0.00269 0.00131
V2 0.00259 -0.00341 0.00246
V3 0.00410 0.00460 -0.00353
V4 0.00438 -0.00627 -0.00295
V5 -0.10435 -0.08258 0.00783
V6 -0.00322 0.00787 0.00187
Mn1 0.00215 0.00685 -0.00482
Mn2 0.00098 0.00073 0.00071
Pd1 -0.00154 0.00234 -0.00123
Pd2 -0.00018 -0.00033 -0.00080
Pd3 -0.00438 0.00512 -0.00512
Pd4 0.00521 -0.00596 0.00385

F7 moved by 0.00007 0.01500 0.00001
F1 0.00062 0.00046 0.00834
F2 0.00018 0.00044 -0.00627
F3 -0.00132 -0.00008 -0.00929
F4 0.00077 -0.00243 0.01079
F5 0.00015 0.00076 -0.00044
F6 0.00528 0.00046 -0.00045
F7 -0.12375 -0.17494 0.03462
F8 0.00038 0.03012 -0.00431
F9 0.00071 -0.00111 -0.00107
F10 0.00198 -0.00177 -0.00025
F11 0.01381 0.01955 -0.00484
F12 0.00173 -0.01384 0.00173
F13 -0.00264 -0.00320 -0.00107
F14 -0.00001 0.00005 0.00042
F15 0.01119 0.00430 -0.01031
F16 0.00039 0.00016 -0.01093
F17 0.00038 -0.00023 -0.00756
F18 -0.00061 0.00090 0.00845
F19 -0.00060 -0.00013 -0.00010
F20 0.00115 0.00159 -0.00087
F21 0.00182 0.00352 -0.00137
F22 0.00135 -0.00149 0.00037
F23 0.00323 0.00616 0.00088
F24 -0.00386 0.01106 0.00284
F25 -0.00045 -0.00111 0.00099
F26 -0.00308 0.00420 -0.00112
F27 -0.00242 -0.00281 0.00086
F28 0.00309 -0.00584 -0.00448
F29 -0.00016 0.00023 0.00824
F30 0.01390 0.00632 0.00909
F31 -0.00038 0.00234 -0.00863
F32 0.00025 -0.00093 0.00622
F33 -0.00344 0.00069 -0.00232
F34 0.00005 0.00034 0.00049
F35 0.00330 0.00437 -0.00108
F36 0.00193 -0.00226 0.00049
F37 0.00149 0.00106 -0.00101
F38 0.00226 -0.00256 -0.00271
F39 0.00575 0.00541 -0.00365
F40 -0.00296 0.00489 -0.00061
F41 -0.00089 -0.00001 0.00095
F42 -0.00317 0.00648 0.00249
V1 0.00014 -0.00411 -0.00202
V2 -0.00064 0.00400 0.00369
V3 -0.00645 -0.01089 0.00436
V4 -0.00399 0.00839 -0.00257
V5 0.07579 0.10280 -0.00882
V6 0.00564 -0.01356 -0.00162
Mn1 -0.00356 -0.00828 0.00565
Mn2 -0.00042 -0.00076 -0.00116
Pd1 0.00226 -0.00562 0.00437
Pd2 0.00117 -0.00023 0.00009
Pd3 0.00322 0.02297 -0.01466
Pd4 -0.00056 0.00417 -0.00084

F7 moved by -0.00007 -0.01500 -0.00001
F1 -0.00019 -0.00140 0.00812
F2 -0.00004 -0.00076 -0.00898
F3 0.00046 0.00171 -0.00678
F4 -0.00103 0.00070 0.00619
F5 0.00002 -0.00096 0.00043
F6 -0.00550 -0.00041 0.00000
F7 0.11723 0.17363 -0.03697
F8 0.00316 -0.03438 0.00460
F9 0.00234 0.00496 0.00148
F10 -0.00027 -0.00067 -0.00149
F11 -0.01686 -0.02313 0.00520
F12 -0.00487 0.01833 -0.00284
F13 -0.00032 -0.00096 0.00156
F14 -0.00109 0.00236 0.00071
F15 -0.01095 -0.00366 0.02479
F16 -0.00051 -0.00099 -0.00387
F17 -0.00013 0.00112 -0.00667
F18 0.00037 -0.00180 0.00573
F19 -0.00074 0.00007 -0.00043
F20 0.00020 -0.00153 0.00139
F21 0.00054 0.00056 0.00002
F22 0.00223 -0.00266 0.00021
F23 -0.00081 -0.00304 -0.00149
F24 0.00646 -0.01411 -0.00305
F25 -0.00190 -0.00294 0.00034
F26 -0.00052 -0.00002 0.00053
F27 0.00001 -0.00032 -0.00026
F28 -0.00565 0.00874 0.00463
F29 0.00002 0.00010 0.00700
F30 -0.01413 -0.00551 -0.02516
F31 0.00067 -0.00062 -0.00840
F32 0.00065 -0.00075 0.00998
F33 0.00366 -0.00069 0.00278
F34 -0.00022 -0.00013 -0.00047
F35 -0.00013 -0.00036 0.00065
F36 0.00093 -0.00236 0.00064
F37 0.00145 0.00307 0.00052
F38 -0.00113 0.00011 0.00158
F39 -0.00634 -0.00812 0.00455
F40 -0.00063 0.00069 0.00018
F41 -0.00214 -0.00381 -0.00135
F42 0.00147 -0.00402 -0.00075
V1 -0.00013 0.00407 0.00204
V2 0.00059 -0.00392 -0.00385
V3 0.00505 0.00846 -0.00512
V4 0.00291 -0.00905 0.00147
V5 -0.06648 -0.09512 0.00881
V6 -0.00468 0.01423 0.00287
Mn1 0.00224 0.00834 -0.00504
Mn2 0.00169 0.00067 0.00058
Pd1 -0.00287 0.00591 -0.00383
Pd2 -0.00049 -0.00008 -0.00055
Pd3 -0.00417 -0.02534 0.01692
Pd4 0.00057 -0.00421 0.00085

F7 moved by 0.00497 0.00703 0.01228
F1 0.00041 -0.00010 0.00827
F2 0.00017 0.00021 -0.00679
F3 0.00260 -0.00177 -0.00510
F4 0.00052 -0.00154 0.00901
F5 0.00020 0.00023 -0.00036
F6 0.00252 0.00077 -0.00172
F7 -0.10726 -0.09214 -0.04874
F8 -0.00148 0.01006 -0.00515
F9 0.00134 0.00062 -0.00026
F10 0.00131 -0.00086 -0.00001
F11 0.00821 0.00949 -0.00031
F12 0.00810 -0.00498 -0.00394
F13 -0.00234 -0.00332 -0.00031
F14 -0.00037 0.00112 0.00160
F15 -0.00846 -0.00943 0.00438
F16 0.00017 -0.00021 -0.00832
F17 0.00016 0.00027 -0.00690
F18 -0.00039 0.00021 0.00752
F19 -0.00074 0.00007 0.00025
F20 0.00092 0.00059 -0.00032
F21 0.00149 0.00268 -0.00086
F22 0.00152 -0.00161 0.00041
F23 0.00203 0.00359 0.00015
F24 -0.00070 0.00405 -0.00057
F25 -0.00049 -0.00104 0.00096
F26 -0.00237 0.00305 -0.00060
F27 -0.00167 -0.00169 0.00083
F28 -0.00101 -0.00090 0.00020
F29 -0.00007 0.00030 0.00874
F30 0.02403 0.02188 0.00895
F31 -0.00014 0.00149 -0.00869
F32 0.00065 -0.00112 0.00838
F33 0.00026 -0.00123 0.00056
F34 0.00011 0.00042 0.00059
F35 0.00203 0.00266 -0.00031
F36 0.00187 -0.00266 0.00070
F37 0.00192 0.00210 -0.00022
F38 0.00179 -0.00262 -0.00166
F39 0.00090 0.00040 -0.00247
F40 -0.00213 0.00348 -0.00026
F41 -0.00157 -0.00150 -0.00005
F42 -0.00190 0.00368 0.00145
V1 -0.00036 -0.00278 -0.00230
V2 -0.00211 0.00344 -0.00268
V3 -0.00301 -0.00433 0.00079
V4 -0.00156 0.00229 -0.00151
V5 0.07713 0.08045 0.02190
V6 0.00338 -0.00614 0.00013
Mn1 -0.00230 -0.00379 0.00402
Mn2 0.00019 -0.00175 -0.00289
Pd1 0.00091 -0.00158 0.00234
Pd2 0.00074 -0.00082 -0.00098
Pd3 -0.00296 -0.01292 0.02211
Pd4 -0.00221 0.00328 0.00006

F7 moved by -0.00497 -0.00703 -0.01228
F1 0.00002 -0.00083 0.00820
F2 -0.00003 -0.00053 -0.00846
F3 -0.00354 0.00350 -0.01109
F4 -0.00079 -0.00018 0.00801
F5 -0.00003 -0.00044 0.00035
F6 -0.00283 -0.00074 0.00130
F7 0.10411 0.09135 0.04924
F8 0.00502 -0.01561 0.00547
F9 0.00169 0.00321 0.00065
F10 0.00040 -0.00157 -0.00173
F11 -0.01138 -0.01349 0.00090
F12 -0.01111 0.00956 0.00272
F13 -0.00059 -0.00079 0.00081
F14 -0.00074 0.00129 -0.00051
F15 0.00853 0.01022 0.01053
F16 -0.00029 -0.00062 -0.00650
F17 0.00008 0.00063 -0.00731
F18 0.00016 -0.00111 0.00669
F19 -0.00060 -0.00012 -0.00078
F20 0.00042 -0.00054 0.00086
F21 0.00086 0.00138 -0.00047
F22 0.00205 -0.00256 0.00017
F23 0.00037 -0.00050 -0.00076
F24 0.00332 -0.00698 0.00041
F25 -0.00188 -0.00304 0.00038
F26 -0.00120 0.00110 0.00002
F27 -0.00075 -0.00142 -0.00023
F28 -0.00160 0.00376 0.00001
F29 -0.00007 0.00002 0.00651
F30 -0.02338 -0.01999 -0.02453
F31 0.00043 0.00022 -0.00835
F32 0.00024 -0.00055 0.00778
F33 0.00001 0.00120 -0.00011
F34 -0.00029 -0.00022 -0.00058
F35 0.00116 0.00138 -0.00014
F36 0.00100 -0.00198 0.00042
F37 0.00101 0.00203 -0.00028
F38 -0.00071 0.00023 0.00056
F39 -0.00152 -0.00323 0.00340
F40 -0.00148 0.00212 -0.00018
F41 -0.00146 -0.00232 -0.00034
F42 0.00022 -0.00126 0.00029
V1 0.00038 0.00282 0.00230
V2 0.00215 -0.00349 0.00271
V3 0.00161 0.00188 -0.00151
V4 0.00052 -0.00297 0.00033
V5 -0.07264 -0.07532 -0.02305
V6 -0.00241 0.00688 0.00110
Mn1 0.00104 0.00389 -0.00349
Mn2 0.00106 0.00167 0.00237
Pd1 -0.00159 0.00191 -0.00189
Pd2 -0.00006 0.00051 0.00054
Pd3 0.00287 0.01297 -0.02266
Pd4 0.00225 -0.00331 -0.00006

F8 moved by 0.01500 0.00000 -0.00004
F1 0.00035 -0.00091 0.00737
F2 0.00034 -0.00077 -0.00780
F3 0.00417 0.00398 -0.00414
F4 0.00194 0.00030 0.00799
F5 0.00651 -0.00112 0.00128
F6 0.00001 -0.00032 0.00001
F7 -0.00886 0.00017 0.00006
F8 -0.16088 0.12101 0.00096
F9 0.00295 0.00313 0.00130
F10 0.00109 -0.00076 -0.00030
F11 0.03448 0.00076 -0.00521
F12 0.01656 -0.01318 0.00270
F13 0.00103 0.00174 0.00383
F14 -0.00141 0.00217 0.00078
F15 0.00198 -0.01011 -0.00723
F16 0.00003 -0.00056 -0.00786
F17 0.00031 0.00064 -0.00639
F18 -0.00052 -0.00127 0.00697
F19 -0.00077 -0.00023 -0.00062
F20 -0.00192 0.00156 -0.00061
F21 0.00152 0.00172 -0.00041
F22 0.00284 -0.00354 0.00067
F23 -0.00278 -0.00449 -0.00232
F24 0.00222 -0.00374 -0.00081
F25 -0.00184 -0.00342 0.00104
F26 0.00054 -0.00382 0.00269
F27 -0.00048 -0.00060 -0.00066
F28 -0.00205 0.00254 0.00083
F29 0.00029 -0.00014 0.00995
F30 0.00520 -0.00991 0.00691
F31 -0.00033 0.00010 -0.00915
F32 0.00110 -0.00038 0.00945
F33 0.00033 -0.00073 0.00059
F34 -0.00038 0.00022 0.00011
F35 0.00132 0.00155 -0.00021
F36 0.00258 -0.00427 0.00147
F37 0.00338 0.00333 -0.00066
F38 0.00127 -0.00011 -0.00060
F39 -0.00082 -0.00256 0.00092
F40 -0.00095 0.00171 -0.00038
F41 -0.00301 -0.00487 -0.00107
F42 -0.00039 0.00082 -0.00012
V1 -0.00425 0.00648 -0.00287
V2 -0.00533 -0.00535 -0.00431
V3 -0.00193 0.00250 0.00098
V4 -0.00337 -0.00413 -0.00058
V5 0.10468 -0.08983 0.00202
V6 0.00478 0.00808 0.00188
Mn1 -0.00599 -0.00665 0.00445
Mn2 0.00160 -0.00017 -0.00103
Pd1 0.00415 0.00534 -0.00661
Pd2 0.00007 0.00047 0.00051
Pd3 0.00080 0.00190 -0.00102
Pd4 -0.00214 0.00572 -0.00474

F8 moved by -0.01500 0.00000 0.00004
F1 0.00008 -0.00002 0.00909
F2 -0.00021 0.00044 -0.00745
F3 -0.00516 -0.00238 -0.01216
F4 -0.00223 -0.00204 0.00912
F5 -0.00637 0.00098 -0.00135
F6 -0.00030 0.00035 -0.00046
F7 0.00939 0.00284 -0.00096
F8 0.15851 -0.11851 -0.00057
F9 0.00009 0.00069 -0.00090
F10 0.00059 -0.00166 -0.00143
F11 -0.03622 -0.00476 0.00550
F12 -0.01906 0.01769 -0.00378
F13 -0.00392 -0.00582 -0.00332
F14 0.00032 0.00022 0.00033
F15 -0.00204 0.01085 0.02183
F16 -0.00015 -0.00027 -0.00697
F17 -0.00008 0.00026 -0.00780
F18 0.00028 0.00036 0.00724
F19 -0.00057 0.00018 0.00009
F20 0.00317 -0.00153 0.00116
F21 0.00083 0.00235 -0.00092
F22 0.00074 -0.00062 -0.00008
F23 0.00518 0.00750 0.00170
F24 0.00039 0.00085 0.00060
F25 -0.00052 -0.00065 0.00030
F26 -0.00406 0.00797 -0.00329
F27 -0.00192 -0.00249 0.00127
F28 -0.00055 0.00033 -0.00062
F29 -0.00042 0.00046 0.00530
F30 -0.00567 0.01067 -0.02306
F31 0.00061 0.00161 -0.00790
F32 -0.00020 -0.00130 0.00671
F33 -0.00004 0.00070 -0.00014
F34 0.00021 -0.00002 -0.00011
F35 0.00186 0.00248 -0.00024
F36 0.00030 -0.00039 -0.00034
F37 -0.00045 0.00079 0.00015
F38 -0.00017 -0.00229 -0.00052
F39 0.00020 -0.00024 -0.00003
F40 -0.00265 0.00389 -0.00006
F41 -0.00003 0.00102 0.00067
F42 -0.00132 0.00162 0.00188
V1 0.00424 -0.00647 0.00286
V2 0.00530 0.00532 0.00440
V3 0.00052 -0.00493 -0.00170
V4 0.00235 0.00341 -0.00073
V5 -0.09844 0.08433 -0.00115
V6 -0.00374 -0.00729 -0.00065
Mn1 0.00482 0.00664 -0.00384
Mn2 -0.00032 0.00008 0.00049
Pd1 -0.00508 -0.00490 0.00704
Pd2 0.00060 -0.00078 -0.00095
Pd3 -0.00081 -0.00190 0.00104
Pd4 0.00214 -0.00566 0.00471

F8 moved by 0.00007 0.01500 0.00001
F1 0.00009 0.00022 0.00974
F2 -0.00034 0.00084 -0.00740
F3 0.00012 -0.00066 -0.00614
F4 -0.00091 -0.00189 0.00749
F5 -0.00671 0.00006 -0.00025
F6 -0.00002 0.00054 -0.00051
F7 0.00374 0.03297 -0.00457
F8 0.11697 -0.18228 0.01933
F9 0.00000 0.00057 -0.00136
F10 0.00103 -0.00221 -0.00163
F11 -0.00650 -0.01782 0.00330
F12 -0.01675 0.02492 -0.00423
F13 -0.00553 -0.00940 -0.00423
F14 0.00029 0.00045 0.00086
F15 -0.01156 0.00806 0.02587
F16 -0.00014 -0.00024 -0.00696
F17 0.00014 0.00033 -0.00907
F18 0.00044 0.00119 0.00720
F19 -0.00054 0.00024 0.00019
F20 0.00666 0.00046 -0.00214
F21 0.00118 0.00303 -0.00136
F22 -0.00011 0.00052 -0.00048
F23 0.00651 0.01560 0.00219
F24 -0.00070 0.00330 0.00116
F25 0.00011 0.00032 0.00003
F26 -0.00799 0.00915 -0.00491
F27 -0.00211 -0.00305 0.00053
F28 -0.00019 0.00009 -0.00129
F29 -0.00065 0.00074 0.00410
F30 -0.01172 0.00552 -0.02410
F31 0.00077 0.00228 -0.00723
F32 0.00001 -0.00154 0.00760
F33 -0.00022 0.00098 -0.00045
F34 0.00036 0.00003 0.00018
F35 0.00209 0.00275 -0.00012
F36 -0.00010 0.00030 -0.00063
F37 -0.00043 0.00091 0.00062
F38 0.00124 -0.00438 -0.00174
F39 0.00087 0.00068 -0.00039
F40 -0.00288 0.00416 0.00007
F41 0.00095 0.00293 0.00130
F42 -0.00148 0.00327 0.00225
V1 0.00586 -0.01062 0.00453
V2 0.00400 0.00858 -0.00128
V3 0.00033 -0.00670 -0.00247
V4 0.00100 0.00411 0.00343
V5 -0.06952 0.10539 -0.00293
V6 -0.00553 -0.01456 -0.00175
Mn1 0.00001 0.00508 -0.00099
Mn2 -0.00090 -0.00043 0.00004
Pd1 -0.00249 0.01884 -0.00945
Pd2 0.00107 -0.00090 -0.00095
Pd3 -0.00232 -0.00570 0.00369
Pd4 0.00252 -0.00702 0.00531

F8 moved by -0.00007 -0.01500 -0.00001
F1 0.00033 -0.00116 0.00674
F2 0.00047 -0.00116 -0.00784
F3 -0.00096 0.00237 -0.00992
F4 0.00065 0.00021 0.00949
F5 0.00693 -0.00028 0.00025
F6 -0.00028 -0.00051 0.00006
F7 -0.00326 -0.03148 0.00383
F8 -0.12118 0.18253 -0.01710
F9 0.00306 0.00329 0.00178
F10 0.00067 -0.00023 -0.00012
F11 0.00305 0.01398 -0.00284
F12 0.01401 -0.02078 0.00321
F13 0.00262 0.00526 0.00477
F14 -0.00140 0.00198 0.00026
F15 0.01186 -0.00716 -0.01150
F16 0.00002 -0.00060 -0.00785
F17 0.00010 0.00058 -0.00516
F18 -0.00068 -0.00210 0.00700
F19 -0.00080 -0.00029 -0.00073
F20 -0.00536 -0.00044 0.00266
F21 0.00116 0.00102 0.00003
F22 0.00367 -0.00465 0.00104
F23 -0.00411 -0.01228 -0.00282
F24 0.00332 -0.00620 -0.00137
F25 -0.00245 -0.00437 0.00130
F26 0.00442 -0.00505 0.00430
F27 -0.00028 -0.00004 0.00004
F28 -0.00244 0.00282 0.00151
F29 0.00051 -0.00042 0.01113
F30 0.01146 -0.00444 0.00797
F31 -0.00049 -0.00058 -0.00980
F32 0.00090 -0.00014 0.00861
F33 0.00052 -0.00101 0.00091
F34 -0.00053 0.00017 -0.00018
F35 0.00108 0.00127 -0.00032
F36 0.00298 -0.00498 0.00177
F37 0.00340 0.00324 -0.00111
F38 -0.00012 0.00194 0.00063
F39 -0.00150 -0.00350 0.00130
F40 -0.00071 0.00141 -0.00051
F41 -0.00399 -0.00677 -0.00170
F42 -0.00020 -0.00085 -0.00051
V1 -0.00585 0.01061 -0.00450
V2 -0.00409 -0.00864 0.00110
V3 -0.00173 0.00433 0.00171
V4 -0.00205 -0.00492 -0.00455
V5 0.07936 -0.10940 0.00373
V6 0.00650 0.01533 0.00298
Mn1 -0.00127 -0.00493 0.00152
Mn2 0.00218 0.00033 -0.00058
Pd1 0.00106 -0.01672 0.00803
Pd2 -0.00040 0.00059 0.00052
Pd3 0.00238 0.00572 -0.00377
Pd4 -0.00256 0.00706 -0.00539

F8 moved by 0.00497 0.00703 0.01228
F1 0.00019 -0.00033 0.00859
F2 0.00007 -0.00016 -0.00768
F3 0.00284 0.00235 -0.00557
F4 -0.00017 -0.00118 0.00868
F5 0.00118 -0.00027 -0.00051
F6 0.00004 0.00000 -0.00033
F7 -0.00108 0.01239 -0.00541
F8 0.00569 -0.03442 -0.05830
F9 0.00141 0.00137 0.00019
F10 0.00080 -0.00103 -0.00046
F11 0.00852 -0.00688 -0.00523
F12 -0.00049 0.00533 0.00158
F13 -0.00022 -0.00185 0.00241
F14 -0.00081 0.00196 0.00120
F15 -0.01787 0.01575 0.01654
F16 -0.00005 -0.00031 -0.00665
F17 0.00002 0.00028 -0.00669
F18 -0.00007 -0.00025 0.00687
F19 -0.00061 0.00016 0.00007
F20 -0.00055 -0.00045 0.00008
F21 0.00127 0.00200 -0.00068
F22 0.00196 -0.00231 0.00047
F23 0.00075 0.00370 -0.00245
F24 0.00103 -0.00075 -0.00004
F25 -0.00122 -0.00214 0.00081
F26 -0.00159 0.00039 -0.00133
F27 -0.00183 -0.00184 0.00148
F28 -0.00103 0.00081 -0.00006
F29 -0.00003 0.00016 0.00820
F30 0.01008 -0.01480 -0.00359
F31 0.00017 0.00112 -0.00856
F32 0.00076 -0.00072 0.00901
F33 0.00002 -0.00016 0.00017
F34 0.00018 0.00026 0.00060
F35 0.00174 0.00233 -0.00007
F36 0.00137 -0.00226 0.00067
F37 0.00174 0.00280 0.00043
F38 0.00095 -0.00171 -0.00090
F39 -0.00009 -0.00112 0.00041
F40 -0.00217 0.00333 -0.00002
F41 -0.00135 -0.00158 -0.00027
F42 -0.00050 0.00137 0.00036
V1 -0.00064 0.00069 -0.00076
V2 -0.00202 -0.00085 -0.00306
V3 -0.00051 -0.00256 -0.00189
V4 0.00031 0.00145 -0.00171
V5 -0.01251 0.03406 0.02939
V6 -0.00003 -0.00187 0.00106
Mn1 -0.00172 -0.00027 0.00284
Mn2 0.00027 -0.00107 -0.00190
Pd1 0.00591 -0.00950 0.02190
Pd2 0.00040 -0.00115 -0.00196
Pd3 -0.00055 -0.00051 0.00118
Pd4 0.00004 0.00024 0.00092

F8 moved by -0.00497 -0.00703 -0.01228
F1 0.00023 -0.00060 0.00788
F2 0.00007 -0.00016 -0.00756
F3 -0.00387 -0.00075 -0.01067
F4 -0.00012 -0.00054 0.00835
F5 -0.00101 0.00007 0.00050
F6 -0.00034 0.00003 -0.00012
F7 0.00173 -0.00964 0.00462
F8 -0.00165 0.02788 0.05861
F9 0.00161 0.00244 0.00020
F10 0.00089 -0.00141 -0.00128
F11 -0.01178 0.00277 0.00560
F12 -0.00261 -0.00044 -0.00276
F13 -0.00274 -0.00228 -0.00196
F14 -0.00028 0.00045 -0.00009
F15 0.01858 -0.01535 -0.00209
F16 -0.00007 -0.00052 -0.00818
F17 0.00021 0.00062 -0.00752
F18 -0.00016 -0.00064 0.00733
F19 -0.00073 -0.00021 -0.00060
F20 0.00190 0.00050 0.00046
F21 0.00108 0.00207 -0.00066
F22 0.00161 -0.00184 0.00011
F23 0.00167 -0.00053 0.00181
F24 0.00157 -0.00211 -0.00016
F25 -0.00114 -0.00192 0.00053
F26 -0.00200 0.00382 0.00075
F27 -0.00060 -0.00128 -0.00084
F28 -0.00157 0.00205 0.00027
F29 -0.00010 0.00016 0.00704
F30 -0.01034 0.01541 -0.01276
F31 0.00012 0.00060 -0.00848
F32 0.00013 -0.00097 0.00715
F33 0.00028 0.00014 0.00028
F34 -0.00035 -0.00006 -0.00059
F35 0.00145 0.00171 -0.00037
F36 0.00149 -0.00236 0.00045
F37 0.00119 0.00132 -0.00092
F38 0.00015 -0.00069 -0.00021
F39 -0.00053 -0.00167 0.00047
F40 -0.00145 0.00228 -0.00042
F41 -0.00167 -0.00222 -0.00011
F42 -0.00119 0.00106 0.00138
V1 0.00065 -0.00071 0.00077
V2 0.00204 0.00087 0.00307
V3 -0.00087 0.00006 0.00117
V4 -0.00127 -0.00211 0.00049
V5 0.01310 -0.03028 -0.02828
V6 0.00099 0.00250 0.00018
Mn1 0.00047 0.00039 -0.00231
Mn2 0.00098 0.00098 0.00135
Pd1 -0.00654 0.01009 -0.02136
Pd2 0.00028 0.00083 0.00149
Pd3 0.00055 0.00049 -0.00116
Pd4 -0.00002 -0.00030 -0.00085

F9 moved by 0.01500 0.00000 -0.00004
F1 -0.00006 0.00009 0.00784
F2 0.00016 -0.00019 -0.00664
F3 -0.00035 0.00091 -0.00871
F4 0.00366 0.00990 -0.00478
F5 0.00001 0.00006 -0.00022
F6 -0.00707 -0.00487 -0.00145
F7 0.00054 0.00058 -0.00029
F8 0.00324 -0.00434 0.00040
F9 -0.11033 -0.07691 -0.01373
F10 -0.00358 0.00202 0.00039
F11 -0.00268 -0.00325 0.00030
F12 0.00145 -0.00266 0.00278
F13 -0.00110 -0.00165 0.00014
F14 -0.00092 0.00208 0.00108
F15 0.00052 -0.00006 0.00839
F16 -0.00041 0.00005 -0.00822
F17 0.00402 0.00759 0.00603
F18 0.00026 0.00005 0.00922
F19 -0.00077 0.00078 0.00021
F20 0.00064 -0.00013 0.00062
F21 0.00143 0.00192 -0.00033
F22 0.00283 -0.00311 0.00090
F23 0.00188 0.00243 -0.00010
F24 0.00091 -0.00002 0.00085
F25 -0.00202 -0.00280 0.00134
F26 -0.00169 0.00152 -0.00015
F27 0.00898 0.01425 0.00408
F28 0.01827 -0.00163 -0.00324
F29 0.00162 -0.00105 0.00604
F30 0.00196 -0.00138 -0.00674
F31 0.00050 0.00173 -0.00834
F32 0.00046 -0.00046 0.00736
F33 0.00725 0.00633 0.00397
F34 -0.00009 0.00040 0.00002
F35 0.00248 0.00387 -0.00078
F36 -0.00231 0.00181 -0.00221
F37 0.00204 0.00315 0.00058
F38 0.00041 -0.00104 -0.00050
F39 0.00013 -0.00078 -0.00015
F40 -0.00330 0.00529 -0.00084
F41 -0.00827 0.00128 0.00280
F42 -0.00130 0.00216 0.00133
V1 -0.00108 0.00225 -0.00076
V2 -0.00044 -0.00170 0.00119
V3 0.00241 -0.00754 0.00162
V4 0.04590 0.02411 -0.00168
V5 -0.00301 0.00786 -0.00197
V6 -0.00210 -0.00467 -0.00209
Mn1 -0.00011 -0.00009 -0.00051
Mn2 0.00211 -0.00341 -0.00232
Pd1 -0.00059 0.00016 -0.00006
Pd2 -0.00117 -0.00410 -0.00407
Pd3 -0.00461 0.00464 0.00414
Pd4 0.04332 0.01855 0.00727

F9 moved by -0.01500 0.00000 0.00004
F1 0.00049 -0.00101 0.00863
F2 -0.00002 -0.00013 -0.00859
F3 -0.00054 0.00077 -0.00747
F4 -0.00404 -0.01148 0.02153
F5 0.00016 -0.00026 0.00021
F6 0.00691 0.00492 0.00100
F7 0.00008 0.00221 -0.00060
F8 0.00038 -0.00127 0.00003
F9 0.11086 0.07727 0.01386
F10 0.00520 -0.00446 -0.00212
F11 -0.00051 -0.00079 0.00014
F12 -0.00425 0.00720 -0.00383
F13 -0.00183 -0.00247 0.00035
F14 -0.00018 0.00033 0.00004
F15 -0.00039 0.00089 0.00643
F16 0.00028 -0.00087 -0.00662
F17 -0.00376 -0.00650 -0.01992
F18 -0.00049 -0.00095 0.00501
F19 -0.00057 -0.00081 -0.00074
F20 0.00070 0.00017 -0.00008
F21 0.00093 0.00215 -0.00101
F22 0.00077 -0.00106 -0.00031
F23 0.00053 0.00068 -0.00051
F24 0.00166 -0.00281 -0.00103
F25 -0.00035 -0.00127 0.00001
F26 -0.00188 0.00262 -0.00044
F27 -0.01118 -0.01704 -0.00340
F28 -0.02013 0.00449 0.00338
F29 -0.00179 0.00141 0.00925
F30 -0.00244 0.00235 -0.00980
F31 -0.00022 -0.00002 -0.00870
F32 0.00043 -0.00121 0.00880
F33 -0.00727 -0.00668 -0.00379
F34 -0.00008 -0.00019 -0.00001
F35 0.00071 0.00019 0.00032
F36 0.00509 -0.00627 0.00326
F37 0.00091 0.00099 -0.00107
F38 0.00069 -0.00136 -0.00061
F39 -0.00075 -0.00202 0.00104
F40 -0.00033 0.00035 0.00040
F41 0.00536 -0.00534 -0.00350
F42 -0.00040 0.00027 0.00042
V1 0.00105 -0.00222 0.00074
V2 0.00043 0.00168 -0.00117
V3 -0.00372 0.00495 -0.00233
V4 -0.04440 -0.02157 0.00093
V5 0.00435 -0.00532 0.00275
V6 0.00313 0.00535 0.00330
Mn1 -0.00115 0.00018 0.00105
Mn2 -0.00083 0.00329 0.00177
Pd1 -0.00009 0.00015 0.00052
Pd2 0.00183 0.00372 0.00356
Pd3 0.00458 -0.00457 -0.00409
Pd4 -0.04393 -0.01861 -0.00699

F9 moved by 0.00007 0.01500 0.00001
F1 -0.00029 0.00079 0.00809
F2 -0.00008 0.00001 -0.00472
F3 -0.00038 0.00092 -0.00925
F4 0.01199 0.01135 -0.00926
F5 -0.00013 0.00012 -0.00031
F6 -0.00651 -0.00212 0.00348
F7 -0.00097 -0.00163 0.00023
F8 0.00304 -0.00419 -0.00014
F9 -0.07721 -0.15011 -0.06968
F10 -0.00205 0.00976 0.00286
F11 -0.00291 -0.00331 -0.00018
F12 0.00283 -0.00664 0.00303
F13 -0.00095 -0.00160 -0.00015
F14 -0.00126 0.00281 0.00134
F15 0.00026 -0.00022 0.00742
F16 -0.00065 0.00061 -0.00924
F17 0.00973 0.00733 0.00925
F18 0.00058 0.00070 0.01075
F19 -0.00033 0.00133 0.00060
F20 0.00064 -0.00006 0.00046
F21 0.00068 0.00102 0.00015
F22 0.00235 -0.00253 0.00137
F23 0.00259 0.00355 0.00031
F24 0.00024 0.00137 0.00181
F25 -0.00229 -0.00283 0.00196
F26 -0.00152 0.00099 0.00055
F27 0.01608 0.01368 0.00346
F28 0.00622 -0.01279 -0.00415
F29 -0.00114 0.00008 0.01063
F30 -0.00183 0.00015 -0.01292
F31 0.00070 0.00234 -0.00813
F32 0.00036 -0.00018 0.00654
F33 0.00760 0.00089 -0.00338
F34 -0.00059 0.00085 -0.00003
F35 0.00379 0.00658 -0.00149
F36 -0.00522 0.01409 -0.00392
F37 0.00221 0.00363 0.00067
F38 0.00037 -0.00109 -0.00076
F39 0.00044 0.00051 -0.00044
F40 -0.00477 0.00769 -0.00142
F41 0.00166 -0.00443 0.00277
F42 -0.00184 0.00305 0.00175
V1 0.00107 0.00236 -0.00821
V2 -0.00029 -0.00268 0.00272
V3 0.00561 -0.01710 0.00307
V4 0.00917 0.03828 0.00186
V5 -0.00067 0.01114 0.00605
V6 -0.00328 -0.00962 -0.00369
Mn1 0.00043 -0.00046 -0.00045
Mn2 0.00300 -0.00787 -0.00461
Pd1 -0.00098 0.00007 -0.00019
Pd2 -0.00110 -0.00629 -0.00429
Pd3 -0.00174 0.00459 0.00224
Pd4 0.02735 0.08510 0.06557

F9 moved by -0.00007 -0.01500 -0.00001
F1 0.00072 -0.00171 0.00840
F2 0.00022 -0.00034 -0.01054
F3 -0.00051 0.00076 -0.00693
F4 -0.01203 -0.01293 0.02578
F5 0.00030 -0.00032 0.00029
F6 0.00655 0.00221 -0.00390
F7 0.00160 0.00443 -0.00112
F8 0.00059 -0.00144 0.00058
F9 0.07846 0.15474 0.07492
F10 0.00373 -0.01192 -0.00454
F11 -0.00029 -0.00075 0.00063
F12 -0.00555 0.01111 -0.00398
F13 -0.00197 -0.00252 0.00064
F14 0.00015 -0.00039 -0.00022
F15 -0.00012 0.00104 0.00742
F16 0.00053 -0.00142 -0.00558
F17 -0.00926 -0.00642 -0.02304
F18 -0.00084 -0.00163 0.00344
F19 -0.00100 -0.00137 -0.00113
F20 0.00069 0.00011 0.00007
F21 0.00169 0.00305 -0.00149
F22 0.00125 -0.00165 -0.00079
F23 -0.00021 -0.00048 -0.00093
F24 0.00231 -0.00419 -0.00199
F25 -0.00009 -0.00126 -0.00062
F26 -0.00204 0.00314 -0.00115
F27 -0.01813 -0.01657 -0.00284
F28 -0.00895 0.01543 0.00435
F29 0.00101 0.00022 0.00458
F30 0.00140 0.00077 -0.00353
F31 -0.00043 -0.00065 -0.00888
F32 0.00054 -0.00149 0.00963
F33 -0.00761 -0.00088 0.00390
F34 0.00041 -0.00064 0.00004
F35 -0.00059 -0.00252 0.00104
F36 0.00799 -0.01884 0.00491
F37 0.00074 0.00051 -0.00116
F38 0.00072 -0.00132 -0.00036
F39 -0.00106 -0.00329 0.00134
F40 0.00114 -0.00206 0.00099
F41 -0.00492 0.00043 -0.00375
F42 0.00016 -0.00064 -0.00001
V1 -0.00113 -0.00226 0.00830
V2 0.00029 0.00264 -0.00271
V3 -0.00694 0.01447 -0.00384
V4 -0.00706 -0.03568 -0.00253
V5 0.00194 -0.00854 -0.00538
V6 0.00445 0.01047 0.00489
Mn1 -0.00169 0.00057 0.00101
Mn2 -0.00169 0.00772 0.00402
Pd1 0.00031 0.00025 0.00067
Pd2 0.00175 0.00591 0.00378
Pd3 0.00176 -0.00461 -0.00228
Pd4 -0.02929 -0.08930 -0.07038

F9 moved by 0.00497 0.00703 0.01228
F1 -0.00018 0.00063 0.00768
F2 -0.00018 0.00021 -0.00416
F3 -0.00032 0.00079 -0.00832
F4 -0.00342 -0.00313 -0.00318
F5 -0.00009 -0.00007 -0.00005
F6 -0.00710 -0.00196 0.00462
F7 -0.00059 -0.00131 0.00022
F8 0.00376 -0.00525 0.00048
F9 -0.08257 -0.15021 -0.14940
F10 -0.00260 0.00795 0.00110
F11 -0.00318 -0.00404 0.00027
F12 0.00501 -0.00849 0.00634
F13 -0.00121 -0.00202 0.00027
F14 -0.00128 0.00287 0.00149
F15 0.00062 -0.00046 0.00852
F16 -0.00063 0.00044 -0.00929
F17 0.01612 0.01683 0.01300
F18 0.00056 0.00069 0.01128
F19 -0.00052 0.00148 0.00056
F20 0.00085 -0.00027 0.00101
F21 0.00061 0.00097 0.00043
F22 0.00209 -0.00210 0.00145
F23 0.00288 0.00374 0.00041
F24 -0.00008 0.00206 0.00221
F25 -0.00213 -0.00235 0.00191
F26 -0.00221 0.00148 0.00130
F27 0.01513 0.01484 0.00364
F28 0.01282 -0.01037 -0.00732
F29 -0.00130 0.00039 0.01080
F30 0.00055 -0.00117 -0.01064
F31 0.00064 0.00242 -0.00828
F32 0.00035 -0.00032 0.00691
F33 0.00890 0.00143 -0.00543
F34 -0.00043 0.00086 -0.00010
F35 0.00355 0.00588 -0.00139
F36 -0.00501 0.00924 -0.00637
F37 0.00219 0.00368 0.00093
F38 0.00039 -0.00130 -0.00053
F39 0.00094 0.00062 -0.00086
F40 -0.00440 0.00714 -0.00148
F41 0.00020 0.00033 -0.00485
F42 -0.00193 0.00316 0.00195
V1 0.00241 0.00029 -0.00978
V2 -0.00007 -0.00185 0.00106
V3 0.00378 -0.01386 0.00378
V4 0.00424 0.01717 0.02302
V5 -0.00365 0.01363 0.00211
V6 -0.00386 -0.01036 -0.00412
Mn1 0.00026 0.00036 -0.00181
Mn2 0.00297 -0.00778 -0.00397
Pd1 -0.00102 0.00087 -0.00179
Pd2 -0.00127 -0.00650 -0.00429
Pd3 -0.00304 0.00476 0.00438
Pd4 0.04247 0.10792 0.12428

F9 moved by -0.00497 -0.00703 -0.01228
F1 0.00061 -0.00156 0.00885
F2 0.00033 -0.00055 -0.01114
F3 -0.00057 0.00089 -0.00784
F4 0.00291 0.00123 0.02017
F5 0.00027 -0.00014 0.00004
F6 0.00745 0.00211 -0.00511
F7 0.00126 0.00416 -0.00112
F8 -0.00013 -0.00037 -0.00004
F9 0.08648 0.16191 0.16004
F10 0.00427 -0.01037 -0.00290
F11 -0.00001 -0.00001 0.00019
F12 -0.00772 0.01296 -0.00730
F13 -0.00172 -0.00210 0.00021
F14 0.00018 -0.00046 -0.00038
F15 -0.00048 0.00129 0.00633
F16 0.00050 -0.00126 -0.00552
F17 -0.01524 -0.01525 -0.02626
F18 -0.00084 -0.00164 0.00288
F19 -0.00083 -0.00152 -0.00110
F20 0.00048 0.00031 -0.00049
F21 0.00176 0.00309 -0.00178
F22 0.00151 -0.00207 -0.00088
F23 -0.00055 -0.00072 -0.00104
F24 0.00262 -0.00489 -0.00239
F25 -0.00023 -0.00173 -0.00059
F26 -0.00135 0.00266 -0.00190
F27 -0.01737 -0.01785 -0.00297
F28 -0.01549 0.01311 0.00746
F29 0.00118 -0.00008 0.00436
F30 -0.00094 0.00209 -0.00575
F31 -0.00037 -0.00074 -0.00871
F32 0.00054 -0.00136 0.00927
F33 -0.00921 -0.00142 0.00615
F34 0.00026 -0.00066 0.00011
F35 -0.00036 -0.00183 0.00095
F36 0.00771 -0.01349 0.00741
F37 0.00075 0.00046 -0.00143
F38 0.00071 -0.00111 -0.00059
F39 -0.00159 -0.00344 0.00177
F40 0.00077 -0.00152 0.00105
F41 -0.00353 -0.00490 0.00401
F42 0.00027 -0.00080 -0.00023
V1 -0.00247 -0.00022 0.00997
V2 0.00006 0.00183 -0.00107
V3 -0.00499 0.01121 -0.00462
V4 -0.00286 -0.01526 -0.02411
V5 0.00486 -0.01110 -0.00150
V6 0.00521 0.01141 0.00532
Mn1 -0.00154 -0.00020 0.00238
Mn2 -0.00169 0.00770 0.00347
Pd1 0.00036 -0.00051 0.00228
Pd2 0.00193 0.00615 0.00383
Pd3 0.00310 -0.00482 -0.00446
Pd4 -0.04625 -0.11863 -0.13527

F10 moved by 0.01500 0.00000 -0.00004
F1 0.00003 -0.00088 0.00882
F2 0.00052 0.00038 -0.00878
F3 -0.00039 0.00051 -0.01011
F4 0.00281 -0.00806 -0.00366
F5 0.00002 0.00009 -0.00033
F6 -0.00020 -0.00057 -0.00065
F7 0.00147 0.00252 -0.00100
F8 0.00205 -0.00261 -0.00005
F9 -0.00292 -0.00096 -0.00057
F10 -0.11015 0.07725 0.01663
F11 -0.00160 -0.00155 0.00019
F12 -0.00216 0.00305 -0.00094
F13 -0.00185 -0.00285 -0.00002
F14 -0.00155 -0.00061 -0.00044
F15 0.00014 0.00053 0.00682
F16 -0.00025 -0.00093 -0.00711
F17 0.00449 -0.01101 0.00635
F18 -0.00011 -0.00057 0.00776
F19 -0.00764 0.00706 0.00566
F20 0.00077 -0.00011 0.00050
F21 0.00278 0.00373 -0.00100
F22 0.00233 -0.00138 0.00011
F23 0.00097 0.00123 -0.00031
F24 0.00184 -0.00249 -0.00083
F25 0.00311 0.00438 -0.00505
F26 -0.00287 0.00345 -0.00039
F27 0.01674 0.00091 0.00317
F28 0.00795 -0.01446 -0.00256
F29 0.00157 0.00165 0.00653
F30 0.00145 0.00184 -0.00596
F31 0.00029 0.00038 -0.00763
F32 0.00064 -0.00162 0.00767
F33 0.00022 -0.00019 0.00029
F34 0.01707 -0.00932 -0.00591
F35 -0.00304 -0.00345 0.00240
F36 0.00224 -0.00401 0.00098
F37 0.00114 0.00074 -0.00121
F38 0.00105 -0.00193 -0.00091
F39 -0.00179 -0.00374 0.00107
F40 -0.00134 0.00215 0.00038
F41 -0.00197 -0.00292 -0.00079
F42 -0.00065 0.00097 0.00100
V1 -0.00504 -0.00792 0.00312
V2 -0.00144 0.00428 0.00313
V3 0.00254 0.00495 -0.00214
V4 0.04430 -0.02127 -0.00403
V5 -0.00050 -0.00130 -0.00031
V6 0.00036 0.00226 -0.00082
Mn1 -0.00094 -0.00010 0.00054
Mn2 0.03481 -0.01905 -0.01180
Pd1 -0.00001 0.00010 0.00078
Pd2 -0.00686 -0.00486 -0.00353
Pd3 -0.00151 0.00369 0.00332
Pd4 0.00109 0.00265 0.00162

F10 moved by -0.01500 0.00000 0.00004
F1 0.00039 -0.00006 0.00766
F2 -0.00038 -0.00070 -0.00646
F3 -0.00051 0.00117 -0.00608
F4 -0.00312 0.00620 0.02043
F5 0.00015 -0.00029 0.00032
F6 -0.00009 0.00059 0.00019
F7 -0.00084 0.00029 0.00010
F8 0.00156 -0.00298 0.00048
F9 0.00587 0.00480 0.00098
F10 0.10951 -0.07661 -0.01826
F11 -0.00158 -0.00247 0.00026
F12 -0.00072 0.00161 -0.00019
F13 -0.00108 -0.00128 0.00051
F14 0.00046 0.00318 0.00170
F15 -0.00002 0.00030 0.00799
F16 0.00013 0.00009 -0.00771
F17 -0.00434 0.01176 -0.02024
F18 -0.00012 -0.00033 0.00645
F19 0.00641 -0.00713 -0.00615
F20 0.00057 0.00016 0.00004
F21 -0.00041 0.00035 -0.00034
F22 0.00125 -0.00277 0.00047
F23 0.00144 0.00187 -0.00030
F24 0.00077 -0.00039 0.00062
F25 -0.00537 -0.00833 0.00632
F26 -0.00072 0.00073 -0.00019
F27 -0.01850 -0.00403 -0.00253
F28 -0.01039 0.01701 0.00274
F29 -0.00173 -0.00134 0.00877
F30 -0.00191 -0.00093 -0.01055
F31 0.00000 0.00133 -0.00940
F32 0.00025 -0.00006 0.00849
F33 0.00007 0.00015 0.00016
F34 -0.01778 0.00996 0.00622
F35 0.00611 0.00724 -0.00279
F36 0.00065 -0.00067 0.00016
F37 0.00177 0.00336 0.00069
F38 0.00005 -0.00048 -0.00020
F39 0.00114 0.00089 -0.00017
F40 -0.00228 0.00345 -0.00082
F41 -0.00107 -0.00092 0.00039
F42 -0.00104 0.00146 0.00074
V1 0.00497 0.00783 -0.00315
V2 0.00148 -0.00428 -0.00310
V3 -0.00383 -0.00722 0.00140
V4 -0.04283 0.01754 0.00221
V5 0.00188 0.00372 0.00106
V6 0.00063 -0.00152 0.00204
Mn1 -0.00033 0.00018 -0.00001
Mn2 -0.03385 0.01914 0.01127
Pd1 -0.00066 0.00021 -0.00032
Pd2 0.00757 0.00449 0.00303
Pd3 0.00150 -0.00363 -0.00327
Pd4 -0.00109 -0.00262 -0.00162

F10 moved by 0.00007 0.01500 0.00001
F1 0.00063 0.00072 0.00634
F2 -0.00006 -0.00072 -0.00771
F3 -0.00046 0.00149 -0.00467
F4 -0.00792 0.00510 0.02357
F5 0.00018 -0.00024 0.00008
F6 -0.00041 0.00093 0.00045
F7 -0.00034 0.00087 0.00057
F8 0.00226 -0.00379 0.00083
F9 0.00474 0.01260 0.00385
F10 0.07616 -0.14911 -0.07336
F11 -0.00182 -0.00304 0.00098
F12 -0.00076 0.00189 0.00023
F13 -0.00055 -0.00036 0.00091
F14 -0.00292 0.00092 0.00213
F15 0.00033 0.00059 0.01020
F16 0.00047 0.00102 -0.00734
F17 -0.01263 0.01338 -0.02434
F18 -0.00007 -0.00029 0.00585
F19 0.01077 0.00059 0.00936
F20 0.00040 0.00022 -0.00003
F21 0.00001 0.00083 -0.00101
F22 0.00308 -0.00518 0.00099
F23 0.00155 0.00193 -0.00063
F24 0.00051 0.00018 0.00078
F25 -0.00537 -0.01062 0.00487
F26 -0.00059 0.00092 -0.00068
F27 -0.00917 -0.01507 -0.00404
F28 -0.01808 0.01687 0.00292
F29 0.00070 -0.00048 0.00386
F30 0.00105 0.00045 -0.00521
F31 -0.00018 0.00166 -0.01048
F32 0.00024 0.00040 0.00898
F33 0.00038 0.00047 0.00001
F34 -0.01674 0.00121 -0.00109
F35 0.01109 0.02371 -0.00547
F36 -0.00097 0.00277 -0.00062
F37 0.00275 0.00484 0.00172
F38 -0.00052 0.00050 0.00035
F39 0.00310 0.00382 -0.00092
F40 -0.00220 0.00484 -0.00104
F41 -0.00057 -0.00009 0.00078
F42 -0.00109 0.00135 0.00033
V1 0.00118 0.00939 0.00477
V2 0.00164 -0.00800 -0.00551
V3 -0.00959 -0.02062 0.00354
V4 -0.00623 0.03482 0.00246
V5 -0.00032 0.00351 -0.00732
V6 0.00057 -0.00271 0.00402
Mn1 0.00019 -0.00001 0.00011
Mn2 -0.02497 0.07371 0.06200
Pd1 -0.00093 -0.00021 -0.00020
Pd2 0.00194 0.00470 0.00140
Pd3 0.00150 -0.00595 -0.00378
Pd4 -0.00197 -0.00674 -0.00383

F10 moved by -0.00007 -0.01500 -0.00001
F1 -0.00021 -0.00166 0.01012
F2 0.00021 0.00041 -0.00756
F3 -0.00045 0.00020 -0.01149
F4 0.00778 -0.00678 -0.00690
F5 -0.00001 0.00004 -0.00008
F6 0.00012 -0.00091 -0.00091
F7 0.00099 0.00196 -0.00146
F8 0.00135 -0.00180 -0.00039
F9 -0.00172 -0.00902 -0.00351
F10 -0.07634 0.14679 0.06718
F11 -0.00134 -0.00096 -0.00052
F12 -0.00213 0.00278 -0.00136
F13 -0.00238 -0.00375 -0.00041
F14 0.00161 0.00175 -0.00066
F15 -0.00021 0.00025 0.00464
F16 -0.00059 -0.00185 -0.00749
F17 0.01313 -0.01264 0.01065
F18 -0.00017 -0.00062 0.00836
F19 -0.01172 -0.00073 -0.00984
F20 0.00095 -0.00017 0.00057
F21 0.00238 0.00327 -0.00034
F22 0.00052 0.00102 -0.00041
F23 0.00085 0.00117 0.00002
F24 0.00211 -0.00307 -0.00100
F25 0.00316 0.00671 -0.00370
F26 -0.00300 0.00327 0.00009
F27 0.00664 0.01219 0.00468
F28 0.01582 -0.01419 -0.00273
F29 -0.00083 0.00082 0.01137
F30 -0.00148 0.00051 -0.01121
F31 0.00047 0.00004 -0.00656
F32 0.00064 -0.00207 0.00718
F33 -0.00009 -0.00050 0.00045
F34 0.01615 -0.00110 0.00101
F35 -0.00795 -0.01949 0.00508
F36 0.00385 -0.00744 0.00175
F37 0.00014 -0.00076 -0.00224
F38 0.00159 -0.00288 -0.00145
F39 -0.00372 -0.00663 0.00181
F40 -0.00139 0.00072 0.00061
F41 -0.00247 -0.00375 -0.00119
F42 -0.00060 0.00107 0.00142
V1 -0.00132 -0.00955 -0.00471
V2 -0.00149 0.00788 0.00551
V3 0.00819 0.01828 -0.00422
V4 0.00849 -0.03910 -0.00434
V5 0.00167 -0.00118 0.00794
V6 0.00042 0.00347 -0.00278
Mn1 -0.00147 0.00009 0.00040
Mn2 0.02436 -0.07036 -0.05790
Pd1 0.00026 0.00051 0.00064
Pd2 -0.00125 -0.00498 -0.00182
Pd3 -0.00152 0.00600 0.00384
Pd4 0.00200 0.00676 0.00388

F10 moved by 0.00497 0.00703 0.01228
F1 0.00035 0.00014 0.00685
F2 -0.00022 -0.00084 -0.00694
F3 -0.00035 0.00137 -0.00526
F4 -0.01267 0.01046 0.01912
F5 0.00004 -0.00042 0.00059
F6 -0.00025 0.00077 0.00023
F7 0.00063 0.00202 0.00031
F8 0.00256 -0.00382 0.00100
F9 0.00265 0.00905 0.00154
F10 0.01595 -0.10594 -0.13883
F11 -0.00096 -0.00204 0.00158
F12 -0.00134 0.00283 0.00003
F13 -0.00072 -0.00082 0.00082
F14 -0.00260 0.00038 -0.00223
F15 0.00053 0.00090 0.01040
F16 0.00010 0.00051 -0.00781
F17 0.00546 -0.00861 -0.01213
F18 -0.00006 -0.00058 0.00744
F19 0.00959 0.00804 0.01436
F20 0.00062 -0.00009 0.00044
F21 -0.00011 0.00030 -0.00041
F22 0.00270 -0.00434 0.00082
F23 0.00138 0.00150 -0.00033
F24 0.00086 -0.00042 0.00068
F25 -0.00797 -0.01131 0.00745
F26 -0.00068 0.00044 -0.00022
F27 -0.00419 -0.01114 -0.00528
F28 -0.01129 0.00876 0.00103
F29 0.00026 -0.00052 0.00445
F30 0.00236 0.00167 -0.00362
F31 0.00009 0.00116 -0.00929
F32 0.00035 0.00007 0.00863
F33 0.00030 0.00036 0.00002
F34 -0.00917 -0.00251 -0.00730
F35 0.00677 0.01382 -0.00524
F36 -0.00014 0.00080 -0.00025
F37 0.00294 0.00489 0.00154
F38 -0.00035 0.00007 0.00033
F39 0.00161 0.00162 -0.00049
F40 -0.00267 0.00469 -0.00124
F41 -0.00084 -0.00066 0.00059
F42 -0.00079 0.00076 0.00099
V1 0.00338 0.01017 0.00266
V2 0.00079 -0.00638 -0.00438
V3 -0.00431 -0.01207 0.00313
V4 0.02409 -0.00056 0.02453
V5 -0.00272 -0.00032 -0.00937
V6 0.00008 -0.00050 0.00078
Mn1 -0.00008 0.00109 -0.00212
Mn2 -0.01955 0.09165 0.10355
Pd1 -0.00076 0.00069 -0.00104
Pd2 -0.00108 0.00179 0.00197
Pd3 0.00079 -0.00386 -0.00177
Pd4 -0.00137 -0.00502 -0.00233

F10 moved by -0.00497 -0.00703 -0.01228
F1 0.00007 -0.00107 0.00961
F2 0.00036 0.00051 -0.00831
F3 -0.00056 0.00033 -0.01087
F4 0.01278 -0.01247 -0.00236
F5 0.00014 0.00022 -0.00060
F6 -0.00004 -0.00074 -0.00067
F7 -0.00002 0.00077 -0.00120
F8 0.00104 -0.00177 -0.00056
F9 0.00045 -0.00525 -0.00111
F10 -0.01131 0.09742 0.13115
F11 -0.00222 -0.00199 -0.00114
F12 -0.00152 0.00181 -0.00115
F13 -0.00220 -0.00327 -0.00032
F14 0.00122 0.00236 0.00352
F15 -0.00041 -0.00006 0.00445
F16 -0.00022 -0.00134 -0.00704
F17 -0.00533 0.00953 -0.00211
F18 -0.00017 -0.00032 0.00675
F19 -0.01025 -0.00773 -0.01427
F20 0.00072 0.00014 0.00009
F21 0.00246 0.00376 -0.00094
F22 0.00090 0.00015 -0.00023
F23 0.00103 0.00161 -0.00028
F24 0.00174 -0.00244 -0.00088
F25 0.00562 0.00723 -0.00613
F26 -0.00289 0.00373 -0.00037
F27 0.00164 0.00802 0.00585
F28 0.00860 -0.00569 -0.00079
F29 -0.00038 0.00084 0.01075
F30 -0.00287 -0.00078 -0.01289
F31 0.00020 0.00056 -0.00777
F32 0.00053 -0.00173 0.00752
F33 -0.00001 -0.00038 0.00044
F34 0.00859 0.00252 0.00700
F35 -0.00363 -0.00984 0.00477
F36 0.00301 -0.00544 0.00137
F37 -0.00003 -0.00078 -0.00205
F38 0.00141 -0.00243 -0.00143
F39 -0.00222 -0.00440 0.00138
F40 -0.00095 0.00091 0.00080
F41 -0.00218 -0.00316 -0.00099
F42 -0.00090 0.00168 0.00075
V1 -0.00342 -0.01014 -0.00260
V2 -0.00064 0.00619 0.00434
V3 0.00293 0.00963 -0.00378
V4 -0.02519 -0.00052 -0.02615
V5 0.00414 0.00277 0.01005
V6 0.00091 0.00121 0.00047
Mn1 -0.00118 -0.00104 0.00265
Mn2 0.01783 -0.08549 -0.09790
Pd1 0.00008 -0.00040 0.00148
Pd2 0.00175 -0.00203 -0.00234
Pd3 -0.00077 0.00383 0.00172
Pd4 0.00136 0.00500 0.00230

F11 moved by 0.01500 0.00000 -0.00004
F1 0.00038 0.00001 0.00913
F2 0.00027 0.00033 -0.00800
F3 0.00289 -0.00095 -0.00890
F4 0.00404 -0.00405 0.01365
F5 0.00744 0.00442 -0.00280
F6 0.00045 0.00018 -0.00042
F7 0.01833 0.01658 -0.00456
F8 0.03645 -0.00767 0.00118
F9 0.00042 0.00061 -0.00055
F10 0.00083 -0.00145 0.00003
F11 -0.17342 -0.11543 0.00727
F12 -0.01081 0.00559 -0.00074
F13 -0.00023 -0.00234 0.00019
F14 0.00085 0.00008 0.00059
F15 0.00661 0.01213 0.02267
F16 -0.00015 -0.00033 -0.00717
F17 0.00018 0.00011 -0.00679
F18 -0.00059 0.00061 0.00716
F19 -0.00047 0.00019 0.00022
F20 -0.00172 -0.00126 0.00088
F21 0.00336 0.00548 -0.00257
F22 0.00151 -0.00150 0.00013
F23 0.00107 0.00189 0.00006
F24 -0.00052 0.00158 0.00061
F25 -0.00064 -0.00129 0.00049
F26 -0.00146 0.00211 -0.00034
F27 -0.00045 -0.00163 -0.00004
F28 0.00050 -0.00022 -0.00097
F29 0.00009 0.00032 0.00584
F30 0.00320 0.00869 -0.02287
F31 -0.00030 0.00181 -0.00813
F32 0.00097 -0.00145 0.00688
F33 -0.00037 0.00068 -0.00011
F34 -0.00030 -0.00007 -0.00001
F35 0.00233 0.00298 -0.00010
F36 0.00078 -0.00105 0.00005
F37 0.00058 0.00073 -0.00041
F38 0.00613 -0.00587 -0.01006
F39 0.00063 0.00031 -0.00039
F40 -0.00207 0.00330 -0.00022
F41 -0.00063 0.00027 0.00058
F42 -0.00544 0.01074 0.00363
V1 -0.00232 -0.00380 0.00293
V2 -0.00693 0.00710 0.00383
V3 -0.00157 -0.00473 -0.00144
V4 -0.00330 0.00340 -0.00435
V5 0.11119 0.08671 -0.00947
V6 0.00531 -0.00785 -0.00036
Mn1 0.00066 -0.01339 0.01283
Mn2 0.00036 -0.00063 -0.00155
Pd1 -0.00471 0.00491 -0.00325
Pd2 0.00085 0.00021 0.00018
Pd3 -0.00158 -0.00500 0.00409
Pd4 0.00131 -0.00214 0.00146

F11 moved by -0.01500 0.00000 0.00004
F1 0.00004 -0.00094 0.00733
F2 -0.00014 -0.00066 -0.00725
F3 -0.00376 0.00261 -0.00735
F4 -0.00424 0.00227 0.00351
F5 -0.00715 -0.00449 0.00270
F6 -0.00075 -0.00015 -0.00003
F7 -0.01815 -0.01396 0.00374
F8 -0.03429 0.00223 -0.00071
F9 0.00260 0.00321 0.00095
F10 0.00085 -0.00097 -0.00177
F11 0.17740 0.12003 -0.00776
F12 0.00805 -0.00073 -0.00041
F13 -0.00269 -0.00176 0.00031
F14 -0.00194 0.00231 0.00051
F15 -0.00642 -0.01150 -0.00820
F16 0.00003 -0.00050 -0.00765
F17 0.00005 0.00078 -0.00739
F18 0.00036 -0.00152 0.00705
F19 -0.00088 -0.00024 -0.00076
F20 0.00311 0.00122 -0.00027
F21 -0.00102 -0.00145 0.00125
F22 0.00207 -0.00266 0.00045
F23 0.00135 0.00120 -0.00067
F24 0.00314 -0.00448 -0.00082
F25 -0.00172 -0.00279 0.00085
F26 -0.00212 0.00205 -0.00025
F27 -0.00195 -0.00147 0.00066
F28 -0.00310 0.00309 0.00119
F29 -0.00023 0.00000 0.00942
F30 -0.00351 -0.00785 0.00667
F31 0.00059 -0.00011 -0.00892
F32 -0.00008 -0.00023 0.00927
F33 0.00066 -0.00071 0.00056
F34 0.00013 0.00027 0.00001
F35 0.00084 0.00104 -0.00035
F36 0.00210 -0.00360 0.00107
F37 0.00234 0.00339 -0.00009
F38 -0.00507 0.00347 0.00890
F39 -0.00125 -0.00312 0.00128
F40 -0.00154 0.00230 -0.00021
F41 -0.00241 -0.00411 -0.00098
F42 0.00371 -0.00837 -0.00187
V1 0.00234 0.00382 -0.00295
V2 0.00696 -0.00713 -0.00373
V3 0.00018 0.00230 0.00072
V4 0.00234 -0.00412 0.00304
V5 -0.11590 -0.09287 0.01116
V6 -0.00435 0.00865 0.00161
Mn1 -0.00154 0.01366 -0.01239
Mn2 0.00092 0.00055 0.00103
Pd1 0.00394 -0.00466 0.00376
Pd2 -0.00018 -0.00053 -0.00064
Pd3 0.00158 0.00506 -0.00413
Pd4 -0.00130 0.00214 -0.00145

F11 moved by 0.00007 0.01500 0.00001
F1 0.00045 0.00027 0.00984
F2 0.00032 0.00067 -0.00821
F3 0.00078 -0.00097 -0.00622
F4 -0.00060 -0.00201 0.00810
F5 0.00686 0.00256 -0.00183
F6 0.00047 0.00045 -0.00050
F7 0.01548 0.02253 -0.00469
F8 0.00489 -0.01868 0.00231
F9 0.00029 0.00066 -0.00103
F10 0.00131 -0.00227 -0.00050
F11 -0.11632 -0.16754 0.02626
F12 -0.00343 0.03451 -0.00550
F13 -0.00143 -0.00412 -0.00043
F14 0.00077 0.00021 0.00093
F15 0.01347 0.00629 0.02382
F16 -0.00016 -0.00029 -0.00719
F17 0.00023 0.00027 -0.00863
F18 -0.00082 0.00170 0.00690
F19 -0.00042 0.00019 0.00027
F20 -0.00399 0.00425 -0.00765
F21 0.00452 0.00741 -0.00377
F22 0.00097 -0.00063 -0.00010
F23 0.00121 0.00344 0.00028
F24 -0.00177 0.00371 0.00116
F25 -0.00010 -0.00043 0.00016
F26 -0.00211 0.00309 -0.00081
F27 -0.00118 -0.00244 -0.00024
F28 0.00021 -0.00002 -0.00140
F29 0.00013 0.00049 0.00490
F30 0.00910 0.00353 -0.02396
F31 -0.00043 0.00267 -0.00739
F32 0.00089 -0.00172 0.00756
F33 -0.00046 0.00098 -0.00041
F34 -0.00012 -0.00007 0.00031
F35 0.00256 0.00320 0.00008
F36 0.00003 0.00006 -0.00040
F37 0.00026 0.00070 0.00028
F38 0.00760 -0.01062 -0.00988
F39 0.00101 0.00096 -0.00065
F40 -0.00227 0.00353 -0.00007
F41 0.00034 0.00264 0.00117
F42 -0.00624 0.02320 0.00518
V1 -0.00272 -0.00726 0.00476
V2 -0.00527 0.00996 -0.00089
V3 -0.00144 -0.00654 -0.00232
V4 -0.00170 0.00398 0.00178
V5 0.07204 0.10004 -0.00961
V6 0.00760 -0.01625 -0.00145
Mn1 -0.00335 0.00380 0.00273
Mn2 -0.00033 -0.00053 -0.00162
Pd1 0.00056 0.00307 0.00005
Pd2 0.00111 -0.00010 -0.00024
Pd3 -0.00173 -0.00611 0.00431
Pd4 0.00293 -0.00642 0.00444

F11 moved by -0.00007 -0.01500 -0.00001
F1 -0.00002 -0.00121 0.00664
F2 -0.00018 -0.00099 -0.00706
F3 -0.00169 0.00266 -0.00988
F4 0.00028 0.00033 0.00884
F5 -0.00665 -0.00277 0.00179
F6 -0.00076 -0.00042 0.00005
F7 -0.01493 -0.02015 0.00386
F8 -0.00098 0.01319 -0.00189
F9 0.00276 0.00321 0.00144
F10 0.00039 -0.00018 -0.00127
F11 0.12064 0.16813 -0.02528
F12 0.00060 -0.03117 0.00453
F13 -0.00151 -0.00001 0.00094
F14 -0.00187 0.00220 0.00019
F15 -0.01355 -0.00535 -0.00933
F16 0.00004 -0.00054 -0.00761
F17 0.00000 0.00064 -0.00561
F18 0.00058 -0.00259 0.00727
F19 -0.00092 -0.00024 -0.00081
F20 0.00533 -0.00420 0.00809
F21 -0.00216 -0.00335 0.00243
F22 0.00261 -0.00352 0.00067
F23 0.00117 -0.00038 -0.00091
F24 0.00435 -0.00656 -0.00136
F25 -0.00225 -0.00362 0.00117
F26 -0.00146 0.00105 0.00023
F27 -0.00124 -0.00067 0.00084
F28 -0.00284 0.00293 0.00161
F29 -0.00026 -0.00017 0.01034
F30 -0.00961 -0.00243 0.00774
F31 0.00070 -0.00095 -0.00963
F32 0.00001 0.00004 0.00864
F33 0.00076 -0.00100 0.00087
F34 -0.00005 0.00027 -0.00031
F35 0.00061 0.00082 -0.00052
F36 0.00286 -0.00472 0.00154
F37 0.00267 0.00345 -0.00077
F38 -0.00646 0.00802 0.00872
F39 -0.00163 -0.00377 0.00155
F40 -0.00133 0.00205 -0.00035
F41 -0.00336 -0.00646 -0.00156
F42 0.00447 -0.02013 -0.00332
V1 0.00270 0.00724 -0.00471
V2 0.00529 -0.00995 0.00074
V3 0.00002 0.00414 0.00155
V4 0.00074 -0.00477 -0.00285
V5 -0.07877 -0.10288 0.01121
V6 -0.00647 0.01689 0.00268
Mn1 0.00270 -0.00220 -0.00351
Mn2 0.00160 0.00046 0.00110
Pd1 -0.00125 -0.00269 0.00040
Pd2 -0.00044 -0.00022 -0.00022
Pd3 0.00176 0.00611 -0.00437
Pd4 -0.00300 0.00642 -0.00453

F11 moved by 0.00497 0.00703 0.01228
F1 0.00037 -0.00005 0.00921
F2 0.00016 0.00012 -0.00782
F3 0.00027 0.00015 -0.00800
F4 0.00283 -0.00338 0.01183
F5 0.00389 0.00177 -0.00234
F6 0.00017 0.00010 -0.00044
F7 0.00948 0.01230 -0.00055
F8 0.01046 -0.00930 -0.00355
F9 0.00064 0.00055 -0.00043
F10 0.00104 -0.00117 0.00064
F11 -0.10700 -0.09661 -0.04552
F12 -0.00462 0.01471 -0.00601
F13 -0.00126 -0.00280 0.00008
F14 -0.00020 0.00157 0.00135
F15 0.02232 0.02026 0.02197
F16 0.00000 -0.00022 -0.00633
F17 0.00018 0.00005 -0.00651
F18 -0.00046 0.00040 0.00683
F19 -0.00037 0.00031 0.00037
F20 0.00048 -0.00284 0.00104
F21 0.00202 0.00330 -0.00145
F22 0.00158 -0.00167 0.00027
F23 0.00092 0.00200 -0.00047
F24 0.00001 0.00071 0.00027
F25 -0.00094 -0.00162 0.00073
F26 -0.00164 0.00202 -0.00032
F27 -0.00074 -0.00145 0.00052
F28 -0.00018 0.00003 -0.00044
F29 -0.00001 0.00021 0.00715
F30 -0.00862 -0.00900 -0.01127
F31 -0.00013 0.00170 -0.00827
F32 0.00055 -0.00098 0.00832
F33 -0.00006 0.00022 0.00000
F34 -0.00026 0.00020 0.00059
F35 0.00240 0.00314 0.00004
F36 0.00087 -0.00132 0.00025
F37 0.00109 0.00210 0.00029
F38 0.00002 -0.00380 -0.00004
F39 0.00027 -0.00043 0.00012
F40 -0.00210 0.00340 -0.00006
F41 -0.00081 -0.00009 0.00030
F42 -0.00274 0.01021 0.00035
V1 -0.00084 -0.00170 0.00091
V2 -0.00108 0.00199 -0.00045
V3 -0.00153 -0.00453 -0.00286
V4 -0.00272 0.00334 -0.00421
V5 0.07667 0.07910 0.02281
V6 0.00387 -0.00674 0.00037
Mn1 -0.00365 -0.01204 0.01959
Mn2 0.00030 -0.00189 -0.00328
Pd1 -0.00202 0.00274 0.00060
Pd2 0.00069 -0.00090 -0.00121
Pd3 -0.00088 -0.00249 0.00283
Pd4 0.00131 -0.00168 0.00220

F11 moved by -0.00497 -0.00703 -0.01228
F1 0.00006 -0.00088 0.00726
F2 -0.00003 -0.00044 -0.00744
F3 -0.00118 0.00154 -0.00815
F4 -0.00307 0.00162 0.00524
F5 -0.00370 -0.00197 0.00229
F6 -0.00046 -0.00007 -0.00001
F7 -0.00889 -0.00955 -0.00048
F8 -0.00674 0.00381 0.00405
F9 0.00238 0.00327 0.00082
F10 0.00066 -0.00127 -0.00235
F11 0.10743 0.09591 0.04457
F12 0.00183 -0.01012 0.00499
F13 -0.00168 -0.00132 0.00043
F14 -0.00092 0.00085 -0.00024
F15 -0.02321 -0.02033 -0.00798
F16 -0.00012 -0.00061 -0.00849
F17 0.00005 0.00084 -0.00768
F18 0.00023 -0.00130 0.00737
F19 -0.00096 -0.00036 -0.00090
F20 0.00086 0.00289 -0.00048
F21 0.00033 0.00074 0.00012
F22 0.00201 -0.00250 0.00032
F23 0.00148 0.00109 -0.00015
F24 0.00259 -0.00358 -0.00048
F25 -0.00143 -0.00246 0.00062
F26 -0.00194 0.00212 -0.00026
F27 -0.00166 -0.00165 0.00009
F28 -0.00241 0.00283 0.00064
F29 -0.00012 0.00011 0.00810
F30 0.00822 0.00996 -0.00526
F31 0.00041 0.00002 -0.00878
F32 0.00034 -0.00070 0.00786
F33 0.00035 -0.00025 0.00045
F34 0.00008 0.00000 -0.00057
F35 0.00079 0.00090 -0.00048
F36 0.00201 -0.00333 0.00088
F37 0.00185 0.00204 -0.00078
F38 0.00108 0.00145 -0.00107
F39 -0.00088 -0.00236 0.00077
F40 -0.00151 0.00221 -0.00038
F41 -0.00222 -0.00373 -0.00070
F42 0.00105 -0.00772 0.00133
V1 0.00085 0.00174 -0.00092
V2 0.00114 -0.00205 0.00040
V3 0.00011 0.00205 0.00214
V4 0.00169 -0.00400 0.00293
V5 -0.07822 -0.07921 -0.02012
V6 -0.00286 0.00746 0.00088
Mn1 0.00250 0.01217 -0.01867
Mn2 0.00098 0.00179 0.00270
Pd1 0.00131 -0.00241 -0.00015
Pd2 -0.00002 0.00058 0.00074
Pd3 0.00088 0.00248 -0.00283
Pd4 -0.00131 0.00168 -0.00220

F12 moved by 0.01500 0.00000 -0.00004
F1 0.00060 -0.00117 0.00813
F2 0.00024 -0.00057 -0.00852
F3 0.00166 0.00189 -0.00810
F4 0.00389 0.00198 0.01155
F5 0.00079 -0.00049 0.00025
F6 0.00398 -0.00322 0.00254
F7 0.03571 0.00451 -0.00504
F8 0.01942 -0.01819 0.00313
F9 0.00435 0.00607 0.00441
F10 0.00013 -0.00053 -0.00086
F11 -0.01096 -0.00408 0.00124
F12 -0.15519 0.11528 0.00049
F13 0.00005 -0.00090 0.00139
F14 -0.00035 0.00170 0.00120
F15 0.00634 -0.00967 0.02261
F16 0.00058 -0.00088 -0.00499
F17 0.00052 0.00109 -0.00600
F18 -0.00059 -0.00139 0.00664
F19 -0.00101 0.00011 -0.00011
F20 -0.00014 -0.00093 0.00078
F21 0.00092 0.00125 -0.00034
F22 0.00258 -0.00304 0.00020
F23 -0.00064 -0.00148 -0.00104
F24 0.00109 -0.00164 -0.00046
F25 -0.00130 -0.00231 0.00063
F26 -0.00081 0.00039 0.00049
F27 0.00053 -0.00040 -0.00010
F28 -0.00027 0.00174 -0.00001
F29 0.00000 0.00010 0.00706
F30 0.00266 -0.01036 -0.02352
F31 -0.00041 -0.00011 -0.00873
F32 0.00082 -0.00063 0.00890
F33 -0.00143 0.00120 -0.00055
F34 -0.00010 -0.00009 -0.00035
F35 0.00093 0.00061 0.00015
F36 0.00524 -0.01005 0.00451
F37 0.00229 0.00315 -0.00136
F38 -0.00030 -0.00018 0.00050
F39 0.00068 -0.00090 0.00030
F40 -0.00067 0.00125 0.00014
F41 -0.00522 -0.00845 -0.00270
F42 -0.00006 -0.00119 0.00001
V1 -0.00150 0.00297 0.00145
V2 -0.00327 -0.00361 -0.00084
V3 -0.00655 0.00604 -0.00318
V4 -0.00585 -0.00572 -0.00375
V5 0.09353 -0.07818 0.00227
V6 0.00525 0.00790 0.00178
Mn1 0.00091 0.00311 -0.00151
Mn2 0.00151 -0.00014 -0.00097
Pd1 -0.00201 0.00526 -0.00408
Pd2 0.00014 0.00044 0.00047
Pd3 -0.00403 -0.00541 0.00405
Pd4 0.00532 0.00788 -0.01012

F12 moved by -0.01500 0.00000 0.00004
F1 -0.00017 0.00023 0.00833
F2 -0.00011 0.00025 -0.00673
F3 -0.00255 -0.00019 -0.00812
F4 -0.00410 -0.00363 0.00560
F5 -0.00062 0.00029 -0.00026
F6 -0.00418 0.00311 -0.00289
F7 -0.03653 -0.00174 0.00427
F8 -0.01619 0.01273 -0.00274
F9 -0.00135 -0.00226 -0.00402
F10 0.00156 -0.00190 -0.00087
F11 0.00788 -0.00017 -0.00078
F12 0.15811 -0.11842 -0.00156
F13 -0.00298 -0.00322 -0.00090
F14 -0.00075 0.00070 -0.00009
F15 -0.00620 0.01069 -0.00812
F16 -0.00070 0.00005 -0.00983
F17 -0.00029 -0.00018 -0.00819
F18 0.00036 0.00049 0.00757
F19 -0.00032 -0.00016 -0.00041
F20 0.00149 0.00098 -0.00024
F21 0.00144 0.00283 -0.00099
F22 0.00099 -0.00112 0.00039
F23 0.00306 0.00459 0.00043
F24 0.00153 -0.00123 0.00025
F25 -0.00106 -0.00176 0.00071
F26 -0.00277 0.00377 -0.00107
F27 -0.00294 -0.00269 0.00073
F28 -0.00234 0.00113 0.00022
F29 -0.00013 0.00022 0.00819
F30 -0.00291 0.01139 0.00729
F31 0.00069 0.00184 -0.00831
F32 0.00007 -0.00105 0.00726
F33 0.00172 -0.00119 0.00096
F34 -0.00007 0.00029 0.00036
F35 0.00224 0.00342 -0.00059
F36 -0.00242 0.00540 -0.00335
F37 0.00063 0.00097 0.00087
F38 0.00139 -0.00222 -0.00161
F39 -0.00130 -0.00190 0.00060
F40 -0.00294 0.00434 -0.00057
F41 0.00217 0.00470 0.00229
F42 -0.00164 0.00363 0.00173
V1 0.00151 -0.00298 -0.00145
V2 0.00331 0.00362 0.00089
V3 0.00516 -0.00848 0.00245
V4 0.00488 0.00501 0.00244
V5 -0.09690 0.08837 -0.00175
V6 -0.00429 -0.00724 -0.00054
Mn1 -0.00217 -0.00302 0.00203
Mn2 -0.00026 0.00006 0.00042
Pd1 0.00134 -0.00500 0.00457
Pd2 0.00054 -0.00076 -0.00095
Pd3 0.00398 0.00548 -0.00409
Pd4 -0.00491 -0.00807 0.01017

F12 moved by 0.00007 0.01500 0.00001
F1 -0.00034 0.00065 0.00837
F2 -0.00014 0.00048 -0.00613
F3 -0.00132 -0.00015 -0.00961
F4 0.00020 -0.00241 0.01088
F5 -0.00045 0.00076 -0.00044
F6 -0.00380 0.00123 -0.00091
F7 -0.00529 -0.01476 0.00223
F8 -0.01363 0.02030 -0.00316
F9 -0.00339 -0.00684 -0.00579
F10 0.00157 -0.00167 -0.00029
F11 0.00158 0.03146 -0.00475
F12 0.11846 -0.17520 0.01457
F13 -0.00300 -0.00329 -0.00146
F14 -0.00030 0.00009 -0.00038
F15 -0.01204 0.00498 -0.00890
F16 -0.00101 0.00040 -0.01107
F17 -0.00046 -0.00049 -0.00729
F18 0.00045 0.00126 0.00816
F19 -0.00012 -0.00012 -0.00014
F20 0.00142 0.00166 -0.00099
F21 0.00176 0.00352 -0.00126
F22 0.00075 -0.00087 0.00049
F23 0.00421 0.00659 0.00095
F24 0.00139 0.00010 0.00036
F25 -0.00092 -0.00159 0.00086
F26 -0.00323 0.00451 -0.00139
F27 -0.00298 -0.00265 0.00121
F28 -0.00142 -0.00040 -0.00032
F29 -0.00014 0.00024 0.00834
F30 -0.01260 0.00761 0.01129
F31 0.00093 0.00271 -0.00836
F32 0.00008 -0.00098 0.00600
F33 0.00131 0.00062 -0.00187
F34 -0.00010 0.00034 0.00047
F35 0.00285 0.00439 -0.00087
F36 -0.00629 0.00724 -0.00479
F37 0.00048 0.00030 -0.00010
F38 0.00197 -0.00248 -0.00257
F39 -0.00099 -0.00133 0.00028
F40 -0.00373 0.00543 -0.00087
F41 0.00250 0.01427 0.00260
F42 -0.00251 0.00633 0.00243
V1 0.00172 -0.00448 -0.00231
V2 0.00199 0.00439 0.00499
V3 0.00708 -0.01292 0.00401
V4 0.00437 0.00841 -0.00314
V5 -0.07038 0.10693 -0.00407
V6 -0.00599 -0.01421 -0.00153
Mn1 -0.00396 -0.00824 0.00531
Mn2 -0.00081 -0.00040 -0.00006
Pd1 0.00191 -0.00633 0.00538
Pd2 0.00103 -0.00075 -0.00091
Pd3 0.00033 0.00378 -0.00097
Pd4 0.00103 0.01160 -0.00246

F12 moved by -0.00007 -0.01500 -0.00001
F1 0.00077 -0.00158 0.00809
F2 0.00028 -0.00080 -0.00913
F3 0.00040 0.00181 -0.00651
F4 -0.00052 0.00068 0.00606
F5 0.00062 -0.00096 0.00043
F6 0.00344 -0.00118 0.00048
F7 0.00617 0.01734 -0.00312
F8 0.01709 -0.02540 0.00350
F9 0.00646 0.01082 0.00624
F10 0.00014 -0.00078 -0.00146
F11 -0.00463 -0.03417 0.00503
F12 -0.11389 0.17423 -0.01727
F13 0.00004 -0.00087 0.00195
F14 -0.00081 0.00232 0.00150
F15 0.01198 -0.00429 0.02338
F16 0.00090 -0.00123 -0.00373
F17 0.00070 0.00140 -0.00694
F18 -0.00069 -0.00215 0.00603
F19 -0.00121 0.00007 -0.00038
F20 -0.00007 -0.00160 0.00151
F21 0.00061 0.00057 -0.00008
F22 0.00281 -0.00327 0.00009
F23 -0.00181 -0.00348 -0.00156
F24 0.00119 -0.00293 -0.00055
F25 -0.00143 -0.00246 0.00048
F26 -0.00037 -0.00033 0.00080
F27 0.00055 -0.00047 -0.00060
F28 -0.00119 0.00327 0.00052
F29 0.00001 0.00009 0.00691
F30 0.01199 -0.00677 -0.02731
F31 -0.00065 -0.00099 -0.00866
F32 0.00081 -0.00070 0.01019
F33 -0.00095 -0.00061 0.00227
F34 -0.00007 -0.00014 -0.00046
F35 0.00032 -0.00037 0.00043
F36 0.00915 -0.01183 0.00595
F37 0.00243 0.00381 -0.00035
F38 -0.00085 0.00003 0.00143
F39 0.00040 -0.00144 0.00060
F40 0.00014 0.00015 0.00046
F41 -0.00555 -0.01856 -0.00305
F42 0.00081 -0.00387 -0.00068
V1 -0.00171 0.00443 0.00233
V2 -0.00193 -0.00429 -0.00509
V3 -0.00851 0.01047 -0.00477
V4 -0.00534 -0.00911 0.00207
V5 0.06367 -0.09820 0.00468
V6 0.00706 0.01489 0.00277
Mn1 0.00262 0.00828 -0.00467
Mn2 0.00207 0.00033 -0.00050
Pd1 -0.00254 0.00662 -0.00485
Pd2 -0.00036 0.00042 0.00042
Pd3 -0.00033 -0.00382 0.00098
Pd4 -0.00022 -0.01337 0.00414

F12 moved by 0.00497 0.00703 0.01228
F1 0.00025 -0.00049 0.00813
F2 0.00005 -0.00004 -0.00733
F3 -0.00040 0.00055 -0.00798
F4 0.00274 0.00046 0.01074
F5 0.00020 -0.00007 -0.00016
F6 0.00071 -0.00054 -0.00058
F7 0.01076 -0.00318 -0.00559
F8 0.00323 -0.00035 0.00249
F9 0.00288 0.00200 0.00289
F10 0.00064 -0.00054 -0.00026
F11 -0.00340 0.00863 -0.00488
F12 0.00192 -0.02757 -0.05913
F13 -0.00152 -0.00252 0.00037
F14 -0.00062 0.00139 0.00094
F15 0.01023 -0.01418 0.01232
F16 0.00009 -0.00048 -0.00679
F17 0.00022 0.00062 -0.00623
F18 -0.00019 -0.00026 0.00702
F19 -0.00040 0.00012 0.00031
F20 0.00050 -0.00002 0.00004
F21 0.00123 0.00215 -0.00064
F22 0.00149 -0.00167 0.00046
F23 0.00132 0.00184 -0.00039
F24 0.00135 -0.00100 -0.00040
F25 -0.00106 -0.00177 0.00082
F26 -0.00185 0.00210 -0.00020
F27 -0.00093 -0.00089 0.00094
F28 -0.00086 0.00087 -0.00008
F29 -0.00010 0.00025 0.00839
F30 -0.01931 0.01626 0.00149
F31 0.00013 0.00104 -0.00872
F32 0.00044 -0.00102 0.00853
F33 -0.00012 -0.00072 0.00039
F34 -0.00004 0.00027 0.00032
F35 0.00155 0.00187 -0.00010
F36 0.00231 -0.00485 0.00017
F37 0.00078 0.00180 0.00116
F38 0.00084 -0.00179 -0.00087
F39 -0.00006 -0.00127 0.00040
F40 -0.00159 0.00254 -0.00004
F41 -0.00309 -0.00003 -0.00360
F42 -0.00103 0.00183 0.00092
V1 0.00028 -0.00104 -0.00144
V2 0.00064 0.00162 -0.00100
V3 -0.00196 -0.00016 -0.00102
V4 -0.00224 -0.00103 -0.00350
V5 -0.01128 0.03176 0.02823
V6 0.00065 -0.00147 0.00092
Mn1 -0.00118 -0.00062 0.00166
Mn2 0.00032 -0.00098 -0.00185
Pd1 -0.00027 0.00057 0.00087
Pd2 0.00038 -0.00112 -0.00195
Pd3 -0.00099 -0.00034 0.00206
Pd4 0.00634 -0.00852 0.02170

F12 moved by -0.00497 -0.00703 -0.01228
F1 0.00018 -0.00045 0.00834
F2 0.00009 -0.00029 -0.00793
F3 -0.00048 0.00113 -0.00818
F4 -0.00291 -0.00211 0.00635
F5 -0.00002 -0.00014 0.00015
F6 -0.00101 0.00057 0.00013
F7 -0.01006 0.00607 0.00476
F8 0.00059 -0.00548 -0.00200
F9 0.00018 0.00183 -0.00243
F10 0.00105 -0.00189 -0.00148
F11 0.00018 -0.01262 0.00523
F12 -0.00514 0.03318 0.05817
F13 -0.00140 -0.00159 0.00014
F14 -0.00048 0.00103 0.00017
F15 -0.01027 0.01533 0.00239
F16 -0.00021 -0.00035 -0.00802
F17 0.00001 0.00029 -0.00796
F18 -0.00005 -0.00065 0.00719
F19 -0.00095 -0.00017 -0.00084
F20 0.00083 0.00006 0.00050
F21 0.00112 0.00191 -0.00070
F22 0.00210 -0.00250 0.00012
F23 0.00106 0.00122 -0.00023
F24 0.00126 -0.00188 0.00020
F25 -0.00130 -0.00231 0.00052
F26 -0.00171 0.00203 -0.00038
F27 -0.00147 -0.00220 -0.00033
F28 -0.00175 0.00201 0.00029
F29 -0.00003 0.00007 0.00686
F30 0.01829 -0.01492 -0.01761
F31 0.00015 0.00066 -0.00832
F32 0.00046 -0.00065 0.00765
F33 0.00041 0.00069 0.00006
F34 -0.00013 -0.00007 -0.00032
F35 0.00163 0.00215 -0.00035
F36 0.00059 0.00013 0.00097
F37 0.00218 0.00234 -0.00169
F38 0.00024 -0.00060 -0.00023
F39 -0.00055 -0.00153 0.00049
F40 -0.00201 0.00305 -0.00040
F41 0.00007 -0.00387 0.00324
F42 -0.00066 0.00058 0.00082
V1 -0.00030 0.00109 0.00144
V2 -0.00067 -0.00167 0.00097
V3 0.00053 -0.00224 0.00028
V4 0.00121 0.00028 0.00225
V5 0.01341 -0.03061 -0.02790
V6 0.00037 0.00228 0.00032
Mn1 -0.00008 0.00074 -0.00115
Mn2 0.00096 0.00089 0.00131
Pd1 -0.00041 -0.00019 -0.00048
Pd2 0.00029 0.00080 0.00151
Pd3 0.00098 0.00031 -0.00205
Pd4 -0.00638 0.00825 -0.02184

F13 moved by 0.01500 0.00000 -0.00004
F1 0.00055 -0.00074 0.00847
F2 -0.00027 0.00037 -0.00786
F3 0.00128 0.00913 -0.02327
F4 -0.00007 -0.00064 0.00763
F5 -0.00212 -0.00205 -0.00113
F6 -0.00006 0.00023 -0.00056
F7 -0.00079 0.00025 -0.00041
F8 0.00424 -0.00684 0.00307
F9 0.00188 0.00242 0.00007
F10 0.00046 -0.00030 -0.00034
F11 -0.00036 -0.00197 -0.00004
F12 0.00007 0.00081 -0.00037
F13 -0.13556 -0.09765 -0.00196
F14 -0.00743 0.00360 0.00216
F15 0.00280 -0.00175 0.01038
F16 0.00262 -0.00210 -0.01049
F17 0.00032 0.00093 -0.00795
F18 0.00018 0.00016 0.00716
F19 -0.00044 0.00021 -0.00020
F20 0.00838 0.00165 0.00247
F21 0.00100 0.00182 -0.00093
F22 -0.00005 0.00079 -0.00041
F23 0.00178 0.00679 0.00390
F24 0.00091 -0.00049 0.00019
F25 -0.00036 0.00000 0.00009
F26 -0.00561 0.00708 -0.00221
F27 -0.00040 -0.00015 0.00128
F28 -0.00158 0.00192 0.00014
F29 -0.00046 0.00063 0.00694
F30 0.00031 0.00002 -0.00705
F31 0.00038 0.00115 -0.00623
F32 0.00907 0.00689 0.02356
F33 0.00003 -0.00016 0.00043
F34 -0.00052 0.00094 0.00045
F35 0.00071 0.00081 0.00035
F36 0.00226 -0.00330 -0.00007
F37 0.01456 0.02066 0.00372
F38 0.01806 -0.00879 -0.00761
F39 0.00046 -0.00138 0.00067
F40 0.00011 0.00087 0.00044
F41 -0.00096 -0.00119 0.00003
F42 -0.00116 0.00252 0.00207
V1 0.00483 -0.00715 0.00174
V2 0.08825 0.05739 -0.00394
V3 -0.00457 0.00319 0.00214
V4 -0.00115 -0.00278 0.00097
V5 -0.00406 0.00737 -0.00390
V6 -0.00263 -0.00416 -0.00212
Mn1 -0.00760 0.00683 0.00451
Mn2 0.00233 -0.00298 -0.00230
Pd1 0.01189 0.00451 0.00159
Pd2 -0.00172 -0.00493 -0.00511
Pd3 0.00036 -0.00013 -0.00048
Pd4 -0.00019 -0.00033 0.00029

F13 moved by -0.01500 0.00000 0.00004
F1 -0.00013 -0.00020 0.00797
F2 0.00041 -0.00070 -0.00739
F3 -0.00205 -0.00752 0.00735
F4 -0.00022 -0.00107 0.00942
F5 0.00243 0.00184 0.00112
F6 -0.00024 -0.00020 0.00011
F7 0.00141 0.00255 -0.00048
F8 -0.00070 0.00132 -0.00267
F9 0.00115 0.00140 0.00033
F10 0.00123 -0.00214 -0.00140
F11 -0.00283 -0.00205 0.00049
F12 -0.00295 0.00385 -0.00075
F13 0.13794 0.10005 0.00230
F14 0.00643 -0.00109 -0.00104
F15 -0.00263 0.00254 0.00451
F16 -0.00268 0.00123 -0.00440
F17 -0.00009 -0.00004 -0.00625
F18 -0.00042 -0.00106 0.00705
F19 -0.00091 -0.00027 -0.00034
F20 -0.00705 -0.00152 -0.00186
F21 0.00137 0.00225 -0.00041
F22 0.00365 -0.00499 0.00099
F23 0.00051 -0.00373 -0.00450
F24 0.00170 -0.00240 -0.00040
F25 -0.00200 -0.00409 0.00125
F26 0.00209 -0.00305 0.00165
F27 -0.00202 -0.00297 -0.00068
F28 -0.00103 0.00095 0.00007
F29 0.00033 -0.00032 0.00832
F30 -0.00075 0.00092 -0.00941
F31 -0.00010 0.00055 -0.01084
F32 -0.00827 -0.00876 -0.00781
F33 0.00026 0.00013 0.00003
F34 0.00036 -0.00074 -0.00044
F35 0.00247 0.00322 -0.00080
F36 0.00059 -0.00134 0.00120
F37 -0.01184 -0.01685 -0.00430
F38 -0.01753 0.00644 0.00664
F39 -0.00109 -0.00142 0.00021
F40 -0.00372 0.00473 -0.00088
F41 -0.00208 -0.00265 -0.00043
F42 -0.00054 -0.00008 -0.00032
V1 -0.00492 0.00728 -0.00175
V2 -0.09327 -0.06350 0.00412
V3 0.00323 -0.00565 -0.00280
V4 0.00017 0.00208 -0.00222
V5 0.00553 -0.00499 0.00456
V6 0.00368 0.00493 0.00338
Mn1 0.00628 -0.00683 -0.00405
Mn2 -0.00105 0.00290 0.00174
Pd1 -0.01234 -0.00408 -0.00109
Pd2 0.00241 0.00468 0.00471
Pd3 -0.00037 0.00013 0.00049
Pd4 0.00019 0.00034 -0.00030

F13 moved by 0.00007 0.01500 0.00001
F1 0.00034 -0.00062 0.01037
F2 -0.00041 0.00106 -0.00753
F3 0.00854 0.00860 -0.02700
F4 -0.00013 -0.00061 0.00725
F5 -0.00534 -0.00076 0.00243
F6 0.00015 0.00026 -0.00066
F7 -0.00088 0.00029 -0.00088
F8 0.00559 -0.01016 0.00315
F9 0.00192 0.00237 -0.00018
F10 0.00007 0.00048 -0.00003
F11 -0.00188 -0.00407 0.00061
F12 -0.00027 0.00110 -0.00090
F13 -0.09869 -0.15276 -0.04142
F14 -0.00343 0.01757 0.00529
F15 -0.00118 -0.00012 0.00374
F16 -0.00056 -0.00099 -0.00552
F17 0.00039 0.00121 -0.00866
F18 0.00021 0.00061 0.00732
F19 -0.00116 0.00068 -0.00029
F20 0.00769 0.00022 0.00077
F21 0.00134 0.00372 -0.00125
F22 -0.00140 0.00299 -0.00097
F23 0.00661 0.00679 0.00509
F24 0.00038 0.00040 0.00049
F25 0.00104 0.00297 -0.00068
F26 -0.00772 0.01528 -0.00293
F27 -0.00027 0.00027 0.00128
F28 -0.00172 0.00200 -0.00012
F29 -0.00060 0.00121 0.00608
F30 0.00008 -0.00005 -0.00816
F31 0.00065 0.00141 -0.00504
F32 0.01166 0.00189 0.02314
F33 0.00007 -0.00011 0.00013
F34 0.00016 0.00141 0.00096
F35 0.00027 0.00065 0.00114
F36 0.00252 -0.00409 0.00081
F37 0.02014 0.01757 0.00169
F38 0.00421 -0.01585 -0.00560
F39 -0.00046 -0.00241 0.00112
F40 -0.00053 0.00163 0.00085
F41 -0.00043 -0.00036 0.00044
F42 -0.00217 0.00405 0.00329
V1 0.00705 -0.01688 0.00299
V2 0.04391 0.07618 0.00188
V3 -0.00187 0.00369 -0.00610
V4 -0.00092 -0.00382 0.00222
V5 -0.00190 0.01039 0.00441
V6 -0.00355 -0.00791 -0.00378
Mn1 -0.00198 0.00540 0.00148
Mn2 0.00349 -0.00815 -0.00521
Pd1 0.01246 0.04269 0.03721
Pd2 -0.00136 -0.00663 -0.00471
Pd3 0.00074 -0.00037 -0.00030
Pd4 -0.00088 -0.00032 0.00030

F13 moved by -0.00007 -0.01500 -0.00001
F1 0.00008 -0.00031 0.00612
F2 0.00054 -0.00138 -0.00770
F3 -0.00957 -0.00691 0.01126
F4 -0.00016 -0.00110 0.00980
F5 0.00565 0.00052 -0.00244
F6 -0.00044 -0.00023 0.00020
F7 0.00150 0.00252 -0.00002
F8 -0.00202 0.00458 -0.00276
F9 0.00110 0.00145 0.00058
F10 0.00164 -0.00292 -0.00172
F11 -0.00132 0.00003 -0.00016
F12 -0.00261 0.00355 -0.00022
F13 0.10053 0.15106 0.03880
F14 0.00231 -0.01566 -0.00427
F15 0.00128 0.00096 0.01101
F16 0.00042 0.00018 -0.00923
F17 -0.00015 -0.00031 -0.00554
F18 -0.00045 -0.00151 0.00689
F19 -0.00017 -0.00072 -0.00024
F20 -0.00649 -0.00019 -0.00026
F21 0.00101 0.00033 -0.00009
F22 0.00496 -0.00712 0.00154
F23 -0.00424 -0.00379 -0.00566
F24 0.00223 -0.00327 -0.00070
F25 -0.00339 -0.00704 0.00202
F26 0.00414 -0.01094 0.00236
F27 -0.00213 -0.00338 -0.00068
F28 -0.00088 0.00087 0.00033
F29 0.00046 -0.00089 0.00914
F30 -0.00051 0.00099 -0.00832
F31 -0.00037 0.00030 -0.01199
F32 -0.01089 -0.00344 -0.00723
F33 0.00023 0.00008 0.00033
F34 -0.00034 -0.00121 -0.00097
F35 0.00293 0.00340 -0.00158
F36 0.00033 -0.00056 0.00035
F37 -0.01749 -0.01360 -0.00216
F38 -0.00291 0.01346 0.00441
F39 -0.00018 -0.00040 -0.00022
F40 -0.00310 0.00400 -0.00129
F41 -0.00260 -0.00347 -0.00084
F42 0.00044 -0.00157 -0.00150
V1 -0.00702 0.01688 -0.00297
V2 -0.04941 -0.08057 -0.00199
V3 0.00054 -0.00621 0.00525
V4 -0.00007 0.00313 -0.00345
V5 0.00338 -0.00800 -0.00357
V6 0.00458 0.00861 0.00499
Mn1 0.00069 -0.00526 -0.00090
Mn2 -0.00226 0.00806 0.00472
Pd1 -0.01199 -0.04006 -0.03371
Pd2 0.00206 0.00633 0.00430
Pd3 -0.00074 0.00038 0.00029
Pd4 0.00088 0.00034 -0.00033

F13 moved by 0.00497 0.00703 0.01228
F1 0.00023 -0.00034 0.01095
F2 -0.00033 0.00085 -0.00788
F3 -0.00569 -0.00331 -0.01973
F4 -0.00010 -0.00082 0.00831
F5 -0.00706 -0.00014 0.00226
F6 -0.00007 0.00007 -0.00036
F7 -0.00120 -0.00059 -0.00035
F8 0.00735 -0.01133 0.00570
F9 0.00175 0.00198 0.00022
F10 0.00014 0.00043 0.00005
F11 -0.00137 -0.00354 0.00048
F12 0.00055 -0.00016 -0.00013
F13 -0.09451 -0.14021 -0.10437
F14 -0.00411 0.01295 0.00220
F15 0.00145 -0.00155 0.00667
F16 -0.00064 -0.00063 -0.00559
F17 0.00027 0.00099 -0.00818
F18 0.00027 0.00067 0.00726
F19 -0.00093 0.00067 -0.00038
F20 0.00955 0.00068 0.00011
F21 0.00144 0.00314 -0.00161
F22 -0.00098 0.00232 -0.00097
F23 0.00720 0.00953 0.00365
F24 0.00034 0.00052 0.00066
F25 0.00065 0.00201 -0.00052
F26 -0.00757 0.01243 -0.00481
F27 -0.00037 0.00017 0.00145
F28 -0.00159 0.00166 0.00011
F29 -0.00059 0.00090 0.00595
F30 0.00044 -0.00032 -0.00695
F31 0.00073 0.00153 -0.00425
F32 0.01893 0.01164 0.02423
F33 0.00000 -0.00034 0.00081
F34 -0.00012 0.00151 0.00078
F35 0.00055 0.00141 0.00096
F36 0.00131 -0.00337 0.00220
F37 0.01788 0.01710 0.00194
F38 0.00951 -0.01423 -0.00956
F39 -0.00061 -0.00250 0.00143
F40 -0.00091 0.00233 0.00090
F41 -0.00014 -0.00019 0.00067
F42 -0.00237 0.00464 0.00361
V1 0.00602 -0.01294 0.00376
V2 0.03499 0.04720 0.02561
V3 0.00013 0.00060 -0.00760
V4 -0.00071 -0.00259 0.00035
V5 -0.00509 0.01295 -0.00041
V6 -0.00450 -0.00872 -0.00467
Mn1 -0.00328 0.00576 0.00436
Mn2 0.00311 -0.00760 -0.00388
Pd1 0.02146 0.06212 0.07229
Pd2 -0.00142 -0.00666 -0.00416
Pd3 0.00061 0.00049 -0.00151
Pd4 -0.00058 0.00082 -0.00206

F13 moved by -0.00497 -0.00703 -0.01228
F1 0.00019 -0.00059 0.00554
F2 0.00048 -0.00117 -0.00736
F3 0.00487 0.00506 0.00359
F4 -0.00018 -0.00089 0.00873
F5 0.00738 -0.00009 -0.00226
F6 -0.00023 -0.00004 -0.00010
F7 0.00180 0.00338 -0.00055
F8 -0.00372 0.00567 -0.00519
F9 0.00128 0.00185 0.00018
F10 0.00156 -0.00286 -0.00179
F11 -0.00183 -0.00052 -0.00003
F12 -0.00342 0.00479 -0.00099
F13 0.09278 0.13298 0.09795
F14 0.00304 -0.01061 -0.00101
F15 -0.00135 0.00238 0.00806
F16 0.00050 -0.00018 -0.00916
F17 -0.00004 -0.00010 -0.00602
F18 -0.00050 -0.00156 0.00694
F19 -0.00042 -0.00071 -0.00015
F20 -0.00834 -0.00063 0.00038
F21 0.00093 0.00093 0.00025
F22 0.00455 -0.00644 0.00153
F23 -0.00486 -0.00651 -0.00436
F24 0.00225 -0.00339 -0.00087
F25 -0.00299 -0.00606 0.00186
F26 0.00400 -0.00827 0.00415
F27 -0.00204 -0.00327 -0.00084
F28 -0.00102 0.00121 0.00010
F29 0.00046 -0.00059 0.00927
F30 -0.00087 0.00125 -0.00950
F31 -0.00045 0.00018 -0.01279
F32 -0.01876 -0.01380 -0.00880
F33 0.00030 0.00031 -0.00035
F34 -0.00005 -0.00132 -0.00076
F35 0.00264 0.00263 -0.00139
F36 0.00156 -0.00128 -0.00106
F37 -0.01502 -0.01297 -0.00245
F38 -0.00820 0.01176 0.00836
F39 -0.00003 -0.00032 -0.00052
F40 -0.00272 0.00329 -0.00134
F41 -0.00288 -0.00363 -0.00106
F42 0.00061 -0.00209 -0.00177
V1 -0.00607 0.01295 -0.00372
V2 -0.03779 -0.04996 -0.02467
V3 -0.00146 -0.00310 0.00675
V4 -0.00027 0.00189 -0.00158
V5 0.00652 -0.01044 0.00123
V6 0.00555 0.00940 0.00590
Mn1 0.00195 -0.00559 -0.00376
Mn2 -0.00186 0.00748 0.00332
Pd1 -0.01993 -0.05544 -0.06509
Pd2 0.00211 0.00635 0.00370
Pd3 -0.00060 -0.00049 0.00150
Pd4 0.00058 -0.00081 0.00202

F14 moved by 0.01500 0.00000 -0.00004
F1 0.00069 0.00012 0.00717
F2 -0.00018 -0.00061 -0.00695
F3 0.00187 -0.00467 -0.02049
F4 0.00002 -0.00121 0.00641
F5 -0.00044 -0.00097 -0.00065
F6 -0.00016 0.00019 -0.00051
F7 0.00032 0.00194 -0.00054
F8 0.00094 -0.00195 -0.00024
F9 0.00114 0.00121 -0.00014
F10 -0.00017 -0.00355 -0.00158
F11 -0.00021 -0.00071 -0.00065
F12 -0.00124 0.00258 -0.00088
F13 -0.00834 -0.00494 0.00030
F14 -0.11884 0.08256 0.02218
F15 0.00186 0.00190 0.00990
F16 0.00152 0.00091 -0.00800
F17 0.00041 -0.00042 -0.00760
F18 -0.00011 -0.00089 0.00784
F19 0.01711 -0.00968 -0.00504
F20 0.00165 -0.00034 0.00032
F21 -0.00045 -0.00080 0.00017
F22 0.00214 -0.00268 0.00079
F23 0.00077 0.00064 -0.00081
F24 0.00164 -0.00186 0.00004
F25 -0.00588 -0.00799 0.00354
F26 -0.00086 0.00023 0.00018
F27 -0.00142 -0.00277 -0.00055
F28 -0.00072 0.00061 -0.00011
F29 -0.00029 -0.00038 0.00785
F30 -0.00015 0.00058 -0.00883
F31 0.00006 0.00077 -0.00789
F32 0.00809 -0.01028 0.01947
F33 0.00007 -0.00015 0.00047
F34 -0.00667 0.00761 0.00618
F35 0.00714 0.00899 -0.00713
F36 0.00059 -0.00091 0.00046
F37 0.01897 0.00555 0.00141
F38 0.00864 -0.01670 -0.00618
F39 0.00160 0.00028 0.00024
F40 -0.00108 0.00347 -0.00041
F41 -0.00165 -0.00209 -0.00024
F42 -0.00035 0.00016 0.00020
V1 0.00336 0.00681 -0.00180
V2 0.05682 -0.03331 -0.00626
V3 -0.00744 -0.00974 0.00236
V4 -0.00233 0.00411 0.00257
V5 -0.00038 -0.00157 -0.00019
V6 0.00027 0.00222 -0.00061
Mn1 -0.00283 0.00581 0.00508
Mn2 0.03062 -0.01528 -0.00956
Pd1 0.00074 0.00278 0.00170
Pd2 -0.00705 -0.00534 -0.00384
Pd3 -0.00020 -0.00005 0.00015
Pd4 0.00040 -0.00015 0.00069

F14 moved by -0.01500 0.00000 0.00004
F1 -0.00026 -0.00106 0.00930
F2 0.00032 0.00030 -0.00831
F3 -0.00272 0.00643 0.00458
F4 -0.00030 -0.00050 0.01064
F5 0.00063 0.00078 0.00065
F6 -0.00013 -0.00016 0.00005
F7 0.00030 0.00086 -0.00036
F8 0.00267 -0.00365 0.00068
F9 0.00189 0.00262 0.00054
F10 0.00184 0.00097 -0.00034
F11 -0.00299 -0.00334 0.00111
F12 -0.00164 0.00206 -0.00025
F13 0.00553 0.00076 0.00017
F14 0.12052 -0.08397 -0.02162
F15 -0.00171 -0.00104 0.00497
F16 -0.00162 -0.00173 -0.00687
F17 -0.00018 0.00132 -0.00659
F18 -0.00012 0.00000 0.00635
F19 -0.01792 0.00920 0.00425
F20 -0.00033 0.00040 0.00020
F21 0.00284 0.00492 -0.00152
F22 0.00145 -0.00148 -0.00021
F23 0.00163 0.00247 0.00021
F24 0.00097 -0.00101 -0.00026
F25 0.00362 0.00416 -0.00227
F26 -0.00273 0.00396 -0.00077
F27 -0.00096 -0.00031 0.00118
F28 -0.00189 0.00226 0.00033
F29 0.00016 0.00072 0.00741
F30 -0.00028 0.00035 -0.00763
F31 0.00023 0.00094 -0.00916
F32 -0.00726 0.00881 -0.00364
F33 0.00023 0.00013 -0.00002
F34 0.00638 -0.00737 -0.00621
F35 -0.00407 -0.00507 0.00675
F36 0.00229 -0.00375 0.00067
F37 -0.01667 -0.00143 -0.00187
F38 -0.00768 0.01459 0.00515
F39 -0.00224 -0.00310 0.00066
F40 -0.00253 0.00212 -0.00003
F41 -0.00137 -0.00174 -0.00016
F42 -0.00135 0.00228 0.00155
V1 -0.00347 -0.00698 0.00182
V2 -0.05979 0.03722 0.00719
V3 0.00614 0.00740 -0.00305
V4 0.00131 -0.00482 -0.00384
V5 0.00181 0.00404 0.00089
V6 0.00073 -0.00152 0.00187
Mn1 0.00159 -0.00581 -0.00460
Mn2 -0.02891 0.01497 0.00905
Pd1 -0.00142 -0.00249 -0.00124
Pd2 0.00767 0.00507 0.00343
Pd3 0.00020 0.00005 -0.00014
Pd4 -0.00041 0.00016 -0.00069

F14 moved by 0.00007 0.01500 0.00001
F1 0.00006 -0.00105 0.00816
F2 0.00061 0.00105 -0.00965
F3 -0.00720 0.00511 0.00817
F4 -0.00029 -0.00017 0.01202
F5 0.00055 0.00133 0.00093
F6 -0.00013 -0.00013 -0.00013
F7 0.00001 0.00024 0.00022
F8 0.00279 -0.00358 0.00118
F9 0.00238 0.00350 0.00096
F10 -0.00095 -0.00175 -0.00127
F11 -0.00271 -0.00301 0.00168
F12 -0.00093 0.00121 0.00009
F13 0.00085 0.01479 0.00422
F14 0.08325 -0.15926 -0.07309
F15 0.00134 0.00019 0.01010
F16 0.00016 -0.00129 -0.01061
F17 -0.00036 0.00183 -0.00604
F18 -0.00006 0.00029 0.00537
F19 -0.01736 0.00154 -0.00191
F20 -0.00027 0.00089 0.00029
F21 0.00463 0.00793 -0.00238
F22 0.00144 -0.00011 -0.00051
F23 0.00213 0.00331 0.00060
F24 0.00083 -0.00093 -0.00063
F25 0.00809 0.02030 -0.00546
F26 -0.00442 0.00733 -0.00148
F27 0.00016 0.00133 0.00223
F28 -0.00244 0.00322 0.00074
F29 0.00042 0.00164 0.00778
F30 0.00003 0.00054 -0.00547
F31 0.00015 0.00096 -0.00971
F32 -0.01207 0.00708 -0.00630
F33 0.00038 0.00020 -0.00013
F34 0.01161 0.00188 0.01051
F35 -0.00314 -0.00735 0.00385
F36 0.00246 -0.00359 0.00015
F37 -0.00600 -0.01264 -0.00468
F38 -0.01519 0.01513 0.00674
F39 -0.00188 -0.00274 0.00010
F40 -0.00072 -0.00036 0.00053
F41 -0.00135 -0.00180 -0.00044
F42 -0.00157 0.00291 0.00172
V1 -0.00839 -0.02005 0.00397
V2 -0.02123 0.05685 0.00684
V3 0.00188 0.00870 0.00388
V4 0.00145 -0.00851 -0.00624
V5 -0.00023 0.00451 -0.00689
V6 0.00071 -0.00266 0.00366
Mn1 0.00160 -0.00912 -0.00551
Mn2 -0.02039 0.06595 0.05422
Pd1 -0.00228 -0.00639 -0.00365
Pd2 0.00185 0.00511 0.00185
Pd3 0.00050 -0.00011 -0.00013
Pd4 -0.00076 -0.00026 -0.00045

F14 moved by -0.00007 -0.01500 -0.00001
F1 0.00035 0.00010 0.00834
F2 -0.00047 -0.00136 -0.00557
F3 0.00621 -0.00352 -0.02400
F4 0.00002 -0.00156 0.00500
F5 -0.00037 -0.00152 -0.00093
F6 -0.00016 0.00016 -0.00034
F7 0.00060 0.00255 -0.00114
F8 0.00084 -0.00204 -0.00075
F9 0.00063 0.00031 -0.00057
F10 0.00285 -0.00092 -0.00083
F11 -0.00050 -0.00105 -0.00123
F12 -0.00195 0.00344 -0.00122
F13 -0.00380 -0.01840 -0.00364
F14 -0.08181 0.16118 0.07788
F15 -0.00123 0.00062 0.00465
F16 -0.00029 0.00044 -0.00418
F17 0.00060 -0.00094 -0.00814
F18 -0.00017 -0.00119 0.00884
F19 0.01649 -0.00150 0.00149
F20 0.00159 -0.00084 0.00024
F21 -0.00227 -0.00385 0.00104
F22 0.00213 -0.00402 0.00109
F23 0.00028 -0.00019 -0.00120
F24 0.00177 -0.00193 0.00041
F25 -0.01042 -0.02458 0.00677
F26 0.00084 -0.00316 0.00090
F27 -0.00252 -0.00439 -0.00160
F28 -0.00014 -0.00038 -0.00054
F29 -0.00056 -0.00131 0.00748
F30 -0.00047 0.00038 -0.01103
F31 0.00014 0.00076 -0.00733
F32 0.01274 -0.00871 0.02209
F33 -0.00008 -0.00023 0.00058
F34 -0.01223 -0.00157 -0.01059
F35 0.00613 0.01120 -0.00410
F36 0.00043 -0.00109 0.00098
F37 0.00908 0.01657 0.00415
F38 0.01600 -0.01736 -0.00777
F39 0.00123 -0.00010 0.00080
F40 -0.00291 0.00597 -0.00096
F41 -0.00167 -0.00202 0.00004
F42 -0.00013 -0.00046 0.00004
V1 0.00840 0.01997 -0.00402
V2 0.01712 -0.05258 -0.00579
V3 -0.00309 -0.01097 -0.00469
V4 -0.00259 0.00793 0.00500
V5 0.00169 -0.00197 0.00775
V6 0.00029 0.00333 -0.00244
Mn1 -0.00284 0.00915 0.00598
Mn2 0.02360 -0.06989 -0.05930
Pd1 0.00158 0.00669 0.00406
Pd2 -0.00120 -0.00549 -0.00235
Pd3 -0.00050 0.00012 0.00015
Pd4 0.00075 0.00028 0.00047

F14 moved by 0.00497 0.00703 0.01228
F1 -0.00007 -0.00117 0.00887
F2 0.00030 0.00045 -0.00902
F3 -0.01180 0.01086 0.00385
F4 -0.00020 -0.00032 0.01136
F5 0.00017 0.00098 0.00055
F6 -0.00036 -0.00022 0.00019
F7 0.00059 0.00092 0.00080
F8 0.00215 -0.00263 0.00094
F9 0.00222 0.00305 0.00084
F10 -0.00113 -0.00117 -0.00444
F11 -0.00161 -0.00173 0.00121
F12 -0.00060 0.00111 0.00025
F13 -0.00139 0.00874 0.00093
F14 0.01517 -0.10555 -0.12046
F15 0.00288 0.00157 0.01209
F16 -0.00001 -0.00119 -0.01024
F17 -0.00016 0.00143 -0.00652
F18 -0.00007 -0.00014 0.00639
F19 -0.00912 -0.00230 -0.00706
F20 0.00033 0.00065 0.00022
F21 0.00305 0.00532 -0.00176
F22 0.00100 -0.00031 -0.00063
F23 0.00187 0.00276 0.00049
F24 0.00130 -0.00163 -0.00010
F25 0.00377 0.00975 -0.00470
F26 -0.00348 0.00525 -0.00108
F27 0.00024 0.00116 0.00194
F28 -0.00222 0.00276 0.00068
F29 0.00010 0.00109 0.00730
F30 0.00022 0.00082 -0.00529
F31 0.00029 0.00069 -0.00817
F32 0.00371 -0.00744 0.00056
F33 0.00020 -0.00004 0.00021
F34 0.01047 0.00949 0.01468
F35 -0.00649 -0.00760 0.00735
F36 0.00250 -0.00409 0.00061
F37 -0.00198 -0.00769 -0.00604
F38 -0.00868 0.00714 0.00292
F39 -0.00184 -0.00322 0.00069
F40 -0.00109 0.00058 0.00030
F41 -0.00144 -0.00209 -0.00022
F42 -0.00131 0.00239 0.00162
V1 -0.00329 -0.01100 0.00337
V2 0.01942 0.00885 0.02373
V3 0.00382 0.00936 0.00207
V4 0.00073 -0.00680 -0.00487
V5 -0.00240 0.00092 -0.00909
V6 0.00014 -0.00060 0.00069
Mn1 0.00064 -0.00581 -0.00258
Mn2 -0.01365 0.07774 0.08730
Pd1 -0.00166 -0.00467 -0.00216
Pd2 -0.00127 0.00204 0.00239
Pd3 0.00046 0.00088 -0.00162
Pd4 -0.00042 0.00064 -0.00137

F14 moved by -0.00497 -0.00703 -0.01228
F1 0.00049 0.00024 0.00761
F2 -0.00016 -0.00078 -0.00621
F3 0.01056 -0.00893 -0.01971
F4 -0.00007 -0.00141 0.00564
F5 -0.00001 -0.00119 -0.00056
F6 0.00007 0.00025 -0.00066
F7 0.00003 0.00188 -0.00170
F8 0.00144 -0.00296 -0.00052
F9 0.00079 0.00075 -0.00045
F10 0.00308 -0.00159 0.00253
F11 -0.00156 -0.00228 -0.00078
F12 -0.00227 0.00353 -0.00138
F13 -0.00164 -0.01276 -0.00049
F14 -0.01883 0.11370 0.12692
F15 -0.00267 -0.00069 0.00277
F16 -0.00011 0.00035 -0.00454
F17 0.00041 -0.00055 -0.00766
F18 -0.00017 -0.00076 0.00782
F19 0.00811 0.00244 0.00682
F20 0.00102 -0.00061 0.00031
F21 -0.00071 -0.00128 0.00043
F22 0.00259 -0.00385 0.00123
F23 0.00053 0.00034 -0.00111
F24 0.00131 -0.00125 -0.00011
F25 -0.00610 -0.01376 0.00606
F26 -0.00009 -0.00111 0.00050
F27 -0.00262 -0.00425 -0.00132
F28 -0.00036 0.00007 -0.00047
F29 -0.00023 -0.00077 0.00798
F30 -0.00064 0.00011 -0.01121
F31 0.00000 0.00102 -0.00886
F32 -0.00277 0.00578 0.01562
F33 0.00010 0.00000 0.00025
F34 -0.01133 -0.00972 -0.01532
F35 0.00967 0.01164 -0.00779
F36 0.00038 -0.00057 0.00053
F37 0.00507 0.01185 0.00557
F38 0.00985 -0.00973 -0.00409
F39 0.00123 0.00041 0.00021
F40 -0.00253 0.00504 -0.00073
F41 -0.00159 -0.00175 -0.00018
F42 -0.00038 0.00003 0.00012
V1 0.00327 0.01100 -0.00345
V2 -0.01930 -0.00857 -0.02354
V3 -0.00518 -0.01182 -0.00286
V4 -0.00187 0.00627 0.00364
V5 0.00379 0.00152 0.00987
V6 0.00085 0.00132 0.00053
Mn1 -0.00192 0.00595 0.00320
Mn2 0.01759 -0.08366 -0.09315
Pd1 0.00099 0.00501 0.00264
Pd2 0.00194 -0.00244 -0.00294
Pd3 -0.00046 -0.00086 0.00162
Pd4 0.00042 -0.00061 0.00138

F15 moved by 0.01500 0.00000 -0.00004
F1 0.00024 -0.00049 0.00823
F2 0.00013 -0.00017 -0.00766
F3 0.00099 0.00077 -0.00758
F4 0.00038 -0.00087 0.00883
F5 0.00078 -0.00001 -0.00006
F6 0.00030 -0.00002 -0.00026
F7 0.00474 0.01242 -0.01880
F8 0.00385 -0.01448 -0.01600
F9 0.00197 0.00211 0.00058
F10 0.00093 -0.00096 -0.00050
F11 0.00495 0.01156 0.01785
F12 0.00485 -0.00979 0.01644
F13 0.00121 -0.00326 0.00155
F14 0.00121 0.00244 0.00244
F15 -0.04228 -0.00196 -0.00926
F16 -0.00062 -0.00030 -0.00827
F17 0.00023 0.00048 -0.00697
F18 -0.00026 -0.00046 0.00710
F19 -0.00098 0.00007 -0.00017
F20 -0.00018 0.00049 0.00003
F21 0.00136 0.00226 -0.00077
F22 0.00192 -0.00221 0.00030
F23 0.00085 0.00108 -0.00041
F24 0.00098 -0.00105 -0.00002
F25 -0.00101 -0.00179 0.00067
F26 -0.00152 0.00170 -0.00018
F27 -0.00094 -0.00144 0.00017
F28 -0.00086 0.00119 -0.00020
F29 -0.00008 0.00017 0.00779
F30 0.01168 0.00047 -0.00660
F31 0.00000 0.00082 -0.00851
F32 0.00091 -0.00082 0.00843
F33 -0.00016 -0.00007 0.00026
F34 0.00003 0.00021 0.00017
F35 0.00151 0.00192 -0.00007
F36 0.00207 -0.00327 0.00103
F37 0.00416 0.00152 -0.00177
F38 0.00213 -0.00095 -0.00126
F39 0.00007 -0.00094 0.00032
F40 -0.00171 0.00271 -0.00020
F41 -0.00186 -0.00250 -0.00041
F42 -0.00104 0.00175 0.00085
V1 -0.00073 0.00004 -0.00015
V2 -0.00624 -0.00039 -0.00109
V3 -0.00136 -0.00077 -0.00068
V4 -0.00194 -0.00054 -0.00111
V5 0.01077 0.00291 0.01579
V6 0.00187 0.00051 0.00063
Mn1 -0.00183 -0.00346 0.00190
Mn2 0.00100 -0.00130 -0.00168
Pd1 -0.00100 0.00386 -0.00052
Pd2 0.00053 0.00024 0.00028
Pd3 -0.00083 -0.00220 0.00128
Pd4 -0.00115 0.00280 -0.00175

F15 moved by -0.01500 0.00000 0.00004
F1 0.00019 -0.00044 0.00824
F2 0.00001 -0.00016 -0.00760
F3 -0.00192 0.00091 -0.00858
F4 -0.00067 -0.00084 0.00821
F5 -0.00060 -0.00019 0.00006
F6 -0.00059 0.00006 -0.00019
F7 -0.00408 -0.00979 0.01822
F8 -0.00015 0.00905 0.01672
F9 0.00106 0.00173 -0.00018
F10 0.00076 -0.00149 -0.00125
F11 -0.00810 -0.01530 -0.01699
F12 -0.00770 0.01422 -0.01723
F13 -0.00422 -0.00079 -0.00110
F14 -0.00236 -0.00010 -0.00141
F15 0.04284 0.00293 0.02651
F16 0.00048 -0.00054 -0.00652
F17 0.00001 0.00042 -0.00725
F18 0.00003 -0.00044 0.00711
F19 -0.00036 -0.00013 -0.00037
F20 0.00152 -0.00043 0.00051
F21 0.00100 0.00182 -0.00057
F22 0.00166 -0.00196 0.00028
F23 0.00156 0.00202 -0.00020
F24 0.00163 -0.00182 -0.00019
F25 -0.00135 -0.00229 0.00067
F26 -0.00206 0.00247 -0.00040
F27 -0.00147 -0.00167 0.00043
F28 -0.00174 0.00169 0.00040
F29 -0.00006 0.00016 0.00741
F30 -0.01207 0.00045 -0.01042
F31 0.00028 0.00089 -0.00853
F32 -0.00002 -0.00085 0.00773
F33 0.00046 0.00005 0.00020
F34 -0.00021 -0.00002 -0.00017
F35 0.00168 0.00211 -0.00038
F36 0.00081 -0.00137 0.00010
F37 -0.00115 0.00254 0.00120
F38 -0.00101 -0.00141 0.00014
F39 -0.00069 -0.00186 0.00057
F40 -0.00189 0.00288 -0.00024
F41 -0.00117 -0.00133 0.00001
F42 -0.00065 0.00069 0.00090
V1 0.00073 -0.00004 0.00020
V2 0.00627 0.00038 0.00113
V3 -0.00005 -0.00167 -0.00001
V4 0.00095 -0.00018 -0.00010
V5 -0.00999 -0.00063 -0.01813
V6 -0.00087 0.00020 0.00061
Mn1 0.00057 0.00352 -0.00140
Mn2 0.00026 0.00127 0.00118
Pd1 0.00032 -0.00358 0.00093
Pd2 0.00014 -0.00052 -0.00071
Pd3 0.00083 0.00218 -0.00128
Pd4 0.00116 -0.00282 0.00175

F15 moved by 0.00007 0.01500 0.00001
F1 0.00022 -0.00035 0.00835
F2 0.00006 0.00009 -0.00753
F3 -0.00042 0.00012 -0.00814
F4 -0.00008 -0.00139 0.00890
F5 0.00015 0.00011 -0.00004
F6 -0.00004 0.00011 -0.00032
F7 0.00957 0.00542 -0.01840
F8 -0.00876 0.00483 0.01919
F9 0.00104 0.00129 -0.00032
F10 0.00096 -0.00105 -0.00044
F11 0.01045 0.00381 0.01717
F12 -0.01154 0.00696 -0.01690
F13 -0.00362 -0.00259 -0.00098
F14 0.00092 0.00098 0.00146
F15 -0.00258 -0.04352 -0.01585
F16 0.00005 -0.00094 -0.00926
F17 0.00009 0.00040 -0.00722
F18 -0.00012 0.00011 0.00716
F19 -0.00039 0.00053 0.00080
F20 0.00176 0.00405 -0.00023
F21 0.00164 0.00285 -0.00100
F22 0.00136 -0.00145 0.00023
F23 0.00183 0.00289 0.00006
F24 0.00079 -0.00033 0.00006
F25 -0.00073 -0.00133 0.00061
F26 -0.00243 0.00311 -0.00064
F27 -0.00147 -0.00166 0.00068
F28 -0.00090 0.00091 -0.00034
F29 -0.00009 0.00025 0.00746
F30 -0.00016 0.01228 -0.00609
F31 0.00016 0.00126 -0.00839
F32 0.00040 -0.00122 0.00787
F33 0.00005 0.00019 -0.00001
F34 0.00013 0.00023 0.00038
F35 0.00168 0.00214 -0.00009
F36 0.00097 -0.00151 0.00020
F37 -0.00017 0.00149 0.00046
F38 0.00188 -0.00207 -0.00153
F39 -0.00002 -0.00082 0.00025
F40 -0.00195 0.00298 -0.00014
F41 -0.00106 -0.00090 0.00008
F42 -0.00136 0.00266 0.00139
V1 0.00020 -0.00260 0.00022
V2 0.00020 0.00456 0.00056
V3 -0.00051 -0.00222 -0.00020
V4 -0.00036 0.00114 -0.00093
V5 0.00258 0.01465 0.01797
V6 0.00042 -0.00349 0.00027
Mn1 -0.00385 -0.00333 0.00139
Mn2 -0.00047 -0.00092 -0.00187
Pd1 0.00233 -0.00366 0.00181
Pd2 0.00098 -0.00074 -0.00129
Pd3 -0.00069 -0.00208 0.00137
Pd4 0.00085 -0.00224 0.00179

F15 moved by -0.00007 -0.01500 -0.00001
F1 0.00021 -0.00059 0.00811
F2 0.00008 -0.00041 -0.00773
F3 -0.00047 0.00156 -0.00801
F4 -0.00021 -0.00033 0.00814
F5 0.00002 -0.00032 0.00003
F6 -0.00025 -0.00008 -0.00013
F7 -0.00911 -0.00255 0.01781
F8 0.01210 -0.01039 -0.01830
F9 0.00198 0.00254 0.00071
F10 0.00073 -0.00140 -0.00132
F11 -0.01335 -0.00785 -0.01635
F12 0.00884 -0.00229 0.01606
F13 0.00064 -0.00152 0.00146
F14 -0.00204 0.00141 -0.00038
F15 0.00286 0.04466 0.03294
F16 -0.00017 0.00009 -0.00554
F17 0.00014 0.00050 -0.00700
F18 -0.00012 -0.00101 0.00705
F19 -0.00096 -0.00061 -0.00138
F20 -0.00038 -0.00380 0.00075
F21 0.00073 0.00123 -0.00034
F22 0.00222 -0.00272 0.00035
F23 0.00057 0.00021 -0.00067
F24 0.00182 -0.00253 -0.00026
F25 -0.00163 -0.00275 0.00073
F26 -0.00115 0.00106 0.00006
F27 -0.00094 -0.00145 -0.00008
F28 -0.00170 0.00197 0.00055
F29 -0.00005 0.00008 0.00774
F30 -0.00029 -0.01129 -0.01093
F31 0.00012 0.00046 -0.00865
F32 0.00049 -0.00046 0.00829
F33 0.00024 -0.00021 0.00046
F34 -0.00031 -0.00004 -0.00038
F35 0.00151 0.00190 -0.00036
F36 0.00190 -0.00313 0.00092
F37 0.00313 0.00264 -0.00098
F38 -0.00076 -0.00032 0.00042
F39 -0.00059 -0.00197 0.00064
F40 -0.00166 0.00262 -0.00030
F41 -0.00197 -0.00292 -0.00047
F42 -0.00034 -0.00022 0.00036
V1 -0.00021 0.00260 -0.00016
V2 -0.00018 -0.00457 -0.00057
V3 -0.00090 -0.00024 -0.00048
V4 -0.00063 -0.00185 -0.00028
V5 -0.00138 -0.01287 -0.02029
V6 0.00057 0.00420 0.00096
Mn1 0.00255 0.00341 -0.00089
Mn2 0.00176 0.00087 0.00138
Pd1 -0.00298 0.00395 -0.00138
Pd2 -0.00033 0.00045 0.00087
Pd3 0.00067 0.00206 -0.00137
Pd4 -0.00083 0.00222 -0.00180

F15 moved by 0.00497 0.00703 0.01228
F1 0.00024 -0.00074 0.01117
F2 0.00006 -0.00001 -0.00720
F3 0.00037 0.00043 -0.01015
F4 0.00043 -0.00094 0.01012
F5 -0.00010 0.00001 -0.00090
F6 0.00003 -0.00031 -0.00042
F7 -0.00735 -0.00739 -0.00464
F8 -0.01454 0.01242 0.00896
F9 0.00225 0.00167 0.00085
F10 0.00046 0.00124 0.00134
F11 0.01921 0.01906 0.01621
F12 0.00850 -0.01285 0.00463
F13 0.00083 -0.00570 0.00016
F14 0.00269 0.00373 0.00416
F15 -0.03090 -0.04071 -0.37303
F16 -0.00083 -0.00210 0.00632
F17 0.00006 0.00067 -0.00564
F18 -0.00020 -0.00034 0.00655
F19 -0.00015 0.00190 0.00221
F20 0.00018 -0.00105 -0.00126
F21 0.00112 0.00193 -0.00063
F22 0.00097 -0.00073 0.00021
F23 0.00110 0.00189 -0.00052
F24 0.00154 -0.00200 -0.00071
F25 -0.00025 -0.00035 0.00057
F26 -0.00204 0.00244 -0.00047
F27 -0.00093 0.00018 0.00205
F28 -0.00184 0.00140 0.00068
F29 -0.00012 0.00031 0.01061
F30 0.00425 0.00635 0.02169
F31 0.00016 0.00077 -0.00790
F32 0.00081 -0.00135 0.00934
F33 0.00036 -0.00091 0.00053
F34 0.00055 0.00102 0.00141
F35 0.00181 0.00222 0.00079
F36 0.00342 -0.00527 0.00209
F37 -0.00093 0.00318 0.00155
F38 0.00119 -0.00418 -0.00239
F39 -0.00200 -0.00386 0.00185
F40 -0.00220 0.00322 0.00054
F41 -0.00208 -0.00313 -0.00091
F42 -0.00090 0.00212 0.00058
V1 0.00013 -0.00258 -0.00332
V2 -0.00376 0.00377 -0.00030
V3 -0.00084 0.00217 -0.01342
V4 -0.00090 -0.00199 -0.00530
V5 0.02135 0.02572 0.30956
V6 0.00099 0.00020 0.00083
Mn1 -0.00084 -0.00074 0.00825
Mn2 -0.00158 -0.00657 -0.00697
Pd1 -0.00044 0.00241 0.00654
Pd2 0.00171 -0.00434 -0.00427
Pd3 0.00103 0.00285 -0.00043
Pd4 -0.00212 0.00486 -0.00156

F15 moved by -0.00497 -0.00703 -0.01228
F1 0.00019 -0.00019 0.00528
F2 0.00007 -0.00032 -0.00803
F3 -0.00126 0.00126 -0.00601
F4 -0.00071 -0.00078 0.00693
F5 0.00027 -0.00021 0.00088
F6 -0.00032 0.00034 -0.00004
F7 0.00799 0.01022 0.00335
F8 0.01771 -0.01772 -0.00851
F9 0.00078 0.00214 -0.00046
F10 0.00125 -0.00366 -0.00306
F11 -0.02155 -0.02229 -0.01522
F12 -0.01130 0.01729 -0.00595
F13 -0.00376 0.00159 0.00035
F14 -0.00393 -0.00134 -0.00311
F15 0.03088 0.04173 0.36324
F16 0.00077 0.00136 -0.02133
F17 0.00018 0.00022 -0.00855
F18 -0.00004 -0.00057 0.00765
F19 -0.00118 -0.00198 -0.00277
F20 0.00113 0.00101 0.00178
F21 0.00122 0.00211 -0.00070
F22 0.00260 -0.00344 0.00038
F23 0.00130 0.00120 -0.00010
F24 0.00107 -0.00087 0.00050
F25 -0.00212 -0.00373 0.00078
F26 -0.00152 0.00170 -0.00011
F27 -0.00148 -0.00327 -0.00142
F28 -0.00076 0.00146 -0.00048
F29 -0.00002 0.00001 0.00469
F30 -0.00442 -0.00507 -0.03707
F31 0.00013 0.00094 -0.00915
F32 0.00007 -0.00032 0.00686
F33 -0.00007 0.00086 -0.00007
F34 -0.00073 -0.00081 -0.00139
F35 0.00138 0.00183 -0.00124
F36 -0.00055 0.00063 -0.00096
F37 0.00385 0.00099 -0.00200
F38 -0.00014 0.00175 0.00129
F39 0.00139 0.00107 -0.00095
F40 -0.00140 0.00238 -0.00096
F41 -0.00096 -0.00070 0.00050
F42 -0.00079 0.00030 0.00115
V1 -0.00012 0.00263 0.00324
V2 0.00385 -0.00386 0.00020
V3 -0.00059 -0.00465 0.01268
V4 -0.00011 0.00130 0.00403
V5 -0.02049 -0.02477 -0.28516
V6 0.00000 0.00054 0.00042
Mn1 -0.00031 0.00093 -0.00756
Mn2 0.00285 0.00646 0.00641
Pd1 -0.00034 -0.00199 -0.00604
Pd2 -0.00106 0.00399 0.00378
Pd3 -0.00103 -0.00285 0.00046
Pd4 0.00211 -0.00484 0.00159

F17 moved by 0.01500 0.00000 -0.00004
F1 0.00008 -0.00045 0.00815
F2 0.00055 -0.00017 -0.00789
F3 -0.00037 0.00084 -0.00880
F4 0.00054 -0.00005 -0.00128
F5 0.00013 0.00002 -0.00011
F6 -0.00092 -0.00026 -0.00005
F7 0.00077 0.00166 -0.00073
F8 0.00200 -0.00278 0.00001
F9 0.00545 0.01132 0.01224
F10 0.00531 -0.01400 0.01118
F11 -0.00152 -0.00190 0.00021
F12 -0.00104 0.00175 -0.00026
F13 -0.00128 -0.00179 0.00020
F14 -0.00025 0.00073 0.00036
F15 0.00017 0.00039 0.00731
F16 -0.00021 -0.00042 -0.00745
F17 -0.03706 0.00139 0.03399
F18 -0.00078 -0.00037 0.00864
F19 -0.00215 -0.00037 -0.00045
F20 0.00046 0.00005 0.00026
F21 0.00332 0.00277 -0.00029
F22 0.00507 -0.00283 0.00128
F23 0.00121 0.00159 -0.00041
F24 0.00158 -0.00190 -0.00039
F25 0.00362 -0.00212 -0.00136
F26 0.00195 0.00260 -0.00222
F27 0.00401 0.00721 -0.00800
F28 0.00545 -0.00759 -0.01269
F29 0.00106 0.00020 0.00768
F30 0.00015 0.00047 -0.00821
F31 0.00023 0.00086 -0.00840
F32 0.00052 -0.00081 0.00790
F33 0.00096 -0.00007 -0.00010
F34 0.00106 -0.00005 0.00015
F35 0.00112 0.00132 -0.00005
F36 0.00097 -0.00176 0.00035
F37 0.00178 0.00238 -0.00009
F38 0.00054 -0.00116 -0.00053
F39 -0.00071 -0.00189 0.00055
F40 -0.00220 0.00336 -0.00032
F41 -0.00115 -0.00121 0.00009
F42 -0.00084 0.00127 0.00091
V1 -0.01117 -0.00020 0.00059
V2 -0.00070 -0.00009 0.00085
V3 0.00113 -0.00125 -0.00029
V4 0.01662 0.00085 -0.03398
V5 -0.00071 0.00136 0.00066
V6 0.00002 0.00019 0.00064
Mn1 -0.00057 -0.00006 0.00003
Mn2 -0.00104 0.00563 0.00157
Pd1 -0.00018 -0.00073 0.00106
Pd2 -0.00132 -0.00407 -0.00227
Pd3 -0.00110 0.00294 0.00195
Pd4 -0.00054 -0.00278 -0.00221

F17 moved by -0.01500 0.00000 0.00004
F1 0.00035 -0.00048 0.00833
F2 -0.00042 -0.00016 -0.00734
F3 -0.00052 0.00081 -0.00734
F4 -0.00048 -0.00165 0.01866
F5 0.00004 -0.00023 0.00011
F6 0.00064 0.00030 -0.00041
F7 -0.00015 0.00115 -0.00016
F8 0.00161 -0.00283 0.00043
F9 -0.00233 -0.00753 -0.01198
F10 -0.00352 0.01171 -0.01318
F11 -0.00165 -0.00214 0.00024
F12 -0.00183 0.00291 -0.00086
F13 -0.00168 -0.00234 0.00030
F14 -0.00084 0.00170 0.00075
F15 -0.00005 0.00044 0.00752
F16 0.00009 -0.00042 -0.00737
F17 0.03849 -0.00036 -0.05025
F18 0.00053 -0.00051 0.00555
F19 0.00081 0.00031 -0.00010
F20 0.00088 -0.00001 0.00028
F21 -0.00094 0.00128 -0.00102
F22 -0.00145 -0.00129 -0.00067
F23 0.00121 0.00151 -0.00019
F24 0.00102 -0.00097 0.00018
F25 -0.00610 -0.00189 0.00277
F26 -0.00562 0.00151 0.00172
F27 -0.00647 -0.01021 0.00831
F28 -0.00806 0.01036 0.01263
F29 -0.00121 0.00013 0.00756
F30 -0.00057 0.00046 -0.00825
F31 0.00005 0.00082 -0.00862
F32 0.00037 -0.00084 0.00828
F33 -0.00068 0.00005 0.00056
F34 -0.00123 0.00025 -0.00014
F35 0.00207 0.00271 -0.00039
F36 0.00191 -0.00289 0.00078
F37 0.00117 0.00174 -0.00041
F38 0.00055 -0.00127 -0.00059
F39 0.00009 -0.00091 0.00034
F40 -0.00140 0.00224 -0.00012
F41 -0.00189 -0.00261 -0.00049
F42 -0.00085 0.00116 0.00084
V1 0.01122 0.00021 -0.00062
V2 0.00070 0.00010 -0.00088
V3 -0.00253 -0.00118 -0.00044
V4 -0.01911 -0.00177 0.03526
V5 0.00209 0.00107 0.00003
V6 0.00096 0.00054 0.00053
Mn1 -0.00070 0.00018 0.00049
Mn2 0.00229 -0.00574 -0.00205
Pd1 -0.00049 0.00108 -0.00062
Pd2 0.00200 0.00372 0.00185
Pd3 0.00111 -0.00296 -0.00196
Pd4 0.00054 0.00274 0.00219

F17 moved by 0.00007 0.01500 0.00001
F1 0.00018 -0.00006 0.00795
F2 0.00009 -0.00066 -0.00734
F3 -0.00043 0.00102 -0.00798
F4 -0.00076 0.00343 0.00670
F5 -0.00004 0.00003 -0.00031
F6 -0.00068 -0.00001 0.00035
F7 -0.00012 0.00073 -0.00011
F8 0.00199 -0.00293 0.00001
F9 0.00859 0.00882 0.01295
F10 -0.01069 0.01185 -0.01500
F11 -0.00192 -0.00221 -0.00001
F12 -0.00080 0.00138 -0.00008
F13 -0.00098 -0.00130 0.00026
F14 -0.00142 0.00259 0.00132
F15 0.00009 0.00037 0.00771
F16 -0.00007 0.00015 -0.00759
F17 0.00125 -0.03823 0.02638
F18 -0.00006 -0.00141 0.00695
F19 -0.00083 0.00622 0.00058
F20 0.00032 0.00046 -0.00057
F21 -0.00009 0.00092 -0.00085
F22 0.00345 -0.00363 0.00102
F23 0.00144 0.00183 -0.00046
F24 0.00106 -0.00089 0.00024
F25 -0.00442 -0.00377 0.00238
F26 0.00113 0.00111 -0.00133
F27 0.00548 0.00264 -0.00753
F28 -0.00685 0.00295 0.01037
F29 -0.00005 -0.00052 0.00767
F30 -0.00025 0.00008 -0.00873
F31 0.00012 0.00108 -0.00896
F32 0.00043 -0.00041 0.00792
F33 0.00067 0.00000 -0.00003
F34 -0.00101 0.00034 -0.00009
F35 0.00265 0.00415 -0.00084
F36 0.00049 -0.00061 0.00020
F37 0.00207 0.00311 0.00028
F38 0.00011 -0.00047 -0.00041
F39 0.00043 -0.00005 0.00018
F40 -0.00262 0.00445 -0.00060
F41 -0.00101 -0.00075 0.00036
F42 -0.00097 0.00138 0.00067
V1 -0.00031 0.00767 -0.00073
V2 0.00002 -0.00276 -0.00016
V3 -0.00067 -0.00719 0.00050
V4 0.00126 0.01259 -0.02937
V5 0.00067 0.00322 0.00064
V6 0.00016 -0.00069 0.00142
Mn1 0.00066 -0.00075 0.00150
Mn2 0.00602 -0.00612 -0.00316
Pd1 -0.00107 -0.00069 0.00127
Pd2 -0.00248 -0.00335 -0.00160
Pd3 0.00061 -0.00154 -0.00135
Pd4 -0.00083 -0.00357 -0.00258

F17 moved by -0.00007 -0.01500 -0.00001
F1 0.00025 -0.00088 0.00852
F2 0.00005 0.00034 -0.00790
F3 -0.00047 0.00065 -0.00815
F4 0.00061 -0.00512 0.01079
F5 0.00022 -0.00024 0.00031
F6 0.00041 0.00005 -0.00081
F7 0.00074 0.00207 -0.00078
F8 0.00161 -0.00267 0.00043
F9 -0.00562 -0.00497 -0.01278
F10 0.01210 -0.01415 0.01277
F11 -0.00125 -0.00183 0.00047
F12 -0.00207 0.00328 -0.00105
F13 -0.00196 -0.00284 0.00024
F14 0.00032 -0.00018 -0.00020
F15 0.00003 0.00046 0.00713
F16 -0.00005 -0.00098 -0.00724
F17 -0.00038 0.03951 -0.04273
F18 -0.00018 0.00051 0.00721
F19 -0.00053 -0.00598 -0.00109
F20 0.00103 -0.00043 0.00113
F21 0.00247 0.00316 -0.00049
F22 0.00013 -0.00052 -0.00043
F23 0.00097 0.00127 -0.00015
F24 0.00154 -0.00197 -0.00044
F25 0.00202 -0.00030 -0.00102
F26 -0.00475 0.00306 0.00076
F27 -0.00782 -0.00579 0.00791
F28 0.00430 0.00004 -0.01033
F29 -0.00009 0.00084 0.00755
F30 -0.00018 0.00085 -0.00773
F31 0.00016 0.00063 -0.00807
F32 0.00047 -0.00127 0.00826
F33 -0.00038 -0.00003 0.00049
F34 0.00083 -0.00013 0.00009
F35 0.00053 -0.00012 0.00039
F36 0.00238 -0.00404 0.00093
F37 0.00086 0.00102 -0.00078
F38 0.00100 -0.00195 -0.00070
F39 -0.00104 -0.00274 0.00071
F40 -0.00098 0.00114 0.00016
F41 -0.00202 -0.00308 -0.00076
F42 -0.00072 0.00105 0.00107
V1 0.00033 -0.00770 0.00076
V2 -0.00002 0.00277 0.00012
V3 -0.00074 0.00476 -0.00121
V4 -0.00272 -0.01420 0.03090
V5 0.00072 -0.00078 0.00005
V6 0.00084 0.00140 -0.00022
Mn1 -0.00195 0.00086 -0.00099
Mn2 -0.00470 0.00602 0.00266
Pd1 0.00041 0.00103 -0.00084
Pd2 0.00312 0.00303 0.00118
Pd3 -0.00059 0.00151 0.00134
Pd4 0.00080 0.00356 0.00257

F17 moved by 0.00497 0.00703 0.01228
F1 0.00018 -0.00015 0.00868
F2 0.00003 -0.00019 -0.00618
F3 -0.00040 0.00063 -0.00512
F4 0.00747 0.00010 0.03664
F5 0.00026 -0.00085 0.00081
F6 -0.00033 0.00100 0.00044
F7 -0.00051 0.00081 0.00034
F8 0.00253 -0.00445 0.00114
F9 0.01656 0.02116 0.01769
F10 0.00787 -0.01378 -0.00447
F11 -0.00148 -0.00330 0.00129
F12 -0.00012 0.00155 0.00035
F13 -0.00187 -0.00288 0.00018
F14 -0.00127 0.00256 0.00109
F15 0.00023 0.00030 0.00897
F16 -0.00012 -0.00011 -0.00808
F17 0.02002 0.00913 -0.30345
F18 0.00104 -0.00101 0.02538
F19 -0.00219 0.00695 -0.00168
F20 0.00099 -0.00113 0.00128
F21 0.00205 0.00098 0.00024
F22 0.00435 -0.00135 0.00064
F23 0.00062 0.00073 0.00025
F24 -0.00079 0.00177 0.00203
F25 -0.00440 -0.00144 0.00098
F26 -0.00232 0.00092 0.00026
F27 -0.00727 -0.00907 -0.00757
F28 -0.01485 0.01288 0.00728
F29 -0.00009 -0.00019 0.00532
F30 0.00006 0.00017 -0.00741
F31 0.00084 0.00107 -0.00535
F32 0.00042 -0.00075 0.00854
F33 0.00057 0.00036 -0.00021
F34 0.00012 0.00030 -0.00069
F35 0.00198 0.00263 -0.00066
F36 0.00046 -0.00046 -0.00011
F37 0.00191 0.00283 0.00008
F38 0.00094 -0.00226 -0.00063
F39 0.00046 0.00018 -0.00009
F40 -0.00243 0.00384 -0.00066
F41 0.00057 0.00185 0.00194
F42 -0.00035 0.00027 0.00150
V1 -0.00003 0.00273 0.00009
V2 -0.00005 -0.00004 -0.00338
V3 -0.00032 -0.00514 0.00041
V4 -0.03054 -0.01777 0.23910
V5 -0.00093 0.00430 -0.00378
V6 0.00004 -0.00199 -0.01251
Mn1 -0.00194 0.00441 -0.00267
Mn2 0.00519 -0.00388 0.00743
Pd1 0.00029 0.00356 -0.00182
Pd2 -0.00292 -0.00418 0.00399
Pd3 0.00214 -0.00493 -0.00289
Pd4 -0.00266 -0.00867 -0.00495

F17 moved by -0.00497 -0.00703 -0.01228
F1 0.00024 -0.00078 0.00780
F2 0.00011 -0.00014 -0.00909
F3 -0.00049 0.00104 -0.01108
F4 -0.00802 -0.00191 -0.02028
F5 -0.00009 0.00066 -0.00083
F6 0.00005 -0.00098 -0.00089
F7 0.00113 0.00199 -0.00124
F8 0.00107 -0.00113 -0.00072
F9 -0.01399 -0.01787 -0.01793
F10 -0.00612 0.01127 0.00290
F11 -0.00171 -0.00073 -0.00085
F12 -0.00278 0.00312 -0.00148
F13 -0.00107 -0.00123 0.00032
F14 0.00018 -0.00015 0.00002
F15 -0.00011 0.00054 0.00585
F16 0.00000 -0.00072 -0.00674
F17 -0.02322 -0.01169 0.30474
F18 -0.00122 0.00009 -0.01069
F19 0.00081 -0.00686 0.00112
F20 0.00034 0.00119 -0.00077
F21 0.00032 0.00309 -0.00160
F22 -0.00066 -0.00284 -0.00003
F23 0.00178 0.00235 -0.00086
F24 0.00338 -0.00464 -0.00224
F25 0.00205 -0.00265 0.00034
F26 -0.00119 0.00323 -0.00088
F27 0.00483 0.00592 0.00834
F28 0.01245 -0.01011 -0.00700
F29 -0.00002 0.00050 0.00989
F30 -0.00049 0.00077 -0.00904
F31 -0.00055 0.00061 -0.01165
F32 0.00047 -0.00091 0.00763
F33 -0.00029 -0.00039 0.00068
F34 -0.00028 -0.00011 0.00070
F35 0.00120 0.00139 0.00021
F36 0.00242 -0.00419 0.00124
F37 0.00104 0.00129 -0.00059
F38 0.00014 -0.00014 -0.00049
F39 -0.00109 -0.00298 0.00099
F40 -0.00118 0.00176 0.00023
F41 -0.00360 -0.00568 -0.00235
F42 -0.00132 0.00214 0.00023
V1 -0.00015 -0.00261 0.00002
V2 0.00005 0.00002 0.00342
V3 -0.00107 0.00269 -0.00115
V4 0.03345 0.02115 -0.25546
V5 0.00236 -0.00189 0.00450
V6 0.00094 0.00274 0.01368
Mn1 0.00069 -0.00434 0.00326
Mn2 -0.00393 0.00391 -0.00790
Pd1 -0.00096 -0.00327 0.00232
Pd2 0.00356 0.00385 -0.00440
Pd3 -0.00214 0.00494 0.00286
Pd4 0.00265 0.00872 0.00494

F19 moved by 0.01500 0.00000 -0.00004
F1 -0.00045 -0.00031 0.00766
F2 0.00074 -0.00022 -0.00763
F3 0.00067 0.00042 -0.00849
F4 -0.00125 -0.00018 0.00833
F5 0.00006 -0.00021 0.00001
F6 -0.00006 0.00011 -0.00026
F7 0.00018 0.00147 -0.00052
F8 0.00171 -0.00268 0.00026
F9 0.00142 0.00224 0.00023
F10 -0.00574 0.00953 0.00723
F11 -0.00140 -0.00178 0.00035
F12 -0.00178 0.00286 -0.00041
F13 -0.00123 -0.00255 0.00013
F14 0.01653 -0.01517 -0.00687
F15 -0.00025 0.00068 0.00796
F16 -0.00090 0.00063 -0.00821
F17 -0.00134 0.00035 -0.00817
F18 -0.00033 -0.00079 0.00775
F19 -0.25186 0.00246 -0.04212
F20 0.00070 -0.00002 0.00031
F21 0.00176 0.00211 -0.00077
F22 0.00800 -0.00879 0.00287
F23 0.00111 0.00132 -0.00037
F24 0.00119 -0.00135 -0.00013
F25 0.00663 0.00501 -0.00167
F26 -0.00104 0.00152 -0.00013
F27 -0.00332 -0.00741 -0.00494
F28 -0.00207 0.00198 0.00011
F29 0.00063 0.00030 0.00697
F30 -0.00010 0.00070 -0.00758
F31 0.00020 0.00066 -0.00809
F32 0.00173 -0.00129 0.00848
F33 0.00013 0.00001 0.00026
F34 0.01299 0.00046 0.00540
F35 -0.00070 -0.00257 0.00317
F36 0.00063 -0.00158 0.00026
F37 0.00906 0.00896 0.00344
F38 0.00151 -0.00211 -0.00083
F39 -0.00016 -0.00093 0.00042
F40 -0.00433 0.00875 -0.00409
F41 -0.00154 -0.00194 0.00004
F42 -0.00075 0.00095 0.00092
V1 -0.00995 0.00017 0.00122
V2 -0.01159 0.00413 0.00086
V3 0.00701 -0.00373 0.00144
V4 0.00900 -0.00289 0.00205
V5 0.00127 0.00000 -0.00123
V6 0.00079 0.00108 -0.00061
Mn1 -0.00076 0.00050 0.00023
Mn2 0.15822 -0.00038 0.05532
Pd1 -0.00013 0.00065 0.00045
Pd2 0.05935 -0.00012 -0.02084
Pd3 -0.00011 -0.00040 0.00018
Pd4 -0.00014 -0.00062 -0.00031

F19 moved by -0.01500 0.00000 0.00004
F1 0.00089 -0.00063 0.00883
F2 -0.00062 -0.00010 -0.00758
F3 -0.00161 0.00127 -0.00763
F4 0.00102 -0.00156 0.00872
F5 0.00011 0.00001 -0.00001
F6 -0.00024 -0.00009 -0.00020
F7 0.00044 0.00133 -0.00038
F8 0.00191 -0.00294 0.00017
F9 0.00162 0.00158 0.00016
F10 0.00828 -0.01294 -0.00967
F11 -0.00181 -0.00227 0.00009
F12 -0.00109 0.00177 -0.00073
F13 -0.00170 -0.00155 0.00038
F14 -0.01846 0.01881 0.00880
F15 0.00037 0.00012 0.00679
F16 0.00079 -0.00153 -0.00651
F17 0.00162 0.00063 -0.00589
F18 0.00009 -0.00008 0.00640
F19 0.26057 -0.00273 0.05124
F20 0.00063 0.00007 0.00022
F21 0.00056 0.00193 -0.00056
F22 -0.00454 0.00475 -0.00231
F23 0.00130 0.00180 -0.00024
F24 0.00142 -0.00152 -0.00009
F25 -0.00915 -0.00935 0.00317
F26 -0.00253 0.00262 -0.00044
F27 0.00105 0.00463 0.00577
F28 -0.00050 0.00087 0.00011
F29 -0.00079 0.00001 0.00831
F30 -0.00034 0.00022 -0.00894
F31 0.00008 0.00107 -0.00900
F32 -0.00089 -0.00036 0.00769
F33 0.00017 -0.00004 0.00019
F34 -0.01621 -0.00023 -0.00586
F35 0.00410 0.00668 -0.00359
F36 0.00227 -0.00309 0.00087
F37 -0.00636 -0.00514 -0.00410
F38 -0.00047 -0.00025 -0.00026
F39 -0.00046 -0.00188 0.00048
F40 0.00077 -0.00330 0.00373
F41 -0.00149 -0.00189 -0.00045
F42 -0.00095 0.00150 0.00082
V1 0.01024 -0.00009 -0.00135
V2 0.01217 -0.00434 -0.00100
V3 -0.00862 0.00143 -0.00233
V4 -0.01053 0.00226 -0.00351
V5 0.00014 0.00254 0.00213
V6 0.00021 -0.00043 0.00196
Mn1 -0.00049 -0.00042 0.00030
Mn2 -0.17179 0.00031 -0.06260
Pd1 -0.00056 -0.00035 -0.00002
Pd2 -0.05088 -0.00016 0.01775
Pd3 0.00011 0.00041 -0.00017
Pd4 0.00015 0.00063 0.00034

F19 moved by 0.00007 0.01500 0.00001
F1 0.00036 -0.00011 0.00659
F2 0.00019 0.00001 -0.00838
F3 -0.00038 0.00090 -0.00736
F4 0.00001 -0.00065 0.01027
F5 0.00014 0.00002 -0.00002
F6 -0.00027 0.00017 -0.00020
F7 0.00019 0.00130 -0.00023
F8 0.00160 -0.00253 0.00038
F9 0.00231 0.00326 0.00093
F10 0.00785 -0.00046 0.00554
F11 -0.00138 -0.00180 0.00042
F12 -0.00131 0.00223 -0.00038
F13 -0.00123 -0.00137 0.00059
F14 -0.00995 0.00263 0.00052
F15 0.00016 0.00099 0.00943
F16 0.00040 0.00360 -0.01115
F17 -0.00022 0.00641 -0.00210
F18 -0.00009 -0.00001 0.00543
F19 0.00039 -0.03750 -0.00788
F20 0.00063 0.00026 0.00024
F21 0.00179 0.00294 -0.00102
F22 0.00101 -0.00211 0.00047
F23 0.00140 0.00178 -0.00049
F24 0.00144 -0.00152 -0.00047
F25 0.00358 0.00084 -0.00051
F26 -0.00213 0.00290 -0.00058
F27 -0.00341 -0.00188 0.00176
F28 -0.00233 0.00283 0.00082
F29 0.00004 0.00038 0.00761
F30 -0.00014 0.00059 -0.00720
F31 -0.00005 0.00099 -0.00956
F32 0.00042 -0.00065 0.00822
F33 0.00026 0.00007 0.00017
F34 0.00016 -0.00782 0.00053
F35 0.00030 0.00624 -0.00567
F36 0.00047 -0.00069 -0.00003
F37 0.00311 0.00229 -0.00019
F38 0.00019 -0.00034 -0.00014
F39 0.00090 0.00016 -0.00024
F40 -0.00026 0.00326 -0.00170
F41 -0.00167 -0.00200 -0.00044
F42 -0.00098 0.00141 0.00068
V1 -0.00210 -0.00320 0.00133
V2 0.00036 -0.00214 -0.00150
V3 -0.00316 -0.00740 0.00723
V4 0.00087 -0.00397 -0.00930
V5 0.00050 0.00068 -0.00334
V6 0.00055 -0.00028 0.00395
Mn1 -0.00065 -0.00103 0.00027
Mn2 0.00034 0.02427 0.00617
Pd1 -0.00033 -0.00076 0.00021
Pd2 0.00009 0.00884 0.00030
Pd3 -0.00003 -0.00091 0.00003
Pd4 0.00006 -0.00113 -0.00001

F19 moved by -0.00007 -0.01500 -0.00001
F1 0.00007 -0.00082 0.00986
F2 -0.00005 -0.00033 -0.00688
F3 -0.00050 0.00077 -0.00882
F4 -0.00030 -0.00105 0.00676
F5 0.00004 -0.00022 0.00001
F6 -0.00003 -0.00014 -0.00025
F7 0.00043 0.00150 -0.00067
F8 0.00201 -0.00306 0.00006
F9 0.00072 0.00057 -0.00054
F10 -0.00632 -0.00182 -0.00734
F11 -0.00180 -0.00223 0.00003
F12 -0.00157 0.00242 -0.00074
F13 -0.00171 -0.00277 -0.00009
F14 0.00876 -0.00035 0.00056
F15 -0.00004 -0.00015 0.00542
F16 -0.00050 -0.00426 -0.00377
F17 0.00045 -0.00578 -0.01224
F18 -0.00014 -0.00090 0.00879
F19 -0.00230 0.03745 0.00674
F20 0.00072 -0.00021 0.00030
F21 0.00057 0.00114 -0.00032
F22 0.00259 -0.00205 0.00011
F23 0.00101 0.00132 -0.00013
F24 0.00117 -0.00135 0.00025
F25 -0.00600 -0.00491 0.00186
F26 -0.00145 0.00126 0.00000
F27 0.00103 -0.00120 -0.00116
F28 -0.00028 0.00005 -0.00062
F29 -0.00017 -0.00005 0.00763
F30 -0.00029 0.00034 -0.00926
F31 0.00034 0.00072 -0.00748
F32 0.00048 -0.00104 0.00796
F33 0.00003 -0.00010 0.00029
F34 -0.00027 0.00802 -0.00054
F35 0.00283 -0.00218 0.00512
F36 0.00240 -0.00396 0.00116
F37 -0.00013 0.00184 -0.00031
F38 0.00092 -0.00207 -0.00097
F39 -0.00151 -0.00296 0.00113
F40 -0.00332 0.00232 0.00125
F41 -0.00136 -0.00183 0.00004
F42 -0.00071 0.00102 0.00107
V1 0.00209 0.00319 -0.00130
V2 -0.00042 0.00220 0.00151
V3 0.00175 0.00497 -0.00786
V4 -0.00181 0.00318 0.00819
V5 0.00090 0.00174 0.00404
V6 0.00045 0.00101 -0.00273
Mn1 -0.00063 0.00113 0.00027
Mn2 0.00246 -0.02432 -0.00610
Pd1 -0.00034 0.00108 0.00025
Pd2 -0.00019 -0.00914 -0.00049
Pd3 0.00002 0.00090 -0.00003
Pd4 -0.00006 0.00112 0.00001

F19 moved by 0.00497 0.00703 0.01228
F1 -0.00007 -0.00055 0.00782
F2 0.00030 -0.00024 -0.00797
F3 0.00009 0.00069 -0.00805
F4 -0.00067 -0.00003 0.00972
F5 0.00011 -0.00012 0.00015
F6 -0.00018 0.00012 -0.00007
F7 0.00015 0.00151 0.00009
F8 0.00138 -0.00225 0.00055
F9 0.00225 0.00336 0.00083
F10 0.00655 0.01043 0.01250
F11 -0.00102 -0.00139 0.00057
F12 -0.00137 0.00256 0.00004
F13 -0.00122 -0.00192 0.00024
F14 -0.00294 -0.00502 -0.00658
F15 0.00010 0.00168 0.01051
F16 -0.00033 0.00138 -0.01063
F17 -0.00066 0.00392 -0.00682
F18 -0.00018 -0.00106 0.00795
F19 -0.11885 -0.02270 -0.08551
F20 0.00070 0.00010 0.00025
F21 0.00134 0.00206 -0.00087
F22 0.00445 -0.00452 0.00053
F23 0.00106 0.00131 -0.00021
F24 0.00119 -0.00152 0.00035
F25 0.00105 -0.00013 -0.00122
F26 -0.00147 0.00190 -0.00040
F27 -0.00420 -0.00153 0.00076
F28 -0.00264 0.00313 0.00059
F29 0.00021 0.00028 0.00649
F30 -0.00002 0.00091 -0.00632
F31 0.00025 0.00059 -0.00785
F32 0.00087 -0.00095 0.00761
F33 0.00018 0.00002 0.00030
F34 0.00879 -0.00318 -0.00274
F35 0.00069 -0.00399 0.00264
F36 0.00114 -0.00235 0.00038
F37 0.00657 0.00490 -0.00009
F38 0.00075 -0.00108 -0.00053
F39 -0.00034 -0.00145 0.00032
F40 -0.00264 0.00300 -0.00095
F41 -0.00131 -0.00180 0.00031
F42 -0.00069 0.00097 0.00103
V1 -0.00359 0.00068 0.00236
V2 -0.00496 -0.00002 0.00054
V3 0.00332 0.00116 0.00411
V4 0.00537 -0.00857 -0.00298
V5 0.00044 -0.00167 -0.00620
V6 0.00040 0.00180 -0.00150
Mn1 -0.00086 -0.00017 -0.00002
Mn2 0.11239 0.01692 0.06801
Pd1 -0.00014 0.00002 0.00019
Pd2 -0.01160 0.00425 0.01224
Pd3 0.00042 -0.00061 -0.00105
Pd4 -0.00058 -0.00085 -0.00144

F19 moved by -0.00497 -0.00703 -0.01228
F1 0.00050 -0.00039 0.00866
F2 -0.00017 -0.00009 -0.00728
F3 -0.00099 0.00099 -0.00812
F4 0.00040 -0.00169 0.00733
F5 0.00006 -0.00008 -0.00016
F6 -0.00012 -0.00009 -0.00038
F7 0.00046 0.00129 -0.00098
F8 0.00222 -0.00334 -0.00011
F9 0.00079 0.00046 -0.00043
F10 -0.00522 -0.01330 -0.01485
F11 -0.00216 -0.00264 -0.00013
F12 -0.00151 0.00209 -0.00117
F13 -0.00172 -0.00220 0.00026
F14 0.00195 0.00752 0.00783
F15 0.00002 -0.00082 0.00435
F16 0.00021 -0.00221 -0.00420
F17 0.00092 -0.00307 -0.00734
F18 -0.00006 0.00016 0.00624
F19 0.12519 0.02225 0.08697
F20 0.00064 -0.00004 0.00028
F21 0.00102 0.00202 -0.00047
F22 -0.00090 0.00040 0.00002
F23 0.00135 0.00180 -0.00041
F24 0.00142 -0.00135 -0.00056
F25 -0.00337 -0.00392 0.00257
F26 -0.00211 0.00226 -0.00019
F27 0.00187 -0.00150 -0.00010
F28 0.00004 -0.00026 -0.00037
F29 -0.00035 0.00005 0.00877
F30 -0.00042 0.00003 -0.01014
F31 0.00003 0.00112 -0.00920
F32 0.00002 -0.00073 0.00856
F33 0.00012 -0.00005 0.00016
F34 -0.00964 0.00345 0.00275
F35 0.00250 0.00803 -0.00305
F36 0.00175 -0.00232 0.00076
F37 -0.00357 -0.00079 -0.00046
F38 0.00034 -0.00132 -0.00058
F39 -0.00029 -0.00137 0.00058
F40 -0.00095 0.00252 0.00056
F41 -0.00172 -0.00203 -0.00071
F42 -0.00100 0.00146 0.00071
V1 0.00362 -0.00071 -0.00237
V2 0.00500 0.00001 -0.00054
V3 -0.00475 -0.00350 -0.00487
V4 -0.00652 0.00788 0.00166
V5 0.00097 0.00409 0.00689
V6 0.00060 -0.00108 0.00275
Mn1 -0.00041 0.00024 0.00057
Mn2 -0.11767 -0.01655 -0.07047
Pd1 -0.00053 0.00029 0.00027
Pd2 0.01197 -0.00446 -0.01232
Pd3 -0.00042 0.00062 0.00104
Pd4 0.00058 0.00086 0.00143

F21 moved by 0.01500 0.00000 -0.00004
F1 0.00013 -0.00043 0.00872
F2 0.00417 0.01166 0.00749
F3 -0.00092 0.00173 -0.00820
F4 0.00006 -0.00106 0.00811
F5 -0.00209 -0.00143 0.00082
F6 -0.00026 0.00016 0.00016
F7 0.00078 0.00205 -0.00062
F8 0.00215 -0.00279 0.00019
F9 0.00176 0.00140 -0.00032
F10 0.00244 -0.00240 -0.00240
F11 0.00061 0.00134 -0.00155
F12 -0.00170 0.00290 -0.00072
F13 -0.00166 -0.00189 0.00054
F14 -0.00219 0.00468 0.00154
F15 0.00024 0.00087 0.00701
F16 0.00011 0.00003 -0.00659
F17 0.00224 -0.00083 -0.00621
F18 0.00469 -0.00366 0.00312
F19 -0.00006 0.00059 -0.00067
F20 0.00849 0.00470 -0.00289
F21 -0.16362 -0.11933 0.00596
F22 -0.00760 -0.00105 0.00015
F23 0.00258 0.00148 -0.00019
F24 0.00333 -0.00304 0.00010
F25 0.01569 0.01289 -0.00366
F26 0.03439 -0.00072 0.00184
F27 -0.00207 -0.00259 -0.00035
F28 -0.00076 0.00045 0.00105
F29 0.00364 0.00915 -0.00742
F30 -0.00014 0.00062 -0.00998
F31 0.00058 0.00017 -0.01000
F32 0.00003 0.00004 0.00845
F33 -0.00010 -0.00022 0.00019
F34 -0.00001 0.00125 -0.00074
F35 0.00213 0.00309 -0.00076
F36 0.00132 -0.00207 0.00061
F37 0.00229 0.00428 0.00037
F38 -0.00419 0.00813 0.00208
F39 0.00027 -0.00068 0.00065
F40 -0.00246 0.00408 -0.00073
F41 -0.00235 -0.00301 -0.00039
F42 0.00341 -0.00308 -0.00669
V1 0.10546 0.09144 -0.00785
V2 0.00471 -0.00790 -0.00111
V3 -0.00115 -0.00399 -0.00162
V4 -0.00304 0.00344 -0.00134
V5 -0.00152 -0.00238 0.00331
V6 -0.00603 0.00677 0.00575
Mn1 0.00124 -0.01174 0.01279
Mn2 -0.00193 -0.00665 0.00491
Pd1 -0.00492 0.00518 -0.00323
Pd2 0.00124 -0.00211 0.00078
Pd3 -0.00009 -0.00019 -0.00092
Pd4 0.00067 0.00066 0.00048

F21 moved by -0.01500 0.00000 0.00004
F1 0.00030 -0.00051 0.00775
F2 -0.00416 -0.01183 -0.02244
F3 0.00002 -0.00004 -0.00797
F4 -0.00035 -0.00065 0.00891
F5 0.00222 0.00129 -0.00090
F6 -0.00003 -0.00013 -0.00061
F7 -0.00016 0.00076 -0.00028
F8 0.00146 -0.00281 0.00025
F9 0.00127 0.00242 0.00071
F10 -0.00074 -0.00002 0.00065
F11 -0.00377 -0.00534 0.00197
F12 -0.00118 0.00175 -0.00041
F13 -0.00129 -0.00223 -0.00004
F14 0.00109 -0.00226 -0.00042
F15 -0.00012 -0.00004 0.00780
F16 -0.00023 -0.00086 -0.00822
F17 -0.00202 0.00175 -0.00806
F18 -0.00502 0.00283 0.01121
F19 -0.00127 -0.00063 0.00013
F20 -0.00730 -0.00481 0.00353
F21 0.16021 0.11545 -0.00673
F22 0.01109 -0.00330 0.00045
F23 -0.00018 0.00160 -0.00042
F24 -0.00073 0.00017 -0.00030
F25 -0.01766 -0.01683 0.00495
F26 -0.03650 0.00482 -0.00240
F27 -0.00033 -0.00050 0.00097
F28 -0.00184 0.00241 -0.00084
F29 -0.00388 -0.00871 0.02239
F30 -0.00029 0.00032 -0.00650
F31 -0.00029 0.00154 -0.00702
F32 0.00086 -0.00171 0.00772
F33 0.00039 0.00019 0.00027
F34 -0.00017 -0.00104 0.00075
F35 0.00106 0.00094 0.00031
F36 0.00156 -0.00258 0.00052
F37 0.00065 -0.00015 -0.00087
F38 0.00532 -0.01046 -0.00321
F39 -0.00089 -0.00213 0.00025
F40 -0.00114 0.00151 0.00030
F41 -0.00067 -0.00081 0.00000
F42 -0.00507 0.00551 0.00846
V1 -0.10069 -0.08357 0.00714
V2 -0.00468 0.00783 0.00111
V3 -0.00026 0.00155 0.00089
V4 0.00202 -0.00416 0.00018
V5 0.00290 0.00479 -0.00257
V6 0.00700 -0.00604 -0.00461
Mn1 -0.00286 0.01165 -0.01215
Mn2 0.00319 0.00650 -0.00541
Pd1 0.00434 -0.00480 0.00364
Pd2 -0.00058 0.00179 -0.00125
Pd3 0.00009 0.00019 0.00091
Pd4 -0.00066 -0.00066 -0.00048

F21 moved by 0.00007 0.01500 0.00001
F1 0.00009 -0.00043 0.00883
F2 0.01333 0.00740 0.01086
F3 -0.00119 0.00275 -0.00845
F4 -0.00017 -0.00096 0.00679
F5 -0.00415 0.00353 -0.00742
F6 -0.00027 0.00020 0.00024
F7 0.00131 0.00288 -0.00090
F8 0.00148 -0.00178 -0.00028
F9 0.00140 0.00090 -0.00046
F10 0.00255 -0.00246 -0.00298
F11 0.00188 0.00337 -0.00269
F12 -0.00223 0.00380 -0.00094
F13 -0.00166 -0.00035 0.00073
F14 -0.00340 0.00712 0.00237
F15 0.00028 0.00123 0.00676
F16 0.00019 0.00030 -0.00586
F17 0.00088 -0.00069 -0.00801
F18 -0.00018 -0.00221 0.00881
F19 -0.00058 0.00088 -0.00080
F20 0.00786 0.00289 -0.00194
F21 -0.12090 -0.17733 0.02022
F22 -0.00189 0.03040 -0.00442
F23 0.00130 -0.00044 -0.00085
F24 0.00326 -0.00290 0.00065
F25 0.01379 0.02049 -0.00452
F26 0.00357 -0.01417 0.00204
F27 -0.00251 -0.00286 -0.00107
F28 -0.00053 -0.00018 0.00046
F29 0.01017 0.00372 -0.00923
F30 -0.00014 0.00081 -0.01097
F31 0.00070 -0.00014 -0.00891
F32 -0.00007 0.00092 0.00928
F33 -0.00031 -0.00024 0.00051
F34 0.00044 0.00172 -0.00115
F35 0.00234 0.00362 -0.00093
F36 0.00116 -0.00188 0.00076
F37 0.00351 0.00706 0.00099
F38 -0.00549 0.02099 0.00336
F39 0.00048 -0.00048 0.00083
F40 -0.00320 0.00517 -0.00115
F41 -0.00229 -0.00271 0.00018
F42 0.00548 -0.00741 -0.00803
V1 0.07858 0.11299 -0.00900
V2 0.00711 -0.01688 -0.00255
V3 -0.00089 -0.00566 -0.00265
V4 -0.00168 0.00423 0.00298
V5 -0.00203 -0.00603 0.00523
V6 -0.00489 0.01019 -0.00048
Mn1 -0.00413 0.00034 0.00575
Mn2 -0.00238 -0.00873 0.00572
Pd1 0.00053 0.00334 -0.00009
Pd2 0.00288 -0.00634 0.00355
Pd3 -0.00047 -0.00018 -0.00109
Pd4 0.00108 0.00023 -0.00006

F21 moved by -0.00007 -0.01500 -0.00001
F1 0.00033 -0.00051 0.00763
F2 -0.01297 -0.00779 -0.02569
F3 0.00031 -0.00108 -0.00769
F4 -0.00010 -0.00076 0.01028
F5 0.00431 -0.00371 0.00748
F6 -0.00002 -0.00017 -0.00069
F7 -0.00070 -0.00008 0.00001
F8 0.00211 -0.00379 0.00071
F9 0.00163 0.00293 0.00087
F10 -0.00083 0.00000 0.00122
F11 -0.00505 -0.00738 0.00313
F12 -0.00064 0.00084 -0.00018
F13 -0.00123 -0.00374 -0.00021
F14 0.00232 -0.00472 -0.00126
F15 -0.00016 -0.00040 0.00808
F16 -0.00032 -0.00113 -0.00898
F17 -0.00062 0.00157 -0.00613
F18 -0.00001 0.00129 0.00529
F19 -0.00076 -0.00093 0.00026
F20 -0.00657 -0.00283 0.00251
F21 0.11533 0.17541 -0.02218
F22 0.00533 -0.03329 0.00483
F23 0.00111 0.00354 0.00023
F24 -0.00063 0.00001 -0.00087
F25 -0.01605 -0.02411 0.00578
F26 -0.00744 0.01814 -0.00261
F27 0.00008 -0.00028 0.00168
F28 -0.00207 0.00305 -0.00022
F29 -0.01020 -0.00356 0.02418
F30 -0.00029 0.00012 -0.00549
F31 -0.00042 0.00186 -0.00817
F32 0.00097 -0.00260 0.00686
F33 0.00060 0.00021 -0.00005
F34 -0.00061 -0.00151 0.00115
F35 0.00084 0.00042 0.00048
F36 0.00171 -0.00276 0.00037
F37 -0.00058 -0.00294 -0.00150
F38 0.00668 -0.02403 -0.00456
F39 -0.00109 -0.00231 0.00006
F40 -0.00042 0.00044 0.00070
F41 -0.00075 -0.00113 -0.00059
F42 -0.00722 0.01001 0.00984
V1 -0.07008 -0.10651 0.00821
V2 -0.00725 0.01694 0.00257
V3 -0.00049 0.00319 0.00196
V4 0.00065 -0.00487 -0.00434
V5 0.00345 0.00846 -0.00455
V6 0.00586 -0.00947 0.00192
Mn1 0.00229 -0.00157 -0.00392
Mn2 0.00360 0.00863 -0.00619
Pd1 -0.00120 -0.00308 0.00055
Pd2 -0.00215 0.00601 -0.00392
Pd3 0.00047 0.00017 0.00107
Pd4 -0.00107 -0.00023 0.00006

F21 moved by 0.00497 0.00703 0.01228
F1 0.00026 -0.00031 0.00946
F2 0.02200 0.02300 0.00880
F3 -0.00082 0.00157 -0.00844
F4 0.00009 -0.00114 0.00871
F5 0.00007 -0.00300 0.00106
F6 -0.00035 0.00024 0.00025
F7 0.00051 0.00175 -0.00042
F8 0.00197 -0.00289 0.00021
F9 0.00182 0.00194 0.00032
F10 0.00189 -0.00245 -0.00182
F11 -0.00080 -0.00092 -0.00043
F12 -0.00163 0.00273 -0.00059
F13 -0.00184 -0.00168 0.00000
F14 -0.00174 0.00372 0.00116
F15 0.00014 0.00068 0.00720
F16 0.00011 0.00001 -0.00648
F17 0.00146 -0.00065 -0.00636
F18 -0.00024 -0.00094 0.00677
F19 -0.00052 0.00031 -0.00064
F20 0.00465 0.00197 -0.00236
F21 -0.10424 -0.10373 -0.04976
F22 -0.00221 0.00878 -0.00501
F23 0.00153 0.00096 -0.00040
F24 0.00208 -0.00144 0.00072
F25 0.00780 0.00913 0.00019
F26 0.00881 -0.00392 -0.00375
F27 -0.00194 -0.00276 -0.00023
F28 -0.00044 0.00062 0.00173
F29 -0.00820 -0.00963 0.00433
F30 -0.00019 0.00051 -0.00870
F31 0.00024 0.00071 -0.00836
F32 0.00016 -0.00001 0.00832
F33 -0.00030 -0.00001 0.00070
F34 0.00014 0.00060 -0.00053
F35 0.00197 0.00270 -0.00038
F36 0.00124 -0.00188 0.00075
F37 0.00222 0.00403 0.00018
F38 -0.00150 0.00736 -0.00127
F39 0.00040 -0.00048 0.00077
F40 -0.00236 0.00380 -0.00050
F41 -0.00161 -0.00160 0.00034
F42 -0.00111 -0.00077 0.00083
V1 0.07712 0.08649 0.02363
V2 0.00332 -0.00714 -0.00031
V3 -0.00135 -0.00419 -0.00298
V4 -0.00288 0.00351 -0.00221
V5 -0.00010 -0.00035 0.00129
V6 -0.00083 0.00224 0.00051
Mn1 -0.00378 -0.01304 0.02166
Mn2 -0.00085 -0.00363 0.00347
Pd1 -0.00211 0.00288 0.00057
Pd2 0.00135 -0.00177 0.00145
Pd3 -0.00008 -0.00120 -0.00224
Pd4 0.00067 -0.00070 -0.00119

F21 moved by -0.00497 -0.00703 -0.01228
F1 0.00016 -0.00063 0.00701
F2 -0.02091 -0.02231 -0.02314
F3 -0.00007 0.00011 -0.00772
F4 -0.00038 -0.00057 0.00832
F5 0.00010 0.00278 -0.00108
F6 0.00005 -0.00021 -0.00070
F7 0.00012 0.00107 -0.00048
F8 0.00162 -0.00270 0.00022
F9 0.00120 0.00189 0.00007
F10 -0.00021 0.00003 0.00009
F11 -0.00237 -0.00309 0.00086
F12 -0.00125 0.00193 -0.00054
F13 -0.00108 -0.00243 0.00051
F14 0.00064 -0.00132 -0.00005
F15 -0.00002 0.00016 0.00762
F16 -0.00023 -0.00085 -0.00834
F17 -0.00124 0.00156 -0.00785
F18 0.00003 0.00003 0.00739
F19 -0.00083 -0.00036 0.00011
F20 -0.00333 -0.00192 0.00293
F21 0.10289 0.10404 0.04971
F22 0.00570 -0.01291 0.00549
F23 0.00088 0.00213 -0.00022
F24 0.00056 -0.00145 -0.00093
F25 -0.01011 -0.01314 0.00128
F26 -0.01246 0.00796 0.00308
F27 -0.00046 -0.00033 0.00085
F28 -0.00219 0.00227 -0.00157
F29 0.00803 0.00992 0.01098
F30 -0.00023 0.00043 -0.00778
F31 0.00005 0.00100 -0.00870
F32 0.00073 -0.00167 0.00786
F33 0.00060 -0.00002 -0.00025
F34 -0.00030 -0.00040 0.00054
F35 0.00121 0.00132 -0.00006
F36 0.00164 -0.00277 0.00038
F37 0.00071 0.00009 -0.00067
F38 0.00259 -0.00981 0.00022
F39 -0.00103 -0.00234 0.00012
F40 -0.00124 0.00179 0.00007
F41 -0.00143 -0.00225 -0.00074
F42 -0.00057 0.00316 0.00089
V1 -0.07409 -0.08346 -0.02557
V2 -0.00333 0.00714 0.00029
V3 -0.00003 0.00180 0.00225
V4 0.00193 -0.00428 0.00100
V5 0.00149 0.00274 -0.00056
V6 0.00177 -0.00146 0.00080
Mn1 0.00236 0.01298 -0.02146
Mn2 0.00212 0.00355 -0.00402
Pd1 0.00148 -0.00258 -0.00011
Pd2 -0.00067 0.00146 -0.00191
Pd3 0.00007 0.00121 0.00226
Pd4 -0.00066 0.00071 0.00120

F22 moved by 0.01500 0.00000 -0.00004
F1 0.00065 -0.00085 0.01060
F2 0.00569 -0.00994 0.00860
F3 -0.00099 0.00003 -0.00873
F4 0.00035 -0.00046 0.00942
F5 -0.00083 -0.00108 0.00053
F6 -0.00025 0.00015 -0.00016
F7 0.00008 0.00096 -0.00043
F8 0.00286 -0.00470 0.00109
F9 0.00254 0.00245 -0.00018
F10 0.00139 0.00006 -0.00073
F11 -0.00187 -0.00284 0.00054
F12 -0.00064 0.00129 -0.00067
F13 -0.00332 -0.00524 -0.00056
F14 -0.00022 0.00087 -0.00035
F15 0.00019 -0.00001 0.00661
F16 0.00021 -0.00106 -0.00746
F17 0.00336 0.00208 -0.00635
F18 0.00363 0.00244 0.00326
F19 0.00560 -0.00082 0.00091
F20 0.00142 -0.00032 0.00055
F21 -0.00823 -0.00142 0.00032
F22 -0.17202 0.11908 -0.00201
F23 0.00313 0.00316 0.00096
F24 0.00201 -0.00124 0.00041
F25 0.03496 0.00338 -0.00376
F26 0.01679 -0.01317 0.00313
F27 0.00203 0.00238 0.00456
F28 -0.00223 0.00254 0.00011
F29 0.00441 -0.01119 -0.00801
F30 -0.00014 0.00036 -0.00885
F31 0.00032 0.00113 -0.00839
F32 -0.00006 -0.00176 0.00788
F33 0.00027 -0.00022 -0.00019
F34 -0.00284 0.00162 -0.00072
F35 0.00192 0.00169 0.00001
F36 0.00242 -0.00376 0.00090
F37 -0.00239 -0.00389 -0.00237
F38 0.00148 -0.00384 -0.00149
F39 -0.00096 -0.00268 0.00073
F40 0.00053 -0.00342 0.00265
F41 -0.00142 -0.00165 -0.00092
F42 -0.00192 0.00243 0.00196
V1 0.11173 -0.09076 0.00545
V2 0.00479 0.00787 0.00122
V3 -0.00486 0.00560 -0.00322
V4 -0.00548 -0.00614 -0.00318
V5 -0.00071 0.00457 0.00179
V6 -0.00255 -0.00320 0.00269
Mn1 0.00121 0.00311 -0.00182
Mn2 -0.00444 -0.00685 0.00415
Pd1 -0.00201 0.00551 -0.00384
Pd2 0.00407 0.00685 -0.00698
Pd3 0.00058 -0.00008 -0.00054
Pd4 -0.00023 0.00095 0.00091

F22 moved by -0.01500 0.00000 0.00004
F1 -0.00022 -0.00009 0.00587
F2 -0.00561 0.00946 -0.02350
F3 0.00009 0.00164 -0.00745
F4 -0.00064 -0.00125 0.00760
F5 0.00100 0.00087 -0.00054
F6 -0.00004 -0.00013 -0.00030
F7 0.00054 0.00184 -0.00047
F8 0.00075 -0.00090 -0.00066
F9 0.00049 0.00137 0.00057
F10 0.00030 -0.00249 -0.00102
F11 -0.00131 -0.00120 -0.00010
F12 -0.00223 0.00336 -0.00046
F13 0.00037 0.00109 0.00106
F14 -0.00090 0.00155 0.00147
F15 -0.00007 0.00084 0.00821
F16 -0.00033 0.00023 -0.00735
F17 -0.00316 -0.00120 -0.00794
F18 -0.00393 -0.00341 0.01105
F19 -0.00694 0.00083 -0.00150
F20 -0.00008 0.00036 -0.00001
F21 0.01045 0.00569 -0.00168
F22 0.16841 -0.11465 0.00202
F23 -0.00072 -0.00007 -0.00156
F24 0.00059 -0.00163 -0.00061
F25 -0.03589 -0.00729 0.00500
F26 -0.01994 0.01714 -0.00364
F27 -0.00439 -0.00543 -0.00392
F28 -0.00037 0.00033 0.00010
F29 -0.00469 0.01136 0.02296
F30 -0.00029 0.00057 -0.00762
F31 -0.00003 0.00058 -0.00864
F32 0.00095 0.00007 0.00829
F33 0.00003 0.00019 0.00064
F34 0.00257 -0.00144 0.00075
F35 0.00126 0.00234 -0.00046
F36 0.00046 -0.00090 0.00023
F37 0.00531 0.00792 0.00186
F38 -0.00038 0.00142 0.00038
F39 0.00034 -0.00013 0.00017
F40 -0.00407 0.00899 -0.00310
F41 -0.00160 -0.00217 0.00051
F42 0.00023 0.00000 -0.00022
V1 -0.10571 0.08232 -0.00493
V2 -0.00473 -0.00779 -0.00122
V3 0.00343 -0.00801 0.00249
V4 0.00444 0.00539 0.00203
V5 0.00210 -0.00213 -0.00106
V6 0.00351 0.00392 -0.00151
Mn1 -0.00248 -0.00302 0.00238
Mn2 0.00580 0.00667 -0.00461
Pd1 0.00133 -0.00512 0.00426
Pd2 -0.00369 -0.00704 0.00652
Pd3 -0.00057 0.00008 0.00054
Pd4 0.00023 -0.00094 -0.00088

F22 moved by 0.00007 0.01500 0.00001
F1 -0.00045 0.00021 0.00481
F2 -0.01100 0.00328 -0.02338
F3 0.00028 0.00229 -0.00682
F4 -0.00043 -0.00149 0.00818
F5 0.00090 0.00142 -0.00121
F6 -0.00024 -0.00013 -0.00003
F7 0.00067 0.00198 -0.00034
F8 0.00035 -0.00022 -0.00095
F9 0.00050 0.00149 0.00084
F10 0.00155 -0.00432 -0.00212
F11 -0.00102 -0.00058 -0.00032
F12 -0.00239 0.00352 -0.00036
F13 0.00142 0.00296 0.00154
F14 -0.00114 0.00315 0.00183
F15 -0.00006 0.00105 0.00875
F16 -0.00044 0.00061 -0.00739
F17 -0.00061 -0.00108 -0.00496
F18 0.00046 -0.00140 0.00598
F19 -0.00739 -0.00004 -0.00052
F20 0.00012 0.00085 -0.00020
F21 0.00222 0.03320 -0.00600
F22 0.11434 -0.16954 0.02743
F23 -0.00045 0.00013 -0.00201
F24 0.00130 -0.00249 -0.00087
F25 -0.00389 -0.01807 0.00376
F26 -0.01680 0.02319 -0.00394
F27 -0.00569 -0.00890 -0.00454
F28 -0.00013 0.00025 0.00070
F29 -0.01311 0.00670 0.02507
F30 -0.00032 0.00058 -0.00754
F31 -0.00009 0.00071 -0.01038
F32 0.00114 0.00091 0.00821
F33 0.00000 0.00020 0.00069
F34 0.00587 0.00057 -0.00255
F35 0.00162 0.00302 -0.00088
F36 -0.00026 0.00010 -0.00011
F37 0.00652 0.01521 0.00284
F38 -0.00130 0.00402 0.00107
F39 0.00093 0.00070 -0.00006
F40 -0.00769 0.00985 -0.00399
F41 -0.00207 -0.00299 -0.00010
F42 0.00049 0.00006 -0.00100
V1 -0.06613 0.09565 -0.00602
V2 -0.00646 -0.01449 -0.00217
V3 0.00475 -0.01194 0.00404
V4 0.00307 0.00814 -0.00244
V5 0.00223 -0.00343 -0.00181
V6 0.00195 0.00453 0.00449
Mn1 -0.00382 -0.00781 0.00538
Mn2 0.00119 0.00483 -0.00150
Pd1 0.00159 -0.00626 0.00466
Pd2 -0.00205 0.02083 -0.01327
Pd3 -0.00085 -0.00017 0.00024
Pd4 0.00086 -0.00082 -0.00075

F22 moved by -0.00007 -0.01500 -0.00001
F1 0.00087 -0.00114 0.01163
F2 0.01126 -0.00341 0.00844
F3 -0.00117 -0.00062 -0.00934
F4 0.00016 -0.00022 0.00889
F5 -0.00073 -0.00163 0.00122
F6 -0.00005 0.00016 -0.00043
F7 -0.00005 0.00082 -0.00055
F8 0.00326 -0.00538 0.00139
F9 0.00254 0.00235 -0.00044
F10 0.00016 0.00187 0.00037
F11 -0.00217 -0.00346 0.00077
F12 -0.00048 0.00112 -0.00077
F13 -0.00435 -0.00709 -0.00104
F14 0.00005 -0.00076 -0.00072
F15 0.00018 -0.00022 0.00608
F16 0.00032 -0.00144 -0.00742
F17 0.00088 0.00200 -0.00918
F18 -0.00066 0.00054 0.00814
F19 0.00610 -0.00003 0.00000
F20 0.00121 -0.00080 0.00074
F21 0.00009 -0.03045 0.00484
F22 -0.11792 0.16957 -0.02522
F23 0.00288 0.00299 0.00140
F24 0.00132 -0.00039 0.00065
F25 0.00129 0.01416 -0.00241
F26 0.01335 -0.01954 0.00346
F27 0.00332 0.00578 0.00521
F28 -0.00249 0.00265 -0.00048
F29 0.01316 -0.00628 -0.01024
F30 -0.00011 0.00035 -0.00892
F31 0.00037 0.00101 -0.00670
F32 -0.00024 -0.00259 0.00796
F33 0.00030 -0.00023 -0.00024
F34 -0.00608 -0.00039 0.00254
F35 0.00155 0.00099 0.00043
F36 0.00312 -0.00474 0.00122
F37 -0.00359 -0.01091 -0.00334
F38 0.00241 -0.00646 -0.00218
F39 -0.00153 -0.00349 0.00095
F40 0.00410 -0.00435 0.00355
F41 -0.00097 -0.00085 -0.00033
F42 -0.00221 0.00241 0.00276
V1 0.07394 -0.10082 0.00638
V2 0.00643 0.01453 0.00216
V3 -0.00615 0.00949 -0.00473
V4 -0.00415 -0.00892 0.00106
V5 -0.00083 0.00589 0.00251
V6 -0.00100 -0.00387 -0.00311
Mn1 0.00262 0.00794 -0.00494
Mn2 0.00009 -0.00486 0.00094
Pd1 -0.00230 0.00661 -0.00428
Pd2 0.00189 -0.01891 0.01075
Pd3 0.00085 0.00016 -0.00024
Pd4 -0.00086 0.00082 0.00078

F22 moved by 0.00497 0.00703 0.01228
F1 0.00028 -0.00048 0.00883
F2 0.01154 -0.01559 -0.00127
F3 -0.00046 0.00105 -0.00810
F4 0.00014 -0.00075 0.00931
F5 -0.00009 -0.00019 -0.00022
F6 -0.00022 0.00012 0.00023
F7 0.00040 0.00160 -0.00031
F8 0.00177 -0.00283 0.00036
F9 0.00187 0.00277 0.00084
F10 0.00120 -0.00167 -0.00115
F11 -0.00154 -0.00192 0.00027
F12 -0.00171 0.00272 -0.00039
F13 -0.00129 -0.00176 0.00016
F14 -0.00031 0.00135 0.00014
F15 0.00005 0.00053 0.00771
F16 -0.00006 -0.00043 -0.00747
F17 0.00161 0.00084 -0.00618
F18 -0.00022 -0.00079 0.00702
F19 0.00034 -0.00016 -0.00068
F20 0.00078 0.00006 0.00012
F21 -0.00150 0.01198 -0.00587
F22 -0.00139 -0.02194 -0.05389
F23 0.00126 0.00122 -0.00020
F24 0.00134 -0.00134 0.00026
F25 0.01097 -0.00598 -0.00457
F26 -0.00014 0.00418 0.00219
F27 0.00054 -0.00133 0.00304
F28 -0.00142 0.00204 0.00065
F29 -0.01888 0.01390 0.01509
F30 -0.00023 0.00055 -0.00748
F31 0.00013 0.00070 -0.00820
F32 0.00046 -0.00066 0.00787
F33 -0.00002 0.00011 0.00048
F34 -0.00116 -0.00036 -0.00016
F35 0.00168 0.00196 -0.00022
F36 0.00161 -0.00256 0.00071
F37 0.00098 0.00411 -0.00212
F38 0.00037 -0.00058 -0.00049
F39 -0.00035 -0.00151 0.00054
F40 -0.00137 0.00033 -0.00091
F41 -0.00162 -0.00164 0.00078
F42 -0.00064 0.00074 0.00063
V1 -0.00579 0.02424 0.02824
V2 -0.00038 -0.00171 0.00039
V3 -0.00141 -0.00039 -0.00104
V4 -0.00276 -0.00166 -0.00302
V5 0.00092 0.00029 -0.00109
V6 0.00076 0.00151 -0.00029
Mn1 -0.00103 -0.00058 0.00164
Mn2 -0.00041 -0.00056 0.00232
Pd1 -0.00029 0.00057 0.00065
Pd2 0.00562 -0.00820 0.01783
Pd3 -0.00009 -0.00073 -0.00109
Pd4 0.00018 -0.00116 -0.00188

F22 moved by -0.00497 -0.00703 -0.01228
F1 0.00015 -0.00045 0.00763
F2 -0.01121 0.01492 -0.01383
F3 -0.00043 0.00064 -0.00807
F4 -0.00043 -0.00096 0.00773
F5 0.00027 -0.00001 0.00020
F6 -0.00007 -0.00010 -0.00068
F7 0.00023 0.00121 -0.00059
F8 0.00182 -0.00275 0.00006
F9 0.00116 0.00105 -0.00044
F10 0.00049 -0.00076 -0.00059
F11 -0.00164 -0.00210 0.00017
F12 -0.00118 0.00195 -0.00073
F13 -0.00163 -0.00233 0.00035
F14 -0.00079 0.00106 0.00098
F15 0.00007 0.00031 0.00711
F16 -0.00006 -0.00040 -0.00735
F17 -0.00143 0.00003 -0.00804
F18 -0.00001 -0.00011 0.00718
F19 -0.00170 0.00011 0.00014
F20 0.00055 -0.00001 0.00041
F21 0.00391 -0.00792 0.00462
F22 0.00547 0.01693 0.05426
F23 0.00113 0.00186 -0.00043
F24 0.00126 -0.00154 -0.00047
F25 -0.01335 0.00182 0.00582
F26 -0.00366 0.00022 -0.00282
F27 -0.00299 -0.00176 -0.00251
F28 -0.00118 0.00083 -0.00044
F29 0.01929 -0.01390 -0.00010
F30 -0.00020 0.00039 -0.00899
F31 0.00015 0.00100 -0.00885
F32 0.00043 -0.00101 0.00830
F33 0.00031 -0.00014 -0.00002
F34 0.00100 0.00056 0.00018
F35 0.00150 0.00207 -0.00022
F36 0.00126 -0.00209 0.00042
F37 0.00196 0.00008 0.00159
F38 0.00072 -0.00180 -0.00062
F39 -0.00027 -0.00129 0.00036
F40 -0.00226 0.00533 0.00046
F41 -0.00142 -0.00220 -0.00116
F42 -0.00104 0.00168 0.00110
V1 0.00474 -0.02294 -0.02805
V2 0.00034 0.00163 -0.00039
V3 0.00003 -0.00208 0.00032
V4 0.00180 0.00098 0.00180
V5 0.00049 0.00210 0.00181
V6 0.00026 -0.00075 0.00154
Mn1 -0.00025 0.00064 -0.00107
Mn2 0.00169 0.00050 -0.00288
Pd1 -0.00037 -0.00031 -0.00014
Pd2 -0.00486 0.00793 -0.01801
Pd3 0.00008 0.00073 0.00109
Pd4 -0.00017 0.00115 0.00186

F23 moved by 0.01500 0.00000 -0.00004
F1 0.00238 -0.00195 0.00537
F2 0.00241 -0.00191 -0.00544
F3 -0.00006 0.00159 -0.00800
F4 -0.00011 -0.00035 0.00771
F5 0.00853 0.00168 0.00187
F6 0.00063 0.00021 -0.00056
F7 0.00129 0.00342 -0.00098
F8 -0.00221 0.00259 -0.00179
F9 0.00220 0.00332 0.00123
F10 0.00061 -0.00086 -0.00077
F11 -0.00174 -0.00200 -0.00006
F12 -0.00330 0.00536 -0.00139
F13 -0.00077 0.00336 0.00424
F14 -0.00098 0.00213 0.00102
F15 -0.00030 0.00105 0.00707
F16 0.00021 -0.00068 -0.00702
F17 0.00011 0.00069 -0.00795
F18 0.00513 0.00625 -0.00631
F19 -0.00077 0.00017 -0.00052
F20 -0.00159 -0.00218 -0.00129
F21 0.00256 0.00212 -0.00089
F22 0.00371 -0.00375 0.00054
F23 -0.15118 -0.11168 -0.00996
F24 -0.00850 0.00054 0.00029
F25 -0.00204 -0.00332 0.00086
F26 0.00145 -0.00247 0.00315
F27 -0.00059 -0.00077 0.00016
F28 -0.00170 0.00246 0.00067
F29 0.00047 -0.00022 0.00893
F30 -0.00064 0.00106 -0.00897
F31 0.00697 0.00643 0.00692
F32 0.00084 -0.00047 0.01050
F33 -0.00044 0.00059 0.00084
F34 -0.00022 -0.00008 0.00028
F35 0.00234 0.00204 0.00002
F36 0.00318 -0.00410 0.00121
F37 0.00228 0.00299 -0.00009
F38 0.00033 0.00012 0.00051
F39 -0.00122 -0.00262 0.00095
F40 -0.00107 0.00187 -0.00074
F41 0.00864 0.01527 0.00585
F42 0.01702 -0.00679 -0.00526
V1 -0.00622 0.00644 -0.00426
V2 -0.00359 -0.00483 -0.00268
V3 -0.00399 0.00300 0.00176
V4 -0.00127 -0.00306 0.00090
V5 0.00544 -0.00696 0.00216
V6 0.11363 0.08281 0.00266
Mn1 -0.00793 0.00682 0.00500
Mn2 0.00122 -0.00013 -0.00110
Pd1 0.00954 0.00288 0.00053
Pd2 0.00012 -0.00052 -0.00005
Pd3 0.00102 -0.00212 -0.00147
Pd4 -0.00185 -0.00545 -0.00565

F23 moved by -0.01500 0.00000 0.00004
F1 -0.00199 0.00105 0.01116
F2 -0.00232 0.00162 -0.00988
F3 -0.00082 0.00009 -0.00817
F4 -0.00017 -0.00135 0.00932
F5 -0.00837 -0.00198 -0.00196
F6 -0.00091 -0.00018 0.00010
F7 -0.00066 -0.00060 0.00008
F8 0.00576 -0.00806 0.00220
F9 0.00085 0.00053 -0.00081
F10 0.00108 -0.00157 -0.00097
F11 -0.00146 -0.00203 0.00051
F12 0.00040 -0.00067 0.00025
F13 -0.00204 -0.00745 -0.00376
F14 -0.00012 0.00028 0.00009
F15 0.00041 -0.00021 0.00775
F16 -0.00033 -0.00014 -0.00778
F17 0.00012 0.00021 -0.00626
F18 -0.00534 -0.00705 0.02024
F19 -0.00058 -0.00022 -0.00002
F20 0.00278 0.00224 0.00183
F21 -0.00020 0.00195 -0.00046
F22 -0.00013 -0.00041 0.00003
F23 0.14767 0.10738 0.00902
F24 0.01096 -0.00357 -0.00051
F25 -0.00031 -0.00075 0.00048
F26 -0.00497 0.00656 -0.00371
F27 -0.00182 -0.00232 0.00045
F28 -0.00091 0.00042 -0.00046
F29 -0.00060 0.00055 0.00632
F30 0.00021 -0.00011 -0.00750
F31 -0.00666 -0.00461 -0.02357
F32 0.00006 -0.00120 0.00569
F33 0.00071 -0.00061 -0.00038
F34 0.00004 0.00028 -0.00027
F35 0.00084 0.00198 -0.00046
F36 -0.00029 -0.00055 -0.00007
F37 0.00067 0.00115 -0.00041
F38 0.00078 -0.00254 -0.00163
F39 0.00060 -0.00019 -0.00005
F40 -0.00251 0.00371 0.00030
F41 -0.01153 -0.01882 -0.00615
F42 -0.01816 0.00915 0.00692
V1 0.00614 -0.00639 0.00431
V2 0.00353 0.00478 0.00267
V3 0.00254 -0.00541 -0.00254
V4 0.00027 0.00231 -0.00212
V5 -0.00395 0.00926 -0.00143
V6 -0.10690 -0.07489 -0.00114
Mn1 0.00673 -0.00666 -0.00438
Mn2 0.00006 0.00004 0.00055
Pd1 -0.01051 -0.00268 -0.00009
Pd2 0.00055 0.00020 -0.00039
Pd3 -0.00103 0.00212 0.00149
Pd4 0.00184 0.00538 0.00558

F23 moved by 0.00007 0.01500 0.00001
F1 -0.00023 -0.00107 0.00969
F2 -0.00059 -0.00088 -0.01055
F3 0.00006 0.00207 -0.00787
F4 -0.00020 -0.00009 0.00701
F5 0.00735 0.00026 0.00024
F6 0.00035 0.00050 -0.00044
F7 0.00263 0.00599 -0.00152
F8 -0.00421 0.01108 -0.00277
F9 0.00240 0.00394 0.00143
F10 0.00052 -0.00083 -0.00102
F11 -0.00124 -0.00010 -0.00046
F12 -0.00448 0.00738 -0.00185
F13 0.00382 0.00328 0.00490
F14 -0.00146 0.00296 0.00140
F15 -0.00041 0.00176 0.00724
F16 0.00006 -0.00052 -0.00530
F17 0.00015 0.00073 -0.00827
F18 0.00862 0.00374 -0.00815
F19 -0.00091 0.00021 -0.00061
F20 -0.00543 -0.00028 0.00286
F21 0.00114 0.00005 -0.00022
F22 0.00342 -0.00353 0.00007
F23 -0.11198 -0.16843 -0.04733
F24 -0.00058 0.02109 0.00376
F25 -0.00223 -0.00333 0.00035
F26 0.00217 -0.00531 0.00265
F27 -0.00043 -0.00066 -0.00009
F28 -0.00222 0.00317 0.00101
F29 0.00024 -0.00030 0.00800
F30 -0.00081 0.00165 -0.00975
F31 0.00901 0.00167 0.00678
F32 0.00115 -0.00016 0.01160
F33 -0.00034 0.00082 0.00102
F34 -0.00023 0.00001 -0.00001
F35 0.00152 0.00113 0.00044
F36 0.00261 -0.00345 0.00154
F37 0.00288 0.00388 0.00024
F38 -0.00066 0.00164 0.00159
F39 -0.00146 -0.00266 0.00146
F40 -0.00084 0.00128 -0.00010
F41 0.01430 0.01329 0.00485
F42 0.00159 -0.01245 -0.00401
V1 -0.00375 0.00908 0.00284
V2 -0.00461 -0.00841 -0.00412
V3 -0.00178 0.00335 -0.00544
V4 -0.00115 -0.00418 0.00210
V5 0.00726 -0.01648 0.00334
V6 0.06783 0.09808 0.00686
Mn1 -0.00203 0.00491 0.00190
Mn2 0.00180 -0.00049 -0.00075
Pd1 0.01072 0.03845 0.03333
Pd2 -0.00031 -0.00066 -0.00009
Pd3 0.00243 -0.00587 -0.00412
Pd4 -0.00144 -0.00733 -0.00566

F23 moved by -0.00007 -0.01500 -0.00001
F1 0.00067 0.00011 0.00671
F2 0.00074 0.00054 -0.00462
F3 -0.00096 -0.00039 -0.00831
F4 -0.00009 -0.00161 0.01004
F5 -0.00706 -0.00044 -0.00024
F6 -0.00064 -0.00048 -0.00002
F7 -0.00202 -0.00320 0.00063
F8 0.00783 -0.01691 0.00321
F9 0.00064 -0.00010 -0.00101
F10 0.00117 -0.00159 -0.00071
F11 -0.00193 -0.00392 0.00090
F12 0.00162 -0.00275 0.00074
F13 -0.00673 -0.00729 -0.00444
F14 0.00037 -0.00056 -0.00030
F15 0.00053 -0.00093 0.00756
F16 -0.00018 -0.00031 -0.00955
F17 0.00008 0.00017 -0.00593
F18 -0.00876 -0.00470 0.02208
F19 -0.00043 -0.00026 0.00007
F20 0.00664 0.00037 -0.00232
F21 0.00124 0.00404 -0.00113
F22 0.00017 -0.00063 0.00051
F23 0.10876 0.16833 0.04926
F24 0.00324 -0.02317 -0.00387
F25 -0.00012 -0.00075 0.00100
F26 -0.00569 0.00945 -0.00317
F27 -0.00198 -0.00243 0.00070
F28 -0.00040 -0.00028 -0.00079
F29 -0.00037 0.00062 0.00727
F30 0.00039 -0.00071 -0.00669
F31 -0.00871 -0.00012 -0.02358
F32 -0.00026 -0.00151 0.00455
F33 0.00063 -0.00085 -0.00056
F34 0.00006 0.00019 0.00002
F35 0.00167 0.00291 -0.00089
F36 0.00030 -0.00124 -0.00040
F37 0.00005 0.00024 -0.00075
F38 0.00179 -0.00411 -0.00275
F39 0.00083 -0.00017 -0.00056
F40 -0.00274 0.00431 -0.00036
F41 -0.01711 -0.01698 -0.00523
F42 -0.00350 0.01490 0.00583
V1 0.00365 -0.00904 -0.00296
V2 0.00458 0.00843 0.00416
V3 0.00031 -0.00570 0.00485
V4 0.00015 0.00343 -0.00335
V5 -0.00588 0.01893 -0.00263
V6 -0.06029 -0.09226 -0.00521
Mn1 0.00080 -0.00489 -0.00140
Mn2 -0.00053 0.00040 0.00022
Pd1 -0.01257 -0.04058 -0.03586
Pd2 0.00098 0.00033 -0.00034
Pd3 -0.00239 0.00587 0.00406
Pd4 0.00142 0.00732 0.00560

F23 moved by 0.00497 0.00703 0.01228
F1 -0.00036 -0.00066 0.00981
F2 0.00141 -0.00188 -0.00854
F3 0.00011 0.00216 -0.00796
F4 -0.00017 -0.00030 0.00746
F5 0.00925 0.00066 -0.00050
F6 0.00033 0.00049 -0.00051
F7 0.00226 0.00518 -0.00144
F8 -0.00399 0.00759 -0.00445
F9 0.00232 0.00383 0.00147
F10 0.00061 -0.00118 -0.00078
F11 -0.00119 -0.00063 -0.00074
F12 -0.00408 0.00672 -0.00186
F13 0.00469 0.00660 0.00392
F14 -0.00153 0.00306 0.00165
F15 -0.00037 0.00155 0.00687
F16 -0.00002 -0.00025 -0.00470
F17 0.00004 0.00053 -0.00726
F18 -0.00101 -0.00260 -0.00603
F19 -0.00087 0.00000 -0.00030
F20 -0.00734 0.00038 0.00247
F21 0.00171 0.00070 -0.00041
F22 0.00421 -0.00470 0.00077
F23 -0.10882 -0.15199 -0.09214
F24 -0.00291 0.01301 -0.00055
F25 -0.00249 -0.00418 0.00090
F26 0.00458 -0.00684 0.00582
F27 -0.00076 -0.00120 0.00028
F28 -0.00208 0.00303 0.00108
F29 0.00058 -0.00054 0.00915
F30 -0.00080 0.00137 -0.00981
F31 0.01647 0.01095 0.00934
F32 0.00129 -0.00005 0.01248
F33 -0.00021 0.00102 0.00097
F34 0.00002 -0.00027 0.00068
F35 0.00153 0.00117 0.00075
F36 0.00223 -0.00270 0.00158
F37 0.00320 0.00402 0.00039
F38 -0.00078 0.00210 0.00180
F39 -0.00119 -0.00193 0.00136
F40 -0.00190 0.00198 0.00103
F41 0.01225 0.01336 0.00475
F42 0.00836 -0.01136 -0.00785
V1 -0.00739 0.01170 -0.00135
V2 -0.00577 -0.00930 -0.00494
V3 -0.00015 0.00027 -0.00719
V4 -0.00084 -0.00295 0.00030
V5 0.00629 -0.01266 0.00408
V6 0.05796 0.06876 0.02526
Mn1 -0.00343 0.00560 0.00535
Mn2 0.00151 0.00054 -0.00240
Pd1 0.01734 0.05253 0.05981
Pd2 -0.00032 0.00039 -0.00188
Pd3 0.00191 -0.00554 -0.00292
Pd4 -0.00171 -0.00754 -0.00509

F23 moved by -0.00497 -0.00703 -0.01228
F1 0.00081 -0.00029 0.00658
F2 -0.00126 0.00156 -0.00662
F3 -0.00100 -0.00049 -0.00821
F4 -0.00011 -0.00141 0.00959
F5 -0.00894 -0.00086 0.00053
F6 -0.00062 -0.00047 0.00005
F7 -0.00166 -0.00239 0.00055
F8 0.00758 -0.01315 0.00495
F9 0.00071 0.00001 -0.00107
F10 0.00108 -0.00124 -0.00096
F11 -0.00201 -0.00341 0.00120
F12 0.00121 -0.00208 0.00075
F13 -0.00756 -0.01068 -0.00332
F14 0.00045 -0.00067 -0.00055
F15 0.00048 -0.00072 0.00794
F16 -0.00010 -0.00059 -0.01014
F17 0.00019 0.00036 -0.00694
F18 0.00076 0.00166 0.02016
F19 -0.00047 -0.00005 -0.00024
F20 0.00853 -0.00030 -0.00194
F21 0.00066 0.00340 -0.00094
F22 -0.00064 0.00057 -0.00020
F23 0.10889 0.15701 0.09813
F24 0.00545 -0.01577 0.00024
F25 0.00015 0.00013 0.00044
F26 -0.00818 0.01108 -0.00649
F27 -0.00165 -0.00189 0.00033
F28 -0.00053 -0.00015 -0.00087
F29 -0.00072 0.00086 0.00609
F30 0.00038 -0.00043 -0.00663
F31 -0.01561 -0.00888 -0.02560
F32 -0.00039 -0.00162 0.00369
F33 0.00051 -0.00104 -0.00052
F34 -0.00020 0.00047 -0.00068
F35 0.00167 0.00287 -0.00120
F36 0.00068 -0.00198 -0.00045
F37 -0.00027 0.00009 -0.00089
F38 0.00193 -0.00461 -0.00299
F39 0.00056 -0.00089 -0.00047
F40 -0.00169 0.00360 -0.00147
F41 -0.01524 -0.01718 -0.00513
F42 -0.01025 0.01386 0.00969
V1 0.00735 -0.01176 0.00126
V2 0.00571 0.00933 0.00494
V3 -0.00134 -0.00263 0.00659
V4 -0.00016 0.00220 -0.00154
V5 -0.00483 0.01505 -0.00340
V6 -0.05296 -0.06427 -0.02521
Mn1 0.00223 -0.00559 -0.00489
Mn2 -0.00025 -0.00062 0.00187
Pd1 -0.02012 -0.05838 -0.06548
Pd2 0.00100 -0.00072 0.00145
Pd3 -0.00190 0.00555 0.00293
Pd4 0.00168 0.00753 0.00508

F24 moved by 0.01500 0.00000 -0.00004
F1 0.00207 0.00086 0.00692
F2 0.00297 0.00175 -0.00390
F3 -0.00028 0.00034 -0.00725
F4 0.00013 -0.00146 0.00857
F5 0.00138 -0.00045 0.00005
F6 0.00580 -0.00174 -0.00244
F7 -0.00345 -0.00380 0.00157
F8 0.00272 -0.00482 0.00067
F9 0.00115 0.00089 -0.00070
F10 0.00138 -0.00202 -0.00116
F11 -0.00343 -0.00509 0.00114
F12 -0.00167 0.00243 -0.00048
F13 -0.00187 -0.00299 -0.00023
F14 -0.00021 0.00073 0.00069
F15 -0.00026 -0.00010 0.00812
F16 0.00038 -0.00002 -0.00848
F17 0.00040 0.00020 -0.00964
F18 0.00664 -0.00612 -0.00930
F19 -0.00079 0.00011 -0.00044
F20 -0.00013 -0.00100 -0.00047
F21 0.00321 0.00397 -0.00167
F22 0.00250 -0.00209 0.00006
F23 -0.00859 -0.00024 -0.00038
F24 -0.14516 0.11532 0.01407
F25 -0.00063 -0.00126 0.00108
F26 -0.00272 0.00326 -0.00074
F27 -0.00161 -0.00246 0.00004
F28 -0.00035 -0.00387 -0.00352
F29 0.00019 0.00043 0.00741
F30 -0.00049 -0.00009 -0.00806
F31 0.00534 -0.00576 0.00446
F32 0.00035 -0.00099 0.00897
F33 -0.00062 0.00176 0.00152
F34 0.00001 -0.00013 0.00034
F35 0.00340 0.00354 -0.00046
F36 0.00248 -0.00245 0.00076
F37 0.00120 0.00164 -0.00025
F38 0.00114 -0.00236 -0.00128
F39 0.00291 0.00299 -0.00299
F40 -0.00255 0.00393 -0.00023
F41 0.01801 0.00559 0.00506
F42 0.00836 -0.01591 -0.00529
V1 -0.00322 -0.00417 -0.00261
V2 -0.00036 0.00223 -0.00153
V3 -0.00650 -0.00749 0.00293
V4 -0.00358 0.00420 0.00213
V5 0.00517 0.00863 -0.00144
V6 0.10703 -0.08235 -0.00031
Mn1 -0.00341 0.00657 0.00612
Mn2 0.00028 0.00034 -0.00063
Pd1 0.00086 0.00256 0.00172
Pd2 0.00068 -0.00010 0.00027
Pd3 0.00993 -0.00653 -0.00465
Pd4 -0.00619 -0.00642 -0.00414

F24 moved by -0.01500 0.00000 0.00004
F1 -0.00167 -0.00181 0.00960
F2 -0.00290 -0.00212 -0.01143
F3 -0.00061 0.00133 -0.00891
F4 -0.00040 -0.00025 0.00847
F5 -0.00120 0.00024 -0.00005
F6 -0.00608 0.00185 0.00206
F7 0.00402 0.00650 -0.00244
F8 0.00088 -0.00079 -0.00023
F9 0.00190 0.00297 0.00112
F10 0.00032 -0.00042 -0.00058
F11 0.00023 0.00103 -0.00069
F12 -0.00123 0.00223 -0.00066
F13 -0.00107 -0.00114 0.00073
F14 -0.00088 0.00168 0.00043
F15 0.00038 0.00093 0.00670
F16 -0.00050 -0.00081 -0.00634
F17 -0.00016 0.00070 -0.00458
F18 -0.00684 0.00513 0.02311
F19 -0.00056 -0.00016 -0.00009
F20 0.00145 0.00104 0.00100
F21 -0.00084 0.00011 0.00032
F22 0.00108 -0.00206 0.00052
F23 0.01087 0.00351 -0.00020
F24 0.14228 -0.11125 -0.01398
F25 -0.00171 -0.00280 0.00027
F26 -0.00085 0.00090 0.00016
F27 -0.00081 -0.00064 0.00057
F28 -0.00215 0.00672 0.00376
F29 -0.00032 -0.00010 0.00782
F30 0.00006 0.00101 -0.00841
F31 -0.00505 0.00734 -0.02124
F32 0.00054 -0.00069 0.00721
F33 0.00075 -0.00180 -0.00107
F34 -0.00018 0.00033 -0.00033
F35 -0.00021 0.00049 0.00002
F36 0.00041 -0.00221 0.00037
F37 0.00174 0.00248 -0.00025
F38 -0.00004 -0.00006 0.00016
F39 -0.00348 -0.00575 0.00387
F40 -0.00105 0.00166 -0.00020
F41 -0.02043 -0.00942 -0.00543
F42 -0.00996 0.01809 0.00696
V1 0.00317 0.00415 0.00265
V2 0.00035 -0.00222 0.00152
V3 0.00503 0.00502 -0.00370
V4 0.00254 -0.00490 -0.00335
V5 -0.00368 -0.00609 0.00216
V6 -0.10087 0.07628 0.00131
Mn1 0.00212 -0.00641 -0.00552
Mn2 0.00097 -0.00042 0.00007
Pd1 -0.00153 -0.00225 -0.00129
Pd2 0.00000 -0.00021 -0.00073
Pd3 -0.01009 0.00672 0.00469
Pd4 0.00625 0.00636 0.00407

F24 moved by 0.00007 0.01500 0.00001
F1 0.00039 -0.00133 0.00549
F2 0.00102 -0.00068 -0.00588
F3 -0.00072 0.00163 -0.00962
F4 -0.00040 0.00020 0.00854
F5 -0.00097 0.00069 0.00005
F6 -0.00442 0.00052 0.00015
F7 0.00587 0.01402 -0.00314
F8 -0.00049 0.00195 -0.00075
F9 0.00294 0.00472 0.00233
F10 -0.00020 0.00041 -0.00015
F11 0.00143 0.00310 -0.00131
F12 -0.00164 0.00384 -0.00081
F13 -0.00051 -0.00025 0.00119
F14 -0.00097 0.00169 0.00021
F15 0.00044 0.00151 0.00593
F16 -0.00030 -0.00094 -0.00706
F17 -0.00033 0.00099 -0.00332
F18 -0.00900 0.00110 0.02365
F19 -0.00059 -0.00011 -0.00035
F20 0.00123 0.00141 0.00131
F21 -0.00039 0.00061 0.00080
F22 0.00200 -0.00313 0.00093
F23 0.00324 0.02326 0.00373
F24 0.11092 -0.17497 -0.05175
F25 -0.00214 -0.00364 0.00099
F26 -0.00069 0.00090 0.00069
F27 -0.00018 0.00017 0.00085
F28 -0.00654 0.00631 0.00481
F29 -0.00004 0.00005 0.00978
F30 0.00015 0.00168 -0.00821
F31 -0.00868 0.00480 -0.02276
F32 0.00052 -0.00062 0.00690
F33 0.00309 -0.00028 0.00276
F34 -0.00036 0.00033 -0.00039
F35 -0.00005 0.00056 -0.00043
F36 0.00176 -0.00417 0.00080
F37 0.00195 0.00262 -0.00049
F38 -0.00026 0.00059 0.00038
F39 -0.00403 -0.00864 0.00324
F40 -0.00070 0.00144 -0.00064
F41 -0.00461 -0.01599 -0.00524
F42 -0.01639 0.01666 0.00706
V1 0.00080 0.00480 -0.00539
V2 0.00018 -0.00350 0.00267
V3 0.00265 0.00788 0.00257
V4 0.00273 -0.00846 -0.00490
V5 -0.00525 -0.01536 0.00342
V6 -0.06021 0.09990 0.00303
Mn1 0.00189 -0.00880 -0.00610
Mn2 0.00173 -0.00043 0.00000
Pd1 -0.00248 -0.00607 -0.00400
Pd2 -0.00040 -0.00039 -0.00057
Pd3 -0.01368 0.04305 0.03761
Pd4 0.00073 0.00437 0.00138

F24 moved by -0.00007 -0.01500 -0.00001
F1 0.00006 0.00041 0.01092
F2 -0.00086 0.00039 -0.00929
F3 -0.00018 0.00004 -0.00655
F4 0.00013 -0.00191 0.00851
F5 0.00115 -0.00089 -0.00006
F6 0.00434 -0.00051 -0.00060
F7 -0.00526 -0.01104 0.00226
F8 0.00409 -0.00755 0.00118
F9 0.00014 -0.00081 -0.00186
F10 0.00189 -0.00285 -0.00159
F11 -0.00461 -0.00712 0.00175
F12 -0.00123 0.00080 -0.00032
F13 -0.00244 -0.00389 -0.00070
F14 -0.00011 0.00070 0.00090
F15 -0.00032 -0.00068 0.00887
F16 0.00019 0.00011 -0.00778
F17 0.00057 -0.00009 -0.01088
F18 0.00880 -0.00183 -0.00979
F19 -0.00075 0.00006 -0.00017
F20 0.00011 -0.00136 -0.00078
F21 0.00278 0.00349 -0.00215
F22 0.00159 -0.00103 -0.00034
F23 -0.00081 -0.02097 -0.00443
F24 -0.11405 0.17584 0.04887
F25 -0.00020 -0.00042 0.00037
F26 -0.00290 0.00330 -0.00127
F27 -0.00222 -0.00327 -0.00024
F28 0.00401 -0.00362 -0.00461
F29 -0.00010 0.00028 0.00549
F30 -0.00058 -0.00075 -0.00824
F31 0.00906 -0.00306 0.00602
F32 0.00037 -0.00105 0.00926
F33 -0.00302 0.00021 -0.00232
F34 0.00019 -0.00013 0.00040
F35 0.00325 0.00348 -0.00002
F36 0.00114 -0.00050 0.00033
F37 0.00099 0.00149 -0.00001
F38 0.00137 -0.00301 -0.00151
F39 0.00348 0.00587 -0.00242
F40 -0.00290 0.00417 0.00020
F41 0.00135 0.01213 0.00477
F42 0.01496 -0.01440 -0.00538
V1 -0.00087 -0.00490 0.00526
V2 -0.00018 0.00354 -0.00266
V3 -0.00418 -0.01037 -0.00318
V4 -0.00380 0.00776 0.00365
V5 0.00666 0.01782 -0.00269
V6 0.06797 -0.10476 -0.00209
Mn1 -0.00319 0.00892 0.00672
Mn2 -0.00047 0.00036 -0.00057
Pd1 0.00184 0.00639 0.00452
Pd2 0.00108 0.00008 0.00011
Pd3 0.01237 -0.04053 -0.03451
Pd4 -0.00071 -0.00432 -0.00136

F24 moved by 0.00497 0.00703 0.01228
F1 0.00028 -0.00106 0.00611
F2 0.00307 0.00099 -0.00348
F3 -0.00049 0.00107 -0.00863
F4 -0.00028 -0.00013 0.00852
F5 -0.00006 0.00043 -0.00007
F6 -0.00176 -0.00022 -0.00187
F7 0.00340 0.00800 -0.00364
F8 0.00044 -0.00019 -0.00039
F9 0.00284 0.00445 0.00200
F10 -0.00006 0.00003 -0.00003
F11 -0.00018 0.00042 -0.00065
F12 -0.00191 0.00345 -0.00105
F13 -0.00091 -0.00102 0.00092
F14 -0.00052 0.00085 0.00064
F15 0.00020 0.00089 0.00624
F16 -0.00027 -0.00090 -0.00671
F17 -0.00022 0.00090 -0.00409
F18 -0.01227 0.00683 0.01595
F19 -0.00069 -0.00031 0.00026
F20 0.00068 0.00093 0.00066
F21 0.00126 0.00261 0.00010
F22 0.00253 -0.00320 0.00107
F23 -0.00068 0.01432 -0.00070
F24 0.01941 -0.08990 -0.09368
F25 -0.00069 -0.00227 0.00212
F26 -0.00157 0.00239 0.00029
F27 -0.00039 -0.00030 0.00084
F28 -0.00649 0.00588 0.00081
F29 0.00024 0.00049 0.01017
F30 -0.00011 0.00114 -0.00838
F31 0.00370 -0.00533 -0.01331
F32 0.00061 -0.00093 0.00845
F33 0.00431 0.00169 0.00385
F34 -0.00016 -0.00003 0.00016
F35 0.00052 0.00060 0.00012
F36 0.00184 -0.00358 0.00079
F37 0.00164 0.00200 -0.00026
F38 0.00018 -0.00021 0.00000
F39 -0.00436 -0.00711 0.00424
F40 -0.00093 0.00138 -0.00017
F41 0.00066 -0.00958 -0.00519
F42 -0.00742 0.00533 0.00227
V1 -0.00302 -0.00088 -0.00856
V2 -0.00039 -0.00081 -0.00006
V3 0.00211 0.00614 0.00089
V4 0.00157 -0.00642 -0.00414
V5 -0.00140 -0.00693 0.00291
V6 0.01516 0.01614 0.02288
Mn1 0.00022 -0.00451 -0.00132
Mn2 0.00123 0.00097 -0.00248
Pd1 -0.00149 -0.00416 -0.00183
Pd2 -0.00010 0.00045 -0.00142
Pd3 -0.01712 0.05833 0.06720
Pd4 -0.00217 0.00089 0.00162

F24 moved by -0.00497 -0.00703 -0.01228
F1 0.00016 0.00013 0.01031
F2 -0.00304 -0.00136 -0.01182
F3 -0.00040 0.00060 -0.00755
F4 0.00000 -0.00157 0.00851
F5 0.00021 -0.00062 0.00007
F6 0.00163 0.00022 0.00137
F7 -0.00278 -0.00517 0.00270
F8 0.00315 -0.00540 0.00082
F9 0.00023 -0.00056 -0.00155
F10 0.00175 -0.00245 -0.00171
F11 -0.00298 -0.00442 0.00108
F12 -0.00098 0.00121 -0.00009
F13 -0.00203 -0.00310 -0.00042
F14 -0.00058 0.00156 0.00047
F15 -0.00008 -0.00006 0.00857
F16 0.00015 0.00006 -0.00811
F17 0.00046 0.00000 -0.01010
F18 0.01234 -0.00790 -0.00195
F19 -0.00065 0.00027 -0.00080
F20 0.00068 -0.00088 -0.00012
F21 0.00109 0.00144 -0.00143
F22 0.00104 -0.00096 -0.00049
F23 0.00319 -0.01143 0.00017
F24 -0.01406 0.08254 0.08953
F25 -0.00168 -0.00181 -0.00080
F26 -0.00200 0.00176 -0.00087
F27 -0.00201 -0.00279 -0.00023
F28 0.00384 -0.00305 -0.00069
F29 -0.00038 -0.00017 0.00507
F30 -0.00032 -0.00021 -0.00809
F31 -0.00334 0.00694 -0.00373
F32 0.00028 -0.00074 0.00771
F33 -0.00406 -0.00165 -0.00329
F34 -0.00001 0.00023 -0.00015
F35 0.00265 0.00342 -0.00057
F36 0.00105 -0.00109 0.00034
F37 0.00131 0.00213 -0.00024
F38 0.00091 -0.00219 -0.00111
F39 0.00372 0.00426 -0.00330
F40 -0.00266 0.00421 -0.00027
F41 -0.00373 0.00560 0.00466
F42 0.00559 -0.00270 -0.00045
V1 0.00306 0.00091 0.00857
V2 0.00039 0.00079 0.00007
V3 -0.00353 -0.00853 -0.00156
V4 -0.00261 0.00567 0.00291
V5 0.00281 0.00933 -0.00216
V6 -0.01510 -0.01452 -0.02149
Mn1 -0.00147 0.00454 0.00178
Mn2 0.00004 -0.00107 0.00193
Pd1 0.00082 0.00448 0.00228
Pd2 0.00077 -0.00077 0.00096
Pd3 0.01503 -0.05431 -0.06322
Pd4 0.00217 -0.00083 -0.00155

V1 moved by 0.01500 0.00000 -0.00004
F1 -0.00005 -0.00017 0.00765
F2 0.01047 0.00049 -0.00657
F3 0.00154 0.00089 -0.00751
F4 -0.00168 -0.00078 0.00917
F5 0.00791 -0.00223 0.00270
F6 0.00042 0.00010 -0.00022
F7 0.00009 0.00153 -0.00088
F8 -0.00243 0.00304 -0.00219
F9 0.00047 0.00305 0.00301
F10 -0.00412 -0.00001 0.00455
F11 -0.00392 -0.00473 0.00168
F12 -0.00294 0.00404 -0.00058
F13 0.00342 0.00494 0.00164
F14 0.00286 -0.00719 0.00000
F15 -0.00067 0.00062 0.00776
F16 -0.00079 -0.00020 -0.00707
F17 -0.01108 0.00017 -0.00220
F18 -0.01128 -0.00071 0.01171
F19 -0.01075 -0.00210 0.00060
F20 -0.00946 -0.00200 0.00110
F21 0.10169 0.07200 0.00796
F22 0.10718 -0.06842 -0.01009
F23 -0.00495 -0.00210 -0.00470
F24 -0.00188 -0.00058 -0.00301
F25 0.10456 0.07570 0.00865
F26 0.11019 -0.07267 -0.01020
F27 -0.00741 -0.00526 -0.00408
F28 -0.00452 0.00232 -0.00277
F29 0.01049 0.00115 0.01377
F30 -0.00048 0.00075 -0.00873
F31 -0.00141 0.00094 -0.00794
F32 0.00244 -0.00078 0.00864
F33 0.00072 0.00007 0.00022
F34 0.00771 -0.00200 0.00271
F35 -0.00074 -0.00069 0.00123
F36 -0.00008 -0.00058 0.00053
F37 0.00634 0.00906 0.00114
F38 0.00397 -0.00966 -0.00115
F39 -0.00052 -0.00125 0.00001
F40 -0.00606 0.00868 -0.00266
F41 -0.00258 -0.00080 0.00258
F42 -0.00589 0.00252 0.00634
V1 -0.47137 -0.00616 -0.00317
V2 -0.01921 -0.00073 -0.00017
V3 0.00687 -0.00496 -0.00029
V4 0.02125 -0.00039 -0.00472
V5 0.00825 -0.00245 0.00037
V6 0.02224 0.00024 -0.00308
Mn1 0.01272 0.03589 -0.02954
Mn2 0.01384 0.03592 -0.03013
Pd1 0.01035 -0.03099 0.02408
Pd2 0.01114 -0.03122 0.02364
Pd3 -0.00145 0.00194 0.00440
Pd4 -0.00141 -0.00424 -0.00419

V1 moved by 0.00007 0.01500 0.00001
F1 0.00072 -0.00114 0.01122
F2 0.00099 0.01426 0.01139
F3 -0.00068 -0.00501 -0.00918
F4 -0.00012 0.00099 0.01139
F5 -0.00225 -0.00600 0.00737
F6 0.00111 -0.00029 -0.00277
F7 -0.00239 -0.00268 -0.00045
F8 0.00826 -0.01341 0.00452
F9 0.00374 0.00421 -0.00170
F10 -0.00701 0.00829 0.00928
F11 -0.00539 -0.00924 0.00379
F12 0.00153 -0.00214 -0.00051
F13 -0.00867 -0.01885 -0.00300
F14 0.00633 -0.01887 -0.00416
F15 0.00009 -0.00218 0.00569
F16 -0.00003 -0.00301 -0.00910
F17 -0.00014 0.00813 -0.00814
F18 -0.00037 0.00724 0.00606
F19 -0.00058 -0.00322 0.00236
F20 0.00077 -0.00318 0.00289
F21 0.08484 0.10823 0.00559
F22 -0.08822 0.09903 0.00742
F23 0.00761 0.01054 0.00623
F24 -0.00288 0.00345 -0.00232
F25 0.09122 0.11113 0.00618
F26 -0.08378 0.09759 0.00714
F27 0.00520 0.00747 0.00684
F28 -0.00548 0.00630 -0.00211
F29 0.00095 0.01522 0.03154
F30 0.00030 -0.00021 -0.00519
F31 0.00017 0.00270 -0.00562
F32 0.00021 -0.00668 0.00699
F33 0.00140 -0.00032 -0.00230
F34 -0.00241 -0.00579 0.00743
F35 -0.00223 -0.00524 0.00337
F36 0.00440 -0.00678 0.00061
F37 -0.00572 -0.01477 -0.00347
F38 0.00747 -0.02129 -0.00534
F39 -0.00300 -0.00547 0.00045
F40 0.00467 -0.00782 0.00409
F41 0.00071 0.00040 -0.00210
F42 -0.00872 0.01073 0.01105
V1 -0.00843 -0.53469 0.00780
V2 0.00156 0.05116 0.00510
V3 -0.00346 0.02013 -0.00302
V4 0.00069 -0.02664 -0.00438
V5 -0.00207 0.02257 -0.00229
V6 0.00168 -0.02593 -0.00320
Mn1 0.02091 0.03717 -0.03512
Mn2 0.02239 0.03714 -0.03587
Pd1 -0.01739 0.03127 -0.02609
Pd2 -0.01690 0.03100 -0.02674
Pd3 0.00284 0.00182 0.00468
Pd4 -0.00442 0.00269 0.00564

V1 moved by 0.00497 0.00703 0.01228
F1 -0.00004 -0.00064 -0.00337
F2 0.00770 0.02417 0.29981
F3 0.00006 -0.00123 -0.00808
F4 -0.00107 0.00011 0.00575
F5 0.00281 0.00270 0.00458
F6 0.00228 -0.00237 -0.00489
F7 -0.00212 -0.00214 -0.00150
F8 0.00111 -0.00217 -0.00049
F9 0.00155 -0.00340 -0.00553
F10 -0.00188 0.00749 0.00501
F11 -0.00175 -0.00245 0.00012
F12 0.00065 -0.00111 -0.00137
F13 -0.00180 -0.00521 0.00095
F14 0.00232 -0.00767 0.00031
F15 -0.00032 -0.00058 0.00342
F16 -0.00044 -0.00140 -0.01142
F17 -0.00316 0.00334 -0.00587
F18 -0.00344 0.00246 0.00838
F19 -0.00290 -0.00113 0.00258
F20 -0.00154 -0.00108 0.00310
F21 0.06878 0.06919 0.03675
F22 0.00248 0.01481 0.02970
F23 -0.00135 0.00699 0.00007
F24 -0.00394 -0.00320 -0.00732
F25 0.06940 0.06808 0.03644
F26 -0.00285 0.02074 0.02916
F27 -0.00375 0.00383 0.00066
F28 -0.00644 -0.00037 -0.00705
F29 0.00895 0.02525 0.29132
F30 -0.00047 0.00027 -0.01970
F31 -0.00080 0.00184 -0.01128
F32 0.00095 -0.00290 0.00807
F33 0.00255 -0.00238 -0.00438
F34 0.00266 0.00293 0.00455
F35 0.00145 0.00162 -0.00035
F36 0.00351 -0.00574 -0.00026
F37 0.00114 -0.00107 0.00047
F38 0.00344 -0.01013 -0.00086
F39 -0.00271 -0.00491 -0.00062
F40 -0.00254 0.00350 -0.00095
F41 -0.00143 -0.00721 -0.00594
F42 -0.00364 0.01000 0.00685
V1 -0.16337 -0.24583 -0.67303
V2 -0.00530 0.01789 -0.00005
V3 0.00114 0.00536 0.01769
V4 0.00997 -0.01021 0.00577
V5 0.00253 0.00793 0.01827
V6 0.01110 -0.00968 0.00694
Mn1 0.00447 0.01294 -0.03159
Mn2 0.00566 0.01274 -0.03210
Pd1 0.00135 -0.00748 -0.00869
Pd2 0.00214 -0.00794 -0.00904
Pd3 0.00287 0.01252 0.01422
Pd4 -0.00600 0.01295 0.01480

V2 moved by 0.01500 0.00000 -0.00004
F1 -0.00133 -0.00038 0.00760
F2 0.00142 -0.00026 -0.00768
F3 0.00988 -0.00116 0.02861
F4 -0.00036 -0.00086 0.00748
F5 0.01012 0.00089 0.00284
F6 0.00023 0.00011 -0.00020
F7 -0.00227 0.00080 -0.00165
F8 -0.00349 0.00126 -0.00245
F9 0.00108 0.00161 0.00046
F10 -0.00059 0.00031 -0.00036
F11 -0.00855 -0.00729 0.00466
F12 -0.00473 0.00430 0.00043
F13 0.09205 0.04736 -0.01867
F14 0.05960 -0.02046 0.01116
F15 -0.00621 0.00063 0.00502
F16 -0.00630 -0.00019 -0.00951
F17 -0.00059 0.00047 -0.00688
F18 -0.00082 -0.00042 0.00732
F19 -0.01242 0.00044 -0.00177
F20 -0.01138 0.00046 -0.00129
F21 0.00587 0.00919 -0.00261
F22 0.00653 -0.00852 0.00162
F23 -0.00237 -0.00303 -0.00325
F24 0.00094 -0.00126 -0.00054
F25 0.00351 0.00514 -0.00126
F26 0.00298 -0.00440 0.00104
F27 -0.00474 -0.00610 -0.00263
F28 -0.00165 0.00160 -0.00033
F29 0.00128 0.00007 0.00755
F30 -0.00176 0.00055 -0.00892
F31 -0.00008 0.00086 -0.00956
F32 0.01193 -0.00315 0.04850
F33 0.00052 0.00008 0.00024
F34 0.00969 0.00110 0.00287
F35 -0.00534 -0.00321 0.00425
F36 -0.00184 -0.00038 0.00159
F37 0.08939 0.04515 -0.01887
F38 0.05711 -0.01848 0.01098
F39 -0.00293 -0.00203 -0.00073
F40 -0.00713 0.00689 -0.00286
F41 -0.00195 -0.00220 0.00007
F42 -0.00235 0.00287 0.00150
V1 -0.01921 0.00164 0.00036
V2 -0.35490 -0.03968 -0.05470
V3 0.02250 -0.00211 0.00199
V4 0.00483 0.00066 0.00038
V5 0.02388 0.00037 0.00313
V6 0.00589 0.00132 0.00163
Mn1 0.01217 -0.03190 -0.02776
Mn2 0.01345 -0.03213 -0.02833
Pd1 0.00946 0.02761 0.02477
Pd2 0.01011 0.02713 0.02422
Pd3 -0.00065 -0.00163 0.00249
Pd4 -0.00053 0.00038 -0.00195

V2 moved by 0.00007 0.01500 0.00001
F1 -0.00006 0.00103 0.00565
F2 0.00019 -0.00388 -0.00597
F3 -0.00258 0.01343 -0.03940
F4 -0.00027 -0.00166 0.00676
F5 -0.00212 -0.00366 -0.00674
F6 -0.00105 -0.00057 0.00162
F7 0.00371 0.00534 0.00013
F8 -0.00357 0.00588 -0.00364
F9 -0.00018 -0.00074 0.00016
F10 0.00512 -0.00920 -0.00574
F11 0.00548 0.00790 -0.00586
F12 -0.00506 0.00668 0.00041
F13 0.06238 0.07861 -0.00959
F14 -0.03320 0.05369 -0.00642
F15 -0.00035 0.00498 0.00957
F16 -0.00047 0.00416 -0.00519
F17 0.00002 -0.00232 -0.00551
F18 -0.00021 -0.00322 0.00867
F19 0.00354 -0.00221 -0.00074
F20 0.00482 -0.00216 -0.00023
F21 -0.00666 -0.01485 0.00343
F22 0.00964 -0.01663 0.00341
F23 -0.00364 -0.00686 -0.00493
F24 0.00352 -0.00497 0.00003
F25 -0.00900 -0.01883 0.00478
F26 0.00608 -0.01254 0.00283
F27 -0.00603 -0.00997 -0.00434
F28 0.00092 -0.00210 0.00025
F29 0.00005 -0.00356 0.00926
F30 -0.00049 0.00197 -0.01080
F31 0.00001 0.00006 -0.01029
F32 -0.00126 0.01095 -0.01910
F33 -0.00076 -0.00060 0.00208
F34 -0.00236 -0.00345 -0.00666
F35 0.00865 0.01190 -0.00627
F36 -0.00220 0.00205 0.00155
F37 0.05930 0.07801 -0.01011
F38 -0.03686 0.05591 -0.00643
F39 0.00310 0.00255 0.00103
F40 -0.00717 0.01144 -0.00405
F41 -0.00321 -0.00457 -0.00024
F42 0.00341 -0.00671 -0.00395
V1 -0.00084 0.05118 -0.00714
V2 -0.04130 -0.37830 0.01510
V3 -0.00053 -0.02795 0.00133
V4 0.00001 0.01497 0.00058
V5 0.00084 -0.02549 0.00207
V6 0.00102 0.01567 0.00187
Mn1 -0.01946 0.03577 0.03281
Mn2 -0.01788 0.03555 0.03213
Pd1 0.01255 0.02678 0.02413
Pd2 0.01300 0.02639 0.02361
Pd3 -0.00247 0.00204 -0.00247
Pd4 0.00386 0.00208 -0.00345

V2 moved by 0.00497 0.00703 0.01228
F1 -0.00081 0.00028 0.00244
F2 0.00056 -0.00219 -0.00651
F3 0.03464 -0.02172 0.27128
F4 -0.00048 -0.00052 -0.00587
F5 0.00451 -0.00830 -0.00158
F6 0.00101 0.00199 -0.00227
F7 -0.00099 0.00615 -0.00423
F8 -0.00608 0.00166 -0.00355
F9 0.00155 0.00280 -0.00034
F10 0.00492 -0.00897 -0.00578
F11 0.00253 0.00020 -0.00243
F12 -0.00494 0.00916 -0.00284
F13 0.05506 0.05275 0.01434
F14 -0.00318 0.02570 0.02418
F15 -0.00312 0.00310 0.00754
F16 -0.00320 0.00226 -0.00727
F17 0.00054 -0.00095 -0.00992
F18 0.00030 -0.00186 0.00431
F19 -0.00181 -0.00215 -0.00006
F20 -0.00057 -0.00209 0.00048
F21 -0.00185 -0.00558 0.00189
F22 0.00802 -0.01279 0.00319
F23 -0.00444 -0.00729 -0.00555
F24 0.00097 -0.00084 -0.00098
F25 -0.00422 -0.00968 0.00323
F26 0.00448 -0.00868 0.00262
F27 -0.00683 -0.01038 -0.00496
F28 -0.00163 0.00203 -0.00078
F29 0.00043 -0.00186 0.00871
F30 -0.00125 0.00123 -0.01401
F31 -0.00020 0.00117 -0.02278
F32 0.03438 -0.01899 0.26791
F33 0.00130 0.00195 -0.00181
F34 0.00420 -0.00802 -0.00161
F35 0.00571 0.00426 -0.00289
F36 -0.00206 0.00450 -0.00171
F37 0.05515 0.05423 0.01520
F38 -0.00209 0.02323 0.02286
F39 -0.00155 0.00334 -0.00332
F40 -0.00959 0.00723 -0.00396
F41 -0.00149 -0.00103 -0.00073
F42 0.00320 -0.00650 -0.00399
V1 -0.00686 0.02871 -0.00562
V2 -0.18270 -0.17725 -0.63722
V3 0.01153 -0.01830 0.01126
V4 0.00174 0.00794 0.01851
V5 0.01309 -0.01593 0.01198
V6 0.00275 0.00867 0.01961
Mn1 -0.01718 0.02390 0.00544
Mn2 -0.01578 0.02390 0.00517
Pd1 0.01683 0.03420 0.01445
Pd2 0.01733 0.03366 0.01402
Pd3 0.00055 -0.00972 0.00755
Pd4 -0.00237 -0.00865 0.00642

V3 moved by 0.01500 0.00000 -0.00004
F1 0.01118 0.00093 0.02244
F2 -0.00017 -0.00002 -0.00861
F3 -0.00250 0.00085 -0.00950
F4 0.00178 -0.00075 0.00897
F5 0.00069 -0.00030 -0.00040
F6 0.00311 0.00030 -0.00028
F7 -0.00450 -0.00433 0.00195
F8 0.00055 -0.00173 0.00034
F9 0.00459 0.00820 0.00075
F10 0.00404 -0.01015 -0.00151
F11 -0.00245 -0.00271 -0.00001
F12 -0.00733 0.01019 -0.00422
F13 -0.00539 -0.00324 0.00346
F14 -0.00736 0.00376 0.00737
F15 -0.00059 0.00062 0.00740
F16 0.00999 0.00131 0.00942
F17 0.00195 0.00048 -0.00739
F18 -0.00153 -0.00048 0.00572
F19 0.00717 -0.00255 0.00292
F20 0.00124 -0.00017 -0.00015
F21 0.00072 0.00183 -0.00117
F22 -0.00235 0.00337 -0.00203
F23 -0.00205 0.00054 0.00236
F24 -0.00444 0.00197 0.00370
F25 -0.00339 -0.00477 0.00216
F26 -0.00319 0.00361 -0.00033
F27 0.00350 0.00500 0.00144
F28 0.00313 -0.00455 -0.00083
F29 -0.00080 0.00032 0.00803
F30 -0.00118 0.00060 -0.00830
F31 -0.01090 0.00133 -0.01420
F32 -0.01105 -0.00016 0.00199
F33 -0.00574 0.00059 0.00014
F34 -0.01008 -0.00176 0.00078
F35 0.11187 0.07267 0.00598
F36 0.09399 -0.06596 -0.01458
F37 -0.00330 -0.00054 -0.00390
F38 -0.00054 -0.00215 -0.00334
F39 0.11111 0.07344 0.00728
F40 0.10236 -0.07599 -0.01415
F41 -0.00524 -0.00328 -0.00319
F42 -0.00205 0.00026 -0.00223
V1 0.00756 -0.00276 0.00069
V2 0.02321 -0.00001 0.00582
V3 -0.46814 -0.01106 -0.01715
V4 -0.01881 -0.00067 -0.00072
V5 0.01199 -0.00049 0.00029
V6 0.02182 0.00010 0.00622
Mn1 -0.00229 0.00384 0.00634
Mn2 0.01568 0.03822 -0.03007
Pd1 -0.00131 -0.00215 -0.00319
Pd2 0.01005 -0.02888 0.02406
Pd3 0.01139 0.03080 -0.02442
Pd4 0.01400 -0.03347 0.02791

V3 moved by -0.01500 0.00000 0.00004
F1 -0.01037 -0.00167 -0.00097
F2 0.00031 -0.00031 -0.00656
F3 0.00159 0.00084 -0.00676
F4 -0.00206 -0.00095 0.00806
F5 -0.00052 0.00010 0.00039
F6 -0.00333 -0.00026 -0.00017
F7 0.00513 0.00716 -0.00287
F8 0.00302 -0.00381 0.00008
F9 -0.00153 -0.00431 -0.00030
F10 -0.00234 0.00768 -0.00027
F11 -0.00070 -0.00127 0.00044
F12 0.00439 -0.00544 0.00302
F13 0.00241 -0.00091 -0.00301
F14 0.00619 -0.00125 -0.00623
F15 0.00071 0.00023 0.00731
F16 -0.01082 -0.00244 -0.02919
F17 -0.00171 0.00043 -0.00679
F18 0.00128 -0.00044 0.00855
F19 -0.00848 0.00248 -0.00345
F20 0.00010 0.00022 0.00069
F21 0.00162 0.00221 -0.00016
F22 0.00594 -0.00755 0.00263
F23 0.00448 0.00257 -0.00294
F24 0.00709 -0.00491 -0.00390
F25 0.00103 0.00071 -0.00082
F26 -0.00037 0.00053 -0.00024
F27 -0.00588 -0.00807 -0.00082
F28 -0.00572 0.00742 0.00105
F29 0.00067 0.00001 0.00723
F30 0.00075 0.00034 -0.00816
F31 0.01123 0.00035 -0.00253
F32 0.01190 -0.00149 0.01387
F33 0.00593 -0.00067 0.00036
F34 0.00984 0.00202 -0.00080
F35 -0.11532 -0.07716 -0.00547
F36 -0.09636 0.06894 0.01563
F37 0.00628 0.00472 0.00339
F38 0.00166 -0.00029 0.00219
F39 -0.10512 -0.06788 -0.00723
F40 -0.10068 0.07381 0.01379
F41 0.00212 -0.00068 0.00275
F42 0.00034 0.00219 0.00400
V1 -0.00757 0.00282 -0.00075
V2 -0.02318 -0.00008 -0.00536
V3 0.46706 0.00905 0.01624
V4 0.01776 -0.00009 -0.00054
V5 -0.01053 0.00276 0.00053
V6 -0.02079 0.00075 -0.00540
Mn1 0.00102 -0.00375 -0.00577
Mn2 -0.01429 -0.03846 0.02959
Pd1 0.00064 0.00246 0.00366
Pd2 -0.00951 0.02847 -0.02452
Pd3 -0.01149 -0.03069 0.02443
Pd4 -0.01382 0.03357 -0.02791

V3 moved by 0.00007 0.01500 0.00001
F1 0.00156 0.01344 0.02152
F2 0.00042 -0.00075 -0.00457
F3 0.00004 0.00270 -0.00466
F4 -0.00046 -0.00665 0.00736
F5 -0.00078 -0.00063 -0.00275
F6 0.00200 -0.00329 0.00394
F7 -0.00553 -0.00827 0.00364
F8 0.00550 -0.00831 0.00028
F9 -0.00469 -0.01379 -0.00351
F10 0.00695 -0.02073 -0.00546
F11 -0.00510 -0.00733 0.00067
F12 0.00581 -0.00935 0.00444
F13 0.00293 0.00287 -0.00210
F14 -0.00913 0.01109 0.01134
F15 0.00052 -0.00057 0.01191
F16 0.00168 0.01302 0.01265
F17 0.00009 -0.00552 -0.00843
F18 0.00003 0.00154 0.00965
F19 -0.00319 -0.00621 0.00714
F20 -0.00061 -0.00050 -0.00244
F21 -0.00160 -0.00238 -0.00069
F22 0.00858 -0.01279 0.00470
F23 0.00538 0.00603 -0.00281
F24 -0.00496 0.00774 0.00615
F25 -0.00475 -0.00926 0.00436
F26 0.00156 -0.00260 -0.00008
F27 -0.00930 -0.01914 -0.00322
F28 0.00606 -0.01523 -0.00327
F29 0.00011 -0.00242 0.00558
F30 -0.00017 -0.00238 -0.01043
F31 -0.00024 0.00857 -0.01133
F32 0.00015 0.00702 0.00744
F33 -0.00107 -0.00160 0.00164
F34 0.00061 -0.00308 0.00237
F35 0.08777 0.10059 0.00278
F36 -0.08558 0.10375 0.01332
F37 0.00764 0.01120 0.00626
F38 -0.00227 0.00205 -0.00166
F39 0.09228 0.10030 0.00331
F40 -0.08404 0.10676 0.01251
F41 0.00506 0.00787 0.00658
F42 -0.00336 0.00355 -0.00137
V1 -0.00368 0.02136 -0.00260
V2 -0.00077 -0.02672 -0.00523
V3 -0.01285 -0.52952 0.01386
V4 0.00066 0.05069 0.00438
V5 -0.00087 0.02647 -0.00325
V6 -0.00062 -0.02614 -0.00013
Mn1 0.00488 0.00324 0.00653
Mn2 0.02213 0.03716 -0.03250
Pd1 -0.00336 0.00241 0.00472
Pd2 -0.01761 0.03141 -0.03054
Pd3 0.01610 0.02980 -0.02597
Pd4 -0.01992 0.03253 -0.03204

V3 moved by -0.00007 -0.01500 -0.00001
F1 -0.00094 -0.01412 -0.00008
F2 -0.00028 0.00042 -0.01061
F3 -0.00093 -0.00102 -0.01149
F4 0.00018 0.00495 0.00968
F5 0.00095 0.00042 0.00275
F6 -0.00228 0.00332 -0.00437
F7 0.00613 0.01107 -0.00453
F8 -0.00192 0.00275 0.00015
F9 0.00779 0.01766 0.00400
F10 -0.00522 0.01831 0.00366
F11 0.00194 0.00333 -0.00023
F12 -0.00869 0.01403 -0.00560
F13 -0.00586 -0.00698 0.00258
F14 0.00802 -0.00868 -0.01021
F15 -0.00040 0.00141 0.00282
F16 -0.00209 -0.01453 -0.03236
F17 0.00015 0.00642 -0.00575
F18 -0.00026 -0.00245 0.00452
F19 0.00185 0.00616 -0.00773
F20 0.00194 0.00055 0.00296
F21 0.00395 0.00644 -0.00066
F22 -0.00502 0.00865 -0.00413
F23 -0.00299 -0.00296 0.00219
F24 0.00756 -0.01060 -0.00636
F25 0.00241 0.00522 -0.00304
F26 -0.00513 0.00674 -0.00051
F27 0.00689 0.01611 0.00382
F28 -0.00868 0.01806 0.00352
F29 -0.00025 0.00274 0.00964
F30 -0.00026 0.00332 -0.00600
F31 0.00053 -0.00688 -0.00569
F32 0.00073 -0.00869 0.00871
F33 0.00137 0.00157 -0.00118
F34 -0.00078 0.00328 -0.00236
F35 -0.09288 -0.10219 -0.00240
F36 0.08004 -0.10154 -0.01220
F37 -0.00471 -0.00710 -0.00676
F38 0.00336 -0.00444 0.00055
F39 -0.08481 -0.09745 -0.00306
F40 0.08913 -0.10814 -0.01297
F41 -0.00812 -0.01173 -0.00702
F42 0.00168 -0.00115 0.00310
V1 0.00368 -0.02135 0.00260
V2 0.00078 0.02671 0.00520
V3 0.01150 0.52757 -0.01476
V4 -0.00172 -0.05146 -0.00565
V5 0.00229 -0.02410 0.00401
V6 0.00164 0.02690 0.00142
Mn1 -0.00615 -0.00316 -0.00597
Mn2 -0.02108 -0.03730 0.03214
Pd1 0.00269 -0.00209 -0.00425
Pd2 0.01847 -0.03178 0.03029
Pd3 -0.01591 -0.02973 0.02576
Pd4 0.01969 -0.03251 0.03184

V3 moved by 0.00497 0.00703 0.01228
F1 0.01641 0.01829 0.28802
F2 0.00010 -0.00043 -0.01917
F3 -0.00145 0.00187 -0.01151
F4 0.00028 -0.00292 0.00831
F5 -0.00127 -0.00336 -0.00549
F6 0.00059 0.00379 0.00152
F7 -0.00138 -0.00110 0.00012
F8 0.00421 -0.00674 -0.00071
F9 0.00124 -0.00055 0.00056
F10 0.00331 -0.01013 -0.00102
F11 -0.00440 -0.00630 -0.00089
F12 -0.00231 0.00307 -0.00121
F13 0.00135 -0.00479 -0.00511
F14 -0.00461 0.01021 0.00745
F15 -0.00025 0.00015 -0.00353
F16 0.01881 0.02167 0.30449
F17 0.00077 -0.00164 -0.00746
F18 -0.00026 0.00071 0.00346
F19 0.00226 0.00241 0.00462
F20 -0.00113 -0.00331 -0.00542
F21 -0.00132 -0.00201 -0.00196
F22 0.00129 -0.00174 -0.00019
F23 0.00381 -0.00092 -0.00579
F24 -0.00079 0.00631 0.00284
F25 -0.00119 -0.00235 0.00057
F26 0.00049 -0.00139 -0.00110
F27 -0.00198 -0.00523 0.00077
F28 0.00213 -0.00582 -0.00008
F29 -0.00021 -0.00080 0.00348
F30 -0.00054 -0.00047 -0.01274
F31 -0.00454 0.00428 -0.01180
F32 -0.00456 0.00278 0.00616
F33 -0.00330 0.00003 0.00210
F34 -0.00199 -0.00094 0.00269
F35 0.07147 0.06441 0.03346
F36 -0.00353 0.01911 0.03094
F37 -0.00069 0.00881 0.00032
F38 -0.00163 -0.00597 -0.00789
F39 0.07180 0.06227 0.03277
F40 -0.00829 0.02668 0.03116
F41 -0.00158 0.00690 0.00189
F42 -0.00296 -0.00426 -0.00708
V1 0.00085 0.00697 0.01816
V2 0.00946 -0.01122 0.00938
V3 -0.17599 -0.24038 -0.66909
V4 -0.00600 0.01781 -0.00030
V5 0.00361 0.00945 0.01842
V6 0.00622 -0.01112 0.01240
Mn1 0.00567 0.01786 0.02054
Mn2 0.00669 0.01446 -0.03050
Pd1 -0.00407 0.01143 0.01198
Pd2 0.00148 -0.00768 -0.01212
Pd3 0.00458 0.01110 -0.02319
Pd4 0.00335 -0.00925 -0.01323

V3 moved by -0.00497 -0.00703 -0.01228
F1 -0.01545 -0.01783 -0.29506
F2 0.00003 0.00009 0.00405
F3 0.00054 -0.00016 -0.00468
F4 -0.00057 0.00122 0.00871
F5 0.00144 0.00318 0.00552
F6 -0.00089 -0.00375 -0.00201
F7 0.00206 0.00400 -0.00106
F8 -0.00064 0.00119 0.00113
F9 0.00182 0.00443 -0.00012
F10 -0.00160 0.00766 -0.00077
F11 0.00126 0.00233 0.00131
F12 -0.00062 0.00167 0.00004
F13 -0.00423 0.00069 0.00560
F14 0.00345 -0.00771 -0.00625
F15 0.00037 0.00071 0.01819
F16 -0.01911 -0.02337 -0.29495
F17 -0.00053 0.00254 -0.00671
F18 0.00003 -0.00164 0.01074
F19 -0.00362 -0.00248 -0.00511
F20 0.00247 0.00334 0.00590
F21 0.00364 0.00602 0.00064
F22 0.00233 -0.00249 0.00080
F23 -0.00146 0.00398 0.00518
F24 0.00344 -0.00925 -0.00309
F25 -0.00119 -0.00175 0.00079
F26 -0.00405 0.00552 0.00054
F27 -0.00043 0.00212 -0.00018
F28 -0.00475 0.00870 0.00033
F29 0.00008 0.00111 0.01179
F30 0.00011 0.00142 -0.00374
F31 0.00487 -0.00261 -0.00524
F32 0.00540 -0.00442 0.01001
F33 0.00357 -0.00007 -0.00163
F34 0.00184 0.00115 -0.00269
F35 -0.07112 -0.06285 -0.03222
F36 0.00792 -0.02551 -0.03001
F37 0.00362 -0.00461 -0.00079
F38 0.00265 0.00358 0.00672
F39 -0.06949 -0.06244 -0.03342
F40 0.00321 -0.01927 -0.03135
F41 -0.00147 -0.01083 -0.00233
F42 0.00134 0.00668 0.00888
V1 -0.00085 -0.00684 -0.01830
V2 -0.00933 0.01103 -0.00937
V3 0.17407 0.23721 0.66729
V4 0.00499 -0.01855 -0.00095
V5 -0.00222 -0.00722 -0.01751
V6 -0.00531 0.01204 -0.01116
Mn1 -0.00694 -0.01777 -0.01998
Mn2 -0.00535 -0.01444 0.02993
Pd1 0.00339 -0.01111 -0.01151
Pd2 -0.00091 0.00749 0.01155
Pd3 -0.00464 -0.01125 0.02320
Pd4 -0.00322 0.00910 0.01336

V4 moved by 0.01500 0.00000 -0.00004
F1 0.00154 -0.00065 0.00858
F2 -0.00136 -0.00034 -0.00848
F3 -0.00080 0.00085 -0.00855
F4 0.02146 -0.00424 0.06517
F5 0.00042 0.00007 -0.00023
F6 0.00552 0.00031 -0.00117
F7 -0.00458 -0.00200 0.00225
F8 -0.00104 -0.00128 0.00148
F9 0.04513 0.00814 -0.01845
F10 0.04300 -0.00709 0.01602
F11 -0.00441 -0.00324 -0.00061
F12 -0.00681 0.00723 -0.00327
F13 -0.00213 -0.00249 0.00051
F14 -0.00241 0.00330 0.00177
F15 -0.00138 0.00056 0.00748
F16 0.00131 -0.00049 -0.00731
F17 0.01907 0.00255 -0.05676
F18 -0.00059 -0.00080 0.00701
F19 0.00921 0.00130 0.00229
F20 0.00096 0.00006 0.00001
F21 -0.00134 0.00089 -0.00193
F22 -0.00315 0.00154 -0.00257
F23 0.00042 0.00088 -0.00004
F24 -0.00178 0.00188 0.00183
F25 -0.00771 -0.00740 0.00476
F26 -0.00483 0.00357 0.00038
F27 0.11222 0.06582 -0.01286
F28 0.10557 -0.06689 0.01328
F29 -0.00601 -0.00001 0.00575
F30 -0.00618 0.00055 -0.00826
F31 -0.00061 0.00060 -0.00878
F32 -0.00029 -0.00086 0.00813
F33 -0.00685 0.00008 0.00258
F34 -0.01221 0.00047 -0.00136
F35 0.00642 0.00902 -0.00208
F36 0.00620 -0.00884 0.00254
F37 -0.00170 -0.00199 -0.00279
F38 0.00031 -0.00099 -0.00101
F39 0.00344 0.00376 -0.00048
F40 0.00247 -0.00324 0.00089
F41 -0.00416 -0.00583 -0.00255
F42 -0.00097 0.00127 0.00037
V1 0.02176 0.00111 0.00363
V2 0.00539 0.00046 0.00026
V3 -0.01899 0.00004 -0.00041
V4 -0.38039 0.00254 -0.00664
V5 0.02199 -0.00003 -0.00075
V6 0.00642 0.00184 0.00061
Mn1 -0.00120 -0.00089 0.00317
Mn2 0.01366 -0.03103 -0.02923
Pd1 -0.00068 0.00103 -0.00143
Pd2 0.00968 0.02601 0.02332
Pd3 0.01126 -0.02517 -0.02294
Pd4 0.00973 0.02807 0.02688

V4 moved by -0.01500 0.00000 0.00004
F1 -0.00111 -0.00028 0.00788
F2 0.00150 0.00001 -0.00683
F3 -0.00011 0.00083 -0.00768
F4 -0.01933 0.00238 -0.04537
F5 -0.00024 -0.00026 0.00021
F6 -0.00553 -0.00030 0.00073
F7 0.00523 0.00485 -0.00312
F8 0.00467 -0.00434 -0.00102
F9 -0.04508 -0.00766 0.01854
F10 -0.04423 0.00806 -0.01733
F11 0.00121 -0.00082 0.00109
F12 0.00392 -0.00255 0.00218
F13 -0.00079 -0.00162 -0.00001
F14 0.00125 -0.00078 -0.00056
F15 0.00151 0.00028 0.00740
F16 -0.00143 -0.00034 -0.00750
F17 -0.01658 -0.00144 0.03959
F18 0.00035 -0.00011 0.00725
F19 -0.01034 -0.00134 -0.00284
F20 0.00038 -0.00002 0.00053
F21 0.00373 0.00321 0.00055
F22 0.00677 -0.00574 0.00313
F23 0.00196 0.00219 -0.00058
F24 0.00434 -0.00470 -0.00202
F25 0.00533 0.00328 -0.00345
F26 0.00123 0.00061 -0.00099
F27 -0.10822 -0.06127 0.01369
F28 -0.10239 0.06232 -0.01328
F29 0.00586 0.00033 0.00921
F30 0.00575 0.00039 -0.00792
F31 0.00089 0.00111 -0.00824
F32 0.00118 -0.00081 0.00802
F33 0.00686 -0.00009 -0.00211
F34 0.01179 -0.00029 0.00133
F35 -0.00324 -0.00501 0.00163
F36 -0.00334 0.00424 -0.00143
F37 0.00460 0.00609 0.00229
F38 0.00077 -0.00140 -0.00009
F39 -0.00405 -0.00654 0.00137
F40 -0.00606 0.00882 -0.00132
F41 0.00107 0.00185 0.00198
F42 -0.00071 0.00114 0.00136
V1 -0.02177 -0.00107 -0.00319
V2 -0.00533 -0.00051 -0.00020
V3 0.01758 -0.00249 -0.00032
V4 0.36875 -0.00350 0.00546
V5 -0.02059 0.00243 0.00105
V6 -0.00534 -0.00107 0.00056
Mn1 -0.00007 0.00098 -0.00262
Mn2 -0.01241 0.03113 0.02878
Pd1 0.00000 -0.00071 0.00189
Pd2 -0.00903 -0.02622 -0.02373
Pd3 -0.01130 0.02507 0.02292
Pd4 -0.00986 -0.02831 -0.02690

V4 moved by 0.00007 0.01500 0.00001
F1 0.00047 -0.00426 0.00985
F2 0.00004 0.00123 -0.01064
F3 -0.00082 0.00004 -0.00971
F4 -0.00226 0.01240 -0.01820
F5 0.00081 -0.00079 0.00194
F6 0.00185 -0.00128 -0.00457
F7 0.00620 0.01006 -0.00458
F8 -0.00198 0.00175 0.00132
F9 0.02277 0.03698 -0.01067
F10 -0.02023 0.03777 -0.01385
F11 0.00216 0.00234 0.00069
F12 -0.00683 0.01112 -0.00422
F13 -0.00390 -0.00552 0.00047
F14 0.00389 -0.00700 -0.00448
F15 -0.00014 0.00191 0.00460
F16 0.00010 -0.00426 -0.00547
F17 0.00184 0.01424 -0.04095
F18 -0.00030 -0.00150 0.00489
F19 -0.00318 -0.00359 -0.00725
F20 0.00143 -0.00062 0.00209
F21 0.00496 0.00656 -0.00006
F22 -0.00401 0.00651 -0.00390
F23 -0.00148 -0.00225 -0.00019
F24 0.00582 -0.00955 -0.00467
F25 0.00519 0.00776 -0.00526
F26 -0.00535 0.00629 0.00011
F27 0.08179 0.09625 -0.00444
F28 -0.07641 0.10087 -0.00789
F29 0.00006 0.00460 0.00958
F30 -0.00020 0.00494 -0.00567
F31 0.00018 -0.00208 -0.00648
F32 0.00060 -0.00366 0.00978
F33 -0.00224 -0.00117 0.00108
F34 0.00479 -0.00217 -0.00049
F35 -0.00664 -0.01453 0.00389
F36 0.00903 -0.01692 0.00357
F37 -0.00311 -0.00619 -0.00476
F38 0.00241 -0.00420 -0.00077
F39 -0.00782 -0.01521 0.00348
F40 0.00593 -0.01226 0.00259
F41 -0.00655 -0.01197 -0.00578
F42 0.00104 -0.00188 0.00084
V1 0.00003 -0.02627 0.00296
V2 0.00103 0.01531 0.00102
V3 -0.00109 0.04988 -0.00728
V4 -0.00373 -0.38412 0.02058
V5 0.00047 -0.02532 0.00153
V6 0.00199 0.01707 0.00134
Mn1 -0.00521 0.00241 -0.00326
Mn2 -0.01807 0.03495 0.03437
Pd1 0.00220 0.00223 -0.00219
Pd2 0.01314 0.02672 0.02302
Pd3 -0.01372 0.02548 0.02365
Pd4 0.01305 0.03092 0.02842

V4 moved by -0.00007 -0.01500 -0.00001
F1 -0.00004 0.00333 0.00661
F2 0.00010 -0.00155 -0.00459
F3 -0.00008 0.00164 -0.00648
F4 0.00285 -0.01483 0.03918
F5 -0.00064 0.00058 -0.00194
F6 -0.00206 0.00131 0.00413
F7 -0.00559 -0.00729 0.00371
F8 0.00557 -0.00733 -0.00088
F9 -0.02330 -0.03685 0.01052
F10 0.01829 -0.03628 0.01269
F11 -0.00533 -0.00636 -0.00024
F12 0.00397 -0.00651 0.00312
F13 0.00096 0.00141 0.00001
F14 -0.00500 0.00947 0.00564
F15 0.00026 -0.00109 0.01019
F16 -0.00022 0.00343 -0.00933
F17 -0.00071 -0.01258 0.02292
F18 0.00006 0.00060 0.00933
F19 0.00191 0.00353 0.00664
F20 -0.00009 0.00067 -0.00156
F21 -0.00261 -0.00251 -0.00129
F22 0.00759 -0.01064 0.00446
F23 0.00389 0.00534 -0.00042
F24 -0.00323 0.00668 0.00445
F25 -0.00753 -0.01179 0.00657
F26 0.00179 -0.00216 -0.00070
F27 -0.07692 -0.09396 0.00544
F28 0.08130 -0.10394 0.00793
F29 -0.00020 -0.00429 0.00561
F30 -0.00022 -0.00400 -0.01073
F31 0.00011 0.00377 -0.01054
F32 0.00029 0.00199 0.00636
F33 0.00250 0.00113 -0.00062
F34 -0.00500 0.00238 0.00049
F35 0.00980 0.01847 -0.00434
F36 -0.00618 0.01233 -0.00244
F37 0.00604 0.01032 0.00428
F38 -0.00133 0.00180 -0.00035
F39 0.00722 0.01247 -0.00259
F40 -0.00951 0.01777 -0.00302
F41 0.00352 0.00811 0.00529
F42 -0.00273 0.00431 0.00091
V1 -0.00005 0.02630 -0.00294
V2 -0.00101 -0.01533 -0.00095
V3 -0.00030 -0.05230 0.00654
V4 -0.00637 0.38380 -0.02213
V5 0.00091 0.02774 -0.00082
V6 -0.00099 -0.01633 -0.00017
Mn1 0.00395 -0.00233 0.00380
Mn2 0.01901 -0.03485 -0.03473
Pd1 -0.00287 -0.00191 0.00265
Pd2 -0.01229 -0.02700 -0.02343
Pd3 0.01391 -0.02554 -0.02379
Pd4 -0.01341 -0.03115 -0.02846

V4 moved by 0.00497 0.00703 0.01228
F1 0.00084 -0.00255 0.00925
F2 -0.00024 0.00035 -0.01367
F3 -0.00126 0.00097 -0.02201
F4 0.04069 -0.01848 0.27899
F5 -0.00019 0.00249 -0.00256
F6 -0.00014 -0.00674 -0.00189
F7 0.00334 0.00269 -0.00225
F8 -0.00085 0.00310 -0.00186
F9 0.02503 0.02244 0.01222
F10 0.00388 0.01630 0.02306
F11 -0.00378 0.00153 -0.00326
F12 -0.00823 0.00595 -0.00380
F13 -0.00154 -0.00151 -0.00044
F14 0.00355 -0.00656 -0.00407
F15 -0.00092 0.00090 0.00176
F16 0.00048 -0.00253 -0.00610
F17 -0.02288 -0.01921 0.24267
F18 -0.00033 -0.00034 -0.00753
F19 0.00369 -0.00848 -0.00180
F20 0.00006 0.00248 -0.00223
F21 0.00148 0.00679 -0.00386
F22 -0.00474 0.00173 -0.00335
F23 0.00093 0.00177 -0.00101
F24 0.00466 -0.00770 -0.00405
F25 0.00390 -0.00023 -0.00203
F26 -0.00275 0.00766 -0.00326
F27 0.07600 0.07075 0.01459
F28 -0.00498 0.03088 0.02225
F29 -0.00164 0.00258 0.00837
F30 -0.00310 0.00278 -0.00743
F31 -0.00082 -0.00069 -0.01146
F32 -0.00002 -0.00227 0.00516
F33 -0.00313 -0.00127 0.00181
F34 -0.00175 -0.00202 0.00020
F35 -0.00147 -0.00509 0.00213
F36 0.00752 -0.01308 0.00355
F37 -0.00397 -0.00673 -0.00553
F38 0.00032 -0.00006 -0.00174
F39 -0.00363 -0.00803 0.00254
F40 0.00427 -0.00819 0.00261
F41 -0.00696 -0.01141 -0.00541
F42 -0.00117 0.00259 -0.00028
V1 0.00406 -0.01509 0.01191
V2 0.00313 0.00834 0.01861
V3 -0.00698 0.02726 -0.00563
V4 -0.12794 -0.16296 -0.61605
V5 0.01230 -0.01227 0.01085
V6 0.00318 0.00929 0.01948
Mn1 0.00134 -0.01111 0.00970
Mn2 -0.01585 0.02401 0.00214
Pd1 -0.00112 -0.00805 0.00603
Pd2 0.01718 0.03318 0.01575
Pd3 -0.01001 0.01540 0.00136
Pd4 0.02056 0.03845 0.01755

V4 moved by -0.00497 -0.00703 -0.01228
F1 -0.00041 0.00162 0.00720
F2 0.00037 -0.00067 -0.00158
F3 0.00040 0.00067 0.00598
F4 -0.04259 0.02144 -0.28214
F5 0.00036 -0.00270 0.00255
F6 -0.00007 0.00687 0.00140
F7 -0.00271 0.00014 0.00133
F8 0.00446 -0.00871 0.00229
F9 -0.02421 -0.02094 -0.01159
F10 -0.00184 -0.01898 -0.02500
F11 0.00064 -0.00557 0.00373
F12 0.00544 -0.00129 0.00269
F13 -0.00144 -0.00261 0.00097
F14 -0.00464 0.00905 0.00524
F15 0.00105 -0.00007 0.01305
F16 -0.00059 0.00169 -0.00870
F17 0.01948 0.01641 -0.24136
F18 0.00013 -0.00049 0.02162
F19 -0.00491 0.00835 0.00129
F20 0.00128 -0.00243 0.00277
F21 0.00086 -0.00271 0.00252
F22 0.00823 -0.00585 0.00391
F23 0.00149 0.00131 0.00041
F24 -0.00204 0.00476 0.00380
F25 -0.00626 -0.00387 0.00339
F26 -0.00082 -0.00349 0.00268
F27 -0.07409 -0.07005 -0.01566
F28 0.00164 -0.02685 -0.02163
F29 0.00149 -0.00225 0.00688
F30 0.00271 -0.00185 -0.00903
F31 0.00108 0.00236 -0.00559
F32 0.00087 0.00061 0.01105
F33 0.00340 0.00124 -0.00135
F34 0.00149 0.00222 -0.00019
F35 0.00466 0.00914 -0.00258
F36 -0.00466 0.00846 -0.00243
F37 0.00692 0.01082 0.00502
F38 0.00075 -0.00239 0.00063
F39 0.00300 0.00522 -0.00165
F40 -0.00785 0.01373 -0.00301
F41 0.00390 0.00753 0.00491
F42 -0.00050 -0.00015 0.00202
V1 -0.00396 0.01501 -0.01193
V2 -0.00310 -0.00832 -0.01877
V3 0.00558 -0.02968 0.00488
V4 0.13062 0.15905 0.62071
V5 -0.01107 0.01474 -0.01013
V6 -0.00222 -0.00853 -0.01816
Mn1 -0.00261 0.01122 -0.00916
Mn2 0.01698 -0.02413 -0.00290
Pd1 0.00046 0.00838 -0.00557
Pd2 -0.01633 -0.03331 -0.01618
Pd3 0.01006 -0.01532 -0.00119
Pd4 -0.02086 -0.03884 -0.01747

Mn1 moved by 0.01500 0.00000 -0.00004
F1 0.00059 -0.00151 0.00598
F2 -0.00093 -0.00355 -0.00537
F3 -0.00263 0.00542 -0.00542
F4 -0.00001 0.00052 0.00602
F5 0.17679 -0.00194 0.07891
F6 0.00000 0.00005 -0.00057
F7 -0.00249 -0.00149 0.00029
F8 -0.00363 -0.00209 0.00067
F9 0.00204 0.00298 0.00049
F10 0.00054 -0.00039 -0.00054
F11 -0.00050 -0.00502 -0.00234
F12 0.00010 -0.00098 0.00003
F13 -0.00841 -0.00334 0.00060
F14 -0.00273 0.00341 0.00173
F15 -0.00115 -0.00275 0.00935
F16 0.00031 -0.00152 -0.00960
F17 0.00018 0.00174 -0.00946
F18 -0.00180 0.00491 0.01017
F19 -0.00080 -0.00004 -0.00048
F20 0.15792 -0.00182 0.07109
F21 0.00315 -0.00125 -0.00338
F22 0.00365 -0.00534 0.00092
F23 -0.00615 0.00013 -0.00002
F24 -0.00151 0.00117 0.00059
F25 -0.00375 -0.00504 0.00160
F26 -0.00691 0.00262 0.00017
F27 -0.00063 -0.00040 0.00049
F28 -0.00165 0.00255 0.00035
F29 -0.00098 -0.00076 0.01083
F30 -0.00109 -0.00048 -0.00517
F31 -0.00069 0.00221 -0.00484
F32 -0.00033 0.00049 0.01211
F33 0.00005 -0.00002 0.00087
F34 -0.00023 0.00002 0.00082
F35 0.00132 0.00106 0.00003
F36 0.00233 -0.00377 0.00065
F37 0.00316 0.00491 0.00046
F38 0.03049 -0.02401 -0.01946
F39 -0.00066 -0.00245 0.00067
F40 -0.00084 0.00125 -0.00016
F41 -0.00003 0.00046 0.00072
F42 0.03330 -0.02321 -0.02149
V1 0.01326 0.02178 -0.01157
V2 0.01258 -0.01873 -0.01470
V3 -0.00236 0.00429 0.00479
V4 -0.00105 -0.00493 0.00460
V5 0.01581 0.02275 -0.01059
V6 0.01383 -0.01842 -0.01387
Mn1 -0.50140 0.04988 -0.06778
Mn2 0.00205 0.00001 -0.00252
Pd1 0.08303 0.00135 -0.01132
Pd2 -0.00079 -0.00034 -0.00188
Pd3 0.00095 -0.00005 -0.00150
Pd4 -0.00128 -0.00032 -0.00195

Mn1 moved by -0.01500 0.00000 0.00004
F1 -0.00016 0.00056 0.01047
F2 0.00108 0.00317 -0.00983
F3 0.00178 -0.00369 -0.01060
F4 -0.00028 -0.00221 0.01101
F5 -0.16060 0.00157 -0.07132
F6 -0.00029 -0.00002 0.00011
F7 0.00311 0.00431 -0.00119
F8 0.00720 -0.00343 -0.00025
F9 0.00100 0.00086 -0.00008
F10 0.00116 -0.00206 -0.00121
F11 -0.00262 0.00107 0.00267
F12 -0.00299 0.00565 -0.00116
F13 0.00549 -0.00073 -0.00010
F14 0.00170 -0.00108 -0.00064
F15 0.00126 0.00364 0.00542
F16 -0.00043 0.00070 -0.00520
F17 0.00005 -0.00085 -0.00473
F18 0.00153 -0.00585 0.00389
F19 -0.00053 -0.00002 -0.00005
F20 -0.17213 0.00195 -0.07827
F21 -0.00086 0.00523 0.00218
F22 -0.00005 0.00115 -0.00033
F23 0.00853 0.00290 -0.00061
F24 0.00404 -0.00397 -0.00079
F25 0.00139 0.00095 -0.00025
F26 0.00336 0.00146 -0.00073
F27 -0.00179 -0.00272 0.00011
F28 -0.00096 0.00034 -0.00013
F29 0.00085 0.00108 0.00442
F30 0.00065 0.00142 -0.01130
F31 0.00090 -0.00044 -0.01216
F32 0.00128 -0.00221 0.00402
F33 0.00024 0.00000 -0.00041
F34 0.00005 0.00017 -0.00081
F35 0.00188 0.00298 -0.00047
F36 0.00055 -0.00088 0.00048
F37 -0.00023 -0.00084 -0.00097
F38 -0.02898 0.02052 0.01777
F39 0.00003 -0.00035 0.00023
F40 -0.00277 0.00434 -0.00028
F41 -0.00298 -0.00424 -0.00111
F42 -0.03530 0.02673 0.02389
V1 -0.01340 -0.02160 0.01145
V2 -0.01311 0.01889 0.01444
V3 0.00096 -0.00673 -0.00552
V4 0.00006 0.00421 -0.00584
V5 -0.01427 -0.02051 0.01144
V6 -0.01231 0.01896 0.01542
Mn1 0.49960 -0.04967 0.06836
Mn2 -0.00080 -0.00004 0.00200
Pd1 -0.08369 -0.00106 0.01174
Pd2 0.00148 0.00007 0.00145
Pd3 -0.00094 0.00002 0.00149
Pd4 0.00126 0.00028 0.00192

Mn1 moved by 0.00007 0.01500 0.00001
F1 -0.00096 -0.00132 0.00118
F2 -0.00362 -0.00390 -0.00435
F3 0.00432 -0.00364 -0.00936
F4 0.00102 -0.00185 0.01484
F5 -0.00130 0.02429 0.00613
F6 -0.00069 -0.00082 0.00009
F7 -0.00654 -0.00690 0.00237
F8 -0.00483 0.00220 -0.00036
F9 0.00139 0.00140 0.00089
F10 0.00071 -0.00126 0.00052
F11 -0.01549 0.00028 -0.01006
F12 0.00166 -0.00598 0.00210
F13 0.00530 0.00318 0.00136
F14 0.00524 -0.00796 -0.00372
F15 -0.00340 -0.00294 0.00968
F16 -0.00135 -0.00131 -0.01433
F17 0.00002 -0.00035 -0.00126
F18 0.00561 -0.00655 0.00349
F19 -0.00021 -0.00111 -0.00009
F20 0.00160 0.02431 0.00755
F21 -0.01019 0.00367 -0.01319
F22 0.00485 -0.00997 0.00283
F23 0.00795 0.00647 0.00103
F24 0.00778 -0.01031 -0.00317
F25 -0.00775 -0.01068 0.00389
F26 -0.00861 0.00699 -0.00100
F27 -0.00128 -0.00199 0.00131
F28 -0.00092 0.00105 0.00142
F29 -0.00235 -0.00189 0.01485
F30 -0.00231 -0.00166 -0.00110
F31 0.00214 -0.00217 -0.01686
F32 0.00261 -0.00355 -0.00065
F33 0.00076 -0.00077 -0.00004
F34 -0.00058 -0.00111 -0.00018
F35 0.00099 0.00152 -0.00195
F36 0.00134 -0.00270 -0.00033
F37 -0.00149 -0.00601 -0.00362
F38 -0.01317 0.06472 0.06235
F39 -0.00109 -0.00211 -0.00092
F40 -0.00193 0.00241 -0.00119
F41 -0.00486 -0.00970 -0.00385
F42 -0.02067 0.07485 0.07808
V1 0.03602 0.03708 -0.02017
V2 -0.03181 0.03575 0.02141
V3 0.00314 0.00199 0.01805
V4 -0.00147 0.00200 -0.01518
V5 0.03890 0.03835 -0.01863
V6 -0.03059 0.03530 0.02261
Mn1 0.04640 -0.27010 -0.13321
Mn2 0.00066 0.00726 0.00055
Pd1 -0.00149 -0.01422 -0.00206
Pd2 0.00054 0.00682 0.00076
Pd3 -0.00016 0.00533 0.00058
Pd4 0.00017 0.00761 0.00091

Mn1 moved by -0.00007 -0.01500 -0.00001
F1 0.00138 0.00039 0.01527
F2 0.00369 0.00354 -0.01078
F3 -0.00528 0.00535 -0.00672
F4 -0.00132 0.00014 0.00218
F5 0.00053 -0.02452 -0.00664
F6 0.00040 0.00085 -0.00054
F7 0.00715 0.00967 -0.00326
F8 0.00852 -0.00788 0.00082
F9 0.00164 0.00243 -0.00050
F10 0.00099 -0.00117 -0.00226
F11 0.01159 -0.00583 0.01210
F12 -0.00449 0.01061 -0.00324
F13 -0.00831 -0.00741 -0.00091
F14 -0.00633 0.01035 0.00483
F15 0.00358 0.00380 0.00505
F16 0.00125 0.00048 -0.00047
F17 0.00022 0.00126 -0.01294
F18 -0.00573 0.00559 0.01058
F19 -0.00113 0.00106 -0.00044
F20 0.00064 -0.02425 -0.00656
F21 0.01323 0.00167 0.01030
F22 -0.00131 0.00584 -0.00224
F23 -0.00546 -0.00326 -0.00160
F24 -0.00517 0.00745 0.00295
F25 0.00540 0.00664 -0.00255
F26 0.00496 -0.00276 0.00039
F27 -0.00113 -0.00111 -0.00069
F28 -0.00169 0.00183 -0.00121
F29 0.00221 0.00222 0.00037
F30 0.00189 0.00259 -0.01535
F31 -0.00186 0.00390 -0.00018
F32 -0.00173 0.00185 0.01679
F33 -0.00046 0.00074 0.00049
F34 0.00041 0.00131 0.00020
F35 0.00219 0.00251 0.00151
F36 0.00154 -0.00196 0.00145
F37 0.00440 0.01014 0.00314
F38 0.01649 -0.07102 -0.06888
F39 0.00047 -0.00069 0.00181
F40 -0.00168 0.00319 0.00076
F41 0.00184 0.00584 0.00342
F42 0.01684 -0.06914 -0.07079
V1 -0.03578 -0.03709 0.01992
V2 0.03201 -0.03571 -0.02169
V3 -0.00454 -0.00442 -0.01877
V4 0.00048 -0.00272 0.01396
V5 -0.03779 -0.03594 0.01957
V6 0.03136 -0.03463 -0.02104
Mn1 -0.04764 0.27113 0.13363
Mn2 0.00060 -0.00736 -0.00110
Pd1 0.00082 0.01455 0.00253
Pd2 0.00013 -0.00715 -0.00123
Pd3 0.00017 -0.00532 -0.00058
Pd4 -0.00017 -0.00759 -0.00088

Mn1 moved by 0.00497 0.00703 0.01228
F1 -0.00136 -0.00250 -0.00116
F2 -0.00099 -0.00190 0.00207
F3 0.00369 -0.00152 -0.00049
F4 -0.00054 0.00039 0.00684
F5 0.10713 0.01513 0.07528
F6 -0.00033 -0.00037 -0.00014
F7 0.00034 0.00089 0.00069
F8 0.00030 -0.00128 0.00189
F9 0.00098 0.00143 -0.00088
F10 0.00090 -0.00107 -0.00253
F11 0.00273 0.00093 0.00764
F12 -0.00093 0.00141 0.00054
F13 0.00292 0.00092 0.00297
F14 0.00540 -0.00708 -0.00286
F15 -0.00059 -0.00128 0.01591
F16 -0.00172 -0.00250 -0.01681
F17 -0.00011 0.00152 -0.00863
F18 0.00352 -0.00394 0.01492
F19 -0.00053 -0.00053 -0.00054
F20 0.09982 0.01575 0.07399
F21 0.00666 0.00539 0.00818
F22 0.00210 -0.00258 0.00131
F23 0.00582 0.00473 0.00323
F24 0.00819 -0.01003 -0.00177
F25 -0.00086 -0.00219 0.00174
F26 -0.00306 0.00356 0.00126
F27 -0.00173 -0.00176 -0.00080
F28 -0.00153 0.00185 -0.00142
F29 -0.00001 0.00052 0.00964
F30 -0.00023 0.00064 -0.00593
F31 0.00259 -0.00252 -0.01432
F32 0.00255 -0.00363 0.00160
F33 0.00070 -0.00040 -0.00081
F34 -0.00006 -0.00041 -0.00133
F35 0.00016 0.00036 -0.00289
F36 0.00113 -0.00281 -0.00127
F37 -0.00102 -0.00483 -0.00221
F38 -0.00259 0.06653 0.08777
F39 -0.00162 -0.00280 -0.00201
F40 -0.00219 0.00238 -0.00218
F41 -0.00427 -0.00832 -0.00263
F42 -0.00925 0.07936 0.10816
V1 -0.00335 -0.00464 -0.01864
V2 -0.03365 0.03722 0.00463
V3 0.00556 0.00720 0.02530
V4 0.00126 -0.00367 0.00440
V5 -0.00073 -0.00046 -0.01742
V6 -0.03360 0.03911 0.00189
Mn1 -0.19929 -0.21957 -0.34879
Mn2 -0.00073 0.00405 0.00554
Pd1 0.04079 -0.00744 -0.02022
Pd2 0.00156 0.00356 0.00344
Pd3 -0.00100 0.00292 0.00388
Pd4 0.00108 0.00430 0.00393

Mn1 moved by -0.00497 -0.00703 -0.01228
F1 0.00177 0.00154 0.01756
F2 0.00110 0.00156 -0.01717
F3 -0.00461 0.00321 -0.01569
F4 0.00026 -0.00209 0.01022
F5 -0.09968 -0.01581 -0.07333
F6 0.00003 0.00039 -0.00031
F7 0.00023 0.00185 -0.00157
F8 0.00331 -0.00435 -0.00145
F9 0.00205 0.00239 0.00128
F10 0.00079 -0.00134 0.00077
F11 -0.00602 -0.00496 -0.00735
F12 -0.00192 0.00317 -0.00165
F13 -0.00592 -0.00510 -0.00251
F14 -0.00649 0.00948 0.00396
F15 0.00073 0.00213 -0.00122
F16 0.00163 0.00171 0.00205
F17 0.00034 -0.00062 -0.00559
F18 -0.00372 0.00301 -0.00069
F19 -0.00081 0.00049 0.00000
F20 -0.10594 -0.01530 -0.07570
F21 -0.00420 -0.00125 -0.00937
F22 0.00145 -0.00151 -0.00073
F23 -0.00335 -0.00158 -0.00380
F24 -0.00559 0.00716 0.00157
F25 -0.00145 -0.00181 -0.00041
F26 -0.00051 0.00064 -0.00184
F27 -0.00068 -0.00133 0.00141
F28 -0.00108 0.00101 0.00163
F29 -0.00011 -0.00018 0.00557
F30 -0.00021 0.00028 -0.01051
F31 -0.00229 0.00423 -0.00266
F32 -0.00167 0.00196 0.01451
F33 -0.00041 0.00037 0.00127
F34 -0.00011 0.00062 0.00133
F35 0.00303 0.00368 0.00242
F36 0.00178 -0.00188 0.00241
F37 0.00394 0.00896 0.00171
F38 0.00671 -0.07555 -0.09485
F39 0.00099 -0.00002 0.00292
F40 -0.00144 0.00325 0.00173
F41 0.00125 0.00447 0.00223
F42 0.00433 -0.07007 -0.09954
V1 0.00315 0.00428 0.01852
V2 0.03380 -0.03735 -0.00462
V3 -0.00696 -0.00962 -0.02602
V4 -0.00226 0.00295 -0.00564
V5 0.00235 0.00324 0.01825
V6 0.03441 -0.03823 -0.00067
Mn1 0.19845 0.21942 0.34869
Mn2 0.00197 -0.00419 -0.00603
Pd1 -0.04147 0.00777 0.02068
Pd2 -0.00087 -0.00392 -0.00387
Pd3 0.00102 -0.00288 -0.00392
Pd4 -0.00110 -0.00425 -0.00396

Pd1 moved by 0.01500 0.00000 -0.00004
F1 0.00042 0.00012 0.00946
F2 -0.00081 0.00239 -0.00880
F3 -0.00165 -0.00225 -0.00981
F4 -0.00012 -0.00160 0.00978
F5 0.05024 -0.00145 -0.03700
F6 -0.00016 0.00000 -0.00003
F7 0.00150 0.00395 -0.00087
F8 0.00650 -0.00471 0.00695
F9 0.00127 0.00128 -0.00017
F10 0.00117 -0.00181 -0.00117
F11 -0.00590 -0.00104 -0.00062
F12 -0.00309 0.00453 -0.00107
F13 0.01068 0.00986 0.01336
F14 0.00052 -0.00073 -0.00039
F15 -0.00058 0.00307 0.00605
F16 0.00014 0.00025 -0.00615
F17 0.00027 -0.00030 -0.00596
F18 -0.00176 -0.00325 0.00536
F19 -0.00046 -0.00002 -0.00012
F20 0.05956 -0.00006 -0.03780
F21 -0.00346 0.00288 -0.00148
F22 0.00011 -0.00013 -0.00010
F23 0.01129 0.01319 0.01177
F24 0.00249 -0.00358 -0.00076
F25 -0.00028 0.00047 0.00010
F26 0.00207 0.00028 0.00552
F27 -0.00143 -0.00220 -0.00004
F28 -0.00096 0.00070 -0.00013
F29 -0.00082 0.00085 0.00556
F30 -0.00100 0.00122 -0.01031
F31 -0.00065 -0.00005 -0.01111
F32 -0.00042 -0.00173 0.00552
F33 0.00011 0.00001 -0.00027
F34 -0.00017 0.00015 -0.00062
F35 0.00211 0.00279 -0.00044
F36 0.00124 -0.00164 0.00031
F37 -0.00061 0.00037 -0.00059
F38 -0.00676 0.00034 -0.00045
F39 0.00021 -0.00058 0.00026
F40 -0.00208 0.00354 -0.00046
F41 -0.00299 -0.00331 -0.00073
F42 -0.00809 0.00286 0.00113
V1 0.01084 -0.01712 0.00757
V2 0.00989 0.01266 0.00952
V3 -0.00167 -0.00425 -0.00283
V4 -0.00084 0.00218 -0.00292
V5 0.01030 -0.01677 0.00829
V6 0.00967 0.01295 0.01014
Mn1 0.08280 -0.00151 0.01771
Mn2 -0.00050 0.00017 0.00155
Pd1 -0.22915 -0.01297 0.00355
Pd2 0.00104 -0.00011 0.00099
Pd3 -0.00075 0.00010 0.00124
Pd4 0.00074 0.00002 0.00152

Pd1 moved by -0.01500 0.00000 0.00004
F1 0.00001 -0.00107 0.00699
F2 0.00093 -0.00273 -0.00640
F3 0.00072 0.00394 -0.00627
F4 -0.00016 -0.00011 0.00725
F5 -0.05727 0.00138 0.04014
F6 -0.00013 0.00003 -0.00043
F7 -0.00088 -0.00115 -0.00003
F8 -0.00279 -0.00118 -0.00636
F9 0.00177 0.00256 0.00057
F10 0.00053 -0.00063 -0.00058
F11 0.00274 -0.00289 0.00102
F12 0.00024 0.00010 -0.00005
F13 -0.01361 -0.01424 -0.01302
F14 -0.00162 0.00312 0.00150
F15 0.00073 -0.00223 0.00872
F16 -0.00026 -0.00107 -0.00865
F17 -0.00004 0.00119 -0.00823
F18 0.00156 0.00232 0.00876
F19 -0.00088 -0.00003 -0.00042
F20 -0.05060 0.00015 0.03550
F21 0.00578 0.00110 0.00019
F22 0.00344 -0.00401 0.00068
F23 -0.00882 -0.00978 -0.01221
F24 0.00012 0.00073 0.00055
F25 -0.00209 -0.00453 0.00124
F26 -0.00576 0.00417 -0.00620
F27 -0.00099 -0.00091 0.00064
F28 -0.00165 0.00218 0.00035
F29 0.00066 -0.00052 0.00968
F30 0.00060 -0.00030 -0.00614
F31 0.00096 0.00178 -0.00591
F32 0.00129 0.00003 0.01063
F33 0.00019 -0.00004 0.00073
F34 0.00000 0.00006 0.00063
F35 0.00108 0.00125 -0.00001
F36 0.00165 -0.00302 0.00082
F37 0.00351 0.00374 0.00009
F38 0.00793 -0.00276 -0.00068
F39 -0.00084 -0.00223 0.00064
F40 -0.00154 0.00206 0.00002
F41 -0.00001 -0.00050 0.00034
F42 0.00632 -0.00039 0.00065
V1 -0.01056 0.01713 -0.00769
V2 -0.00960 -0.01266 -0.00972
V3 0.00027 0.00182 0.00210
V4 -0.00015 -0.00290 0.00168
V5 -0.00917 0.01923 -0.00743
V6 -0.00897 -0.01226 -0.00874
Mn1 -0.08406 0.00160 -0.01716
Mn2 0.00175 -0.00025 -0.00207
Pd1 0.22803 0.01305 -0.00351
Pd2 -0.00036 -0.00020 -0.00144
Pd3 0.00077 -0.00010 -0.00126
Pd4 -0.00075 -0.00002 -0.00153

Pd1 moved by 0.00007 0.01500 0.00001
F1 0.00065 -0.00100 0.00330
F2 0.00373 -0.00377 -0.00528
F3 -0.00519 -0.00325 -0.01041
F4 -0.00002 -0.00153 0.01311
F5 0.00010 0.00903 0.00050
F6 -0.00050 -0.00061 -0.00001
F7 -0.00188 -0.00436 0.00159
F8 0.00727 0.01411 -0.02291
F9 0.00152 0.00182 0.00109
F10 0.00080 -0.00158 0.00002
F11 0.00317 0.00084 -0.00021
F12 0.00370 -0.00418 0.00154
F13 0.00244 0.03823 0.04496
F14 0.00208 -0.00535 -0.00267
F15 0.00375 -0.00339 0.01073
F16 0.00030 -0.00101 -0.01229
F17 -0.00078 -0.00042 -0.00207
F18 -0.00405 -0.00364 0.00556
F19 -0.00017 -0.00095 -0.00010
F20 0.00087 0.00902 0.00035
F21 0.00614 0.00521 -0.00117
F22 0.00708 -0.00850 0.00237
F23 0.00478 0.04231 0.04530
F24 0.00370 -0.00769 -0.00279
F25 -0.00310 -0.00816 0.00301
F26 0.00462 0.02303 -0.02537
F27 -0.00156 -0.00205 0.00141
F28 -0.00124 0.00120 0.00096
F29 0.00227 -0.00190 0.01317
F30 0.00210 -0.00177 -0.00271
F31 -0.00277 -0.00088 -0.01518
F32 -0.00284 -0.00301 0.00132
F33 0.00055 -0.00055 0.00001
F34 -0.00057 -0.00090 -0.00008
F35 0.00196 0.00208 -0.00131
F36 0.00204 -0.00291 -0.00052
F37 -0.00337 -0.00440 -0.00255
F38 -0.00468 0.00411 0.00124
F39 -0.00014 -0.00147 -0.00040
F40 -0.00118 0.00205 -0.00125
F41 -0.00543 -0.00800 -0.00286
F42 -0.00557 0.00610 0.00231
V1 -0.03113 0.03121 -0.01481
V2 0.02741 0.02647 0.01512
V3 -0.00298 0.00103 0.01302
V4 0.00034 0.00172 -0.01219
V5 -0.02791 0.03284 -0.01528
V6 0.02675 0.02720 0.01548
Mn1 0.00096 -0.01435 -0.00119
Mn2 0.00042 0.00693 0.00039
Pd1 -0.01453 -0.19883 -0.04363
Pd2 0.00039 0.00437 0.00024
Pd3 -0.00020 0.00494 0.00059
Pd4 -0.00012 0.00451 0.00055

Pd1 moved by -0.00007 -0.01500 -0.00001
F1 -0.00022 0.00007 0.01316
F2 -0.00353 0.00341 -0.00987
F3 0.00435 0.00492 -0.00569
F4 -0.00026 -0.00018 0.00393
F5 0.00022 -0.00924 -0.00067
F6 0.00021 0.00064 -0.00045
F7 0.00247 0.00713 -0.00249
F8 -0.00286 -0.02139 0.02537
F9 0.00151 0.00201 -0.00069
F10 0.00090 -0.00085 -0.00176
F11 -0.00636 -0.00487 0.00065
F12 -0.00655 0.00879 -0.00267
F13 -0.00654 -0.04457 -0.04772
F14 -0.00318 0.00777 0.00379
F15 -0.00369 0.00423 0.00400
F16 -0.00043 0.00018 -0.00252
F17 0.00100 0.00131 -0.01212
F18 0.00377 0.00273 0.00859
F19 -0.00117 0.00090 -0.00043
F20 0.00033 -0.00895 0.00036
F21 -0.00378 -0.00116 -0.00016
F22 -0.00354 0.00440 -0.00180
F23 -0.00114 -0.03679 -0.04261
F24 -0.00110 0.00481 0.00257
F25 0.00078 0.00414 -0.00167
F26 -0.00914 -0.01664 0.02257
F27 -0.00085 -0.00105 -0.00080
F28 -0.00137 0.00167 -0.00075
F29 -0.00240 0.00221 0.00204
F30 -0.00253 0.00271 -0.01374
F31 0.00304 0.00259 -0.00184
F32 0.00374 0.00133 0.01485
F33 -0.00026 0.00052 0.00045
F34 0.00040 0.00110 0.00009
F35 0.00122 0.00195 0.00087
F36 0.00084 -0.00175 0.00165
F37 0.00628 0.00852 0.00206
F38 0.00580 -0.00655 -0.00235
F39 -0.00048 -0.00133 0.00129
F40 -0.00242 0.00355 0.00081
F41 0.00242 0.00418 0.00246
F42 0.00385 -0.00365 -0.00057
V1 0.03105 -0.03118 0.01458
V2 -0.02753 -0.02657 -0.01539
V3 0.00157 -0.00346 -0.01375
V4 -0.00133 -0.00244 0.01094
V5 0.02943 -0.03045 0.01628
V6 -0.02567 -0.02640 -0.01406
Mn1 -0.00222 0.01444 0.00173
Mn2 0.00084 -0.00704 -0.00094
Pd1 0.01392 0.19840 0.04425
Pd2 0.00029 -0.00470 -0.00068
Pd3 0.00020 -0.00493 -0.00058
Pd4 0.00011 -0.00450 -0.00057

Pd1 moved by 0.00497 0.00703 0.01228
F1 0.00090 -0.00135 0.00280
F2 0.00067 0.00002 -0.00169
F3 -0.00386 -0.00365 -0.00321
F4 0.00001 -0.00067 0.00857
F5 0.00176 0.00456 0.00760
F6 -0.00020 -0.00028 -0.00007
F7 0.00086 0.00288 0.00009
F8 0.00029 -0.00251 0.01922
F9 0.00119 0.00130 -0.00124
F10 0.00138 -0.00192 -0.00179
F11 -0.00365 -0.00050 0.00137
F12 -0.00311 0.00420 -0.00003
F13 0.00482 0.04713 0.07456
F14 0.00224 -0.00565 -0.00234
F15 0.00100 0.00080 0.01429
F16 0.00056 -0.00136 -0.01296
F17 0.00043 0.00066 -0.00722
F18 -0.00419 -0.00401 0.01135
F19 -0.00017 -0.00047 -0.00026
F20 0.00309 0.00460 0.00672
F21 -0.00083 0.00358 0.00043
F22 0.00039 -0.00076 0.00077
F23 0.00733 0.05546 0.07363
F24 0.00404 -0.00859 -0.00213
F25 -0.00095 -0.00102 0.00117
F26 -0.00279 0.00115 0.01615
F27 -0.00131 -0.00188 -0.00107
F28 -0.00075 0.00080 -0.00077
F29 -0.00027 0.00056 0.00800
F30 -0.00062 0.00104 -0.00792
F31 -0.00293 -0.00153 -0.01544
F32 -0.00320 -0.00370 0.00127
F33 0.00028 -0.00022 -0.00100
F34 -0.00056 -0.00035 -0.00139
F35 0.00227 0.00230 -0.00191
F36 0.00223 -0.00292 -0.00167
F37 -0.00549 -0.00519 -0.00164
F38 -0.00725 0.00351 0.00317
F39 0.00040 -0.00091 -0.00110
F40 -0.00100 0.00209 -0.00241
F41 -0.00698 -0.00852 -0.00254
F42 -0.00815 0.00540 0.00413
V1 0.00857 -0.01286 -0.00873
V2 0.03604 0.03595 0.00524
V3 -0.00486 0.00252 0.01587
V4 -0.00156 -0.00053 0.00068
V5 0.01029 -0.01477 -0.01000
V6 0.03523 0.03613 0.00804
Mn1 0.01808 -0.00905 -0.01025
Mn2 -0.00119 0.00409 0.00438
Pd1 -0.07992 -0.13318 -0.20093
Pd2 0.00160 0.00233 0.00381
Pd3 -0.00141 0.00270 0.00345
Pd4 0.00122 0.00256 0.00491

Pd1 moved by -0.00497 -0.00703 -0.01228
F1 -0.00046 0.00041 0.01365
F2 -0.00053 -0.00033 -0.01349
F3 0.00302 0.00536 -0.01295
F4 -0.00029 -0.00105 0.00848
F5 -0.00141 -0.00476 -0.00774
F6 -0.00009 0.00030 -0.00038
F7 -0.00027 -0.00012 -0.00099
F8 0.00352 -0.00371 -0.01847
F9 0.00184 0.00251 0.00165
F10 0.00031 -0.00050 0.00005
F11 0.00047 -0.00353 -0.00091
F12 0.00028 0.00040 -0.00108
F13 -0.00992 -0.05781 -0.08082
F14 -0.00333 0.00809 0.00346
F15 -0.00090 0.00001 0.00045
F16 -0.00070 0.00054 -0.00183
F17 -0.00020 0.00024 -0.00700
F18 0.00391 0.00308 0.00284
F19 -0.00117 0.00042 -0.00028
F20 -0.00187 -0.00454 -0.00605
F21 0.00319 0.00050 -0.00178
F22 0.00315 -0.00334 -0.00020
F23 -0.00287 -0.04597 -0.06811
F24 -0.00145 0.00569 0.00191
F25 -0.00138 -0.00301 0.00016
F26 -0.00091 0.00347 -0.01677
F27 -0.00110 -0.00120 0.00168
F28 -0.00185 0.00207 0.00098
F29 0.00011 -0.00023 0.00722
F30 0.00022 -0.00013 -0.00851
F31 0.00321 0.00323 -0.00156
F32 0.00409 0.00203 0.01485
F33 0.00001 0.00018 0.00146
F34 0.00039 0.00056 0.00139
F35 0.00092 0.00175 0.00146
F36 0.00065 -0.00174 0.00281
F37 0.00843 0.00932 0.00114
F38 0.00844 -0.00598 -0.00434
F39 -0.00103 -0.00191 0.00200
F40 -0.00260 0.00351 0.00195
F41 0.00394 0.00469 0.00214
F42 0.00636 -0.00291 -0.00233
V1 -0.00843 0.01265 0.00869
V2 -0.03624 -0.03618 -0.00537
V3 0.00347 -0.00495 -0.01660
V4 0.00057 -0.00019 -0.00192
V5 -0.00904 0.01746 0.01077
V6 -0.03402 -0.03518 -0.00670
Mn1 -0.01933 0.00914 0.01080
Mn2 0.00246 -0.00423 -0.00492
Pd1 0.07917 0.13376 0.20169
Pd2 -0.00092 -0.00268 -0.00425
Pd3 0.00141 -0.00266 -0.00345
Pd4 -0.00123 -0.00253 -0.00495

Pd3 moved by 0.01500 0.00000 -0.00004
F1 -0.00085 -0.00308 0.00960
F2 0.00037 -0.00077 -0.00883
F3 -0.00016 0.00155 -0.00925
F4 -0.00174 0.00198 0.00976
F5 0.00005 -0.00009 -0.00014
F6 0.05841 -0.00272 0.04235
F7 0.00455 0.00524 -0.00797
F8 0.00261 -0.00516 0.00056
F9 -0.00305 0.00024 -0.00066
F10 -0.00067 0.00032 -0.00018
F11 -0.00317 -0.00376 0.00078
F12 -0.00546 0.00266 -0.00034
F13 -0.00110 -0.00132 0.00042
F14 -0.00075 0.00171 0.00092
F15 -0.00076 -0.00026 0.00939
F16 -0.00090 -0.00110 -0.00542
F17 -0.00099 0.00107 -0.00438
F18 -0.00121 0.00015 0.00981
F19 -0.00078 -0.00005 0.00031
F20 0.00056 0.00000 0.00084
F21 0.00110 0.00157 -0.00045
F22 0.00237 -0.00294 0.00045
F23 0.00223 0.00396 0.00023
F24 0.01124 -0.01478 -0.01656
F25 -0.00127 -0.00251 0.00089
F26 -0.00121 0.00123 -0.00014
F27 -0.00017 0.00088 0.00084
F28 0.00871 -0.01151 -0.01608
F29 0.00023 -0.00046 0.00640
F30 -0.00126 -0.00217 -0.00680
F31 -0.00144 0.00372 -0.00720
F32 0.00073 -0.00012 0.00691
F33 0.06605 -0.00297 0.04630
F34 -0.00012 0.00011 -0.00013
F35 -0.00001 0.00025 0.00034
F36 -0.00258 -0.00196 0.00078
F37 0.00184 0.00281 -0.00007
F38 0.00035 -0.00070 -0.00020
F39 0.00386 0.00218 -0.00695
F40 -0.00099 0.00043 0.00013
F41 -0.00617 -0.00371 -0.00115
F42 -0.00235 0.00273 0.00156
V1 -0.00146 0.00283 0.00243
V2 -0.00065 -0.00247 0.00232
V3 0.01089 0.01481 -0.00841
V4 0.01089 -0.01432 -0.00940
V5 0.01209 0.01724 -0.00781
V6 0.01174 -0.01354 -0.00834
Mn1 0.00030 -0.00012 -0.00125
Mn2 0.00159 -0.00022 -0.00181
Pd1 -0.00110 -0.00004 -0.00107
Pd2 -0.00044 -0.00036 -0.00154
Pd3 -0.23387 0.02082 -0.00446
Pd4 0.06394 0.00272 -0.01731

Pd3 moved by 0.00007 0.01500 0.00001
F1 -0.00330 -0.00395 0.01055
F2 -0.00064 -0.00078 -0.01269
F3 0.00066 -0.00006 -0.00282
F4 0.00342 -0.00392 0.00722
F5 0.00046 -0.00091 0.00013
F6 -0.00139 0.00615 -0.00141
F7 -0.00441 0.02677 -0.02924
F8 0.00369 -0.00851 0.00211
F9 0.00610 0.00647 0.00154
F10 0.00449 -0.00720 -0.00361
F11 -0.00660 -0.00809 0.00271
F12 -0.00691 0.00613 -0.00094
F13 -0.00160 -0.00244 0.00111
F14 -0.00060 0.00109 0.00171
F15 -0.00212 -0.00166 0.01294
F16 -0.00223 -0.00248 -0.00185
F17 0.00304 -0.00109 -0.01341
F18 0.00281 -0.00198 0.00077
F19 -0.00108 -0.00093 -0.00033
F20 0.00026 -0.00088 0.00020
F21 0.00099 0.00186 -0.00196
F22 0.00171 -0.00225 -0.00047
F23 -0.00093 -0.00430 -0.00285
F24 -0.00446 0.03909 0.04561
F25 -0.00137 -0.00222 -0.00062
F26 -0.00187 0.00191 -0.00105
F27 -0.00332 -0.00740 -0.00226
F28 -0.00846 0.04441 0.04921
F29 -0.00078 -0.00045 0.00254
F30 -0.00378 -0.00305 -0.00583
F31 0.00367 -0.00220 -0.00976
F32 0.00155 -0.00173 0.01333
F33 -0.00127 0.00618 -0.00122
F34 0.00029 -0.00071 0.00014
F35 -0.00346 -0.00411 0.00227
F36 -0.00402 0.00151 0.00017
F37 0.00134 0.00169 0.00061
F38 0.00050 -0.00132 0.00059
F39 -0.00606 0.02164 -0.02590
F40 0.00013 -0.00295 0.00167
F41 0.00307 0.00267 0.00118
F42 0.00281 -0.00477 -0.00187
V1 0.00197 0.00182 0.01347
V2 -0.00166 0.00204 -0.01236
V3 0.03001 0.02845 -0.01602
V4 -0.02556 0.02523 0.01367
V5 0.03148 0.03094 -0.01552
V6 -0.02451 0.02591 0.01471
Mn1 -0.00067 0.00536 0.00079
Mn2 0.00061 0.00529 0.00022
Pd1 -0.00024 0.00508 0.00064
Pd2 0.00043 0.00478 0.00018
Pd3 0.01961 -0.21232 -0.03819
Pd4 -0.00180 -0.00785 0.00018

Pd3 moved by 0.00497 0.00703 0.01228
F1 -0.00066 -0.00199 0.01460
F2 -0.00090 -0.00157 -0.01405
F3 -0.00073 0.00158 -0.00895
F4 0.00263 -0.00251 0.01360
F5 0.00024 -0.00048 -0.00014
F6 0.03812 0.00107 0.04099
F7 0.00359 0.00107 0.01236
F8 0.00211 -0.00318 0.00098
F9 0.00557 0.00538 0.00260
F10 0.00475 -0.00665 -0.00296
F11 -0.00109 -0.00189 0.00101
F12 -0.00198 0.00343 0.00050
F13 -0.00181 -0.00223 -0.00050
F14 -0.00052 0.00119 -0.00039
F15 -0.00018 0.00035 0.00914
F16 -0.00032 -0.00050 -0.00566
F17 0.00272 -0.00117 -0.01204
F18 0.00248 -0.00208 0.00211
F19 -0.00076 -0.00043 -0.00122
F20 0.00058 -0.00038 -0.00069
F21 0.00031 0.00092 -0.00265
F22 0.00151 -0.00225 -0.00104
F23 -0.00068 -0.00375 -0.00184
F24 -0.00103 0.04124 0.06451
F25 -0.00205 -0.00316 -0.00130
F26 -0.00209 0.00193 -0.00163
F27 -0.00306 -0.00684 -0.00123
F28 -0.00590 0.04839 0.06888
F29 -0.00105 -0.00127 0.00115
F30 -0.00109 -0.00104 -0.00177
F31 0.00290 -0.00080 -0.00343
F32 0.00017 -0.00009 0.00723
F33 0.04147 0.00056 0.04233
F34 0.00007 -0.00028 -0.00013
F35 0.00206 0.00211 0.00057
F36 0.00089 -0.00125 0.00163
F37 0.00113 0.00189 -0.00100
F38 0.00058 -0.00120 -0.00150
F39 0.00282 -0.00186 0.01309
F40 -0.00148 0.00238 0.00055
F41 0.00245 0.00143 0.00211
F42 0.00307 -0.00423 -0.00123
V1 0.00408 0.00560 0.01769
V2 0.00107 -0.00189 0.00285
V3 -0.00245 -0.00301 -0.01340
V4 -0.02738 0.02660 0.00083
V5 -0.00122 -0.00082 -0.01279
V6 -0.02625 0.02726 0.00205
Mn1 -0.00156 0.00295 0.00415
Mn2 -0.00028 0.00289 0.00356
Pd1 0.00049 0.00286 0.00276
Pd2 0.00116 0.00257 0.00229
Pd3 -0.07179 -0.12391 -0.21795
Pd4 0.02926 -0.00296 -0.02663

Pd4 moved by 0.01500 0.00000 -0.00004
F1 -0.00083 0.00305 0.00607
F2 0.00046 0.00077 -0.00571
F3 -0.00044 -0.00039 -0.00580
F4 -0.00168 -0.00555 0.00522
F5 0.00036 -0.00011 0.00024
F6 0.18959 0.00890 -0.08941
F7 -0.00484 0.00085 -0.00077
F8 -0.00032 -0.00027 -0.00034
F9 0.04538 0.03045 0.02069
F10 0.00193 -0.00317 -0.00183
F11 -0.00030 0.00092 -0.00039
F12 0.00371 0.00301 0.00465
F13 -0.00166 -0.00295 0.00012
F14 -0.00015 0.00045 0.00032
F15 -0.00110 0.00125 0.00483
F16 -0.00121 0.00042 -0.01000
F17 -0.00038 -0.00031 -0.00964
F18 -0.00070 -0.00129 0.00453
F19 -0.00082 0.00004 -0.00094
F20 0.00052 0.00008 -0.00041
F21 0.00185 0.00311 -0.00074
F22 0.00156 -0.00122 0.00011
F23 -0.00067 0.00012 -0.00082
F24 -0.00490 -0.00067 -0.00066
F25 -0.00052 -0.00096 0.00060
F26 -0.00203 0.00294 -0.00047
F27 -0.00299 -0.00293 -0.00021
F28 -0.00753 0.00216 -0.00047
F29 0.00032 0.00108 0.00952
F30 -0.00127 0.00394 -0.01036
F31 -0.00143 -0.00381 -0.01168
F32 0.00046 -0.00206 0.01036
F33 0.17433 0.00814 -0.08068
F34 0.00019 0.00009 0.00025
F35 0.00290 0.00497 -0.00084
F36 0.00660 -0.00178 0.00586
F37 0.00128 0.00119 -0.00037
F38 0.00096 -0.00197 -0.00080
F39 -0.00549 -0.00193 0.00011
F40 -0.00393 0.00534 -0.00078
F41 0.04192 0.02536 0.01940
F42 0.00024 -0.00079 -0.00010
V1 -0.00141 -0.00443 -0.00428
V2 -0.00053 0.00388 -0.00492
V3 0.01313 -0.02107 0.00949
V4 0.00901 0.01271 0.01335
V5 0.01460 -0.01850 0.01007
V6 0.01051 0.01351 0.01422
Mn1 -0.00191 0.00024 0.00201
Mn2 -0.00062 0.00011 0.00144
Pd1 0.00042 0.00006 0.00148
Pd2 0.00108 -0.00029 0.00101
Pd3 0.06402 -0.00211 0.01114
Pd4 -0.53768 -0.06059 0.08633

Pd4 moved by 0.00007 0.01500 0.00001
F1 0.00447 -0.00453 0.01180
F2 0.00089 -0.00087 -0.01351
F3 -0.00034 0.00020 -0.00322
F4 -0.00576 -0.00665 0.00549
F5 0.00071 -0.00108 0.00018
F6 0.00929 0.03146 0.00107
F7 0.00629 0.00556 -0.00123
F8 0.00746 -0.00982 0.00228
F9 0.02163 0.09118 0.08412
F10 0.00348 -0.00800 -0.00420
F11 -0.00370 -0.00839 0.00270
F12 0.00603 0.01567 -0.02209
F13 -0.00180 -0.00240 0.00156
F14 -0.00070 0.00093 0.00153
F15 0.00287 -0.00183 0.01345
F16 0.00276 -0.00266 -0.00134
F17 -0.00266 -0.00310 -0.01457
F18 -0.00290 -0.00400 -0.00039
F19 -0.00130 -0.00115 -0.00042
F20 0.00004 -0.00109 0.00011
F21 0.00184 0.00227 -0.00193
F22 0.00273 -0.00290 -0.00102
F23 -0.00424 -0.00577 -0.00314
F24 -0.00509 0.00293 0.00102
F25 -0.00052 -0.00180 -0.00059
F26 -0.00085 0.00126 -0.00161
F27 -0.00663 -0.00885 -0.00253
F28 -0.00774 0.00583 0.00123
F29 0.00076 -0.00055 0.00172
F30 0.00411 -0.00362 -0.00455
F31 -0.00539 -0.00490 -0.01146
F32 0.00056 -0.00148 0.01294
F33 0.00981 0.03158 0.00114
F34 0.00054 -0.00088 0.00019
F35 -0.00056 -0.00440 0.00225
F36 0.00983 0.00923 -0.01900
F37 0.00114 0.00173 0.00107
F38 0.00040 -0.00147 0.00042
F39 0.00565 0.00276 -0.00034
F40 0.00390 -0.00429 0.00185
F41 0.01642 0.08327 0.07767
F42 0.00179 -0.00555 -0.00243
V1 -0.00420 0.00269 0.01595
V2 0.00035 0.00210 -0.01192
V3 -0.03417 0.03139 -0.01652
V4 0.02786 0.03063 0.01769
V5 -0.03281 0.03378 -0.01607
V6 0.02874 0.03131 0.01862
Mn1 -0.00094 0.00763 0.00127
Mn2 0.00033 0.00757 0.00074
Pd1 -0.00031 0.00465 0.00076
Pd2 0.00036 0.00436 0.00029
Pd3 0.00302 -0.00788 -0.00018
Pd4 -0.06345 -0.33206 -0.12686

Pd4 moved by 0.00497 0.00703 0.01228
F1 0.00127 -0.00029 0.01621
F2 0.00123 -0.00129 -0.01439
F3 -0.00033 0.00105 -0.00805
F4 -0.00437 -0.00705 0.01332
F5 0.00065 -0.00058 0.00004
F6 0.01163 0.01946 0.04000
F7 -0.00177 0.00250 0.00081
F8 -0.00014 -0.00082 0.00092
F9 0.03270 0.11340 0.14603
F10 0.00377 -0.00824 -0.00379
F11 -0.00095 -0.00034 0.00080
F12 -0.00442 0.00611 0.01796
F13 -0.00144 -0.00223 -0.00146
F14 0.00008 0.00044 -0.00045
F15 -0.00046 0.00113 0.00753
F16 -0.00054 0.00027 -0.00724
F17 -0.00319 -0.00360 -0.01444
F18 -0.00339 -0.00446 -0.00029
F19 -0.00128 -0.00054 -0.00188
F20 0.00005 -0.00048 -0.00136
F21 0.00210 0.00246 -0.00261
F22 0.00288 -0.00282 -0.00218
F23 -0.00655 -0.00692 -0.00240
F24 -0.00703 0.00198 0.00252
F25 -0.00026 -0.00163 -0.00127
F26 -0.00070 0.00135 -0.00279
F27 -0.00897 -0.01004 -0.00179
F28 -0.00979 0.00488 0.00275
F29 0.00111 -0.00098 0.00082
F30 0.00086 0.00067 -0.00014
F31 -0.00401 -0.00527 -0.00375
F32 0.00056 -0.00064 0.00813
F33 0.01148 0.01934 0.04039
F34 0.00048 -0.00039 0.00006
F35 0.00218 0.00362 0.00036
F36 -0.00123 0.00064 0.01954
F37 0.00148 0.00187 -0.00196
F38 0.00117 -0.00195 -0.00156
F39 -0.00240 -0.00031 0.00171
F40 -0.00368 0.00469 0.00051
F41 0.02615 0.09823 0.13413
F42 0.00207 -0.00575 -0.00203
V1 -0.00583 0.00444 0.01961
V2 -0.00159 -0.00056 0.00147
V3 0.01093 -0.01857 -0.01225
V4 0.03818 0.04187 0.00780
V5 0.01251 -0.01649 -0.01160
V6 0.03883 0.04220 0.00895
Mn1 -0.00277 0.00436 0.00548
Mn2 -0.00150 0.00436 0.00493
Pd1 0.00118 0.00265 0.00507
Pd2 0.00185 0.00240 0.00458
Pd3 0.00823 -0.00416 -0.01744
Pd4 -0.13704 -0.27996 -0.39532
```

### The stretched cell

Its vectors, as rows in Å, are:

```
 7.4599   0.0030  -0.0103
 0.0572  11.1210   0.0059
 3.7144   5.2286   9.2632
```

It returned this stress in GPa, positive in tension:

```
0.2800  0.0001  0.0008
0.0001  0.2797  0.0010
0.0008  0.0010  0.2789
```

So its pressure is -0.2729 GPa from the relaxed cell's -0.0066, at a volume +1.20% from it. The largest force left on an atom is 7.3 meV/Å. Its displaced cells returned these forces in eV/Å, with the shifts in Å:

```
at rest
F1 0.00014 -0.00053 0.00719
F2 0.00010 -0.00002 -0.00659
F3 -0.00018 0.00078 -0.00684
F4 -0.00028 -0.00065 0.00728
F5 0.00011 -0.00016 0.00022
F6 -0.00015 0.00002 -0.00028
F7 0.00022 0.00139 -0.00048
F8 0.00173 -0.00279 0.00029
F9 0.00151 0.00176 0.00004
F10 0.00083 -0.00116 -0.00089
F11 -0.00154 -0.00200 0.00026
F12 -0.00137 0.00233 -0.00064
F13 -0.00144 -0.00194 0.00018
F14 -0.00055 0.00110 0.00058
F15 0.00000 0.00031 0.00643
F16 0.00000 -0.00031 -0.00643
F17 -0.00011 0.00020 -0.00581
F18 0.00011 -0.00020 0.00581
F19 -0.00061 -0.00004 -0.00013
F20 0.00061 0.00004 0.00013
F21 0.00111 0.00200 -0.00076
F22 0.00175 -0.00211 0.00030
F23 0.00122 0.00138 -0.00013
F24 0.00131 -0.00145 -0.00025
F25 -0.00111 -0.00200 0.00076
F26 -0.00175 0.00211 -0.00030
F27 -0.00122 -0.00138 0.00013
F28 -0.00131 0.00145 0.00025
F29 -0.00010 0.00002 0.00659
F30 -0.00014 0.00053 -0.00719
F31 0.00028 0.00065 -0.00728
F32 0.00018 -0.00078 0.00684
F33 0.00015 -0.00002 0.00028
F34 -0.00011 0.00016 -0.00022
F35 0.00154 0.00200 -0.00026
F36 0.00137 -0.00233 0.00064
F37 0.00144 0.00194 -0.00018
F38 0.00055 -0.00110 -0.00058
F39 -0.00022 -0.00139 0.00048
F40 -0.00173 0.00279 -0.00029
F41 -0.00151 -0.00176 -0.00004
F42 -0.00083 0.00116 0.00089
V1 0.00000 0.00000 0.00000
V2 0.00000 0.00000 0.00000
V3 -0.00073 -0.00125 -0.00032
V4 0.00014 -0.00035 -0.00063
V5 0.00073 0.00125 0.00032
V6 -0.00014 0.00035 0.00063
Mn1 -0.00065 0.00003 0.00029
Mn2 0.00065 -0.00003 -0.00029
Pd1 -0.00037 0.00012 0.00019
Pd2 0.00037 -0.00012 -0.00019
Pd3 0.00000 0.00000 0.00000
Pd4 0.00000 0.00000 0.00000

F1 moved by 0.01500 0.00001 -0.00002
F1 -0.04111 -0.00112 -0.00476
F2 -0.00029 -0.00003 -0.00648
F3 -0.00005 0.00080 -0.00671
F4 -0.00043 -0.00066 0.00719
F5 -0.00019 -0.00009 0.00029
F6 -0.00061 -0.00008 -0.00026
F7 0.00055 0.00178 -0.00060
F8 0.00186 -0.00292 0.00028
F9 0.00125 0.00128 -0.00004
F10 0.00066 -0.00073 -0.00089
F11 -0.00137 -0.00178 0.00025
F12 -0.00099 0.00179 -0.00044
F13 -0.00112 -0.00184 0.00000
F14 -0.00008 0.00096 0.00012
F15 0.00003 0.00031 0.00644
F16 0.01169 -0.00033 -0.00637
F17 -0.00024 0.00017 -0.00578
F18 0.00046 -0.00023 0.00599
F19 -0.00128 0.00013 -0.00030
F20 0.00073 0.00010 0.00026
F21 0.00103 0.00188 -0.00061
F22 0.00217 -0.00273 0.00055
F23 0.00324 0.00101 -0.00140
F24 0.00307 -0.00130 -0.00097
F25 -0.00102 -0.00190 0.00069
F26 -0.00168 0.00200 -0.00029
F27 -0.00164 -0.00195 -0.00007
F28 -0.00158 0.00181 0.00028
F29 -0.00010 -0.00001 0.00660
F30 -0.00006 0.00052 -0.00721
F31 0.00163 0.00057 -0.00665
F32 0.00070 -0.00081 0.00711
F33 0.00060 -0.00006 0.00024
F34 0.00056 0.00025 -0.00027
F35 0.00497 0.01100 -0.01725
F36 0.00441 -0.01499 -0.01601
F37 0.00195 0.00224 0.00023
F38 0.00061 -0.00089 -0.00028
F39 0.00630 0.01303 0.01860
F40 0.00354 -0.00836 0.01686
F41 0.00038 -0.00312 0.00078
F42 0.00060 0.00218 0.00248
V1 -0.00028 0.00046 -0.00038
V2 -0.00148 -0.00023 -0.00041
V3 0.01050 0.00009 0.01003
V4 0.00145 -0.00013 -0.00053
V5 -0.00022 0.00131 0.00032
V6 -0.00591 0.00040 -0.00048
Mn1 -0.00031 -0.00101 -0.00097
Mn2 -0.00025 -0.00218 0.00126
Pd1 -0.00017 0.00059 0.00072
Pd2 -0.00041 0.00217 -0.00165
Pd3 -0.00103 -0.00347 0.00130
Pd4 -0.00105 0.00413 -0.00082

F1 moved by -0.01500 -0.00001 0.00002
F1 0.04165 0.00015 0.02156
F2 0.00049 -0.00003 -0.00669
F3 -0.00032 0.00076 -0.00697
F4 -0.00014 -0.00063 0.00737
F5 0.00042 -0.00024 0.00014
F6 0.00032 0.00012 -0.00031
F7 -0.00009 0.00100 -0.00036
F8 0.00159 -0.00267 0.00029
F9 0.00178 0.00224 0.00012
F10 0.00101 -0.00158 -0.00090
F11 -0.00171 -0.00223 0.00027
F12 -0.00175 0.00287 -0.00084
F13 -0.00175 -0.00205 0.00035
F14 -0.00102 0.00124 0.00104
F15 -0.00003 0.00031 0.00639
F16 -0.01171 -0.00035 -0.00705
F17 0.00003 0.00023 -0.00584
F18 -0.00025 -0.00016 0.00561
F19 0.00006 -0.00019 0.00004
F20 0.00049 -0.00003 -0.00001
F21 0.00120 0.00212 -0.00091
F22 0.00133 -0.00148 0.00004
F23 -0.00074 0.00171 0.00109
F24 -0.00042 -0.00156 0.00046
F25 -0.00120 -0.00209 0.00081
F26 -0.00182 0.00221 -0.00031
F27 -0.00080 -0.00081 0.00032
F28 -0.00103 0.00109 0.00021
F29 -0.00011 0.00005 0.00657
F30 -0.00021 0.00054 -0.00717
F31 -0.00109 0.00072 -0.00791
F32 -0.00033 -0.00076 0.00656
F33 -0.00031 0.00003 0.00033
F34 -0.00078 0.00008 -0.00017
F35 -0.00186 -0.00716 0.01703
F36 -0.00159 0.01054 0.01759
F37 0.00092 0.00165 -0.00059
F38 0.00049 -0.00132 -0.00090
F39 -0.00674 -0.01552 -0.01722
F40 -0.00699 0.01374 -0.01710
F41 -0.00346 -0.00032 -0.00088
F42 -0.00231 0.00007 -0.00076
V1 0.00028 -0.00047 0.00042
V2 0.00149 0.00024 0.00043
V3 -0.01231 -0.00274 -0.01376
V4 -0.00117 -0.00057 -0.00072
V5 0.00167 0.00120 0.00037
V6 0.00563 0.00028 0.00178
Mn1 -0.00099 0.00114 0.00161
Mn2 0.00154 0.00208 -0.00184
Pd1 -0.00056 -0.00031 -0.00031
Pd2 0.00114 -0.00242 0.00127
Pd3 0.00104 0.00344 -0.00133
Pd4 0.00104 -0.00417 0.00077

F1 moved by 0.00008 0.01500 0.00001
F1 -0.00068 -0.04384 -0.01915
F2 0.00010 -0.00036 -0.00758
F3 -0.00023 0.00076 -0.00700
F4 -0.00028 -0.00011 0.00726
F5 0.00032 0.00028 0.00114
F6 -0.00065 0.00314 -0.00081
F7 0.00079 0.00231 -0.00080
F8 0.00127 -0.00209 0.00024
F9 0.00206 0.00299 0.00043
F10 0.00045 -0.00002 -0.00071
F11 -0.00106 -0.00125 0.00016
F12 -0.00206 0.00342 -0.00103
F13 -0.00167 -0.00206 0.00052
F14 0.00001 0.00053 -0.00016
F15 -0.00002 0.00044 0.00611
F16 0.00009 0.01139 -0.00593
F17 -0.00007 0.00061 -0.00568
F18 0.00009 -0.00059 0.00568
F19 -0.00048 0.00029 -0.00049
F20 0.00086 0.00017 0.00051
F21 0.00115 0.00204 -0.00059
F22 0.00141 -0.00150 0.00008
F23 -0.00014 0.00078 0.00052
F24 0.00259 -0.00237 -0.00101
F25 -0.00098 -0.00169 0.00057
F26 -0.00185 0.00221 -0.00021
F27 -0.00067 -0.00026 0.00030
F28 -0.00186 0.00268 0.00060
F29 -0.00012 0.00013 0.00677
F30 -0.00015 0.00080 -0.00709
F31 0.00034 -0.00005 -0.00718
F32 0.00026 -0.00131 0.00713
F33 0.00001 0.00010 0.00032
F34 -0.00022 0.00033 -0.00037
F35 0.00945 0.00432 -0.01659
F36 -0.00999 0.00561 0.01990
F37 0.00101 0.00144 -0.00063
F38 0.00065 -0.00098 -0.00023
F39 0.01244 0.00543 0.01828
F40 -0.01138 0.00685 -0.01687
F41 -0.00321 -0.00219 -0.00106
F42 0.00039 0.00107 0.00178
V1 0.00026 -0.00063 -0.00010
V2 0.00006 0.00141 -0.00008
V3 0.00078 0.01372 0.01903
V4 -0.00002 -0.00411 -0.00090
V5 0.00085 -0.00158 0.00069
V6 -0.00008 0.00474 0.00089
Mn1 -0.00169 -0.00085 -0.00129
Mn2 -0.00026 -0.00201 0.00148
Pd1 0.00023 -0.00045 -0.00084
Pd2 0.00108 -0.00222 0.00140
Pd3 -0.00255 -0.00348 0.00131
Pd4 0.00336 -0.00399 0.00129

F1 moved by -0.00008 -0.01500 -0.00001
F1 0.00106 0.04311 0.03572
F2 0.00011 0.00030 -0.00560
F3 -0.00016 0.00081 -0.00669
F4 -0.00030 -0.00120 0.00733
F5 -0.00011 -0.00063 -0.00074
F6 0.00035 -0.00295 0.00021
F7 -0.00034 0.00046 -0.00016
F8 0.00219 -0.00350 0.00034
F9 0.00097 0.00053 -0.00035
F10 0.00122 -0.00229 -0.00108
F11 -0.00202 -0.00276 0.00036
F12 -0.00068 0.00122 -0.00026
F13 -0.00120 -0.00184 -0.00017
F14 -0.00111 0.00166 0.00131
F15 0.00003 0.00018 0.00672
F16 -0.00012 -0.01202 -0.00750
F17 -0.00012 -0.00020 -0.00594
F18 0.00010 0.00019 0.00593
F19 -0.00074 -0.00035 0.00021
F20 0.00036 -0.00010 -0.00025
F21 0.00107 0.00196 -0.00093
F22 0.00208 -0.00270 0.00051
F23 0.00262 0.00199 -0.00080
F24 0.00004 -0.00052 0.00052
F25 -0.00124 -0.00230 0.00094
F26 -0.00165 0.00200 -0.00039
F27 -0.00178 -0.00251 -0.00004
F28 -0.00075 0.00023 -0.00010
F29 -0.00009 -0.00009 0.00641
F30 -0.00013 0.00025 -0.00729
F31 0.00024 0.00135 -0.00738
F32 0.00012 -0.00026 0.00654
F33 0.00028 -0.00013 0.00026
F34 0.00000 0.00000 -0.00006
F35 -0.00651 -0.00025 0.01634
F36 0.01244 -0.01021 -0.01815
F37 0.00185 0.00245 0.00026
F38 0.00045 -0.00123 -0.00094
F39 -0.01260 -0.00820 -0.01692
F40 0.00810 -0.00123 0.01659
F41 0.00015 -0.00130 0.00097
F42 -0.00209 0.00124 -0.00001
V1 -0.00026 0.00062 0.00015
V2 -0.00005 -0.00140 0.00011
V3 -0.00233 -0.01683 -0.02264
V4 0.00030 0.00342 -0.00039
V5 0.00060 0.00411 -0.00001
V6 -0.00020 -0.00406 0.00038
Mn1 0.00042 0.00096 0.00193
Mn2 0.00154 0.00191 -0.00207
Pd1 -0.00098 0.00072 0.00126
Pd2 -0.00034 0.00197 -0.00179
Pd3 0.00252 0.00346 -0.00133
Pd4 -0.00332 0.00396 -0.00133

F1 moved by 0.00495 0.00696 0.01233
F1 -0.02490 -0.04318 -0.36652
F2 -0.00009 -0.00094 0.00417
F3 -0.00002 0.00096 -0.00539
F4 -0.00036 -0.00043 0.00672
F5 0.00052 0.00158 0.00247
F6 -0.00018 -0.00127 -0.00118
F7 0.00065 0.00205 -0.00072
F8 0.00085 -0.00128 0.00019
F9 0.00134 0.00202 -0.00023
F10 0.00109 -0.00205 -0.00153
F11 -0.00053 -0.00028 0.00014
F12 -0.00167 0.00281 -0.00090
F13 -0.00120 -0.00019 0.00191
F14 -0.00104 0.00073 0.00113
F15 0.00002 0.00052 0.00891
F16 0.00541 0.00761 0.02212
F17 -0.00019 0.00017 -0.00521
F18 0.00020 -0.00085 0.00693
F19 -0.00124 -0.00116 0.00018
F20 0.00133 0.00096 0.00157
F21 0.00140 0.00233 0.00018
F22 0.00359 -0.00473 0.00169
F23 -0.00105 0.00213 0.00169
F24 0.00144 -0.00409 -0.00126
F25 -0.00237 -0.00397 0.00201
F26 -0.00216 0.00255 0.00040
F27 -0.00173 -0.00229 -0.00053
F28 -0.00152 0.00215 0.00017
F29 -0.00009 -0.00004 0.00933
F30 -0.00013 0.00073 -0.00673
F31 0.00105 0.00026 -0.00889
F32 0.00082 -0.00092 0.00845
F33 0.00099 0.00001 -0.00039
F34 0.00010 -0.00032 -0.00033
F35 -0.00595 -0.00686 -0.00400
F36 -0.01558 0.01310 0.00866
F37 0.00238 0.00190 0.00062
F38 0.00010 0.00131 0.00156
F39 0.02123 0.02107 0.01776
F40 0.00803 -0.01221 0.00518
F41 -0.00062 -0.00621 -0.00106
F42 0.00188 0.00378 0.00431
V1 -0.00046 0.00226 -0.01214
V2 -0.00095 -0.00155 -0.00466
V3 0.01196 0.02038 0.30580
V4 0.00079 -0.00076 -0.00034
V5 0.00044 -0.00196 -0.00264
V6 -0.00197 0.00465 -0.00024
Mn1 -0.00287 -0.00640 -0.00628
Mn2 0.00243 0.00418 -0.00097
Pd1 0.00095 -0.00405 -0.00378
Pd2 -0.00125 0.00420 -0.00150
Pd3 -0.00047 -0.00081 0.00592
Pd4 -0.00043 0.00241 0.00728

F1 moved by -0.00495 -0.00696 -0.01233
F1 0.02552 0.04216 0.35648
F2 0.00032 0.00095 -0.01747
F3 -0.00036 0.00061 -0.00827
F4 -0.00022 -0.00087 0.00786
F5 -0.00030 -0.00193 -0.00205
F6 -0.00009 0.00123 0.00060
F7 -0.00022 0.00070 -0.00024
F8 0.00261 -0.00430 0.00039
F9 0.00168 0.00148 0.00029
F10 0.00059 -0.00027 -0.00027
F11 -0.00255 -0.00373 0.00040
F12 -0.00104 0.00181 -0.00038
F13 -0.00168 -0.00369 -0.00154
F14 -0.00007 0.00144 0.00002
F15 -0.00002 0.00010 0.00400
F16 -0.00513 -0.00782 -0.03397
F17 -0.00001 0.00023 -0.00641
F18 -0.00001 0.00045 0.00472
F19 0.00001 0.00108 -0.00045
F20 -0.00011 -0.00088 -0.00129
F21 0.00083 0.00168 -0.00170
F22 -0.00010 0.00053 -0.00109
F23 0.00351 0.00068 -0.00191
F24 0.00113 0.00117 0.00078
F25 0.00015 -0.00003 -0.00050
F26 -0.00134 0.00166 -0.00100
F27 -0.00073 -0.00049 0.00078
F28 -0.00109 0.00076 0.00031
F29 -0.00012 0.00009 0.00384
F30 -0.00014 0.00032 -0.00762
F31 -0.00048 0.00105 -0.00566
F32 -0.00044 -0.00066 0.00522
F33 -0.00068 -0.00005 0.00095
F34 -0.00032 0.00065 -0.00011
F35 0.00903 0.01086 0.00314
F36 0.01789 -0.01748 -0.00739
F37 0.00050 0.00197 -0.00097
F38 0.00102 -0.00350 -0.00270
F39 -0.02081 -0.02300 -0.01619
F40 -0.01139 0.01756 -0.00593
F41 -0.00240 0.00270 0.00099
F42 -0.00367 -0.00148 -0.00255
V1 0.00045 -0.00230 0.01214
V2 0.00093 0.00158 0.00464
V3 -0.01451 -0.02426 -0.28305
V4 -0.00050 0.00009 -0.00092
V5 0.00102 0.00453 0.00321
V6 0.00179 -0.00405 0.00141
Mn1 0.00158 0.00645 0.00685
Mn2 -0.00113 -0.00424 0.00042
Pd1 -0.00170 0.00425 0.00413
Pd2 0.00198 -0.00442 0.00114
Pd3 0.00054 0.00090 -0.00584
Pd4 0.00031 -0.00230 -0.00722

F2 moved by 0.01500 0.00001 -0.00002
F1 -0.00025 -0.00052 0.00707
F2 -0.04142 -0.00073 -0.01234
F3 -0.00033 0.00079 -0.00688
F4 -0.00017 -0.00065 0.00726
F5 -0.00074 0.00012 0.00006
F6 -0.00041 0.00000 -0.00024
F7 0.00033 0.00150 -0.00046
F8 0.00200 -0.00319 0.00041
F9 0.00158 0.00161 -0.00020
F10 0.00128 -0.00129 -0.00136
F11 -0.00134 -0.00176 0.00016
F12 -0.00120 0.00212 -0.00062
F13 -0.00178 -0.00241 0.00009
F14 -0.00079 0.00162 0.00065
F15 0.00007 0.00030 0.00641
F16 0.00000 -0.00033 -0.00646
F17 0.00037 0.00022 -0.00607
F18 0.00124 -0.00017 0.00529
F19 0.00006 0.00008 -0.00019
F20 0.00131 0.00014 0.00013
F21 0.00524 0.01525 0.01576
F22 0.00727 -0.01267 0.01809
F23 0.00339 0.00083 0.00083
F24 0.00382 -0.00077 0.00152
F25 0.00256 0.00790 -0.01674
F26 0.00283 -0.01156 -0.01789
F27 -0.00069 -0.00109 0.00053
F28 -0.00107 0.00148 0.00048
F29 0.01161 0.00008 0.00691
F30 -0.00013 0.00051 -0.00715
F31 0.00067 0.00064 -0.00721
F32 0.00005 -0.00079 0.00682
F33 0.00017 -0.00002 0.00027
F34 -0.00076 0.00033 -0.00039
F35 0.00169 0.00219 -0.00036
F36 0.00142 -0.00239 0.00062
F37 0.00105 0.00143 -0.00035
F38 0.00033 -0.00061 -0.00057
F39 -0.00029 -0.00147 0.00056
F40 -0.00138 0.00223 -0.00007
F41 0.00001 -0.00272 -0.00153
F42 0.00070 0.00187 0.00023
V1 0.01134 0.00103 0.00574
V2 0.00134 0.00010 0.00000
V3 -0.00098 -0.00093 -0.00041
V4 -0.00125 -0.00037 -0.00039
V5 -0.00001 0.00143 0.00030
V6 -0.00592 0.00047 0.00107
Mn1 -0.00161 -0.00352 0.00152
Mn2 -0.00025 -0.00231 0.00143
Pd1 -0.00124 0.00367 -0.00079
Pd2 -0.00039 0.00220 -0.00143
Pd3 0.00027 -0.00068 -0.00086
Pd4 0.00039 0.00080 0.00077

F2 moved by -0.01500 -0.00001 0.00002
F1 0.00053 -0.00052 0.00729
F2 0.04149 0.00050 -0.00335
F3 -0.00006 0.00078 -0.00680
F4 -0.00040 -0.00065 0.00732
F5 0.00096 -0.00045 0.00036
F6 0.00011 0.00004 -0.00032
F7 0.00013 0.00128 -0.00050
F8 0.00145 -0.00240 0.00017
F9 0.00144 0.00193 0.00029
F10 0.00039 -0.00104 -0.00043
F11 -0.00174 -0.00225 0.00037
F12 -0.00155 0.00254 -0.00067
F13 -0.00109 -0.00148 0.00026
F14 -0.00032 0.00056 0.00051
F15 -0.00006 0.00032 0.00646
F16 0.00000 -0.00029 -0.00640
F17 -0.00057 0.00018 -0.00553
F18 -0.00106 -0.00024 0.00631
F19 -0.00129 -0.00016 -0.00008
F20 -0.00009 -0.00007 0.00013
F21 -0.00296 -0.01148 -0.01761
F22 -0.00379 0.00866 -0.01785
F23 -0.00088 0.00189 -0.00106
F24 -0.00112 -0.00208 -0.00193
F25 -0.00483 -0.01175 0.01795
F26 -0.00636 0.01552 0.01693
F27 -0.00175 -0.00169 -0.00027
F28 -0.00154 0.00144 0.00003
F29 -0.01183 0.00001 0.00683
F30 -0.00014 0.00054 -0.00718
F31 -0.00009 0.00066 -0.00735
F32 0.00034 -0.00078 0.00686
F33 0.00012 -0.00001 0.00031
F34 0.00053 -0.00002 -0.00004
F35 0.00138 0.00180 -0.00015
F36 0.00131 -0.00226 0.00068
F37 0.00182 0.00245 0.00000
F38 0.00078 -0.00158 -0.00058
F39 -0.00015 -0.00130 0.00040
F40 -0.00207 0.00334 -0.00050
F41 -0.00307 -0.00073 0.00152
F42 -0.00241 0.00038 0.00157
V1 -0.01119 -0.00080 -0.00259
V2 -0.00134 -0.00010 0.00000
V3 -0.00047 -0.00158 -0.00027
V4 0.00153 -0.00032 -0.00092
V5 0.00146 0.00108 0.00028
V6 0.00562 0.00023 0.00019
Mn1 0.00030 0.00362 -0.00089
Mn2 0.00156 0.00228 -0.00202
Pd1 0.00052 -0.00340 0.00121
Pd2 0.00112 -0.00242 0.00105
Pd3 -0.00027 0.00064 0.00083
Pd4 -0.00039 -0.00084 -0.00081

F2 moved by 0.00008 0.01500 0.00001
F1 0.00013 -0.00085 0.00623
F2 -0.00076 -0.04596 -0.04229
F3 -0.00019 0.00134 -0.00689
F4 -0.00027 -0.00067 0.00719
F5 0.00082 0.00316 -0.00028
F6 -0.00046 0.00055 0.00069
F7 0.00063 0.00200 -0.00053
F8 0.00112 -0.00179 -0.00005
F9 0.00151 0.00198 0.00043
F10 0.00134 -0.00171 -0.00158
F11 -0.00106 -0.00118 -0.00007
F12 -0.00180 0.00299 -0.00070
F13 -0.00090 -0.00072 0.00050
F14 -0.00098 0.00224 0.00079
F15 0.00000 0.00057 0.00651
F16 0.00000 -0.00021 -0.00625
F17 -0.00012 -0.00029 -0.00547
F18 0.00014 -0.00088 0.00575
F19 -0.00066 0.00012 -0.00030
F20 0.00074 0.00026 0.00006
F21 0.01300 0.01027 0.01760
F22 -0.00756 0.00044 -0.01604
F23 -0.00035 0.00057 -0.00104
F24 0.00301 -0.00205 0.00061
F25 0.00751 0.00088 -0.01680
F26 -0.01321 0.00926 0.01721
F27 -0.00158 -0.00183 -0.00028
F28 -0.00107 0.00139 0.00061
F29 -0.00001 0.01182 0.00883
F30 -0.00017 0.00064 -0.00730
F31 0.00028 0.00028 -0.00740
F32 0.00020 -0.00040 0.00694
F33 -0.00014 0.00007 0.00062
F34 -0.00003 0.00044 -0.00056
F35 0.00167 0.00229 -0.00043
F36 0.00131 -0.00225 0.00075
F37 0.00189 0.00296 -0.00009
F38 0.00001 0.00038 -0.00009
F39 -0.00018 -0.00133 0.00060
F40 -0.00199 0.00330 -0.00046
F41 -0.00266 -0.00183 0.00077
F42 0.00061 0.00044 -0.00017
V1 0.00097 0.01693 0.02882
V2 -0.00010 -0.00371 -0.00024
V3 -0.00060 -0.00180 -0.00053
V4 -0.00004 0.00095 -0.00085
V5 0.00089 -0.00135 0.00050
V6 -0.00036 0.00473 0.00112
Mn1 -0.00384 -0.00362 0.00185
Mn2 -0.00020 -0.00194 0.00162
Pd1 0.00212 -0.00339 0.00153
Pd2 0.00102 -0.00202 0.00113
Pd3 -0.00063 -0.00065 -0.00118
Pd4 0.00094 -0.00078 -0.00141

F2 moved by -0.00008 -0.01500 -0.00001
F1 0.00014 -0.00019 0.00814
F2 0.00096 0.04545 0.02701
F3 -0.00017 0.00024 -0.00679
F4 -0.00030 -0.00062 0.00739
F5 -0.00062 -0.00366 0.00073
F6 0.00015 -0.00048 -0.00122
F7 -0.00017 0.00078 -0.00043
F8 0.00234 -0.00379 0.00062
F9 0.00152 0.00156 -0.00034
F10 0.00032 -0.00060 -0.00020
F11 -0.00202 -0.00282 0.00059
F12 -0.00095 0.00167 -0.00059
F13 -0.00198 -0.00316 -0.00014
F14 -0.00012 -0.00006 0.00036
F15 0.00001 0.00006 0.00637
F16 -0.00001 -0.00041 -0.00661
F17 -0.00009 0.00069 -0.00614
F18 0.00007 0.00048 0.00585
F19 -0.00056 -0.00020 0.00003
F20 0.00047 -0.00018 0.00020
F21 -0.01109 -0.00634 -0.01959
F22 0.01092 -0.00473 0.01639
F23 0.00282 0.00218 0.00080
F24 -0.00037 -0.00086 -0.00108
F25 -0.00958 -0.00494 0.01801
F26 0.00998 -0.00507 -0.01823
F27 -0.00086 -0.00093 0.00053
F28 -0.00154 0.00153 -0.00011
F29 -0.00019 -0.01179 0.00491
F30 -0.00011 0.00042 -0.00704
F31 0.00028 0.00101 -0.00716
F32 0.00017 -0.00117 0.00673
F33 0.00042 -0.00010 -0.00004
F34 -0.00019 -0.00013 0.00013
F35 0.00139 0.00170 -0.00009
F36 0.00143 -0.00240 0.00054
F37 0.00098 0.00092 -0.00028
F38 0.00109 -0.00257 -0.00108
F39 -0.00027 -0.00145 0.00036
F40 -0.00145 0.00226 -0.00010
F41 -0.00038 -0.00167 -0.00083
F42 -0.00231 0.00185 0.00196
V1 -0.00093 -0.01607 -0.02594
V2 0.00009 0.00371 0.00025
V3 -0.00085 -0.00069 -0.00015
V4 0.00032 -0.00166 -0.00043
V5 0.00056 0.00384 0.00008
V6 0.00006 -0.00402 0.00015
Mn1 0.00258 0.00371 -0.00123
Mn2 0.00152 0.00191 -0.00220
Pd1 -0.00287 0.00365 -0.00113
Pd2 -0.00030 0.00180 -0.00151
Pd3 0.00061 0.00063 0.00114
Pd4 -0.00092 0.00075 0.00136

F2 moved by 0.00495 0.00696 0.01233
F1 0.00010 -0.00153 0.01802
F2 -0.01853 -0.04943 -0.35747
F3 -0.00029 0.00101 -0.00749
F4 -0.00009 -0.00045 0.00868
F5 -0.00014 -0.00132 -0.00125
F6 -0.00100 0.00158 0.00177
F7 0.00108 0.00281 -0.00057
F8 0.00136 -0.00222 0.00004
F9 0.00237 0.00420 0.00196
F10 0.00025 -0.00148 -0.00025
F11 -0.00151 -0.00194 0.00024
F12 -0.00223 0.00378 -0.00078
F13 -0.00148 -0.00146 0.00005
F14 -0.00027 0.00014 0.00000
F15 0.00000 0.00052 0.00671
F16 0.00014 -0.00035 -0.00370
F17 -0.00018 0.00018 -0.00425
F18 0.00051 -0.00046 0.00339
F19 -0.00044 -0.00053 -0.00022
F20 0.00037 0.00017 -0.00081
F21 0.01980 0.02478 0.01505
F22 0.01254 -0.01730 0.00764
F23 0.00277 -0.00156 -0.00063
F24 0.00574 -0.00031 0.00278
F25 -0.00834 -0.01104 -0.00301
F26 -0.01807 0.01551 0.00606
F27 -0.00015 -0.00117 0.00101
F28 -0.00137 0.00319 0.00208
F29 0.00372 0.00692 0.03479
F30 -0.00013 0.00072 -0.00461
F31 0.00049 0.00010 -0.00629
F32 0.00023 -0.00082 0.00739
F33 -0.00060 0.00057 0.00140
F34 -0.00071 -0.00097 0.00015
F35 0.00026 0.00007 0.00098
F36 0.00101 -0.00188 0.00132
F37 0.00095 0.00101 -0.00094
F38 0.00041 -0.00015 -0.00087
F39 0.00014 -0.00102 0.00122
F40 0.00010 0.00006 0.00115
F41 -0.00281 0.00031 0.00221
F42 -0.00050 -0.00203 -0.00090
V1 0.00816 0.03079 0.28426
V2 0.00036 -0.00043 0.00046
V3 -0.00155 0.00104 -0.01230
V4 -0.00101 -0.00227 -0.00514
V5 0.00090 -0.00168 -0.00252
V6 -0.00338 0.00423 0.00122
Mn1 -0.00085 -0.00037 0.00869
Mn2 0.00254 0.00423 -0.00123
Pd1 -0.00030 0.00140 0.00564
Pd2 -0.00126 0.00433 -0.00152
Pd3 -0.00118 -0.00457 -0.00452
Pd4 0.00210 -0.00488 -0.00512

F2 moved by -0.00495 -0.00696 -0.01233
F1 0.00015 0.00042 -0.00351
F2 0.01765 0.04992 0.36884
F3 -0.00008 0.00056 -0.00618
F4 -0.00048 -0.00084 0.00587
F5 0.00038 0.00108 0.00169
F6 0.00069 -0.00151 -0.00232
F7 -0.00062 -0.00002 -0.00040
F8 0.00208 -0.00333 0.00052
F9 0.00066 -0.00070 -0.00189
F10 0.00142 -0.00082 -0.00153
F11 -0.00155 -0.00203 0.00027
F12 -0.00050 0.00087 -0.00052
F13 -0.00139 -0.00241 0.00033
F14 -0.00083 0.00205 0.00117
F15 0.00001 0.00010 0.00615
F16 -0.00015 -0.00027 -0.00915
F17 -0.00003 0.00022 -0.00736
F18 -0.00027 0.00006 0.00820
F19 -0.00078 0.00046 -0.00004
F20 0.00086 -0.00009 0.00109
F21 -0.01837 -0.02168 -0.01713
F22 -0.00918 0.01338 -0.00692
F23 -0.00034 0.00431 0.00036
F24 -0.00299 -0.00260 -0.00324
F25 0.00610 0.00704 0.00489
F26 0.01496 -0.01150 -0.00657
F27 -0.00230 -0.00159 -0.00076
F28 -0.00126 -0.00029 -0.00161
F29 -0.00418 -0.00726 -0.02267
F30 -0.00014 0.00033 -0.00981
F31 0.00007 0.00119 -0.00831
F32 0.00014 -0.00075 0.00629
F33 0.00090 -0.00062 -0.00084
F34 0.00049 0.00131 -0.00058
F35 0.00281 0.00392 -0.00150
F36 0.00173 -0.00277 -0.00003
F37 0.00194 0.00288 0.00058
F38 0.00068 -0.00204 -0.00028
F39 -0.00059 -0.00177 -0.00026
F40 -0.00355 0.00551 -0.00172
F41 -0.00024 -0.00387 -0.00234
F42 -0.00112 0.00437 0.00268
V1 -0.00633 -0.03005 -0.30779
V2 -0.00036 0.00042 -0.00048
V3 0.00011 -0.00351 0.01167
V4 0.00132 0.00155 0.00390
V5 0.00055 0.00414 0.00322
V6 0.00301 -0.00344 0.00016
Mn1 -0.00057 0.00031 -0.00825
Mn2 -0.00124 -0.00431 0.00061
Pd1 -0.00035 -0.00125 -0.00530
Pd2 0.00200 -0.00459 0.00112
Pd3 0.00117 0.00458 0.00453
Pd4 -0.00208 0.00493 0.00517

F3 moved by 0.01500 0.00001 -0.00002
F1 0.00028 -0.00056 0.00736
F2 -0.00004 -0.00003 -0.00665
F3 -0.03638 0.00332 -0.04719
F4 -0.00062 -0.00073 0.00669
F5 -0.00128 -0.00061 -0.00018
F6 -0.00037 -0.00002 -0.00024
F7 0.00402 0.00082 0.00166
F8 0.00586 -0.00242 0.00195
F9 0.00159 0.00182 0.00009
F10 0.00091 -0.00118 -0.00080
F11 0.00159 -0.00082 -0.00083
F12 0.00065 0.00152 -0.00094
F13 0.00048 0.00771 -0.01216
F14 0.00187 -0.00552 -0.01029
F15 0.00140 0.00035 0.00682
F16 0.00045 -0.00035 -0.00618
F17 -0.00004 0.00026 -0.00578
F18 0.00018 -0.00028 0.00578
F19 0.00053 0.00001 0.00002
F20 0.00189 -0.00001 0.00014
F21 0.00064 0.00127 -0.00059
F22 0.00121 -0.00140 0.00009
F23 0.00158 0.00185 0.00005
F24 0.00147 -0.00170 -0.00019
F25 -0.00154 -0.00254 0.00087
F26 -0.00224 0.00276 -0.00047
F27 -0.00081 -0.00070 0.00058
F28 -0.00139 0.00151 0.00041
F29 -0.00024 0.00004 0.00669
F30 0.00038 0.00059 -0.00666
F31 0.00032 0.00065 -0.00698
F32 0.00584 -0.00190 0.01092
F33 0.00012 -0.00011 0.00038
F34 -0.00113 0.00018 -0.00040
F35 0.00207 0.00244 -0.00061
F36 0.00171 -0.00266 0.00069
F37 0.00991 0.01264 0.01293
F38 0.00795 -0.01350 0.00714
F39 -0.00004 -0.00157 0.00074
F40 -0.00109 0.00234 0.00010
F41 -0.00149 -0.00183 -0.00009
F42 -0.00063 0.00092 0.00079
V1 0.00197 -0.00019 -0.00002
V2 0.01130 -0.00257 0.03636
V3 -0.00269 -0.00081 -0.00093
V4 -0.00022 -0.00068 -0.00123
V5 -0.01033 0.00094 -0.00095
V6 -0.00085 0.00053 0.00034
Mn1 -0.00276 0.00478 0.00341
Mn2 -0.00017 0.00223 0.00143
Pd1 -0.00159 -0.00456 -0.00081
Pd2 -0.00052 -0.00335 -0.00234
Pd3 0.00025 0.00102 -0.00103
Pd4 0.00003 0.00007 0.00010

F3 moved by -0.01500 -0.00001 0.00002
F1 0.00000 -0.00050 0.00702
F2 0.00025 -0.00002 -0.00653
F3 0.03499 -0.00153 0.03133
F4 0.00007 -0.00059 0.00789
F5 0.00151 0.00027 0.00061
F6 0.00007 0.00006 -0.00033
F7 -0.00347 0.00190 -0.00253
F8 -0.00230 -0.00309 -0.00131
F9 0.00143 0.00170 -0.00001
F10 0.00076 -0.00112 -0.00098
F11 -0.00469 -0.00314 0.00136
F12 -0.00339 0.00310 -0.00032
F13 -0.00350 -0.01149 0.01224
F14 -0.00305 0.00769 0.01131
F15 -0.00137 0.00027 0.00605
F16 -0.00045 -0.00027 -0.00668
F17 -0.00017 0.00016 -0.00583
F18 0.00003 -0.00015 0.00585
F19 -0.00175 -0.00008 -0.00029
F20 -0.00067 0.00008 0.00012
F21 0.00158 0.00274 -0.00092
F22 0.00228 -0.00281 0.00051
F23 0.00086 0.00092 -0.00032
F24 0.00115 -0.00121 -0.00029
F25 -0.00069 -0.00146 0.00064
F26 -0.00126 0.00145 -0.00013
F27 -0.00163 -0.00206 -0.00031
F28 -0.00123 0.00139 0.00007
F29 0.00003 0.00001 0.00650
F30 -0.00065 0.00046 -0.00769
F31 0.00024 0.00066 -0.00756
F32 -0.00544 0.00025 0.00323
F33 0.00017 0.00007 0.00020
F34 0.00090 0.00015 -0.00003
F35 0.00100 0.00156 0.00009
F36 0.00103 -0.00201 0.00061
F37 -0.00707 -0.00891 -0.01360
F38 -0.00687 0.01149 -0.00857
F39 -0.00040 -0.00122 0.00023
F40 -0.00236 0.00324 -0.00067
F41 -0.00154 -0.00169 0.00002
F42 -0.00104 0.00139 0.00100
V1 -0.00197 0.00019 0.00001
V2 -0.01019 0.00232 -0.03382
V3 0.00123 -0.00168 0.00027
V4 0.00050 -0.00002 -0.00008
V5 0.01171 0.00157 0.00153
V6 0.00057 0.00018 0.00089
Mn1 0.00145 -0.00473 -0.00279
Mn2 0.00149 -0.00235 -0.00204
Pd1 0.00088 0.00476 0.00124
Pd2 0.00124 0.00310 0.00194
Pd3 -0.00024 -0.00098 0.00101
Pd4 -0.00003 -0.00004 -0.00013

F3 moved by 0.00008 0.01500 0.00001
F1 0.00016 -0.00056 0.00741
F2 0.00010 0.00052 -0.00664
F3 0.00195 -0.03622 0.03598
F4 -0.00033 -0.00123 0.00736
F5 -0.00081 0.00429 0.00079
F6 0.00028 0.00050 -0.00118
F7 -0.00260 0.00039 -0.00156
F8 0.00455 -0.00435 0.00164
F9 0.00157 0.00184 -0.00012
F10 0.00052 -0.00052 -0.00051
F11 -0.00326 -0.00380 0.00118
F12 -0.00030 0.00134 -0.00086
F13 0.00743 0.00648 -0.01280
F14 -0.00572 0.00473 0.01184
F15 -0.00007 -0.00040 0.00635
F16 0.00001 -0.00069 -0.00690
F17 -0.00008 0.00044 -0.00619
F18 0.00011 0.00019 0.00565
F19 -0.00101 0.00002 -0.00016
F20 0.00011 0.00024 0.00010
F21 0.00200 0.00393 -0.00131
F22 0.00095 -0.00066 0.00004
F23 0.00196 0.00258 0.00045
F24 0.00080 -0.00064 -0.00019
F25 -0.00026 -0.00028 0.00044
F26 -0.00266 0.00385 -0.00073
F27 -0.00085 -0.00074 0.00053
F28 -0.00144 0.00165 0.00005
F29 -0.00011 0.00041 0.00633
F30 -0.00015 0.00001 -0.00703
F31 0.00029 0.00090 -0.00723
F32 -0.00082 0.00434 0.00391
F33 0.00040 0.00009 0.00000
F34 0.00027 0.00036 0.00031
F35 0.00095 0.00115 0.00029
F36 0.00155 -0.00242 0.00041
F37 0.00889 0.00405 0.01054
F38 -0.00934 0.00745 -0.00924
F39 -0.00044 -0.00145 0.00027
F40 -0.00128 0.00209 0.00008
F41 -0.00113 -0.00109 0.00008
F42 -0.00161 0.00239 0.00159
V1 0.00004 -0.00583 0.00073
V2 -0.00246 0.01382 -0.03590
V3 -0.00071 0.00052 -0.00004
V4 0.00014 -0.00113 0.00004
V5 0.00130 0.00885 -0.00009
V6 -0.00013 -0.00248 0.00053
Mn1 0.00375 -0.00453 -0.00207
Mn2 0.00192 -0.00257 -0.00262
Pd1 -0.00342 -0.00402 -0.00182
Pd2 -0.00051 -0.00219 -0.00200
Pd3 0.00073 -0.00089 0.00114
Pd4 -0.00124 -0.00067 0.00114

F3 moved by -0.00008 -0.01500 -0.00001
F1 0.00012 -0.00050 0.00698
F2 0.00010 -0.00058 -0.00656
F3 -0.00262 0.03847 -0.05172
F4 -0.00023 -0.00010 0.00721
F5 0.00099 -0.00442 -0.00034
F6 -0.00058 -0.00048 0.00064
F7 0.00309 0.00240 0.00062
F8 -0.00106 -0.00122 -0.00105
F9 0.00145 0.00168 0.00019
F10 0.00116 -0.00178 -0.00127
F11 0.00018 -0.00019 -0.00066
F12 -0.00244 0.00330 -0.00043
F13 -0.01016 -0.01036 0.01276
F14 0.00465 -0.00247 -0.01087
F15 0.00008 0.00102 0.00650
F16 -0.00001 0.00007 -0.00596
F17 -0.00012 -0.00001 -0.00542
F18 0.00009 -0.00062 0.00598
F19 -0.00021 -0.00008 -0.00011
F20 0.00110 -0.00017 0.00016
F21 0.00022 0.00008 -0.00020
F22 0.00254 -0.00354 0.00056
F23 0.00048 0.00019 -0.00072
F24 0.00182 -0.00226 -0.00028
F25 -0.00197 -0.00372 0.00107
F26 -0.00084 0.00037 0.00013
F27 -0.00157 -0.00202 -0.00025
F28 -0.00117 0.00125 0.00043
F29 -0.00009 -0.00036 0.00685
F30 -0.00012 0.00105 -0.00734
F31 0.00028 0.00043 -0.00731
F32 0.00127 -0.00590 0.01023
F33 -0.00011 -0.00013 0.00058
F34 -0.00051 -0.00002 -0.00074
F35 0.00212 0.00285 -0.00080
F36 0.00119 -0.00224 0.00088
F37 -0.00607 -0.00004 -0.01106
F38 0.01025 -0.00960 0.00779
F39 -0.00001 -0.00134 0.00071
F40 -0.00215 0.00348 -0.00065
F41 -0.00190 -0.00243 -0.00015
F42 -0.00008 -0.00007 0.00020
V1 -0.00003 0.00584 -0.00072
V2 0.00274 -0.01493 0.03848
V3 -0.00076 -0.00300 -0.00063
V4 0.00013 0.00044 -0.00135
V5 0.00012 -0.00637 0.00075
V6 -0.00014 0.00317 0.00070
Mn1 -0.00500 0.00461 0.00269
Mn2 -0.00060 0.00247 0.00202
Pd1 0.00267 0.00426 0.00223
Pd2 0.00122 0.00192 0.00160
Pd3 -0.00074 0.00092 -0.00117
Pd4 0.00126 0.00069 -0.00117

F3 moved by 0.00495 0.00696 0.01233
F1 0.00030 -0.00068 0.00881
F2 0.00002 0.00019 -0.00724
F3 -0.04296 0.01850 -0.31563
F4 -0.00113 -0.00101 0.01974
F5 -0.00219 0.00516 -0.00133
F6 -0.00075 -0.00098 0.00067
F7 0.00358 -0.00011 0.00161
F8 0.00727 -0.00183 0.00166
F9 0.00116 0.00101 0.00052
F10 -0.00087 0.00185 0.00115
F11 -0.00196 -0.00094 -0.00020
F12 -0.00036 0.00043 0.00006
F13 -0.00921 -0.01041 -0.00797
F14 -0.01232 0.01355 0.01071
F15 0.00081 -0.00006 0.00441
F16 0.00041 -0.00065 -0.00530
F17 -0.00058 0.00034 -0.00305
F18 0.00000 -0.00018 0.00619
F19 -0.00080 0.00059 -0.00027
F20 0.00111 0.00023 -0.00055
F21 0.00128 0.00236 -0.00113
F22 0.00067 -0.00018 -0.00032
F23 0.00169 0.00220 0.00016
F24 0.00180 -0.00241 -0.00030
F25 -0.00056 -0.00041 0.00016
F26 -0.00249 0.00322 -0.00078
F27 0.00099 0.00192 0.00236
F28 -0.00079 0.00074 0.00087
F29 -0.00016 0.00030 0.00701
F30 0.00025 0.00054 -0.00557
F31 0.00029 0.00040 -0.00414
F32 0.00463 -0.00149 0.04051
F33 -0.00022 -0.00063 0.00105
F34 -0.00044 0.00165 0.00046
F35 0.00044 0.00128 0.00077
F36 0.00225 -0.00421 0.00173
F37 0.02049 0.01864 0.01375
F38 0.00777 -0.01279 -0.00679
F39 -0.00041 -0.00302 0.00168
F40 -0.00021 0.00186 0.00075
F41 -0.00190 -0.00272 -0.00021
F42 -0.00141 0.00231 0.00139
V1 0.00112 -0.00357 0.00088
V2 0.03158 -0.02180 0.25411
V3 -0.00237 0.00253 -0.00506
V4 -0.00037 -0.00210 -0.01284
V5 -0.00697 0.00389 -0.00020
V6 -0.00033 0.00060 -0.00288
Mn1 0.00270 -0.00162 0.00754
Mn2 0.00420 -0.00756 -0.00443
Pd1 -0.00343 -0.00509 0.00534
Pd2 -0.00239 -0.00758 -0.00446
Pd3 -0.00055 0.00413 -0.00281
Pd4 0.00130 0.00364 -0.00257

F3 moved by -0.00495 -0.00696 -0.01233
F1 -0.00003 -0.00037 0.00555
F2 0.00018 -0.00024 -0.00593
F3 0.04377 -0.02144 0.32102
F4 0.00051 -0.00031 -0.00497
F5 0.00238 -0.00541 0.00175
F6 0.00047 0.00103 -0.00127
F7 -0.00311 0.00286 -0.00258
F8 -0.00363 -0.00375 -0.00103
F9 0.00185 0.00249 -0.00045
F10 0.00254 -0.00416 -0.00293
F11 -0.00108 -0.00307 0.00069
F12 -0.00233 0.00420 -0.00137
F13 0.00627 0.00638 0.00862
F14 0.01143 -0.01151 -0.00962
F15 -0.00081 0.00068 0.00842
F16 -0.00042 0.00003 -0.00756
F17 0.00037 0.00007 -0.00855
F18 0.00021 -0.00023 0.00542
F19 -0.00043 -0.00066 0.00001
F20 0.00011 -0.00016 0.00081
F21 0.00094 0.00164 -0.00037
F22 0.00283 -0.00404 0.00093
F23 0.00075 0.00057 -0.00043
F24 0.00081 -0.00048 -0.00019
F25 -0.00166 -0.00358 0.00136
F26 -0.00100 0.00099 0.00018
F27 -0.00343 -0.00469 -0.00210
F28 -0.00181 0.00215 -0.00039
F29 -0.00004 -0.00025 0.00618
F30 -0.00052 0.00050 -0.00882
F31 0.00028 0.00091 -0.01048
F32 -0.00451 -0.00025 -0.02783
F33 0.00053 0.00060 -0.00049
F34 0.00023 -0.00134 -0.00089
F35 0.00263 0.00272 -0.00129
F36 0.00048 -0.00042 -0.00045
F37 -0.01822 -0.01523 -0.01456
F38 -0.00661 0.01055 0.00584
F39 -0.00005 0.00026 -0.00073
F40 -0.00326 0.00372 -0.00133
F41 -0.00111 -0.00078 0.00013
F42 -0.00025 -0.00001 0.00039
V1 -0.00113 0.00355 -0.00091
V2 -0.03219 0.02706 -0.27246
V3 0.00095 -0.00508 0.00443
V4 0.00067 0.00144 0.01155
V5 0.00827 -0.00125 0.00096
V6 0.00005 0.00006 0.00420
Mn1 -0.00402 0.00178 -0.00691
Mn2 -0.00290 0.00750 0.00380
Pd1 0.00269 0.00533 -0.00490
Pd2 0.00314 0.00741 0.00407
Pd3 0.00056 -0.00415 0.00285
Pd4 -0.00133 -0.00367 0.00262

F4 moved by 0.01500 0.00001 -0.00002
F1 -0.00001 -0.00051 0.00716
F2 0.00021 -0.00001 -0.00642
F3 -0.00053 0.00076 -0.00770
F4 -0.03777 0.00120 -0.03877
F5 -0.00008 -0.00029 0.00033
F6 -0.00102 0.00000 -0.00030
F7 0.00295 0.00226 -0.00132
F8 0.00371 -0.00354 -0.00010
F9 0.00550 0.01397 -0.01173
F10 0.00390 -0.00881 -0.01300
F11 0.00206 -0.00221 0.00214
F12 0.00220 0.00253 0.00082
F13 -0.00137 -0.00194 0.00020
F14 -0.00039 0.00091 0.00050
F15 0.00051 0.00037 0.00685
F16 -0.00014 -0.00029 -0.00639
F17 0.00082 -0.00065 0.00324
F18 0.00018 -0.00024 0.00649
F19 -0.00175 0.00010 -0.00042
F20 0.00068 -0.00014 0.00034
F21 0.00131 0.00198 -0.00056
F22 0.00225 -0.00241 0.00062
F23 0.00127 0.00136 -0.00015
F24 0.00158 -0.00172 -0.00035
F25 -0.00066 -0.00145 0.00036
F26 -0.00159 0.00190 -0.00025
F27 0.00550 0.00715 0.01210
F28 0.00388 -0.00775 0.00778
F29 0.00028 0.00002 0.00669
F30 0.00121 0.00056 -0.00683
F31 0.00041 0.00067 -0.00710
F32 0.00021 -0.00080 0.00681
F33 0.00081 0.00003 0.00007
F34 0.00115 0.00022 -0.00002
F35 0.00108 0.00143 -0.00009
F36 0.00083 -0.00156 0.00040
F37 0.00169 0.00244 0.00011
F38 0.00048 -0.00110 -0.00038
F39 -0.00060 -0.00191 0.00059
F40 -0.00219 0.00341 -0.00044
F41 -0.00116 -0.00123 0.00012
F42 -0.00071 0.00086 0.00096
V1 -0.00151 0.00000 -0.00048
V2 -0.00025 -0.00010 -0.00021
V3 0.00118 -0.00154 -0.00035
V4 0.01925 -0.00379 0.03961
V5 -0.00987 0.00092 -0.00079
V6 -0.00088 0.00037 -0.00013
Mn1 -0.00053 0.00110 -0.00086
Mn2 -0.00016 0.00210 0.00189
Pd1 -0.00035 0.00020 0.00032
Pd2 -0.00047 -0.00298 -0.00192
Pd3 -0.00160 0.00355 0.00192
Pd4 -0.00152 -0.00539 -0.00138

F4 moved by -0.01500 -0.00001 0.00002
F1 0.00028 -0.00055 0.00721
F2 -0.00001 -0.00004 -0.00678
F3 0.00013 0.00085 -0.00600
F4 0.03853 -0.00274 0.05528
F5 0.00030 -0.00003 0.00009
F6 0.00072 0.00005 -0.00025
F7 -0.00249 0.00048 0.00035
F8 -0.00025 -0.00201 0.00066
F9 -0.00237 -0.01060 0.01204
F10 -0.00213 0.00652 0.01136
F11 -0.00522 -0.00175 -0.00170
F12 -0.00502 0.00206 -0.00216
F13 -0.00149 -0.00195 0.00016
F14 -0.00073 0.00127 0.00064
F15 -0.00051 0.00025 0.00600
F16 0.00014 -0.00033 -0.00649
F17 -0.00072 0.00112 -0.01522
F18 0.00000 -0.00020 0.00509
F19 0.00053 -0.00018 0.00015
F20 0.00054 0.00022 -0.00008
F21 0.00092 0.00205 -0.00096
F22 0.00125 -0.00181 -0.00002
F23 0.00118 0.00143 -0.00012
F24 0.00104 -0.00117 -0.00012
F25 -0.00156 -0.00257 0.00115
F26 -0.00190 0.00232 -0.00036
F27 -0.00792 -0.00981 -0.01157
F28 -0.00653 0.01054 -0.00706
F29 -0.00049 0.00002 0.00649
F30 -0.00151 0.00049 -0.00755
F31 0.00017 0.00067 -0.00749
F32 0.00017 -0.00080 0.00685
F33 -0.00051 -0.00007 0.00049
F34 -0.00137 0.00010 -0.00042
F35 0.00199 0.00257 -0.00043
F36 0.00191 -0.00309 0.00089
F37 0.00117 0.00145 -0.00048
F38 0.00064 -0.00108 -0.00077
F39 0.00016 -0.00087 0.00038
F40 -0.00126 0.00217 -0.00014
F41 -0.00186 -0.00229 -0.00018
F42 -0.00098 0.00146 0.00082
V1 0.00149 0.00000 0.00051
V2 0.00025 0.00010 0.00027
V3 -0.00263 -0.00097 -0.00028
V4 -0.02064 0.00334 -0.04319
V5 0.01139 0.00160 0.00147
V6 0.00061 0.00029 0.00145
Mn1 -0.00077 -0.00107 0.00147
Mn2 0.00144 -0.00211 -0.00244
Pd1 -0.00038 0.00001 0.00009
Pd2 0.00121 0.00276 0.00155
Pd3 0.00161 -0.00352 -0.00196
Pd4 0.00150 0.00541 0.00133

F4 moved by 0.00008 0.01500 0.00001
F1 0.00012 0.00003 0.00716
F2 0.00010 -0.00005 -0.00635
F3 -0.00021 0.00025 -0.00692
F4 0.00185 -0.03899 0.05018
F5 -0.00010 0.00035 -0.00074
F6 -0.00025 0.00475 0.00061
F7 -0.00121 -0.00020 0.00020
F8 0.00289 -0.00383 0.00004
F9 0.01233 0.01438 -0.01328
F10 -0.00593 0.00408 0.01223
F11 -0.00438 -0.00324 -0.00069
F12 0.00122 0.00072 0.00062
F13 -0.00124 -0.00171 0.00002
F14 -0.00089 0.00178 0.00098
F15 -0.00001 -0.00021 0.00662
F16 -0.00003 0.00009 -0.00672
F17 0.00097 0.00454 -0.00851
F18 0.00013 0.00004 0.00588
F19 0.00007 0.00013 0.00046
F20 0.00040 0.00019 -0.00020
F21 0.00093 0.00194 -0.00098
F22 0.00213 -0.00274 0.00062
F23 0.00174 0.00216 -0.00008
F24 0.00070 -0.00040 0.00028
F25 -0.00175 -0.00298 0.00140
F26 -0.00148 0.00199 -0.00052
F27 0.00404 -0.00107 0.00940
F28 -0.00823 0.00600 -0.00685
F29 -0.00011 -0.00034 0.00614
F30 -0.00020 -0.00018 -0.00724
F31 0.00028 0.00110 -0.00750
F32 0.00013 -0.00058 0.00641
F33 0.00083 0.00011 0.00007
F34 -0.00087 0.00022 -0.00031
F35 0.00248 0.00377 -0.00063
F36 0.00038 -0.00047 0.00020
F37 0.00173 0.00246 0.00013
F38 0.00047 -0.00100 -0.00082
F39 0.00057 0.00011 0.00009
F40 -0.00246 0.00419 -0.00048
F41 -0.00064 -0.00028 0.00068
F42 -0.00132 0.00199 0.00098
V1 0.00005 0.00177 0.00022
V2 0.00001 -0.00078 0.00089
V3 -0.00065 -0.00706 0.00036
V4 -0.00463 0.01583 -0.03873
V5 0.00118 0.00882 -0.00012
V6 -0.00039 -0.00261 0.00061
Mn1 0.00074 -0.00100 0.00189
Mn2 0.00189 -0.00292 -0.00311
Pd1 -0.00112 -0.00060 0.00115
Pd2 -0.00052 -0.00172 -0.00164
Pd3 0.00275 -0.00309 -0.00156
Pd4 -0.00446 -0.00572 -0.00253

F4 moved by -0.00008 -0.01500 -0.00001
F1 0.00015 -0.00108 0.00722
F2 0.00011 0.00000 -0.00685
F3 -0.00017 0.00133 -0.00675
F4 -0.00181 0.03707 -0.03352
F5 0.00031 -0.00066 0.00115
F6 -0.00005 -0.00495 -0.00122
F7 0.00165 0.00296 -0.00116
F8 0.00058 -0.00175 0.00053
F9 -0.00956 -0.01099 0.01381
F10 0.00754 -0.00645 -0.01379
F11 0.00126 -0.00077 0.00119
F12 -0.00399 0.00392 -0.00192
F13 -0.00163 -0.00217 0.00034
F14 -0.00021 0.00041 0.00017
F15 0.00001 0.00083 0.00625
F16 0.00003 -0.00071 -0.00615
F17 -0.00104 -0.00414 -0.00352
F18 0.00006 -0.00044 0.00570
F19 -0.00128 -0.00021 -0.00073
F20 0.00082 -0.00011 0.00046
F21 0.00130 0.00208 -0.00055
F22 0.00136 -0.00147 -0.00002
F23 0.00072 0.00062 -0.00018
F24 0.00191 -0.00251 -0.00077
F25 -0.00046 -0.00103 0.00011
F26 -0.00201 0.00223 -0.00009
F27 -0.00647 -0.00182 -0.00900
F28 0.00570 -0.00305 0.00758
F29 -0.00010 0.00039 0.00704
F30 -0.00007 0.00123 -0.00711
F31 0.00030 0.00020 -0.00708
F32 0.00025 -0.00100 0.00726
F33 -0.00055 -0.00015 0.00050
F34 0.00064 0.00010 -0.00012
F35 0.00059 0.00022 0.00011
F36 0.00235 -0.00417 0.00109
F37 0.00113 0.00141 -0.00050
F38 0.00064 -0.00119 -0.00034
F39 -0.00101 -0.00288 0.00088
F40 -0.00099 0.00138 -0.00009
F41 -0.00239 -0.00324 -0.00076
F42 -0.00036 0.00034 0.00081
V1 -0.00005 -0.00178 -0.00018
V2 0.00000 0.00079 -0.00086
V3 -0.00081 0.00454 -0.00101
V4 0.00441 -0.01545 0.03480
V5 0.00030 -0.00626 0.00073
V6 0.00011 0.00328 0.00071
Mn1 -0.00202 0.00104 -0.00127
Mn2 -0.00061 0.00288 0.00254
Pd1 0.00038 0.00081 -0.00074
Pd2 0.00128 0.00152 0.00127
Pd3 -0.00277 0.00309 0.00153
Pd4 0.00451 0.00574 0.00249

F4 moved by 0.00495 0.00696 0.01233
F1 0.00001 -0.00030 0.00663
F2 0.00012 -0.00012 -0.00495
F3 -0.00076 0.00059 0.00527
F4 -0.05190 0.01957 -0.32747
F5 0.00028 -0.00146 0.00141
F6 0.00047 0.00591 -0.00108
F7 0.00026 0.00289 -0.00095
F8 0.00235 -0.00427 0.00095
F9 -0.00260 -0.00224 -0.01006
F10 -0.01133 0.01128 0.00896
F11 0.00223 -0.00280 0.00220
F12 0.00312 0.00365 0.00043
F13 -0.00194 -0.00272 0.00080
F14 -0.00231 0.00414 0.00261
F15 0.00041 0.00046 0.00805
F16 -0.00006 -0.00003 -0.00607
F17 -0.00737 -0.00045 0.02925
F18 0.00022 -0.00048 0.00914
F19 -0.00083 0.00149 0.00047
F20 0.00092 -0.00081 0.00108
F21 0.00073 0.00050 0.00037
F22 0.00285 -0.00283 0.00123
F23 0.00082 0.00050 -0.00019
F24 0.00119 -0.00109 -0.00009
F25 -0.00249 -0.00261 0.00178
F26 -0.00145 0.00045 0.00080
F27 0.01629 0.01411 0.01410
F28 0.00776 -0.01138 -0.00335
F29 0.00008 -0.00025 0.00746
F30 0.00080 0.00030 -0.00895
F31 0.00048 0.00068 -0.00672
F32 0.00041 -0.00067 0.00968
F33 0.00087 0.00015 -0.00020
F34 -0.00033 0.00079 -0.00039
F35 0.00215 0.00353 -0.00082
F36 0.00056 -0.00109 0.00013
F37 0.00351 0.00511 0.00191
F38 0.00090 -0.00188 0.00013
F39 0.00003 -0.00096 0.00019
F40 -0.00275 0.00470 -0.00091
F41 -0.00088 -0.00064 0.00030
F42 -0.00029 -0.00017 0.00085
V1 0.00007 0.00323 -0.00451
V2 -0.00087 -0.00181 -0.01202
V3 0.00036 -0.00489 0.00045
V4 0.04942 -0.02654 0.27903
V5 -0.00704 0.00201 -0.00068
V6 -0.00072 0.00078 -0.00316
Mn1 -0.00204 0.00502 -0.00339
Mn2 0.00388 -0.00749 -0.00392
Pd1 0.00031 0.00356 -0.00203
Pd2 -0.00248 -0.00728 -0.00432
Pd3 0.00168 -0.00132 0.00515
Pd4 -0.00506 -0.00686 0.00543

F4 moved by -0.00495 -0.00696 -0.01233
F1 0.00027 -0.00076 0.00773
F2 0.00009 0.00007 -0.00822
F3 0.00043 0.00100 -0.01913
F4 0.04968 -0.01622 0.32236
F5 -0.00005 0.00112 -0.00095
F6 -0.00074 -0.00598 0.00052
F7 0.00016 -0.00011 0.00000
F8 0.00105 -0.00129 -0.00035
F9 0.00575 0.00598 0.00990
F10 0.01279 -0.01347 -0.01070
F11 -0.00532 -0.00117 -0.00167
F12 -0.00603 0.00100 -0.00178
F13 -0.00092 -0.00116 -0.00044
F14 0.00121 -0.00195 -0.00145
F15 -0.00041 0.00018 0.00483
F16 0.00006 -0.00060 -0.00680
F17 0.00702 0.00098 -0.03983
F18 -0.00003 0.00006 0.00251
F19 -0.00041 -0.00155 -0.00076
F20 0.00031 0.00087 -0.00081
F21 0.00150 0.00349 -0.00187
F22 0.00066 -0.00139 -0.00063
F23 0.00162 0.00226 -0.00007
F24 0.00142 -0.00181 -0.00040
F25 0.00025 -0.00140 -0.00027
F26 -0.00205 0.00375 -0.00139
F27 -0.01818 -0.01644 -0.01346
F28 -0.01033 0.01422 0.00363
F29 -0.00028 0.00029 0.00571
F30 -0.00107 0.00076 -0.00538
F31 0.00010 0.00062 -0.00784
F32 -0.00003 -0.00090 0.00397
F33 -0.00058 -0.00019 0.00077
F34 0.00012 -0.00046 -0.00005
F35 0.00092 0.00046 0.00029
F36 0.00218 -0.00356 0.00116
F37 -0.00064 -0.00122 -0.00226
F38 0.00021 -0.00029 -0.00127
F39 -0.00047 -0.00181 0.00077
F40 -0.00071 0.00089 0.00032
F41 -0.00214 -0.00287 -0.00037
F42 -0.00137 0.00247 0.00095
V1 -0.00008 -0.00319 0.00450
V2 0.00086 0.00178 0.01205
V3 -0.00180 0.00239 -0.00106
V4 -0.04777 0.02059 -0.26134
V5 0.00864 0.00038 0.00120
V6 0.00044 -0.00007 0.00438
Mn1 0.00071 -0.00493 0.00392
Mn2 -0.00258 0.00742 0.00341
Pd1 -0.00103 -0.00330 0.00237
Pd2 0.00319 0.00697 0.00393
Pd3 -0.00167 0.00127 -0.00516
Pd4 0.00506 0.00682 -0.00550

F5 moved by 0.01500 0.00001 -0.00002
F1 -0.00017 -0.00032 0.00765
F2 -0.00074 0.00067 -0.00693
F3 -0.00156 -0.00008 -0.00848
F4 -0.00047 -0.00083 0.00764
F5 -0.24944 0.00314 -0.04037
F6 -0.00018 -0.00001 -0.00024
F7 0.00073 0.00142 -0.00058
F8 0.00808 -0.00953 0.00298
F9 0.00144 0.00156 -0.00003
F10 0.00078 -0.00107 -0.00098
F11 0.00542 0.00444 -0.00186
F12 -0.00065 0.00177 -0.00047
F13 -0.00359 -0.00737 -0.00457
F14 -0.00108 0.00154 0.00065
F15 0.00068 0.00036 0.00591
F16 0.00011 -0.00010 -0.00586
F17 -0.00006 0.00007 -0.00556
F18 0.00121 -0.00109 0.00611
F19 -0.00063 0.00001 -0.00012
F20 0.01372 0.00018 0.00506
F21 -0.00096 -0.00233 0.00265
F22 0.00084 -0.00130 -0.00003
F23 0.00928 0.00816 0.00330
F24 0.00256 -0.00249 -0.00035
F25 -0.00105 -0.00149 0.00069
F26 -0.00449 0.00815 -0.00405
F27 -0.00134 -0.00151 0.00036
F28 -0.00122 0.00120 0.00027
F29 -0.00074 0.00011 0.00608
F30 0.00052 0.00041 -0.00712
F31 0.00151 -0.00010 -0.00761
F32 -0.00080 -0.00039 0.00661
F33 0.00011 -0.00011 0.00026
F34 -0.00003 0.00028 -0.00030
F35 0.00135 0.00197 -0.00035
F36 0.00135 -0.00235 0.00071
F37 0.00101 0.00220 -0.00018
F38 -0.00532 0.01023 0.00819
F39 -0.00012 -0.00127 0.00058
F40 -0.00199 0.00319 -0.00013
F41 -0.00152 -0.00226 -0.00018
F42 0.01572 -0.01455 -0.00691
V1 0.00783 -0.00232 0.00147
V2 0.00966 -0.00218 0.00234
V3 -0.00019 -0.00203 -0.00160
V4 0.00043 0.00031 -0.00142
V5 -0.00905 0.00204 0.00144
V6 -0.01178 0.00522 0.00072
Mn1 0.15905 -0.00118 0.05440
Mn2 0.00051 -0.00052 0.00006
Pd1 0.05469 -0.00023 -0.01964
Pd2 0.00029 -0.00060 -0.00042
Pd3 -0.00003 0.00038 0.00000
Pd4 0.00027 0.00062 0.00021

F5 moved by -0.01500 -0.00001 0.00002
F1 0.00044 -0.00076 0.00666
F2 0.00096 -0.00078 -0.00616
F3 0.00123 0.00172 -0.00507
F4 -0.00009 -0.00043 0.00686
F5 0.26060 -0.00366 0.05023
F6 -0.00012 0.00005 -0.00033
F7 -0.00031 0.00134 -0.00038
F8 -0.00474 0.00407 -0.00243
F9 0.00160 0.00198 0.00011
F10 0.00089 -0.00124 -0.00082
F11 -0.00865 -0.00869 0.00252
F12 -0.00208 0.00286 -0.00080
F13 0.00085 0.00382 0.00517
F14 0.00000 0.00063 0.00050
F15 -0.00069 0.00025 0.00698
F16 -0.00013 -0.00053 -0.00705
F17 -0.00016 0.00034 -0.00609
F18 -0.00104 0.00074 0.00551
F19 -0.00059 -0.00009 -0.00015
F20 -0.01551 -0.00014 -0.00534
F21 0.00341 0.00642 -0.00415
F22 0.00268 -0.00293 0.00063
F23 -0.00708 -0.00568 -0.00371
F24 -0.00002 -0.00036 -0.00013
F25 -0.00117 -0.00253 0.00083
F26 0.00105 -0.00410 0.00353
F27 -0.00111 -0.00125 -0.00012
F28 -0.00141 0.00173 0.00022
F29 0.00055 -0.00006 0.00712
F30 -0.00081 0.00064 -0.00722
F31 -0.00100 0.00142 -0.00691
F32 0.00122 -0.00119 0.00707
F33 0.00019 0.00008 0.00031
F34 -0.00020 0.00004 -0.00013
F35 0.00173 0.00202 -0.00018
F36 0.00139 -0.00232 0.00058
F37 0.00190 0.00168 -0.00018
F38 0.00726 -0.01339 -0.00999
F39 -0.00035 -0.00153 0.00037
F40 -0.00146 0.00237 -0.00045
F41 -0.00149 -0.00123 0.00011
F42 -0.01822 0.01812 0.00961
V1 -0.00806 0.00245 -0.00163
V2 -0.01024 0.00224 -0.00250
V3 -0.00125 -0.00038 0.00110
V4 -0.00014 -0.00107 0.00027
V5 0.01080 0.00054 -0.00092
V6 0.01207 -0.00477 0.00045
Mn1 -0.17570 0.00135 -0.06040
Mn2 0.00079 0.00046 -0.00063
Pd1 -0.04796 0.00042 0.01734
Pd2 0.00045 0.00038 0.00006
Pd3 0.00004 -0.00038 -0.00001
Pd4 -0.00029 -0.00063 -0.00024

F5 moved by 0.00008 0.01500 0.00001
F1 0.00021 -0.00007 0.00905
F2 0.00038 0.00346 -0.01013
F3 -0.00062 0.00504 -0.00276
F4 -0.00042 -0.00014 0.00549
F5 0.00187 -0.03628 -0.00887
F6 -0.00009 0.00020 -0.00032
F7 0.00082 0.00225 -0.00081
F8 0.00075 -0.00266 0.00042
F9 0.00166 0.00197 -0.00010
F10 0.00102 -0.00128 -0.00127
F11 0.00269 0.00054 -0.00076
F12 -0.00176 0.00319 -0.00095
F13 -0.00349 -0.00252 0.00137
F14 -0.00141 0.00251 0.00142
F15 0.00009 0.00053 0.00640
F16 0.00010 -0.00017 -0.00545
F17 0.00002 0.00035 -0.00685
F18 -0.00003 0.00002 0.00600
F19 -0.00072 0.00009 -0.00018
F20 0.00099 -0.00779 0.00049
F21 -0.00032 0.00579 -0.00600
F22 0.00076 -0.00055 -0.00031
F23 0.00296 0.00170 -0.00013
F24 0.00097 -0.00067 0.00009
F25 0.00002 -0.00038 -0.00002
F26 -0.00021 0.00270 -0.00187
F27 -0.00140 -0.00147 -0.00019
F28 -0.00152 0.00167 0.00006
F29 0.00007 0.00031 0.00496
F30 -0.00005 0.00069 -0.00790
F31 0.00035 0.00069 -0.00659
F32 0.00019 -0.00059 0.00853
F33 0.00010 0.00004 0.00028
F34 0.00001 0.00041 -0.00024
F35 0.00136 0.00184 0.00001
F36 0.00119 -0.00209 0.00078
F37 0.00227 0.00325 0.00047
F38 0.00810 0.00087 0.00735
F39 -0.00001 -0.00116 0.00064
F40 -0.00161 0.00272 -0.00011
F41 -0.00121 -0.00102 0.00034
F42 -0.01028 0.00212 0.00094
V1 -0.00206 -0.00598 0.00749
V2 0.00110 -0.00365 -0.00803
V3 -0.00090 -0.00179 -0.00380
V4 0.00029 -0.00102 0.00277
V5 -0.00117 -0.00189 0.00167
V6 0.00015 -0.00184 -0.00086
Mn1 -0.00045 0.02480 0.00666
Mn2 0.00057 -0.00127 -0.00019
Pd1 -0.00175 0.00946 0.00122
Pd2 0.00042 -0.00114 -0.00019
Pd3 0.00001 -0.00081 0.00000
Pd4 0.00000 -0.00098 -0.00003

F5 moved by -0.00008 -0.01500 -0.00001
F1 0.00006 -0.00097 0.00534
F2 -0.00017 -0.00336 -0.00314
F3 0.00027 -0.00366 -0.01102
F4 -0.00015 -0.00116 0.00909
F5 -0.00226 0.03590 0.00872
F6 -0.00020 -0.00016 -0.00025
F7 -0.00037 0.00053 -0.00015
F8 0.00273 -0.00291 0.00015
F9 0.00136 0.00155 0.00018
F10 0.00065 -0.00103 -0.00052
F11 -0.00582 -0.00454 0.00128
F12 -0.00097 0.00146 -0.00034
F13 0.00064 -0.00133 -0.00102
F14 0.00031 -0.00032 -0.00027
F15 -0.00009 0.00010 0.00646
F16 -0.00010 -0.00045 -0.00740
F17 -0.00023 0.00005 -0.00476
F18 0.00025 -0.00043 0.00562
F19 -0.00050 -0.00016 -0.00008
F20 0.00029 0.00787 -0.00023
F21 0.00249 -0.00176 0.00439
F22 0.00273 -0.00365 0.00090
F23 -0.00047 0.00107 -0.00012
F24 0.00166 -0.00225 -0.00058
F25 -0.00224 -0.00361 0.00152
F26 -0.00326 0.00150 0.00125
F27 -0.00104 -0.00129 0.00044
F28 -0.00110 0.00123 0.00043
F29 -0.00027 -0.00026 0.00821
F30 -0.00022 0.00037 -0.00648
F31 0.00022 0.00059 -0.00798
F32 0.00017 -0.00097 0.00513
F33 0.00020 -0.00008 0.00029
F34 -0.00023 -0.00008 -0.00020
F35 0.00171 0.00216 -0.00053
F36 0.00155 -0.00256 0.00051
F37 0.00060 0.00064 -0.00083
F38 -0.00718 -0.00294 -0.00863
F39 -0.00044 -0.00161 0.00033
F40 -0.00184 0.00286 -0.00047
F41 -0.00182 -0.00251 -0.00043
F42 0.00852 0.00005 0.00081
V1 0.00206 0.00598 -0.00740
V2 -0.00105 0.00359 0.00814
V3 -0.00055 -0.00073 0.00315
V4 0.00000 0.00034 -0.00404
V5 0.00262 0.00438 -0.00102
V6 -0.00050 0.00259 0.00212
Mn1 0.00070 -0.02470 -0.00545
Mn2 0.00072 0.00119 -0.00038
Pd1 0.00027 -0.00919 -0.00057
Pd2 0.00032 0.00090 -0.00019
Pd3 -0.00001 0.00082 0.00000
Pd4 0.00001 0.00099 0.00003

F5 moved by 0.00495 0.00696 0.01233
F1 0.00014 0.00054 0.01003
F2 -0.00017 0.00138 -0.00953
F3 -0.00116 0.00297 -0.00713
F4 -0.00031 -0.00126 0.00816
F5 -0.11598 -0.02298 -0.08481
F6 -0.00018 0.00007 -0.00031
F7 0.00038 0.00145 -0.00069
F8 0.00442 -0.00516 0.00044
F9 0.00139 0.00156 0.00012
F10 0.00064 -0.00109 -0.00046
F11 0.00060 -0.00007 -0.00147
F12 -0.00111 0.00219 -0.00075
F13 -0.00415 -0.00200 0.00067
F14 -0.00165 0.00265 0.00133
F15 0.00023 0.00038 0.00539
F16 0.00021 0.00014 -0.00462
F17 -0.00012 -0.00004 -0.00519
F18 0.00052 -0.00043 0.00529
F19 -0.00066 0.00002 0.00001
F20 0.00986 -0.00312 -0.00292
F21 0.00049 -0.00392 0.00233
F22 0.00144 -0.00214 0.00011
F23 0.00619 0.00396 -0.00020
F24 0.00161 -0.00138 -0.00023
F25 -0.00118 -0.00204 0.00064
F26 -0.00260 0.00226 -0.00095
F27 -0.00111 -0.00145 0.00063
F28 -0.00112 0.00116 0.00039
F29 -0.00038 -0.00010 0.00625
F30 0.00008 0.00044 -0.00752
F31 0.00089 0.00034 -0.00727
F32 -0.00028 -0.00013 0.00805
F33 0.00008 -0.00005 0.00040
F34 -0.00010 0.00030 -0.00003
F35 0.00136 0.00212 0.00027
F36 0.00100 -0.00186 0.00093
F37 0.00204 0.00342 0.00030
F38 0.00717 0.01201 0.01374
F39 0.00026 -0.00087 0.00080
F40 -0.00165 0.00298 0.00031
F41 -0.00137 -0.00160 0.00000
F42 -0.00448 -0.00450 -0.00623
V1 0.00388 0.00258 0.00409
V2 0.00596 -0.00786 -0.00247
V3 -0.00094 -0.00388 -0.00641
V4 0.00014 0.00107 -0.00272
V5 -0.00278 0.00199 0.00261
V6 -0.00495 0.00051 0.00086
Mn1 0.11073 0.01641 0.06673
Mn2 0.00122 -0.00090 -0.00161
Pd1 -0.01450 0.00498 0.01426
Pd2 -0.00015 -0.00080 -0.00139
Pd3 -0.00011 -0.00014 -0.00015
Pd4 0.00028 -0.00010 -0.00006

F5 moved by -0.00495 -0.00696 -0.01233
F1 0.00014 -0.00157 0.00438
F2 0.00038 -0.00143 -0.00366
F3 0.00079 -0.00141 -0.00650
F4 -0.00028 -0.00004 0.00641
F5 0.12353 0.02227 0.08690
F6 -0.00012 -0.00003 -0.00026
F7 0.00007 0.00133 -0.00027
F8 -0.00099 -0.00039 0.00011
F9 0.00163 0.00196 -0.00004
F10 0.00104 -0.00123 -0.00134
F11 -0.00364 -0.00392 0.00200
F12 -0.00163 0.00247 -0.00054
F13 0.00136 -0.00180 -0.00026
F14 0.00054 -0.00047 -0.00017
F15 -0.00023 0.00025 0.00749
F16 -0.00022 -0.00076 -0.00825
F17 -0.00008 0.00044 -0.00642
F18 -0.00033 0.00003 0.00631
F19 -0.00056 -0.00010 -0.00027
F20 -0.00923 0.00325 0.00317
F21 0.00174 0.00795 -0.00382
F22 0.00206 -0.00209 0.00049
F23 -0.00368 -0.00120 -0.00011
F24 0.00100 -0.00152 -0.00026
F25 -0.00105 -0.00198 0.00088
F26 -0.00088 0.00189 0.00039
F27 -0.00134 -0.00133 -0.00038
F28 -0.00150 0.00175 0.00011
F29 0.00017 0.00014 0.00694
F30 -0.00036 0.00062 -0.00685
F31 -0.00031 0.00096 -0.00731
F32 0.00069 -0.00144 0.00563
F33 0.00022 0.00001 0.00017
F34 -0.00012 0.00002 -0.00041
F35 0.00170 0.00187 -0.00079
F36 0.00173 -0.00278 0.00036
F37 0.00084 0.00047 -0.00065
F38 -0.00647 -0.01472 -0.01554
F39 -0.00070 -0.00190 0.00016
F40 -0.00180 0.00259 -0.00088
F41 -0.00165 -0.00191 -0.00008
F42 0.00290 0.00692 0.00816
V1 -0.00391 -0.00249 -0.00412
V2 -0.00613 0.00788 0.00240
V3 -0.00050 0.00135 0.00574
V4 0.00015 -0.00175 0.00145
V5 0.00425 0.00050 -0.00198
V6 0.00469 0.00016 0.00043
Mn1 -0.11821 -0.01586 -0.06770
Mn2 0.00009 0.00084 0.00101
Pd1 0.01345 -0.00462 -0.01345
Pd2 0.00087 0.00057 0.00100
Pd3 0.00011 0.00014 0.00015
Pd4 -0.00028 0.00009 0.00006

F6 moved by 0.01500 0.00001 -0.00002
F1 -0.00032 -0.00100 0.00757
F2 -0.00015 -0.00031 -0.00731
F3 -0.00039 0.00122 -0.00771
F4 -0.00113 -0.00078 0.00837
F5 0.00008 -0.00011 0.00017
F6 -0.25115 -0.00591 0.04064
F7 0.00560 0.00659 -0.00250
F8 0.00188 -0.00266 0.00037
F9 -0.00510 -0.00430 -0.00210
F10 0.00078 -0.00140 -0.00083
F11 -0.00094 -0.00140 0.00005
F12 0.00249 -0.00122 0.00087
F13 -0.00135 -0.00167 0.00009
F14 -0.00057 0.00108 0.00032
F15 0.00043 0.00041 0.00640
F16 -0.00030 -0.00039 -0.00601
F17 -0.00084 -0.00031 -0.00545
F18 0.00089 0.00030 0.00573
F19 -0.00053 -0.00015 -0.00014
F20 0.00060 0.00015 0.00011
F21 0.00101 0.00190 -0.00087
F22 0.00166 -0.00220 0.00030
F23 0.00197 0.00187 -0.00013
F24 0.00699 -0.00556 -0.00206
F25 -0.00134 -0.00242 0.00059
F26 -0.00165 0.00198 -0.00045
F27 -0.00178 -0.00186 0.00019
F28 -0.00189 0.00440 0.00385
F29 -0.00008 -0.00025 0.00585
F30 0.00031 0.00040 -0.00630
F31 0.00092 0.00133 -0.00706
F32 0.00015 -0.00055 0.00627
F33 0.00568 -0.00004 -0.00837
F34 -0.00015 0.00011 -0.00026
F35 0.00103 0.00140 0.00004
F36 -0.00015 -0.00112 0.00018
F37 0.00133 0.00187 -0.00027
F38 0.00048 -0.00085 -0.00060
F39 -0.00139 -0.00495 0.00316
F40 -0.00154 0.00242 -0.00029
F41 0.00522 0.00528 0.00348
F42 -0.00076 0.00138 0.00090
V1 0.00053 0.00116 0.00189
V2 0.00036 -0.00085 0.00170
V3 0.00248 0.00082 -0.00187
V4 0.00551 0.00158 -0.00378
V5 -0.00501 0.00008 -0.00075
V6 -0.00678 -0.00198 0.00073
Mn1 -0.00051 -0.00051 0.00032
Mn2 0.00057 0.00056 0.00004
Pd1 -0.00038 -0.00023 0.00032
Pd2 0.00032 0.00028 -0.00024
Pd3 0.06333 -0.00157 0.02452
Pd4 0.17360 0.00803 -0.05968

F6 moved by -0.01500 -0.00001 0.00002
F1 0.00061 0.00000 0.00673
F2 0.00037 0.00029 -0.00580
F3 0.00002 0.00034 -0.00591
F4 0.00059 -0.00059 0.00608
F5 0.00014 -0.00022 0.00027
F6 0.26122 0.00681 -0.05132
F7 -0.00523 -0.00392 0.00157
F8 0.00156 -0.00292 0.00021
F9 0.00884 0.00867 0.00270
F10 0.00092 -0.00089 -0.00094
F11 -0.00214 -0.00260 0.00046
F12 -0.00527 0.00590 -0.00215
F13 -0.00153 -0.00225 0.00027
F14 -0.00055 0.00109 0.00083
F15 -0.00044 0.00021 0.00645
F16 0.00031 -0.00022 -0.00687
F17 0.00072 0.00076 -0.00618
F18 -0.00076 -0.00074 0.00586
F19 -0.00070 0.00008 -0.00013
F20 0.00064 -0.00008 0.00015
F21 0.00123 0.00212 -0.00064
F22 0.00184 -0.00200 0.00031
F23 0.00041 0.00088 -0.00014
F24 -0.00462 0.00301 0.00178
F25 -0.00088 -0.00157 0.00094
F26 -0.00186 0.00225 -0.00014
F27 -0.00062 -0.00090 0.00007
F28 -0.00055 -0.00190 -0.00366
F29 -0.00013 0.00031 0.00738
F30 -0.00060 0.00067 -0.00812
F31 -0.00038 -0.00005 -0.00753
F32 0.00023 -0.00105 0.00745
F33 -0.00808 -0.00005 0.00965
F34 -0.00006 0.00021 -0.00017
F35 0.00207 0.00262 -0.00057
F36 0.00302 -0.00349 0.00099
F37 0.00154 0.00203 -0.00007
F38 0.00064 -0.00133 -0.00054
F39 0.00100 0.00236 -0.00230
F40 -0.00191 0.00318 -0.00029
F41 -0.00878 -0.00969 -0.00419
F42 -0.00091 0.00090 0.00086
V1 -0.00052 -0.00125 -0.00204
V2 -0.00035 0.00092 -0.00182
V3 -0.00414 -0.00349 0.00137
V4 -0.00582 -0.00231 0.00275
V5 0.00665 0.00247 0.00149
V6 0.00705 0.00278 0.00059
Mn1 -0.00081 0.00060 0.00028
Mn2 0.00073 -0.00065 -0.00065
Pd1 -0.00035 0.00048 0.00006
Pd2 0.00041 -0.00053 -0.00016
Pd3 -0.05602 0.00137 -0.02162
Pd4 -0.18873 -0.00866 0.06642

F6 moved by 0.00008 0.01500 0.00001
F1 0.00003 0.00245 0.00403
F2 0.00008 0.00048 -0.00500
F3 -0.00023 0.00128 -0.00832
F4 -0.00031 0.00432 0.01187
F5 0.00008 0.00002 0.00019
F6 -0.00800 -0.03177 0.00080
F7 0.00175 0.00179 -0.00044
F8 0.00139 -0.00225 0.00009
F9 -0.00353 -0.00041 0.00087
F10 0.00027 -0.00026 -0.00028
F11 -0.00136 -0.00155 0.00004
F12 -0.00442 0.00349 -0.00074
F13 -0.00123 -0.00170 0.00003
F14 -0.00038 0.00095 0.00031
F15 -0.00004 0.00040 0.00602
F16 -0.00006 -0.00014 -0.00757
F17 -0.00038 0.00015 -0.00452
F18 0.00005 -0.00019 0.00627
F19 -0.00051 0.00011 -0.00013
F20 0.00064 0.00012 0.00011
F21 0.00125 0.00218 -0.00065
F22 0.00189 -0.00224 0.00046
F23 0.00143 0.00189 0.00011
F24 -0.00034 -0.00101 -0.00012
F25 -0.00132 -0.00222 0.00097
F26 -0.00194 0.00232 -0.00020
F27 -0.00065 -0.00057 0.00066
F28 0.00054 0.00130 0.00187
F29 -0.00010 0.00011 0.00726
F30 -0.00018 0.00064 -0.00718
F31 0.00033 0.00079 -0.00717
F32 0.00010 -0.00067 0.00606
F33 0.00018 -0.01287 0.00082
F34 -0.00021 0.00022 -0.00025
F35 0.00221 0.00297 -0.00080
F36 0.00256 -0.00162 -0.00113
F37 0.00129 0.00184 -0.00046
F38 0.00041 -0.00088 -0.00067
F39 -0.00123 -0.00063 -0.00102
F40 -0.00242 0.00377 -0.00075
F41 0.00475 -0.00094 -0.00139
F42 -0.00101 0.00165 0.00114
V1 0.00008 -0.00031 -0.00264
V2 0.00010 -0.00059 0.00267
V3 -0.00045 -0.00460 0.00579
V4 0.00057 -0.00167 -0.00810
V5 0.00133 -0.00035 0.00104
V6 -0.00012 -0.00083 -0.00030
Mn1 -0.00062 -0.00081 0.00029
Mn2 0.00063 -0.00078 -0.00031
Pd1 -0.00038 -0.00052 0.00020
Pd2 0.00039 -0.00066 -0.00014
Pd3 -0.00279 0.00625 -0.00139
Pd4 0.00988 0.03156 0.00169

F6 moved by -0.00008 -0.01500 -0.00001
F1 0.00025 -0.00364 0.01043
F2 0.00013 -0.00054 -0.00819
F3 -0.00014 0.00030 -0.00536
F4 -0.00026 -0.00538 0.00284
F5 0.00015 -0.00035 0.00025
F6 0.00726 0.03147 -0.00024
F7 -0.00126 0.00098 -0.00051
F8 0.00207 -0.00332 0.00048
F9 0.00644 0.00379 -0.00082
F10 0.00139 -0.00205 -0.00150
F11 -0.00171 -0.00245 0.00048
F12 0.00161 0.00117 -0.00055
F13 -0.00165 -0.00218 0.00033
F14 -0.00073 0.00124 0.00085
F15 0.00004 0.00023 0.00686
F16 0.00005 -0.00048 -0.00529
F17 0.00016 0.00024 -0.00708
F18 0.00016 -0.00020 0.00535
F19 -0.00071 -0.00019 -0.00013
F20 0.00059 -0.00005 0.00015
F21 0.00098 0.00183 -0.00086
F22 0.00161 -0.00197 0.00014
F23 0.00103 0.00089 -0.00036
F24 0.00300 -0.00190 -0.00038
F25 -0.00091 -0.00179 0.00054
F26 -0.00156 0.00190 -0.00040
F27 -0.00180 -0.00220 -0.00040
F28 -0.00313 0.00159 -0.00135
F29 -0.00010 -0.00006 0.00592
F30 -0.00009 0.00041 -0.00718
F31 0.00023 0.00051 -0.00740
F32 0.00027 -0.00090 0.00761
F33 0.00010 0.01283 -0.00012
F34 -0.00002 0.00010 -0.00018
F35 0.00085 0.00101 0.00029
F36 0.00016 -0.00305 0.00245
F37 0.00159 0.00204 0.00010
F38 0.00069 -0.00131 -0.00049
F39 0.00080 -0.00214 0.00200
F40 -0.00102 0.00179 0.00018
F41 -0.00787 -0.00247 0.00136
F42 -0.00066 0.00067 0.00065
V1 -0.00008 0.00032 0.00265
V2 -0.00010 0.00058 -0.00266
V3 -0.00101 0.00211 -0.00653
V4 -0.00024 0.00103 0.00671
V5 0.00012 0.00287 -0.00043
V6 -0.00022 0.00147 0.00157
Mn1 -0.00068 0.00087 0.00029
Mn2 0.00067 0.00072 -0.00028
Pd1 -0.00035 0.00075 0.00018
Pd2 0.00034 0.00043 -0.00025
Pd3 0.00203 -0.00614 0.00088
Pd4 -0.00847 -0.03138 -0.00258

F6 moved by 0.00495 0.00696 0.01233
F1 -0.00004 0.00031 0.00518
F2 0.00004 0.00089 -0.00452
F3 -0.00024 0.00041 -0.00645
F4 -0.00060 0.00236 0.00854
F5 0.00012 -0.00009 0.00016
F6 -0.05126 -0.01607 -0.06558
F7 0.00137 0.00311 -0.00195
F8 0.00181 -0.00273 0.00018
F9 -0.00432 0.00171 0.00324
F10 0.00021 -0.00028 -0.00032
F11 -0.00142 -0.00182 0.00007
F12 0.00061 0.00120 -0.00109
F13 -0.00158 -0.00207 0.00025
F14 -0.00070 0.00113 0.00083
F15 0.00010 0.00030 0.00610
F16 -0.00010 -0.00044 -0.00643
F17 -0.00034 0.00045 -0.00475
F18 0.00009 -0.00021 0.00578
F19 -0.00057 0.00001 0.00002
F20 0.00065 0.00006 0.00020
F21 0.00144 0.00240 -0.00062
F22 0.00186 -0.00208 0.00070
F23 0.00131 0.00161 -0.00009
F24 0.00061 -0.00230 -0.00179
F25 -0.00132 -0.00205 0.00115
F26 -0.00212 0.00251 -0.00014
F27 -0.00066 -0.00052 0.00057
F28 0.00060 0.00450 0.00425
F29 -0.00011 0.00024 0.00762
F30 -0.00005 0.00055 -0.00756
F31 0.00034 0.00076 -0.00747
F32 0.00021 -0.00089 0.00715
F33 -0.00525 -0.00555 -0.01486
F34 -0.00019 0.00017 -0.00012
F35 0.00141 0.00172 -0.00023
F36 0.00077 -0.00343 0.00116
F37 0.00151 0.00183 0.00019
F38 0.00066 -0.00120 -0.00057
F39 -0.00071 -0.00432 0.00210
F40 -0.00169 0.00256 -0.00035
F41 0.00660 -0.00206 -0.00466
F42 -0.00084 0.00129 0.00089
V1 0.00018 -0.00168 -0.00393
V2 0.00015 0.00086 -0.00107
V3 0.00037 0.00134 0.00183
V4 0.00143 -0.00389 -0.00455
V5 -0.00095 0.00127 0.00148
V6 -0.00043 -0.00033 0.00066
Mn1 -0.00086 -0.00028 0.00034
Mn2 0.00112 -0.00039 -0.00128
Pd1 -0.00022 -0.00012 0.00022
Pd2 -0.00003 -0.00040 -0.00110
Pd3 0.05524 0.00101 0.03442
Pd4 -0.00421 0.01861 0.04618

F6 moved by -0.00495 -0.00696 -0.01233
F1 0.00033 -0.00135 0.00919
F2 0.00017 -0.00096 -0.00869
F3 -0.00013 0.00117 -0.00723
F4 0.00004 -0.00358 0.00604
F5 0.00010 -0.00024 0.00027
F6 0.04813 0.01685 0.06520
F7 -0.00099 -0.00042 0.00102
F8 0.00163 -0.00285 0.00039
F9 0.00729 0.00198 -0.00298
F10 0.00146 -0.00203 -0.00146
F11 -0.00166 -0.00218 0.00045
F12 -0.00340 0.00351 -0.00020
F13 -0.00130 -0.00181 0.00011
F14 -0.00040 0.00106 0.00033
F15 -0.00010 0.00032 0.00677
F16 0.00010 -0.00018 -0.00644
F17 0.00014 -0.00005 -0.00687
F18 0.00011 -0.00019 0.00585
F19 -0.00066 -0.00008 -0.00029
F20 0.00058 0.00001 0.00007
F21 0.00078 0.00160 -0.00089
F22 0.00164 -0.00214 -0.00010
F23 0.00113 0.00116 -0.00016
F24 0.00189 -0.00047 0.00138
F25 -0.00090 -0.00195 0.00036
F26 -0.00137 0.00170 -0.00046
F27 -0.00178 -0.00224 -0.00032
F28 -0.00303 -0.00166 -0.00373
F29 -0.00010 -0.00020 0.00556
F30 -0.00023 0.00050 -0.00681
F31 0.00021 0.00053 -0.00710
F32 0.00015 -0.00068 0.00651
F33 0.00504 0.00551 0.01555
F34 -0.00003 0.00015 -0.00032
F35 0.00167 0.00228 -0.00029
F36 0.00201 -0.00128 0.00014
F37 0.00137 0.00206 -0.00055
F38 0.00045 -0.00099 -0.00059
F39 0.00033 0.00161 -0.00117
F40 -0.00176 0.00302 -0.00023
F41 -0.01000 -0.00170 0.00453
F42 -0.00083 0.00102 0.00090
V1 -0.00019 0.00170 0.00395
V2 -0.00016 -0.00087 0.00108
V3 -0.00193 -0.00387 -0.00244
V4 -0.00125 0.00319 0.00327
V5 0.00252 0.00125 -0.00085
V6 0.00028 0.00101 0.00059
Mn1 -0.00044 0.00035 0.00024
Mn2 0.00018 0.00032 0.00070
Pd1 -0.00051 0.00036 0.00015
Pd2 0.00077 0.00017 0.00073
Pd3 -0.05254 -0.00146 -0.03387
Pd4 0.00520 -0.01892 -0.04729

F7 moved by 0.01500 0.00001 -0.00002
F1 0.00046 0.00004 0.00727
F2 0.00020 0.00037 -0.00582
F3 0.00353 -0.00205 -0.00271
F4 0.00243 -0.00209 0.00710
F5 0.00064 0.00044 -0.00014
F6 0.00525 0.00146 -0.00182
F7 -0.17220 -0.12100 0.01087
F8 -0.00754 0.00061 0.00013
F9 0.00173 0.00046 -0.00043
F10 0.00197 -0.00186 -0.00065
F11 0.01679 0.01315 -0.00468
F12 0.03548 -0.00360 0.00106
F13 -0.00251 -0.00310 -0.00054
F14 -0.00052 0.00078 0.00097
F15 0.00434 0.00925 -0.01023
F16 0.00036 -0.00006 -0.00869
F17 0.00036 -0.00021 -0.00676
F18 -0.00030 0.00052 0.00650
F19 -0.00073 -0.00016 -0.00022
F20 0.00074 0.00124 -0.00066
F21 0.00161 0.00304 -0.00129
F22 0.00152 -0.00176 0.00028
F23 0.00223 0.00374 0.00058
F24 -0.00249 0.00422 0.00190
F25 -0.00056 -0.00127 0.00092
F26 -0.00242 0.00335 -0.00080
F27 -0.00212 -0.00254 0.00003
F28 0.00202 -0.00239 -0.00394
F29 -0.00017 0.00007 0.00704
F30 0.00634 0.01308 0.00888
F31 -0.00010 0.00145 -0.00728
F32 0.00036 -0.00100 0.00666
F33 -0.00110 -0.00101 0.00069
F34 0.00000 0.00038 0.00020
F35 0.00250 0.00333 -0.00071
F36 0.00235 -0.00301 0.00095
F37 0.00214 0.00175 -0.00075
F38 0.00243 -0.00260 -0.00235
F39 0.00221 0.00467 -0.00245
F40 -0.00225 0.00399 -0.00052
F41 -0.00106 -0.00098 0.00091
F42 -0.00230 0.00460 0.00189
V1 -0.00021 -0.00267 -0.00113
V2 -0.00247 0.00338 -0.00207
V3 -0.00550 -0.00704 0.00278
V4 -0.00481 0.00560 0.00162
V5 0.11043 0.09217 -0.00969
V6 0.00364 -0.00729 -0.00072
Mn1 -0.00346 -0.00687 0.00539
Mn2 0.00026 -0.00071 -0.00114
Pd1 0.00081 -0.00211 0.00163
Pd2 0.00091 0.00008 0.00041
Pd3 0.00390 -0.00588 0.00549
Pd4 -0.00514 0.00605 -0.00397

F7 moved by -0.01500 -0.00001 0.00002
F1 -0.00018 -0.00109 0.00709
F2 0.00000 -0.00042 -0.00736
F3 -0.00397 0.00368 -0.01106
F4 -0.00301 0.00081 0.00753
F5 -0.00041 -0.00075 0.00057
F6 -0.00559 -0.00150 0.00132
F7 0.16556 0.11534 -0.01077
F8 0.01087 -0.00640 0.00047
F9 0.00129 0.00305 0.00051
F10 -0.00030 -0.00044 -0.00113
F11 -0.01945 -0.01698 0.00514
F12 -0.03679 0.00810 -0.00237
F13 -0.00036 -0.00078 0.00091
F14 -0.00057 0.00140 0.00020
F15 -0.00444 -0.00851 0.02279
F16 -0.00036 -0.00056 -0.00418
F17 -0.00056 0.00061 -0.00484
F18 0.00050 -0.00091 0.00512
F19 -0.00050 0.00008 -0.00004
F20 0.00048 -0.00116 0.00093
F21 0.00062 0.00097 -0.00023
F22 0.00198 -0.00246 0.00032
F23 0.00022 -0.00096 -0.00083
F24 0.00508 -0.00704 -0.00239
F25 -0.00166 -0.00273 0.00060
F26 -0.00108 0.00086 0.00021
F27 -0.00032 -0.00023 0.00023
F28 -0.00459 0.00526 0.00441
F29 -0.00003 -0.00003 0.00615
F30 -0.00670 -0.01182 -0.02291
F31 0.00066 -0.00015 -0.00730
F32 0.00000 -0.00056 0.00700
F33 0.00131 0.00101 -0.00015
F34 -0.00023 -0.00005 -0.00063
F35 0.00058 0.00067 0.00019
F36 0.00039 -0.00164 0.00034
F37 0.00073 0.00212 0.00038
F38 -0.00132 0.00041 0.00117
F39 -0.00259 -0.00743 0.00343
F40 -0.00120 0.00159 -0.00005
F41 -0.00198 -0.00254 -0.00100
F42 0.00062 -0.00226 -0.00010
V1 0.00020 0.00266 0.00112
V2 0.00244 -0.00337 0.00212
V3 0.00402 0.00452 -0.00341
V4 0.00505 -0.00626 -0.00296
V5 -0.10303 -0.08130 0.00933
V6 -0.00387 0.00790 0.00198
Mn1 0.00215 0.00686 -0.00477
Mn2 0.00103 0.00064 0.00053
Pd1 -0.00155 0.00235 -0.00126
Pd2 -0.00017 -0.00031 -0.00080
Pd3 -0.00419 0.00573 -0.00547
Pd4 0.00522 -0.00597 0.00390

F7 moved by 0.00008 0.01500 0.00001
F1 0.00053 0.00040 0.00733
F2 0.00021 0.00059 -0.00526
F3 -0.00068 -0.00025 -0.00779
F4 0.00064 -0.00225 0.00961
F5 0.00015 0.00070 -0.00022
F6 0.00517 0.00041 -0.00047
F7 -0.12226 -0.17249 0.03433
F8 0.00004 0.03002 -0.00504
F9 0.00069 -0.00127 -0.00123
F10 0.00196 -0.00176 -0.00036
F11 0.01381 0.01955 -0.00501
F12 0.00198 -0.01395 0.00188
F13 -0.00264 -0.00311 -0.00116
F14 -0.00002 -0.00002 0.00036
F15 0.01062 0.00332 -0.01090
F16 0.00044 0.00020 -0.00978
F17 0.00016 -0.00046 -0.00631
F18 -0.00039 0.00113 0.00715
F19 -0.00054 -0.00014 -0.00001
F20 0.00109 0.00161 -0.00102
F21 0.00178 0.00351 -0.00146
F22 0.00132 -0.00154 0.00035
F23 0.00329 0.00603 0.00112
F24 -0.00394 0.01092 0.00279
F25 -0.00042 -0.00113 0.00104
F26 -0.00306 0.00424 -0.00116
F27 -0.00242 -0.00266 0.00060
F28 0.00320 -0.00588 -0.00442
F29 -0.00019 0.00009 0.00704
F30 0.01431 0.00728 0.01036
F31 -0.00024 0.00215 -0.00740
F32 0.00001 -0.00085 0.00496
F33 -0.00355 0.00076 -0.00229
F34 0.00002 0.00039 0.00024
F35 0.00326 0.00435 -0.00113
F36 0.00184 -0.00223 0.00056
F37 0.00143 0.00094 -0.00096
F38 0.00227 -0.00245 -0.00273
F39 0.00584 0.00544 -0.00362
F40 -0.00289 0.00488 -0.00073
F41 -0.00087 0.00018 0.00112
F42 -0.00317 0.00644 0.00255
V1 0.00017 -0.00409 -0.00178
V2 -0.00063 0.00392 0.00368
V3 -0.00639 -0.01083 0.00432
V4 -0.00341 0.00845 -0.00245
V5 0.07494 0.10262 -0.01013
V6 0.00502 -0.01365 -0.00180
Mn1 -0.00362 -0.00831 0.00567
Mn2 -0.00040 -0.00068 -0.00100
Pd1 0.00226 -0.00574 0.00434
Pd2 0.00120 -0.00016 0.00020
Pd3 0.00256 0.02117 -0.01306
Pd4 -0.00049 0.00421 -0.00094

F7 moved by -0.00008 -0.01500 -0.00001
F1 -0.00026 -0.00145 0.00703
F2 -0.00001 -0.00063 -0.00793
F3 0.00033 0.00178 -0.00578
F4 -0.00119 0.00093 0.00490
F5 0.00007 -0.00102 0.00065
F6 -0.00540 -0.00036 -0.00010
F7 0.11557 0.17105 -0.03654
F8 0.00334 -0.03428 0.00544
F9 0.00235 0.00481 0.00132
F10 -0.00027 -0.00057 -0.00144
F11 -0.01676 -0.02310 0.00545
F12 -0.00498 0.01843 -0.00315
F13 -0.00026 -0.00081 0.00150
F14 -0.00109 0.00222 0.00082
F15 -0.01052 -0.00290 0.02347
F16 -0.00045 -0.00082 -0.00307
F17 -0.00034 0.00086 -0.00532
F18 0.00058 -0.00153 0.00445
F19 -0.00069 0.00006 -0.00026
F20 0.00014 -0.00152 0.00127
F21 0.00045 0.00050 -0.00006
F22 0.00218 -0.00266 0.00024
F23 -0.00084 -0.00324 -0.00138
F24 0.00655 -0.01400 -0.00328
F25 -0.00180 -0.00286 0.00047
F26 -0.00045 -0.00001 0.00055
F27 -0.00003 -0.00014 -0.00035
F28 -0.00578 0.00882 0.00486
F29 -0.00002 -0.00004 0.00613
F30 -0.01436 -0.00632 -0.02432
F31 0.00082 -0.00085 -0.00716
F32 0.00039 -0.00073 0.00874
F33 0.00378 -0.00077 0.00286
F34 -0.00023 -0.00006 -0.00066
F35 -0.00020 -0.00037 0.00063
F36 0.00088 -0.00239 0.00072
F37 0.00145 0.00295 0.00061
F38 -0.00113 0.00023 0.00155
F39 -0.00626 -0.00812 0.00459
F40 -0.00055 0.00068 0.00016
F41 -0.00215 -0.00368 -0.00120
F42 0.00149 -0.00410 -0.00076
V1 -0.00016 0.00404 0.00180
V2 0.00058 -0.00384 -0.00384
V3 0.00494 0.00832 -0.00499
V4 0.00361 -0.00908 0.00130
V5 -0.06560 -0.09483 0.00990
V6 -0.00533 0.01429 0.00310
Mn1 0.00227 0.00835 -0.00502
Mn2 0.00170 0.00061 0.00038
Pd1 -0.00293 0.00595 -0.00387
Pd2 -0.00047 -0.00007 -0.00059
Pd3 -0.00348 -0.02346 0.01523
Pd4 0.00050 -0.00425 0.00095

F7 moved by 0.00495 0.00696 0.01233
F1 0.00033 -0.00017 0.00723
F2 0.00020 0.00034 -0.00578
F3 0.00251 -0.00151 -0.00404
F4 0.00035 -0.00130 0.00778
F5 0.00022 0.00016 -0.00012
F6 0.00239 0.00072 -0.00171
F7 -0.10313 -0.08952 -0.04741
F8 -0.00166 0.00912 -0.00530
F9 0.00133 0.00050 -0.00040
F10 0.00125 -0.00083 -0.00010
F11 0.00788 0.00903 -0.00025
F12 0.00830 -0.00474 -0.00396
F13 -0.00227 -0.00316 -0.00037
F14 -0.00042 0.00106 0.00150
F15 -0.00876 -0.00972 0.00387
F16 0.00022 -0.00013 -0.00723
F17 -0.00007 0.00002 -0.00561
F18 -0.00017 0.00044 0.00617
F19 -0.00066 0.00005 0.00034
F20 0.00085 0.00058 -0.00044
F21 0.00142 0.00263 -0.00095
F22 0.00150 -0.00167 0.00041
F23 0.00204 0.00336 0.00034
F24 -0.00065 0.00380 -0.00068
F25 -0.00048 -0.00109 0.00103
F26 -0.00231 0.00304 -0.00061
F27 -0.00165 -0.00151 0.00061
F28 -0.00105 -0.00082 0.00038
F29 -0.00010 0.00016 0.00761
F30 0.02391 0.02265 0.00944
F31 0.00000 0.00128 -0.00748
F32 0.00037 -0.00106 0.00712
F33 0.00030 -0.00125 0.00067
F34 0.00007 0.00047 0.00034
F35 0.00196 0.00263 -0.00035
F36 0.00179 -0.00265 0.00078
F37 0.00185 0.00198 -0.00013
F38 0.00173 -0.00244 -0.00165
F39 0.00095 0.00036 -0.00236
F40 -0.00204 0.00345 -0.00034
F41 -0.00157 -0.00136 0.00009
F42 -0.00185 0.00353 0.00146
V1 -0.00033 -0.00266 -0.00213
V2 -0.00193 0.00327 -0.00256
V3 -0.00295 -0.00424 0.00075
V4 -0.00084 0.00216 -0.00151
V5 0.07413 0.07795 0.02125
V6 0.00267 -0.00596 0.00015
Mn1 -0.00228 -0.00365 0.00390
Mn2 0.00022 -0.00162 -0.00272
Pd1 0.00083 -0.00157 0.00220
Pd2 0.00075 -0.00077 -0.00092
Pd3 -0.00296 -0.01256 0.02163
Pd4 -0.00218 0.00322 0.00005

F7 moved by -0.00495 -0.00696 -0.01233
F1 -0.00005 -0.00088 0.00714
F2 0.00000 -0.00040 -0.00740
F3 -0.00292 0.00312 -0.00966
F4 -0.00090 0.00001 0.00677
F5 0.00000 -0.00049 0.00056
F6 -0.00270 -0.00069 0.00117
F7 0.10010 0.08894 0.04783
F8 0.00504 -0.01468 0.00577
F9 0.00170 0.00301 0.00048
F10 0.00043 -0.00149 -0.00169
F11 -0.01095 -0.01301 0.00090
F12 -0.01117 0.00932 0.00259
F13 -0.00060 -0.00071 0.00073
F14 -0.00069 0.00114 -0.00035
F15 0.00873 0.01032 0.00908
F16 -0.00022 -0.00049 -0.00563
F17 -0.00014 0.00037 -0.00602
F18 0.00038 -0.00084 0.00545
F19 -0.00056 -0.00013 -0.00061
F20 0.00038 -0.00051 0.00071
F21 0.00079 0.00136 -0.00056
F22 0.00199 -0.00255 0.00019
F23 0.00041 -0.00060 -0.00059
F24 0.00327 -0.00675 0.00023
F25 -0.00176 -0.00293 0.00049
F26 -0.00118 0.00116 0.00001
F27 -0.00080 -0.00127 -0.00037
F28 -0.00156 0.00370 0.00011
F29 -0.00011 -0.00012 0.00558
F30 -0.02313 -0.02062 -0.02296
F31 0.00056 0.00001 -0.00708
F32 0.00000 -0.00050 0.00655
F33 -0.00002 0.00121 -0.00010
F34 -0.00030 -0.00014 -0.00077
F35 0.00111 0.00138 -0.00017
F36 0.00094 -0.00199 0.00051
F37 0.00102 0.00191 -0.00024
F38 -0.00064 0.00027 0.00050
F39 -0.00140 -0.00316 0.00335
F40 -0.00141 0.00213 -0.00024
F41 -0.00145 -0.00214 -0.00017
F42 0.00019 -0.00123 0.00033
V1 0.00035 0.00270 0.00213
V2 0.00196 -0.00332 0.00259
V3 0.00150 0.00172 -0.00139
V4 0.00108 -0.00282 0.00030
V5 -0.06989 -0.07300 -0.02246
V6 -0.00298 0.00668 0.00110
Mn1 0.00099 0.00374 -0.00333
Mn2 0.00107 0.00156 0.00215
Pd1 -0.00157 0.00182 -0.00183
Pd2 -0.00001 0.00053 0.00054
Pd3 0.00287 0.01261 -0.02217
Pd4 0.00223 -0.00325 -0.00004

F8 moved by 0.01500 0.00001 -0.00002
F1 0.00027 -0.00099 0.00632
F2 0.00038 -0.00064 -0.00680
F3 0.00386 0.00354 -0.00348
F4 0.00169 0.00049 0.00666
F5 0.00651 -0.00116 0.00149
F6 0.00002 -0.00032 -0.00005
F7 -0.00902 -0.00009 0.00004
F8 -0.16038 0.11961 -0.00220
F9 0.00292 0.00296 0.00116
F10 0.00104 -0.00070 -0.00033
F11 0.03449 0.00094 -0.00486
F12 0.01661 -0.01322 0.00295
F13 0.00123 0.00194 0.00391
F14 -0.00139 0.00208 0.00084
F15 0.00224 -0.01069 -0.00815
F16 0.00007 -0.00045 -0.00674
F17 0.00007 0.00037 -0.00506
F18 -0.00030 -0.00103 0.00568
F19 -0.00072 -0.00023 -0.00047
F20 -0.00199 0.00160 -0.00082
F21 0.00145 0.00166 -0.00049
F22 0.00283 -0.00359 0.00071
F23 -0.00281 -0.00463 -0.00221
F24 0.00225 -0.00378 -0.00098
F25 -0.00178 -0.00340 0.00115
F26 0.00066 -0.00384 0.00272
F27 -0.00061 -0.00050 -0.00057
F28 -0.00206 0.00254 0.00097
F29 0.00025 -0.00025 0.00883
F30 0.00510 -0.00930 0.00816
F31 -0.00018 -0.00009 -0.00793
F32 0.00082 -0.00036 0.00818
F33 0.00033 -0.00072 0.00065
F34 -0.00038 0.00028 -0.00009
F35 0.00127 0.00154 -0.00023
F36 0.00253 -0.00429 0.00157
F37 0.00332 0.00321 -0.00051
F38 0.00126 0.00004 -0.00061
F39 -0.00074 -0.00255 0.00096
F40 -0.00092 0.00175 -0.00041
F41 -0.00302 -0.00474 -0.00096
F42 -0.00034 0.00070 -0.00014
V1 -0.00426 0.00649 -0.00286
V2 -0.00540 -0.00538 -0.00412
V3 -0.00193 0.00242 0.00082
V4 -0.00250 -0.00396 -0.00068
V5 0.10484 -0.08862 0.00473
V6 0.00414 0.00812 0.00204
Mn1 -0.00605 -0.00662 0.00450
Mn2 0.00160 -0.00019 -0.00111
Pd1 0.00399 0.00583 -0.00682
Pd2 0.00008 0.00044 0.00040
Pd3 0.00082 0.00197 -0.00105
Pd4 -0.00215 0.00581 -0.00474

F8 moved by -0.01500 -0.00001 0.00002
F1 0.00000 -0.00007 0.00805
F2 -0.00017 0.00059 -0.00638
F3 -0.00430 -0.00203 -0.01031
F4 -0.00226 -0.00180 0.00797
F5 -0.00631 0.00089 -0.00111
F6 -0.00031 0.00036 -0.00052
F7 0.00938 0.00308 -0.00101
F8 0.15775 -0.11711 0.00247
F9 0.00010 0.00055 -0.00108
F10 0.00062 -0.00161 -0.00145
F11 -0.03613 -0.00490 0.00525
F12 -0.01897 0.01771 -0.00418
F13 -0.00406 -0.00578 -0.00352
F14 0.00029 0.00010 0.00032
F15 -0.00241 0.01122 0.02078
F16 -0.00008 -0.00017 -0.00613
F17 -0.00028 0.00003 -0.00654
F18 0.00050 0.00063 0.00594
F19 -0.00050 0.00015 0.00020
F20 0.00312 -0.00155 0.00110
F21 0.00077 0.00234 -0.00102
F22 0.00067 -0.00063 -0.00011
F23 0.00524 0.00732 0.00196
F24 0.00037 0.00086 0.00049
F25 -0.00044 -0.00060 0.00036
F26 -0.00411 0.00805 -0.00334
F27 -0.00182 -0.00226 0.00081
F28 -0.00054 0.00036 -0.00048
F29 -0.00045 0.00030 0.00436
F30 -0.00542 0.01019 -0.02222
F31 0.00074 0.00138 -0.00664
F32 -0.00045 -0.00121 0.00547
F33 -0.00003 0.00068 -0.00008
F34 0.00015 0.00005 -0.00035
F35 0.00180 0.00246 -0.00029
F36 0.00021 -0.00036 -0.00028
F37 -0.00045 0.00067 0.00013
F38 -0.00016 -0.00223 -0.00056
F39 0.00030 -0.00022 0.00000
F40 -0.00252 0.00382 -0.00017
F41 -0.00002 0.00120 0.00087
F42 -0.00135 0.00162 0.00194
V1 0.00424 -0.00647 0.00286
V2 0.00536 0.00535 0.00421
V3 0.00047 -0.00492 -0.00145
V4 0.00276 0.00326 -0.00064
V5 -0.09846 0.08319 -0.00372
V6 -0.00437 -0.00735 -0.00078
Mn1 0.00485 0.00660 -0.00385
Mn2 -0.00029 0.00011 0.00053
Pd1 -0.00498 -0.00547 0.00718
Pd2 0.00065 -0.00067 -0.00076
Pd3 -0.00083 -0.00197 0.00107
Pd4 0.00215 -0.00575 0.00470

F8 moved by 0.00008 0.01500 0.00001
F1 0.00001 0.00018 0.00868
F2 -0.00029 0.00098 -0.00632
F3 0.00020 -0.00076 -0.00485
F4 -0.00103 -0.00167 0.00633
F5 -0.00663 -0.00002 -0.00004
F6 -0.00002 0.00055 -0.00056
F7 0.00359 0.03286 -0.00544
F8 0.11553 -0.17925 0.02238
F9 0.00002 0.00041 -0.00153
F10 0.00105 -0.00214 -0.00167
F11 -0.00634 -0.01784 0.00347
F12 -0.01663 0.02477 -0.00469
F13 -0.00568 -0.00939 -0.00441
F14 0.00028 0.00030 0.00082
F15 -0.01218 0.00866 0.02479
F16 -0.00008 -0.00014 -0.00617
F17 -0.00007 0.00012 -0.00781
F18 0.00066 0.00145 0.00589
F19 -0.00049 0.00021 0.00029
F20 0.00673 0.00053 -0.00225
F21 0.00114 0.00303 -0.00145
F22 -0.00017 0.00050 -0.00051
F23 0.00666 0.01508 0.00253
F24 -0.00073 0.00330 0.00108
F25 0.00018 0.00036 0.00008
F26 -0.00794 0.00919 -0.00489
F27 -0.00205 -0.00280 0.00020
F28 -0.00017 0.00012 -0.00115
F29 -0.00066 0.00055 0.00321
F30 -0.01110 0.00465 -0.02293
F31 0.00090 0.00204 -0.00600
F32 -0.00026 -0.00147 0.00630
F33 -0.00023 0.00097 -0.00040
F34 0.00029 0.00010 -0.00010
F35 0.00201 0.00271 -0.00018
F36 -0.00019 0.00032 -0.00057
F37 -0.00044 0.00076 0.00058
F38 0.00125 -0.00429 -0.00178
F39 0.00096 0.00069 -0.00037
F40 -0.00275 0.00408 -0.00005
F41 0.00097 0.00309 0.00153
F42 -0.00151 0.00325 0.00232
V1 0.00579 -0.01054 0.00451
V2 0.00410 0.00864 -0.00122
V3 0.00028 -0.00665 -0.00214
V4 0.00149 0.00394 0.00346
V5 -0.06842 0.10386 -0.00511
V6 -0.00613 -0.01454 -0.00195
Mn1 -0.00003 0.00506 -0.00110
Mn2 -0.00083 -0.00039 0.00015
Pd1 -0.00228 0.01824 -0.00915
Pd2 0.00110 -0.00081 -0.00072
Pd3 -0.00238 -0.00576 0.00369
Pd4 0.00253 -0.00708 0.00525

F8 moved by -0.00008 -0.01500 -0.00001
F1 0.00026 -0.00123 0.00570
F2 0.00050 -0.00103 -0.00685
F3 -0.00052 0.00235 -0.00872
F4 0.00049 0.00040 0.00817
F5 0.00690 -0.00033 0.00048
F6 -0.00028 -0.00051 -0.00001
F7 -0.00329 -0.03138 0.00466
F8 -0.11979 0.17936 -0.02027
F9 0.00303 0.00314 0.00162
F10 0.00063 -0.00018 -0.00013
F11 0.00301 0.01404 -0.00294
F12 0.01403 -0.02062 0.00351
F13 0.00283 0.00549 0.00482
F14 -0.00139 0.00192 0.00036
F15 0.01239 -0.00799 -0.01238
F16 0.00007 -0.00048 -0.00669
F17 -0.00013 0.00029 -0.00383
F18 -0.00045 -0.00185 0.00571
F19 -0.00074 -0.00029 -0.00056
F20 -0.00555 -0.00048 0.00250
F21 0.00107 0.00096 -0.00006
F22 0.00365 -0.00469 0.00110
F23 -0.00422 -0.01211 -0.00280
F24 0.00336 -0.00623 -0.00157
F25 -0.00239 -0.00435 0.00143
F26 0.00445 -0.00503 0.00426
F27 -0.00038 0.00004 0.00002
F28 -0.00247 0.00283 0.00165
F29 0.00045 -0.00050 0.00995
F30 0.01097 -0.00343 0.00886
F31 -0.00034 -0.00076 -0.00855
F32 0.00064 -0.00010 0.00741
F33 0.00053 -0.00101 0.00097
F34 -0.00052 0.00023 -0.00034
F35 0.00105 0.00128 -0.00033
F36 0.00294 -0.00499 0.00187
F37 0.00335 0.00314 -0.00094
F38 -0.00012 0.00207 0.00061
F39 -0.00143 -0.00349 0.00135
F40 -0.00069 0.00148 -0.00052
F41 -0.00399 -0.00663 -0.00161
F42 -0.00015 -0.00095 -0.00053
V1 -0.00578 0.01052 -0.00448
V2 -0.00420 -0.00869 0.00105
V3 -0.00174 0.00420 0.00147
V4 -0.00125 -0.00472 -0.00461
V5 0.07822 -0.10764 0.00607
V6 0.00582 0.01529 0.00320
Mn1 -0.00127 -0.00492 0.00167
Mn2 0.00214 0.00030 -0.00072
Pd1 0.00080 -0.01618 0.00767
Pd2 -0.00036 0.00057 0.00036
Pd3 0.00244 0.00578 -0.00377
Pd4 -0.00257 0.00711 -0.00533

F8 moved by 0.00495 0.00696 0.01233
F1 0.00012 -0.00039 0.00753
F2 0.00011 -0.00003 -0.00666
F3 0.00261 0.00204 -0.00466
F4 -0.00030 -0.00096 0.00753
F5 0.00129 -0.00033 -0.00027
F6 0.00003 -0.00001 -0.00038
F7 -0.00132 0.01145 -0.00566
F8 0.00244 -0.03016 -0.05678
F9 0.00145 0.00127 0.00006
F10 0.00078 -0.00094 -0.00047
F11 0.00886 -0.00657 -0.00514
F12 0.00001 0.00473 0.00159
F13 -0.00005 -0.00161 0.00251
F14 -0.00083 0.00185 0.00122
F15 -0.01807 0.01582 0.01472
F16 0.00000 -0.00020 -0.00569
F17 -0.00019 0.00004 -0.00537
F18 0.00015 -0.00003 0.00555
F19 -0.00056 0.00014 0.00018
F20 -0.00070 -0.00045 -0.00005
F21 0.00120 0.00195 -0.00076
F22 0.00195 -0.00237 0.00048
F23 0.00069 0.00317 -0.00223
F24 0.00107 -0.00086 -0.00020
F25 -0.00117 -0.00214 0.00090
F26 -0.00146 0.00032 -0.00126
F27 -0.00169 -0.00157 0.00106
F28 -0.00107 0.00088 0.00011
F29 -0.00007 0.00003 0.00721
F30 0.01054 -0.01479 -0.00176
F31 0.00030 0.00090 -0.00739
F32 0.00050 -0.00067 0.00776
F33 0.00003 -0.00017 0.00024
F34 0.00013 0.00032 0.00034
F35 0.00166 0.00227 -0.00011
F36 0.00134 -0.00232 0.00077
F37 0.00176 0.00269 0.00046
F38 0.00095 -0.00156 -0.00091
F39 -0.00003 -0.00116 0.00047
F40 -0.00205 0.00325 -0.00009
F41 -0.00140 -0.00153 -0.00014
F42 -0.00048 0.00126 0.00036
V1 -0.00071 0.00081 -0.00080
V2 -0.00213 -0.00101 -0.00296
V3 -0.00056 -0.00242 -0.00179
V4 0.00080 0.00122 -0.00184
V5 -0.00949 0.03089 0.02919
V6 -0.00055 -0.00157 0.00115
Mn1 -0.00178 -0.00038 0.00289
Mn2 0.00037 -0.00103 -0.00188
Pd1 0.00566 -0.00900 0.02095
Pd2 0.00040 -0.00104 -0.00181
Pd3 -0.00052 -0.00041 0.00108
Pd4 -0.00002 0.00039 0.00074

F8 moved by -0.00495 -0.00696 -0.01233
F1 0.00015 -0.00066 0.00685
F2 0.00010 -0.00001 -0.00652
F3 -0.00311 -0.00054 -0.00907
F4 -0.00029 -0.00035 0.00704
F5 -0.00108 0.00000 0.00070
F6 -0.00033 0.00005 -0.00019
F7 0.00179 -0.00870 0.00479
F8 0.00150 0.02361 0.05727
F9 0.00156 0.00223 0.00000
F10 0.00090 -0.00139 -0.00133
F11 -0.01201 0.00249 0.00559
F12 -0.00296 0.00016 -0.00293
F13 -0.00285 -0.00228 -0.00220
F14 -0.00028 0.00033 -0.00006
F15 0.01865 -0.01562 -0.00219
F16 -0.00001 -0.00042 -0.00718
F17 0.00000 0.00036 -0.00625
F18 0.00005 -0.00037 0.00606
F19 -0.00067 -0.00021 -0.00045
F20 0.00193 0.00052 0.00032
F21 0.00102 0.00206 -0.00076
F22 0.00155 -0.00184 0.00012
F23 0.00177 -0.00034 0.00195
F24 0.00154 -0.00202 -0.00028
F25 -0.00106 -0.00186 0.00061
F26 -0.00205 0.00394 0.00066
F27 -0.00078 -0.00121 -0.00079
F28 -0.00154 0.00201 0.00038
F29 -0.00014 0.00002 0.00597
F30 -0.01063 0.01550 -0.01247
F31 0.00029 0.00041 -0.00719
F32 -0.00011 -0.00090 0.00590
F33 0.00027 0.00014 0.00033
F34 -0.00034 0.00001 -0.00077
F35 0.00142 0.00174 -0.00041
F36 0.00137 -0.00229 0.00050
F37 0.00110 0.00119 -0.00082
F38 0.00016 -0.00064 -0.00024
F39 -0.00041 -0.00160 0.00049
F40 -0.00142 0.00234 -0.00049
F41 -0.00161 -0.00196 0.00007
F42 -0.00119 0.00106 0.00143
V1 0.00073 -0.00084 0.00081
V2 0.00215 0.00104 0.00298
V3 -0.00087 -0.00015 0.00116
V4 -0.00049 -0.00185 0.00057
V5 0.01003 -0.02702 -0.02827
V6 0.00023 0.00217 0.00013
Mn1 0.00049 0.00048 -0.00231
Mn2 0.00092 0.00097 0.00129
Pd1 -0.00635 0.00948 -0.02047
Pd2 0.00034 0.00080 0.00141
Pd3 0.00052 0.00039 -0.00106
Pd4 0.00004 -0.00046 -0.00067

F9 moved by 0.01500 0.00001 -0.00002
F1 -0.00013 0.00002 0.00679
F2 0.00018 -0.00003 -0.00557
F3 -0.00010 0.00085 -0.00733
F4 0.00361 0.01037 -0.00569
F5 0.00003 -0.00001 0.00001
F6 -0.00706 -0.00492 -0.00175
F7 0.00045 0.00054 -0.00032
F8 0.00314 -0.00431 0.00051
F9 -0.10799 -0.07489 -0.01455
F10 -0.00357 0.00216 0.00042
F11 -0.00261 -0.00324 0.00036
F12 0.00159 -0.00271 0.00278
F13 -0.00108 -0.00154 0.00011
F14 -0.00095 0.00201 0.00112
F15 0.00044 -0.00014 0.00741
F16 -0.00034 0.00012 -0.00726
F17 0.00379 0.00696 0.00734
F18 0.00048 0.00029 0.00786
F19 -0.00072 0.00075 0.00034
F20 0.00060 -0.00011 0.00049
F21 0.00132 0.00186 -0.00041
F22 0.00279 -0.00314 0.00093
F23 0.00193 0.00229 0.00011
F24 0.00091 -0.00002 0.00072
F25 -0.00196 -0.00278 0.00143
F26 -0.00169 0.00158 -0.00008
F27 0.00893 0.01427 0.00426
F28 0.01820 -0.00172 -0.00312
F29 0.00142 -0.00111 0.00507
F30 0.00177 -0.00115 -0.00595
F31 0.00063 0.00152 -0.00714
F32 0.00020 -0.00039 0.00612
F33 0.00701 0.00610 0.00390
F34 -0.00012 0.00047 -0.00021
F35 0.00244 0.00388 -0.00084
F36 -0.00237 0.00187 -0.00216
F37 0.00205 0.00307 0.00066
F38 0.00041 -0.00093 -0.00051
F39 0.00024 -0.00075 -0.00014
F40 -0.00324 0.00530 -0.00096
F41 -0.00807 0.00158 0.00305
F42 -0.00131 0.00214 0.00138
V1 -0.00096 0.00222 -0.00090
V2 -0.00044 -0.00173 0.00103
V3 0.00238 -0.00757 0.00180
V4 0.04511 0.02269 -0.00115
V5 -0.00299 0.00786 -0.00196
V6 -0.00278 -0.00474 -0.00206
Mn1 -0.00011 -0.00010 -0.00053
Mn2 0.00212 -0.00345 -0.00236
Pd1 -0.00064 0.00013 -0.00017
Pd2 -0.00119 -0.00412 -0.00403
Pd3 -0.00469 0.00466 0.00417
Pd4 0.04295 0.01803 0.00697

F9 moved by -0.01500 -0.00001 0.00002
F1 0.00040 -0.00106 0.00759
F2 0.00003 -0.00002 -0.00759
F3 -0.00028 0.00073 -0.00635
F4 -0.00427 -0.01154 0.01997
F5 0.00018 -0.00032 0.00042
F6 0.00690 0.00498 0.00119
F7 -0.00001 0.00220 -0.00064
F8 0.00032 -0.00129 0.00006
F9 0.10856 0.07503 0.01427
F10 0.00517 -0.00449 -0.00221
F11 -0.00047 -0.00078 0.00016
F12 -0.00425 0.00723 -0.00399
F13 -0.00178 -0.00234 0.00024
F14 -0.00016 0.00019 0.00004
F15 -0.00043 0.00075 0.00546
F16 0.00033 -0.00073 -0.00563
F17 -0.00395 -0.00637 -0.01864
F18 -0.00029 -0.00070 0.00378
F19 -0.00051 -0.00081 -0.00061
F20 0.00063 0.00018 -0.00022
F21 0.00090 0.00214 -0.00110
F22 0.00072 -0.00107 -0.00033
F23 0.00053 0.00049 -0.00037
F24 0.00167 -0.00284 -0.00118
F25 -0.00027 -0.00123 0.00008
F26 -0.00180 0.00261 -0.00052
F27 -0.01118 -0.01673 -0.00393
F28 -0.02007 0.00461 0.00354
F29 -0.00166 0.00118 0.00814
F30 -0.00208 0.00223 -0.00848
F31 -0.00005 -0.00021 -0.00742
F32 0.00018 -0.00118 0.00754
F33 -0.00701 -0.00645 -0.00360
F34 -0.00009 -0.00014 -0.00022
F35 0.00065 0.00015 0.00031
F36 0.00501 -0.00632 0.00338
F37 0.00083 0.00084 -0.00101
F38 0.00070 -0.00125 -0.00065
F39 -0.00068 -0.00201 0.00110
F40 -0.00024 0.00033 0.00037
F41 0.00517 -0.00533 -0.00342
F42 -0.00038 0.00019 0.00042
V1 0.00093 -0.00219 0.00088
V2 0.00043 0.00170 -0.00102
V3 -0.00375 0.00490 -0.00242
V4 -0.04239 -0.02019 0.00043
V5 0.00439 -0.00524 0.00264
V6 0.00254 0.00538 0.00331
Mn1 -0.00118 0.00017 0.00111
Mn2 -0.00081 0.00334 0.00176
Pd1 -0.00009 0.00010 0.00056
Pd2 0.00191 0.00382 0.00359
Pd3 0.00466 -0.00459 -0.00412
Pd4 -0.04358 -0.01809 -0.00670

F9 moved by 0.00008 0.01500 0.00001
F1 -0.00035 0.00072 0.00702
F2 -0.00005 0.00018 -0.00367
F3 -0.00012 0.00087 -0.00781
F4 0.01211 0.01211 -0.01009
F5 -0.00010 0.00005 -0.00007
F6 -0.00651 -0.00204 0.00334
F7 -0.00106 -0.00166 0.00022
F8 0.00295 -0.00418 -0.00001
F9 -0.07491 -0.14740 -0.07025
F10 -0.00212 0.00983 0.00307
F11 -0.00284 -0.00331 -0.00011
F12 0.00293 -0.00667 0.00298
F13 -0.00095 -0.00149 -0.00015
F14 -0.00129 0.00276 0.00140
F15 0.00020 -0.00031 0.00648
F16 -0.00057 0.00067 -0.00825
F17 0.00920 0.00637 0.01035
F18 0.00081 0.00091 0.00937
F19 -0.00027 0.00130 0.00073
F20 0.00059 -0.00005 0.00035
F21 0.00059 0.00098 0.00008
F22 0.00234 -0.00260 0.00138
F23 0.00265 0.00343 0.00054
F24 0.00022 0.00136 0.00167
F25 -0.00224 -0.00283 0.00206
F26 -0.00146 0.00102 0.00057
F27 0.01597 0.01380 0.00370
F28 0.00640 -0.01286 -0.00426
F29 -0.00108 -0.00007 0.00955
F30 -0.00153 0.00007 -0.01179
F31 0.00081 0.00212 -0.00697
F32 0.00011 -0.00011 0.00530
F33 0.00753 0.00076 -0.00330
F34 -0.00064 0.00091 -0.00025
F35 0.00375 0.00658 -0.00157
F36 -0.00533 0.01359 -0.00395
F37 0.00222 0.00356 0.00075
F38 0.00038 -0.00098 -0.00075
F39 0.00056 0.00056 -0.00045
F40 -0.00472 0.00769 -0.00159
F41 0.00181 -0.00396 0.00304
F42 -0.00186 0.00303 0.00181
V1 0.00105 0.00234 -0.00818
V2 -0.00031 -0.00272 0.00249
V3 0.00553 -0.01706 0.00339
V4 0.00804 0.03658 0.00209
V5 -0.00068 0.01118 0.00575
V6 -0.00397 -0.00970 -0.00367
Mn1 0.00041 -0.00048 -0.00051
Mn2 0.00301 -0.00790 -0.00465
Pd1 -0.00103 0.00002 -0.00032
Pd2 -0.00108 -0.00630 -0.00424
Pd3 -0.00175 0.00466 0.00233
Pd4 0.02665 0.08468 0.06504

F9 moved by -0.00008 -0.01500 -0.00001
F1 0.00062 -0.00176 0.00737
F2 0.00026 -0.00024 -0.00953
F3 -0.00027 0.00071 -0.00587
F4 -0.01243 -0.01325 0.02414
F5 0.00032 -0.00037 0.00050
F6 0.00655 0.00214 -0.00387
F7 0.00152 0.00442 -0.00118
F8 0.00053 -0.00143 0.00059
F9 0.07626 0.15184 0.07511
F10 0.00379 -0.01188 -0.00480
F11 -0.00025 -0.00072 0.00064
F12 -0.00551 0.01114 -0.00409
F13 -0.00191 -0.00238 0.00050
F14 0.00017 -0.00055 -0.00023
F15 -0.00018 0.00092 0.00641
F16 0.00056 -0.00127 -0.00461
F17 -0.00918 -0.00598 -0.02156
F18 -0.00064 -0.00134 0.00224
F19 -0.00095 -0.00136 -0.00099
F20 0.00063 0.00012 -0.00009
F21 0.00164 0.00302 -0.00160
F22 0.00118 -0.00164 -0.00078
F23 -0.00023 -0.00069 -0.00080
F24 0.00235 -0.00421 -0.00213
F25 -0.00001 -0.00120 -0.00054
F26 -0.00202 0.00317 -0.00118
F27 -0.01806 -0.01637 -0.00342
F28 -0.00915 0.01553 0.00473
F29 0.00088 0.00009 0.00359
F30 0.00126 0.00096 -0.00257
F31 -0.00025 -0.00083 -0.00758
F32 0.00028 -0.00145 0.00836
F33 -0.00753 -0.00075 0.00394
F34 0.00041 -0.00059 -0.00019
F35 -0.00066 -0.00254 0.00105
F36 0.00796 -0.01831 0.00511
F37 0.00066 0.00034 -0.00110
F38 0.00073 -0.00121 -0.00041
F39 -0.00100 -0.00330 0.00141
F40 0.00124 -0.00208 0.00101
F41 -0.00505 0.00026 -0.00369
F42 0.00020 -0.00074 -0.00003
V1 -0.00110 -0.00225 0.00826
V2 0.00030 0.00268 -0.00248
V3 -0.00691 0.01435 -0.00407
V4 -0.00475 -0.03400 -0.00273
V5 0.00200 -0.00850 -0.00517
V6 0.00386 0.01053 0.00492
Mn1 -0.00170 0.00057 0.00111
Mn2 -0.00167 0.00778 0.00402
Pd1 0.00029 0.00023 0.00073
Pd2 0.00179 0.00601 0.00380
Pd3 0.00178 -0.00468 -0.00237
Pd4 -0.02858 -0.08892 -0.06986

F9 moved by 0.00495 0.00696 0.01233
F1 -0.00025 0.00055 0.00659
F2 -0.00014 0.00038 -0.00310
F3 -0.00008 0.00072 -0.00690
F4 -0.00319 -0.00237 -0.00469
F5 -0.00006 -0.00013 0.00019
F6 -0.00712 -0.00181 0.00439
F7 -0.00067 -0.00132 0.00020
F8 0.00369 -0.00524 0.00062
F9 -0.08061 -0.14804 -0.14784
F10 -0.00267 0.00820 0.00132
F11 -0.00311 -0.00404 0.00034
F12 0.00520 -0.00856 0.00638
F13 -0.00117 -0.00188 0.00026
F14 -0.00132 0.00282 0.00155
F15 0.00055 -0.00053 0.00757
F16 -0.00055 0.00048 -0.00834
F17 0.01562 0.01575 0.01435
F18 0.00078 0.00088 0.00989
F19 -0.00046 0.00144 0.00069
F20 0.00078 -0.00025 0.00088
F21 0.00052 0.00092 0.00037
F22 0.00211 -0.00220 0.00146
F23 0.00294 0.00362 0.00064
F24 -0.00010 0.00204 0.00206
F25 -0.00210 -0.00237 0.00202
F26 -0.00203 0.00141 0.00119
F27 0.01525 0.01512 0.00392
F28 0.01291 -0.01054 -0.00736
F29 -0.00130 0.00026 0.00983
F30 0.00054 -0.00108 -0.00970
F31 0.00076 0.00219 -0.00712
F32 0.00010 -0.00026 0.00569
F33 0.00880 0.00126 -0.00525
F34 -0.00047 0.00093 -0.00032
F35 0.00352 0.00591 -0.00148
F36 -0.00513 0.00909 -0.00629
F37 0.00223 0.00363 0.00102
F38 0.00038 -0.00116 -0.00051
F39 0.00105 0.00066 -0.00086
F40 -0.00437 0.00718 -0.00164
F41 0.00042 0.00079 -0.00443
F42 -0.00195 0.00316 0.00201
V1 0.00226 0.00045 -0.00984
V2 -0.00010 -0.00193 0.00083
V3 0.00376 -0.01389 0.00412
V4 0.00397 0.01631 0.02305
V5 -0.00373 0.01367 0.00187
V6 -0.00458 -0.01044 -0.00415
Mn1 0.00029 0.00032 -0.00185
Mn2 0.00300 -0.00784 -0.00407
Pd1 -0.00109 0.00078 -0.00187
Pd2 -0.00128 -0.00656 -0.00429
Pd3 -0.00310 0.00484 0.00448
Pd4 0.04128 0.10665 0.12213

F9 moved by -0.00495 -0.00696 -0.01233
F1 0.00052 -0.00160 0.00784
F2 0.00036 -0.00044 -0.01013
F3 -0.00031 0.00085 -0.00677
F4 0.00238 0.00087 0.01921
F5 0.00029 -0.00020 0.00025
F6 0.00746 0.00197 -0.00500
F7 0.00115 0.00414 -0.00117
F8 -0.00021 -0.00037 -0.00004
F9 0.08442 0.15935 0.15788
F10 0.00432 -0.01050 -0.00317
F11 0.00003 0.00002 0.00019
F12 -0.00778 0.01303 -0.00751
F13 -0.00169 -0.00200 0.00008
F14 0.00021 -0.00062 -0.00039
F15 -0.00053 0.00114 0.00532
F16 0.00053 -0.00109 -0.00452
F17 -0.01518 -0.01471 -0.02502
F18 -0.00063 -0.00133 0.00168
F19 -0.00077 -0.00150 -0.00097
F20 0.00043 0.00031 -0.00062
F21 0.00172 0.00309 -0.00189
F22 0.00141 -0.00202 -0.00087
F23 -0.00057 -0.00092 -0.00092
F24 0.00265 -0.00490 -0.00252
F25 -0.00013 -0.00164 -0.00052
F26 -0.00146 0.00278 -0.00180
F27 -0.01752 -0.01779 -0.00360
F28 -0.01560 0.01331 0.00779
F29 0.00110 -0.00023 0.00327
F30 -0.00078 0.00212 -0.00459
F31 -0.00020 -0.00093 -0.00740
F32 0.00029 -0.00131 0.00799
F33 -0.00909 -0.00126 0.00608
F34 0.00026 -0.00060 -0.00012
F35 -0.00044 -0.00188 0.00096
F36 0.00769 -0.01333 0.00749
F37 0.00065 0.00027 -0.00137
F38 0.00073 -0.00103 -0.00065
F39 -0.00154 -0.00345 0.00185
F40 0.00089 -0.00157 0.00107
F41 -0.00374 -0.00504 0.00392
F42 0.00030 -0.00091 -0.00025
V1 -0.00232 -0.00038 0.01002
V2 0.00009 0.00191 -0.00084
V3 -0.00501 0.01116 -0.00487
V4 -0.00126 -0.01430 -0.02409
V5 0.00499 -0.01106 -0.00135
V6 0.00465 0.01146 0.00539
Mn1 -0.00160 -0.00019 0.00246
Mn2 -0.00169 0.00777 0.00351
Pd1 0.00037 -0.00050 0.00229
Pd2 0.00200 0.00629 0.00391
Pd3 0.00315 -0.00490 -0.00456
Pd4 -0.04499 -0.11729 -0.13293

F10 moved by 0.01500 0.00001 -0.00002
F1 -0.00004 -0.00092 0.00778
F2 0.00055 0.00049 -0.00777
F3 -0.00012 0.00047 -0.00877
F4 0.00272 -0.00748 -0.00493
F5 0.00005 0.00003 -0.00011
F6 -0.00022 -0.00055 -0.00070
F7 0.00137 0.00250 -0.00107
F8 0.00194 -0.00257 0.00001
F9 -0.00290 -0.00116 -0.00080
F10 -0.10824 0.07472 0.01661
F11 -0.00155 -0.00155 0.00017
F12 -0.00208 0.00304 -0.00103
F13 -0.00185 -0.00276 -0.00011
F14 -0.00146 -0.00089 -0.00054
F15 0.00008 0.00041 0.00581
F16 -0.00019 -0.00082 -0.00613
F17 0.00423 -0.01143 0.00721
F18 0.00011 -0.00031 0.00633
F19 -0.00735 0.00726 0.00611
F20 0.00071 -0.00009 0.00035
F21 0.00270 0.00370 -0.00113
F22 0.00230 -0.00141 0.00013
F23 0.00099 0.00107 -0.00015
F24 0.00188 -0.00254 -0.00098
F25 0.00320 0.00438 -0.00503
F26 -0.00284 0.00349 -0.00044
F27 0.01664 0.00115 0.00301
F28 0.00786 -0.01430 -0.00283
F29 0.00144 0.00147 0.00555
F30 0.00130 0.00175 -0.00511
F31 0.00042 0.00016 -0.00641
F32 0.00039 -0.00155 0.00648
F33 0.00022 -0.00019 0.00034
F34 0.01661 -0.00911 -0.00601
F35 -0.00300 -0.00328 0.00233
F36 0.00218 -0.00401 0.00108
F37 0.00112 0.00061 -0.00114
F38 0.00107 -0.00184 -0.00096
F39 -0.00170 -0.00373 0.00114
F40 -0.00123 0.00210 0.00033
F41 -0.00198 -0.00280 -0.00065
F42 -0.00064 0.00092 0.00098
V1 -0.00500 -0.00788 0.00319
V2 -0.00151 0.00432 0.00305
V3 0.00241 0.00486 -0.00219
V4 0.04383 -0.01994 -0.00408
V5 -0.00038 -0.00123 -0.00013
V6 -0.00028 0.00226 -0.00063
Mn1 -0.00100 -0.00012 0.00065
Mn2 0.03454 -0.01834 -0.01101
Pd1 -0.00001 0.00006 0.00077
Pd2 -0.00683 -0.00481 -0.00354
Pd3 -0.00153 0.00373 0.00331
Pd4 0.00108 0.00267 0.00163

F10 moved by -0.01500 -0.00001 0.00002
F1 0.00031 -0.00015 0.00661
F2 -0.00034 -0.00053 -0.00542
F3 -0.00025 0.00110 -0.00492
F4 -0.00331 0.00604 0.01922
F5 0.00017 -0.00035 0.00054
F6 -0.00008 0.00058 0.00013
F7 -0.00091 0.00028 0.00010
F8 0.00152 -0.00300 0.00056
F9 0.00584 0.00469 0.00088
F10 0.10761 -0.07403 -0.01820
F11 -0.00152 -0.00243 0.00035
F12 -0.00066 0.00161 -0.00026
F13 -0.00103 -0.00113 0.00047
F14 0.00036 0.00324 0.00185
F15 -0.00007 0.00021 0.00705
F16 0.00018 0.00019 -0.00674
F17 -0.00452 0.01168 -0.01852
F18 0.00010 -0.00009 0.00529
F19 0.00624 -0.00735 -0.00632
F20 0.00051 0.00016 -0.00008
F21 -0.00046 0.00032 -0.00038
F22 0.00121 -0.00279 0.00047
F23 0.00145 0.00170 -0.00010
F24 0.00074 -0.00037 0.00049
F25 -0.00533 -0.00827 0.00647
F26 -0.00066 0.00074 -0.00016
F27 -0.01844 -0.00395 -0.00273
F28 -0.01032 0.01687 0.00327
F29 -0.00166 -0.00144 0.00768
F30 -0.00160 -0.00072 -0.00930
F31 0.00015 0.00113 -0.00815
F32 -0.00003 -0.00002 0.00719
F33 0.00007 0.00015 0.00022
F34 -0.01735 0.00986 0.00587
F35 0.00597 0.00706 -0.00279
F36 0.00057 -0.00067 0.00021
F37 0.00174 0.00324 0.00075
F38 0.00003 -0.00035 -0.00020
F39 0.00122 0.00092 -0.00017
F40 -0.00224 0.00347 -0.00090
F41 -0.00104 -0.00073 0.00057
F42 -0.00103 0.00139 0.00081
V1 0.00492 0.00778 -0.00322
V2 0.00155 -0.00431 -0.00303
V3 -0.00375 -0.00721 0.00154
V4 -0.04114 0.01631 0.00219
V5 0.00180 0.00371 0.00079
V6 -0.00001 -0.00156 0.00188
Mn1 -0.00030 0.00019 -0.00008
Mn2 -0.03356 0.01843 0.01042
Pd1 -0.00071 0.00017 -0.00039
Pd2 0.00760 0.00452 0.00311
Pd3 0.00151 -0.00367 -0.00327
Pd4 -0.00108 -0.00264 -0.00163

F10 moved by 0.00008 0.01500 0.00001
F1 0.00056 0.00061 0.00529
F2 -0.00001 -0.00057 -0.00665
F3 -0.00022 0.00141 -0.00352
F4 -0.00786 0.00465 0.02218
F5 0.00020 -0.00029 0.00034
F6 -0.00041 0.00091 0.00038
F7 -0.00047 0.00081 0.00054
F8 0.00219 -0.00377 0.00093
F9 0.00480 0.01246 0.00392
F10 0.07377 -0.14731 -0.07353
F11 -0.00178 -0.00300 0.00103
F12 -0.00067 0.00185 0.00017
F13 -0.00047 -0.00017 0.00089
F14 -0.00305 0.00102 0.00226
F15 0.00025 0.00052 0.00922
F16 0.00052 0.00112 -0.00638
F17 -0.01297 0.01362 -0.02260
F18 0.00016 -0.00005 0.00475
F19 0.01085 0.00072 0.00951
F20 0.00034 0.00023 -0.00014
F21 -0.00003 0.00080 -0.00105
F22 0.00309 -0.00524 0.00104
F23 0.00156 0.00175 -0.00041
F24 0.00047 0.00021 0.00066
F25 -0.00527 -0.01061 0.00488
F26 -0.00055 0.00094 -0.00066
F27 -0.00937 -0.01498 -0.00443
F28 -0.01802 0.01682 0.00351
F29 0.00065 -0.00067 0.00278
F30 0.00093 0.00045 -0.00433
F31 -0.00002 0.00147 -0.00923
F32 -0.00005 0.00044 0.00764
F33 0.00040 0.00047 0.00007
F34 -0.01659 0.00119 -0.00131
F35 0.01101 0.02303 -0.00558
F36 -0.00108 0.00277 -0.00063
F37 0.00275 0.00475 0.00179
F38 -0.00056 0.00066 0.00036
F39 0.00319 0.00386 -0.00097
F40 -0.00218 0.00487 -0.00116
F41 -0.00054 0.00011 0.00097
F42 -0.00106 0.00128 0.00042
V1 0.00105 0.00943 0.00465
V2 0.00175 -0.00811 -0.00544
V3 -0.00940 -0.02050 0.00387
V4 -0.00392 0.03309 0.00222
V5 -0.00020 0.00350 -0.00724
V6 -0.00009 -0.00274 0.00379
Mn1 0.00019 -0.00008 0.00000
Mn2 -0.02443 0.07448 0.06157
Pd1 -0.00097 -0.00028 -0.00029
Pd2 0.00201 0.00482 0.00155
Pd3 0.00151 -0.00601 -0.00379
Pd4 -0.00197 -0.00678 -0.00387

F10 moved by -0.00008 -0.01500 -0.00001
F1 -0.00029 -0.00167 0.00907
F2 0.00023 0.00053 -0.00656
F3 -0.00016 0.00017 -0.01013
F4 0.00742 -0.00589 -0.00797
F5 0.00002 -0.00003 0.00011
F6 0.00012 -0.00088 -0.00095
F7 0.00094 0.00199 -0.00150
F8 0.00127 -0.00180 -0.00035
F9 -0.00179 -0.00918 -0.00391
F10 -0.07386 0.14491 0.06731
F11 -0.00127 -0.00098 -0.00050
F12 -0.00208 0.00282 -0.00146
F13 -0.00240 -0.00369 -0.00051
F14 0.00173 0.00143 -0.00074
F15 -0.00024 0.00011 0.00367
F16 -0.00052 -0.00175 -0.00649
F17 0.01305 -0.01341 0.01150
F18 0.00005 -0.00036 0.00687
F19 -0.01167 -0.00089 -0.00971
F20 0.00089 -0.00016 0.00042
F21 0.00228 0.00323 -0.00046
F22 0.00043 0.00103 -0.00044
F23 0.00088 0.00101 0.00016
F24 0.00215 -0.00313 -0.00116
F25 0.00319 0.00677 -0.00354
F26 -0.00297 0.00330 0.00006
F27 0.00681 0.01243 0.00471
F28 0.01574 -0.01412 -0.00304
F29 -0.00085 0.00073 0.01039
F30 -0.00120 0.00062 -0.00999
F31 0.00058 -0.00019 -0.00534
F32 0.00041 -0.00201 0.00602
F33 -0.00010 -0.00051 0.00050
F34 0.01594 -0.00095 0.00079
F35 -0.00797 -0.01886 0.00511
F36 0.00382 -0.00743 0.00191
F37 0.00009 -0.00092 -0.00218
F38 0.00164 -0.00283 -0.00151
F39 -0.00365 -0.00664 0.00193
F40 -0.00126 0.00067 0.00059
F41 -0.00250 -0.00365 -0.00106
F42 -0.00060 0.00102 0.00137
V1 -0.00119 -0.00958 -0.00459
V2 -0.00161 0.00800 0.00543
V3 0.00794 0.01809 -0.00447
V4 0.00735 -0.03726 -0.00418
V5 0.00161 -0.00109 0.00778
V6 -0.00020 0.00348 -0.00253
Mn1 -0.00149 0.00013 0.00055
Mn2 0.02384 -0.07098 -0.05746
Pd1 0.00024 0.00050 0.00066
Pd2 -0.00126 -0.00501 -0.00190
Pd3 -0.00153 0.00606 0.00385
Pd4 0.00200 0.00680 0.00392

F10 moved by 0.00495 0.00696 0.01233
F1 0.00027 0.00003 0.00578
F2 -0.00019 -0.00068 -0.00589
F3 -0.00011 0.00129 -0.00408
F4 -0.01266 0.01019 0.01797
F5 0.00007 -0.00047 0.00080
F6 -0.00026 0.00075 0.00017
F7 0.00046 0.00191 0.00027
F8 0.00247 -0.00381 0.00110
F9 0.00272 0.00903 0.00158
F10 0.01539 -0.10560 -0.13683
F11 -0.00105 -0.00212 0.00153
F12 -0.00123 0.00275 -0.00004
F13 -0.00066 -0.00065 0.00078
F14 -0.00274 0.00052 -0.00203
F15 0.00042 0.00081 0.00941
F16 0.00016 0.00060 -0.00688
F17 0.00482 -0.00828 -0.01126
F18 0.00016 -0.00034 0.00625
F19 0.00976 0.00840 0.01449
F20 0.00055 -0.00006 0.00030
F21 -0.00018 0.00027 -0.00047
F22 0.00266 -0.00437 0.00084
F23 0.00140 0.00136 -0.00011
F24 0.00083 -0.00040 0.00055
F25 -0.00799 -0.01128 0.00761
F26 -0.00064 0.00046 -0.00020
F27 -0.00436 -0.01109 -0.00561
F28 -0.01143 0.00894 0.00143
F29 0.00021 -0.00070 0.00338
F30 0.00213 0.00160 -0.00272
F31 0.00024 0.00095 -0.00802
F32 0.00006 0.00012 0.00730
F33 0.00031 0.00036 0.00008
F34 -0.00911 -0.00245 -0.00732
F35 0.00667 0.01336 -0.00522
F36 -0.00024 0.00081 -0.00023
F37 0.00293 0.00478 0.00160
F38 -0.00037 0.00021 0.00033
F39 0.00171 0.00166 -0.00051
F40 -0.00263 0.00472 -0.00136
F41 -0.00081 -0.00047 0.00078
F42 -0.00081 0.00075 0.00105
V1 0.00340 0.01023 0.00252
V2 0.00090 -0.00645 -0.00431
V3 -0.00417 -0.01200 0.00341
V4 0.02480 -0.00074 0.02405
V5 -0.00237 -0.00009 -0.00925
V6 -0.00054 -0.00059 0.00065
Mn1 -0.00006 0.00099 -0.00207
Mn2 -0.01851 0.09126 0.10165
Pd1 -0.00082 0.00061 -0.00111
Pd2 -0.00100 0.00191 0.00208
Pd3 0.00080 -0.00392 -0.00183
Pd4 -0.00139 -0.00506 -0.00240

F10 moved by -0.00495 -0.00696 -0.01233
F1 0.00000 -0.00108 0.00858
F2 0.00040 0.00063 -0.00730
F3 -0.00027 0.00030 -0.00955
F4 0.01248 -0.01176 -0.00368
F5 0.00015 0.00014 -0.00036
F6 -0.00003 -0.00072 -0.00073
F7 -0.00003 0.00085 -0.00122
F8 0.00098 -0.00176 -0.00052
F9 0.00036 -0.00555 -0.00147
F10 -0.01087 0.09718 0.12922
F11 -0.00202 -0.00187 -0.00101
F12 -0.00150 0.00189 -0.00124
F13 -0.00220 -0.00319 -0.00041
F14 0.00136 0.00201 0.00338
F15 -0.00042 -0.00018 0.00348
F16 -0.00016 -0.00122 -0.00602
F17 -0.00514 0.00872 -0.00041
F18 0.00005 -0.00006 0.00536
F19 -0.01028 -0.00811 -0.01414
F20 0.00067 0.00014 -0.00004
F21 0.00240 0.00373 -0.00105
F22 0.00085 0.00013 -0.00024
F23 0.00104 0.00142 -0.00014
F24 0.00178 -0.00250 -0.00103
F25 0.00577 0.00726 -0.00611
F26 -0.00286 0.00376 -0.00041
F27 0.00178 0.00830 0.00582
F28 0.00874 -0.00584 -0.00091
F29 -0.00040 0.00075 0.00976
F30 -0.00248 -0.00058 -0.01169
F31 0.00032 0.00035 -0.00656
F32 0.00029 -0.00167 0.00636
F33 -0.00002 -0.00039 0.00049
F34 0.00848 0.00259 0.00658
F35 -0.00363 -0.00941 0.00467
F36 0.00297 -0.00545 0.00151
F37 -0.00008 -0.00091 -0.00197
F38 0.00144 -0.00235 -0.00147
F39 -0.00214 -0.00441 0.00146
F40 -0.00083 0.00086 0.00077
F41 -0.00221 -0.00304 -0.00085
F42 -0.00086 0.00156 0.00074
V1 -0.00344 -0.01020 -0.00245
V2 -0.00075 0.00626 0.00427
V3 0.00275 0.00949 -0.00397
V4 -0.02460 -0.00035 -0.02571
V5 0.00384 0.00261 0.00984
V6 0.00026 0.00128 0.00063
Mn1 -0.00123 -0.00095 0.00264
Mn2 0.01688 -0.08506 -0.09615
Pd1 0.00008 -0.00041 0.00148
Pd2 0.00173 -0.00207 -0.00239
Pd3 -0.00079 0.00389 0.00178
Pd4 0.00138 0.00504 0.00238

F11 moved by 0.01500 0.00001 -0.00002
F1 0.00030 -0.00004 0.00808
F2 0.00030 0.00046 -0.00692
F3 0.00297 -0.00097 -0.00768
F4 0.00339 -0.00351 0.01206
F5 0.00721 0.00413 -0.00245
F6 0.00045 0.00019 -0.00047
F7 0.01813 0.01651 -0.00484
F8 0.03633 -0.00758 0.00158
F9 0.00044 0.00047 -0.00072
F10 0.00082 -0.00141 -0.00016
F11 -0.17078 -0.11406 0.00870
F12 -0.01079 0.00553 -0.00092
F13 -0.00020 -0.00222 0.00015
F14 0.00082 -0.00005 0.00054
F15 0.00624 0.01232 0.02150
F16 -0.00008 -0.00023 -0.00631
F17 -0.00005 -0.00012 -0.00556
F18 -0.00036 0.00087 0.00586
F19 -0.00041 0.00016 0.00032
F20 -0.00183 -0.00123 0.00077
F21 0.00328 0.00545 -0.00266
F22 0.00146 -0.00151 0.00013
F23 0.00109 0.00175 0.00025
F24 -0.00053 0.00158 0.00051
F25 -0.00056 -0.00124 0.00055
F26 -0.00142 0.00215 -0.00035
F27 -0.00054 -0.00149 -0.00021
F28 0.00048 -0.00018 -0.00086
F29 0.00005 0.00017 0.00490
F30 0.00334 0.00848 -0.02205
F31 -0.00017 0.00159 -0.00689
F32 0.00072 -0.00136 0.00561
F33 -0.00038 0.00066 -0.00005
F34 -0.00030 -0.00001 -0.00025
F35 0.00224 0.00292 -0.00016
F36 0.00070 -0.00104 0.00012
F37 0.00054 0.00061 -0.00038
F38 0.00610 -0.00573 -0.01003
F39 0.00074 0.00034 -0.00036
F40 -0.00199 0.00327 -0.00031
F41 -0.00062 0.00044 0.00077
F42 -0.00534 0.01065 0.00362
V1 -0.00230 -0.00379 0.00285
V2 -0.00683 0.00700 0.00391
V3 -0.00157 -0.00473 -0.00123
V4 -0.00248 0.00338 -0.00405
V5 0.11005 0.08578 -0.01064
V6 0.00467 -0.00789 -0.00047
Mn1 0.00048 -0.01384 0.01314
Mn2 0.00033 -0.00050 -0.00137
Pd1 -0.00469 0.00489 -0.00334
Pd2 0.00088 0.00026 0.00025
Pd3 -0.00161 -0.00507 0.00409
Pd4 0.00130 -0.00219 0.00144

F11 moved by -0.01500 -0.00001 0.00002
F1 -0.00003 -0.00101 0.00629
F2 -0.00010 -0.00051 -0.00626
F3 -0.00331 0.00252 -0.00607
F4 -0.00390 0.00216 0.00261
F5 -0.00688 -0.00432 0.00280
F6 -0.00075 -0.00016 -0.00009
F7 -0.01811 -0.01392 0.00395
F8 -0.03432 0.00215 -0.00099
F9 0.00258 0.00304 0.00080
F10 0.00084 -0.00090 -0.00163
F11 0.17478 0.11859 -0.00923
F12 0.00817 -0.00067 -0.00040
F13 -0.00267 -0.00164 0.00021
F14 -0.00192 0.00223 0.00061
F15 -0.00616 -0.01190 -0.00897
F16 0.00007 -0.00039 -0.00656
F17 -0.00016 0.00052 -0.00603
F18 0.00058 -0.00127 0.00576
F19 -0.00081 -0.00023 -0.00059
F20 0.00311 0.00123 -0.00041
F21 -0.00108 -0.00148 0.00116
F22 0.00205 -0.00270 0.00048
F23 0.00137 0.00101 -0.00050
F24 0.00316 -0.00450 -0.00101
F25 -0.00167 -0.00277 0.00096
F26 -0.00208 0.00206 -0.00025
F27 -0.00190 -0.00127 0.00047
F28 -0.00310 0.00308 0.00135
F29 -0.00026 -0.00012 0.00829
F30 -0.00349 -0.00751 0.00795
F31 0.00074 -0.00031 -0.00768
F32 -0.00035 -0.00020 0.00805
F33 0.00067 -0.00070 0.00062
F34 0.00008 0.00033 -0.00019
F35 0.00082 0.00108 -0.00037
F36 0.00204 -0.00361 0.00117
F37 0.00233 0.00327 0.00002
F38 -0.00503 0.00354 0.00881
F39 -0.00119 -0.00312 0.00132
F40 -0.00146 0.00230 -0.00026
F41 -0.00241 -0.00397 -0.00085
F42 0.00364 -0.00840 -0.00180
V1 0.00232 0.00381 -0.00286
V2 0.00686 -0.00703 -0.00381
V3 0.00013 0.00223 0.00060
V4 0.00279 -0.00407 0.00272
V5 -0.11461 -0.09179 0.01237
V6 -0.00498 0.00867 0.00174
Mn1 -0.00138 0.01409 -0.01267
Mn2 0.00098 0.00044 0.00081
Pd1 0.00386 -0.00472 0.00377
Pd2 -0.00016 -0.00050 -0.00063
Pd3 0.00161 0.00514 -0.00413
Pd4 -0.00129 0.00219 -0.00142

F11 moved by 0.00008 0.01500 0.00001
F1 0.00036 0.00023 0.00878
F2 0.00035 0.00080 -0.00711
F3 0.00099 -0.00104 -0.00495
F4 -0.00052 -0.00188 0.00706
F5 0.00674 0.00236 -0.00152
F6 0.00046 0.00047 -0.00055
F7 0.01533 0.02250 -0.00510
F8 0.00499 -0.01871 0.00260
F9 0.00028 0.00049 -0.00121
F10 0.00128 -0.00217 -0.00066
F11 -0.11487 -0.16540 0.02629
F12 -0.00360 0.03424 -0.00623
F13 -0.00143 -0.00401 -0.00050
F14 0.00074 0.00008 0.00087
F15 0.01368 0.00702 0.02301
F16 -0.00009 -0.00020 -0.00636
F17 0.00000 0.00005 -0.00734
F18 -0.00058 0.00194 0.00563
F19 -0.00038 0.00017 0.00037
F20 -0.00417 0.00443 -0.00795
F21 0.00443 0.00735 -0.00383
F22 0.00091 -0.00064 -0.00012
F23 0.00125 0.00332 0.00049
F24 -0.00177 0.00370 0.00109
F25 -0.00001 -0.00038 0.00022
F26 -0.00208 0.00313 -0.00083
F27 -0.00123 -0.00226 -0.00043
F28 0.00023 -0.00002 -0.00126
F29 0.00009 0.00032 0.00399
F30 0.00889 0.00290 -0.02282
F31 -0.00029 0.00243 -0.00618
F32 0.00063 -0.00164 0.00627
F33 -0.00047 0.00097 -0.00036
F34 -0.00014 0.00000 0.00004
F35 0.00246 0.00313 0.00000
F36 -0.00006 0.00007 -0.00034
F37 0.00025 0.00057 0.00027
F38 0.00751 -0.01037 -0.00978
F39 0.00111 0.00098 -0.00063
F40 -0.00218 0.00350 -0.00018
F41 0.00036 0.00280 0.00139
F42 -0.00607 0.02247 0.00505
V1 -0.00269 -0.00720 0.00465
V2 -0.00518 0.00989 -0.00073
V3 -0.00139 -0.00652 -0.00205
V4 -0.00100 0.00390 0.00176
V5 0.07157 0.10024 -0.01036
V6 0.00683 -0.01623 -0.00167
Mn1 -0.00411 0.00234 0.00407
Mn2 -0.00032 -0.00045 -0.00142
Pd1 0.00061 0.00305 -0.00006
Pd2 0.00113 -0.00005 -0.00012
Pd3 -0.00178 -0.00618 0.00434
Pd4 0.00297 -0.00646 0.00439

F11 moved by -0.00008 -0.01500 -0.00001
F1 -0.00009 -0.00128 0.00560
F2 -0.00014 -0.00084 -0.00609
F3 -0.00137 0.00261 -0.00865
F4 -0.00009 0.00062 0.00741
F5 -0.00647 -0.00269 0.00193
F6 -0.00075 -0.00043 -0.00002
F7 -0.01495 -0.02015 0.00421
F8 -0.00123 0.01325 -0.00204
F9 0.00276 0.00307 0.00130
F10 0.00040 -0.00015 -0.00115
F11 0.11933 0.16615 -0.02542
F12 0.00092 -0.03087 0.00513
F13 -0.00145 0.00012 0.00087
F14 -0.00185 0.00212 0.00029
F15 -0.01389 -0.00631 -0.01049
F16 0.00009 -0.00043 -0.00649
F17 -0.00021 0.00036 -0.00431
F18 0.00078 -0.00233 0.00597
F19 -0.00085 -0.00024 -0.00064
F20 0.00538 -0.00435 0.00811
F21 -0.00221 -0.00335 0.00232
F22 0.00258 -0.00356 0.00071
F23 0.00116 -0.00059 -0.00075
F24 0.00436 -0.00658 -0.00158
F25 -0.00220 -0.00361 0.00128
F26 -0.00141 0.00107 0.00023
F27 -0.00123 -0.00051 0.00067
F28 -0.00287 0.00296 0.00176
F29 -0.00029 -0.00027 0.00918
F30 -0.00923 -0.00166 0.00867
F31 0.00085 -0.00113 -0.00837
F32 -0.00026 0.00006 0.00743
F33 0.00076 -0.00100 0.00093
F34 -0.00009 0.00032 -0.00047
F35 0.00061 0.00086 -0.00052
F36 0.00281 -0.00474 0.00164
F37 0.00263 0.00332 -0.00061
F38 -0.00637 0.00800 0.00857
F39 -0.00156 -0.00375 0.00159
F40 -0.00126 0.00206 -0.00039
F41 -0.00338 -0.00632 -0.00147
F42 0.00432 -0.01956 -0.00315
V1 0.00267 0.00719 -0.00460
V2 0.00520 -0.00988 0.00058
V3 -0.00008 0.00404 0.00136
V4 0.00131 -0.00466 -0.00286
V5 -0.07824 -0.10306 0.01198
V6 -0.00698 0.01684 0.00293
Mn1 0.00339 -0.00083 -0.00473
Mn2 0.00162 0.00040 0.00086
Pd1 -0.00135 -0.00275 0.00043
Pd2 -0.00040 -0.00019 -0.00026
Pd3 0.00181 0.00618 -0.00440
Pd4 -0.00303 0.00646 -0.00448

F11 moved by 0.00495 0.00696 0.01233
F1 0.00028 -0.00010 0.00814
F2 0.00020 0.00024 -0.00676
F3 0.00048 0.00013 -0.00675
F4 0.00241 -0.00296 0.01051
F5 0.00368 0.00157 -0.00200
F6 0.00016 0.00011 -0.00049
F7 0.00914 0.01195 -0.00068
F8 0.01061 -0.00909 -0.00337
F9 0.00067 0.00042 -0.00057
F10 0.00097 -0.00108 0.00041
F11 -0.10342 -0.09415 -0.04485
F12 -0.00465 0.01384 -0.00624
F13 -0.00124 -0.00266 0.00002
F14 -0.00025 0.00144 0.00132
F15 0.02205 0.02077 0.02053
F16 0.00005 -0.00012 -0.00544
F17 -0.00006 -0.00019 -0.00523
F18 -0.00023 0.00064 0.00552
F19 -0.00034 0.00027 0.00046
F20 0.00048 -0.00293 0.00101
F21 0.00192 0.00321 -0.00150
F22 0.00154 -0.00170 0.00027
F23 0.00094 0.00182 -0.00030
F24 0.00005 0.00064 0.00014
F25 -0.00087 -0.00159 0.00080
F26 -0.00160 0.00205 -0.00033
F27 -0.00079 -0.00127 0.00036
F28 -0.00022 0.00009 -0.00030
F29 -0.00005 0.00006 0.00619
F30 -0.00888 -0.00927 -0.00975
F31 0.00001 0.00148 -0.00709
F32 0.00028 -0.00092 0.00707
F33 -0.00006 0.00021 0.00006
F34 -0.00026 0.00026 0.00032
F35 0.00229 0.00305 -0.00001
F36 0.00081 -0.00135 0.00033
F37 0.00108 0.00199 0.00033
F38 -0.00005 -0.00359 0.00000
F39 0.00035 -0.00044 0.00015
F40 -0.00200 0.00334 -0.00014
F41 -0.00082 0.00001 0.00046
F42 -0.00261 0.00965 0.00034
V1 -0.00082 -0.00164 0.00084
V2 -0.00096 0.00187 -0.00045
V3 -0.00150 -0.00443 -0.00265
V4 -0.00188 0.00319 -0.00412
V5 0.07423 0.07729 0.02254
V6 0.00312 -0.00658 0.00039
Mn1 -0.00362 -0.01157 0.01933
Mn2 0.00031 -0.00175 -0.00306
Pd1 -0.00202 0.00267 0.00052
Pd2 0.00069 -0.00085 -0.00114
Pd3 -0.00088 -0.00245 0.00277
Pd4 0.00127 -0.00163 0.00209

F11 moved by -0.00495 -0.00696 -0.01233
F1 -0.00001 -0.00095 0.00623
F2 0.00001 -0.00029 -0.00642
F3 -0.00086 0.00144 -0.00691
F4 -0.00293 0.00162 0.00409
F5 -0.00344 -0.00188 0.00240
F6 -0.00045 -0.00007 -0.00008
F7 -0.00871 -0.00922 -0.00041
F8 -0.00706 0.00361 0.00402
F9 0.00235 0.00308 0.00065
F10 0.00071 -0.00123 -0.00218
F11 0.10370 0.09326 0.04399
F12 0.00199 -0.00922 0.00506
F13 -0.00164 -0.00122 0.00035
F14 -0.00088 0.00076 -0.00015
F15 -0.02304 -0.02107 -0.00848
F16 -0.00006 -0.00050 -0.00743
F17 -0.00015 0.00057 -0.00638
F18 0.00044 -0.00104 0.00610
F19 -0.00088 -0.00035 -0.00073
F20 0.00074 0.00301 -0.00072
F21 0.00029 0.00077 0.00000
F22 0.00196 -0.00252 0.00034
F23 0.00150 0.00094 0.00004
F24 0.00256 -0.00354 -0.00063
F25 -0.00136 -0.00243 0.00072
F26 -0.00190 0.00215 -0.00027
F27 -0.00165 -0.00150 -0.00010
F28 -0.00238 0.00280 0.00079
F29 -0.00016 -0.00002 0.00700
F30 0.00863 0.01033 -0.00468
F31 0.00056 -0.00018 -0.00749
F32 0.00009 -0.00064 0.00662
F33 0.00035 -0.00025 0.00051
F34 0.00003 0.00007 -0.00075
F35 0.00079 0.00096 -0.00051
F36 0.00192 -0.00329 0.00095
F37 0.00181 0.00190 -0.00068
F38 0.00115 0.00145 -0.00117
F39 -0.00078 -0.00232 0.00080
F40 -0.00145 0.00224 -0.00043
F41 -0.00220 -0.00352 -0.00054
F42 0.00094 -0.00728 0.00138
V1 0.00083 0.00168 -0.00085
V2 0.00102 -0.00192 0.00040
V3 0.00002 0.00188 0.00201
V4 0.00214 -0.00383 0.00282
V5 -0.07546 -0.07712 -0.01998
V6 -0.00339 0.00726 0.00088
Mn1 0.00242 0.01168 -0.01839
Mn2 0.00100 0.00167 0.00245
Pd1 0.00124 -0.00242 -0.00014
Pd2 0.00004 0.00061 0.00074
Pd3 0.00088 0.00244 -0.00276
Pd4 -0.00127 0.00163 -0.00208

F12 moved by 0.01500 0.00001 -0.00002
F1 0.00052 -0.00122 0.00703
F2 0.00028 -0.00045 -0.00747
F3 0.00181 0.00185 -0.00707
F4 0.00335 0.00196 0.00999
F5 0.00082 -0.00056 0.00047
F6 0.00378 -0.00308 0.00237
F7 0.03563 0.00465 -0.00491
F8 0.01933 -0.01813 0.00364
F9 0.00442 0.00595 0.00438
F10 0.00013 -0.00045 -0.00085
F11 -0.01096 -0.00431 0.00129
F12 -0.15424 0.11382 -0.00244
F13 0.00009 -0.00076 0.00133
F14 -0.00039 0.00159 0.00120
F15 0.00611 -0.00935 0.02192
F16 0.00062 -0.00073 -0.00409
F17 0.00032 0.00081 -0.00469
F18 -0.00039 -0.00113 0.00532
F19 -0.00092 0.00009 0.00005
F20 -0.00020 -0.00092 0.00065
F21 0.00083 0.00119 -0.00042
F22 0.00250 -0.00302 0.00023
F23 -0.00065 -0.00167 -0.00091
F24 0.00111 -0.00168 -0.00063
F25 -0.00122 -0.00227 0.00074
F26 -0.00074 0.00039 0.00050
F27 0.00048 -0.00023 -0.00019
F28 -0.00027 0.00178 0.00012
F29 -0.00005 -0.00004 0.00617
F30 0.00295 -0.01066 -0.02227
F31 -0.00024 -0.00032 -0.00751
F32 0.00055 -0.00060 0.00767
F33 -0.00145 0.00121 -0.00054
F34 -0.00013 -0.00002 -0.00055
F35 0.00087 0.00057 0.00013
F36 0.00521 -0.01005 0.00461
F37 0.00210 0.00296 -0.00093
F38 -0.00031 -0.00007 0.00048
F39 0.00076 -0.00091 0.00034
F40 -0.00057 0.00122 0.00011
F41 -0.00521 -0.00834 -0.00262
F42 -0.00004 -0.00128 0.00002
V1 -0.00146 0.00296 0.00125
V2 -0.00301 -0.00349 -0.00079
V3 -0.00655 0.00596 -0.00316
V4 -0.00524 -0.00569 -0.00375
V5 0.09342 -0.07719 0.00429
V6 0.00464 0.00795 0.00195
Mn1 0.00093 0.00317 -0.00152
Mn2 0.00151 -0.00014 -0.00104
Pd1 -0.00203 0.00531 -0.00413
Pd2 0.00013 0.00040 0.00034
Pd3 -0.00406 -0.00544 0.00408
Pd4 0.00510 0.00840 -0.01021

F12 moved by -0.01500 -0.00001 0.00002
F1 -0.00025 0.00017 0.00733
F2 -0.00007 0.00040 -0.00571
F3 -0.00220 -0.00027 -0.00665
F4 -0.00386 -0.00321 0.00467
F5 -0.00061 0.00024 -0.00004
F6 -0.00399 0.00299 -0.00283
F7 -0.03662 -0.00192 0.00407
F8 -0.01625 0.01269 -0.00311
F9 -0.00142 -0.00244 -0.00431
F10 0.00154 -0.00186 -0.00094
F11 0.00799 0.00008 -0.00075
F12 0.15738 -0.11694 0.00144
F13 -0.00297 -0.00312 -0.00098
F14 -0.00072 0.00059 -0.00005
F15 -0.00607 0.01015 -0.00939
F16 -0.00062 0.00011 -0.00877
F17 -0.00052 -0.00041 -0.00690
F18 0.00059 0.00073 0.00629
F19 -0.00030 -0.00016 -0.00031
F20 0.00143 0.00099 -0.00037
F21 0.00139 0.00282 -0.00110
F22 0.00100 -0.00119 0.00037
F23 0.00311 0.00445 0.00066
F24 0.00152 -0.00123 0.00012
F25 -0.00100 -0.00173 0.00078
F26 -0.00276 0.00383 -0.00110
F27 -0.00292 -0.00253 0.00046
F28 -0.00235 0.00112 0.00037
F29 -0.00016 0.00008 0.00702
F30 -0.00305 0.01182 0.00815
F31 0.00082 0.00163 -0.00707
F32 -0.00016 -0.00097 0.00600
F33 0.00174 -0.00121 0.00106
F34 -0.00009 0.00034 0.00012
F35 0.00220 0.00342 -0.00065
F36 -0.00253 0.00540 -0.00329
F37 0.00075 0.00091 0.00058
F38 0.00142 -0.00212 -0.00164
F39 -0.00120 -0.00186 0.00062
F40 -0.00289 0.00435 -0.00068
F41 0.00217 0.00489 0.00253
F42 -0.00164 0.00361 0.00178
V1 0.00146 -0.00297 -0.00126
V2 0.00305 0.00350 0.00084
V3 0.00511 -0.00848 0.00252
V4 0.00554 0.00502 0.00240
V5 -0.09681 0.08746 -0.00406
V6 -0.00495 -0.00733 -0.00067
Mn1 -0.00222 -0.00309 0.00208
Mn2 -0.00022 0.00008 0.00045
Pd1 0.00130 -0.00513 0.00454
Pd2 0.00060 -0.00064 -0.00075
Pd3 0.00401 0.00550 -0.00412
Pd4 -0.00469 -0.00859 0.01025

F12 moved by 0.00008 0.01500 0.00001
F1 -0.00040 0.00058 0.00739
F2 -0.00011 0.00063 -0.00512
F3 -0.00098 -0.00020 -0.00824
F4 -0.00004 -0.00225 0.00967
F5 -0.00043 0.00070 -0.00023
F6 -0.00373 0.00119 -0.00090
F7 -0.00529 -0.01487 0.00241
F8 -0.01373 0.02015 -0.00362
F9 -0.00343 -0.00702 -0.00603
F10 0.00155 -0.00165 -0.00039
F11 0.00156 0.03118 -0.00541
F12 0.11702 -0.17244 0.01741
F13 -0.00298 -0.00320 -0.00152
F14 -0.00027 0.00000 -0.00036
F15 -0.01162 0.00407 -0.00986
F16 -0.00092 0.00042 -0.00996
F17 -0.00068 -0.00073 -0.00606
F18 0.00067 0.00148 0.00686
F19 -0.00011 -0.00013 -0.00007
F20 0.00136 0.00167 -0.00114
F21 0.00171 0.00350 -0.00137
F22 0.00077 -0.00096 0.00045
F23 0.00426 0.00644 0.00120
F24 0.00136 0.00012 0.00026
F25 -0.00087 -0.00157 0.00092
F26 -0.00322 0.00456 -0.00142
F27 -0.00296 -0.00250 0.00092
F28 -0.00140 -0.00041 -0.00020
F29 -0.00017 0.00010 0.00711
F30 -0.01297 0.00841 0.01218
F31 0.00104 0.00249 -0.00712
F32 -0.00014 -0.00088 0.00473
F33 0.00136 0.00072 -0.00192
F34 -0.00012 0.00040 0.00022
F35 0.00281 0.00438 -0.00094
F36 -0.00635 0.00724 -0.00472
F37 0.00054 0.00027 -0.00019
F38 0.00199 -0.00236 -0.00259
F39 -0.00089 -0.00128 0.00031
F40 -0.00368 0.00544 -0.00101
F41 0.00256 0.01392 0.00293
F42 -0.00251 0.00627 0.00248
V1 0.00168 -0.00444 -0.00203
V2 0.00182 0.00425 0.00494
V3 0.00697 -0.01282 0.00407
V4 0.00502 0.00846 -0.00298
V5 -0.06932 0.10574 -0.00600
V6 -0.00658 -0.01422 -0.00174
Mn1 -0.00402 -0.00824 0.00530
Mn2 -0.00075 -0.00037 0.00004
Pd1 0.00187 -0.00645 0.00534
Pd2 0.00105 -0.00065 -0.00068
Pd3 0.00031 0.00382 -0.00106
Pd4 0.00142 0.01104 -0.00227

F12 moved by -0.00008 -0.01500 -0.00001
F1 0.00067 -0.00163 0.00698
F2 0.00031 -0.00068 -0.00807
F3 0.00057 0.00174 -0.00538
F4 -0.00057 0.00093 0.00481
F5 0.00065 -0.00103 0.00066
F6 0.00336 -0.00113 0.00035
F7 0.00600 0.01742 -0.00337
F8 0.01704 -0.02523 0.00409
F9 0.00650 0.01069 0.00616
F10 0.00014 -0.00069 -0.00142
F11 -0.00450 -0.03387 0.00574
F12 -0.11237 0.17155 -0.02003
F13 0.00009 -0.00072 0.00187
F14 -0.00085 0.00219 0.00152
F15 0.01148 -0.00361 0.02242
F16 0.00092 -0.00104 -0.00288
F17 0.00049 0.00113 -0.00558
F18 -0.00048 -0.00188 0.00473
F19 -0.00111 0.00005 -0.00019
F20 -0.00013 -0.00159 0.00139
F21 0.00053 0.00052 -0.00016
F22 0.00272 -0.00324 0.00014
F23 -0.00182 -0.00366 -0.00146
F24 0.00123 -0.00298 -0.00074
F25 -0.00135 -0.00242 0.00059
F26 -0.00029 -0.00033 0.00081
F27 0.00049 -0.00029 -0.00066
F28 -0.00121 0.00331 0.00068
F29 -0.00004 -0.00005 0.00606
F30 0.01250 -0.00742 -0.02609
F31 -0.00047 -0.00119 -0.00744
F32 0.00053 -0.00070 0.00897
F33 -0.00100 -0.00072 0.00245
F34 -0.00009 -0.00007 -0.00065
F35 0.00025 -0.00040 0.00043
F36 0.00907 -0.01183 0.00605
F37 0.00231 0.00361 -0.00012
F38 -0.00085 0.00013 0.00141
F39 0.00047 -0.00145 0.00064
F40 0.00024 0.00012 0.00045
F41 -0.00560 -0.01787 -0.00305
F42 0.00082 -0.00392 -0.00069
V1 -0.00167 0.00439 0.00205
V2 -0.00177 -0.00416 -0.00505
V3 -0.00845 0.01030 -0.00474
V4 -0.00472 -0.00913 0.00187
V5 0.06273 -0.09703 0.00631
V6 0.00638 0.01487 0.00302
Mn1 0.00265 0.00826 -0.00461
Mn2 0.00204 0.00031 -0.00064
Pd1 -0.00255 0.00666 -0.00487
Pd2 -0.00032 0.00041 0.00026
Pd3 -0.00031 -0.00386 0.00107
Pd4 -0.00063 -0.01281 0.00392

F12 moved by 0.00495 0.00696 0.01233
F1 0.00018 -0.00056 0.00708
F2 0.00009 0.00009 -0.00631
F3 -0.00014 0.00051 -0.00665
F4 0.00230 0.00053 0.00933
F5 0.00023 -0.00015 0.00008
F6 0.00071 -0.00052 -0.00062
F7 0.01087 -0.00292 -0.00558
F8 0.00346 -0.00081 0.00262
F9 0.00297 0.00191 0.00287
F10 0.00061 -0.00047 -0.00029
F11 -0.00346 0.00771 -0.00496
F12 -0.00108 -0.02380 -0.05788
F13 -0.00145 -0.00235 0.00032
F14 -0.00063 0.00131 0.00099
F15 0.01059 -0.01443 0.01216
F16 0.00014 -0.00037 -0.00577
F17 0.00002 0.00036 -0.00494
F18 0.00003 -0.00002 0.00567
F19 -0.00037 0.00011 0.00041
F20 0.00043 -0.00002 -0.00008
F21 0.00115 0.00209 -0.00071
F22 0.00149 -0.00175 0.00047
F23 0.00129 0.00158 -0.00023
F24 0.00136 -0.00105 -0.00055
F25 -0.00101 -0.00176 0.00092
F26 -0.00178 0.00208 -0.00019
F27 -0.00090 -0.00072 0.00073
F28 -0.00084 0.00091 0.00005
F29 -0.00014 0.00012 0.00734
F30 -0.01917 0.01643 0.00157
F31 0.00026 0.00081 -0.00751
F32 0.00018 -0.00096 0.00731
F33 -0.00016 -0.00076 0.00048
F34 -0.00007 0.00032 0.00008
F35 0.00148 0.00183 -0.00013
F36 0.00232 -0.00491 0.00031
F37 0.00094 0.00179 0.00094
F38 0.00080 -0.00164 -0.00085
F39 0.00003 -0.00126 0.00043
F40 -0.00149 0.00250 -0.00010
F41 -0.00311 -0.00030 -0.00337
F42 -0.00098 0.00166 0.00091
V1 0.00024 -0.00092 -0.00137
V2 0.00052 0.00141 -0.00114
V3 -0.00205 -0.00010 -0.00104
V4 -0.00171 -0.00114 -0.00347
V5 -0.00862 0.02899 0.02817
V6 0.00013 -0.00123 0.00102
Mn1 -0.00113 -0.00046 0.00156
Mn2 0.00040 -0.00095 -0.00183
Pd1 -0.00034 0.00064 0.00072
Pd2 0.00038 -0.00102 -0.00181
Pd3 -0.00102 -0.00041 0.00208
Pd4 0.00605 -0.00793 0.02078

F12 moved by -0.00495 -0.00696 -0.01233
F1 0.00010 -0.00049 0.00729
F2 0.00012 -0.00015 -0.00688
F3 -0.00022 0.00107 -0.00701
F4 -0.00276 -0.00176 0.00528
F5 0.00000 -0.00019 0.00036
F6 -0.00102 0.00056 0.00005
F7 -0.01034 0.00578 0.00469
F8 0.00021 -0.00500 -0.00199
F9 0.00009 0.00161 -0.00271
F10 0.00105 -0.00183 -0.00150
F11 0.00036 -0.01170 0.00540
F12 -0.00207 0.02942 0.05673
F13 -0.00142 -0.00151 0.00005
F14 -0.00047 0.00089 0.00018
F15 -0.01077 0.01538 0.00057
F16 -0.00014 -0.00025 -0.00708
F17 -0.00022 0.00005 -0.00667
F18 0.00018 -0.00039 0.00595
F19 -0.00086 -0.00018 -0.00068
F20 0.00078 0.00009 0.00035
F21 0.00107 0.00191 -0.00080
F22 0.00202 -0.00248 0.00013
F23 0.00114 0.00115 -0.00003
F24 0.00126 -0.00187 0.00006
F25 -0.00122 -0.00225 0.00060
F26 -0.00170 0.00211 -0.00040
F27 -0.00154 -0.00204 -0.00048
F28 -0.00177 0.00200 0.00044
F29 -0.00007 -0.00008 0.00585
F30 0.01832 -0.01498 -0.01563
F31 0.00030 0.00047 -0.00706
F32 0.00019 -0.00061 0.00637
F33 0.00046 0.00072 0.00008
F34 -0.00015 0.00000 -0.00052
F35 0.00159 0.00216 -0.00039
F36 0.00044 0.00019 0.00099
F37 0.00196 0.00212 -0.00132
F38 0.00029 -0.00054 -0.00030
F39 -0.00047 -0.00152 0.00053
F40 -0.00196 0.00307 -0.00047
F41 0.00009 -0.00329 0.00331
F42 -0.00068 0.00063 0.00087
V1 -0.00026 0.00097 0.00137
V2 -0.00055 -0.00147 0.00111
V3 0.00057 -0.00237 0.00039
V4 0.00196 0.00041 0.00220
V5 0.01089 -0.02778 -0.02783
V6 -0.00038 0.00201 0.00024
Mn1 -0.00016 0.00057 -0.00100
Mn2 0.00091 0.00088 0.00125
Pd1 -0.00040 -0.00035 -0.00040
Pd2 0.00035 0.00078 0.00144
Pd3 0.00100 0.00038 -0.00206
Pd4 -0.00609 0.00769 -0.02092

F13 moved by 0.01500 0.00001 -0.00002
F1 0.00045 -0.00077 0.00748
F2 -0.00023 0.00051 -0.00682
F3 0.00185 0.00956 -0.02189
F4 -0.00022 -0.00045 0.00654
F5 -0.00204 -0.00222 -0.00108
F6 -0.00006 0.00023 -0.00061
F7 -0.00085 0.00021 -0.00040
F8 0.00435 -0.00702 0.00332
F9 0.00186 0.00224 -0.00006
F10 0.00043 -0.00019 -0.00034
F11 -0.00031 -0.00200 0.00001
F12 0.00016 0.00079 -0.00040
F13 -0.13450 -0.09696 -0.00507
F14 -0.00743 0.00359 0.00219
F15 0.00244 -0.00162 0.00904
F16 0.00251 -0.00193 -0.00954
F17 0.00009 0.00071 -0.00666
F18 0.00042 0.00041 0.00581
F19 -0.00038 0.00021 -0.00006
F20 0.00818 0.00156 0.00221
F21 0.00095 0.00183 -0.00105
F22 -0.00012 0.00081 -0.00045
F23 0.00200 0.00677 0.00412
F24 0.00089 -0.00045 0.00009
F25 -0.00028 0.00007 0.00015
F26 -0.00563 0.00720 -0.00232
F27 -0.00036 0.00006 0.00112
F28 -0.00157 0.00192 0.00030
F29 -0.00049 0.00048 0.00589
F30 0.00038 0.00011 -0.00601
F31 0.00054 0.00094 -0.00505
F32 0.00865 0.00654 0.02256
F33 0.00004 -0.00016 0.00050
F34 -0.00056 0.00099 0.00022
F35 0.00064 0.00081 0.00033
F36 0.00204 -0.00321 0.00025
F37 0.01462 0.02050 0.00428
F38 0.01798 -0.00886 -0.00761
F39 0.00048 -0.00140 0.00071
F40 0.00016 0.00088 0.00042
F41 -0.00091 -0.00099 0.00023
F42 -0.00115 0.00249 0.00210
V1 0.00485 -0.00724 0.00188
V2 0.08754 0.05662 -0.00178
V3 -0.00430 0.00300 0.00198
V4 -0.00052 -0.00278 0.00080
V5 -0.00418 0.00749 -0.00382
V6 -0.00336 -0.00424 -0.00208
Mn1 -0.00769 0.00689 0.00463
Mn2 0.00235 -0.00308 -0.00234
Pd1 0.01185 0.00454 0.00177
Pd2 -0.00171 -0.00499 -0.00508
Pd3 0.00038 -0.00012 -0.00053
Pd4 -0.00023 -0.00028 0.00015

F13 moved by -0.01500 -0.00001 0.00002
F1 -0.00018 -0.00028 0.00687
F2 0.00044 -0.00057 -0.00636
F3 -0.00212 -0.00806 0.00848
F4 -0.00036 -0.00085 0.00804
F5 0.00241 0.00189 0.00151
F6 -0.00024 -0.00019 0.00004
F7 0.00130 0.00257 -0.00056
F8 -0.00095 0.00151 -0.00277
F9 0.00116 0.00127 0.00014
F10 0.00125 -0.00213 -0.00146
F11 -0.00278 -0.00200 0.00052
F12 -0.00289 0.00386 -0.00088
F13 0.13699 0.09954 0.00547
F14 0.00640 -0.00130 -0.00102
F15 -0.00240 0.00221 0.00390
F16 -0.00247 0.00128 -0.00340
F17 -0.00029 -0.00031 -0.00494
F18 -0.00023 -0.00082 0.00581
F19 -0.00085 -0.00029 -0.00021
F20 -0.00698 -0.00142 -0.00187
F21 0.00129 0.00217 -0.00047
F22 0.00364 -0.00505 0.00106
F23 0.00032 -0.00403 -0.00437
F24 0.00173 -0.00246 -0.00058
F25 -0.00195 -0.00409 0.00137
F26 0.00219 -0.00311 0.00174
F27 -0.00209 -0.00285 -0.00087
F28 -0.00104 0.00098 0.00020
F29 0.00029 -0.00044 0.00730
F30 -0.00066 0.00095 -0.00835
F31 0.00003 0.00036 -0.00954
F32 -0.00834 -0.00829 -0.00931
F33 0.00026 0.00013 0.00008
F34 0.00034 -0.00068 -0.00065
F35 0.00243 0.00319 -0.00085
F36 0.00067 -0.00142 0.00104
F37 -0.01198 -0.01692 -0.00472
F38 -0.01741 0.00674 0.00658
F39 -0.00093 -0.00137 0.00025
F40 -0.00362 0.00470 -0.00101
F41 -0.00212 -0.00254 -0.00031
F42 -0.00054 -0.00016 -0.00030
V1 -0.00495 0.00737 -0.00189
V2 -0.09259 -0.06273 0.00175
V3 0.00290 -0.00555 -0.00255
V4 0.00081 0.00212 -0.00209
V5 0.00569 -0.00503 0.00440
V6 0.00314 0.00498 0.00339
Mn1 0.00634 -0.00691 -0.00413
Mn2 -0.00105 0.00302 0.00174
Pd1 -0.01234 -0.00417 -0.00132
Pd2 0.00246 0.00481 0.00475
Pd3 -0.00039 0.00012 0.00053
Pd4 0.00023 0.00028 -0.00016

F13 moved by 0.00008 0.01500 0.00001
F1 0.00024 -0.00063 0.00935
F2 -0.00036 0.00120 -0.00651
F3 0.00931 0.00920 -0.02548
F4 -0.00028 -0.00042 0.00620
F5 -0.00543 -0.00076 0.00265
F6 0.00014 0.00026 -0.00069
F7 -0.00094 0.00024 -0.00086
F8 0.00559 -0.01027 0.00335
F9 0.00191 0.00220 -0.00029
F10 0.00002 0.00061 -0.00002
F11 -0.00183 -0.00407 0.00066
F12 -0.00018 0.00107 -0.00092
F13 -0.09805 -0.15136 -0.04402
F14 -0.00351 0.01746 0.00571
F15 -0.00102 -0.00035 0.00285
F16 -0.00044 -0.00090 -0.00465
F17 0.00015 0.00099 -0.00738
F18 0.00044 0.00085 0.00596
F19 -0.00113 0.00067 -0.00016
F20 0.00748 0.00018 0.00060
F21 0.00130 0.00374 -0.00138
F22 -0.00146 0.00298 -0.00104
F23 0.00674 0.00668 0.00518
F24 0.00035 0.00042 0.00040
F25 0.00112 0.00302 -0.00064
F26 -0.00774 0.01509 -0.00315
F27 -0.00025 0.00048 0.00113
F28 -0.00170 0.00199 0.00005
F29 -0.00062 0.00105 0.00507
F30 0.00016 0.00002 -0.00706
F31 0.00078 0.00117 -0.00391
F32 0.01098 0.00131 0.02195
F33 0.00006 -0.00012 0.00024
F34 0.00014 0.00147 0.00074
F35 0.00021 0.00064 0.00110
F36 0.00239 -0.00400 0.00099
F37 0.02008 0.01744 0.00225
F38 0.00435 -0.01580 -0.00586
F39 -0.00041 -0.00239 0.00117
F40 -0.00046 0.00160 0.00079
F41 -0.00039 -0.00015 0.00065
F42 -0.00217 0.00404 0.00331
V1 0.00698 -0.01686 0.00323
V2 0.04290 0.07486 0.00343
V3 -0.00179 0.00350 -0.00601
V4 -0.00029 -0.00383 0.00199
V5 -0.00199 0.01051 0.00412
V6 -0.00420 -0.00792 -0.00374
Mn1 -0.00191 0.00545 0.00168
Mn2 0.00353 -0.00821 -0.00526
Pd1 0.01261 0.04296 0.03712
Pd2 -0.00130 -0.00663 -0.00465
Pd3 0.00074 -0.00036 -0.00038
Pd4 -0.00086 -0.00031 0.00013

F13 moved by -0.00008 -0.01500 -0.00001
F1 0.00003 -0.00041 0.00505
F2 0.00057 -0.00125 -0.00666
F3 -0.00984 -0.00762 0.01224
F4 -0.00030 -0.00089 0.00838
F5 0.00579 0.00039 -0.00223
F6 -0.00044 -0.00022 0.00012
F7 0.00139 0.00254 -0.00010
F8 -0.00218 0.00470 -0.00282
F9 0.00111 0.00131 0.00037
F10 0.00166 -0.00294 -0.00179
F11 -0.00127 0.00006 -0.00014
F12 -0.00256 0.00358 -0.00037
F13 0.09986 0.14979 0.04143
F14 0.00238 -0.01576 -0.00466
F15 0.00101 0.00098 0.00995
F16 0.00042 0.00030 -0.00815
F17 -0.00035 -0.00059 -0.00424
F18 -0.00025 -0.00126 0.00567
F19 -0.00009 -0.00074 -0.00011
F20 -0.00639 -0.00013 -0.00036
F21 0.00092 0.00025 -0.00013
F22 0.00495 -0.00717 0.00163
F23 -0.00432 -0.00401 -0.00540
F24 0.00226 -0.00332 -0.00089
F25 -0.00334 -0.00701 0.00216
F26 0.00424 -0.01071 0.00255
F27 -0.00220 -0.00326 -0.00088
F28 -0.00091 0.00091 0.00044
F29 0.00041 -0.00100 0.00809
F30 -0.00043 0.00104 -0.00732
F31 -0.00020 0.00013 -0.01065
F32 -0.01071 -0.00276 -0.00851
F33 0.00023 0.00008 0.00034
F34 -0.00037 -0.00114 -0.00118
F35 0.00288 0.00339 -0.00163
F36 0.00033 -0.00064 0.00033
F37 -0.01748 -0.01371 -0.00259
F38 -0.00303 0.01361 0.00463
F39 -0.00005 -0.00039 -0.00020
F40 -0.00302 0.00401 -0.00137
F41 -0.00263 -0.00336 -0.00072
F42 0.00046 -0.00166 -0.00147
V1 -0.00696 0.01686 -0.00321
V2 -0.04835 -0.07920 -0.00371
V3 0.00041 -0.00609 0.00525
V4 0.00057 0.00317 -0.00326
V5 0.00353 -0.00803 -0.00337
V6 0.00396 0.00860 0.00499
Mn1 0.00058 -0.00532 -0.00106
Mn2 -0.00228 0.00813 0.00473
Pd1 -0.01214 -0.04034 -0.03366
Pd2 0.00205 0.00641 0.00431
Pd3 -0.00074 0.00037 0.00037
Pd4 0.00086 0.00033 -0.00016

F13 moved by 0.00495 0.00696 0.01233
F1 0.00015 -0.00037 0.00992
F2 -0.00029 0.00099 -0.00689
F3 -0.00509 -0.00285 -0.01891
F4 -0.00025 -0.00063 0.00722
F5 -0.00715 -0.00012 0.00242
F6 -0.00006 0.00008 -0.00041
F7 -0.00127 -0.00064 -0.00033
F8 0.00747 -0.01151 0.00603
F9 0.00176 0.00185 0.00011
F10 0.00009 0.00056 0.00007
F11 -0.00130 -0.00354 0.00053
F12 0.00065 -0.00018 -0.00015
F13 -0.09550 -0.14052 -0.10493
F14 -0.00421 0.01312 0.00255
F15 0.00127 -0.00155 0.00550
F16 -0.00060 -0.00051 -0.00455
F17 0.00004 0.00077 -0.00688
F18 0.00049 0.00090 0.00587
F19 -0.00089 0.00067 -0.00024
F20 0.00927 0.00061 -0.00004
F21 0.00140 0.00317 -0.00174
F22 -0.00106 0.00234 -0.00104
F23 0.00733 0.00939 0.00369
F24 0.00031 0.00055 0.00057
F25 0.00074 0.00209 -0.00049
F26 -0.00761 0.01238 -0.00493
F27 -0.00032 0.00041 0.00130
F28 -0.00160 0.00169 0.00028
F29 -0.00061 0.00073 0.00490
F30 0.00051 -0.00022 -0.00587
F31 0.00085 0.00127 -0.00314
F32 0.01857 0.01118 0.02355
F33 0.00000 -0.00034 0.00086
F34 -0.00014 0.00157 0.00055
F35 0.00046 0.00134 0.00094
F36 0.00144 -0.00342 0.00207
F37 0.01816 0.01725 0.00251
F38 0.00962 -0.01431 -0.00974
F39 -0.00055 -0.00250 0.00148
F40 -0.00079 0.00224 0.00085
F41 -0.00010 0.00001 0.00087
F42 -0.00236 0.00461 0.00362
V1 0.00600 -0.01300 0.00404
V2 0.03566 0.04759 0.02699
V3 -0.00004 0.00072 -0.00763
V4 -0.00010 -0.00267 0.00015
V5 -0.00525 0.01306 -0.00059
V6 -0.00513 -0.00868 -0.00458
Mn1 -0.00327 0.00585 0.00461
Mn2 0.00319 -0.00770 -0.00400
Pd1 0.02148 0.06173 0.07087
Pd2 -0.00139 -0.00672 -0.00420
Pd3 0.00065 0.00048 -0.00156
Pd4 -0.00061 0.00076 -0.00210

F13 moved by -0.00495 -0.00696 -0.01233
F1 0.00013 -0.00068 0.00447
F2 0.00050 -0.00103 -0.00628
F3 0.00478 0.00449 0.00528
F4 -0.00033 -0.00068 0.00735
F5 0.00752 -0.00024 -0.00199
F6 -0.00023 -0.00004 -0.00016
F7 0.00170 0.00339 -0.00064
F8 -0.00398 0.00586 -0.00538
F9 0.00127 0.00166 -0.00003
F10 0.00159 -0.00288 -0.00186
F11 -0.00180 -0.00049 0.00000
F12 -0.00337 0.00480 -0.00113
F13 0.09403 0.13371 0.09862
F14 0.00313 -0.01100 -0.00132
F15 -0.00128 0.00217 0.00727
F16 0.00057 -0.00009 -0.00824
F17 -0.00023 -0.00037 -0.00473
F18 -0.00030 -0.00130 0.00574
F19 -0.00034 -0.00073 -0.00002
F20 -0.00819 -0.00054 0.00026
F21 0.00083 0.00083 0.00021
F22 0.00454 -0.00652 0.00162
F23 -0.00494 -0.00670 -0.00406
F24 0.00229 -0.00344 -0.00106
F25 -0.00294 -0.00607 0.00200
F26 0.00412 -0.00818 0.00426
F27 -0.00213 -0.00318 -0.00104
F28 -0.00102 0.00121 0.00021
F29 0.00041 -0.00068 0.00825
F30 -0.00078 0.00127 -0.00849
F31 -0.00027 0.00004 -0.01143
F32 -0.01889 -0.01321 -0.01064
F33 0.00030 0.00030 -0.00028
F34 -0.00008 -0.00125 -0.00098
F35 0.00262 0.00267 -0.00145
F36 0.00129 -0.00122 -0.00077
F37 -0.01537 -0.01338 -0.00288
F38 -0.00829 0.01205 0.00849
F39 0.00009 -0.00028 -0.00051
F40 -0.00269 0.00336 -0.00142
F41 -0.00292 -0.00351 -0.00094
F42 0.00062 -0.00217 -0.00173
V1 -0.00605 0.01301 -0.00399
V2 -0.03869 -0.05055 -0.02614
V3 -0.00134 -0.00331 0.00687
V4 0.00039 0.00200 -0.00143
V5 0.00673 -0.01046 0.00131
V6 0.00491 0.00932 0.00585
Mn1 0.00190 -0.00570 -0.00396
Mn2 -0.00191 0.00759 0.00341
Pd1 -0.01998 -0.05511 -0.06390
Pd2 0.00214 0.00649 0.00382
Pd3 -0.00065 -0.00048 0.00156
Pd4 0.00060 -0.00076 0.00206

F14 moved by 0.01500 0.00001 -0.00002
F1 0.00061 0.00003 0.00609
F2 -0.00014 -0.00045 -0.00592
F3 0.00229 -0.00439 -0.01920
F4 -0.00011 -0.00100 0.00528
F5 -0.00043 -0.00101 -0.00042
F6 -0.00016 0.00019 -0.00056
F7 0.00025 0.00191 -0.00062
F8 0.00088 -0.00195 -0.00019
F9 0.00111 0.00102 -0.00032
F10 -0.00008 -0.00362 -0.00175
F11 -0.00018 -0.00072 -0.00063
F12 -0.00120 0.00261 -0.00097
F13 -0.00829 -0.00489 0.00012
F14 -0.11650 0.07964 0.02197
F15 0.00151 0.00159 0.00861
F16 0.00149 0.00099 -0.00700
F17 0.00018 -0.00065 -0.00624
F18 0.00012 -0.00065 0.00655
F19 0.01666 -0.00949 -0.00484
F20 0.00159 -0.00033 0.00019
F21 -0.00049 -0.00080 0.00009
F22 0.00212 -0.00272 0.00082
F23 0.00077 0.00045 -0.00065
F24 0.00163 -0.00186 -0.00013
F25 -0.00572 -0.00784 0.00358
F26 -0.00082 0.00026 0.00019
F27 -0.00144 -0.00262 -0.00073
F28 -0.00069 0.00061 0.00000
F29 -0.00032 -0.00051 0.00683
F30 -0.00008 0.00062 -0.00783
F31 0.00021 0.00057 -0.00679
F32 0.00757 -0.01049 0.01799
F33 0.00007 -0.00015 0.00052
F34 -0.00647 0.00783 0.00625
F35 0.00705 0.00887 -0.00710
F36 0.00050 -0.00090 0.00050
F37 0.01883 0.00555 0.00160
F38 0.00851 -0.01636 -0.00637
F39 0.00164 0.00030 0.00022
F40 -0.00102 0.00347 -0.00047
F41 -0.00165 -0.00193 -0.00009
F42 -0.00032 0.00006 0.00020
V1 0.00329 0.00674 -0.00191
V2 0.05542 -0.03160 -0.00641
V3 -0.00732 -0.00969 0.00250
V4 -0.00174 0.00417 0.00246
V5 -0.00029 -0.00149 0.00004
V6 -0.00037 0.00222 -0.00044
Mn1 -0.00282 0.00582 0.00505
Mn2 0.03051 -0.01462 -0.00887
Pd1 0.00069 0.00275 0.00166
Pd2 -0.00703 -0.00528 -0.00383
Pd3 -0.00023 -0.00007 0.00022
Pd4 0.00043 -0.00016 0.00073

F14 moved by -0.01500 -0.00001 0.00002
F1 -0.00034 -0.00109 0.00828
F2 0.00035 0.00041 -0.00728
F3 -0.00261 0.00604 0.00579
F4 -0.00045 -0.00030 0.00931
F5 0.00066 0.00070 0.00086
F6 -0.00013 -0.00016 0.00000
F7 0.00019 0.00085 -0.00034
F8 0.00257 -0.00363 0.00076
F9 0.00191 0.00249 0.00040
F10 0.00174 0.00115 -0.00020
F11 -0.00291 -0.00329 0.00116
F12 -0.00153 0.00203 -0.00032
F13 0.00555 0.00093 0.00021
F14 0.11811 -0.08118 -0.02143
F15 -0.00147 -0.00094 0.00430
F16 -0.00148 -0.00160 -0.00591
F17 -0.00039 0.00105 -0.00537
F18 0.00009 0.00025 0.00506
F19 -0.01738 0.00900 0.00432
F20 -0.00038 0.00041 0.00007
F21 0.00275 0.00486 -0.00162
F22 0.00139 -0.00149 -0.00022
F23 0.00168 0.00233 0.00040
F24 0.00099 -0.00104 -0.00037
F25 0.00359 0.00406 -0.00213
F26 -0.00270 0.00399 -0.00080
F27 -0.00098 -0.00013 0.00100
F28 -0.00192 0.00230 0.00049
F29 0.00012 0.00057 0.00637
F30 -0.00020 0.00043 -0.00653
F31 0.00036 0.00073 -0.00779
F32 -0.00726 0.00913 -0.00464
F33 0.00023 0.00012 0.00005
F34 0.00613 -0.00748 -0.00671
F35 -0.00408 -0.00498 0.00664
F36 0.00224 -0.00376 0.00079
F37 -0.01659 -0.00166 -0.00194
F38 -0.00752 0.01448 0.00530
F39 -0.00211 -0.00309 0.00074
F40 -0.00244 0.00210 -0.00011
F41 -0.00137 -0.00159 0.00001
F42 -0.00136 0.00226 0.00159
V1 -0.00340 -0.00691 0.00192
V2 -0.05834 0.03541 0.00738
V3 0.00596 0.00728 -0.00310
V4 0.00199 -0.00486 -0.00376
V5 0.00177 0.00402 0.00057
V6 0.00009 -0.00155 0.00172
Mn1 0.00155 -0.00584 -0.00453
Mn2 -0.02875 0.01435 0.00833
Pd1 -0.00142 -0.00254 -0.00127
Pd2 0.00771 0.00510 0.00349
Pd3 0.00023 0.00008 -0.00021
Pd4 -0.00044 0.00017 -0.00073

F14 moved by 0.00008 0.01500 0.00001
F1 -0.00001 -0.00109 0.00714
F2 0.00063 0.00113 -0.00860
F3 -0.00681 0.00433 0.00909
F4 -0.00045 0.00003 0.01066
F5 0.00057 0.00125 0.00113
F6 -0.00014 -0.00013 -0.00016
F7 -0.00009 0.00026 0.00021
F8 0.00272 -0.00361 0.00127
F9 0.00241 0.00339 0.00083
F10 -0.00113 -0.00148 -0.00103
F11 -0.00268 -0.00302 0.00170
F12 -0.00087 0.00122 0.00003
F13 0.00097 0.01489 0.00455
F14 0.08045 -0.15647 -0.07280
F15 0.00102 0.00002 0.00889
F16 0.00024 -0.00122 -0.00970
F17 -0.00056 0.00156 -0.00486
F18 0.00015 0.00056 0.00408
F19 -0.01699 0.00144 -0.00172
F20 -0.00031 0.00091 0.00017
F21 0.00455 0.00786 -0.00250
F22 0.00136 -0.00011 -0.00053
F23 0.00219 0.00318 0.00078
F24 0.00087 -0.00098 -0.00071
F25 0.00801 0.01951 -0.00530
F26 -0.00440 0.00734 -0.00157
F27 0.00014 0.00150 0.00205
F28 -0.00250 0.00329 0.00091
F29 0.00038 0.00150 0.00672
F30 0.00008 0.00064 -0.00444
F31 0.00027 0.00074 -0.00830
F32 -0.01241 0.00780 -0.00733
F33 0.00037 0.00020 -0.00006
F34 0.01148 0.00210 0.01025
F35 -0.00316 -0.00722 0.00377
F36 0.00240 -0.00359 0.00028
F37 -0.00621 -0.01279 -0.00482
F38 -0.01495 0.01503 0.00682
F39 -0.00174 -0.00273 0.00019
F40 -0.00060 -0.00039 0.00050
F41 -0.00135 -0.00164 -0.00024
F42 -0.00158 0.00291 0.00176
V1 -0.00817 -0.01980 0.00424
V2 -0.01917 0.05464 0.00687
V3 0.00168 0.00866 0.00378
V4 0.00219 -0.00860 -0.00612
V5 -0.00010 0.00447 -0.00678
V6 0.00003 -0.00268 0.00344
Mn1 0.00157 -0.00914 -0.00545
Mn2 -0.01971 0.06603 0.05336
Pd1 -0.00232 -0.00646 -0.00368
Pd2 0.00192 0.00518 0.00196
Pd3 0.00052 -0.00013 -0.00022
Pd4 -0.00076 -0.00028 -0.00053

F14 moved by -0.00008 -0.01500 -0.00001
F1 0.00027 0.00003 0.00726
F2 -0.00042 -0.00116 -0.00457
F3 0.00635 -0.00287 -0.02245
F4 -0.00010 -0.00134 0.00390
F5 -0.00034 -0.00157 -0.00069
F6 -0.00015 0.00016 -0.00041
F7 0.00052 0.00250 -0.00119
F8 0.00075 -0.00199 -0.00070
F9 0.00059 0.00010 -0.00076
F10 0.00301 -0.00107 -0.00110
F11 -0.00042 -0.00101 -0.00118
F12 -0.00187 0.00342 -0.00133
F13 -0.00384 -0.01828 -0.00410
F14 -0.07915 0.15831 0.07760
F15 -0.00103 0.00057 0.00391
F16 -0.00026 0.00058 -0.00315
F17 0.00036 -0.00117 -0.00675
F18 0.00006 -0.00095 0.00754
F19 0.01623 -0.00142 0.00156
F20 0.00152 -0.00083 0.00010
F21 -0.00232 -0.00384 0.00099
F22 0.00213 -0.00408 0.00114
F23 0.00026 -0.00039 -0.00103
F24 0.00175 -0.00192 0.00021
F25 -0.01022 -0.02372 0.00679
F26 0.00090 -0.00311 0.00097
F27 -0.00254 -0.00423 -0.00177
F28 -0.00009 -0.00042 -0.00044
F29 -0.00059 -0.00144 0.00647
F30 -0.00036 0.00040 -0.00996
F31 0.00029 0.00056 -0.00627
F32 0.01254 -0.00930 0.02063
F33 -0.00008 -0.00023 0.00062
F34 -0.01215 -0.00167 -0.01077
F35 0.00604 0.01105 -0.00410
F36 0.00035 -0.00109 0.00102
F37 0.00922 0.01650 0.00443
F38 0.01580 -0.01704 -0.00791
F39 0.00126 -0.00008 0.00078
F40 -0.00288 0.00598 -0.00107
F41 -0.00167 -0.00187 0.00017
F42 -0.00010 -0.00058 0.00004
V1 0.00818 0.01972 -0.00428
V2 0.01519 -0.05049 -0.00576
V3 -0.00295 -0.01100 -0.00450
V4 -0.00204 0.00805 0.00486
V5 0.00160 -0.00187 0.00755
V6 -0.00031 0.00334 -0.00219
Mn1 -0.00284 0.00915 0.00597
Mn2 0.02295 -0.07000 -0.05849
Pd1 0.00156 0.00667 0.00401
Pd2 -0.00121 -0.00547 -0.00239
Pd3 -0.00052 0.00014 0.00024
Pd4 0.00075 0.00030 0.00055

F14 moved by 0.00495 0.00696 0.01233
F1 -0.00015 -0.00121 0.00785
F2 0.00032 0.00054 -0.00800
F3 -0.01147 0.01026 0.00497
F4 -0.00036 -0.00013 0.01004
F5 0.00020 0.00090 0.00076
F6 -0.00035 -0.00022 0.00014
F7 0.00041 0.00085 0.00070
F8 0.00212 -0.00269 0.00103
F9 0.00224 0.00293 0.00070
F10 -0.00128 -0.00095 -0.00423
F11 -0.00164 -0.00180 0.00124
F12 -0.00056 0.00113 0.00020
F13 -0.00132 0.00911 0.00116
F14 0.01459 -0.10465 -0.11918
F15 0.00238 0.00126 0.01079
F16 0.00005 -0.00112 -0.00930
F17 -0.00037 0.00117 -0.00532
F18 0.00015 0.00012 0.00512
F19 -0.00899 -0.00230 -0.00674
F20 0.00027 0.00067 0.00010
F21 0.00299 0.00529 -0.00187
F22 0.00092 -0.00031 -0.00066
F23 0.00193 0.00263 0.00068
F24 0.00130 -0.00162 -0.00020
F25 0.00374 0.00932 -0.00448
F26 -0.00346 0.00529 -0.00114
F27 0.00022 0.00132 0.00176
F28 -0.00226 0.00282 0.00084
F29 0.00006 0.00093 0.00622
F30 0.00024 0.00090 -0.00427
F31 0.00041 0.00047 -0.00684
F32 0.00330 -0.00707 -0.00087
F33 0.00020 -0.00003 0.00027
F34 0.01046 0.00985 0.01442
F35 -0.00651 -0.00747 0.00724
F36 0.00243 -0.00408 0.00073
F37 -0.00211 -0.00793 -0.00610
F38 -0.00871 0.00729 0.00301
F39 -0.00175 -0.00320 0.00076
F40 -0.00099 0.00056 0.00025
F41 -0.00142 -0.00190 -0.00003
F42 -0.00132 0.00237 0.00165
V1 -0.00315 -0.01086 0.00360
V2 0.01953 0.00870 0.02387
V3 0.00373 0.00932 0.00193
V4 0.00145 -0.00685 -0.00479
V5 -0.00207 0.00108 -0.00889
V6 -0.00051 -0.00067 0.00058
Mn1 0.00063 -0.00586 -0.00261
Mn2 -0.01269 0.07701 0.08572
Pd1 -0.00172 -0.00475 -0.00224
Pd2 -0.00116 0.00215 0.00247
Pd3 0.00048 0.00082 -0.00161
Pd4 -0.00044 0.00061 -0.00141

F14 moved by -0.00495 -0.00696 -0.01233
F1 0.00042 0.00015 0.00653
F2 -0.00011 -0.00059 -0.00517
F3 0.01076 -0.00844 -0.01835
F4 -0.00020 -0.00119 0.00450
F5 0.00001 -0.00123 -0.00034
F6 0.00006 0.00025 -0.00071
F7 0.00004 0.00192 -0.00167
F8 0.00132 -0.00287 -0.00046
F9 0.00077 0.00055 -0.00063
F10 0.00322 -0.00168 0.00227
F11 -0.00143 -0.00218 -0.00073
F12 -0.00217 0.00352 -0.00149
F13 -0.00165 -0.01288 -0.00085
F14 -0.01817 0.11253 0.12559
F15 -0.00230 -0.00061 0.00211
F16 -0.00006 0.00050 -0.00353
F17 0.00018 -0.00079 -0.00628
F18 0.00005 -0.00052 0.00651
F19 0.00810 0.00242 0.00676
F20 0.00097 -0.00060 0.00017
F21 -0.00077 -0.00131 0.00037
F22 0.00259 -0.00391 0.00128
F23 0.00051 0.00014 -0.00094
F24 0.00132 -0.00129 -0.00029
F25 -0.00594 -0.01328 0.00602
F26 -0.00004 -0.00108 0.00055
F27 -0.00264 -0.00408 -0.00149
F28 -0.00032 0.00005 -0.00036
F29 -0.00026 -0.00089 0.00700
F30 -0.00052 0.00015 -0.01013
F31 0.00015 0.00083 -0.00772
F32 -0.00287 0.00548 0.01457
F33 0.00009 -0.00001 0.00030
F34 -0.01137 -0.00997 -0.01549
F35 0.00959 0.01149 -0.00776
F36 0.00031 -0.00057 0.00056
F37 0.00513 0.01185 0.00576
F38 0.00990 -0.00965 -0.00422
F39 0.00130 0.00042 0.00021
F40 -0.00247 0.00504 -0.00083
F41 -0.00160 -0.00162 -0.00005
F42 -0.00035 -0.00007 0.00013
V1 0.00313 0.01086 -0.00368
V2 -0.01946 -0.00838 -0.02365
V3 -0.00514 -0.01186 -0.00264
V4 -0.00131 0.00635 0.00354
V5 0.00351 0.00142 0.00957
V6 0.00022 0.00137 0.00067
Mn1 -0.00195 0.00598 0.00327
Mn2 0.01662 -0.08290 -0.09152
Pd1 0.00099 0.00500 0.00264
Pd2 0.00189 -0.00246 -0.00294
Pd3 -0.00048 -0.00079 0.00162
Pd4 0.00044 -0.00058 0.00142

F15 moved by 0.01500 0.00001 -0.00002
F1 0.00017 -0.00055 0.00720
F2 0.00017 -0.00003 -0.00663
F3 0.00119 0.00070 -0.00635
F4 0.00022 -0.00066 0.00758
F5 0.00080 -0.00007 0.00017
F6 0.00029 -0.00002 -0.00031
F7 0.00463 0.01189 -0.01869
F8 0.00410 -0.01501 -0.01589
F9 0.00195 0.00195 0.00042
F10 0.00091 -0.00093 -0.00056
F11 0.00468 0.01187 0.01763
F12 0.00473 -0.00935 0.01658
F13 0.00094 -0.00293 0.00132
F14 0.00092 0.00209 0.00221
F15 -0.04207 -0.00190 -0.00817
F16 -0.00033 -0.00026 -0.00677
F17 0.00000 0.00023 -0.00568
F18 -0.00004 -0.00021 0.00580
F19 -0.00091 0.00005 -0.00003
F20 -0.00020 0.00044 -0.00009
F21 0.00130 0.00223 -0.00086
F22 0.00188 -0.00224 0.00031
F23 0.00087 0.00093 -0.00023
F24 0.00098 -0.00107 -0.00016
F25 -0.00095 -0.00178 0.00076
F26 -0.00149 0.00174 -0.00019
F27 -0.00098 -0.00129 -0.00001
F28 -0.00086 0.00121 -0.00006
F29 -0.00010 0.00003 0.00673
F30 0.01158 0.00056 -0.00582
F31 0.00014 0.00062 -0.00729
F32 0.00063 -0.00077 0.00714
F33 -0.00016 -0.00006 0.00031
F34 0.00000 0.00026 -0.00007
F35 0.00146 0.00191 -0.00012
F36 0.00199 -0.00324 0.00108
F37 0.00397 0.00147 -0.00167
F38 0.00205 -0.00082 -0.00125
F39 0.00014 -0.00094 0.00035
F40 -0.00165 0.00271 -0.00028
F41 -0.00184 -0.00232 -0.00024
F42 -0.00102 0.00168 0.00087
V1 -0.00073 0.00004 -0.00012
V2 -0.00603 -0.00037 -0.00101
V3 -0.00138 -0.00084 -0.00063
V4 -0.00125 -0.00050 -0.00109
V5 0.01139 0.00307 0.01360
V6 0.00122 0.00047 0.00066
Mn1 -0.00182 -0.00341 0.00186
Mn2 0.00097 -0.00119 -0.00160
Pd1 -0.00104 0.00374 -0.00060
Pd2 0.00057 0.00030 0.00033
Pd3 -0.00084 -0.00220 0.00126
Pd4 -0.00114 0.00278 -0.00170

F15 moved by -0.01500 -0.00001 0.00002
F1 0.00011 -0.00050 0.00716
F2 0.00004 -0.00002 -0.00656
F3 -0.00158 0.00087 -0.00731
F4 -0.00079 -0.00063 0.00698
F5 -0.00057 -0.00025 0.00027
F6 -0.00059 0.00006 -0.00025
F7 -0.00414 -0.00928 0.01805
F8 -0.00055 0.00961 0.01675
F9 0.00107 0.00158 -0.00033
F10 0.00076 -0.00140 -0.00124
F11 -0.00773 -0.01558 -0.01670
F12 -0.00746 0.01379 -0.01753
F13 -0.00389 -0.00088 -0.00100
F14 -0.00206 0.00005 -0.00112
F15 0.04244 0.00269 0.02345
F16 0.00032 -0.00036 -0.00609
F17 -0.00021 0.00017 -0.00594
F18 0.00025 -0.00019 0.00582
F19 -0.00032 -0.00013 -0.00024
F20 0.00142 -0.00036 0.00036
F21 0.00093 0.00178 -0.00066
F22 0.00162 -0.00198 0.00029
F23 0.00158 0.00184 -0.00002
F24 0.00163 -0.00183 -0.00033
F25 -0.00128 -0.00224 0.00076
F26 -0.00202 0.00248 -0.00041
F27 -0.00147 -0.00149 0.00024
F28 -0.00175 0.00170 0.00055
F29 -0.00010 0.00002 0.00641
F30 -0.01182 0.00046 -0.00911
F31 0.00042 0.00067 -0.00728
F32 -0.00027 -0.00079 0.00652
F33 0.00046 0.00004 0.00026
F34 -0.00023 0.00006 -0.00038
F35 0.00161 0.00209 -0.00041
F36 0.00075 -0.00140 0.00020
F37 -0.00101 0.00236 0.00124
F38 -0.00092 -0.00132 0.00008
F39 -0.00059 -0.00183 0.00060
F40 -0.00180 0.00286 -0.00030
F41 -0.00118 -0.00119 0.00016
F42 -0.00065 0.00064 0.00092
V1 0.00073 -0.00003 0.00017
V2 0.00606 0.00036 0.00105
V3 -0.00008 -0.00168 0.00004
V4 0.00154 -0.00018 -0.00014
V5 -0.01047 -0.00079 -0.01601
V6 -0.00150 0.00021 0.00061
Mn1 0.00053 0.00345 -0.00132
Mn2 0.00033 0.00117 0.00107
Pd1 0.00030 -0.00353 0.00094
Pd2 0.00016 -0.00050 -0.00068
Pd3 0.00084 0.00218 -0.00126
Pd4 0.00115 -0.00279 0.00170

F15 moved by 0.00008 0.01500 0.00001
F1 0.00014 -0.00040 0.00737
F2 0.00009 0.00023 -0.00648
F3 -0.00014 0.00007 -0.00689
F4 -0.00022 -0.00117 0.00772
F5 0.00017 0.00006 0.00016
F6 -0.00005 0.00010 -0.00038
F7 0.00903 0.00455 -0.01791
F8 -0.00934 0.00556 0.01922
F9 0.00106 0.00115 -0.00045
F10 0.00093 -0.00095 -0.00045
F11 0.01078 0.00468 0.01740
F12 -0.01102 0.00618 -0.01683
F13 -0.00336 -0.00259 -0.00095
F14 0.00072 0.00082 0.00137
F15 -0.00248 -0.04464 -0.02509
F16 0.00004 -0.00060 -0.00769
F17 -0.00013 0.00016 -0.00589
F18 0.00010 0.00036 0.00580
F19 -0.00032 0.00047 0.00089
F20 0.00157 0.00347 -0.00033
F21 0.00157 0.00281 -0.00109
F22 0.00132 -0.00146 0.00024
F23 0.00185 0.00272 0.00023
F24 0.00081 -0.00038 -0.00011
F25 -0.00066 -0.00129 0.00069
F26 -0.00239 0.00312 -0.00065
F27 -0.00145 -0.00145 0.00050
F28 -0.00093 0.00094 -0.00017
F29 -0.00012 0.00012 0.00648
F30 -0.00008 0.01225 -0.00467
F31 0.00030 0.00104 -0.00717
F32 0.00015 -0.00116 0.00665
F33 0.00006 0.00016 0.00006
F34 0.00010 0.00030 0.00016
F35 0.00162 0.00211 -0.00012
F36 0.00095 -0.00159 0.00033
F37 -0.00014 0.00135 0.00053
F38 0.00186 -0.00200 -0.00157
F39 0.00003 -0.00087 0.00031
F40 -0.00186 0.00296 -0.00020
F41 -0.00108 -0.00079 0.00020
F42 -0.00134 0.00260 0.00139
V1 0.00020 -0.00260 0.00018
V2 0.00017 0.00448 0.00056
V3 -0.00054 -0.00217 -0.00034
V4 0.00026 0.00107 -0.00104
V5 0.00279 0.01642 0.02442
V6 -0.00020 -0.00347 0.00033
Mn1 -0.00374 -0.00332 0.00161
Mn2 -0.00046 -0.00094 -0.00192
Pd1 0.00223 -0.00366 0.00187
Pd2 0.00102 -0.00075 -0.00130
Pd3 -0.00066 -0.00194 0.00132
Pd4 0.00081 -0.00212 0.00171

F15 moved by -0.00008 -0.01500 -0.00001
F1 0.00013 -0.00065 0.00700
F2 0.00011 -0.00028 -0.00671
F3 -0.00023 0.00150 -0.00677
F4 -0.00035 -0.00013 0.00684
F5 0.00006 -0.00038 0.00028
F6 -0.00025 -0.00006 -0.00018
F7 -0.00871 -0.00169 0.01722
F8 0.01252 -0.01107 -0.01817
F9 0.00195 0.00237 0.00053
F10 0.00074 -0.00137 -0.00135
F11 -0.01356 -0.00866 -0.01648
F12 0.00845 -0.00149 0.01581
F13 0.00044 -0.00127 0.00130
F14 -0.00184 0.00137 -0.00023
F15 0.00261 0.04573 0.04006
F16 -0.00005 -0.00003 -0.00518
F17 -0.00008 0.00024 -0.00574
F18 0.00011 -0.00076 0.00582
F19 -0.00091 -0.00057 -0.00120
F20 -0.00032 -0.00323 0.00058
F21 0.00066 0.00120 -0.00043
F22 0.00219 -0.00276 0.00036
F23 0.00059 0.00005 -0.00048
F24 0.00180 -0.00251 -0.00038
F25 -0.00157 -0.00273 0.00082
F26 -0.00111 0.00109 0.00005
F27 -0.00099 -0.00133 -0.00026
F28 -0.00168 0.00196 0.00066
F29 -0.00008 -0.00008 0.00667
F30 -0.00021 -0.01115 -0.01025
F31 0.00027 0.00025 -0.00740
F32 0.00022 -0.00041 0.00701
F33 0.00023 -0.00018 0.00051
F34 -0.00033 0.00002 -0.00060
F35 0.00145 0.00189 -0.00040
F36 0.00178 -0.00305 0.00095
F37 0.00304 0.00253 -0.00091
F38 -0.00074 -0.00018 0.00041
F39 -0.00047 -0.00189 0.00065
F40 -0.00159 0.00262 -0.00038
F41 -0.00193 -0.00271 -0.00028
F42 -0.00033 -0.00029 0.00040
V1 -0.00021 0.00261 -0.00013
V2 -0.00016 -0.00449 -0.00057
V3 -0.00091 -0.00036 -0.00026
V4 0.00002 -0.00175 -0.00019
V5 -0.00150 -0.01477 -0.02666
V6 -0.00008 0.00416 0.00091
Mn1 0.00241 0.00338 -0.00106
Mn2 0.00179 0.00091 0.00139
Pd1 -0.00294 0.00387 -0.00151
Pd2 -0.00030 0.00054 0.00095
Pd3 0.00065 0.00192 -0.00132
Pd4 -0.00079 0.00210 -0.00171

F15 moved by 0.00495 0.00696 0.01233
F1 0.00017 -0.00072 0.00986
F2 0.00010 0.00015 -0.00629
F3 0.00060 0.00037 -0.00880
F4 0.00027 -0.00074 0.00897
F5 -0.00008 -0.00006 -0.00070
F6 0.00003 -0.00030 -0.00048
F7 -0.00777 -0.00776 -0.00406
F8 -0.01469 0.01253 0.00817
F9 0.00225 0.00155 0.00072
F10 0.00040 0.00131 0.00132
F11 0.01909 0.01971 0.01574
F12 0.00905 -0.01315 0.00544
F13 0.00059 -0.00550 -0.00003
F14 0.00225 0.00334 0.00395
F15 -0.02843 -0.04815 -0.37159
F16 -0.00033 -0.00143 0.00454
F17 -0.00017 0.00039 -0.00430
F18 0.00003 -0.00003 0.00514
F19 -0.00005 0.00180 0.00233
F20 0.00013 -0.00112 -0.00137
F21 0.00108 0.00195 -0.00074
F22 0.00093 -0.00075 0.00021
F23 0.00112 0.00172 -0.00037
F24 0.00156 -0.00203 -0.00090
F25 -0.00019 -0.00033 0.00066
F26 -0.00204 0.00251 -0.00049
F27 -0.00088 0.00038 0.00187
F28 -0.00187 0.00144 0.00085
F29 -0.00014 0.00022 0.00927
F30 0.00417 0.00679 0.02277
F31 0.00028 0.00058 -0.00675
F32 0.00052 -0.00134 0.00814
F33 0.00036 -0.00090 0.00058
F34 0.00052 0.00107 0.00118
F35 0.00166 0.00208 0.00077
F36 0.00331 -0.00521 0.00218
F37 -0.00101 0.00300 0.00174
F38 0.00117 -0.00414 -0.00245
F39 -0.00184 -0.00375 0.00186
F40 -0.00201 0.00306 0.00049
F41 -0.00210 -0.00299 -0.00080
F42 -0.00088 0.00204 0.00055
V1 0.00015 -0.00270 -0.00297
V2 -0.00335 0.00393 -0.00049
V3 -0.00092 0.00201 -0.01265
V4 -0.00024 -0.00203 -0.00548
V5 0.01912 0.03239 0.30996
V6 0.00036 0.00011 0.00112
Mn1 -0.00094 -0.00069 0.00835
Mn2 -0.00158 -0.00639 -0.00702
Pd1 -0.00038 0.00225 0.00640
Pd2 0.00171 -0.00432 -0.00439
Pd3 0.00104 0.00293 -0.00045
Pd4 -0.00211 0.00494 -0.00157

F15 moved by -0.00495 -0.00696 -0.01233
F1 0.00010 -0.00032 0.00450
F2 0.00011 -0.00020 -0.00689
F3 -0.00097 0.00120 -0.00486
F4 -0.00083 -0.00056 0.00560
F5 0.00030 -0.00027 0.00111
F6 -0.00032 0.00034 -0.00009
F7 0.00824 0.01055 0.00271
F8 0.01772 -0.01782 -0.00762
F9 0.00077 0.00195 -0.00065
F10 0.00128 -0.00361 -0.00309
F11 -0.02133 -0.02289 -0.01470
F12 -0.01169 0.01756 -0.00689
F13 -0.00346 0.00164 0.00041
F14 -0.00346 -0.00115 -0.00283
F15 0.02848 0.04831 0.35933
F16 0.00037 0.00087 -0.01752
F17 -0.00004 0.00000 -0.00730
F18 0.00018 -0.00038 0.00647
F19 -0.00116 -0.00190 -0.00262
F20 0.00106 0.00111 0.00162
F21 0.00112 0.00203 -0.00076
F22 0.00257 -0.00346 0.00040
F23 0.00132 0.00103 0.00011
F24 0.00106 -0.00088 0.00040
F25 -0.00204 -0.00368 0.00086
F26 -0.00145 0.00168 -0.00010
F27 -0.00157 -0.00314 -0.00160
F28 -0.00074 0.00145 -0.00036
F29 -0.00007 -0.00017 0.00395
F30 -0.00419 -0.00537 -0.03604
F31 0.00028 0.00071 -0.00782
F32 -0.00016 -0.00022 0.00556
F33 -0.00007 0.00085 -0.00002
F34 -0.00075 -0.00073 -0.00161
F35 0.00142 0.00193 -0.00129
F36 -0.00057 0.00056 -0.00089
F37 0.00388 0.00093 -0.00205
F38 -0.00011 0.00192 0.00129
F39 0.00140 0.00099 -0.00089
F40 -0.00144 0.00252 -0.00106
F41 -0.00093 -0.00053 0.00071
F42 -0.00079 0.00027 0.00122
V1 -0.00014 0.00274 0.00290
V2 0.00344 -0.00401 0.00038
V3 -0.00055 -0.00456 0.01200
V4 0.00051 0.00138 0.00419
V5 -0.01841 -0.03069 -0.28521
V6 -0.00064 0.00060 0.00016
Mn1 -0.00025 0.00086 -0.00762
Mn2 0.00289 0.00630 0.00642
Pd1 -0.00044 -0.00192 -0.00598
Pd2 -0.00099 0.00405 0.00397
Pd3 -0.00104 -0.00293 0.00048
Pd4 0.00210 -0.00491 0.00160

F17 moved by 0.01500 0.00001 -0.00002
F1 0.00001 -0.00051 0.00711
F2 0.00058 -0.00004 -0.00686
F3 -0.00013 0.00081 -0.00745
F4 0.00060 0.00035 -0.00220
F5 0.00016 -0.00004 0.00011
F6 -0.00091 -0.00024 -0.00011
F7 0.00069 0.00165 -0.00077
F8 0.00190 -0.00276 0.00010
F9 0.00543 0.01090 0.01195
F10 0.00527 -0.01409 0.01064
F11 -0.00148 -0.00190 0.00024
F12 -0.00096 0.00175 -0.00034
F13 -0.00124 -0.00169 0.00013
F14 -0.00028 0.00063 0.00038
F15 0.00011 0.00029 0.00633
F16 -0.00015 -0.00031 -0.00647
F17 -0.03694 0.00007 0.03452
F18 -0.00032 -0.00013 0.00687
F19 -0.00200 -0.00032 -0.00030
F20 0.00041 0.00006 0.00014
F21 0.00315 0.00276 -0.00043
F22 0.00476 -0.00290 0.00120
F23 0.00121 0.00143 -0.00024
F24 0.00160 -0.00190 -0.00050
F25 0.00325 -0.00203 -0.00110
F26 0.00173 0.00250 -0.00213
F27 0.00409 0.00772 -0.00829
F28 0.00532 -0.00724 -0.01248
F29 0.00103 0.00005 0.00660
F30 0.00022 0.00053 -0.00719
F31 0.00037 0.00069 -0.00719
F32 0.00027 -0.00079 0.00667
F33 0.00096 -0.00008 -0.00002
F34 0.00102 0.00002 -0.00008
F35 0.00107 0.00132 -0.00009
F36 0.00089 -0.00176 0.00043
F37 0.00175 0.00228 -0.00003
F38 0.00058 -0.00105 -0.00055
F39 -0.00062 -0.00188 0.00059
F40 -0.00213 0.00334 -0.00039
F41 -0.00114 -0.00105 0.00025
F42 -0.00083 0.00121 0.00092
V1 -0.01081 -0.00015 0.00068
V2 -0.00071 -0.00010 0.00076
V3 0.00110 -0.00130 -0.00026
V4 0.01712 0.00161 -0.03266
V5 -0.00065 0.00141 0.00064
V6 -0.00059 0.00017 0.00064
Mn1 -0.00061 -0.00006 0.00006
Mn2 -0.00092 0.00543 0.00158
Pd1 -0.00021 -0.00074 0.00101
Pd2 -0.00133 -0.00400 -0.00219
Pd3 -0.00112 0.00293 0.00191
Pd4 -0.00055 -0.00283 -0.00214

F17 moved by -0.01500 -0.00001 0.00002
F1 0.00027 -0.00054 0.00727
F2 -0.00038 -0.00001 -0.00630
F3 -0.00027 0.00078 -0.00620
F4 -0.00090 -0.00171 0.01715
F5 0.00006 -0.00029 0.00033
F6 0.00064 0.00029 -0.00045
F7 -0.00024 0.00113 -0.00019
F8 0.00155 -0.00283 0.00049
F9 -0.00233 -0.00741 -0.01203
F10 -0.00348 0.01193 -0.01267
F11 -0.00159 -0.00211 0.00029
F12 -0.00178 0.00291 -0.00095
F13 -0.00163 -0.00221 0.00022
F14 -0.00085 0.00156 0.00076
F15 -0.00010 0.00034 0.00655
F16 0.00014 -0.00031 -0.00640
F17 0.03795 0.00054 -0.04815
F18 0.00049 -0.00030 0.00475
F19 0.00077 0.00024 0.00002
F20 0.00082 0.00001 0.00014
F21 -0.00090 0.00123 -0.00106
F22 -0.00123 -0.00128 -0.00058
F23 0.00122 0.00134 -0.00003
F24 0.00102 -0.00099 0.00003
F25 -0.00559 -0.00192 0.00267
F26 -0.00532 0.00166 0.00161
F27 -0.00656 -0.01038 0.00829
F28 -0.00795 0.01003 0.01270
F29 -0.00125 -0.00001 0.00658
F30 -0.00049 0.00053 -0.00718
F31 0.00021 0.00064 -0.00738
F32 0.00012 -0.00081 0.00701
F33 -0.00068 0.00004 0.00060
F34 -0.00123 0.00031 -0.00036
F35 0.00201 0.00268 -0.00043
F36 0.00185 -0.00289 0.00086
F37 0.00111 0.00162 -0.00033
F38 0.00055 -0.00115 -0.00060
F39 0.00017 -0.00089 0.00037
F40 -0.00133 0.00223 -0.00019
F41 -0.00188 -0.00246 -0.00032
F42 -0.00085 0.00110 0.00086
V1 0.01086 0.00015 -0.00071
V2 0.00071 0.00011 -0.00079
V3 -0.00255 -0.00120 -0.00039
V4 -0.01831 -0.00255 0.03378
V5 0.00208 0.00110 -0.00003
V6 0.00032 0.00051 0.00060
Mn1 -0.00070 0.00017 0.00049
Mn2 0.00219 -0.00552 -0.00211
Pd1 -0.00053 0.00101 -0.00064
Pd2 0.00207 0.00373 0.00184
Pd3 0.00113 -0.00295 -0.00193
Pd4 0.00055 0.00279 0.00212

F17 moved by 0.00008 0.01500 0.00001
F1 0.00011 -0.00012 0.00693
F2 0.00013 -0.00052 -0.00634
F3 -0.00017 0.00098 -0.00679
F4 -0.00109 0.00370 0.00452
F5 -0.00002 -0.00002 -0.00010
F6 -0.00068 -0.00002 0.00026
F7 -0.00019 0.00073 -0.00016
F8 0.00189 -0.00288 0.00008
F9 0.00819 0.00797 0.01238
F10 -0.01085 0.01243 -0.01444
F11 -0.00185 -0.00215 0.00002
F12 -0.00076 0.00139 -0.00017
F13 -0.00093 -0.00116 0.00020
F14 -0.00141 0.00247 0.00134
F15 0.00003 0.00027 0.00668
F16 -0.00001 0.00025 -0.00654
F17 -0.00014 -0.03951 0.03537
F18 0.00018 -0.00082 0.00578
F19 -0.00072 0.00517 0.00062
F20 0.00024 0.00048 -0.00071
F21 -0.00011 0.00089 -0.00091
F22 0.00331 -0.00369 0.00101
F23 0.00144 0.00164 -0.00028
F24 0.00108 -0.00095 0.00006
F25 -0.00413 -0.00376 0.00240
F26 0.00102 0.00107 -0.00127
F27 0.00594 0.00344 -0.00781
F28 -0.00646 0.00231 0.01017
F29 -0.00007 -0.00065 0.00664
F30 -0.00017 0.00014 -0.00773
F31 0.00027 0.00088 -0.00773
F32 0.00016 -0.00035 0.00665
F33 0.00067 -0.00001 0.00005
F34 -0.00102 0.00040 -0.00027
F35 0.00260 0.00412 -0.00087
F36 0.00044 -0.00064 0.00029
F37 0.00205 0.00299 0.00034
F38 0.00010 -0.00034 -0.00044
F39 0.00049 -0.00006 0.00023
F40 -0.00256 0.00444 -0.00068
F41 -0.00102 -0.00063 0.00048
F42 -0.00095 0.00131 0.00069
V1 -0.00038 0.00754 -0.00075
V2 0.00001 -0.00278 -0.00011
V3 -0.00068 -0.00719 0.00048
V4 0.00303 0.01451 -0.03572
V5 0.00071 0.00315 0.00070
V6 -0.00048 -0.00066 0.00147
Mn1 0.00066 -0.00080 0.00156
Mn2 0.00575 -0.00602 -0.00341
Pd1 -0.00111 -0.00077 0.00129
Pd2 -0.00234 -0.00333 -0.00172
Pd3 0.00058 -0.00141 -0.00127
Pd4 -0.00080 -0.00342 -0.00244

F17 moved by -0.00008 -0.01500 -0.00001
F1 0.00017 -0.00093 0.00744
F2 0.00008 0.00047 -0.00683
F3 -0.00022 0.00059 -0.00685
F4 0.00065 -0.00501 0.01049
F5 0.00024 -0.00031 0.00054
F6 0.00040 0.00007 -0.00084
F7 0.00063 0.00204 -0.00080
F8 0.00156 -0.00271 0.00051
F9 -0.00522 -0.00441 -0.01251
F10 0.01225 -0.01459 0.01217
F11 -0.00122 -0.00185 0.00052
F12 -0.00197 0.00326 -0.00112
F13 -0.00195 -0.00274 0.00015
F14 0.00029 -0.00027 -0.00018
F15 -0.00003 0.00035 0.00620
F16 0.00001 -0.00087 -0.00634
F17 0.00053 0.04051 -0.04894
F18 0.00000 0.00041 0.00582
F19 -0.00052 -0.00501 -0.00087
F20 0.00099 -0.00042 0.00101
F21 0.00234 0.00312 -0.00060
F22 0.00019 -0.00051 -0.00041
F23 0.00101 0.00113 0.00003
F24 0.00153 -0.00194 -0.00054
F25 0.00187 -0.00024 -0.00087
F26 -0.00456 0.00315 0.00069
F27 -0.00830 -0.00625 0.00784
F28 0.00388 0.00071 -0.00985
F29 -0.00014 0.00070 0.00652
F30 -0.00010 0.00091 -0.00663
F31 0.00031 0.00042 -0.00683
F32 0.00023 -0.00122 0.00702
F33 -0.00039 -0.00002 0.00052
F34 0.00080 -0.00007 -0.00017
F35 0.00047 -0.00012 0.00034
F36 0.00230 -0.00400 0.00100
F37 0.00082 0.00090 -0.00070
F38 0.00101 -0.00186 -0.00072
F39 -0.00094 -0.00270 0.00073
F40 -0.00089 0.00113 0.00010
F41 -0.00200 -0.00289 -0.00056
F42 -0.00073 0.00101 0.00111
V1 0.00040 -0.00756 0.00078
V2 -0.00001 0.00279 0.00007
V3 -0.00078 0.00468 -0.00109
V4 -0.00320 -0.01627 0.03699
V5 0.00073 -0.00063 -0.00011
V6 0.00020 0.00134 -0.00022
Mn1 -0.00198 0.00090 -0.00101
Mn2 -0.00441 0.00594 0.00287
Pd1 0.00040 0.00103 -0.00093
Pd2 0.00305 0.00309 0.00137
Pd3 -0.00056 0.00138 0.00125
Pd4 0.00077 0.00341 0.00243

F17 moved by 0.00495 0.00696 0.01233
F1 0.00010 -0.00023 0.00757
F2 0.00006 0.00001 -0.00509
F3 -0.00013 0.00058 -0.00412
F4 0.00703 -0.00047 0.03509
F5 0.00029 -0.00091 0.00105
F6 -0.00034 0.00096 0.00037
F7 -0.00060 0.00077 0.00032
F8 0.00247 -0.00445 0.00124
F9 0.01636 0.02044 0.01743
F10 0.00753 -0.01326 -0.00489
F11 -0.00147 -0.00328 0.00133
F12 -0.00005 0.00151 0.00029
F13 -0.00183 -0.00277 0.00011
F14 -0.00121 0.00235 0.00105
F15 0.00016 0.00022 0.00800
F16 -0.00006 -0.00006 -0.00715
F17 0.01946 0.01445 -0.29291
F18 0.00091 -0.00051 0.02038
F19 -0.00203 0.00608 -0.00156
F20 0.00096 -0.00113 0.00121
F21 0.00197 0.00102 0.00019
F22 0.00394 -0.00131 0.00054
F23 0.00076 0.00071 0.00046
F24 -0.00070 0.00163 0.00184
F25 -0.00414 -0.00134 0.00103
F26 -0.00246 0.00099 0.00036
F27 -0.00712 -0.00858 -0.00816
F28 -0.01469 0.01249 0.00750
F29 -0.00012 -0.00032 0.00438
F30 0.00012 0.00024 -0.00633
F31 0.00088 0.00083 -0.00440
F32 0.00016 -0.00073 0.00717
F33 0.00059 0.00034 -0.00015
F34 0.00009 0.00038 -0.00090
F35 0.00192 0.00262 -0.00071
F36 0.00038 -0.00048 -0.00006
F37 0.00182 0.00266 0.00010
F38 0.00095 -0.00215 -0.00064
F39 0.00054 0.00017 -0.00008
F40 -0.00235 0.00381 -0.00076
F41 0.00052 0.00191 0.00208
F42 -0.00045 0.00036 0.00157
V1 0.00021 0.00225 -0.00019
V2 -0.00002 0.00009 -0.00306
V3 -0.00032 -0.00504 0.00065
V4 -0.02871 -0.02186 0.23486
V5 -0.00085 0.00435 -0.00390
V6 -0.00054 -0.00194 -0.01178
Mn1 -0.00196 0.00431 -0.00281
Mn2 0.00489 -0.00377 0.00715
Pd1 0.00025 0.00351 -0.00200
Pd2 -0.00265 -0.00406 0.00394
Pd3 0.00211 -0.00485 -0.00281
Pd4 -0.00261 -0.00856 -0.00482

F17 moved by -0.00495 -0.00696 -0.01233
F1 0.00017 -0.00083 0.00681
F2 0.00016 -0.00007 -0.00811
F3 -0.00026 0.00102 -0.00958
F4 -0.00792 -0.00097 -0.02115
F5 -0.00006 0.00059 -0.00062
F6 0.00006 -0.00093 -0.00093
F7 0.00105 0.00201 -0.00128
F8 0.00098 -0.00111 -0.00067
F9 -0.01379 -0.01743 -0.01801
F10 -0.00577 0.01086 0.00328
F11 -0.00160 -0.00071 -0.00082
F12 -0.00270 0.00315 -0.00158
F13 -0.00102 -0.00111 0.00025
F14 0.00010 -0.00017 0.00009
F15 -0.00015 0.00040 0.00486
F16 0.00006 -0.00056 -0.00572
F17 -0.02290 -0.01777 0.29642
F18 -0.00068 0.00006 -0.00843
F19 0.00078 -0.00604 0.00126
F20 0.00026 0.00121 -0.00096
F21 0.00027 0.00298 -0.00171
F22 -0.00035 -0.00293 0.00008
F23 0.00167 0.00204 -0.00073
F24 0.00330 -0.00451 -0.00231
F25 0.00192 -0.00269 0.00046
F26 -0.00098 0.00321 -0.00100
F27 0.00465 0.00574 0.00861
F28 0.01227 -0.00971 -0.00695
F29 -0.00006 0.00036 0.00876
F30 -0.00040 0.00081 -0.00803
F31 -0.00030 0.00048 -0.01014
F32 0.00022 -0.00086 0.00650
F33 -0.00031 -0.00038 0.00072
F34 -0.00030 -0.00006 0.00046
F35 0.00116 0.00138 0.00019
F36 0.00236 -0.00417 0.00136
F37 0.00104 0.00123 -0.00047
F38 0.00016 -0.00003 -0.00051
F39 -0.00099 -0.00294 0.00105
F40 -0.00110 0.00176 0.00018
F41 -0.00353 -0.00543 -0.00215
F42 -0.00122 0.00194 0.00021
V1 -0.00037 -0.00213 0.00030
V2 0.00001 -0.00011 0.00310
V3 -0.00112 0.00252 -0.00130
V4 0.03274 0.02558 -0.25081
V5 0.00232 -0.00187 0.00453
V6 0.00027 0.00265 0.01300
Mn1 0.00067 -0.00425 0.00343
Mn2 -0.00359 0.00381 -0.00766
Pd1 -0.00099 -0.00329 0.00243
Pd2 0.00336 0.00380 -0.00429
Pd3 -0.00210 0.00486 0.00278
Pd4 0.00260 0.00861 0.00480

F19 moved by 0.01500 0.00001 -0.00002
F1 -0.00052 -0.00039 0.00663
F2 0.00076 -0.00008 -0.00660
F3 0.00093 0.00038 -0.00726
F4 -0.00139 0.00002 0.00711
F5 0.00010 -0.00027 0.00022
F6 -0.00006 0.00011 -0.00032
F7 0.00011 0.00146 -0.00054
F8 0.00162 -0.00267 0.00032
F9 0.00141 0.00209 0.00008
F10 -0.00553 0.00962 0.00726
F11 -0.00135 -0.00178 0.00038
F12 -0.00168 0.00282 -0.00051
F13 -0.00121 -0.00245 0.00005
F14 0.01605 -0.01496 -0.00678
F15 -0.00029 0.00059 0.00702
F16 -0.00081 0.00061 -0.00716
F17 -0.00147 0.00014 -0.00684
F18 -0.00010 -0.00055 0.00649
F19 -0.24732 0.00246 -0.04188
F20 0.00064 -0.00001 0.00017
F21 0.00170 0.00209 -0.00085
F22 0.00789 -0.00871 0.00290
F23 0.00112 0.00115 -0.00019
F24 0.00120 -0.00137 -0.00026
F25 0.00648 0.00496 -0.00164
F26 -0.00100 0.00156 -0.00014
F27 -0.00330 -0.00735 -0.00523
F28 -0.00208 0.00199 0.00026
F29 0.00059 0.00015 0.00596
F30 -0.00002 0.00076 -0.00653
F31 0.00035 0.00044 -0.00684
F32 0.00144 -0.00126 0.00721
F33 0.00013 0.00001 0.00032
F34 0.01299 0.00044 0.00515
F35 -0.00081 -0.00272 0.00326
F36 0.00056 -0.00158 0.00033
F37 0.00889 0.00868 0.00342
F38 0.00151 -0.00200 -0.00087
F39 -0.00009 -0.00091 0.00045
F40 -0.00427 0.00887 -0.00430
F41 -0.00153 -0.00177 0.00018
F42 -0.00074 0.00089 0.00093
V1 -0.00990 0.00013 0.00118
V2 -0.01154 0.00415 0.00093
V3 0.00708 -0.00377 0.00148
V4 0.00974 -0.00284 0.00192
V5 0.00124 0.00008 -0.00127
V6 0.00013 0.00107 -0.00062
Mn1 -0.00078 0.00049 0.00028
Mn2 0.15713 -0.00015 0.05398
Pd1 -0.00015 0.00062 0.00043
Pd2 0.05636 -0.00018 -0.01953
Pd3 -0.00011 -0.00040 0.00016
Pd4 -0.00014 -0.00061 -0.00029

F19 moved by -0.01500 -0.00001 0.00002
F1 0.00081 -0.00067 0.00776
F2 -0.00058 0.00003 -0.00654
F3 -0.00135 0.00121 -0.00637
F4 0.00089 -0.00134 0.00747
F5 0.00013 -0.00005 0.00021
F6 -0.00023 -0.00008 -0.00025
F7 0.00034 0.00131 -0.00043
F8 0.00184 -0.00292 0.00025
F9 0.00162 0.00142 0.00000
F10 0.00805 -0.01291 -0.00975
F11 -0.00174 -0.00224 0.00014
F12 -0.00106 0.00181 -0.00079
F13 -0.00167 -0.00141 0.00033
F14 -0.01797 0.01839 0.00877
F15 0.00030 0.00000 0.00577
F16 0.00082 -0.00129 -0.00561
F17 0.00130 0.00033 -0.00465
F18 0.00031 0.00018 0.00507
F19 0.25631 -0.00273 0.05104
F20 0.00058 0.00008 0.00009
F21 0.00049 0.00189 -0.00065
F22 -0.00451 0.00462 -0.00232
F23 0.00134 0.00164 -0.00005
F24 0.00142 -0.00153 -0.00024
F25 -0.00887 -0.00922 0.00330
F26 -0.00249 0.00263 -0.00045
F27 0.00099 0.00490 0.00571
F28 -0.00050 0.00089 0.00023
F29 -0.00082 -0.00011 0.00725
F30 -0.00026 0.00027 -0.00790
F31 0.00021 0.00087 -0.00777
F32 -0.00112 -0.00027 0.00646
F33 0.00017 -0.00004 0.00024
F34 -0.01625 -0.00009 -0.00604
F35 0.00411 0.00678 -0.00375
F36 0.00220 -0.00309 0.00095
F37 -0.00626 -0.00510 -0.00395
F38 -0.00046 -0.00015 -0.00027
F39 -0.00036 -0.00187 0.00052
F40 0.00085 -0.00344 0.00380
F41 -0.00150 -0.00174 -0.00027
F42 -0.00094 0.00144 0.00085
V1 0.01018 -0.00005 -0.00131
V2 0.01212 -0.00436 -0.00107
V3 -0.00874 0.00140 -0.00228
V4 -0.01001 0.00225 -0.00340
V5 0.00022 0.00253 0.00208
V6 -0.00041 -0.00044 0.00199
Mn1 -0.00050 -0.00043 0.00029
Mn2 -0.17071 0.00012 -0.06120
Pd1 -0.00060 -0.00039 -0.00007
Pd2 -0.04797 -0.00002 0.01665
Pd3 0.00011 0.00041 -0.00015
Pd4 0.00014 0.00063 0.00031

F19 moved by 0.00008 0.01500 0.00001
F1 0.00029 -0.00021 0.00557
F2 0.00023 0.00013 -0.00733
F3 -0.00013 0.00083 -0.00613
F4 -0.00015 -0.00047 0.00897
F5 0.00016 -0.00004 0.00020
F6 -0.00026 0.00017 -0.00027
F7 0.00010 0.00129 -0.00027
F8 0.00153 -0.00253 0.00043
F9 0.00229 0.00309 0.00077
F10 0.00803 -0.00025 0.00579
F11 -0.00134 -0.00179 0.00045
F12 -0.00125 0.00224 -0.00047
F13 -0.00119 -0.00124 0.00053
F14 -0.00976 0.00243 0.00052
F15 0.00010 0.00084 0.00836
F16 0.00039 0.00312 -0.00989
F17 -0.00039 0.00518 -0.00126
F18 0.00012 0.00025 0.00413
F19 0.00039 -0.03661 -0.00781
F20 0.00057 0.00027 0.00011
F21 0.00174 0.00291 -0.00112
F22 0.00105 -0.00218 0.00049
F23 0.00141 0.00161 -0.00030
F24 0.00145 -0.00154 -0.00059
F25 0.00352 0.00081 -0.00042
F26 -0.00210 0.00294 -0.00060
F27 -0.00351 -0.00159 0.00172
F28 -0.00231 0.00282 0.00096
F29 0.00001 0.00025 0.00657
F30 -0.00007 0.00066 -0.00616
F31 0.00010 0.00079 -0.00831
F32 0.00015 -0.00059 0.00698
F33 0.00026 0.00007 0.00023
F34 0.00016 -0.00767 0.00028
F35 0.00026 0.00638 -0.00589
F36 0.00040 -0.00068 0.00003
F37 0.00299 0.00212 -0.00014
F38 0.00019 -0.00023 -0.00016
F39 0.00098 0.00018 -0.00022
F40 -0.00015 0.00331 -0.00182
F41 -0.00166 -0.00184 -0.00028
F42 -0.00096 0.00135 0.00071
V1 -0.00211 -0.00320 0.00136
V2 0.00037 -0.00211 -0.00153
V3 -0.00325 -0.00748 0.00708
V4 0.00144 -0.00403 -0.00900
V5 0.00056 0.00071 -0.00324
V6 -0.00010 -0.00029 0.00390
Mn1 -0.00066 -0.00105 0.00029
Mn2 0.00040 0.02465 0.00616
Pd1 -0.00036 -0.00081 0.00017
Pd2 0.00004 0.00911 0.00038
Pd3 -0.00003 -0.00092 0.00004
Pd4 0.00007 -0.00113 0.00000

F19 moved by -0.00008 -0.01500 -0.00001
F1 -0.00002 -0.00084 0.00879
F2 -0.00002 -0.00018 -0.00586
F3 -0.00023 0.00073 -0.00755
F4 -0.00042 -0.00081 0.00558
F5 0.00006 -0.00029 0.00023
F6 -0.00003 -0.00013 -0.00030
F7 0.00035 0.00149 -0.00069
F8 0.00192 -0.00304 0.00014
F9 0.00073 0.00043 -0.00069
F10 -0.00653 -0.00191 -0.00765
F11 -0.00173 -0.00220 0.00007
F12 -0.00149 0.00241 -0.00082
F13 -0.00169 -0.00265 -0.00017
F14 0.00856 -0.00036 0.00061
F15 -0.00009 -0.00020 0.00452
F16 -0.00039 -0.00359 -0.00307
F17 0.00018 -0.00500 -0.01048
F18 0.00009 -0.00065 0.00750
F19 -0.00218 0.03651 0.00697
F20 0.00066 -0.00019 0.00016
F21 0.00049 0.00109 -0.00039
F22 0.00247 -0.00204 0.00011
F23 0.00103 0.00115 0.00005
F24 0.00117 -0.00136 0.00010
F25 -0.00581 -0.00482 0.00194
F26 -0.00140 0.00127 0.00000
F27 0.00110 -0.00115 -0.00149
F28 -0.00031 0.00009 -0.00047
F29 -0.00021 -0.00019 0.00660
F30 -0.00020 0.00039 -0.00820
F31 0.00047 0.00050 -0.00625
F32 0.00023 -0.00099 0.00670
F33 0.00004 -0.00010 0.00034
F34 -0.00032 0.00799 -0.00073
F35 0.00276 -0.00236 0.00526
F36 0.00232 -0.00396 0.00125
F37 -0.00007 0.00176 -0.00022
F38 0.00092 -0.00197 -0.00101
F39 -0.00142 -0.00294 0.00117
F40 -0.00327 0.00225 0.00123
F41 -0.00136 -0.00167 0.00020
F42 -0.00071 0.00096 0.00108
V1 0.00210 0.00318 -0.00134
V2 -0.00043 0.00217 0.00154
V3 0.00179 0.00498 -0.00763
V4 -0.00111 0.00327 0.00786
V5 0.00090 0.00179 0.00385
V6 -0.00018 0.00099 -0.00266
Mn1 -0.00064 0.00113 0.00029
Mn2 0.00241 -0.02468 -0.00614
Pd1 -0.00037 0.00105 0.00021
Pd2 -0.00006 -0.00933 -0.00050
Pd3 0.00003 0.00091 -0.00004
Pd4 -0.00006 0.00112 0.00000

F19 moved by 0.00495 0.00696 0.01233
F1 -0.00015 -0.00062 0.00679
F2 0.00033 -0.00010 -0.00694
F3 0.00034 0.00065 -0.00683
F4 -0.00081 0.00014 0.00845
F5 0.00014 -0.00018 0.00037
F6 -0.00018 0.00012 -0.00013
F7 0.00006 0.00146 0.00005
F8 0.00133 -0.00227 0.00059
F9 0.00223 0.00319 0.00067
F10 0.00693 0.01057 0.01253
F11 -0.00100 -0.00141 0.00059
F12 -0.00126 0.00249 -0.00006
F13 -0.00119 -0.00180 0.00018
F14 -0.00295 -0.00499 -0.00641
F15 0.00004 0.00152 0.00950
F16 -0.00028 0.00118 -0.00949
F17 -0.00082 0.00312 -0.00571
F18 0.00005 -0.00082 0.00674
F19 -0.11688 -0.02217 -0.08415
F20 0.00063 0.00011 0.00012
F21 0.00128 0.00203 -0.00095
F22 0.00437 -0.00450 0.00057
F23 0.00108 0.00115 -0.00003
F24 0.00118 -0.00150 0.00020
F25 0.00103 -0.00013 -0.00112
F26 -0.00144 0.00193 -0.00040
F27 -0.00436 -0.00128 0.00066
F28 -0.00262 0.00312 0.00075
F29 0.00018 0.00011 0.00546
F30 0.00005 0.00098 -0.00528
F31 0.00040 0.00038 -0.00658
F32 0.00059 -0.00088 0.00635
F33 0.00018 0.00001 0.00035
F34 0.00873 -0.00307 -0.00306
F35 0.00065 -0.00413 0.00271
F36 0.00108 -0.00236 0.00046
F37 0.00634 0.00466 -0.00003
F38 0.00075 -0.00097 -0.00056
F39 -0.00028 -0.00145 0.00037
F40 -0.00262 0.00306 -0.00107
F41 -0.00130 -0.00163 0.00046
F42 -0.00068 0.00093 0.00105
V1 -0.00354 0.00069 0.00232
V2 -0.00488 -0.00004 0.00055
V3 0.00333 0.00117 0.00395
V4 0.00593 -0.00853 -0.00295
V5 0.00048 -0.00147 -0.00609
V6 -0.00024 0.00171 -0.00155
Mn1 -0.00087 -0.00018 0.00001
Mn2 0.11041 0.01708 0.06660
Pd1 -0.00018 -0.00002 0.00015
Pd2 -0.01143 0.00438 0.01224
Pd3 0.00042 -0.00060 -0.00103
Pd4 -0.00057 -0.00083 -0.00139

F19 moved by -0.00495 -0.00696 -0.01233
F1 0.00042 -0.00043 0.00759
F2 -0.00013 0.00006 -0.00625
F3 -0.00071 0.00092 -0.00685
F4 0.00027 -0.00144 0.00613
F5 0.00008 -0.00014 0.00007
F6 -0.00012 -0.00008 -0.00044
F7 0.00039 0.00130 -0.00101
F8 0.00212 -0.00329 -0.00002
F9 0.00080 0.00033 -0.00059
F10 -0.00563 -0.01334 -0.01493
F11 -0.00207 -0.00258 -0.00008
F12 -0.00147 0.00215 -0.00122
F13 -0.00169 -0.00207 0.00019
F14 0.00195 0.00729 0.00771
F15 -0.00004 -0.00087 0.00341
F16 0.00027 -0.00181 -0.00339
F17 0.00063 -0.00276 -0.00587
F18 0.00016 0.00042 0.00487
F19 0.12317 0.02172 0.08579
F20 0.00059 -0.00003 0.00015
F21 0.00095 0.00198 -0.00056
F22 -0.00090 0.00032 0.00001
F23 0.00136 0.00162 -0.00022
F24 0.00143 -0.00141 -0.00069
F25 -0.00322 -0.00386 0.00265
F26 -0.00206 0.00228 -0.00020
F27 0.00200 -0.00141 -0.00036
F28 0.00001 -0.00021 -0.00025
F29 -0.00039 -0.00007 0.00774
F30 -0.00033 0.00008 -0.00909
F31 0.00017 0.00092 -0.00799
F32 -0.00023 -0.00069 0.00732
F33 0.00011 -0.00005 0.00022
F34 -0.00962 0.00346 0.00263
F35 0.00243 0.00814 -0.00320
F36 0.00167 -0.00230 0.00083
F37 -0.00340 -0.00080 -0.00039
F38 0.00035 -0.00122 -0.00061
F39 -0.00018 -0.00133 0.00060
F40 -0.00082 0.00244 0.00054
F41 -0.00173 -0.00189 -0.00053
F42 -0.00099 0.00139 0.00074
V1 0.00357 -0.00071 -0.00233
V2 0.00492 0.00003 -0.00055
V3 -0.00481 -0.00358 -0.00462
V4 -0.00580 0.00787 0.00161
V5 0.00099 0.00396 0.00669
V6 -0.00004 -0.00102 0.00282
Mn1 -0.00044 0.00024 0.00058
Mn2 -0.11551 -0.01671 -0.06899
Pd1 -0.00055 0.00025 0.00023
Pd2 0.01188 -0.00450 -0.01225
Pd3 -0.00041 0.00061 0.00102
Pd4 0.00056 0.00084 0.00138

F21 moved by 0.01500 0.00001 -0.00002
F1 0.00005 -0.00049 0.00754
F2 0.00413 0.01205 0.00832
F3 -0.00066 0.00169 -0.00695
F4 -0.00009 -0.00083 0.00683
F5 -0.00211 -0.00152 0.00108
F6 -0.00026 0.00015 0.00008
F7 0.00072 0.00205 -0.00067
F8 0.00206 -0.00276 0.00025
F9 0.00172 0.00123 -0.00048
F10 0.00241 -0.00231 -0.00244
F11 0.00065 0.00134 -0.00151
F12 -0.00165 0.00292 -0.00082
F13 -0.00161 -0.00175 0.00049
F14 -0.00218 0.00455 0.00158
F15 0.00018 0.00076 0.00608
F16 0.00016 0.00014 -0.00563
F17 0.00192 -0.00103 -0.00492
F18 0.00448 -0.00319 0.00211
F19 0.00000 0.00059 -0.00053
F20 0.00822 0.00459 -0.00292
F21 -0.16236 -0.11789 0.00757
F22 -0.00771 -0.00101 0.00009
F23 0.00260 0.00130 0.00001
F24 0.00328 -0.00305 -0.00013
F25 0.01569 0.01287 -0.00374
F26 0.03447 -0.00074 0.00194
F27 -0.00207 -0.00241 -0.00053
F28 -0.00082 0.00053 0.00097
F29 0.00354 0.00864 -0.00864
F30 -0.00005 0.00066 -0.00884
F31 0.00073 0.00000 -0.00876
F32 -0.00024 0.00007 0.00720
F33 -0.00008 -0.00022 0.00024
F34 -0.00005 0.00130 -0.00097
F35 0.00209 0.00309 -0.00080
F36 0.00126 -0.00208 0.00068
F37 0.00228 0.00418 0.00047
F38 -0.00410 0.00809 0.00202
F39 0.00033 -0.00070 0.00065
F40 -0.00240 0.00407 -0.00081
F41 -0.00235 -0.00287 -0.00027
F42 0.00345 -0.00310 -0.00678
V1 0.10509 0.09068 -0.00938
V2 0.00467 -0.00790 -0.00122
V3 -0.00115 -0.00399 -0.00140
V4 -0.00228 0.00332 -0.00118
V5 -0.00148 -0.00234 0.00317
V6 -0.00661 0.00670 0.00572
Mn1 0.00114 -0.01228 0.01311
Mn2 -0.00189 -0.00670 0.00485
Pd1 -0.00497 0.00514 -0.00331
Pd2 0.00128 -0.00212 0.00083
Pd3 -0.00012 -0.00012 -0.00078
Pd4 0.00067 0.00067 0.00052

F21 moved by -0.01500 -0.00001 0.00002
F1 0.00022 -0.00057 0.00683
F2 -0.00406 -0.01194 -0.02122
F3 0.00028 -0.00011 -0.00673
F4 -0.00048 -0.00046 0.00772
F5 0.00229 0.00126 -0.00071
F6 -0.00004 -0.00012 -0.00065
F7 -0.00027 0.00073 -0.00029
F8 0.00139 -0.00282 0.00033
F9 0.00130 0.00228 0.00055
F10 -0.00074 0.00001 0.00065
F11 -0.00370 -0.00530 0.00201
F12 -0.00109 0.00173 -0.00047
F13 -0.00128 -0.00213 -0.00013
F14 0.00107 -0.00234 -0.00041
F15 -0.00018 -0.00014 0.00678
F16 -0.00017 -0.00076 -0.00724
F17 -0.00213 0.00144 -0.00676
F18 -0.00436 0.00286 0.00962
F19 -0.00121 -0.00065 0.00026
F20 -0.00714 -0.00467 0.00329
F21 0.15881 0.11399 -0.00836
F22 0.01112 -0.00340 0.00053
F23 -0.00016 0.00145 -0.00026
F24 -0.00067 0.00015 -0.00035
F25 -0.01753 -0.01675 0.00520
F26 -0.03650 0.00490 -0.00252
F27 -0.00037 -0.00035 0.00078
F28 -0.00178 0.00237 -0.00048
F29 -0.00385 -0.00848 0.02155
F30 -0.00022 0.00039 -0.00554
F31 -0.00017 0.00129 -0.00578
F32 0.00061 -0.00164 0.00648
F33 0.00038 0.00018 0.00034
F34 -0.00018 -0.00097 0.00053
F35 0.00098 0.00091 0.00028
F36 0.00148 -0.00257 0.00061
F37 0.00061 -0.00029 -0.00083
F38 0.00523 -0.01022 -0.00320
F39 -0.00077 -0.00207 0.00031
F40 -0.00105 0.00150 0.00024
F41 -0.00067 -0.00064 0.00019
F42 -0.00508 0.00541 0.00860
V1 -0.10033 -0.08285 0.00853
V2 -0.00464 0.00782 0.00121
V3 -0.00031 0.00149 0.00076
V4 0.00254 -0.00402 0.00000
V5 0.00292 0.00483 -0.00252
V6 0.00631 -0.00598 -0.00455
Mn1 -0.00280 0.01218 -0.01244
Mn2 0.00319 0.00656 -0.00539
Pd1 0.00432 -0.00484 0.00364
Pd2 -0.00056 0.00188 -0.00122
Pd3 0.00012 0.00012 0.00076
Pd4 -0.00066 -0.00066 -0.00053

F21 moved by 0.00008 0.01500 0.00001
F1 0.00002 -0.00049 0.00760
F2 0.01365 0.00826 0.01194
F3 -0.00092 0.00271 -0.00718
F4 -0.00031 -0.00072 0.00553
F5 -0.00429 0.00364 -0.00734
F6 -0.00026 0.00019 0.00016
F7 0.00125 0.00289 -0.00096
F8 0.00138 -0.00174 -0.00023
F9 0.00137 0.00074 -0.00064
F10 0.00254 -0.00240 -0.00300
F11 0.00193 0.00335 -0.00266
F12 -0.00218 0.00382 -0.00105
F13 -0.00159 -0.00018 0.00070
F14 -0.00338 0.00698 0.00242
F15 0.00022 0.00112 0.00585
F16 0.00023 0.00041 -0.00490
F17 0.00068 -0.00093 -0.00663
F18 0.00009 -0.00198 0.00757
F19 -0.00051 0.00087 -0.00066
F20 0.00772 0.00284 -0.00201
F21 -0.11953 -0.17514 0.02142
F22 -0.00207 0.03017 -0.00511
F23 0.00129 -0.00063 -0.00069
F24 0.00319 -0.00293 0.00040
F25 0.01381 0.02048 -0.00468
F26 0.00369 -0.01425 0.00225
F27 -0.00253 -0.00270 -0.00126
F28 -0.00057 -0.00008 0.00046
F29 0.00975 0.00284 -0.01016
F30 -0.00005 0.00083 -0.00980
F31 0.00084 -0.00033 -0.00772
F32 -0.00035 0.00094 0.00800
F33 -0.00028 -0.00024 0.00052
F34 0.00041 0.00178 -0.00138
F35 0.00231 0.00362 -0.00098
F36 0.00109 -0.00189 0.00081
F37 0.00352 0.00695 0.00113
F38 -0.00538 0.02030 0.00330
F39 0.00051 -0.00052 0.00082
F40 -0.00314 0.00516 -0.00124
F41 -0.00229 -0.00258 0.00027
F42 0.00547 -0.00750 -0.00799
V1 0.07795 0.11251 -0.01024
V2 0.00696 -0.01680 -0.00274
V3 -0.00086 -0.00565 -0.00235
V4 -0.00099 0.00412 0.00299
V5 -0.00197 -0.00597 0.00508
V6 -0.00546 0.01019 -0.00035
Mn1 -0.00462 -0.00041 0.00660
Mn2 -0.00237 -0.00876 0.00565
Pd1 0.00048 0.00336 -0.00022
Pd2 0.00297 -0.00635 0.00358
Pd3 -0.00049 -0.00014 -0.00091
Pd4 0.00106 0.00025 0.00004

F21 moved by -0.00008 -0.01500 -0.00001
F1 0.00026 -0.00057 0.00676
F2 -0.01319 -0.00834 -0.02468
F3 0.00056 -0.00115 -0.00646
F4 -0.00024 -0.00058 0.00906
F5 0.00451 -0.00394 0.00785
F6 -0.00004 -0.00016 -0.00072
F7 -0.00081 -0.00012 0.00001
F8 0.00205 -0.00381 0.00080
F9 0.00166 0.00278 0.00073
F10 -0.00085 0.00006 0.00120
F11 -0.00500 -0.00734 0.00317
F12 -0.00055 0.00082 -0.00023
F13 -0.00125 -0.00366 -0.00032
F14 0.00230 -0.00479 -0.00127
F15 -0.00022 -0.00049 0.00703
F16 -0.00024 -0.00103 -0.00798
F17 -0.00087 0.00131 -0.00492
F18 0.00016 0.00157 0.00394
F19 -0.00071 -0.00095 0.00039
F20 -0.00654 -0.00276 0.00231
F21 0.11384 0.17315 -0.02336
F22 0.00543 -0.03313 0.00550
F23 0.00116 0.00340 0.00043
F24 -0.00056 0.00001 -0.00089
F25 -0.01594 -0.02404 0.00612
F26 -0.00748 0.01827 -0.00284
F27 0.00007 -0.00010 0.00150
F28 -0.00204 0.00299 0.00007
F29 -0.00987 -0.00297 0.02307
F30 -0.00023 0.00022 -0.00456
F31 -0.00028 0.00163 -0.00688
F32 0.00073 -0.00251 0.00565
F33 0.00057 0.00020 0.00005
F34 -0.00063 -0.00145 0.00093
F35 0.00077 0.00039 0.00045
F36 0.00163 -0.00274 0.00047
F37 -0.00065 -0.00308 -0.00150
F38 0.00657 -0.02310 -0.00455
F39 -0.00096 -0.00225 0.00014
F40 -0.00032 0.00043 0.00065
F41 -0.00074 -0.00095 -0.00037
F42 -0.00719 0.00997 0.00985
V1 -0.06948 -0.10605 0.00932
V2 -0.00710 0.01686 0.00276
V3 -0.00058 0.00310 0.00175
V4 0.00124 -0.00474 -0.00436
V5 0.00345 0.00848 -0.00448
V6 0.00515 -0.00949 0.00179
Mn1 0.00277 -0.00082 -0.00479
Mn2 0.00362 0.00868 -0.00616
Pd1 -0.00120 -0.00318 0.00061
Pd2 -0.00217 0.00609 -0.00388
Pd3 0.00049 0.00013 0.00090
Pd4 -0.00105 -0.00024 -0.00005

F21 moved by 0.00495 0.00696 0.01233
F1 0.00018 -0.00036 0.00831
F2 0.02187 0.02350 0.00918
F3 -0.00054 0.00152 -0.00721
F4 -0.00007 -0.00091 0.00747
F5 0.00016 -0.00315 0.00135
F6 -0.00033 0.00023 0.00016
F7 0.00043 0.00173 -0.00046
F8 0.00189 -0.00287 0.00027
F9 0.00180 0.00180 0.00018
F10 0.00182 -0.00234 -0.00182
F11 -0.00078 -0.00094 -0.00037
F12 -0.00156 0.00272 -0.00068
F13 -0.00181 -0.00158 -0.00007
F14 -0.00169 0.00351 0.00117
F15 0.00008 0.00056 0.00624
F16 0.00016 0.00012 -0.00552
F17 0.00117 -0.00085 -0.00499
F18 0.00000 -0.00067 0.00554
F19 -0.00045 0.00029 -0.00050
F20 0.00439 0.00189 -0.00239
F21 -0.10080 -0.10005 -0.04838
F22 -0.00225 0.00801 -0.00516
F23 0.00153 0.00081 -0.00022
F24 0.00199 -0.00145 0.00050
F25 0.00757 0.00877 0.00027
F26 0.00888 -0.00373 -0.00373
F27 -0.00192 -0.00255 -0.00039
F28 -0.00059 0.00076 0.00157
F29 -0.00860 -0.01008 0.00378
F30 -0.00011 0.00056 -0.00758
F31 0.00037 0.00051 -0.00712
F32 -0.00011 0.00003 0.00701
F33 -0.00027 -0.00001 0.00072
F34 0.00009 0.00065 -0.00074
F35 0.00191 0.00267 -0.00042
F36 0.00119 -0.00191 0.00082
F37 0.00218 0.00385 0.00024
F38 -0.00140 0.00696 -0.00126
F39 0.00042 -0.00053 0.00078
F40 -0.00227 0.00375 -0.00057
F41 -0.00160 -0.00144 0.00048
F42 -0.00122 -0.00082 0.00103
V1 0.07447 0.08373 0.02291
V2 0.00321 -0.00694 -0.00028
V3 -0.00132 -0.00410 -0.00276
V4 -0.00204 0.00326 -0.00221
V5 -0.00005 -0.00027 0.00119
V6 -0.00133 0.00210 0.00047
Mn1 -0.00360 -0.01252 0.02115
Mn2 -0.00079 -0.00353 0.00332
Pd1 -0.00214 0.00281 0.00050
Pd2 0.00136 -0.00168 0.00141
Pd3 -0.00008 -0.00110 -0.00206
Pd4 0.00062 -0.00069 -0.00114

F21 moved by -0.00495 -0.00696 -0.01233
F1 0.00009 -0.00070 0.00606
F2 -0.02072 -0.02251 -0.02149
F3 0.00018 0.00005 -0.00646
F4 -0.00050 -0.00037 0.00709
F5 0.00007 0.00281 -0.00092
F6 0.00003 -0.00020 -0.00073
F7 0.00002 0.00106 -0.00050
F8 0.00155 -0.00270 0.00030
F9 0.00122 0.00172 -0.00010
F10 -0.00017 0.00004 0.00004
F11 -0.00228 -0.00303 0.00088
F12 -0.00118 0.00194 -0.00061
F13 -0.00106 -0.00229 0.00044
F14 0.00060 -0.00133 -0.00001
F15 -0.00008 0.00006 0.00663
F16 -0.00017 -0.00074 -0.00735
F17 -0.00139 0.00126 -0.00663
F18 0.00023 0.00026 0.00604
F19 -0.00077 -0.00037 0.00023
F20 -0.00319 -0.00182 0.00270
F21 0.09959 0.10057 0.04816
F22 0.00567 -0.01222 0.00566
F23 0.00092 0.00195 -0.00004
F24 0.00065 -0.00147 -0.00099
F25 -0.00976 -0.01273 0.00137
F26 -0.01244 0.00783 0.00303
F27 -0.00052 -0.00021 0.00064
F28 -0.00204 0.00216 -0.00111
F29 0.00837 0.01011 0.00947
F30 -0.00016 0.00049 -0.00680
F31 0.00020 0.00078 -0.00746
F32 0.00048 -0.00160 0.00667
F33 0.00057 -0.00003 -0.00016
F34 -0.00031 -0.00032 0.00030
F35 0.00116 0.00132 -0.00010
F36 0.00155 -0.00274 0.00047
F37 0.00070 0.00003 -0.00061
F38 0.00250 -0.00920 0.00016
F39 -0.00088 -0.00226 0.00018
F40 -0.00118 0.00182 0.00000
F41 -0.00143 -0.00209 -0.00057
F42 -0.00044 0.00310 0.00075
V1 -0.07172 -0.08098 -0.02483
V2 -0.00322 0.00694 0.00026
V3 -0.00011 0.00163 0.00213
V4 0.00236 -0.00400 0.00098
V5 0.00149 0.00274 -0.00054
V6 0.00099 -0.00135 0.00086
Mn1 0.00215 0.01245 -0.02091
Mn2 0.00209 0.00347 -0.00391
Pd1 0.00145 -0.00259 -0.00012
Pd2 -0.00062 0.00145 -0.00180
Pd3 0.00007 0.00111 0.00208
Pd4 -0.00062 0.00069 0.00115

F22 moved by 0.01500 0.00001 -0.00002
F1 0.00056 -0.00087 0.00946
F2 0.00560 -0.00935 0.00977
F3 -0.00072 -0.00001 -0.00749
F4 0.00022 -0.00026 0.00819
F5 -0.00081 -0.00114 0.00076
F6 -0.00024 0.00016 -0.00019
F7 0.00000 0.00096 -0.00045
F8 0.00280 -0.00470 0.00118
F9 0.00254 0.00233 -0.00028
F10 0.00138 0.00017 -0.00077
F11 -0.00183 -0.00283 0.00059
F12 -0.00062 0.00134 -0.00072
F13 -0.00332 -0.00514 -0.00067
F14 -0.00020 0.00072 -0.00035
F15 0.00013 -0.00013 0.00563
F16 0.00026 -0.00095 -0.00653
F17 0.00288 0.00173 -0.00531
F18 0.00360 0.00255 0.00198
F19 0.00559 -0.00076 0.00098
F20 0.00136 -0.00031 0.00041
F21 -0.00837 -0.00158 0.00028
F22 -0.17053 0.11754 -0.00466
F23 0.00315 0.00300 0.00116
F24 0.00196 -0.00124 0.00024
F25 0.03508 0.00347 -0.00359
F26 0.01680 -0.01316 0.00344
F27 0.00218 0.00262 0.00451
F28 -0.00220 0.00256 0.00029
F29 0.00443 -0.01168 -0.00893
F30 -0.00007 0.00042 -0.00766
F31 0.00044 0.00091 -0.00712
F32 -0.00031 -0.00170 0.00665
F33 0.00026 -0.00021 -0.00011
F34 -0.00293 0.00169 -0.00101
F35 0.00186 0.00166 -0.00002
F36 0.00238 -0.00379 0.00102
F37 -0.00248 -0.00407 -0.00238
F38 0.00149 -0.00375 -0.00154
F39 -0.00089 -0.00269 0.00079
F40 0.00069 -0.00342 0.00260
F41 -0.00145 -0.00147 -0.00057
F42 -0.00192 0.00237 0.00199
V1 0.11099 -0.08949 0.00754
V2 0.00481 0.00791 0.00135
V3 -0.00489 0.00555 -0.00318
V4 -0.00499 -0.00617 -0.00306
V5 -0.00066 0.00457 0.00155
V6 -0.00299 -0.00322 0.00260
Mn1 0.00121 0.00317 -0.00181
Mn2 -0.00439 -0.00688 0.00419
Pd1 -0.00209 0.00555 -0.00391
Pd2 0.00392 0.00726 -0.00701
Pd3 0.00058 -0.00008 -0.00058
Pd4 -0.00026 0.00085 0.00073

F22 moved by -0.01500 -0.00001 0.00002
F1 -0.00028 -0.00019 0.00492
F2 -0.00545 0.00916 -0.02261
F3 0.00035 0.00157 -0.00619
F4 -0.00078 -0.00103 0.00636
F5 0.00103 0.00081 -0.00033
F6 -0.00006 -0.00012 -0.00038
F7 0.00045 0.00182 -0.00052
F8 0.00065 -0.00088 -0.00061
F9 0.00048 0.00118 0.00035
F10 0.00029 -0.00247 -0.00103
F11 -0.00124 -0.00116 -0.00007
F12 -0.00212 0.00330 -0.00057
F13 0.00043 0.00124 0.00104
F14 -0.00093 0.00149 0.00152
F15 -0.00013 0.00075 0.00723
F16 -0.00027 0.00033 -0.00633
F17 -0.00311 -0.00135 -0.00639
F18 -0.00345 -0.00300 0.00974
F19 -0.00681 0.00074 -0.00130
F20 -0.00013 0.00038 -0.00014
F21 0.01045 0.00578 -0.00182
F22 0.16683 -0.11325 0.00450
F23 -0.00070 -0.00024 -0.00141
F24 0.00065 -0.00166 -0.00072
F25 -0.03587 -0.00732 0.00501
F26 -0.01986 0.01718 -0.00397
F27 -0.00458 -0.00534 -0.00424
F28 -0.00041 0.00034 0.00019
F29 -0.00477 0.01158 0.02181
F30 -0.00020 0.00063 -0.00672
F31 0.00013 0.00038 -0.00743
F32 0.00067 0.00012 0.00703
F33 0.00004 0.00017 0.00067
F34 0.00261 -0.00139 0.00060
F35 0.00120 0.00233 -0.00050
F36 0.00036 -0.00086 0.00027
F37 0.00534 0.00786 0.00201
F38 -0.00039 0.00155 0.00037
F39 0.00044 -0.00009 0.00017
F40 -0.00408 0.00897 -0.00319
F41 -0.00156 -0.00204 0.00049
F42 0.00025 -0.00006 -0.00020
V1 -0.10497 0.08111 -0.00684
V2 -0.00475 -0.00782 -0.00135
V3 0.00342 -0.00803 0.00253
V4 0.00522 0.00544 0.00189
V5 0.00210 -0.00206 -0.00090
V6 0.00268 0.00391 -0.00140
Mn1 -0.00252 -0.00310 0.00241
Mn2 0.00579 0.00672 -0.00469
Pd1 0.00135 -0.00524 0.00424
Pd2 -0.00349 -0.00736 0.00662
Pd3 -0.00057 0.00008 0.00058
Pd4 0.00025 -0.00084 -0.00071

F22 moved by 0.00008 0.01500 0.00001
F1 -0.00050 0.00008 0.00390
F2 -0.01050 0.00267 -0.02224
F3 0.00052 0.00221 -0.00558
F4 -0.00057 -0.00127 0.00691
F5 0.00092 0.00137 -0.00099
F6 -0.00025 -0.00012 -0.00013
F7 0.00057 0.00194 -0.00040
F8 0.00025 -0.00020 -0.00090
F9 0.00049 0.00129 0.00061
F10 0.00153 -0.00430 -0.00214
F11 -0.00095 -0.00055 -0.00030
F12 -0.00228 0.00346 -0.00048
F13 0.00148 0.00310 0.00154
F14 -0.00116 0.00308 0.00189
F15 -0.00013 0.00095 0.00777
F16 -0.00037 0.00070 -0.00635
F17 -0.00088 -0.00137 -0.00357
F18 0.00056 -0.00121 0.00481
F19 -0.00722 -0.00009 -0.00035
F20 0.00008 0.00087 -0.00033
F21 0.00221 0.03298 -0.00667
F22 0.11283 -0.16702 0.02849
F23 -0.00044 -0.00006 -0.00183
F24 0.00135 -0.00249 -0.00101
F25 -0.00386 -0.01814 0.00400
F26 -0.01677 0.02319 -0.00434
F27 -0.00585 -0.00880 -0.00477
F28 -0.00018 0.00026 0.00076
F29 -0.01350 0.00723 0.02407
F30 -0.00024 0.00063 -0.00667
F31 0.00007 0.00053 -0.00915
F32 0.00084 0.00095 0.00694
F33 0.00002 0.00019 0.00071
F34 0.00598 0.00073 -0.00278
F35 0.00157 0.00302 -0.00092
F36 -0.00035 0.00013 -0.00008
F37 0.00657 0.01486 0.00297
F38 -0.00131 0.00411 0.00108
F39 0.00102 0.00074 -0.00007
F40 -0.00766 0.00985 -0.00412
F41 -0.00203 -0.00283 -0.00007
F42 0.00052 -0.00001 -0.00098
V1 -0.06520 0.09496 -0.00733
V2 -0.00644 -0.01448 -0.00236
V3 0.00468 -0.01187 0.00408
V4 0.00383 0.00818 -0.00238
V5 0.00223 -0.00334 -0.00160
V6 0.00120 0.00445 0.00447
Mn1 -0.00385 -0.00786 0.00535
Mn2 0.00110 0.00487 -0.00164
Pd1 0.00160 -0.00638 0.00464
Pd2 -0.00154 0.01970 -0.01221
Pd3 -0.00084 -0.00017 0.00032
Pd4 0.00085 -0.00076 -0.00056

F22 moved by -0.00008 -0.01500 -0.00001
F1 0.00076 -0.00113 0.01045
F2 0.01080 -0.00251 0.00933
F3 -0.00089 -0.00065 -0.00808
F4 0.00002 -0.00002 0.00769
F5 -0.00070 -0.00171 0.00145
F6 -0.00005 0.00015 -0.00044
F7 -0.00012 0.00083 -0.00056
F8 0.00320 -0.00538 0.00148
F9 0.00255 0.00224 -0.00053
F10 0.00015 0.00196 0.00034
F11 -0.00213 -0.00345 0.00082
F12 -0.00046 0.00118 -0.00081
F13 -0.00435 -0.00698 -0.00117
F14 0.00007 -0.00090 -0.00073
F15 0.00013 -0.00034 0.00510
F16 0.00037 -0.00133 -0.00651
F17 0.00070 0.00178 -0.00798
F18 -0.00032 0.00085 0.00672
F19 0.00605 -0.00001 0.00010
F20 0.00114 -0.00080 0.00060
F21 -0.00004 -0.03028 0.00536
F22 -0.11644 0.16700 -0.02648
F23 0.00291 0.00285 0.00158
F24 0.00128 -0.00043 0.00051
F25 0.00139 0.01429 -0.00248
F26 0.01340 -0.01948 0.00385
F27 0.00344 0.00601 0.00508
F28 -0.00245 0.00267 -0.00026
F29 0.01350 -0.00711 -0.01132
F30 -0.00003 0.00042 -0.00770
F31 0.00049 0.00077 -0.00545
F32 -0.00047 -0.00252 0.00673
F33 0.00028 -0.00023 -0.00015
F34 -0.00624 -0.00043 0.00233
F35 0.00148 0.00096 0.00040
F36 0.00308 -0.00476 0.00135
F37 -0.00370 -0.01081 -0.00334
F38 0.00242 -0.00633 -0.00224
F39 -0.00145 -0.00349 0.00102
F40 0.00422 -0.00436 0.00355
F41 -0.00100 -0.00070 -0.00003
F42 -0.00222 0.00235 0.00279
V1 0.07295 -0.10008 0.00786
V2 0.00641 0.01452 0.00235
V3 -0.00612 0.00934 -0.00468
V4 -0.00363 -0.00893 0.00099
V5 -0.00078 0.00587 0.00221
V6 -0.00153 -0.00382 -0.00306
Mn1 0.00263 0.00797 -0.00487
Mn2 0.00021 -0.00488 0.00104
Pd1 -0.00238 0.00665 -0.00434
Pd2 0.00145 -0.01775 0.00984
Pd3 0.00084 0.00015 -0.00032
Pd4 -0.00085 0.00076 0.00059

F22 moved by 0.00495 0.00696 0.01233
F1 0.00019 -0.00054 0.00781
F2 0.01188 -0.01545 0.00040
F3 -0.00020 0.00098 -0.00691
F4 0.00001 -0.00055 0.00807
F5 -0.00008 -0.00026 0.00002
F6 -0.00023 0.00013 0.00015
F7 0.00029 0.00156 -0.00034
F8 0.00172 -0.00286 0.00044
F9 0.00189 0.00261 0.00066
F10 0.00119 -0.00157 -0.00117
F11 -0.00150 -0.00193 0.00032
F12 -0.00161 0.00267 -0.00048
F13 -0.00131 -0.00173 0.00007
F14 -0.00029 0.00121 0.00013
F15 -0.00001 0.00042 0.00672
F16 0.00000 -0.00034 -0.00650
F17 0.00122 0.00054 -0.00501
F18 -0.00007 -0.00057 0.00584
F19 0.00048 -0.00015 -0.00053
F20 0.00073 0.00006 -0.00001
F21 -0.00160 0.01111 -0.00605
F22 -0.00390 -0.01961 -0.05346
F23 0.00131 0.00109 0.00001
F24 0.00134 -0.00133 0.00013
F25 0.01109 -0.00572 -0.00448
F26 0.00019 0.00377 0.00226
F27 0.00065 -0.00106 0.00299
F28 -0.00145 0.00208 0.00079
F29 -0.01892 0.01403 0.01345
F30 -0.00016 0.00062 -0.00644
F31 0.00028 0.00050 -0.00692
F32 0.00018 -0.00063 0.00660
F33 -0.00001 0.00010 0.00052
F34 -0.00130 -0.00033 -0.00037
F35 0.00162 0.00193 -0.00025
F36 0.00156 -0.00259 0.00080
F37 0.00087 0.00364 -0.00205
F38 0.00040 -0.00057 -0.00054
F39 -0.00028 -0.00153 0.00058
F40 -0.00122 0.00031 -0.00096
F41 -0.00155 -0.00145 0.00080
F42 -0.00066 0.00071 0.00069
V1 -0.00365 0.02234 0.02847
V2 -0.00027 -0.00148 0.00047
V3 -0.00149 -0.00032 -0.00105
V4 -0.00221 -0.00178 -0.00299
V5 0.00092 0.00044 -0.00108
V6 0.00005 0.00136 -0.00041
Mn1 -0.00099 -0.00045 0.00154
Mn2 -0.00042 -0.00063 0.00233
Pd1 -0.00036 0.00066 0.00052
Pd2 0.00556 -0.00760 0.01730
Pd3 -0.00005 -0.00072 -0.00108
Pd4 0.00015 -0.00109 -0.00179

F22 moved by -0.00495 -0.00696 -0.01233
F1 0.00008 -0.00052 0.00655
F2 -0.01145 0.01504 -0.01341
F3 -0.00016 0.00060 -0.00676
F4 -0.00058 -0.00074 0.00649
F5 0.00031 -0.00006 0.00041
F6 -0.00007 -0.00009 -0.00072
F7 0.00016 0.00123 -0.00062
F8 0.00171 -0.00269 0.00012
F9 0.00113 0.00090 -0.00058
F10 0.00048 -0.00074 -0.00062
F11 -0.00157 -0.00206 0.00019
F12 -0.00114 0.00199 -0.00081
F13 -0.00155 -0.00212 0.00030
F14 -0.00081 0.00099 0.00103
F15 0.00001 0.00021 0.00615
F16 -0.00001 -0.00028 -0.00637
F17 -0.00148 -0.00017 -0.00662
F18 0.00028 0.00016 0.00577
F19 -0.00172 0.00008 0.00026
F20 0.00048 0.00001 0.00027
F21 0.00388 -0.00709 0.00461
F22 0.00792 0.01456 0.05390
F23 0.00112 0.00166 -0.00028
F24 0.00128 -0.00159 -0.00063
F25 -0.01334 0.00162 0.00591
F26 -0.00391 0.00068 -0.00291
F27 -0.00315 -0.00170 -0.00283
F28 -0.00116 0.00082 -0.00030
F29 0.01925 -0.01430 -0.00051
F30 -0.00012 0.00044 -0.00793
F31 0.00028 0.00079 -0.00765
F32 0.00019 -0.00093 0.00708
F33 0.00030 -0.00013 0.00005
F34 0.00108 0.00065 -0.00006
F35 0.00145 0.00207 -0.00027
F36 0.00117 -0.00206 0.00049
F37 0.00201 0.00030 0.00167
F38 0.00069 -0.00159 -0.00061
F39 -0.00016 -0.00124 0.00038
F40 -0.00225 0.00532 0.00037
F41 -0.00148 -0.00208 -0.00087
F42 -0.00100 0.00159 0.00109
V1 0.00256 -0.02106 -0.02836
V2 0.00023 0.00140 -0.00047
V3 0.00006 -0.00222 0.00042
V4 0.00254 0.00113 0.00175
V5 0.00055 0.00202 0.00172
V6 -0.00032 -0.00062 0.00168
Mn1 -0.00032 0.00049 -0.00093
Mn2 0.00174 0.00059 -0.00293
Pd1 -0.00036 -0.00048 -0.00008
Pd2 -0.00474 0.00741 -0.01741
Pd3 0.00004 0.00072 0.00108
Pd4 -0.00014 0.00109 0.00178

F23 moved by 0.01500 0.00001 -0.00002
F1 0.00211 -0.00191 0.00442
F2 0.00222 -0.00161 -0.00468
F3 0.00016 0.00153 -0.00682
F4 -0.00025 -0.00014 0.00649
F5 0.00830 0.00146 0.00195
F6 0.00065 0.00022 -0.00061
F7 0.00122 0.00346 -0.00106
F8 -0.00233 0.00274 -0.00184
F9 0.00222 0.00321 0.00109
F10 0.00061 -0.00082 -0.00078
F11 -0.00168 -0.00196 -0.00005
F12 -0.00326 0.00539 -0.00153
F13 -0.00052 0.00360 0.00419
F14 -0.00101 0.00206 0.00108
F15 -0.00036 0.00095 0.00610
F16 0.00024 -0.00054 -0.00597
F17 -0.00010 0.00042 -0.00648
F18 0.00541 0.00695 -0.00763
F19 -0.00072 0.00015 -0.00037
F20 -0.00161 -0.00226 -0.00158
F21 0.00250 0.00206 -0.00098
F22 0.00368 -0.00378 0.00058
F23 -0.14928 -0.11056 -0.01280
F24 -0.00850 0.00065 0.00021
F25 -0.00196 -0.00330 0.00098
F26 0.00167 -0.00259 0.00329
F27 -0.00063 -0.00064 0.00002
F28 -0.00174 0.00251 0.00083
F29 0.00043 -0.00034 0.00789
F30 -0.00056 0.00109 -0.00794
F31 0.00703 0.00591 0.00822
F32 0.00061 -0.00043 0.00917
F33 -0.00045 0.00056 0.00088
F34 -0.00022 -0.00002 0.00007
F35 0.00222 0.00200 -0.00001
F36 0.00308 -0.00406 0.00134
F37 0.00230 0.00292 0.00003
F38 0.00034 0.00024 0.00049
F39 -0.00112 -0.00258 0.00100
F40 -0.00111 0.00194 -0.00062
F41 0.00862 0.01533 0.00635
F42 0.01695 -0.00706 -0.00529
V1 -0.00636 0.00651 -0.00414
V2 -0.00367 -0.00488 -0.00264
V3 -0.00378 0.00278 0.00151
V4 -0.00061 -0.00304 0.00067
V5 0.00552 -0.00699 0.00228
V6 0.11164 0.08139 0.00530
Mn1 -0.00793 0.00689 0.00511
Mn2 0.00126 -0.00011 -0.00118
Pd1 0.00947 0.00288 0.00070
Pd2 0.00010 -0.00045 -0.00013
Pd3 0.00101 -0.00220 -0.00149
Pd4 -0.00182 -0.00553 -0.00564

F23 moved by -0.01500 -0.00001 0.00002
F1 -0.00187 0.00088 0.01000
F2 -0.00205 0.00159 -0.00856
F3 -0.00055 0.00005 -0.00685
F4 -0.00033 -0.00116 0.00808
F5 -0.00808 -0.00188 -0.00160
F6 -0.00092 -0.00018 0.00004
F7 -0.00077 -0.00067 0.00009
F8 0.00573 -0.00819 0.00240
F9 0.00081 0.00033 -0.00100
F10 0.00107 -0.00149 -0.00101
F11 -0.00140 -0.00204 0.00057
F12 0.00050 -0.00071 0.00023
F13 -0.00221 -0.00745 -0.00385
F14 -0.00010 0.00013 0.00008
F15 0.00035 -0.00031 0.00676
F16 -0.00025 -0.00008 -0.00688
F17 -0.00010 -0.00002 -0.00513
F18 -0.00521 -0.00725 0.01896
F19 -0.00051 -0.00022 0.00010
F20 0.00268 0.00234 0.00185
F21 -0.00026 0.00195 -0.00054
F22 -0.00017 -0.00043 0.00001
F23 0.14580 0.10604 0.01203
F24 0.01098 -0.00369 -0.00072
F25 -0.00026 -0.00071 0.00054
F26 -0.00510 0.00674 -0.00387
F27 -0.00181 -0.00212 0.00024
F28 -0.00088 0.00040 -0.00034
F29 -0.00063 0.00039 0.00529
F30 0.00028 -0.00003 -0.00644
F31 -0.00642 -0.00450 -0.02240
F32 -0.00022 -0.00114 0.00453
F33 0.00072 -0.00059 -0.00031
F34 0.00000 0.00034 -0.00051
F35 0.00085 0.00200 -0.00050
F36 -0.00033 -0.00059 -0.00004
F37 0.00058 0.00098 -0.00038
F38 0.00078 -0.00244 -0.00166
F39 0.00068 -0.00019 -0.00003
F40 -0.00232 0.00362 0.00004
F41 -0.01148 -0.01858 -0.00633
F42 -0.01809 0.00929 0.00700
V1 0.00628 -0.00646 0.00419
V2 0.00361 0.00483 0.00262
V3 0.00228 -0.00527 -0.00220
V4 0.00088 0.00233 -0.00194
V5 -0.00398 0.00937 -0.00164
V6 -0.10621 -0.07358 -0.00352
Mn1 0.00671 -0.00675 -0.00445
Mn2 0.00005 0.00004 0.00059
Pd1 -0.01052 -0.00277 -0.00037
Pd2 0.00062 0.00020 -0.00025
Pd3 -0.00102 0.00219 0.00150
Pd4 0.00181 0.00546 0.00558

F23 moved by 0.00008 0.01500 0.00001
F1 -0.00019 -0.00115 0.00850
F2 -0.00041 -0.00083 -0.00945
F3 0.00027 0.00199 -0.00671
F4 -0.00033 0.00012 0.00580
F5 0.00714 0.00014 0.00043
F6 0.00035 0.00051 -0.00049
F7 0.00256 0.00602 -0.00163
F8 -0.00427 0.01075 -0.00287
F9 0.00242 0.00383 0.00129
F10 0.00052 -0.00078 -0.00102
F11 -0.00117 -0.00004 -0.00045
F12 -0.00443 0.00739 -0.00201
F13 0.00399 0.00346 0.00480
F14 -0.00150 0.00288 0.00146
F15 -0.00046 0.00165 0.00627
F16 0.00010 -0.00037 -0.00431
F17 -0.00005 0.00047 -0.00678
F18 0.00918 0.00460 -0.00945
F19 -0.00086 0.00020 -0.00046
F20 -0.00559 -0.00014 0.00277
F21 0.00105 -0.00001 -0.00029
F22 0.00338 -0.00357 0.00013
F23 -0.11060 -0.16639 -0.04934
F24 -0.00073 0.02107 0.00429
F25 -0.00214 -0.00330 0.00048
F26 0.00229 -0.00536 0.00273
F27 -0.00049 -0.00053 -0.00021
F28 -0.00227 0.00322 0.00118
F29 0.00020 -0.00043 0.00699
F30 -0.00071 0.00166 -0.00868
F31 0.00885 0.00093 0.00788
F32 0.00089 -0.00016 0.01023
F33 -0.00034 0.00080 0.00107
F34 -0.00024 0.00007 -0.00019
F35 0.00144 0.00113 0.00041
F36 0.00254 -0.00346 0.00162
F37 0.00290 0.00381 0.00036
F38 -0.00067 0.00175 0.00157
F39 -0.00138 -0.00266 0.00151
F40 -0.00084 0.00136 -0.00007
F41 0.01414 0.01340 0.00535
F42 0.00169 -0.01258 -0.00417
V1 -0.00383 0.00913 0.00263
V2 -0.00460 -0.00838 -0.00406
V3 -0.00172 0.00314 -0.00533
V4 -0.00048 -0.00416 0.00181
V5 0.00721 -0.01637 0.00357
V6 0.06581 0.09648 0.00895
Mn1 -0.00189 0.00496 0.00206
Mn2 0.00180 -0.00049 -0.00087
Pd1 0.01063 0.03815 0.03267
Pd2 -0.00029 -0.00062 -0.00018
Pd3 0.00249 -0.00591 -0.00413
Pd4 -0.00140 -0.00737 -0.00565

F23 moved by -0.00008 -0.01500 -0.00001
F1 0.00048 0.00007 0.00580
F2 0.00063 0.00078 -0.00366
F3 -0.00067 -0.00042 -0.00697
F4 -0.00024 -0.00143 0.00879
F5 -0.00680 -0.00044 0.00002
F6 -0.00064 -0.00048 -0.00008
F7 -0.00213 -0.00326 0.00067
F8 0.00774 -0.01655 0.00346
F9 0.00061 -0.00029 -0.00120
F10 0.00116 -0.00153 -0.00077
F11 -0.00190 -0.00395 0.00098
F12 0.00171 -0.00277 0.00074
F13 -0.00683 -0.00724 -0.00448
F14 0.00039 -0.00070 -0.00031
F15 0.00046 -0.00103 0.00658
F16 -0.00010 -0.00025 -0.00859
F17 -0.00014 -0.00005 -0.00483
F18 -0.00889 -0.00506 0.02077
F19 -0.00037 -0.00026 0.00018
F20 0.00669 0.00026 -0.00250
F21 0.00119 0.00403 -0.00123
F22 0.00012 -0.00064 0.00047
F23 0.10752 0.16604 0.05141
F24 0.00339 -0.02318 -0.00465
F25 -0.00008 -0.00071 0.00104
F26 -0.00573 0.00956 -0.00327
F27 -0.00196 -0.00224 0.00047
F28 -0.00036 -0.00031 -0.00068
F29 -0.00040 0.00047 0.00620
F30 0.00044 -0.00061 -0.00567
F31 -0.00826 0.00021 -0.02224
F32 -0.00049 -0.00142 0.00343
F33 0.00063 -0.00084 -0.00049
F34 0.00002 0.00025 -0.00024
F35 0.00165 0.00288 -0.00094
F36 0.00022 -0.00122 -0.00033
F37 -0.00003 0.00008 -0.00073
F38 0.00182 -0.00400 -0.00277
F39 0.00092 -0.00014 -0.00055
F40 -0.00260 0.00421 -0.00053
F41 -0.01695 -0.01679 -0.00540
F42 -0.00359 0.01493 0.00604
V1 0.00373 -0.00910 -0.00275
V2 0.00456 0.00840 0.00410
V3 0.00020 -0.00558 0.00483
V4 0.00076 0.00345 -0.00312
V5 -0.00579 0.01891 -0.00296
V6 -0.05961 -0.09077 -0.00706
Mn1 0.00062 -0.00496 -0.00152
Mn2 -0.00050 0.00042 0.00030
Pd1 -0.01257 -0.04038 -0.03525
Pd2 0.00102 0.00037 -0.00019
Pd3 -0.00245 0.00592 0.00408
Pd4 0.00138 0.00736 0.00559

F23 moved by 0.00495 0.00696 0.01233
F1 -0.00038 -0.00073 0.00877
F2 0.00134 -0.00168 -0.00764
F3 0.00031 0.00207 -0.00681
F4 -0.00031 -0.00008 0.00626
F5 0.00898 0.00050 -0.00028
F6 0.00035 0.00051 -0.00056
F7 0.00220 0.00523 -0.00155
F8 -0.00410 0.00755 -0.00449
F9 0.00236 0.00374 0.00135
F10 0.00060 -0.00111 -0.00077
F11 -0.00112 -0.00057 -0.00074
F12 -0.00405 0.00677 -0.00202
F13 0.00486 0.00670 0.00374
F14 -0.00157 0.00298 0.00171
F15 -0.00041 0.00143 0.00588
F16 0.00003 -0.00011 -0.00370
F17 -0.00016 0.00027 -0.00578
F18 -0.00080 -0.00206 -0.00764
F19 -0.00082 -0.00001 -0.00016
F20 -0.00751 0.00055 0.00235
F21 0.00165 0.00064 -0.00049
F22 0.00418 -0.00473 0.00082
F23 -0.10920 -0.15170 -0.09320
F24 -0.00301 0.01343 -0.00023
F25 -0.00240 -0.00415 0.00104
F26 0.00481 -0.00692 0.00598
F27 -0.00079 -0.00103 0.00015
F28 -0.00213 0.00311 0.00125
F29 0.00054 -0.00064 0.00814
F30 -0.00070 0.00138 -0.00879
F31 0.01649 0.01022 0.01074
F32 0.00101 -0.00007 0.01108
F33 -0.00022 0.00099 0.00102
F34 0.00000 -0.00020 0.00046
F35 0.00145 0.00115 0.00072
F36 0.00221 -0.00277 0.00167
F37 0.00321 0.00394 0.00051
F38 -0.00077 0.00220 0.00176
F39 -0.00113 -0.00197 0.00143
F40 -0.00168 0.00192 0.00081
F41 0.01238 0.01372 0.00531
F42 0.00837 -0.01163 -0.00797
V1 -0.00752 0.01174 -0.00147
V2 -0.00573 -0.00922 -0.00485
V3 -0.00031 0.00037 -0.00717
V4 -0.00020 -0.00300 0.00002
V5 0.00632 -0.01265 0.00435
V6 0.05802 0.06918 0.02768
Mn1 -0.00334 0.00570 0.00553
Mn2 0.00157 0.00052 -0.00249
Pd1 0.01716 0.05140 0.05829
Pd2 -0.00031 0.00039 -0.00187
Pd3 0.00198 -0.00561 -0.00300
Pd4 -0.00168 -0.00764 -0.00518

F23 moved by -0.00495 -0.00696 -0.01233
F1 0.00068 -0.00034 0.00553
F2 -0.00112 0.00163 -0.00546
F3 -0.00069 -0.00051 -0.00686
F4 -0.00026 -0.00121 0.00832
F5 -0.00861 -0.00082 0.00076
F6 -0.00064 -0.00047 -0.00001
F7 -0.00178 -0.00247 0.00059
F8 0.00754 -0.01309 0.00513
F9 0.00067 -0.00021 -0.00127
F10 0.00108 -0.00121 -0.00103
F11 -0.00197 -0.00343 0.00128
F12 0.00132 -0.00214 0.00075
F13 -0.00768 -0.01053 -0.00328
F14 0.00047 -0.00081 -0.00056
F15 0.00041 -0.00081 0.00699
F16 -0.00003 -0.00052 -0.00919
F17 -0.00003 0.00014 -0.00583
F18 0.00095 0.00159 0.01918
F19 -0.00040 -0.00006 -0.00011
F20 0.00858 -0.00045 -0.00208
F21 0.00059 0.00339 -0.00103
F22 -0.00070 0.00055 -0.00023
F23 0.10914 0.15614 0.09924
F24 0.00554 -0.01621 -0.00037
F25 0.00019 0.00017 0.00048
F26 -0.00833 0.01120 -0.00668
F27 -0.00166 -0.00173 0.00010
F28 -0.00048 -0.00020 -0.00076
F29 -0.00075 0.00069 0.00504
F30 0.00043 -0.00032 -0.00556
F31 -0.01533 -0.00857 -0.02454
F32 -0.00062 -0.00151 0.00259
F33 0.00051 -0.00102 -0.00045
F34 -0.00022 0.00053 -0.00090
F35 0.00164 0.00286 -0.00125
F36 0.00056 -0.00190 -0.00038
F37 -0.00035 -0.00007 -0.00087
F38 0.00194 -0.00450 -0.00300
F39 0.00068 -0.00081 -0.00047
F40 -0.00176 0.00364 -0.00141
F41 -0.01536 -0.01721 -0.00536
F42 -0.01025 0.01402 0.00985
V1 0.00749 -0.01181 0.00137
V2 0.00567 0.00925 0.00485
V3 -0.00122 -0.00281 0.00666
V4 0.00047 0.00229 -0.00131
V5 -0.00481 0.01513 -0.00376
V6 -0.05407 -0.06450 -0.02742
Mn1 0.00211 -0.00571 -0.00503
Mn2 -0.00027 -0.00058 0.00192
Pd1 -0.02003 -0.05728 -0.06388
Pd2 0.00105 -0.00063 0.00151
Pd3 -0.00196 0.00563 0.00301
Pd4 0.00166 0.00762 0.00517

F24 moved by 0.01500 0.00001 -0.00002
F1 0.00187 0.00073 0.00598
F2 0.00255 0.00163 -0.00325
F3 -0.00004 0.00028 -0.00601
F4 -0.00002 -0.00127 0.00738
F5 0.00141 -0.00052 0.00027
F6 0.00567 -0.00164 -0.00240
F7 -0.00358 -0.00390 0.00161
F8 0.00267 -0.00485 0.00079
F9 0.00114 0.00071 -0.00088
F10 0.00141 -0.00201 -0.00123
F11 -0.00339 -0.00507 0.00120
F12 -0.00158 0.00239 -0.00054
F13 -0.00185 -0.00290 -0.00032
F14 -0.00024 0.00065 0.00069
F15 -0.00032 -0.00019 0.00715
F16 0.00044 0.00007 -0.00751
F17 0.00020 -0.00002 -0.00823
F18 0.00673 -0.00546 -0.01051
F19 -0.00072 0.00011 -0.00032
F20 -0.00018 -0.00096 -0.00059
F21 0.00309 0.00387 -0.00179
F22 0.00240 -0.00207 0.00005
F23 -0.00857 -0.00053 -0.00028
F24 -0.14337 0.11378 0.01641
F25 -0.00062 -0.00126 0.00103
F26 -0.00264 0.00324 -0.00076
F27 -0.00166 -0.00234 -0.00017
F28 -0.00020 -0.00393 -0.00342
F29 0.00013 0.00025 0.00629
F30 -0.00042 -0.00003 -0.00702
F31 0.00551 -0.00640 0.00570
F32 0.00013 -0.00093 0.00757
F33 -0.00061 0.00181 0.00172
F34 -0.00001 -0.00005 0.00010
F35 0.00333 0.00354 -0.00053
F36 0.00241 -0.00242 0.00085
F37 0.00116 0.00155 -0.00020
F38 0.00118 -0.00230 -0.00132
F39 0.00310 0.00312 -0.00307
F40 -0.00248 0.00395 -0.00035
F41 0.01793 0.00592 0.00532
F42 0.00830 -0.01588 -0.00550
V1 -0.00305 -0.00401 -0.00218
V2 -0.00035 0.00223 -0.00136
V3 -0.00655 -0.00757 0.00297
V4 -0.00299 0.00427 0.00206
V5 0.00518 0.00874 -0.00159
V6 0.10538 -0.08105 -0.00274
Mn1 -0.00335 0.00663 0.00610
Mn2 0.00026 0.00029 -0.00052
Pd1 0.00080 0.00256 0.00168
Pd2 0.00074 -0.00009 0.00037
Pd3 0.00991 -0.00626 -0.00445
Pd4 -0.00624 -0.00643 -0.00423

F24 moved by -0.01500 -0.00001 0.00002
F1 -0.00162 -0.00181 0.00844
F2 -0.00239 -0.00171 -0.01000
F3 -0.00035 0.00129 -0.00765
F4 -0.00055 -0.00004 0.00719
F5 -0.00117 0.00019 0.00017
F6 -0.00595 0.00175 0.00190
F7 0.00398 0.00656 -0.00256
F8 0.00079 -0.00075 -0.00021
F9 0.00190 0.00284 0.00098
F10 0.00027 -0.00032 -0.00056
F11 0.00030 0.00105 -0.00067
F12 -0.00118 0.00226 -0.00075
F13 -0.00101 -0.00099 0.00068
F14 -0.00087 0.00154 0.00047
F15 0.00032 0.00080 0.00572
F16 -0.00044 -0.00069 -0.00535
F17 -0.00039 0.00043 -0.00339
F18 -0.00652 0.00497 0.02174
F19 -0.00050 -0.00018 0.00006
F20 0.00139 0.00103 0.00085
F21 -0.00085 0.00014 0.00027
F22 0.00110 -0.00214 0.00055
F23 0.01090 0.00346 0.00005
F24 0.14049 -0.10983 -0.01643
F25 -0.00158 -0.00273 0.00048
F26 -0.00085 0.00097 0.00016
F27 -0.00079 -0.00043 0.00042
F28 -0.00231 0.00681 0.00394
F29 -0.00034 -0.00021 0.00688
F30 0.00014 0.00108 -0.00735
F31 -0.00493 0.00757 -0.02001
F32 0.00026 -0.00065 0.00611
F33 0.00074 -0.00186 -0.00116
F34 -0.00021 0.00037 -0.00053
F35 -0.00025 0.00046 0.00002
F36 0.00033 -0.00223 0.00044
F37 0.00170 0.00234 -0.00016
F38 -0.00006 0.00010 0.00016
F39 -0.00350 -0.00585 0.00402
F40 -0.00096 0.00163 -0.00023
F41 -0.02036 -0.00943 -0.00536
F42 -0.00987 0.01794 0.00722
V1 0.00300 0.00398 0.00222
V2 0.00034 -0.00222 0.00135
V3 0.00503 0.00502 -0.00365
V4 0.00322 -0.00493 -0.00333
V5 -0.00365 -0.00612 0.00222
V6 -0.10049 0.07500 0.00359
Mn1 0.00204 -0.00650 -0.00546
Mn2 0.00104 -0.00036 -0.00007
Pd1 -0.00153 -0.00233 -0.00131
Pd2 0.00000 -0.00015 -0.00075
Pd3 -0.01009 0.00646 0.00451
Pd4 0.00630 0.00638 0.00416

F24 moved by 0.00008 0.01500 0.00001
F1 0.00028 -0.00144 0.00441
F2 0.00079 -0.00060 -0.00507
F3 -0.00046 0.00159 -0.00836
F4 -0.00057 0.00040 0.00725
F5 -0.00094 0.00063 0.00028
F6 -0.00430 0.00047 0.00005
F7 0.00582 0.01388 -0.00332
F8 -0.00060 0.00198 -0.00077
F9 0.00294 0.00457 0.00216
F10 -0.00024 0.00051 -0.00013
F11 0.00149 0.00311 -0.00130
F12 -0.00159 0.00386 -0.00093
F13 -0.00043 -0.00010 0.00113
F14 -0.00097 0.00155 0.00027
F15 0.00038 0.00137 0.00498
F16 -0.00024 -0.00082 -0.00606
F17 -0.00053 0.00070 -0.00217
F18 -0.00849 0.00070 0.02205
F19 -0.00054 -0.00013 -0.00017
F20 0.00116 0.00139 0.00116
F21 -0.00046 0.00057 0.00071
F22 0.00196 -0.00314 0.00096
F23 0.00335 0.02309 0.00448
F24 0.10957 -0.17257 -0.05342
F25 -0.00202 -0.00353 0.00115
F26 -0.00065 0.00092 0.00070
F27 -0.00017 0.00037 0.00073
F28 -0.00663 0.00637 0.00493
F29 -0.00008 -0.00005 0.00875
F30 0.00022 0.00175 -0.00716
F31 -0.00878 0.00520 -0.02155
F32 0.00027 -0.00059 0.00584
F33 0.00320 -0.00019 0.00286
F34 -0.00037 0.00038 -0.00059
F35 -0.00008 0.00053 -0.00043
F36 0.00171 -0.00420 0.00090
F37 0.00190 0.00248 -0.00037
F38 -0.00028 0.00075 0.00039
F39 -0.00399 -0.00868 0.00335
F40 -0.00064 0.00144 -0.00065
F41 -0.00470 -0.01591 -0.00528
F42 -0.01624 0.01654 0.00730
V1 0.00080 0.00463 -0.00530
V2 0.00014 -0.00350 0.00245
V3 0.00259 0.00787 0.00248
V4 0.00337 -0.00843 -0.00490
V5 -0.00517 -0.01530 0.00358
V6 -0.05957 0.09842 0.00532
Mn1 0.00181 -0.00883 -0.00605
Mn2 0.00174 -0.00042 -0.00017
Pd1 -0.00254 -0.00614 -0.00403
Pd2 -0.00037 -0.00034 -0.00062
Pd3 -0.01350 0.04246 0.03669
Pd4 0.00062 0.00441 0.00152

F24 moved by -0.00008 -0.01500 -0.00001
F1 0.00001 0.00040 0.00990
F2 -0.00056 0.00058 -0.00804
F3 0.00006 -0.00003 -0.00531
F4 0.00000 -0.00170 0.00733
F5 0.00117 -0.00096 0.00015
F6 0.00423 -0.00045 -0.00061
F7 -0.00539 -0.01093 0.00237
F8 0.00404 -0.00756 0.00135
F9 0.00013 -0.00097 -0.00202
F10 0.00192 -0.00283 -0.00165
F11 -0.00457 -0.00711 0.00182
F12 -0.00114 0.00077 -0.00036
F13 -0.00244 -0.00381 -0.00079
F14 -0.00015 0.00062 0.00088
F15 -0.00038 -0.00075 0.00787
F16 0.00024 0.00020 -0.00682
F17 0.00035 -0.00029 -0.00943
F18 0.00869 -0.00093 -0.01074
F19 -0.00069 0.00005 -0.00009
F20 0.00006 -0.00133 -0.00090
F21 0.00272 0.00348 -0.00223
F22 0.00155 -0.00108 -0.00035
F23 -0.00089 -0.02112 -0.00486
F24 -0.11260 0.17333 0.05051
F25 -0.00019 -0.00047 0.00039
F26 -0.00287 0.00333 -0.00130
F27 -0.00227 -0.00314 -0.00046
F28 0.00408 -0.00365 -0.00444
F29 -0.00012 0.00010 0.00446
F30 -0.00050 -0.00069 -0.00719
F31 0.00947 -0.00387 0.00729
F32 0.00013 -0.00098 0.00783
F33 -0.00313 0.00012 -0.00231
F34 0.00016 -0.00006 0.00016
F35 0.00317 0.00348 -0.00010
F36 0.00105 -0.00047 0.00039
F37 0.00096 0.00140 0.00002
F38 0.00140 -0.00295 -0.00156
F39 0.00361 0.00593 -0.00246
F40 -0.00281 0.00415 0.00006
F41 0.00145 0.01236 0.00513
F42 0.01481 -0.01440 -0.00557
V1 -0.00086 -0.00472 0.00517
V2 -0.00014 0.00353 -0.00243
V3 -0.00417 -0.01044 -0.00300
V4 -0.00317 0.00777 0.00360
V5 0.00662 0.01784 -0.00294
V6 0.06598 -0.10324 -0.00454
Mn1 -0.00315 0.00894 0.00671
Mn2 -0.00044 0.00036 -0.00044
Pd1 0.00185 0.00639 0.00447
Pd2 0.00111 0.00011 0.00023
Pd3 0.01217 -0.03993 -0.03363
Pd4 -0.00060 -0.00436 -0.00150

F24 moved by 0.00495 0.00696 0.01233
F1 0.00019 -0.00116 0.00506
F2 0.00260 0.00092 -0.00277
F3 -0.00025 0.00102 -0.00736
F4 -0.00043 0.00006 0.00724
F5 -0.00006 0.00037 0.00016
F6 -0.00173 -0.00022 -0.00187
F7 0.00335 0.00793 -0.00371
F8 0.00034 -0.00015 -0.00038
F9 0.00284 0.00428 0.00183
F10 -0.00008 0.00010 -0.00004
F11 -0.00010 0.00048 -0.00064
F12 -0.00185 0.00348 -0.00116
F13 -0.00083 -0.00087 0.00086
F14 -0.00055 0.00079 0.00069
F15 0.00014 0.00075 0.00525
F16 -0.00022 -0.00077 -0.00571
F17 -0.00041 0.00061 -0.00288
F18 -0.01192 0.00667 0.01473
F19 -0.00062 -0.00032 0.00039
F20 0.00063 0.00093 0.00055
F21 0.00110 0.00246 0.00001
F22 0.00246 -0.00320 0.00110
F23 -0.00055 0.01454 -0.00014
F24 0.02112 -0.09004 -0.09260
F25 -0.00078 -0.00232 0.00203
F26 -0.00148 0.00233 0.00031
F27 -0.00039 -0.00012 0.00069
F28 -0.00650 0.00586 0.00091
F29 0.00017 0.00036 0.00909
F30 -0.00004 0.00120 -0.00737
F31 0.00390 -0.00553 -0.01235
F32 0.00036 -0.00089 0.00727
F33 0.00447 0.00185 0.00402
F34 -0.00018 0.00004 -0.00007
F35 0.00046 0.00058 0.00009
F36 0.00176 -0.00359 0.00088
F37 0.00160 0.00191 -0.00015
F38 0.00017 -0.00007 0.00001
F39 -0.00434 -0.00713 0.00434
F40 -0.00087 0.00138 -0.00020
F41 0.00056 -0.00955 -0.00517
F42 -0.00764 0.00560 0.00249
V1 -0.00268 -0.00065 -0.00826
V2 -0.00039 -0.00088 -0.00016
V3 0.00212 0.00614 0.00080
V4 0.00219 -0.00634 -0.00414
V5 -0.00136 -0.00695 0.00306
V6 0.01295 0.01769 0.02366
Mn1 0.00023 -0.00460 -0.00145
Mn2 0.00124 0.00089 -0.00245
Pd1 -0.00158 -0.00425 -0.00194
Pd2 -0.00009 0.00046 -0.00142
Pd3 -0.01680 0.05692 0.06516
Pd4 -0.00225 0.00096 0.00174

F24 moved by -0.00495 -0.00696 -0.01233
F1 0.00009 0.00011 0.00927
F2 -0.00248 -0.00100 -0.01046
F3 -0.00014 0.00055 -0.00632
F4 -0.00014 -0.00136 0.00732
F5 0.00026 -0.00069 0.00028
F6 0.00160 0.00023 0.00126
F7 -0.00290 -0.00513 0.00270
F8 0.00310 -0.00542 0.00095
F9 0.00022 -0.00070 -0.00170
F10 0.00175 -0.00240 -0.00174
F11 -0.00295 -0.00445 0.00115
F12 -0.00089 0.00117 -0.00013
F13 -0.00204 -0.00302 -0.00050
F14 -0.00056 0.00140 0.00047
F15 -0.00014 -0.00013 0.00760
F16 0.00021 0.00014 -0.00715
F17 0.00022 -0.00020 -0.00872
F18 0.01240 -0.00724 -0.00333
F19 -0.00061 0.00025 -0.00066
F20 0.00061 -0.00086 -0.00027
F21 0.00111 0.00153 -0.00151
F22 0.00104 -0.00101 -0.00050
F23 0.00311 -0.01201 -0.00005
F24 -0.01589 0.08279 0.08825
F25 -0.00145 -0.00169 -0.00053
F26 -0.00201 0.00187 -0.00090
F27 -0.00204 -0.00264 -0.00043
F28 0.00384 -0.00300 -0.00051
F29 -0.00038 -0.00031 0.00409
F30 -0.00024 -0.00014 -0.00700
F31 -0.00325 0.00675 -0.00223
F32 0.00002 -0.00069 0.00639
F33 -0.00422 -0.00182 -0.00334
F34 -0.00004 0.00029 -0.00037
F35 0.00261 0.00341 -0.00061
F36 0.00098 -0.00108 0.00041
F37 0.00127 0.00198 -0.00020
F38 0.00094 -0.00211 -0.00116
F39 0.00387 0.00431 -0.00333
F40 -0.00258 0.00419 -0.00038
F41 -0.00363 0.00589 0.00497
F42 0.00585 -0.00309 -0.00062
V1 0.00271 0.00068 0.00827
V2 0.00039 0.00086 0.00017
V3 -0.00359 -0.00861 -0.00138
V4 -0.00195 0.00563 0.00286
V5 0.00282 0.00943 -0.00240
V6 -0.01409 -0.01616 -0.02216
Mn1 -0.00151 0.00461 0.00195
Mn2 0.00006 -0.00097 0.00187
Pd1 0.00085 0.00448 0.00232
Pd2 0.00081 -0.00071 0.00103
Pd3 0.01473 -0.05299 -0.06133
Pd4 0.00224 -0.00091 -0.00167

V1 moved by 0.01500 0.00001 -0.00002
F1 -0.00014 -0.00026 0.00659
F2 0.01131 0.00063 -0.00572
F3 0.00178 0.00080 -0.00626
F4 -0.00178 -0.00059 0.00799
F5 0.00808 -0.00229 0.00295
F6 0.00038 0.00010 -0.00030
F7 0.00001 0.00155 -0.00090
F8 -0.00251 0.00299 -0.00214
F9 0.00058 0.00286 0.00261
F10 -0.00409 -0.00007 0.00459
F11 -0.00385 -0.00468 0.00170
F12 -0.00282 0.00400 -0.00070
F13 0.00346 0.00500 0.00162
F14 0.00279 -0.00708 0.00006
F15 -0.00073 0.00052 0.00679
F16 -0.00073 -0.00010 -0.00608
F17 -0.01095 -0.00015 -0.00078
F18 -0.01071 -0.00052 0.01054
F19 -0.01063 -0.00212 0.00075
F20 -0.00947 -0.00200 0.00097
F21 0.10125 0.07137 0.00605
F22 0.10642 -0.06752 -0.00789
F23 -0.00507 -0.00233 -0.00461
F24 -0.00171 -0.00061 -0.00279
F25 0.10424 0.07509 0.00677
F26 0.10950 -0.07167 -0.00783
F27 -0.00756 -0.00516 -0.00435
F28 -0.00435 0.00232 -0.00227
F29 0.01125 0.00110 0.01250
F30 -0.00041 0.00078 -0.00772
F31 -0.00123 0.00071 -0.00665
F32 0.00215 -0.00076 0.00739
F33 0.00068 0.00006 0.00026
F34 0.00782 -0.00194 0.00251
F35 -0.00078 -0.00068 0.00118
F36 -0.00010 -0.00063 0.00058
F37 0.00633 0.00888 0.00126
F38 0.00391 -0.00933 -0.00114
F39 -0.00042 -0.00121 0.00005
F40 -0.00599 0.00860 -0.00274
F41 -0.00246 -0.00068 0.00251
F42 -0.00583 0.00235 0.00642
V1 -0.47121 -0.00696 -0.00381
V2 -0.01905 -0.00073 -0.00025
V3 0.00674 -0.00491 -0.00015
V4 0.02128 -0.00014 -0.00506
V5 0.00817 -0.00233 0.00043
V6 0.02100 0.00046 -0.00340
Mn1 0.01249 0.03576 -0.02922
Mn2 0.01365 0.03580 -0.02985
Pd1 0.01056 -0.03091 0.02385
Pd2 0.01142 -0.03106 0.02349
Pd3 -0.00133 0.00169 0.00405
Pd4 -0.00135 -0.00400 -0.00384

V1 moved by 0.00008 0.01500 0.00001
F1 0.00061 -0.00115 0.01009
F2 0.00107 0.01608 0.01861
F3 -0.00036 -0.00505 -0.00779
F4 -0.00029 0.00113 0.01017
F5 -0.00222 -0.00614 0.00760
F6 0.00106 -0.00030 -0.00265
F7 -0.00245 -0.00267 -0.00039
F8 0.00819 -0.01332 0.00463
F9 0.00371 0.00404 -0.00162
F10 -0.00700 0.00839 0.00930
F11 -0.00533 -0.00917 0.00381
F12 0.00159 -0.00210 -0.00049
F13 -0.00872 -0.01870 -0.00322
F14 0.00627 -0.01873 -0.00417
F15 0.00003 -0.00229 0.00456
F16 0.00003 -0.00291 -0.00827
F17 -0.00032 0.00774 -0.00732
F18 -0.00010 0.00735 0.00429
F19 -0.00057 -0.00323 0.00249
F20 0.00067 -0.00317 0.00275
F21 0.08404 0.10774 0.00375
F22 -0.08699 0.09827 0.00532
F23 0.00768 0.01043 0.00644
F24 -0.00271 0.00325 -0.00211
F25 0.09051 0.11068 0.00435
F26 -0.08254 0.09693 0.00521
F27 0.00524 0.00769 0.00669
F28 -0.00532 0.00614 -0.00162
F29 0.00094 0.01696 0.03651
F30 0.00033 -0.00010 -0.00424
F31 0.00028 0.00242 -0.00436
F32 0.00000 -0.00662 0.00587
F33 0.00135 -0.00034 -0.00207
F34 -0.00244 -0.00581 0.00723
F35 -0.00228 -0.00521 0.00331
F36 0.00432 -0.00674 0.00080
F37 -0.00583 -0.01486 -0.00356
F38 0.00741 -0.02093 -0.00539
F39 -0.00289 -0.00543 0.00058
F40 0.00475 -0.00775 0.00407
F41 0.00069 0.00054 -0.00170
F42 -0.00869 0.01071 0.01112
V1 -0.00922 -0.53471 0.00167
V2 0.00164 0.05097 0.00545
V3 -0.00348 0.01985 -0.00304
V4 0.00123 -0.02621 -0.00431
V5 -0.00204 0.02237 -0.00239
V6 0.00095 -0.02553 -0.00312
Mn1 0.02070 0.03686 -0.03466
Mn2 0.02221 0.03685 -0.03544
Pd1 -0.01738 0.03083 -0.02578
Pd2 -0.01682 0.03063 -0.02635
Pd3 0.00281 0.00175 0.00424
Pd4 -0.00433 0.00260 0.00514

V1 moved by 0.00495 0.00696 0.01233
F1 -0.00008 -0.00082 -0.00365
F2 0.00730 0.03015 0.30141
F3 0.00037 -0.00133 -0.00652
F4 -0.00119 0.00035 0.00441
F5 0.00290 0.00247 0.00472
F6 0.00221 -0.00229 -0.00477
F7 -0.00202 -0.00192 -0.00150
F8 0.00100 -0.00210 -0.00044
F9 0.00146 -0.00358 -0.00570
F10 -0.00176 0.00739 0.00489
F11 -0.00173 -0.00244 0.00016
F12 0.00056 -0.00087 -0.00142
F13 -0.00166 -0.00482 0.00097
F14 0.00214 -0.00725 0.00050
F15 -0.00034 -0.00070 0.00274
F16 -0.00035 -0.00131 -0.01015
F17 -0.00315 0.00295 -0.00506
F18 -0.00298 0.00257 0.00661
F19 -0.00286 -0.00109 0.00266
F20 -0.00162 -0.00102 0.00292
F21 0.06653 0.06726 0.03538
F22 0.00463 0.01325 0.02978
F23 -0.00128 0.00662 0.00016
F24 -0.00341 -0.00327 -0.00709
F25 0.06699 0.06591 0.03526
F26 -0.00065 0.01922 0.02914
F27 -0.00372 0.00379 0.00039
F28 -0.00593 -0.00040 -0.00654
F29 0.00852 0.03034 0.29033
F30 -0.00036 0.00022 -0.01790
F31 -0.00063 0.00167 -0.01015
F32 0.00073 -0.00288 0.00713
F33 0.00248 -0.00231 -0.00415
F34 0.00269 0.00282 0.00425
F35 0.00137 0.00160 -0.00038
F36 0.00328 -0.00549 -0.00015
F37 0.00122 -0.00093 0.00063
F38 0.00326 -0.00950 -0.00071
F39 -0.00244 -0.00466 -0.00055
F40 -0.00249 0.00354 -0.00103
F41 -0.00151 -0.00709 -0.00580
F42 -0.00350 0.00979 0.00678
V1 -0.16243 -0.24851 -0.67429
V2 -0.00527 0.01723 -0.00067
V3 0.00102 0.00509 0.01652
V4 0.00993 -0.00962 0.00625
V5 0.00247 0.00773 0.01702
V6 0.00977 -0.00912 0.00744
Mn1 0.00435 0.01242 -0.03067
Mn2 0.00557 0.01223 -0.03121
Pd1 0.00140 -0.00788 -0.00809
Pd2 0.00225 -0.00826 -0.00836
Pd3 0.00272 0.01205 0.01380
Pd4 -0.00574 0.01278 0.01469

V2 moved by 0.01500 0.00001 -0.00002
F1 -0.00135 -0.00046 0.00663
F2 0.00144 -0.00013 -0.00663
F3 0.01005 -0.00162 0.02678
F4 -0.00053 -0.00064 0.00635
F5 0.01020 0.00086 0.00299
F6 0.00020 0.00011 -0.00028
F7 -0.00221 0.00080 -0.00154
F8 -0.00364 0.00139 -0.00253
F9 0.00107 0.00144 0.00027
F10 -0.00066 0.00047 -0.00029
F11 -0.00839 -0.00717 0.00469
F12 -0.00441 0.00414 0.00019
F13 0.09143 0.04644 -0.01624
F14 0.05812 -0.01851 0.01078
F15 -0.00605 0.00050 0.00447
F16 -0.00604 -0.00011 -0.00811
F17 -0.00081 0.00021 -0.00554
F18 -0.00061 -0.00018 0.00607
F19 -0.01231 0.00044 -0.00158
F20 -0.01138 0.00048 -0.00137
F21 0.00576 0.00900 -0.00267
F22 0.00652 -0.00854 0.00172
F23 -0.00243 -0.00319 -0.00303
F24 0.00096 -0.00131 -0.00066
F25 0.00354 0.00501 -0.00115
F26 0.00304 -0.00437 0.00112
F27 -0.00484 -0.00593 -0.00278
F28 -0.00164 0.00158 -0.00017
F29 0.00124 -0.00008 0.00654
F30 -0.00162 0.00059 -0.00779
F31 0.00003 0.00066 -0.00822
F32 0.01148 -0.00360 0.04421
F33 0.00050 0.00007 0.00028
F34 0.00971 0.00120 0.00257
F35 -0.00529 -0.00312 0.00420
F36 -0.00165 -0.00053 0.00151
F37 0.08867 0.04399 -0.01655
F38 0.05568 -0.01643 0.01061
F39 -0.00269 -0.00199 -0.00056
F40 -0.00712 0.00699 -0.00308
F41 -0.00195 -0.00206 0.00020
F42 -0.00241 0.00291 0.00162
V1 -0.01905 0.00175 0.00024
V2 -0.35036 -0.04090 -0.05253
V3 0.02160 -0.00211 0.00157
V4 0.00552 0.00063 0.00022
V5 0.02304 0.00044 0.00261
V6 0.00530 0.00127 0.00149
Mn1 0.01201 -0.03189 -0.02763
Mn2 0.01332 -0.03210 -0.02824
Pd1 0.00970 0.02756 0.02456
Pd2 0.01040 0.02716 0.02409
Pd3 -0.00060 -0.00144 0.00233
Pd4 -0.00053 0.00034 -0.00174

V2 moved by 0.00008 0.01500 0.00001
F1 -0.00011 0.00089 0.00457
F2 0.00021 -0.00373 -0.00505
F3 -0.00279 0.01568 -0.04515
F4 -0.00039 -0.00144 0.00558
F5 -0.00202 -0.00378 -0.00645
F6 -0.00103 -0.00056 0.00145
F7 0.00358 0.00524 -0.00002
F8 -0.00368 0.00594 -0.00374
F9 -0.00020 -0.00093 -0.00009
F10 0.00515 -0.00925 -0.00582
F11 0.00544 0.00784 -0.00580
F12 -0.00487 0.00655 0.00013
F13 0.06163 0.07735 -0.00728
F14 -0.03151 0.05151 -0.00585
F15 -0.00039 0.00479 0.00884
F16 -0.00039 0.00418 -0.00397
F17 -0.00021 -0.00259 -0.00406
F18 0.00000 -0.00298 0.00753
F19 0.00361 -0.00220 -0.00066
F20 0.00478 -0.00212 -0.00042
F21 -0.00672 -0.01479 0.00342
F22 0.00964 -0.01664 0.00360
F23 -0.00366 -0.00700 -0.00469
F24 0.00353 -0.00498 -0.00021
F25 -0.00893 -0.01871 0.00493
F26 0.00616 -0.01250 0.00300
F27 -0.00609 -0.00978 -0.00447
F28 0.00092 -0.00208 0.00029
F29 0.00001 -0.00369 0.00812
F30 -0.00038 0.00194 -0.00978
F31 0.00017 -0.00014 -0.00900
F32 -0.00206 0.01310 -0.02758
F33 -0.00074 -0.00060 0.00203
F34 -0.00231 -0.00343 -0.00681
F35 0.00850 0.01181 -0.00629
F36 -0.00215 0.00192 0.00142
F37 0.05856 0.07658 -0.00787
F38 -0.03502 0.05381 -0.00584
F39 0.00314 0.00249 0.00094
F40 -0.00713 0.01149 -0.00429
F41 -0.00323 -0.00445 -0.00017
F42 0.00346 -0.00688 -0.00398
V1 -0.00086 0.05099 -0.00751
V2 -0.04250 -0.37456 0.02506
V3 -0.00055 -0.02749 0.00154
V4 0.00063 0.01500 0.00056
V5 0.00087 -0.02495 0.00220
V6 0.00036 0.01567 0.00187
Mn1 -0.01921 0.03548 0.03254
Mn2 -0.01760 0.03528 0.03182
Pd1 0.01226 0.02647 0.02359
Pd2 0.01278 0.02617 0.02315
Pd3 -0.00247 0.00205 -0.00224
Pd4 0.00383 0.00207 -0.00310

V2 moved by 0.00495 0.00696 0.01233
F1 -0.00081 0.00008 0.00131
F2 0.00060 -0.00198 -0.00530
F3 0.03189 -0.02677 0.26630
F4 -0.00062 -0.00027 -0.00624
F5 0.00443 -0.00820 -0.00142
F6 0.00100 0.00197 -0.00237
F7 -0.00077 0.00609 -0.00425
F8 -0.00602 0.00172 -0.00359
F9 0.00141 0.00245 -0.00060
F10 0.00484 -0.00885 -0.00573
F11 0.00263 0.00031 -0.00246
F12 -0.00466 0.00899 -0.00318
F13 0.05601 0.05290 0.01617
F14 -0.00295 0.02501 0.02456
F15 -0.00302 0.00293 0.00661
F16 -0.00300 0.00230 -0.00625
F17 0.00025 -0.00117 -0.00822
F18 0.00045 -0.00156 0.00342
F19 -0.00167 -0.00216 0.00007
F20 -0.00055 -0.00208 0.00034
F21 -0.00198 -0.00572 0.00196
F22 0.00808 -0.01290 0.00341
F23 -0.00440 -0.00735 -0.00528
F24 0.00111 -0.00104 -0.00121
F25 -0.00422 -0.00975 0.00347
F26 0.00461 -0.00874 0.00283
F27 -0.00683 -0.01011 -0.00506
F28 -0.00150 0.00187 -0.00073
F29 0.00039 -0.00193 0.00786
F30 -0.00109 0.00113 -0.01305
F31 -0.00006 0.00100 -0.02069
F32 0.03138 -0.02355 0.26130
F33 0.00130 0.00192 -0.00180
F34 0.00407 -0.00779 -0.00188
F35 0.00570 0.00433 -0.00301
F36 -0.00193 0.00434 -0.00189
F37 0.05581 0.05393 0.01705
F38 -0.00190 0.02281 0.02321
F39 -0.00117 0.00331 -0.00327
F40 -0.00937 0.00728 -0.00413
F41 -0.00161 -0.00107 -0.00067
F42 0.00315 -0.00649 -0.00390
V1 -0.00685 0.02871 -0.00652
V2 -0.17847 -0.16572 -0.63132
V3 0.01057 -0.01795 0.01169
V4 0.00234 0.00792 0.01736
V5 0.01218 -0.01550 0.01232
V6 0.00208 0.00862 0.01849
Mn1 -0.01688 0.02384 0.00566
Mn2 -0.01544 0.02386 0.00534
Pd1 0.01637 0.03370 0.01453
Pd2 0.01693 0.03323 0.01417
Pd3 0.00048 -0.00938 0.00771
Pd4 -0.00229 -0.00852 0.00688

V3 moved by 0.01500 0.00001 -0.00002
F1 0.01173 0.00110 0.01992
F2 -0.00015 0.00010 -0.00753
F3 -0.00215 0.00083 -0.00812
F4 0.00163 -0.00057 0.00779
F5 0.00064 -0.00033 -0.00017
F6 0.00321 0.00028 -0.00036
F7 -0.00453 -0.00426 0.00190
F8 0.00051 -0.00175 0.00038
F9 0.00459 0.00798 0.00066
F10 0.00392 -0.00988 -0.00146
F11 -0.00237 -0.00263 0.00004
F12 -0.00724 0.01011 -0.00430
F13 -0.00506 -0.00302 0.00301
F14 -0.00723 0.00350 0.00733
F15 -0.00065 0.00051 0.00634
F16 0.01065 0.00155 0.00793
F17 0.00172 0.00024 -0.00607
F18 -0.00127 -0.00021 0.00447
F19 0.00732 -0.00262 0.00309
F20 0.00113 -0.00013 -0.00028
F21 0.00069 0.00185 -0.00124
F22 -0.00239 0.00330 -0.00202
F23 -0.00180 0.00045 0.00220
F24 -0.00447 0.00192 0.00363
F25 -0.00331 -0.00471 0.00222
F26 -0.00312 0.00361 -0.00037
F27 0.00353 0.00509 0.00133
F28 0.00312 -0.00448 -0.00073
F29 -0.00084 0.00019 0.00702
F30 -0.00108 0.00066 -0.00722
F31 -0.01033 0.00113 -0.01268
F32 -0.01087 -0.00012 0.00146
F33 -0.00574 0.00059 0.00018
F34 -0.01008 -0.00166 0.00051
F35 0.11064 0.07217 0.00432
F36 0.09380 -0.06496 -0.01207
F37 -0.00347 -0.00077 -0.00395
F38 -0.00047 -0.00194 -0.00310
F39 0.10980 0.07253 0.00542
F40 0.10260 -0.07488 -0.01119
F41 -0.00524 -0.00315 -0.00314
F42 -0.00194 0.00028 -0.00192
V1 0.00745 -0.00276 0.00066
V2 0.02234 -0.00002 0.00506
V3 -0.46726 -0.01142 -0.01515
V4 -0.01806 -0.00067 -0.00083
V5 0.01182 -0.00044 0.00032
V6 0.02039 -0.00004 0.00602
Mn1 -0.00214 0.00346 0.00590
Mn2 0.01576 0.03775 -0.02979
Pd1 -0.00130 -0.00204 -0.00291
Pd2 0.01003 -0.02889 0.02394
Pd3 0.01153 0.03063 -0.02415
Pd4 0.01400 -0.03348 0.02767

V3 moved by -0.01500 -0.00001 0.00002
F1 -0.01111 -0.00184 -0.00058
F2 0.00036 -0.00016 -0.00560
F3 0.00177 0.00076 -0.00564
F4 -0.00218 -0.00071 0.00677
F5 -0.00042 0.00001 0.00059
F6 -0.00344 -0.00023 -0.00020
F7 0.00499 0.00705 -0.00289
F8 0.00291 -0.00378 0.00018
F9 -0.00153 -0.00441 -0.00053
F10 -0.00225 0.00752 -0.00036
F11 -0.00067 -0.00132 0.00046
F12 0.00443 -0.00535 0.00294
F13 0.00214 -0.00088 -0.00269
F14 0.00605 -0.00120 -0.00614
F15 0.00065 0.00013 0.00644
F16 -0.01127 -0.00256 -0.02573
F17 -0.00193 0.00016 -0.00552
F18 0.00146 -0.00021 0.00721
F19 -0.00851 0.00253 -0.00336
F20 0.00010 0.00021 0.00054
F21 0.00152 0.00213 -0.00026
F22 0.00591 -0.00753 0.00264
F23 0.00426 0.00233 -0.00242
F24 0.00713 -0.00489 -0.00411
F25 0.00109 0.00071 -0.00071
F26 -0.00036 0.00058 -0.00022
F27 -0.00595 -0.00783 -0.00107
F28 -0.00572 0.00738 0.00123
F29 0.00063 -0.00014 0.00618
F30 0.00081 0.00040 -0.00714
F31 0.01094 0.00013 -0.00157
F32 0.01119 -0.00142 0.01190
F33 0.00593 -0.00068 0.00044
F34 0.00979 0.00203 -0.00098
F35 -0.11409 -0.07661 -0.00377
F36 -0.09640 0.06794 0.01306
F37 0.00639 0.00470 0.00357
F38 0.00160 -0.00028 0.00190
F39 -0.10374 -0.06704 -0.00544
F40 -0.10066 0.07267 0.01093
F41 0.00213 -0.00050 0.00301
F42 0.00025 0.00205 0.00373
V1 -0.00746 0.00281 -0.00071
V2 -0.02231 -0.00008 -0.00462
V3 0.46605 0.00933 0.01435
V4 0.01828 -0.00007 -0.00046
V5 -0.01031 0.00279 0.00040
V6 -0.02064 0.00088 -0.00516
Mn1 0.00083 -0.00339 -0.00530
Mn2 -0.01434 -0.03798 0.02926
Pd1 0.00057 0.00228 0.00330
Pd2 -0.00943 0.02856 -0.02432
Pd3 -0.01163 -0.03053 0.02416
Pd4 -0.01383 0.03357 -0.02766

V3 moved by 0.00008 0.01500 0.00001
F1 0.00172 0.01503 0.02785
F2 0.00043 -0.00058 -0.00363
F3 0.00025 0.00254 -0.00337
F4 -0.00056 -0.00644 0.00624
F5 -0.00071 -0.00069 -0.00234
F6 0.00203 -0.00335 0.00394
F7 -0.00558 -0.00819 0.00362
F8 0.00538 -0.00821 0.00050
F9 -0.00468 -0.01386 -0.00381
F10 0.00691 -0.02052 -0.00551
F11 -0.00501 -0.00725 0.00078
F12 0.00584 -0.00923 0.00435
F13 0.00281 0.00283 -0.00177
F14 -0.00906 0.01098 0.01133
F15 0.00043 -0.00060 0.01073
F16 0.00190 0.01486 0.02031
F17 -0.00015 -0.00574 -0.00702
F18 0.00026 0.00170 0.00843
F19 -0.00314 -0.00627 0.00729
F20 -0.00062 -0.00050 -0.00239
F21 -0.00163 -0.00237 -0.00069
F22 0.00851 -0.01271 0.00472
F23 0.00522 0.00571 -0.00224
F24 -0.00501 0.00776 0.00608
F25 -0.00469 -0.00921 0.00442
F26 0.00157 -0.00252 0.00001
F27 -0.00938 -0.01892 -0.00356
F28 0.00613 -0.01521 -0.00330
F29 0.00007 -0.00257 0.00444
F30 -0.00009 -0.00232 -0.00954
F31 -0.00012 0.00819 -0.01042
F32 -0.00020 0.00684 0.00575
F33 -0.00107 -0.00162 0.00168
F34 0.00059 -0.00299 0.00217
F35 0.08671 0.10074 0.00150
F36 -0.08468 0.10252 0.01054
F37 0.00768 0.01116 0.00638
F38 -0.00222 0.00208 -0.00149
F39 0.09104 0.10010 0.00172
F40 -0.08287 0.10520 0.00954
F41 0.00501 0.00803 0.00681
F42 -0.00331 0.00345 -0.00108
V1 -0.00359 0.02112 -0.00266
V2 -0.00072 -0.02622 -0.00519
V3 -0.01321 -0.52873 0.00684
V4 0.00126 0.05058 0.00480
V5 -0.00084 0.02611 -0.00330
V6 -0.00112 -0.02564 -0.00029
Mn1 0.00475 0.00313 0.00601
Mn2 0.02206 0.03663 -0.03228
Pd1 -0.00337 0.00228 0.00422
Pd2 -0.01731 0.03117 -0.02997
Pd3 0.01608 0.02952 -0.02572
Pd4 -0.01973 0.03223 -0.03142

V3 moved by -0.00008 -0.01500 -0.00001
F1 -0.00128 -0.01558 -0.00866
F2 -0.00022 0.00053 -0.00951
F3 -0.00063 -0.00097 -0.01028
F4 -0.00002 0.00515 0.00832
F5 0.00093 0.00037 0.00278
F6 -0.00231 0.00338 -0.00447
F7 0.00600 0.01095 -0.00457
F8 -0.00195 0.00266 0.00008
F9 0.00777 0.01742 0.00397
F10 -0.00519 0.01820 0.00366
F11 0.00195 0.00328 -0.00026
F12 -0.00856 0.01390 -0.00567
F13 -0.00568 -0.00669 0.00212
F14 0.00794 -0.00878 -0.01016
F15 -0.00042 0.00122 0.00207
F16 -0.00215 -0.01637 -0.03789
F17 -0.00004 0.00615 -0.00457
F18 -0.00006 -0.00210 0.00315
F19 0.00192 0.00619 -0.00762
F20 0.00184 0.00057 0.00264
F21 0.00384 0.00636 -0.00083
F22 -0.00504 0.00852 -0.00413
F23 -0.00279 -0.00297 0.00198
F24 0.00762 -0.01065 -0.00657
F25 0.00249 0.00524 -0.00293
F26 -0.00505 0.00671 -0.00061
F27 0.00693 0.01621 0.00380
F28 -0.00875 0.01808 0.00383
F29 -0.00028 0.00261 0.00872
F30 -0.00018 0.00338 -0.00479
F31 0.00070 -0.00690 -0.00413
F32 0.00057 -0.00840 0.00790
F33 0.00137 0.00158 -0.00110
F34 -0.00080 0.00331 -0.00260
F35 -0.09191 -0.10241 -0.00106
F36 0.07908 -0.10042 -0.00951
F37 -0.00481 -0.00730 -0.00674
F38 0.00332 -0.00426 0.00033
F39 -0.08342 -0.09719 -0.00156
F40 0.08799 -0.10643 -0.00986
F41 -0.00807 -0.01157 -0.00693
F42 0.00165 -0.00115 0.00286
V1 0.00359 -0.02111 0.00266
V2 0.00072 0.02620 0.00517
V3 0.01182 0.52662 -0.00768
V4 -0.00105 -0.05131 -0.00610
V5 0.00230 -0.02365 0.00396
V6 0.00087 0.02637 0.00162
Mn1 -0.00605 -0.00306 -0.00541
Mn2 -0.02097 -0.03676 0.03189
Pd1 0.00265 -0.00204 -0.00383
Pd2 0.01822 -0.03145 0.02979
Pd3 -0.01590 -0.02946 0.02552
Pd4 0.01951 -0.03222 0.03122

V3 moved by 0.00495 0.00696 0.01233
F1 0.01503 0.02429 0.28783
F2 0.00010 -0.00040 -0.01736
F3 -0.00113 0.00187 -0.01034
F4 0.00018 -0.00274 0.00740
F5 -0.00121 -0.00331 -0.00509
F6 0.00062 0.00362 0.00143
F7 -0.00146 -0.00104 0.00008
F8 0.00395 -0.00644 -0.00060
F9 0.00137 -0.00039 0.00052
F10 0.00313 -0.00957 -0.00086
F11 -0.00416 -0.00602 -0.00082
F12 -0.00230 0.00317 -0.00135
F13 0.00124 -0.00471 -0.00517
F14 -0.00441 0.00989 0.00726
F15 -0.00030 -0.00006 -0.00385
F16 0.01686 0.02826 0.30591
F17 0.00053 -0.00190 -0.00586
F18 0.00000 0.00100 0.00207
F19 0.00234 0.00226 0.00466
F20 -0.00117 -0.00318 -0.00539
F21 -0.00120 -0.00177 -0.00201
F22 0.00120 -0.00168 -0.00023
F23 0.00358 -0.00111 -0.00551
F24 -0.00078 0.00614 0.00267
F25 -0.00117 -0.00233 0.00067
F26 0.00035 -0.00113 -0.00109
F27 -0.00184 -0.00475 0.00070
F28 0.00202 -0.00551 0.00013
F29 -0.00026 -0.00095 0.00278
F30 -0.00045 -0.00046 -0.01139
F31 -0.00429 0.00395 -0.01094
F32 -0.00464 0.00264 0.00465
F33 -0.00326 0.00005 0.00209
F34 -0.00205 -0.00080 0.00241
F35 0.06901 0.06317 0.03270
F36 -0.00119 0.01704 0.03063
F37 -0.00067 0.00846 0.00030
F38 -0.00133 -0.00578 -0.00767
F39 0.06869 0.06016 0.03188
F40 -0.00533 0.02403 0.03060
F41 -0.00159 0.00681 0.00195
F42 -0.00269 -0.00424 -0.00683
V1 0.00091 0.00670 0.01691
V2 0.00876 -0.01072 0.00964
V3 -0.17246 -0.24328 -0.67099
V4 -0.00540 0.01713 -0.00091
V5 0.00361 0.00918 0.01720
V6 0.00533 -0.01069 0.01278
Mn1 0.00543 0.01720 0.02004
Mn2 0.00669 0.01365 -0.02977
Pd1 -0.00389 0.01121 0.01190
Pd2 0.00160 -0.00799 -0.01110
Pd3 0.00469 0.01068 -0.02251
Pd4 0.00341 -0.00959 -0.01216

V3 moved by -0.00495 -0.00696 -0.01233
F1 -0.01408 -0.02462 -0.29757
F2 0.00011 0.00033 0.00429
F3 0.00073 -0.00028 -0.00335
F4 -0.00076 0.00146 0.00715
F5 0.00143 0.00300 0.00557
F6 -0.00091 -0.00358 -0.00203
F7 0.00196 0.00391 -0.00108
F8 -0.00053 0.00091 0.00116
F9 0.00167 0.00395 -0.00041
F10 -0.00144 0.00721 -0.00098
F11 0.00113 0.00209 0.00132
F12 -0.00049 0.00157 0.00002
F13 -0.00405 0.00085 0.00551
F14 0.00323 -0.00761 -0.00602
F15 0.00031 0.00070 0.01657
F16 -0.01722 -0.02906 -0.29392
F17 -0.00072 0.00230 -0.00572
F18 0.00020 -0.00143 0.00953
F19 -0.00358 -0.00235 -0.00489
F20 0.00240 0.00323 0.00560
F21 0.00340 0.00572 0.00052
F22 0.00234 -0.00260 0.00085
F23 -0.00119 0.00385 0.00526
F24 0.00344 -0.00911 -0.00321
F25 -0.00108 -0.00170 0.00086
F26 -0.00383 0.00531 0.00050
F27 -0.00061 0.00196 -0.00046
F28 -0.00465 0.00843 0.00041
F29 0.00005 0.00099 0.01043
F30 0.00017 0.00152 -0.00300
F31 0.00492 -0.00268 -0.00364
F32 0.00498 -0.00417 0.00902
F33 0.00354 -0.00009 -0.00150
F34 0.00185 0.00113 -0.00285
F35 -0.06851 -0.06141 -0.03156
F36 0.00551 -0.02345 -0.02944
F37 0.00353 -0.00450 -0.00063
F38 0.00237 0.00360 0.00645
F39 -0.06651 -0.06056 -0.03244
F40 0.00030 -0.01661 -0.03105
F41 -0.00145 -0.01042 -0.00207
F42 0.00109 0.00655 0.00867
V1 -0.00091 -0.00657 -0.01705
V2 -0.00865 0.01054 -0.00963
V3 0.17060 0.24007 0.66941
V4 0.00567 -0.01784 -0.00038
V5 -0.00217 -0.00686 -0.01639
V6 -0.00569 0.01158 -0.01149
Mn1 -0.00673 -0.01713 -0.01944
Mn2 -0.00531 -0.01361 0.02915
Pd1 0.00315 -0.01097 -0.01150
Pd2 -0.00098 0.00787 0.01060
Pd3 -0.00475 -0.01084 0.02254
Pd4 -0.00329 0.00945 0.01230

V4 moved by 0.01500 0.00001 -0.00002
F1 0.00145 -0.00070 0.00753
F2 -0.00128 -0.00020 -0.00737
F3 -0.00056 0.00080 -0.00733
F4 0.02084 -0.00537 0.06190
F5 0.00040 -0.00002 0.00001
F6 0.00567 0.00040 -0.00114
F7 -0.00469 -0.00208 0.00230
F8 -0.00089 -0.00142 0.00137
F9 0.04377 0.00632 -0.01804
F10 0.04191 -0.00535 0.01559
F11 -0.00418 -0.00316 -0.00046
F12 -0.00677 0.00724 -0.00346
F13 -0.00209 -0.00237 0.00039
F14 -0.00246 0.00328 0.00186
F15 -0.00139 0.00044 0.00650
F16 0.00136 -0.00038 -0.00633
F17 0.01871 0.00346 -0.05384
F18 -0.00037 -0.00055 0.00573
F19 0.00938 0.00120 0.00234
F20 0.00088 0.00006 -0.00011
F21 -0.00128 0.00091 -0.00186
F22 -0.00334 0.00164 -0.00267
F23 0.00047 0.00076 0.00011
F24 -0.00182 0.00186 0.00167
F25 -0.00758 -0.00729 0.00489
F26 -0.00460 0.00349 0.00028
F27 0.11088 0.06461 -0.01022
F28 0.10454 -0.06553 0.01085
F29 -0.00589 -0.00016 0.00498
F30 -0.00591 0.00062 -0.00706
F31 -0.00045 0.00040 -0.00754
F32 -0.00052 -0.00078 0.00689
F33 -0.00692 0.00008 0.00258
F34 -0.01217 0.00053 -0.00153
F35 0.00635 0.00886 -0.00212
F36 0.00616 -0.00880 0.00269
F37 -0.00183 -0.00212 -0.00269
F38 0.00033 -0.00092 -0.00102
F39 0.00354 0.00378 -0.00050
F40 0.00254 -0.00322 0.00092
F41 -0.00420 -0.00573 -0.00245
F42 -0.00097 0.00120 0.00043
V1 0.02115 0.00100 0.00314
V2 0.00544 0.00045 0.00025
V3 -0.01890 -0.00001 -0.00047
V4 -0.37452 0.00276 -0.00671
V5 0.02123 0.00013 -0.00081
V6 0.00577 0.00183 0.00070
Mn1 -0.00116 -0.00076 0.00298
Mn2 0.01330 -0.03101 -0.02905
Pd1 -0.00069 0.00093 -0.00132
Pd2 0.01020 0.02610 0.02320
Pd3 0.01160 -0.02518 -0.02281
Pd4 0.00958 0.02799 0.02681

V4 moved by -0.01500 -0.00001 0.00002
F1 -0.00117 -0.00036 0.00683
F2 0.00149 0.00015 -0.00587
F3 0.00015 0.00077 -0.00639
F4 -0.01907 0.00383 -0.04451
F5 -0.00018 -0.00030 0.00042
F6 -0.00568 -0.00037 0.00059
F7 0.00517 0.00489 -0.00324
F8 0.00437 -0.00418 -0.00076
F9 -0.04369 -0.00606 0.01771
F10 -0.04311 0.00635 -0.01688
F11 0.00108 -0.00087 0.00101
F12 0.00402 -0.00257 0.00221
F13 -0.00077 -0.00150 -0.00004
F14 0.00128 -0.00097 -0.00060
F15 0.00140 0.00019 0.00643
F16 -0.00136 -0.00024 -0.00653
F17 -0.01669 -0.00275 0.03923
F18 0.00055 0.00013 0.00593
F19 -0.01039 -0.00126 -0.00262
F20 0.00034 0.00000 0.00038
F21 0.00354 0.00312 0.00031
F22 0.00688 -0.00589 0.00325
F23 0.00196 0.00200 -0.00037
F24 0.00439 -0.00472 -0.00215
F25 0.00534 0.00325 -0.00341
F26 0.00108 0.00074 -0.00091
F27 -0.10693 -0.05979 0.01094
F28 -0.10135 0.06104 -0.01079
F29 0.00566 0.00020 0.00792
F30 0.00563 0.00044 -0.00703
F31 0.00102 0.00089 -0.00701
F32 0.00091 -0.00078 0.00676
F33 0.00692 -0.00010 -0.00199
F34 0.01170 -0.00024 0.00106
F35 -0.00328 -0.00489 0.00160
F36 -0.00344 0.00421 -0.00143
F37 0.00468 0.00599 0.00234
F38 0.00077 -0.00125 -0.00013
F39 -0.00397 -0.00653 0.00146
F40 -0.00598 0.00878 -0.00149
F41 0.00112 0.00206 0.00221
F42 -0.00070 0.00110 0.00136
V1 -0.02116 -0.00096 -0.00272
V2 -0.00538 -0.00050 -0.00020
V3 0.01744 -0.00252 -0.00017
V4 0.36421 -0.00368 0.00546
V5 -0.01979 0.00234 0.00104
V6 -0.00596 -0.00109 0.00052
Mn1 -0.00014 0.00083 -0.00240
Mn2 -0.01203 0.03113 0.02856
Pd1 -0.00004 -0.00069 0.00171
Pd2 -0.00948 -0.02623 -0.02354
Pd3 -0.01164 0.02509 0.02279
Pd4 -0.00972 -0.02823 -0.02683

V4 moved by 0.00008 0.01500 0.00001
F1 0.00036 -0.00430 0.00870
F2 0.00007 0.00129 -0.00964
F3 -0.00054 0.00002 -0.00844
F4 -0.00339 0.01452 -0.02632
F5 0.00080 -0.00084 0.00205
F6 0.00186 -0.00134 -0.00460
F7 0.00611 0.01008 -0.00473
F8 -0.00190 0.00158 0.00116
F9 0.02144 0.03517 -0.01019
F10 -0.01888 0.03599 -0.01332
F11 0.00217 0.00227 0.00063
F12 -0.00675 0.01115 -0.00442
F13 -0.00388 -0.00542 0.00028
F14 0.00394 -0.00722 -0.00452
F15 -0.00017 0.00172 0.00362
F16 0.00014 -0.00413 -0.00462
F17 0.00244 0.01609 -0.04593
F18 -0.00009 -0.00121 0.00365
F19 -0.00308 -0.00368 -0.00706
F20 0.00137 -0.00061 0.00185
F21 0.00477 0.00640 -0.00031
F22 -0.00409 0.00652 -0.00401
F23 -0.00146 -0.00241 -0.00013
F24 0.00588 -0.00956 -0.00479
F25 0.00519 0.00780 -0.00522
F26 -0.00532 0.00626 -0.00001
F27 0.08038 0.09483 -0.00194
F28 -0.07515 0.09943 -0.00514
F29 -0.00002 0.00439 0.00871
F30 -0.00010 0.00493 -0.00437
F31 0.00034 -0.00229 -0.00512
F32 0.00037 -0.00362 0.00868
F33 -0.00229 -0.00116 0.00108
F34 0.00481 -0.00208 -0.00076
F35 -0.00672 -0.01450 0.00394
F36 0.00903 -0.01691 0.00385
F37 -0.00320 -0.00631 -0.00463
F38 0.00244 -0.00411 -0.00087
F39 -0.00777 -0.01526 0.00369
F40 0.00605 -0.01224 0.00278
F41 -0.00659 -0.01189 -0.00569
F42 0.00107 -0.00196 0.00076
V1 0.00027 -0.02585 0.00317
V2 0.00098 0.01532 0.00107
V3 -0.00114 0.04970 -0.00768
V4 -0.00287 -0.38069 0.02848
V5 0.00038 -0.02475 0.00163
V6 0.00135 0.01703 0.00147
Mn1 -0.00519 0.00243 -0.00291
Mn2 -0.01772 0.03483 0.03400
Pd1 0.00218 0.00220 -0.00197
Pd2 0.01302 0.02646 0.02263
Pd3 -0.01366 0.02526 0.02332
Pd4 0.01275 0.03067 0.02815

V4 moved by -0.00008 -0.01500 -0.00001
F1 -0.00009 0.00325 0.00566
F2 0.00014 -0.00133 -0.00353
F3 0.00014 0.00157 -0.00526
F4 0.00362 -0.01677 0.04464
F5 -0.00058 0.00052 -0.00161
F6 -0.00207 0.00138 0.00405
F7 -0.00567 -0.00735 0.00379
F8 0.00535 -0.00714 -0.00058
F9 -0.02187 -0.03526 0.00961
F10 0.01705 -0.03449 0.01220
F11 -0.00524 -0.00625 -0.00011
F12 0.00404 -0.00654 0.00315
F13 0.00102 0.00154 0.00006
F14 -0.00507 0.00946 0.00572
F15 0.00018 -0.00110 0.00923
F16 -0.00014 0.00351 -0.00823
F17 -0.00177 -0.01473 0.03069
F18 0.00028 0.00080 0.00798
F19 0.00192 0.00359 0.00671
F20 -0.00014 0.00068 -0.00159
F21 -0.00255 -0.00241 -0.00120
F22 0.00759 -0.01070 0.00459
F23 0.00390 0.00518 -0.00012
F24 -0.00328 0.00666 0.00429
F25 -0.00740 -0.01177 0.00670
F26 0.00183 -0.00207 -0.00059
F27 -0.07563 -0.09228 0.00282
F28 0.07994 -0.10240 0.00520
F29 -0.00019 -0.00435 0.00442
F30 -0.00017 -0.00387 -0.00994
F31 0.00024 0.00359 -0.00943
F32 0.00001 0.00205 0.00497
F33 0.00254 0.00112 -0.00050
F34 -0.00506 0.00240 0.00031
F35 0.00977 0.01841 -0.00446
F36 -0.00632 0.01234 -0.00256
F37 0.00605 0.01021 0.00430
F38 -0.00133 0.00192 -0.00029
F39 0.00735 0.01256 -0.00273
F40 -0.00948 0.01774 -0.00335
F41 0.00357 0.00833 0.00552
F42 -0.00275 0.00427 0.00104
V1 -0.00029 0.02588 -0.00315
V2 -0.00096 -0.01535 -0.00101
V3 -0.00030 -0.05221 0.00704
V4 -0.00591 0.38044 -0.03005
V5 0.00106 0.02725 -0.00100
V6 -0.00162 -0.01632 -0.00024
Mn1 0.00389 -0.00237 0.00349
Mn2 0.01869 -0.03472 -0.03440
Pd1 -0.00291 -0.00197 0.00236
Pd2 -0.01212 -0.02668 -0.02298
Pd3 0.01386 -0.02532 -0.02345
Pd4 -0.01312 -0.03090 -0.02818

V4 moved by 0.00495 0.00696 0.01233
F1 0.00075 -0.00254 0.00838
F2 -0.00017 0.00036 -0.01275
F3 -0.00095 0.00102 -0.01999
F4 0.03830 -0.02310 0.27228
F5 -0.00018 0.00237 -0.00240
F6 -0.00002 -0.00651 -0.00199
F7 0.00323 0.00275 -0.00234
F8 -0.00084 0.00300 -0.00204
F9 0.02409 0.02088 0.01234
F10 0.00405 0.01581 0.02283
F11 -0.00345 0.00152 -0.00323
F12 -0.00811 0.00605 -0.00402
F13 -0.00161 -0.00156 -0.00059
F14 0.00346 -0.00659 -0.00401
F15 -0.00092 0.00066 0.00065
F16 0.00053 -0.00234 -0.00495
F17 -0.02202 -0.02357 0.23928
F18 -0.00014 -0.00009 -0.00807
F19 0.00372 -0.00830 -0.00174
F20 -0.00002 0.00245 -0.00243
F21 0.00152 0.00672 -0.00401
F22 -0.00471 0.00176 -0.00345
F23 0.00081 0.00144 -0.00097
F24 0.00465 -0.00764 -0.00414
F25 0.00392 -0.00011 -0.00201
F26 -0.00270 0.00758 -0.00342
F27 0.07651 0.07091 0.01725
F28 -0.00646 0.03214 0.02329
F29 -0.00159 0.00239 0.00726
F30 -0.00292 0.00280 -0.00647
F31 -0.00058 -0.00079 -0.00987
F32 -0.00020 -0.00219 0.00433
F33 -0.00319 -0.00129 0.00185
F34 -0.00166 -0.00198 -0.00002
F35 -0.00161 -0.00527 0.00226
F36 0.00756 -0.01318 0.00386
F37 -0.00403 -0.00678 -0.00537
F38 0.00047 -0.00012 -0.00185
F39 -0.00362 -0.00816 0.00275
F40 0.00444 -0.00828 0.00280
F41 -0.00695 -0.01126 -0.00534
F42 -0.00103 0.00232 -0.00038
V1 0.00365 -0.01476 0.01237
V2 0.00296 0.00827 0.01756
V3 -0.00703 0.02728 -0.00653
V4 -0.12435 -0.15291 -0.61132
V5 0.01181 -0.01197 0.01138
V6 0.00256 0.00925 0.01863
Mn1 0.00121 -0.01073 0.01001
Mn2 -0.01541 0.02386 0.00259
Pd1 -0.00103 -0.00796 0.00637
Pd2 0.01700 0.03301 0.01576
Pd3 -0.00969 0.01528 0.00159
Pd4 0.01999 0.03809 0.01801

V4 moved by -0.00495 -0.00696 -0.01233
F1 -0.00048 0.00149 0.00597
F2 0.00037 -0.00040 -0.00042
F3 0.00057 0.00058 0.00645
F4 -0.04039 0.02675 -0.27702
F5 0.00040 -0.00270 0.00283
F6 -0.00018 0.00665 0.00139
F7 -0.00277 0.00006 0.00136
F8 0.00429 -0.00858 0.00262
F9 -0.02336 -0.01976 -0.01219
F10 -0.00205 -0.01830 -0.02479
F11 0.00042 -0.00552 0.00377
F12 0.00546 -0.00139 0.00275
F13 -0.00126 -0.00234 0.00097
F14 -0.00461 0.00881 0.00520
F15 0.00094 -0.00004 0.01220
F16 -0.00053 0.00172 -0.00789
F17 0.01843 0.02009 -0.23590
F18 0.00033 -0.00035 0.01957
F19 -0.00482 0.00815 0.00149
F20 0.00125 -0.00238 0.00270
F21 0.00069 -0.00271 0.00250
F22 0.00812 -0.00594 0.00403
F23 0.00162 0.00132 0.00068
F24 -0.00201 0.00472 0.00364
F25 -0.00614 -0.00393 0.00355
F26 -0.00079 -0.00337 0.00282
F27 -0.07439 -0.06965 -0.01842
F28 0.00319 -0.02817 -0.02234
F29 0.00137 -0.00234 0.00592
F30 0.00268 -0.00175 -0.00789
F31 0.00116 0.00214 -0.00473
F32 0.00057 0.00057 0.00939
F33 0.00345 0.00125 -0.00127
F34 0.00135 0.00230 -0.00041
F35 0.00470 0.00928 -0.00278
F36 -0.00485 0.00856 -0.00258
F37 0.00687 0.01067 0.00501
F38 0.00065 -0.00207 0.00071
F39 0.00316 0.00538 -0.00179
F40 -0.00787 0.01380 -0.00335
F41 0.00391 0.00769 0.00518
F42 -0.00065 -0.00002 0.00214
V1 -0.00354 0.01469 -0.01238
V2 -0.00293 -0.00825 -0.01771
V3 0.00558 -0.02978 0.00588
V4 0.12772 0.14879 0.61540
V5 -0.01052 0.01451 -0.01075
V6 -0.00284 -0.00855 -0.01723
Mn1 -0.00252 0.01082 -0.00944
Mn2 0.01657 -0.02397 -0.00338
Pd1 0.00031 0.00821 -0.00599
Pd2 -0.01610 -0.03305 -0.01612
Pd3 0.00974 -0.01521 -0.00142
Pd4 -0.02029 -0.03847 -0.01792

Mn1 moved by 0.01500 0.00001 -0.00002
F1 0.00048 -0.00159 0.00494
F2 -0.00084 -0.00326 -0.00456
F3 -0.00227 0.00519 -0.00432
F4 -0.00016 0.00074 0.00478
F5 0.17552 -0.00171 0.07689
F6 0.00000 0.00005 -0.00061
F7 -0.00258 -0.00155 0.00031
F8 -0.00375 -0.00210 0.00071
F9 0.00205 0.00282 0.00039
F10 0.00049 -0.00032 -0.00052
F11 -0.00061 -0.00573 -0.00174
F12 0.00021 -0.00102 0.00002
F13 -0.00845 -0.00312 0.00053
F14 -0.00271 0.00328 0.00177
F15 -0.00117 -0.00274 0.00818
F16 0.00031 -0.00143 -0.00863
F17 -0.00006 0.00151 -0.00815
F18 -0.00147 0.00488 0.00863
F19 -0.00075 -0.00005 -0.00033
F20 0.15673 -0.00180 0.06909
F21 0.00303 -0.00177 -0.00291
F22 0.00363 -0.00538 0.00099
F23 -0.00611 0.00013 0.00018
F24 -0.00143 0.00108 0.00049
F25 -0.00366 -0.00501 0.00171
F26 -0.00683 0.00254 0.00017
F27 -0.00062 -0.00024 0.00035
F28 -0.00170 0.00255 0.00052
F29 -0.00100 -0.00084 0.00974
F30 -0.00103 -0.00037 -0.00416
F31 -0.00055 0.00193 -0.00372
F32 -0.00062 0.00046 0.01075
F33 0.00007 -0.00004 0.00090
F34 -0.00025 0.00008 0.00057
F35 0.00122 0.00104 0.00000
F36 0.00224 -0.00373 0.00079
F37 0.00313 0.00481 0.00060
F38 0.03037 -0.02314 -0.01849
F39 -0.00061 -0.00244 0.00071
F40 -0.00078 0.00129 -0.00016
F41 -0.00004 0.00060 0.00091
F42 0.03304 -0.02265 -0.02030
V1 0.01303 0.02155 -0.01133
V2 0.01241 -0.01841 -0.01442
V3 -0.00222 0.00414 0.00460
V4 -0.00036 -0.00489 0.00438
V5 0.01588 0.02267 -0.01045
V6 0.01280 -0.01804 -0.01343
Mn1 -0.49795 0.04919 -0.06764
Mn2 0.00212 -0.00001 -0.00256
Pd1 0.08302 0.00143 -0.01074
Pd2 -0.00081 -0.00030 -0.00190
Pd3 0.00099 -0.00003 -0.00153
Pd4 -0.00133 -0.00029 -0.00201

Mn1 moved by -0.01500 -0.00001 0.00002
F1 -0.00020 0.00052 0.00941
F2 0.00106 0.00316 -0.00858
F3 0.00194 -0.00358 -0.00921
F4 -0.00040 -0.00202 0.00976
F5 -0.15924 0.00124 -0.06903
F6 -0.00029 -0.00001 0.00004
F7 0.00303 0.00434 -0.00128
F8 0.00717 -0.00340 -0.00016
F9 0.00098 0.00071 -0.00029
F10 0.00119 -0.00201 -0.00128
F11 -0.00241 0.00181 0.00215
F12 -0.00296 0.00569 -0.00131
F13 0.00559 -0.00070 -0.00016
F14 0.00167 -0.00116 -0.00063
F15 0.00117 0.00341 0.00464
F16 -0.00032 0.00082 -0.00421
F17 -0.00015 -0.00113 -0.00344
F18 0.00164 -0.00530 0.00284
F19 -0.00047 -0.00003 0.00007
F20 -0.17111 0.00197 -0.07639
F21 -0.00087 0.00568 0.00153
F22 -0.00011 0.00114 -0.00038
F23 0.00854 0.00257 -0.00044
F24 0.00397 -0.00391 -0.00097
F25 0.00143 0.00098 -0.00019
F26 0.00337 0.00159 -0.00074
F27 -0.00183 -0.00254 -0.00012
F28 -0.00092 0.00037 -0.00001
F29 0.00080 0.00088 0.00344
F30 0.00075 0.00143 -0.01022
F31 0.00104 -0.00058 -0.01081
F32 0.00104 -0.00207 0.00288
F33 0.00023 0.00001 -0.00033
F34 0.00003 0.00023 -0.00101
F35 0.00187 0.00297 -0.00052
F36 0.00050 -0.00092 0.00051
F37 -0.00027 -0.00099 -0.00097
F38 -0.02885 0.01988 0.01676
F39 0.00016 -0.00034 0.00025
F40 -0.00268 0.00428 -0.00042
F41 -0.00297 -0.00407 -0.00098
F42 -0.03503 0.02603 0.02272
V1 -0.01317 -0.02137 0.01121
V2 -0.01294 0.01858 0.01418
V3 0.00076 -0.00665 -0.00524
V4 0.00065 0.00419 -0.00564
V5 -0.01429 -0.02035 0.01121
V6 -0.01256 0.01855 0.01499
Mn1 0.49615 -0.04903 0.06827
Mn2 -0.00084 -0.00002 0.00200
Pd1 -0.08374 -0.00121 0.01108
Pd2 0.00157 0.00010 0.00155
Pd3 -0.00098 -0.00001 0.00151
Pd4 0.00131 0.00025 0.00198

Mn1 moved by 0.00008 0.01500 0.00001
F1 -0.00095 -0.00143 0.00029
F2 -0.00350 -0.00370 -0.00344
F3 0.00453 -0.00378 -0.00815
F4 0.00080 -0.00167 0.01346
F5 -0.00073 0.02457 0.00656
F6 -0.00070 -0.00082 0.00002
F7 -0.00665 -0.00694 0.00247
F8 -0.00487 0.00220 -0.00040
F9 0.00138 0.00124 0.00070
F10 0.00068 -0.00126 0.00040
F11 -0.01584 -0.00108 -0.00848
F12 0.00180 -0.00597 0.00214
F13 0.00538 0.00335 0.00140
F14 0.00527 -0.00808 -0.00377
F15 -0.00340 -0.00302 0.00871
F16 -0.00119 -0.00124 -0.01317
F17 -0.00021 -0.00064 -0.00009
F18 0.00563 -0.00621 0.00235
F19 -0.00015 -0.00113 0.00004
F20 0.00179 0.02470 0.00746
F21 -0.01078 0.00289 -0.01195
F22 0.00488 -0.01004 0.00295
F23 0.00805 0.00636 0.00133
F24 0.00786 -0.01036 -0.00345
F25 -0.00773 -0.01069 0.00406
F26 -0.00861 0.00706 -0.00110
F27 -0.00130 -0.00183 0.00108
F28 -0.00098 0.00107 0.00147
F29 -0.00239 -0.00189 0.01379
F30 -0.00226 -0.00143 -0.00009
F31 0.00238 -0.00225 -0.01553
F32 0.00246 -0.00331 -0.00180
F33 0.00075 -0.00077 0.00003
F34 -0.00061 -0.00107 -0.00038
F35 0.00106 0.00157 -0.00191
F36 0.00126 -0.00267 -0.00024
F37 -0.00162 -0.00619 -0.00364
F38 -0.01264 0.06490 0.06126
F39 -0.00090 -0.00203 -0.00082
F40 -0.00187 0.00244 -0.00125
F41 -0.00490 -0.00958 -0.00377
F42 -0.02007 0.07555 0.07709
V1 0.03592 0.03677 -0.02023
V2 -0.03182 0.03547 0.02157
V3 0.00272 0.00184 0.01748
V4 -0.00068 0.00204 -0.01473
V5 0.03846 0.03784 -0.01883
V6 -0.03127 0.03518 0.02255
Mn1 0.04583 -0.26912 -0.13415
Mn2 0.00066 0.00742 0.00055
Pd1 -0.00151 -0.01429 -0.00210
Pd2 0.00057 0.00694 0.00078
Pd3 -0.00016 0.00544 0.00057
Pd4 0.00016 0.00765 0.00092

Mn1 moved by -0.00008 -0.01500 -0.00001
F1 0.00121 0.00038 0.01407
F2 0.00364 0.00363 -0.00963
F3 -0.00496 0.00537 -0.00542
F4 -0.00138 0.00038 0.00109
F5 0.00003 -0.02492 -0.00660
F6 0.00040 0.00086 -0.00060
F7 0.00709 0.00968 -0.00342
F8 0.00841 -0.00786 0.00100
F9 0.00164 0.00228 -0.00062
F10 0.00099 -0.00106 -0.00219
F11 0.01208 -0.00437 0.01050
F12 -0.00449 0.01060 -0.00343
F13 -0.00835 -0.00734 -0.00108
F14 -0.00636 0.01025 0.00494
F15 0.00346 0.00367 0.00407
F16 0.00119 0.00061 0.00032
F17 0.00000 0.00105 -0.01152
F18 -0.00531 0.00576 0.00913
F19 -0.00107 0.00105 -0.00030
F20 0.00032 -0.02461 -0.00675
F21 0.01366 0.00238 0.00894
F22 -0.00142 0.00586 -0.00235
F23 -0.00552 -0.00348 -0.00153
F24 -0.00524 0.00747 0.00295
F25 0.00552 0.00671 -0.00255
F26 0.00504 -0.00277 0.00048
F27 -0.00115 -0.00094 -0.00083
F28 -0.00163 0.00184 -0.00098
F29 0.00218 0.00195 -0.00062
F30 0.00199 0.00248 -0.01426
F31 -0.00181 0.00356 0.00097
F32 -0.00210 0.00173 0.01545
F33 -0.00046 0.00073 0.00053
F34 0.00038 0.00139 -0.00005
F35 0.00201 0.00243 0.00139
F36 0.00147 -0.00198 0.00152
F37 0.00447 0.01008 0.00330
F38 0.01595 -0.07103 -0.06784
F39 0.00046 -0.00074 0.00178
F40 -0.00158 0.00314 0.00068
F41 0.00188 0.00604 0.00366
F42 0.01625 -0.06981 -0.06972
V1 -0.03567 -0.03678 0.01998
V2 0.03203 -0.03544 -0.02184
V3 -0.00417 -0.00435 -0.01812
V4 0.00096 -0.00273 0.01348
V5 -0.03731 -0.03537 0.01967
V6 0.03075 -0.03452 -0.02097
Mn1 -0.04709 0.26997 0.13460
Mn2 0.00064 -0.00750 -0.00113
Pd1 0.00078 0.01453 0.00249
Pd2 0.00016 -0.00719 -0.00118
Pd3 0.00017 -0.00543 -0.00057
Pd4 -0.00016 -0.00764 -0.00090

Mn1 moved by 0.00495 0.00696 0.01233
F1 -0.00133 -0.00262 -0.00218
F2 -0.00088 -0.00152 0.00294
F3 0.00388 -0.00187 0.00064
F4 -0.00070 0.00064 0.00533
F5 0.10545 0.01532 0.07370
F6 -0.00034 -0.00037 -0.00020
F7 0.00027 0.00091 0.00063
F8 0.00030 -0.00141 0.00198
F9 0.00095 0.00120 -0.00106
F10 0.00095 -0.00115 -0.00252
F11 0.00285 0.00109 0.00775
F12 -0.00086 0.00143 0.00044
F13 0.00302 0.00122 0.00306
F14 0.00538 -0.00715 -0.00291
F15 -0.00065 -0.00115 0.01487
F16 -0.00155 -0.00244 -0.01576
F17 -0.00032 0.00130 -0.00758
F18 0.00368 -0.00392 0.01346
F19 -0.00045 -0.00054 -0.00040
F20 0.09827 0.01582 0.07228
F21 0.00665 0.00557 0.00795
F22 0.00207 -0.00261 0.00130
F23 0.00595 0.00474 0.00354
F24 0.00821 -0.01004 -0.00212
F25 -0.00079 -0.00215 0.00179
F26 -0.00293 0.00344 0.00128
F27 -0.00179 -0.00169 -0.00100
F28 -0.00147 0.00174 -0.00125
F29 -0.00004 0.00042 0.00858
F30 -0.00015 0.00077 -0.00491
F31 0.00277 -0.00263 -0.01299
F32 0.00239 -0.00345 0.00048
F33 0.00068 -0.00039 -0.00072
F34 -0.00010 -0.00035 -0.00151
F35 0.00032 0.00056 -0.00283
F36 0.00100 -0.00268 -0.00117
F37 -0.00110 -0.00498 -0.00225
F38 -0.00194 0.06611 0.08615
F39 -0.00136 -0.00260 -0.00188
F40 -0.00217 0.00251 -0.00222
F41 -0.00429 -0.00818 -0.00256
F42 -0.00847 0.07934 0.10608
V1 -0.00349 -0.00479 -0.01808
V2 -0.03358 0.03691 0.00511
V3 0.00502 0.00662 0.02481
V4 0.00183 -0.00337 0.00479
V5 -0.00093 -0.00082 -0.01703
V6 -0.03417 0.03886 0.00262
Mn1 -0.19750 -0.21923 -0.34332
Mn2 -0.00074 0.00410 0.00540
Pd1 0.04051 -0.00740 -0.01978
Pd2 0.00164 0.00362 0.00347
Pd3 -0.00103 0.00295 0.00383
Pd4 0.00111 0.00430 0.00394

Mn1 moved by -0.00495 -0.00696 -0.01233
F1 0.00158 0.00154 0.01647
F2 0.00106 0.00146 -0.01597
F3 -0.00429 0.00345 -0.01432
F4 0.00012 -0.00194 0.00925
F5 -0.09810 -0.01608 -0.07141
F6 0.00005 0.00040 -0.00037
F7 0.00013 0.00179 -0.00158
F8 0.00316 -0.00420 -0.00140
F9 0.00208 0.00231 0.00113
F10 0.00073 -0.00116 0.00072
F11 -0.00604 -0.00510 -0.00737
F12 -0.00184 0.00314 -0.00172
F13 -0.00596 -0.00517 -0.00275
F14 -0.00647 0.00933 0.00406
F15 0.00067 0.00179 -0.00213
F16 0.00156 0.00185 0.00297
F17 0.00013 -0.00090 -0.00404
F18 -0.00346 0.00349 -0.00182
F19 -0.00077 0.00048 0.00012
F20 -0.10436 -0.01537 -0.07412
F21 -0.00432 -0.00149 -0.00933
F22 0.00139 -0.00153 -0.00071
F23 -0.00343 -0.00192 -0.00376
F24 -0.00561 0.00714 0.00164
F25 -0.00139 -0.00179 -0.00029
F26 -0.00057 0.00081 -0.00188
F27 -0.00066 -0.00108 0.00125
F28 -0.00114 0.00115 0.00175
F29 -0.00015 -0.00036 0.00457
F30 -0.00014 0.00027 -0.00942
F31 -0.00218 0.00392 -0.00152
F32 -0.00201 0.00189 0.01312
F33 -0.00039 0.00035 0.00130
F34 -0.00012 0.00068 0.00106
F35 0.00276 0.00345 0.00228
F36 0.00176 -0.00200 0.00247
F37 0.00395 0.00887 0.00190
F38 0.00602 -0.07491 -0.09318
F39 0.00090 -0.00019 0.00286
F40 -0.00131 0.00310 0.00163
F41 0.00128 0.00465 0.00248
F42 0.00363 -0.07012 -0.09755
V1 0.00330 0.00444 0.01797
V2 0.03372 -0.03705 -0.00511
V3 -0.00646 -0.00912 -0.02543
V4 -0.00154 0.00269 -0.00607
V5 0.00259 0.00367 0.01776
V6 0.03372 -0.03800 -0.00135
Mn1 0.19661 0.21899 0.34328
Mn2 0.00202 -0.00422 -0.00593
Pd1 -0.04125 0.00764 0.02017
Pd2 -0.00089 -0.00390 -0.00383
Pd3 0.00105 -0.00291 -0.00387
Pd4 -0.00113 -0.00424 -0.00397

Pd1 moved by 0.01500 0.00001 -0.00002
F1 0.00033 0.00007 0.00837
F2 -0.00079 0.00246 -0.00760
F3 -0.00144 -0.00224 -0.00832
F4 -0.00026 -0.00139 0.00851
F5 0.04786 -0.00136 -0.03517
F6 -0.00016 0.00000 -0.00009
F7 0.00140 0.00397 -0.00095
F8 0.00628 -0.00446 0.00668
F9 0.00124 0.00111 -0.00036
F10 0.00119 -0.00176 -0.00124
F11 -0.00579 -0.00095 -0.00060
F12 -0.00302 0.00452 -0.00119
F13 0.01067 0.01018 0.01340
F14 0.00051 -0.00086 -0.00040
F15 -0.00065 0.00290 0.00524
F16 0.00020 0.00035 -0.00523
F17 0.00006 -0.00056 -0.00468
F18 -0.00159 -0.00290 0.00430
F19 -0.00039 -0.00003 0.00000
F20 0.05650 -0.00014 -0.03621
F21 -0.00354 0.00282 -0.00155
F22 0.00002 -0.00010 -0.00014
F23 0.01127 0.01305 0.01198
F24 0.00247 -0.00364 -0.00095
F25 -0.00020 0.00056 0.00015
F26 0.00190 0.00077 0.00522
F27 -0.00148 -0.00204 -0.00023
F28 -0.00094 0.00071 -0.00002
F29 -0.00087 0.00069 0.00453
F30 -0.00090 0.00123 -0.00923
F31 -0.00055 -0.00024 -0.00987
F32 -0.00071 -0.00165 0.00431
F33 0.00010 0.00001 -0.00020
F34 -0.00019 0.00021 -0.00083
F35 0.00206 0.00277 -0.00051
F36 0.00114 -0.00164 0.00037
F37 -0.00067 0.00027 -0.00055
F38 -0.00678 0.00049 -0.00040
F39 0.00031 -0.00056 0.00026
F40 -0.00202 0.00353 -0.00055
F41 -0.00304 -0.00317 -0.00060
F42 -0.00809 0.00285 0.00120
V1 0.01110 -0.01711 0.00743
V2 0.01018 0.01244 0.00911
V3 -0.00166 -0.00426 -0.00254
V4 -0.00019 0.00221 -0.00277
V5 0.01030 -0.01650 0.00810
V6 0.00954 0.01283 0.00984
Mn1 0.08276 -0.00154 0.01749
Mn2 -0.00054 0.00018 0.00161
Pd1 -0.22405 -0.01413 0.00095
Pd2 0.00111 -0.00009 0.00106
Pd3 -0.00081 0.00011 0.00130
Pd4 0.00078 0.00004 0.00155

Pd1 moved by -0.01500 -0.00001 0.00002
F1 -0.00006 -0.00113 0.00598
F2 0.00097 -0.00253 -0.00553
F3 0.00104 0.00383 -0.00527
F4 -0.00030 0.00011 0.00604
F5 -0.05475 0.00115 0.03861
F6 -0.00013 0.00003 -0.00047
F7 -0.00095 -0.00120 -0.00001
F8 -0.00273 -0.00140 -0.00596
F9 0.00179 0.00242 0.00044
F10 0.00049 -0.00055 -0.00055
F11 0.00275 -0.00295 0.00107
F12 0.00031 0.00010 -0.00010
F13 -0.01356 -0.01434 -0.01322
F14 -0.00161 0.00303 0.00155
F15 0.00068 -0.00227 0.00757
F16 -0.00021 -0.00096 -0.00762
F17 -0.00027 0.00095 -0.00692
F18 0.00183 0.00247 0.00723
F19 -0.00083 -0.00004 -0.00027
F20 -0.04781 0.00025 0.03378
F21 0.00574 0.00109 0.00008
F22 0.00345 -0.00409 0.00073
F23 -0.00874 -0.00995 -0.01203
F24 0.00014 0.00076 0.00047
F25 -0.00203 -0.00456 0.00137
F26 -0.00554 0.00374 -0.00593
F27 -0.00097 -0.00074 0.00048
F28 -0.00168 0.00220 0.00052
F29 0.00064 -0.00064 0.00864
F30 0.00065 -0.00020 -0.00513
F31 0.00113 0.00155 -0.00467
F32 0.00105 0.00006 0.00935
F33 0.00019 -0.00004 0.00077
F34 -0.00003 0.00011 0.00040
F35 0.00102 0.00124 -0.00002
F36 0.00161 -0.00302 0.00092
F37 0.00351 0.00360 0.00019
F38 0.00796 -0.00271 -0.00078
F39 -0.00076 -0.00222 0.00070
F40 -0.00144 0.00206 -0.00003
F41 0.00005 -0.00032 0.00053
F42 0.00634 -0.00050 0.00062
V1 -0.01083 0.01712 -0.00755
V2 -0.00990 -0.01244 -0.00929
V3 0.00020 0.00175 0.00190
V4 0.00047 -0.00290 0.00151
V5 -0.00911 0.01903 -0.00734
V6 -0.01011 -0.01216 -0.00842
Mn1 -0.08406 0.00162 -0.01691
Mn2 0.00183 -0.00024 -0.00217
Pd1 0.22292 0.01416 -0.00100
Pd2 -0.00037 -0.00014 -0.00143
Pd3 0.00082 -0.00012 -0.00132
Pd4 -0.00079 -0.00004 -0.00157

Pd1 moved by 0.00008 0.01500 0.00001
F1 0.00059 -0.00111 0.00229
F2 0.00367 -0.00357 -0.00435
F3 -0.00482 -0.00334 -0.00895
F4 -0.00018 -0.00135 0.01182
F5 0.00011 0.00915 0.00067
F6 -0.00050 -0.00061 -0.00007
F7 -0.00201 -0.00445 0.00164
F8 0.00775 0.01353 -0.02186
F9 0.00153 0.00165 0.00088
F10 0.00079 -0.00155 -0.00003
F11 0.00324 0.00089 -0.00020
F12 0.00386 -0.00426 0.00158
F13 0.00243 0.03859 0.04437
F14 0.00209 -0.00549 -0.00269
F15 0.00361 -0.00345 0.00960
F16 0.00039 -0.00095 -0.01131
F17 -0.00098 -0.00071 -0.00080
F18 -0.00379 -0.00341 0.00434
F19 -0.00011 -0.00097 0.00003
F20 0.00072 0.00926 0.00028
F21 0.00608 0.00524 -0.00130
F22 0.00712 -0.00860 0.00251
F23 0.00479 0.04192 0.04435
F24 0.00375 -0.00774 -0.00301
F25 -0.00308 -0.00818 0.00315
F26 0.00506 0.02188 -0.02394
F27 -0.00155 -0.00188 0.00114
F28 -0.00128 0.00122 0.00107
F29 0.00221 -0.00190 0.01214
F30 0.00216 -0.00157 -0.00168
F31 -0.00261 -0.00097 -0.01389
F32 -0.00305 -0.00282 0.00014
F33 0.00055 -0.00056 0.00008
F34 -0.00060 -0.00085 -0.00029
F35 0.00192 0.00207 -0.00133
F36 0.00189 -0.00285 -0.00036
F37 -0.00348 -0.00457 -0.00258
F38 -0.00467 0.00426 0.00128
F39 -0.00003 -0.00143 -0.00036
F40 -0.00117 0.00210 -0.00124
F41 -0.00549 -0.00790 -0.00280
F42 -0.00555 0.00611 0.00240
V1 -0.03100 0.03082 -0.01490
V2 0.02738 0.02620 0.01488
V3 -0.00288 0.00090 0.01280
V4 0.00093 0.00175 -0.01197
V5 -0.02792 0.03259 -0.01539
V6 0.02614 0.02689 0.01553
Mn1 0.00110 -0.01439 -0.00117
Mn2 0.00043 0.00703 0.00039
Pd1 -0.01561 -0.19679 -0.04425
Pd2 0.00040 0.00453 0.00025
Pd3 -0.00021 0.00501 0.00058
Pd4 -0.00013 0.00463 0.00056

Pd1 moved by -0.00008 -0.01500 -0.00001
F1 -0.00031 0.00005 0.01207
F2 -0.00340 0.00348 -0.00874
F3 0.00452 0.00492 -0.00465
F4 -0.00038 0.00006 0.00274
F5 0.00025 -0.00949 -0.00039
F6 0.00021 0.00065 -0.00050
F7 0.00243 0.00719 -0.00261
F8 -0.00350 -0.02082 0.02445
F9 0.00150 0.00187 -0.00079
F10 0.00089 -0.00076 -0.00176
F11 -0.00632 -0.00488 0.00071
F12 -0.00657 0.00887 -0.00286
F13 -0.00652 -0.04478 -0.04730
F14 -0.00320 0.00769 0.00387
F15 -0.00367 0.00410 0.00318
F16 -0.00040 0.00033 -0.00155
F17 0.00076 0.00110 -0.01080
F18 0.00396 0.00299 0.00722
F19 -0.00112 0.00090 -0.00030
F20 0.00037 -0.00917 0.00015
F21 -0.00385 -0.00126 -0.00020
F22 -0.00366 0.00445 -0.00192
F23 -0.00107 -0.03669 -0.04132
F24 -0.00115 0.00484 0.00251
F25 0.00089 0.00422 -0.00164
F26 -0.00949 -0.01549 0.02119
F27 -0.00090 -0.00089 -0.00090
F28 -0.00134 0.00169 -0.00058
F29 -0.00242 0.00194 0.00101
F30 -0.00244 0.00263 -0.01267
F31 0.00316 0.00225 -0.00065
F32 0.00343 0.00125 0.01353
F33 -0.00026 0.00052 0.00049
F34 0.00038 0.00118 -0.00015
F35 0.00116 0.00193 0.00082
F36 0.00085 -0.00180 0.00165
F37 0.00634 0.00845 0.00223
F38 0.00579 -0.00647 -0.00244
F39 -0.00042 -0.00135 0.00132
F40 -0.00228 0.00348 0.00066
F41 0.00248 0.00439 0.00272
F42 0.00386 -0.00378 -0.00061
V1 0.03091 -0.03078 0.01468
V2 -0.02749 -0.02629 -0.01513
V3 0.00142 -0.00340 -0.01344
V4 -0.00065 -0.00245 0.01071
V5 0.02948 -0.03013 0.01628
V6 -0.02634 -0.02612 -0.01408
Mn1 -0.00239 0.01446 0.00175
Mn2 0.00086 -0.00712 -0.00097
Pd1 0.01495 0.19642 0.04479
Pd2 0.00034 -0.00478 -0.00061
Pd3 0.00021 -0.00500 -0.00058
Pd4 0.00012 -0.00462 -0.00057

Pd1 moved by 0.00495 0.00696 0.01233
F1 0.00083 -0.00147 0.00165
F2 0.00064 0.00027 -0.00070
F3 -0.00356 -0.00377 -0.00194
F4 -0.00014 -0.00044 0.00713
F5 0.00177 0.00456 0.00781
F6 -0.00021 -0.00027 -0.00014
F7 0.00075 0.00288 -0.00001
F8 0.00020 -0.00252 0.01867
F9 0.00113 0.00106 -0.00141
F10 0.00140 -0.00193 -0.00187
F11 -0.00364 -0.00052 0.00139
F12 -0.00304 0.00419 -0.00018
F13 0.00486 0.04726 0.07297
F14 0.00223 -0.00575 -0.00239
F15 0.00084 0.00078 0.01316
F16 0.00065 -0.00131 -0.01211
F17 0.00022 0.00044 -0.00613
F18 -0.00392 -0.00384 0.01014
F19 -0.00010 -0.00048 -0.00013
F20 0.00285 0.00468 0.00673
F21 -0.00096 0.00347 0.00035
F22 0.00031 -0.00075 0.00073
F23 0.00742 0.05451 0.07182
F24 0.00405 -0.00861 -0.00241
F25 -0.00088 -0.00096 0.00121
F26 -0.00278 0.00148 0.01572
F27 -0.00141 -0.00181 -0.00123
F28 -0.00071 0.00075 -0.00067
F29 -0.00031 0.00045 0.00696
F30 -0.00051 0.00109 -0.00687
F31 -0.00276 -0.00160 -0.01407
F32 -0.00338 -0.00347 0.00015
F33 0.00028 -0.00022 -0.00089
F34 -0.00057 -0.00028 -0.00157
F35 0.00225 0.00235 -0.00196
F36 0.00198 -0.00274 -0.00149
F37 -0.00557 -0.00529 -0.00174
F38 -0.00725 0.00369 0.00321
F39 0.00053 -0.00082 -0.00109
F40 -0.00109 0.00226 -0.00238
F41 -0.00700 -0.00837 -0.00249
F42 -0.00816 0.00546 0.00424
V1 0.00877 -0.01295 -0.00830
V2 0.03591 0.03526 0.00546
V3 -0.00457 0.00208 0.01589
V4 -0.00084 -0.00032 0.00109
V5 0.01036 -0.01456 -0.00937
V6 0.03456 0.03550 0.00825
Mn1 0.01848 -0.00901 -0.01009
Mn2 -0.00125 0.00410 0.00440
Pd1 -0.08014 -0.13223 -0.19769
Pd2 0.00165 0.00238 0.00380
Pd3 -0.00149 0.00272 0.00349
Pd4 0.00125 0.00260 0.00486

Pd1 moved by -0.00495 -0.00696 -0.01233
F1 -0.00055 0.00040 0.01269
F2 -0.00043 -0.00029 -0.01241
F3 0.00322 0.00537 -0.01173
F4 -0.00044 -0.00086 0.00746
F5 -0.00139 -0.00488 -0.00751
F6 -0.00008 0.00031 -0.00043
F7 -0.00034 -0.00015 -0.00095
F8 0.00346 -0.00367 -0.01779
F9 0.00189 0.00245 0.00150
F10 0.00027 -0.00038 0.00008
F11 0.00057 -0.00348 -0.00086
F12 0.00035 0.00040 -0.00110
F13 -0.00992 -0.05772 -0.07921
F14 -0.00333 0.00797 0.00356
F15 -0.00084 -0.00018 -0.00037
F16 -0.00067 0.00070 -0.00073
F17 -0.00041 -0.00004 -0.00550
F18 0.00407 0.00341 0.00145
F19 -0.00113 0.00042 -0.00014
F20 -0.00173 -0.00460 -0.00633
F21 0.00318 0.00054 -0.00188
F22 0.00314 -0.00341 -0.00014
F23 -0.00287 -0.04540 -0.06610
F24 -0.00145 0.00568 0.00190
F25 -0.00132 -0.00301 0.00030
F26 -0.00085 0.00319 -0.01638
F27 -0.00104 -0.00095 0.00149
F28 -0.00190 0.00215 0.00116
F29 0.00008 -0.00039 0.00619
F30 0.00027 -0.00006 -0.00746
F31 0.00334 0.00288 -0.00046
F32 0.00376 0.00192 0.01347
F33 0.00001 0.00017 0.00147
F34 0.00034 0.00062 0.00113
F35 0.00083 0.00167 0.00143
F36 0.00076 -0.00192 0.00280
F37 0.00844 0.00918 0.00139
F38 0.00845 -0.00594 -0.00442
F39 -0.00099 -0.00197 0.00206
F40 -0.00236 0.00332 0.00178
F41 0.00397 0.00485 0.00242
F42 0.00639 -0.00308 -0.00239
V1 -0.00862 0.01274 0.00827
V2 -0.03610 -0.03548 -0.00558
V3 0.00312 -0.00459 -0.01653
V4 0.00112 -0.00037 -0.00237
V5 -0.00906 0.01732 0.01004
V6 -0.03463 -0.03459 -0.00687
Mn1 -0.01976 0.00908 0.01067
Mn2 0.00255 -0.00422 -0.00498
Pd1 0.07932 0.13279 0.19842
Pd2 -0.00092 -0.00265 -0.00416
Pd3 0.00149 -0.00268 -0.00350
Pd4 -0.00126 -0.00256 -0.00490

Pd3 moved by 0.01500 0.00001 -0.00002
F1 -0.00091 -0.00305 0.00838
F2 0.00037 -0.00064 -0.00777
F3 0.00006 0.00151 -0.00801
F4 -0.00189 0.00211 0.00835
F5 0.00008 -0.00015 0.00009
F6 0.05594 -0.00262 0.04117
F7 0.00429 0.00454 -0.00745
F8 0.00256 -0.00521 0.00069
F9 -0.00312 0.00008 -0.00086
F10 -0.00070 0.00039 -0.00018
F11 -0.00314 -0.00378 0.00084
F12 -0.00541 0.00264 -0.00044
F13 -0.00105 -0.00120 0.00040
F14 -0.00079 0.00162 0.00097
F15 -0.00083 -0.00034 0.00839
F16 -0.00085 -0.00097 -0.00446
F17 -0.00123 0.00078 -0.00311
F18 -0.00101 0.00037 0.00849
F19 -0.00072 -0.00006 0.00043
F20 0.00050 0.00001 0.00070
F21 0.00100 0.00152 -0.00053
F22 0.00233 -0.00295 0.00050
F23 0.00224 0.00384 0.00047
F24 0.01126 -0.01456 -0.01633
F25 -0.00124 -0.00249 0.00099
F26 -0.00118 0.00126 -0.00011
F27 -0.00020 0.00109 0.00072
F28 0.00870 -0.01124 -0.01555
F29 0.00017 -0.00060 0.00540
F30 -0.00117 -0.00202 -0.00594
F31 -0.00131 0.00343 -0.00614
F32 0.00043 -0.00004 0.00565
F33 0.06349 -0.00286 0.04513
F34 -0.00015 0.00017 -0.00034
F35 -0.00009 0.00019 0.00033
F36 -0.00267 -0.00197 0.00083
F37 0.00183 0.00268 0.00004
F38 0.00032 -0.00058 -0.00020
F39 0.00376 0.00150 -0.00636
F40 -0.00090 0.00036 0.00011
F41 -0.00624 -0.00356 -0.00103
F42 -0.00235 0.00268 0.00160
V1 -0.00133 0.00281 0.00223
V2 -0.00060 -0.00247 0.00219
V3 0.01098 0.01473 -0.00815
V4 0.01184 -0.01421 -0.00921
V5 0.01223 0.01724 -0.00763
V6 0.01142 -0.01347 -0.00812
Mn1 0.00032 -0.00013 -0.00127
Mn2 0.00164 -0.00021 -0.00187
Pd1 -0.00118 -0.00008 -0.00117
Pd2 -0.00046 -0.00032 -0.00157
Pd3 -0.22941 0.02146 -0.00381
Pd4 0.06435 0.00277 -0.01748

Pd3 moved by 0.00008 0.01500 0.00001
F1 -0.00329 -0.00397 0.00944
F2 -0.00056 -0.00066 -0.01154
F3 0.00083 -0.00013 -0.00169
F4 0.00327 -0.00375 0.00602
F5 0.00049 -0.00098 0.00035
F6 -0.00122 0.00618 -0.00131
F7 -0.00509 0.02488 -0.02728
F8 0.00368 -0.00856 0.00227
F9 0.00612 0.00638 0.00147
F10 0.00452 -0.00720 -0.00371
F11 -0.00662 -0.00814 0.00281
F12 -0.00686 0.00617 -0.00110
F13 -0.00156 -0.00231 0.00102
F14 -0.00063 0.00096 0.00167
F15 -0.00218 -0.00162 0.01195
F16 -0.00218 -0.00223 -0.00089
F17 0.00282 -0.00121 -0.01207
F18 0.00303 -0.00160 -0.00048
F19 -0.00101 -0.00095 -0.00019
F20 0.00021 -0.00087 0.00008
F21 0.00099 0.00187 -0.00198
F22 0.00168 -0.00227 -0.00046
F23 -0.00098 -0.00451 -0.00273
F24 -0.00426 0.03847 0.04413
F25 -0.00123 -0.00214 -0.00046
F26 -0.00183 0.00195 -0.00106
F27 -0.00341 -0.00728 -0.00250
F28 -0.00830 0.04384 0.04797
F29 -0.00077 -0.00062 0.00163
F30 -0.00362 -0.00295 -0.00484
F31 0.00379 -0.00244 -0.00848
F32 0.00119 -0.00169 0.01196
F33 -0.00109 0.00619 -0.00101
F34 0.00027 -0.00065 -0.00008
F35 -0.00359 -0.00419 0.00229
F36 -0.00412 0.00156 0.00017
F37 0.00132 0.00158 0.00066
F38 0.00048 -0.00123 0.00051
F39 -0.00654 0.01985 -0.02397
F40 0.00027 -0.00302 0.00170
F41 0.00309 0.00289 0.00142
F42 0.00286 -0.00489 -0.00192
V1 0.00170 0.00175 0.01301
V2 -0.00146 0.00205 -0.01197
V3 0.02984 0.02813 -0.01597
V4 -0.02497 0.02503 0.01370
V5 0.03136 0.03069 -0.01556
V6 -0.02519 0.02568 0.01476
Mn1 -0.00066 0.00546 0.00080
Mn2 0.00065 0.00541 0.00020
Pd1 -0.00025 0.00511 0.00060
Pd2 0.00048 0.00489 0.00021
Pd3 0.02031 -0.20719 -0.03964
Pd4 -0.00177 -0.00771 0.00007

Pd3 moved by 0.00495 0.00696 0.01233
F1 -0.00072 -0.00189 0.01344
F2 -0.00081 -0.00146 -0.01297
F3 -0.00048 0.00156 -0.00788
F4 0.00244 -0.00246 0.01230
F5 0.00028 -0.00054 0.00008
F6 0.03634 0.00117 0.04000
F7 0.00346 0.00117 0.01211
F8 0.00203 -0.00318 0.00102
F9 0.00557 0.00531 0.00252
F10 0.00475 -0.00661 -0.00307
F11 -0.00104 -0.00185 0.00103
F12 -0.00186 0.00334 0.00042
F13 -0.00181 -0.00217 -0.00057
F14 -0.00049 0.00101 -0.00036
F15 -0.00025 0.00029 0.00814
F16 -0.00027 -0.00034 -0.00470
F17 0.00246 -0.00131 -0.01065
F18 0.00267 -0.00171 0.00091
F19 -0.00071 -0.00044 -0.00107
F20 0.00052 -0.00036 -0.00081
F21 0.00038 0.00105 -0.00265
F22 0.00144 -0.00220 -0.00102
F23 -0.00070 -0.00392 -0.00175
F24 -0.00087 0.04024 0.06230
F25 -0.00185 -0.00297 -0.00112
F26 -0.00208 0.00203 -0.00163
F27 -0.00312 -0.00668 -0.00150
F28 -0.00573 0.04734 0.06680
F29 -0.00103 -0.00143 0.00017
F30 -0.00099 -0.00083 -0.00084
F31 0.00299 -0.00116 -0.00225
F32 -0.00011 -0.00001 0.00580
F33 0.03961 0.00067 0.04140
F34 0.00006 -0.00022 -0.00035
F35 0.00200 0.00211 0.00051
F36 0.00086 -0.00133 0.00172
F37 0.00108 0.00171 -0.00093
F38 0.00062 -0.00118 -0.00153
F39 0.00287 -0.00175 0.01292
F40 -0.00140 0.00236 0.00045
F41 0.00246 0.00168 0.00235
F42 0.00309 -0.00430 -0.00129
V1 0.00370 0.00520 0.01727
V2 0.00105 -0.00171 0.00315
V3 -0.00251 -0.00323 -0.01290
V4 -0.02651 0.02625 0.00126
V5 -0.00123 -0.00096 -0.01236
V6 -0.02667 0.02688 0.00250
Mn1 -0.00158 0.00296 0.00411
Mn2 -0.00027 0.00292 0.00349
Pd1 0.00050 0.00283 0.00274
Pd2 0.00122 0.00262 0.00234
Pd3 -0.06888 -0.12162 -0.21260
Pd4 0.02951 -0.00290 -0.02647

Pd4 moved by 0.01500 0.00001 -0.00002
F1 -0.00090 0.00284 0.00524
F2 0.00050 0.00091 -0.00472
F3 -0.00015 -0.00047 -0.00453
F4 -0.00178 -0.00514 0.00418
F5 0.00040 -0.00017 0.00045
F6 0.18880 0.00869 -0.08749
F7 -0.00494 0.00091 -0.00082
F8 -0.00042 -0.00025 -0.00032
F9 0.04501 0.02970 0.01996
F10 0.00191 -0.00312 -0.00188
F11 -0.00025 0.00098 -0.00040
F12 0.00355 0.00340 0.00412
F13 -0.00167 -0.00281 0.00002
F14 -0.00012 0.00034 0.00031
F15 -0.00115 0.00111 0.00388
F16 -0.00114 0.00049 -0.00899
F17 -0.00062 -0.00054 -0.00829
F18 -0.00049 -0.00101 0.00329
F19 -0.00075 0.00003 -0.00079
F20 0.00047 0.00010 -0.00053
F21 0.00178 0.00306 -0.00087
F22 0.00150 -0.00125 0.00010
F23 -0.00063 -0.00001 -0.00065
F24 -0.00494 -0.00079 -0.00082
F25 -0.00045 -0.00095 0.00065
F26 -0.00201 0.00296 -0.00050
F27 -0.00299 -0.00273 -0.00040
F28 -0.00759 0.00208 -0.00035
F29 0.00029 0.00095 0.00844
F30 -0.00119 0.00385 -0.00910
F31 -0.00124 -0.00382 -0.01025
F32 0.00022 -0.00203 0.00912
F33 0.17343 0.00793 -0.07880
F34 0.00017 0.00016 0.00001
F35 0.00283 0.00499 -0.00093
F36 0.00630 -0.00137 0.00547
F37 0.00121 0.00109 -0.00034
F38 0.00099 -0.00186 -0.00086
F39 -0.00541 -0.00184 0.00013
F40 -0.00387 0.00534 -0.00090
F41 0.04153 0.02492 0.01901
F42 0.00025 -0.00086 -0.00010
V1 -0.00135 -0.00433 -0.00401
V2 -0.00053 0.00384 -0.00476
V3 0.01313 -0.02096 0.00936
V4 0.00953 0.01246 0.01291
V5 0.01464 -0.01832 0.00986
V6 0.00975 0.01324 0.01381
Mn1 -0.00197 0.00023 0.00209
Mn2 -0.00065 0.00011 0.00148
Pd1 0.00042 0.00001 0.00148
Pd2 0.00114 -0.00026 0.00108
Pd3 0.06440 -0.00211 0.01131
Pd4 -0.53491 -0.05970 0.08464

Pd4 moved by 0.00008 0.01500 0.00001
F1 0.00425 -0.00449 0.01057
F2 0.00091 -0.00078 -0.01244
F3 -0.00012 0.00010 -0.00202
F4 -0.00574 -0.00639 0.00429
F5 0.00074 -0.00115 0.00040
F6 0.00896 0.03141 0.00127
F7 0.00621 0.00558 -0.00132
F8 0.00748 -0.00987 0.00250
F9 0.02098 0.09066 0.08311
F10 0.00350 -0.00798 -0.00427
F11 -0.00369 -0.00841 0.00279
F12 0.00664 0.01512 -0.02119
F13 -0.00172 -0.00226 0.00139
F14 -0.00071 0.00080 0.00153
F15 0.00279 -0.00181 0.01247
F16 0.00279 -0.00243 -0.00036
F17 -0.00292 -0.00320 -0.01321
F18 -0.00272 -0.00360 -0.00162
F19 -0.00123 -0.00116 -0.00027
F20 -0.00001 -0.00108 -0.00001
F21 0.00178 0.00225 -0.00200
F22 0.00260 -0.00287 -0.00093
F23 -0.00429 -0.00597 -0.00307
F24 -0.00511 0.00296 0.00096
F25 -0.00045 -0.00176 -0.00049
F26 -0.00091 0.00135 -0.00154
F27 -0.00672 -0.00872 -0.00282
F28 -0.00777 0.00589 0.00146
F29 0.00072 -0.00074 0.00073
F30 0.00405 -0.00347 -0.00368
F31 -0.00508 -0.00505 -0.01019
F32 0.00025 -0.00147 0.01164
F33 0.00947 0.03152 0.00146
F34 0.00052 -0.00082 -0.00003
F35 -0.00066 -0.00446 0.00227
F36 0.01030 0.00867 -0.01796
F37 0.00116 0.00162 0.00103
F38 0.00039 -0.00139 0.00037
F39 0.00574 0.00281 -0.00037
F40 0.00407 -0.00435 0.00193
F41 0.01578 0.08300 0.07697
F42 0.00183 -0.00565 -0.00246
V1 -0.00399 0.00259 0.01565
V2 0.00032 0.00209 -0.01169
V3 -0.03419 0.03106 -0.01656
V4 0.02839 0.03039 0.01759
V5 -0.03277 0.03352 -0.01618
V6 0.02799 0.03105 0.01854
Mn1 -0.00093 0.00767 0.00129
Mn2 0.00037 0.00763 0.00071
Pd1 -0.00032 0.00473 0.00072
Pd2 0.00041 0.00452 0.00033
Pd3 0.00310 -0.00774 -0.00024
Pd4 -0.06244 -0.32990 -0.12706

Pd4 moved by 0.00495 0.00696 0.01233
F1 0.00106 -0.00021 0.01500
F2 0.00124 -0.00120 -0.01345
F3 -0.00006 0.00101 -0.00703
F4 -0.00442 -0.00686 0.01201
F5 0.00068 -0.00064 0.00025
F6 0.01189 0.01936 0.03955
F7 -0.00192 0.00243 0.00078
F8 -0.00021 -0.00084 0.00090
F9 0.03170 0.11211 0.14319
F10 0.00377 -0.00820 -0.00391
F11 -0.00092 -0.00033 0.00078
F12 -0.00436 0.00607 0.01726
F13 -0.00152 -0.00224 -0.00151
F14 0.00012 0.00026 -0.00048
F15 -0.00049 0.00102 0.00656
F16 -0.00047 0.00037 -0.00626
F17 -0.00336 -0.00365 -0.01302
F18 -0.00313 -0.00401 -0.00146
F19 -0.00119 -0.00054 -0.00170
F20 0.00003 -0.00045 -0.00144
F21 0.00208 0.00251 -0.00271
F22 0.00265 -0.00266 -0.00208
F23 -0.00653 -0.00706 -0.00240
F24 -0.00710 0.00205 0.00249
F25 -0.00016 -0.00152 -0.00119
F26 -0.00085 0.00156 -0.00270
F27 -0.00899 -0.00985 -0.00215
F28 -0.00987 0.00499 0.00301
F29 0.00106 -0.00117 -0.00030
F30 0.00081 0.00086 0.00074
F31 -0.00379 -0.00550 -0.00258
F32 0.00031 -0.00057 0.00666
F33 0.01178 0.01924 0.04004
F34 0.00046 -0.00032 -0.00018
F35 0.00210 0.00360 0.00026
F36 -0.00131 0.00062 0.01898
F37 0.00135 0.00162 -0.00187
F38 0.00122 -0.00192 -0.00164
F39 -0.00238 -0.00036 0.00175
F40 -0.00360 0.00465 0.00035
F41 0.02521 0.09732 0.13181
F42 0.00209 -0.00584 -0.00210
V1 -0.00543 0.00402 0.01952
V2 -0.00144 -0.00032 0.00191
V3 0.01095 -0.01840 -0.01149
V4 0.03859 0.04135 0.00829
V5 0.01258 -0.01624 -0.01092
V6 0.03797 0.04167 0.00946
Mn1 -0.00284 0.00435 0.00553
Mn2 -0.00154 0.00437 0.00494
Pd1 0.00120 0.00265 0.00498
Pd2 0.00193 0.00247 0.00456
Pd3 0.00811 -0.00413 -0.01719
Pd4 -0.13505 -0.27747 -0.38982
```

### The modes' shifts

Each relaxed mode's eigenvector was applied to the two cells' dynamical matrices, which gives its frequency in each to first order and keeps the modes paired. The bulk modulus from the two cells is 0.5418/0.02400 = 22.6 GPa. For the highest mode the slope is (805.76 − 799.87)/0.5418 = 10.87 cm⁻¹ per GPa, and its Grüneisen parameter, the modulus times the slope over the frequency, is 22.6 × 10.87/802.9 = 0.31. An error bar is half the difference between the slopes from squeezing and from stretching, so it holds both the noise and the curvature.

| cm⁻¹ | Symmetry | Squeezed | Stretched | Slope (cm⁻¹ per GPa) | Grüneisen parameter | Kinetic energy and motion |
| --- | --- | --- | --- | --- | --- | --- |
| 35.63 | Ag | 36.36 | 35.47 | 1.65 ± 1.07 | 1.04 | F 78% |
| 37.17 | Au | 38.88 | 36.34 | 4.68 ± 1.68 | 2.84 | F 62%, Pd 28% |
| 42.12 | Ag | 44.53 | 40.16 | 8.07 ± 0.88 | 4.33 | F 69%, V 26% |
| 42.21 | Au | 44.26 | 40.62 | 6.73 ± 0.91 | 3.60 | F 67%, V 23% |
| 46.33 | Ag | 47.33 | 45.38 | 3.58 ± 0.12 | 1.75 | F 85% |
| 57.88 | Au | 58.50 | 57.06 | 2.66 ± 0.34 | 1.04 | F 64%, Pd 18%, V 16% |
| 57.96 | Ag | 58.71 | 57.16 | 2.85 ± 0.06 | 1.11 | F 72%, V 17% |
| 61.22 | Au | 61.74 | 60.88 | 1.59 ± 0.33 | 0.59 | F 73% |
| 62.68 | Ag | 63.41 | 62.13 | 2.36 ± 0.35 | 0.85 | F 70% |
| 67.33 | Au | 67.77 | 67.00 | 1.43 ± 0.21 | 0.48 | F 52%, Pd 35% |
| 68.27 | Ag | 68.74 | 67.98 | 1.41 ± 0.34 | 0.47 | F 63%, Pd 20% |
| 68.99 | Au | 69.57 | 68.52 | 1.93 ± 0.21 | 0.63 | F 62%, V 26% |
| 69.59 | Ag | 71.15 | 68.42 | 5.05 ± 0.75 | 1.64 | F 75%, V 21% |
| 71.43 | Au | 71.67 | 71.08 | 1.10 ± 0.20 | 0.35 | F 80% |
| 71.45 | Ag | 71.90 | 71.21 | 1.27 ± 0.40 | 0.40 | F 87% |
| 74.68 | Au | 76.17 | 73.49 | 4.94 ± 0.58 | 1.49 | F 63%, V 24% |
| 79.23 | Au | 80.79 | 77.86 | 5.42 ± 0.39 | 1.54 | F 56%, V 25%, Pd 16% |
| 83.09 | Ag | 83.49 | 82.94 | 1.01 ± 0.48 | 0.27 | F 67%, Pd 26% |
| 84.96 | Ag | 86.01 | 84.12 | 3.49 ± 0.41 | 0.93 | F 85% |
| 85.06 | Au | 85.59 | 84.69 | 1.65 ± 0.31 | 0.44 | F 68%, V 15% |
| 86.01 | Au | 87.08 | 85.20 | 3.46 ± 0.51 | 0.91 | F 65%, Pd 25% |
| 87.45 | Au | 88.07 | 86.93 | 2.10 ± 0.19 | 0.54 | F 65%, Pd 20% |
| 88.50 | Ag | 89.06 | 87.78 | 2.36 ± 0.30 | 0.60 | F 74% |
| 105.16 | Au | 105.82 | 104.65 | 2.16 ± 0.29 | 0.46 | F 69%, Pd 16% |
| 106.15 | Ag | 107.27 | 105.48 | 3.30 ± 0.87 | 0.70 | F 89% |
| 108.33 | Au | 108.93 | 107.83 | 2.02 ± 0.21 | 0.42 | F 61%, Pd 27% |
| 108.54 | Ag | 109.21 | 108.09 | 2.06 ± 0.44 | 0.43 | F 86% |
| 112.34 | Au | 113.33 | 111.59 | 3.21 ± 0.48 | 0.65 | F 64%, Pd 16% |
| 116.14 | Au | 116.54 | 115.86 | 1.25 ± 0.25 | 0.24 | F 56%, Pd 36% |
| 116.71 | Ag | 118.19 | 115.61 | 4.77 ± 0.73 | 0.92 | F 93% |
| 120.60 | Ag | 121.70 | 119.82 | 3.47 ± 0.65 | 0.65 | F 88% |
| 122.30 | Au | 123.38 | 121.41 | 3.62 ± 0.39 | 0.67 | F 83% |
| 123.22 | Au | 123.24 | 123.29 | -0.10 ± 0.18 | -0.02 | F 76%, Pd 15% |
| 124.19 | Ag | 124.64 | 123.73 | 1.67 ± 0.01 | 0.30 | F 74%, Pd 21% |
| 125.23 | Au | 125.70 | 124.92 | 1.43 ± 0.32 | 0.26 | F 88% |
| 127.72 | Ag | 129.15 | 126.39 | 5.09 ± 0.22 | 0.90 | F 87% |
| 128.38 | Au | 129.08 | 127.91 | 2.14 ± 0.45 | 0.38 | F 76%, Pd 15% |
| 131.86 | Ag | 133.21 | 130.75 | 4.53 ± 0.48 | 0.78 | F 95% |
| 134.99 | Au | 135.68 | 134.53 | 2.11 ± 0.43 | 0.35 | F 79%, Pd 17% |
| 139.04 | Au | 140.14 | 138.12 | 3.73 ± 0.36 | 0.61 | F 62%, Pd 30% |
| 139.09 | Ag | 139.97 | 138.42 | 2.86 ± 0.40 | 0.46 | F 89% |
| 140.33 | Au | 141.48 | 139.37 | 3.89 ± 0.37 | 0.63 | F 83% |
| 145.41 | Ag | 147.23 | 143.91 | 6.11 ± 0.63 | 0.95 | F 87% |
| 146.33 | Ag | 148.52 | 144.43 | 7.55 ± 0.57 | 1.16 | F 98% |
| 147.32 | Au | 148.59 | 146.33 | 4.17 ± 0.56 | 0.64 | F 76%, Pd 18% |
| 149.62 | Au | 151.11 | 148.37 | 5.07 ± 0.48 | 0.76 | F 77% |
| 151.24 | Ag | 152.90 | 149.74 | 5.83 ± 0.34 | 0.87 | F 92% |
| 152.00 | Au | 153.46 | 150.83 | 4.84 ± 0.56 | 0.72 | F 84% |
| 155.97 | Au | 157.11 | 155.03 | 3.84 ± 0.39 | 0.56 | F 76%, Pd 18% |
| 157.88 | Ag | 159.36 | 156.57 | 5.16 ± 0.35 | 0.74 | F 90% |
| 160.72 | Ag | 162.20 | 159.43 | 5.11 ± 0.38 | 0.72 | F 81% |
| 167.20 | Au | 168.26 | 166.29 | 3.62 ± 0.29 | 0.49 | F 74%, Pd 18% |
| 170.15 | Ag | 169.89 | 169.83 | 0.11 ± 1.10 | 0.01 | F 94% |
| 182.61 | Au | 183.76 | 181.62 | 3.94 ± 0.31 | 0.49 | F 73%, Pd 16% |
| 186.07 | Ag | 187.11 | 185.16 | 3.60 ± 0.25 | 0.44 | F 73% |
| 191.02 | Au | 191.36 | 190.52 | 1.55 ± 0.29 | 0.18 | F 78% |
| 196.02 | Au | 196.79 | 195.31 | 2.73 ± 0.16 | 0.31 | F 46%, Pd 33% |
| 196.30 | Ag | 197.02 | 195.73 | 2.38 ± 0.29 | 0.27 | F 70% |
| 197.89 | Au | 197.83 | 197.51 | 0.60 ± 0.81 | 0.07 | F 77% |
| 198.98 | Ag | 199.53 | 198.25 | 2.37 ± 0.32 | 0.27 | F 83% |
| 202.49 | Au | 203.57 | 201.55 | 3.74 ± 0.30 | 0.42 | F 87% |
| 205.84 | Au | 206.51 | 205.26 | 2.30 ± 0.19 | 0.25 | F 73%, V 16% |
| 207.45 | Ag | 207.91 | 206.95 | 1.78 ± 0.06 | 0.19 | F 83% |
| 210.13 | Au | 210.77 | 209.57 | 2.22 ± 0.17 | 0.24 | F 80% |
| 212.62 | Ag | 213.34 | 211.93 | 2.61 ± 0.08 | 0.28 | F 87% |
| 214.65 | Au | 215.28 | 214.05 | 2.27 ± 0.07 | 0.24 | F 70%, Pd 20% |
| 215.37 | Au | 216.12 | 214.70 | 2.64 ± 0.16 | 0.28 | F 70% |
| 218.04 | Ag | 218.66 | 217.41 | 2.31 ± 0.01 | 0.24 | F 69%, Mn 27% |
| 221.38 | Ag | 222.27 | 220.47 | 3.33 ± 0.01 | 0.34 | F 94% |
| 225.45 | Au | 226.11 | 224.90 | 2.23 ± 0.24 | 0.22 | F 81% |
| 225.89 | Au | 226.05 | 225.82 | 0.43 ± 0.18 | 0.04 | F 65%, V 18% |
| 233.52 | Au | 234.48 | 232.63 | 3.40 ± 0.16 | 0.33 | F 85% |
| 237.42 | Ag | 237.85 | 237.08 | 1.41 ± 0.18 | 0.13 | F 70% |
| 237.83 | Ag | 238.90 | 236.76 | 3.94 ± 0.06 | 0.37 | F 88% |
| 242.80 | Au | 243.64 | 241.97 | 3.08 ± 0.03 | 0.29 | F 82% |
| 243.48 | Au | 244.30 | 242.75 | 2.86 ± 0.22 | 0.27 | F 81% |
| 248.08 | Au | 249.21 | 247.07 | 3.95 ± 0.25 | 0.36 | F 80% |
| 248.11 | Ag | 248.92 | 247.27 | 3.04 ± 0.03 | 0.28 | F 93% |
| 255.64 | Ag | 256.59 | 254.75 | 3.41 ± 0.15 | 0.30 | F 84% |
| 259.76 | Ag | 260.63 | 258.88 | 3.22 ± 0.01 | 0.28 | F 75% |
| 260.50 | Au | 261.59 | 259.52 | 3.82 ± 0.21 | 0.33 | F 84% |
| 284.16 | Au | 284.67 | 283.74 | 1.72 ± 0.19 | 0.14 | F 61%, V 31% |
| 284.92 | Ag | 285.33 | 284.50 | 1.53 ± 0.02 | 0.12 | F 73%, V 15% |
| 296.19 | Ag | 296.44 | 295.97 | 0.87 ± 0.05 | 0.07 | F 99% |
| 296.93 | Au | 297.27 | 296.65 | 1.14 ± 0.14 | 0.09 | F 91% |
| 300.78 | Ag | 301.09 | 300.48 | 1.12 ± 0.04 | 0.08 | F 96% |
| 302.16 | Au | 302.14 | 302.25 | -0.19 ± 0.13 | -0.01 | F 76%, V 17% |
| 305.50 | Ag | 305.77 | 305.30 | 0.87 ± 0.15 | 0.06 | F 70%, V 26% |
| 306.30 | Au | 306.25 | 306.46 | -0.38 ± 0.22 | -0.03 | F 69%, V 27% |
| 312.44 | Au | 312.50 | 312.47 | 0.05 ± 0.18 | 0.00 | F 70%, V 24% |
| 313.67 | Ag | 314.80 | 312.35 | 4.53 ± 0.33 | 0.33 | F 88% |
| 321.58 | Ag | 323.68 | 319.39 | 7.92 ± 0.10 | 0.56 | F 83% |
| 323.04 | Au | 323.84 | 322.28 | 2.87 ± 0.10 | 0.20 | F 77%, V 20% |
| 326.40 | Ag | 327.29 | 325.50 | 3.31 ± 0.01 | 0.23 | F 78%, V 19% |
| 328.90 | Au | 330.99 | 326.71 | 7.89 ± 0.15 | 0.54 | F 77% |
| 331.09 | Au | 332.69 | 329.52 | 5.85 ± 0.11 | 0.40 | F 81% |
| 331.28 | Ag | 332.51 | 329.99 | 4.66 ± 0.07 | 0.32 | F 92% |
| 332.22 | Au | 333.84 | 330.64 | 5.91 ± 0.14 | 0.40 | F 81% |
| 332.73 | Ag | 334.16 | 331.31 | 5.26 ± 0.07 | 0.36 | F 87% |
| 336.31 | Ag | 337.68 | 334.92 | 5.09 ± 0.01 | 0.34 | F 98% |
| 339.00 | Ag | 341.20 | 336.63 | 8.42 ± 0.27 | 0.56 | F 83% |
| 340.10 | Au | 341.61 | 338.61 | 5.52 ± 0.08 | 0.37 | F 76% |
| 340.48 | Ag | 342.67 | 338.35 | 7.98 ± 0.16 | 0.53 | F 90% |
| 342.18 | Au | 343.66 | 340.74 | 5.39 ± 0.12 | 0.36 | F 79% |
| 343.42 | Au | 345.20 | 341.65 | 6.57 ± 0.09 | 0.43 | F 87% |
| 346.48 | Ag | 348.77 | 344.09 | 8.64 ± 0.12 | 0.56 | F 87% |
| 348.12 | Ag | 349.74 | 346.54 | 5.91 ± 0.10 | 0.38 | F 97% |
| 349.99 | Ag | 351.42 | 348.60 | 5.21 ± 0.11 | 0.34 | F 95% |
| 350.72 | Au | 352.86 | 348.47 | 8.10 ± 0.12 | 0.52 | F 78% |
| 353.98 | Au | 355.95 | 352.05 | 7.19 ± 0.14 | 0.46 | F 86% |
| 356.95 | Au | 359.20 | 354.67 | 8.37 ± 0.02 | 0.53 | F 78% |
| 379.00 | Ag | 381.26 | 376.72 | 8.37 ± 0.04 | 0.50 | F 69%, V 16% |
| 384.09 | Au | 385.72 | 382.46 | 6.01 ± 0.05 | 0.35 | F 67%, V 19% |
| 385.55 | Au | 387.94 | 383.18 | 8.78 ± 0.10 | 0.51 | F 68%, Pd 19% |
| 395.17 | Ag | 397.41 | 392.87 | 8.39 ± 0.05 | 0.48 | F 68%, V 15% |
| 399.64 | Au | 402.15 | 397.05 | 9.42 ± 0.11 | 0.53 | F 72% |
| 421.78 | Au | 423.80 | 419.68 | 7.61 ± 0.09 | 0.41 | F 57%, V 28%; stretches V–F |
| 453.15 | Ag | 454.74 | 451.38 | 6.21 ± 0.29 | 0.31 | F 98%; stretches Mn–F and V–F |
| 455.17 | Au | 457.47 | 452.71 | 8.79 ± 0.24 | 0.44 | F 81%, V 17%; stretches V–F |
| 470.05 | Ag | 471.84 | 468.06 | 6.98 ± 0.32 | 0.34 | F 94%; stretches V–F |
| 498.17 | Ag | 499.65 | 496.51 | 5.79 ± 0.28 | 0.26 | F 99%; stretches V–F |
| 498.39 | Au | 500.00 | 496.52 | 6.43 ± 0.42 | 0.29 | F 99%; stretches V–F |
| 505.40 | Ag | 506.85 | 503.72 | 5.78 ± 0.38 | 0.26 | F 99%; stretches V–F |
| 509.90 | Ag | 510.65 | 508.81 | 3.40 ± 0.59 | 0.15 | F 93%; stretches V–F |
| 515.59 | Au | 517.59 | 513.29 | 7.93 ± 0.49 | 0.35 | F 76%; stretches V–F |
| 526.74 | Au | 528.29 | 524.84 | 6.35 ± 0.59 | 0.27 | F 73%, V 22%; stretches V–F |
| 527.88 | Au | 529.70 | 525.80 | 7.20 ± 0.44 | 0.31 | F 72%; stretches V–F and Mn–F |
| 528.32 | Ag | 529.81 | 526.72 | 5.70 ± 0.19 | 0.24 | F 95% |
| 534.54 | Au | 536.41 | 532.52 | 7.18 ± 0.23 | 0.30 | F 87%; stretches V–F and Mn–F |
| 540.81 | Ag | 542.38 | 538.96 | 6.30 ± 0.48 | 0.26 | F 79%, V 20%; stretches V–F |
| 546.77 | Au | 548.24 | 545.02 | 5.94 ± 0.47 | 0.25 | F 72%, V 17%; stretches V–F |
| 559.69 | Ag | 561.06 | 558.09 | 5.48 ± 0.40 | 0.22 | F 88%; stretches V–F |
| 563.13 | Ag | 564.94 | 561.11 | 7.07 ± 0.37 | 0.28 | F 92%; stretches V–F and Mn–F |
| 563.69 | Au | 565.25 | 561.96 | 6.08 ± 0.28 | 0.24 | F 84% |
| 567.87 | Ag | 569.13 | 566.39 | 5.06 ± 0.38 | 0.20 | F 98%; stretches V–F |
| 568.06 | Au | 569.59 | 566.29 | 6.07 ± 0.39 | 0.24 | F 83%; stretches V–F |
| 574.13 | Au | 575.41 | 572.50 | 5.39 ± 0.62 | 0.21 | F 69%, V 28%; stretches V–F |
| 579.45 | Ag | 581.11 | 577.56 | 6.56 ± 0.40 | 0.26 | F 86%; stretches V–F |
| 584.21 | Au | 585.28 | 582.73 | 4.71 ± 0.71 | 0.18 | F 73%, V 19%; stretches V–F |
| 587.32 | Ag | 588.83 | 585.59 | 5.98 ± 0.37 | 0.23 | F 89%; stretches V–F |
| 596.15 | Au | 597.45 | 594.69 | 5.08 ± 0.25 | 0.19 | F 61%, V 34%; stretches V–F |
| 603.33 | Ag | 605.31 | 601.27 | 7.45 ± 0.10 | 0.28 | F 61%, Mn 38%; stretches Mn–F |
| 604.52 | Au | 606.50 | 602.48 | 7.43 ± 0.08 | 0.28 | F 60%, Mn 37%; stretches Mn–F |
| 621.88 | Au | 623.14 | 620.38 | 5.09 ± 0.42 | 0.18 | F 68%, V 31%; stretches V–F |
| 622.21 | Ag | 623.59 | 620.49 | 5.72 ± 0.59 | 0.21 | F 67%, V 31%; stretches V–F |
| 662.85 | Au | 663.66 | 661.79 | 3.44 ± 0.45 | 0.12 | F 63%, V 37%; stretches V–F |
| 664.73 | Ag | 665.67 | 663.49 | 4.02 ± 0.51 | 0.14 | F 63%, V 36%; stretches V–F |
| 677.33 | Au | 678.97 | 675.32 | 6.74 ± 0.64 | 0.22 | F 98%; stretches V–F |
| 678.08 | Ag | 679.85 | 675.89 | 7.31 ± 0.74 | 0.24 | F 97%; stretches V–F |
| 681.39 | Ag | 684.59 | 678.06 | 12.04 ± 0.14 | 0.40 | F 99%; stretches V–F |
| 687.50 | Ag | 689.05 | 685.63 | 6.30 ± 0.55 | 0.21 | F 100%; stretches V–F |
| 687.60 | Au | 689.11 | 685.68 | 6.33 ± 0.69 | 0.21 | F 100%; stretches V–F |
| 692.01 | Ag | 694.97 | 688.97 | 11.07 ± 0.06 | 0.36 | F 100%; stretches V–F |
| 745.80 | Au | 746.22 | 744.62 | 2.97 ± 1.39 | 0.09 | F 57%, V 43%; stretches V–F |
| 767.79 | Au | 768.28 | 766.70 | 2.92 ± 1.10 | 0.09 | F 57%, V 43%; stretches V–F |
| 783.72 | Au | 786.29 | 780.63 | 10.43 ± 0.89 | 0.30 | F 57%, V 42%; stretches V–F |
| 785.44 | Ag | 788.17 | 782.22 | 10.97 ± 0.84 | 0.32 | F 58%, V 42%; stretches V–F |
| 802.77 | Ag | 805.39 | 799.78 | 10.36 ± 0.61 | 0.29 | F 57%, V 42%; stretches V–F |
| 802.94 | Au | 805.76 | 799.87 | 10.87 ± 0.40 | 0.31 | F 57%, V 43%; stretches V–F |

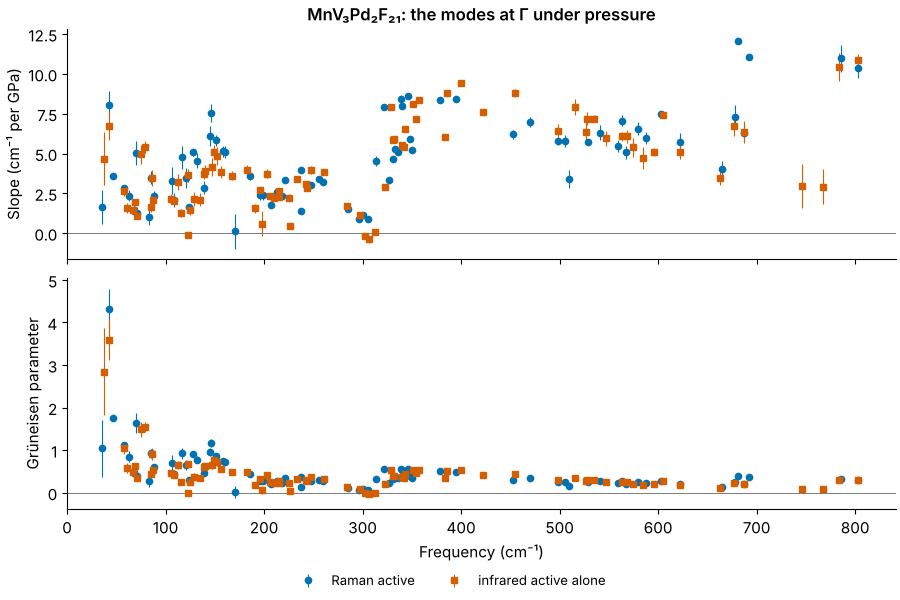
The slope with pressure (top) and the Grüneisen parameter (bottom) of each mode at Γ of polymorph S324 of MnV3Pd2F21. An error bar is half the difference between the slopes from squeezing and from stretching.

The error bars are numerical, and rounded up. They leave out the functional's own error, which is usually the larger, and all effects of temperature.

```
Our DFT code, r²SCAN+rVV10+U with spin, the forces in the squeezed cell: 54 atoms (P-1 at rest), 4×3×3 k-points, 500 eV, 19 s (median of 163 runs) on one NVIDIA GB200 GPU
Our DFT code, r²SCAN+rVV10+U with spin, the forces in the stretched cell: 54 atoms (P-1 at rest), 4×3×3 k-points, 500 eV, 19 s (median of 163 runs) on one NVIDIA GB200 GPU
```

## Photoelasticity: polymorph S324 of MnV3Pd2F21

The modes are from r²SCAN+rVV10 with a Hubbard U of 5 eV on Mn, 1.88 eV on Pd and 5.54 eV on V, and the response to a field from HSE06, in our DFT code. The log of the vibrations tells of the spins and the U.

A strain changes the refractive indices. The photoelastic tensor p is the slope of the inverse of ε∞ against the strain.

The relaxed cell was strained in each of the six ways, in both senses, with the atoms held at their fractional places. The stress in GPa, positive in tension, and the forces in eV/Å are from r²SCAN+rVV10 with a Hubbard U of 5 eV on Mn, 1.88 eV on Pd and 5.54 eV on V on a mesh of 5×4×4 k-points. ε∞ is from HSE06 on a mesh of 2×2×2. Shears are engineering strains, and tensors are listed as xx, yy, zz, yz, xz and xy. Our DFT code returned:

```
strain xx +1%
stress 2.0095 0.8284 0.5777 0.0384 0.0047 0.0162
ε∞ 2.884460 2.759336 2.466033 -0.031118 0.058196 -0.023795
F1 0.00744 0.00034 0.05510
F2 -0.00135 -0.00048 -0.05441
F3 -0.01177 0.00182 -0.05882
F4 0.00561 -0.00144 0.06217
F5 -0.12318 0.00585 -0.12704
F6 -0.12034 -0.01533 0.15024
F7 0.17033 0.09873 0.00051
F8 0.15910 -0.10160 -0.01287
F9 0.05950 0.03484 -0.02083
F10 0.04384 -0.02837 0.02110
F11 -0.17835 -0.11005 0.00746
F12 -0.16099 0.10574 0.00773
F13 -0.11852 -0.07774 0.02096
F14 -0.05846 0.03501 -0.01369
F15 0.00679 0.00036 0.05472
F16 -0.00679 -0.00036 -0.05472
F17 0.00160 0.00084 -0.06027
F18 -0.00160 -0.00084 0.06027
F19 -0.11719 0.00560 -0.12681
F20 0.11719 -0.00560 0.12681
F21 0.15931 0.10865 -0.00138
F22 0.17470 -0.10002 -0.00449
F23 0.13179 0.08221 -0.01472
F24 0.12351 -0.08237 0.01396
F25 -0.15931 -0.10865 0.00138
F26 -0.17470 0.10002 0.00449
F27 -0.13179 -0.08221 0.01472
F28 -0.12351 0.08237 -0.01396
F29 0.00135 0.00048 0.05441
F30 -0.00744 -0.00034 -0.05510
F31 -0.00561 0.00144 -0.06217
F32 0.01177 -0.00182 0.05882
F33 0.12034 0.01533 -0.15024
F34 0.12318 -0.00585 0.12704
F35 0.17835 0.11005 -0.00746
F36 0.16099 -0.10574 -0.00773
F37 0.11852 0.07774 -0.02096
F38 0.05846 -0.03501 0.01369
F39 -0.17033 -0.09873 -0.00051
F40 -0.15910 0.10160 0.01287
F41 -0.05950 -0.03484 0.02083
F42 -0.04384 0.02837 -0.02110
V1 0.00000 0.00000 0.00000
V2 0.00000 0.00000 0.00000
V3 -0.01315 -0.00590 0.00250
V4 0.10594 -0.00147 0.00155
V5 0.01315 0.00590 -0.00250
V6 -0.10594 0.00147 -0.00155
Mn1 0.00254 -0.00543 0.00110
Mn2 -0.00254 0.00543 -0.00110
Pd1 0.00190 0.00464 0.00320
Pd2 -0.00190 -0.00464 -0.00320
Pd3 0.00000 0.00000 0.00000
Pd4 0.00000 0.00000 0.00000

strain xx -1%
stress -2.1449 -0.8743 -0.6039 -0.0398 -0.0056 -0.0169
ε∞ 2.859103 2.771598 2.482611 -0.029254 0.057837 -0.020830
F1 -0.00724 -0.00162 -0.05411
F2 0.00170 0.00055 0.05240
F3 0.01136 -0.00199 0.05936
F4 -0.00555 0.00120 -0.06026
F5 0.13615 -0.00668 0.14365
F6 0.13162 0.01732 -0.16928
F7 -0.18134 -0.10523 -0.00046
F8 -0.16790 0.10680 0.01351
F9 -0.06237 -0.03666 0.02045
F10 -0.04655 0.03007 -0.02248
F11 0.18654 0.11615 -0.00856
F12 0.17013 -0.11225 -0.00886
F13 0.12544 0.08304 -0.02148
F14 0.06217 -0.03741 0.01375
F15 -0.00650 0.00010 -0.05481
F16 0.00650 -0.00010 0.05481
F17 -0.00107 -0.00153 0.06139
F18 0.00107 0.00153 -0.06139
F19 0.12678 -0.00662 0.14264
F20 -0.12678 0.00662 -0.14264
F21 -0.16672 -0.11371 0.00103
F22 -0.18297 0.10584 0.00437
F23 -0.13883 -0.08849 0.01416
F24 -0.12924 0.08775 -0.01421
F25 0.16672 0.11371 -0.00103
F26 0.18297 -0.10584 -0.00437
F27 0.13883 0.08849 -0.01416
F28 0.12924 -0.08775 0.01421
F29 -0.00170 -0.00055 -0.05240
F30 0.00724 0.00162 0.05411
F31 0.00555 -0.00120 0.06026
F32 -0.01136 0.00199 -0.05936
F33 -0.13162 -0.01732 0.16928
F34 -0.13615 0.00668 -0.14365
F35 -0.18654 -0.11615 0.00856
F36 -0.17013 0.11225 0.00886
F37 -0.12544 -0.08304 0.02148
F38 -0.06217 0.03741 -0.01375
F39 0.18134 0.10523 0.00046
F40 0.16790 -0.10680 -0.01351
F41 0.06237 0.03666 -0.02045
F42 0.04655 -0.03007 0.02248
V1 0.00000 0.00000 0.00000
V2 0.00000 0.00000 0.00000
V3 0.01170 0.00367 -0.00290
V4 -0.11126 0.00063 -0.00238
V5 -0.01170 -0.00367 0.00290
V6 0.11126 -0.00063 0.00238
Mn1 -0.00462 0.00474 -0.00063
Mn2 0.00462 -0.00474 0.00063
Pd1 -0.00356 -0.00438 -0.00321
Pd2 0.00356 0.00438 0.00321
Pd3 0.00000 0.00000 0.00000
Pd4 0.00000 0.00000 0.00000

strain yy +1%
stress 0.8262 1.6111 0.6576 0.0820 -0.0131 -0.0065
ε∞ 2.857232 2.763550 2.462219 -0.025409 0.057012 -0.021400
F1 0.00230 0.00891 0.05078
F2 -0.00157 -0.01351 -0.05126
F3 -0.00569 0.01619 -0.04598
F4 -0.00248 -0.01691 0.04769
F5 -0.00283 -0.00209 -0.00900
F6 0.00038 0.00166 0.00668
F7 0.09758 0.12091 0.02867
F8 0.09984 -0.14273 -0.03625
F9 0.03136 -0.00197 -0.08120
F10 0.03081 -0.00222 0.07422
F11 -0.10439 -0.12860 -0.01590
F12 -0.09749 0.13804 0.03526
F13 -0.06829 -0.05834 0.06189
F14 -0.03946 0.01563 -0.06064
F15 0.00307 0.01225 0.05065
F16 -0.00307 -0.01225 -0.05065
F17 -0.00529 0.01793 -0.04962
F18 0.00529 -0.01793 0.04962
F19 -0.00446 -0.00207 -0.00917
F20 0.00446 0.00207 0.00917
F21 0.10154 0.14326 0.02205
F22 0.10034 -0.12383 -0.03145
F23 0.07920 0.07518 -0.05038
F24 0.07687 -0.08449 0.05351
F25 -0.10154 -0.14326 -0.02205
F26 -0.10034 0.12383 0.03145
F27 -0.07920 -0.07518 0.05038
F28 -0.07687 0.08449 -0.05351
F29 0.00157 0.01351 0.05126
F30 -0.00230 -0.00891 -0.05078
F31 0.00248 0.01691 -0.04769
F32 0.00569 -0.01619 0.04598
F33 -0.00038 -0.00166 -0.00668
F34 0.00283 0.00209 0.00900
F35 0.10439 0.12860 0.01590
F36 0.09749 -0.13804 -0.03526
F37 0.06829 0.05834 -0.06189
F38 0.03946 -0.01563 0.06064
F39 -0.09758 -0.12091 -0.02867
F40 -0.09984 0.14273 0.03625
F41 -0.03136 0.00197 0.08120
F42 -0.03081 0.00222 -0.07422
V1 0.00000 0.00000 0.00000
V2 0.00000 0.00000 0.00000
V3 -0.00372 -0.00398 0.00148
V4 0.08311 -0.00843 0.00489
V5 0.00372 0.00398 -0.00148
V6 -0.08311 0.00843 -0.00489
Mn1 -0.00054 -0.00591 -0.00142
Mn2 0.00054 0.00591 0.00142
Pd1 -0.00041 0.00478 -0.00056
Pd2 0.00041 -0.00478 0.00056
Pd3 0.00000 0.00000 0.00000
Pd4 0.00000 0.00000 0.00000

strain yy -1%
stress -0.8766 -1.6777 -0.6904 -0.0837 0.0144 0.0092
ε∞ 2.886296 2.767485 2.486547 -0.035059 0.059017 -0.023274
F1 -0.00214 -0.01087 -0.04990
F2 0.00202 0.01446 0.04940
F3 0.00567 -0.01743 0.04619
F4 0.00238 0.01791 -0.04545
F5 0.00437 0.00173 0.00928
F6 0.00072 -0.00157 -0.00719
F7 -0.10496 -0.12532 -0.03142
F8 -0.10752 0.14877 0.03856
F9 -0.03297 0.00344 0.08533
F10 -0.03355 0.00221 -0.07933
F11 0.10878 0.13173 0.01741
F12 0.10505 -0.14435 -0.03860
F13 0.07321 0.06029 -0.06500
F14 0.04292 -0.01614 0.06443
F15 -0.00290 -0.01266 -0.05089
F16 0.00290 0.01266 0.05089
F17 0.00576 -0.01990 0.05060
F18 -0.00576 0.01990 -0.05060
F19 0.00450 0.00176 0.00883
F20 -0.00450 -0.00176 -0.00883
F21 -0.10776 -0.14827 -0.02443
F22 -0.10482 0.12731 0.03387
F23 -0.08418 -0.07849 0.05261
F24 -0.08181 0.08857 -0.05662
F25 0.10776 0.14827 0.02443
F26 0.10482 -0.12731 -0.03387
F27 0.08418 0.07849 -0.05261
F28 0.08181 -0.08857 0.05662
F29 -0.00202 -0.01446 -0.04940
F30 0.00214 0.01087 0.04990
F31 -0.00238 -0.01791 0.04545
F32 -0.00567 0.01743 -0.04619
F33 -0.00072 0.00157 0.00719
F34 -0.00437 -0.00173 -0.00928
F35 -0.10878 -0.13173 -0.01741
F36 -0.10505 0.14435 0.03860
F37 -0.07321 -0.06029 0.06500
F38 -0.04292 0.01614 -0.06443
F39 0.10496 0.12532 0.03142
F40 0.10752 -0.14877 -0.03856
F41 0.03297 -0.00344 -0.08533
F42 0.03355 -0.00221 0.07933
V1 0.00000 0.00000 0.00000
V2 0.00000 0.00000 0.00000
V3 0.00181 0.00168 -0.00178
V4 -0.08768 0.00844 -0.00580
V5 -0.00181 -0.00168 0.00178
V6 0.08768 -0.00844 0.00580
Mn1 -0.00081 0.00623 0.00213
Mn2 0.00081 -0.00623 -0.00213
Pd1 -0.00005 -0.00520 0.00116
Pd2 0.00005 0.00520 -0.00116
Pd3 0.00000 0.00000 0.00000
Pd4 0.00000 0.00000 0.00000

strain zz +1%
stress 0.5837 0.6596 2.6359 0.1015 0.0774 0.0021
ε∞ 2.863601 2.751288 2.481132 -0.023517 0.058162 -0.020083
F1 0.01503 0.02576 0.48156
F2 -0.00466 -0.03465 -0.48266
F3 -0.04394 0.04618 -0.45635
F4 0.06254 -0.04422 0.45979
F5 -0.02836 -0.00582 -0.06504
F6 -0.02862 -0.00070 0.06875
F7 0.02801 0.00162 0.03041
F8 0.02669 -0.00531 -0.04137
F9 0.00672 -0.05564 -0.10167
F10 0.01155 0.04792 0.09000
F11 -0.03105 -0.00993 -0.02650
F12 -0.02613 0.00675 0.04202
F13 -0.01843 0.02716 0.07562
F14 -0.01258 -0.04251 -0.07349
F15 0.01972 0.03433 0.48009
F16 -0.01972 -0.03433 -0.48009
F17 0.05515 0.04273 -0.45239
F18 -0.05515 -0.04273 0.45239
F19 -0.03068 -0.00434 -0.06387
F20 0.03068 0.00434 0.06387
F21 0.03283 0.01331 0.02814
F22 0.02829 -0.00296 -0.03400
F23 0.01712 -0.02826 -0.06182
F24 0.01440 0.02800 0.06271
F25 -0.03283 -0.01331 -0.02814
F26 -0.02829 0.00296 0.03400
F27 -0.01712 0.02826 0.06182
F28 -0.01440 -0.02800 -0.06271
F29 0.00466 0.03465 0.48266
F30 -0.01503 -0.02576 -0.48156
F31 -0.06254 0.04422 -0.45979
F32 0.04394 -0.04618 0.45635
F33 0.02862 0.00070 -0.06875
F34 0.02836 0.00582 0.06504
F35 0.03105 0.00993 0.02650
F36 0.02613 -0.00675 -0.04202
F37 0.01843 -0.02716 -0.07562
F38 0.01258 0.04251 0.07349
F39 -0.02801 -0.00162 -0.03041
F40 -0.02669 0.00531 0.04137
F41 -0.00672 0.05564 0.10167
F42 -0.01155 -0.04792 -0.09000
V1 0.00000 0.00000 0.00000
V2 0.00000 0.00000 0.00000
V3 0.00621 0.01052 -0.00099
V4 -0.11266 -0.00163 -0.00463
V5 -0.00621 -0.01052 0.00099
V6 0.11266 0.00163 0.00463
Mn1 -0.00538 0.01218 0.00932
Mn2 0.00538 -0.01218 -0.00932
Pd1 -0.00276 -0.00667 -0.00125
Pd2 0.00276 0.00667 0.00125
Pd3 0.00000 0.00000 0.00000
Pd4 0.00000 0.00000 0.00000

strain zz -1%
stress -0.5973 -0.6885 -2.8761 -0.1047 -0.0880 -0.0011
ε∞ 2.879519 2.779427 2.467560 -0.036806 0.057897 -0.024608
F1 -0.01696 -0.02964 -0.53068
F2 0.00581 0.03873 0.53078
F3 0.05022 -0.05138 0.50382
F4 -0.07125 0.04893 -0.50421
F5 0.03075 0.00565 0.06622
F6 0.03038 0.00098 -0.06987
F7 -0.02977 0.00069 -0.03252
F8 -0.02716 0.00194 0.04377
F9 -0.00380 0.06370 0.10694
F10 -0.00995 -0.05397 -0.09600
F11 0.02982 0.00739 0.02807
F12 0.02659 -0.00410 -0.04543
F13 0.01822 -0.03167 -0.07922
F14 0.01181 0.04725 0.07773
F15 -0.02244 -0.03772 -0.53009
F16 0.02244 0.03772 0.53009
F17 -0.06237 -0.04832 0.49983
F18 0.06237 0.04832 -0.49983
F19 0.03169 0.00400 0.06438
F20 -0.03169 -0.00400 -0.06438
F21 -0.03243 -0.01033 -0.03071
F22 -0.02698 -0.00023 0.03571
F23 -0.01679 0.03144 0.06417
F24 -0.01345 -0.03164 -0.06610
F25 0.03243 0.01033 0.03071
F26 0.02698 0.00023 -0.03571
F27 0.01679 -0.03144 -0.06417
F28 0.01345 0.03164 0.06610
F29 -0.00581 -0.03873 -0.53078
F30 0.01696 0.02964 0.53068
F31 0.07125 -0.04893 0.50421
F32 -0.05022 0.05138 -0.50382
F33 -0.03038 -0.00098 0.06987
F34 -0.03075 -0.00565 -0.06622
F35 -0.02982 -0.00739 -0.02807
F36 -0.02659 0.00410 0.04543
F37 -0.01822 0.03167 0.07922
F38 -0.01181 -0.04725 -0.07773
F39 0.02977 -0.00069 0.03252
F40 0.02716 -0.00194 -0.04377
F41 0.00380 -0.06370 -0.10694
F42 0.00995 0.05397 0.09600
V1 0.00000 0.00000 0.00000
V2 0.00000 0.00000 0.00000
V3 -0.00892 -0.01404 0.00096
V4 0.12641 0.00108 0.00357
V5 0.00892 0.01404 -0.00096
V6 -0.12641 -0.00108 -0.00357
Mn1 0.00447 -0.01419 -0.00952
Mn2 -0.00447 0.01419 0.00952
Pd1 0.00226 0.00816 0.00158
Pd2 -0.00226 -0.00816 -0.00158
Pd3 0.00000 0.00000 0.00000
Pd4 0.00000 0.00000 0.00000

strain yz +2%
stress 0.0687 0.1406 0.1793 1.1793 -0.0010 -0.0198
ε∞ 2.890056 2.787153 2.481387 -0.025178 0.059782 -0.023976
F1 0.00469 0.11699 0.08653
F2 -0.00055 -0.12132 -0.10169
F3 0.00691 -0.08566 0.12897
F4 -0.00340 0.08395 -0.12214
F5 -0.01599 -0.02073 -0.01612
F6 -0.00691 0.00794 0.01014
F7 -0.00468 0.03464 0.01929
F8 -0.00091 -0.04531 -0.02467
F9 -0.02940 -0.12057 -0.07765
F10 -0.02083 0.10930 0.06338
F11 0.01985 -0.00570 -0.03787
F12 -0.00044 0.03691 0.02874
F13 0.03534 0.10495 0.04513
F14 0.00223 -0.07962 -0.06637
F15 0.00703 0.12047 0.09470
F16 -0.00703 -0.12047 -0.09470
F17 -0.00105 -0.08971 0.12232
F18 0.00105 0.08971 -0.12232
F19 -0.01534 -0.02086 -0.01444
F20 0.01534 0.02086 0.01444
F21 -0.02173 0.00977 0.04138
F22 0.00125 -0.04003 -0.02059
F23 -0.01836 -0.07963 -0.05749
F24 -0.02707 0.08293 0.06135
F25 0.02173 -0.00977 -0.04138
F26 -0.00125 0.04003 0.02059
F27 0.01836 0.07963 0.05749
F28 0.02707 -0.08293 -0.06135
F29 0.00055 0.12132 0.10169
F30 -0.00469 -0.11699 -0.08653
F31 0.00340 -0.08395 0.12214
F32 -0.00691 0.08566 -0.12897
F33 0.00691 -0.00794 -0.01014
F34 0.01599 0.02073 0.01612
F35 -0.01985 0.00570 0.03787
F36 0.00044 -0.03691 -0.02874
F37 -0.03534 -0.10495 -0.04513
F38 -0.00223 0.07962 0.06637
F39 0.00468 -0.03464 -0.01929
F40 0.00091 0.04531 0.02467
F41 0.02940 0.12057 0.07765
F42 0.02083 -0.10930 -0.06338
V1 0.00000 0.00000 0.00000
V2 0.00000 0.00000 0.00000
V3 0.00240 0.00512 0.01077
V4 -0.00114 0.00849 0.00320
V5 -0.00240 -0.00512 -0.01077
V6 0.00114 -0.00849 -0.00320
Mn1 -0.00623 0.00383 0.01363
Mn2 0.00623 -0.00383 -0.01363
Pd1 -0.00487 -0.00371 -0.00594
Pd2 0.00487 0.00371 0.00594
Pd3 0.00000 0.00000 0.00000
Pd4 0.00000 0.00000 0.00000

strain yz -2%
stress -0.0876 -0.1912 -0.2342 -1.2100 -0.0016 0.0233
ε∞ 2.855915 2.746809 2.468288 -0.035899 0.056415 -0.020978
F1 -0.00427 -0.11811 -0.08652
F2 0.00096 0.12121 0.10144
F3 -0.00765 0.08626 -0.12636
F4 0.00462 -0.08465 0.12194
F5 0.01637 0.01984 0.01793
F6 0.00469 -0.00736 -0.00974
F7 0.00345 -0.02717 -0.02780
F8 0.00114 0.03753 0.03390
F9 0.03891 0.14426 0.10349
F10 0.02671 -0.12694 -0.08504
F11 -0.01883 0.00171 0.04251
F12 0.00256 -0.03408 -0.03623
F13 -0.03833 -0.11644 -0.05882
F14 -0.00720 0.09797 0.08556
F15 -0.00618 -0.11990 -0.09634
F16 0.00618 0.11990 0.09634
F17 0.00254 0.08967 -0.11912
F18 -0.00254 -0.08967 0.11912
F19 0.01388 0.01963 0.01551
F20 -0.01388 -0.01963 -0.01551
F21 0.01981 -0.00639 -0.04766
F22 0.00078 0.03162 0.02886
F23 0.02123 0.09063 0.06924
F24 0.03082 -0.09393 -0.07340
F25 -0.01981 0.00639 0.04766
F26 -0.00078 -0.03162 -0.02886
F27 -0.02123 -0.09063 -0.06924
F28 -0.03082 0.09393 0.07340
F29 -0.00096 -0.12121 -0.10144
F30 0.00427 0.11811 0.08652
F31 -0.00462 0.08465 -0.12194
F32 0.00765 -0.08626 0.12636
F33 -0.00469 0.00736 0.00974
F34 -0.01637 -0.01984 -0.01793
F35 0.01883 -0.00171 -0.04251
F36 -0.00256 0.03408 0.03623
F37 0.03833 0.11644 0.05882
F38 0.00720 -0.09797 -0.08556
F39 -0.00345 0.02717 0.02780
F40 -0.00114 -0.03753 -0.03390
F41 -0.03891 -0.14426 -0.10349
F42 -0.02671 0.12694 0.08504
V1 0.00000 0.00000 0.00000
V2 0.00000 0.00000 0.00000
V3 -0.00250 -0.00805 -0.01171
V4 -0.00211 -0.00973 -0.00334
V5 0.00250 0.00805 0.01171
V6 0.00211 0.00973 0.00334
Mn1 0.00503 -0.00460 -0.01404
Mn2 -0.00503 0.00460 0.01404
Pd1 0.00430 0.00446 0.00654
Pd2 -0.00430 -0.00446 -0.00654
Pd3 0.00000 0.00000 0.00000
Pd4 0.00000 0.00000 0.00000

strain xz +2%
stress -0.0051 -0.0349 0.1638 -0.0008 0.9187 0.0419
ε∞ 2.871463 2.764139 2.476084 -0.028950 0.070558 -0.019408
F1 0.11394 0.00117 0.03572
F2 -0.11263 -0.00092 -0.01296
F3 -0.08653 0.00299 -0.09979
F4 0.08427 0.00089 0.09465
F5 -0.20248 -0.01415 -0.06759
F6 0.25928 -0.00401 -0.07376
F7 -0.02705 -0.00321 0.06417
F8 0.00116 0.00037 0.06139
F9 -0.01661 -0.03726 0.01170
F10 0.02618 -0.02679 0.02260
F11 0.02322 0.01226 -0.06536
F12 0.00557 -0.01431 -0.05228
F13 0.00698 0.02248 -0.03020
F14 -0.00793 0.00577 -0.01949
F15 0.11459 0.00494 0.04206
F16 -0.11459 -0.00494 -0.04206
F17 -0.08059 0.00346 0.07647
F18 0.08059 -0.00346 -0.07647
F19 -0.19946 -0.01373 -0.07049
F20 0.19946 0.01373 0.07049
F21 -0.01097 -0.01031 0.06472
F22 0.01752 -0.00274 0.06642
F23 0.00700 -0.00905 0.02034
F24 -0.00573 -0.01808 0.01085
F25 0.01097 0.01031 -0.06472
F26 -0.01752 0.00274 -0.06642
F27 -0.00700 0.00905 -0.02034
F28 0.00573 0.01808 -0.01085
F29 0.11263 0.00092 0.01296
F30 -0.11394 -0.00117 -0.03572
F31 -0.08427 -0.00089 -0.09465
F32 0.08653 -0.00299 0.09979
F33 -0.25928 0.00401 0.07376
F34 0.20248 0.01415 0.06759
F35 -0.02322 -0.01226 0.06536
F36 -0.00557 0.01431 0.05228
F37 -0.00698 -0.02248 0.03020
F38 0.00793 -0.00577 0.01949
F39 0.02705 0.00321 -0.06417
F40 -0.00116 -0.00037 -0.06139
F41 0.01661 0.03726 -0.01170
F42 -0.02618 0.02679 -0.02260
V1 0.00000 0.00000 0.00000
V2 0.00000 0.00000 0.00000
V3 0.00822 0.00038 0.00957
V4 0.00376 0.00460 -0.18502
V5 -0.00822 -0.00038 -0.00957
V6 -0.00376 -0.00460 0.18502
Mn1 -0.00087 -0.00845 -0.00287
Mn2 0.00087 0.00845 0.00287
Pd1 0.00778 -0.00310 -0.00069
Pd2 -0.00778 0.00310 0.00069
Pd3 0.00000 0.00000 0.00000
Pd4 0.00000 0.00000 0.00000

strain xz -2%
stress -0.0260 0.0199 -0.1661 -0.0015 -0.9192 -0.0413
ε∞ 2.875151 2.767240 2.472964 -0.031468 0.045387 -0.025218
F1 -0.11345 -0.00266 -0.03509
F2 0.11263 0.00093 0.01106
F3 0.08472 -0.00312 0.10132
F4 -0.08245 -0.00101 -0.09329
F5 0.21652 0.01430 0.07488
F6 -0.23913 0.00508 0.06289
F7 0.02539 0.00225 -0.06646
F8 -0.00124 -0.00105 -0.05950
F9 0.01869 0.03913 -0.00962
F10 -0.02522 0.02470 -0.02737
F11 -0.02472 -0.01243 0.06737
F12 -0.00477 0.01349 0.05020
F13 -0.00717 -0.02335 0.02888
F14 0.00844 -0.00428 0.02371
F15 -0.11366 -0.00443 -0.04276
F16 0.11366 0.00443 0.04276
F17 0.08225 -0.00407 -0.07540
F18 -0.08225 0.00407 0.07540
F19 0.21389 0.01385 0.07746
F20 -0.21389 -0.01385 -0.07746
F21 0.01187 0.01109 -0.06756
F22 -0.01602 0.00248 -0.06488
F23 -0.00711 0.00952 -0.01896
F24 0.00625 0.01707 -0.01275
F25 -0.01187 -0.01109 0.06756
F26 0.01602 -0.00248 0.06488
F27 0.00711 -0.00952 0.01896
F28 -0.00625 -0.01707 0.01275
F29 -0.11263 -0.00093 -0.01106
F30 0.11345 0.00266 0.03509
F31 0.08245 0.00101 0.09329
F32 -0.08472 0.00312 -0.10132
F33 0.23913 -0.00508 -0.06289
F34 -0.21652 -0.01430 -0.07488
F35 0.02472 0.01243 -0.06737
F36 0.00477 -0.01349 -0.05020
F37 0.00717 0.02335 -0.02888
F38 -0.00844 0.00428 -0.02371
F39 -0.02539 -0.00225 0.06646
F40 0.00124 0.00105 0.05950
F41 -0.01869 -0.03913 0.00962
F42 0.02522 -0.02470 0.02737
V1 0.00000 0.00000 0.00000
V2 0.00000 0.00000 0.00000
V3 -0.00958 -0.00272 -0.01013
V4 -0.00772 -0.00567 0.18545
V5 0.00958 0.00272 0.01013
V6 0.00772 0.00567 -0.18545
Mn1 0.00044 0.00734 0.00398
Mn2 -0.00044 -0.00734 -0.00398
Pd1 -0.00686 0.00371 0.00052
Pd2 0.00686 -0.00371 -0.00052
Pd3 0.00000 0.00000 0.00000
Pd4 0.00000 0.00000 0.00000

strain xy +2%
stress -0.0191 -0.0784 -0.0101 -0.0212 0.0434 1.7081
ε∞ 2.872737 2.764332 2.474617 -0.029579 0.058936 -0.009757
F1 0.00482 0.00393 -0.00055
F2 -0.00385 -0.00312 0.00162
F3 0.00177 -0.00486 -0.00372
F4 -0.00182 -0.01220 0.00044
F5 0.01538 -0.03100 -0.01596
F6 -0.02619 -0.01490 -0.00223
F7 0.20962 0.17346 0.02354
F8 -0.23933 0.21545 0.02706
F9 0.08551 0.05356 -0.05138
F10 -0.07710 0.06904 -0.04883
F11 -0.21497 -0.18845 -0.01047
F12 0.22947 -0.20694 -0.03078
F13 -0.17202 -0.13034 0.04293
F14 0.09505 -0.08572 0.03013
F15 0.00138 0.00424 0.00261
F16 -0.00138 -0.00424 -0.00261
F17 0.00207 -0.01536 0.00158
F18 -0.00207 0.01536 -0.00158
F19 0.01607 -0.03117 -0.01393
F20 -0.01607 0.03117 0.01393
F21 0.20615 0.18783 0.01126
F22 -0.24207 0.20798 0.02487
F23 0.18463 0.14701 -0.03017
F24 -0.19969 0.16973 -0.03965
F25 -0.20615 -0.18783 -0.01126
F26 0.24207 -0.20798 -0.02487
F27 -0.18463 -0.14701 0.03017
F28 0.19969 -0.16973 0.03965
F29 0.00385 0.00312 -0.00162
F30 -0.00482 -0.00393 0.00055
F31 0.00182 0.01220 -0.00044
F32 -0.00177 0.00486 0.00372
F33 0.02619 0.01490 0.00223
F34 -0.01538 0.03100 0.01596
F35 0.21497 0.18845 0.01047
F36 -0.22947 0.20694 0.03078
F37 0.17202 0.13034 -0.04293
F38 -0.09505 0.08572 -0.03013
F39 -0.20962 -0.17346 -0.02354
F40 0.23933 -0.21545 -0.02706
F41 -0.08551 -0.05356 0.05138
F42 0.07710 -0.06904 0.04883
V1 0.00000 0.00000 0.00000
V2 0.00000 0.00000 0.00000
V3 -0.02007 -0.00707 0.00508
V4 -0.00220 0.18212 0.00943
V5 0.02007 0.00707 -0.00508
V6 0.00220 -0.18212 -0.00943
Mn1 -0.00453 0.00190 -0.00550
Mn2 0.00453 -0.00190 0.00550
Pd1 0.00469 0.00165 -0.00259
Pd2 -0.00469 -0.00165 0.00259
Pd3 0.00000 0.00000 0.00000
Pd4 0.00000 0.00000 0.00000

strain xy -2%
stress -0.0853 -0.0469 -0.0166 0.0221 -0.0398 -1.7080
ε∞ 2.870231 2.765854 2.474323 -0.030423 0.057067 -0.034515
F1 -0.00499 -0.00574 -0.00098
F2 0.00415 0.00400 -0.00097
F3 -0.00167 0.00394 0.00626
F4 0.00188 0.01275 -0.00025
F5 -0.01328 0.03013 0.01553
F6 0.02736 0.01532 0.00354
F7 -0.23723 -0.19761 -0.02296
F8 0.21396 -0.18988 -0.02557
F9 -0.09787 -0.06683 0.05226
F10 0.06441 -0.05530 0.04588
F11 0.23928 0.21100 0.00974
F12 -0.20513 0.18181 0.02785
F13 0.19488 0.15037 -0.04458
F14 -0.08008 0.07095 -0.02939
F15 -0.00148 -0.00448 -0.00537
F16 0.00148 0.00448 0.00537
F17 -0.00131 0.01416 0.00185
F18 0.00131 -0.01416 -0.00185
F19 -0.01543 0.03000 0.01291
F20 0.01543 -0.03000 -0.01291
F21 -0.22898 -0.21174 -0.01247
F22 0.21716 -0.18446 -0.02479
F23 -0.20901 -0.16908 0.02975
F24 0.17649 -0.14694 0.03890
F25 0.22898 0.21174 0.01247
F26 -0.21716 0.18446 0.02479
F27 0.20901 0.16908 -0.02975
F28 -0.17649 0.14694 -0.03890
F29 -0.00415 -0.00400 0.00097
F30 0.00499 0.00574 0.00098
F31 -0.00188 -0.01275 0.00025
F32 0.00167 -0.00394 -0.00626
F33 -0.02736 -0.01532 -0.00354
F34 0.01328 -0.03013 -0.01553
F35 -0.23928 -0.21100 -0.00974
F36 0.20513 -0.18181 -0.02785
F37 -0.19488 -0.15037 0.04458
F38 0.08008 -0.07095 0.02939
F39 0.23723 0.19761 0.02296
F40 -0.21396 0.18988 0.02557
F41 0.09787 0.06683 -0.05226
F42 -0.06441 0.05530 -0.04588
V1 0.00000 0.00000 0.00000
V2 0.00000 0.00000 0.00000
V3 0.01787 0.00564 -0.00590
V4 -0.01611 -0.18185 -0.01155
V5 -0.01787 -0.00564 0.00590
V6 0.01611 0.18185 0.01155
Mn1 0.00333 -0.00199 0.00605
Mn2 -0.00333 0.00199 -0.00605
Pd1 -0.00513 -0.00129 0.00288
Pd2 0.00513 0.00129 -0.00288
Pd3 0.00000 0.00000 0.00000
Pd4 0.00000 0.00000 0.00000
```

For the strain xx, ε∞ xx has the slope (2.884460 − 2.859103)/0.02 = 1.2678. The slope of the inverse is −ε∞⁻¹ (slope) ε∞⁻¹. Here and for the indices, ε∞ is the unstrained one of the permittivity's run, from a mesh of 3×2×3, whose xx, yy, zz, yz, xz and xy are 2.8946, 2.7655, 2.4753, -0.0304, 0.0584, -0.0225. With the light's pairs xx, yy, zz, yz, xz and xy as rows and the strains as columns, and averaged over the symmetry, p with the atoms held is:

```
-0.151   0.173   0.095  -0.101   0.014  -0.008
 0.081   0.024   0.181  -0.133   0.010   0.004
 0.136   0.197  -0.113  -0.054  -0.009  -0.001
 0.016  -0.068  -0.095  -0.042  -0.009  -0.001
-0.001   0.005  -0.003  -0.008  -0.088  -0.007
 0.018  -0.009  -0.024   0.008  -0.019  -0.077
```

The strain's forces shift the atoms by the inverse of the force constants times those forces, and the Raman tensors turn the shifts into a further change of ε∞, 4π/V times their product. That adds:

```
 0.243   0.154   0.140   0.082  -0.016   0.011
 0.232   0.145   0.068   0.074  -0.001  -0.009
 0.212   0.112   0.391   0.064  -0.002  -0.004
-0.058   0.005   0.100   0.062   0.010   0.010
-0.007  -0.005  -0.002  -0.006   0.099  -0.001
-0.007   0.001   0.020   0.000   0.005   0.035
```

So the whole tensor is:

```
 0.092   0.327   0.234  -0.019  -0.001   0.003
 0.313   0.169   0.249  -0.059   0.009  -0.006
 0.347   0.309   0.278   0.010  -0.011  -0.005
-0.042  -0.063   0.004   0.020   0.001   0.009
-0.009   0.000  -0.005  -0.014   0.010  -0.009
 0.010  -0.007  -0.004   0.008  -0.014  -0.042
```

The strain yy was repeated from a mesh of 3×3×3, which returned these values of ε∞ for its two senses:

```
2.880257 2.765142 2.463612 -0.026079 0.057482 -0.021706
2.909735 2.769354 2.488095 -0.035884 0.059579 -0.023673
```

Its largest entry is p₃₁ = 0.347. The tests of the frequencies move the ions' part by up to 0.0013, and an error of 12% in every Raman tensor, half of the largest change that the finer mesh made in a tensor's square, by up to 0.0464. That repeat moves its column by up to 0.0024. In quadrature, and rounded up, that is ±0.047. The cutoff and the size of the strains weren't tested.

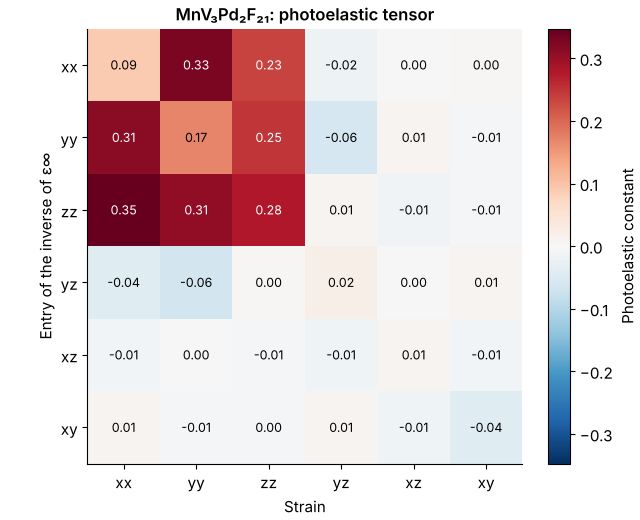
The photoelastic constants of polymorph S324 of MnV3Pd2F21, with the atoms free: the change of each entry of the inverse of ε∞ for each strain.

The same stresses and forces give the elastic constants in GPa, with the atoms free:

```
75.9  22.3   8.6   3.0  -3.2  -1.8
22.3  70.1  14.8   1.2  -1.5  -1.6
 8.6  14.8  28.0  -1.1  -1.0  -0.4
 3.0   1.2  -1.1  14.1  -0.9  -0.5
-3.2  -1.5  -1.0  -0.9  12.4   2.2
-1.8  -1.6  -0.4  -0.5   2.2  19.2
```

Their inverse gives the strains for a pressure of 1 GPa as -0.8389, -0.5282, -3.0577, -0.0492, -0.5202, -0.1342%. Through p, ε∞ then changes by 0.08088, 0.08536 and 0.07964 along x, y and z, and over 2n that is 0.02377, 0.02567 and 0.02531 in the index for each GPa.

Sound bends light in proportion to n⁶p²/ρv³. The density ρ is 3584 kg/m³, and the speed v of a compression along each axis, taken as √(C/ρ) with that axis's own constant, is 4603, 4423 and 2796 m/s. With the light's polarisation as rows and the sound's direction as columns, the figures in 10⁻¹⁵ s³/kg are:

```
 0.58   8.39  17.02
 5.93   1.94  16.77
 5.24   4.66  14.97
```

That leaves out the coupling to shear waves along an axis of low symmetry.

The error bars are numerical, and rounded up. They leave out the functional's own error, which is usually the larger, and all effects of temperature.

```
Our DFT code, r²SCAN+rVV10+U with spin, the stress and forces of a strained cell: 54 atoms (P-1 at rest), 5×4×4 k-points, 500 eV, 26 s (median of 12 runs) on one NVIDIA GB200 GPU
Our DFT code, HSE06 with spin, ε∞ of a strained cell: 54 atoms (P-1 at rest), 2×2×2 k-points, 500 eV, 3.4 min (median of 12 runs) on one NVIDIA GB200 GPU
Our DFT code, HSE06 with spin, ε∞ of a strained cell, from a finer mesh: 54 atoms (P-1 at rest), 3×3×3 k-points, 500 eV, 15.6 min (median of 2 runs) on one NVIDIA GB200 GPU
```
